# Simulated properties of Li5H2NO2, polymorph S26 (part 2 of 3)

The nominal charges in Li5H2NO2 are Li +1, H +1, N -3 and O -2. A structure search gave the polymorphs and their orderings their names. “The learned potential” is the interatomic potential of that search. PET-MAD and PET-OMat are open learned potentials, and are named wherever they're used. Our DFT code, like VASP, is a plane-wave DFT code. These logs supplement a report on the compound, whose other calculations supply the inputs that aren't derived here.

S26, an ordered state, as relaxed in r²SCAN+rVV10 with no U, in fractional coordinates:
P1; a 4.627, b 7.331, c 14.805, α 78.6, β 81.1, γ 71.9
Li 0.835 0.601 0.689
Li 0.128 0.397 0.315
Li 0.033 0.781 0.156
Li 0.790 0.550 0.845
Li 0.970 0.752 0.312
Li 0.177 0.448 0.158
Li 0.956 0.216 0.848
Li 0.018 0.268 0.688
Li 0.239 0.498 0.002
Li 0.740 0.497 0.001
Li 0.515 0.273 0.689
Li 0.242 0.001 0.494
Li 0.676 0.447 0.157
Li 0.456 0.217 0.846
Li 0.636 0.374 0.312
Li 0.849 0.107 0.181
Li 0.624 0.884 0.844
Li 0.676 0.938 0.687
Li 0.904 0.162 0.010
Li 0.406 0.164 0.003
Li 0.179 0.940 0.679
Li 0.476 0.726 0.315
Li 0.356 0.113 0.158
Li 0.125 0.886 0.841
Li 0.302 0.061 0.318
Li 0.532 0.779 0.158
Li 0.290 0.551 0.844
Li 0.332 0.607 0.686
Li 0.573 0.831 0.002
Li 0.073 0.832 0.999
H 0.910 0.296 0.454
H 0.853 0.842 0.558
H 0.080 0.563 0.440
H 0.813 0.552 0.563
H 0.779 0.898 0.420
H 0.626 0.405 0.562
H 0.756 0.155 0.420
H 0.583 0.120 0.558
H 0.438 0.476 0.441
H 0.240 0.251 0.560
H 0.602 0.734 0.453
H 0.194 0.710 0.559
N 0.703 0.464 0.607
N 0.275 0.535 0.396
N 0.380 0.135 0.599
N 0.945 0.203 0.408
N 0.030 0.799 0.599
N 0.597 0.859 0.408
O 0.381 0.640 0.076
O 0.598 0.359 0.920
O 0.150 0.412 0.763
O 0.828 0.587 0.237
O 0.045 0.309 0.079
O 0.268 0.025 0.920
O 0.821 0.077 0.761
O 0.470 0.265 0.234
O 0.717 0.970 0.078
O 0.932 0.693 0.919
O 0.481 0.748 0.760
O 0.189 0.912 0.234
Li has 4 N/O at 1.89–2.25 Å; H has 1 N at 1.02 Å.
By those neighbours, the Li polyhedra share corners and edges with one another and form a three-dimensional network; the H polyhedra share corners with one another and form isolated groups. All the bonds between cations and anions together form a three-dimensional network.

A calculation below may use another cell or other axes, or relax the structure again.

## The vibrations under pressure: polymorph S26 of Li5H2NO2

The modes are from r²SCAN+rVV10, in our DFT code.

Pressure shortens bonds and usually raises their frequencies, and a mode that falls instead may point to a coming distortion. The elastic constants and the atoms' shifts under strain, from strained cells, gave the cell and the atoms for a small pressure of each sign. Each of those cells then had its force constants calculated as the relaxed one had, by displacements of 0.015 Å in r²SCAN+rVV10, in our DFT code.

### The squeezed cell

Its vectors, as rows in Å, are:

```
 4.6030  -0.0003   0.0010
 2.2655   6.9350  -0.0009
 2.2866   2.3082  14.3516
```

It returned this stress in GPa, positive in tension:

```
-0.7208   0.0000   0.0006
 0.0000  -0.7214   0.0003
 0.0006   0.0003  -0.7244
```

So its pressure is +0.7219 GPa from the relaxed cell's 0.0003, at a volume -1.20% from it. The largest force left on an atom is 2.6 meV/Å. Its displaced cells returned these forces in eV/Å, with the shifts in Å:

```
at rest
H1 0.00031 -0.00057 -0.00153
H2 0.00051 0.00011 0.00123
H3 0.00061 -0.00020 -0.00132
H4 -0.00062 -0.00016 0.00156
H5 -0.00134 -0.00037 -0.00150
H6 0.00063 0.00023 0.00126
H7 0.00200 0.00079 -0.00140
H8 -0.00061 0.00021 0.00120
H9 -0.00093 0.00016 -0.00123
H10 0.00053 -0.00053 0.00078
H11 -0.00036 0.00086 -0.00112
H12 -0.00007 0.00053 0.00091
Li1 0.00001 0.00004 0.00058
Li2 0.00030 0.00039 -0.00031
Li3 0.00005 0.00002 -0.00030
Li4 -0.00002 -0.00001 -0.00036
Li5 0.00002 -0.00035 0.00041
Li6 0.00006 0.00007 0.00004
Li7 0.00004 0.00003 0.00015
Li8 0.00003 0.00011 0.00033
Li9 0.00003 -0.00013 0.00007
Li10 -0.00006 -0.00004 0.00012
Li11 -0.00023 -0.00015 0.00019
Li12 -0.00002 -0.00030 -0.00198
Li13 -0.00012 0.00029 0.00003
Li14 0.00000 -0.00011 -0.00015
Li15 -0.00045 0.00020 0.00018
Li16 0.00016 0.00001 -0.00007
Li17 -0.00009 -0.00004 -0.00013
Li18 -0.00013 0.00017 0.00023
Li19 0.00001 -0.00007 0.00023
Li20 -0.00002 -0.00014 0.00016
Li21 0.00021 0.00014 0.00073
Li22 0.00001 -0.00017 -0.00054
Li23 0.00014 -0.00025 0.00000
Li24 0.00001 0.00002 -0.00025
Li25 0.00017 -0.00025 -0.00020
Li26 0.00003 0.00012 0.00022
Li27 -0.00008 -0.00003 0.00004
Li28 0.00030 -0.00017 0.00020
Li29 0.00002 0.00007 0.00022
Li30 -0.00002 0.00007 0.00008
N1 -0.00019 -0.00017 -0.00044
N2 0.00024 -0.00051 0.00067
N3 0.00096 0.00069 -0.00048
N4 -0.00197 -0.00077 0.00085
N5 -0.00127 -0.00070 0.00009
N6 0.00093 0.00077 0.00125
O1 0.00004 -0.00031 -0.00009
O2 -0.00007 0.00032 -0.00025
O3 0.00019 0.00001 -0.00008
O4 0.00048 -0.00040 -0.00016
O5 -0.00005 0.00014 0.00018
O6 0.00019 0.00000 -0.00013
O7 -0.00013 0.00011 -0.00019
O8 -0.00017 0.00003 0.00022
O9 -0.00012 0.00007 0.00008
O10 -0.00006 -0.00012 0.00001
O11 -0.00006 -0.00034 -0.00006
O12 0.00003 0.00057 -0.00026

H1 moved by 0.01500 0.00000 0.00000
H1 -0.07870 -0.08282 -0.05514
H2 0.00050 0.00003 0.00122
H3 0.00085 0.00333 -0.00146
H4 -0.00107 0.00029 0.00161
H5 0.00014 -0.00133 -0.00144
H6 0.00169 -0.00092 -0.00104
H7 0.01438 0.04261 0.03625
H8 -0.00012 0.00163 0.00055
H9 0.00168 -0.00194 -0.00207
H10 0.00280 0.00030 0.00322
H11 -0.00004 0.00103 -0.00076
H12 -0.00005 0.00051 0.00095
Li1 -0.00016 -0.00012 0.00054
Li2 -0.00120 0.00038 -0.00428
Li3 0.00009 0.00008 -0.00024
Li4 -0.00002 -0.00003 -0.00034
Li5 -0.00002 -0.00011 0.00017
Li6 -0.00004 0.00012 0.00008
Li7 0.00005 0.00005 0.00019
Li8 -0.00015 0.00032 0.00059
Li9 0.00003 -0.00012 0.00010
Li10 -0.00005 -0.00004 0.00016
Li11 -0.00005 0.00005 0.00005
Li12 -0.00057 -0.00542 -0.00196
Li13 0.00001 0.00034 0.00003
Li14 0.00000 -0.00008 -0.00011
Li15 0.00197 0.00136 0.00226
Li16 0.00038 -0.00011 -0.00002
Li17 -0.00009 -0.00006 -0.00006
Li18 -0.00004 0.00001 0.00041
Li19 0.00001 -0.00008 0.00028
Li20 -0.00002 -0.00015 0.00020
Li21 0.00013 0.00006 0.00094
Li22 0.00014 0.00003 -0.00075
Li23 -0.00001 -0.00038 0.00024
Li24 0.00001 0.00001 -0.00019
Li25 -0.00163 -0.00120 -0.00030
Li26 -0.00001 0.00017 0.00026
Li27 -0.00008 -0.00005 0.00007
Li28 0.00046 -0.00025 0.00025
Li29 0.00002 0.00008 0.00028
Li30 -0.00002 0.00008 0.00014
N1 0.00012 -0.00049 -0.00005
N2 -0.00264 -0.00314 0.00326
N3 -0.00021 -0.00038 -0.00109
N4 0.05945 0.04519 0.01776
N5 -0.00112 -0.00036 -0.00012
N6 0.00171 0.00192 0.00114
O1 0.00003 -0.00043 -0.00018
O2 -0.00007 0.00032 -0.00032
O3 0.00025 -0.00006 -0.00013
O4 0.00057 -0.00027 -0.00040
O5 -0.00001 0.00018 0.00011
O6 0.00019 0.00000 -0.00024
O7 -0.00021 0.00003 -0.00037
O8 0.00112 0.00020 0.00095
O9 -0.00012 0.00013 -0.00005
O10 -0.00006 -0.00011 -0.00008
O11 -0.00006 -0.00012 -0.00015
O12 -0.00017 -0.00028 -0.00097

H1 moved by -0.01500 0.00000 0.00000
H1 0.07641 0.07796 0.04851
H2 0.00052 0.00020 0.00125
H3 0.00036 -0.00373 -0.00118
H4 -0.00020 -0.00066 0.00150
H5 -0.00280 0.00062 -0.00158
H6 -0.00030 0.00136 0.00356
H7 -0.01066 -0.04208 -0.03911
H8 -0.00108 -0.00121 0.00189
H9 -0.00354 0.00237 -0.00038
H10 -0.00177 -0.00134 -0.00160
H11 -0.00069 0.00069 -0.00147
H12 -0.00009 0.00054 0.00088
Li1 0.00017 0.00018 0.00061
Li2 0.00171 0.00045 0.00367
Li3 0.00002 -0.00004 -0.00036
Li4 -0.00001 0.00000 -0.00039
Li5 0.00005 -0.00058 0.00065
Li6 0.00015 0.00003 -0.00001
Li7 0.00004 0.00000 0.00010
Li8 0.00019 -0.00010 0.00005
Li9 0.00003 -0.00013 0.00003
Li10 -0.00006 -0.00005 0.00008
Li11 -0.00040 -0.00035 0.00031
Li12 0.00045 0.00485 -0.00190
Li13 -0.00024 0.00023 0.00002
Li14 0.00000 -0.00014 -0.00021
Li15 -0.00281 -0.00095 -0.00197
Li16 -0.00006 0.00012 -0.00012
Li17 -0.00008 -0.00003 -0.00020
Li18 -0.00022 0.00032 0.00006
Li19 0.00000 -0.00005 0.00018
Li20 -0.00001 -0.00012 0.00011
Li21 0.00028 0.00023 0.00052
Li22 -0.00010 -0.00037 -0.00034
Li23 0.00029 -0.00013 -0.00026
Li24 0.00000 0.00004 -0.00032
Li25 0.00197 0.00062 -0.00019
Li26 0.00006 0.00006 0.00016
Li27 -0.00009 -0.00002 0.00000
Li28 0.00015 -0.00009 0.00014
Li29 0.00002 0.00006 0.00015
Li30 -0.00002 0.00007 0.00001
N1 -0.00054 0.00026 -0.00073
N2 0.00313 0.00205 -0.00189
N3 0.00216 0.00175 0.00011
N4 -0.06015 -0.04212 -0.01259
N5 -0.00142 -0.00104 0.00028
N6 0.00011 -0.00034 0.00133
O1 0.00004 -0.00020 0.00001
O2 -0.00008 0.00033 -0.00016
O3 0.00013 0.00008 -0.00001
O4 0.00040 -0.00052 0.00007
O5 -0.00010 0.00010 0.00027
O6 0.00019 0.00000 0.00000
O7 -0.00004 0.00019 0.00001
O8 -0.00149 -0.00013 -0.00045
O9 -0.00012 0.00002 0.00022
O10 -0.00006 -0.00012 0.00012
O11 -0.00006 -0.00054 0.00004
O12 0.00024 0.00141 0.00046

H1 moved by 0.00466 0.01426 0.00000
H1 -0.09853 -0.35804 -0.27795
H2 0.00070 0.00074 0.00171
H3 0.00248 0.00270 -0.00114
H4 -0.00035 0.00081 0.00237
H5 -0.00125 -0.00072 -0.00079
H6 0.00041 -0.00115 0.00278
H7 0.00235 0.02875 0.02349
H8 0.00095 0.00173 0.00068
H9 -0.00263 -0.00065 -0.00115
H10 0.00001 -0.00258 0.00099
H11 -0.00011 0.00159 -0.00036
H12 -0.00006 0.00034 0.00139
Li1 0.00008 0.00017 0.00055
Li2 0.00077 -0.00096 -0.00258
Li3 0.00001 0.00001 -0.00069
Li4 -0.00002 0.00000 -0.00069
Li5 0.00000 -0.00031 -0.00016
Li6 0.00002 -0.00009 -0.00025
Li7 0.00002 -0.00006 -0.00025
Li8 0.00024 -0.00066 -0.00044
Li9 0.00002 -0.00015 -0.00030
Li10 -0.00004 -0.00007 -0.00025
Li11 -0.00042 -0.00091 -0.00039
Li12 -0.00280 0.00740 0.00039
Li13 -0.00008 0.00011 -0.00020
Li14 0.00003 -0.00020 -0.00056
Li15 -0.00093 -0.00033 -0.00096
Li16 0.00025 0.00032 -0.00016
Li17 -0.00006 0.00003 -0.00055
Li18 -0.00032 0.00084 -0.00046
Li19 0.00002 -0.00005 -0.00016
Li20 -0.00003 -0.00012 -0.00023
Li21 0.00032 0.00083 -0.00003
Li22 0.00002 -0.00001 -0.00111
Li23 0.00012 -0.00006 -0.00027
Li24 -0.00001 0.00010 -0.00067
Li25 0.00179 0.00012 -0.00224
Li26 0.00007 0.00009 -0.00018
Li27 -0.00008 -0.00002 -0.00028
Li28 0.00021 0.00003 0.00015
Li29 0.00002 0.00008 -0.00019
Li30 -0.00002 0.00008 -0.00033
N1 -0.00056 0.00250 0.00016
N2 0.00012 0.00117 0.00023
N3 0.00176 0.00041 0.00158
N4 0.09626 0.31756 0.25121
N5 -0.00135 -0.00224 -0.00036
N6 0.00040 0.00040 -0.00076
O1 0.00004 -0.00023 0.00072
O2 -0.00007 0.00036 0.00049
O3 0.00023 0.00032 0.00050
O4 0.00057 -0.00007 0.00111
O5 -0.00004 0.00014 0.00081
O6 0.00019 0.00000 0.00070
O7 -0.00012 0.00021 0.00094
O8 -0.00035 0.00018 0.00077
O9 -0.00014 0.00000 0.00090
O10 -0.00006 -0.00015 0.00077
O11 -0.00005 -0.00069 0.00063
O12 0.00004 0.00040 0.00104

H1 moved by -0.00466 -0.01426 0.00000
H1 0.10242 0.37532 0.30105
H2 0.00031 -0.00053 0.00075
H3 -0.00123 -0.00304 -0.00152
H4 -0.00092 -0.00112 0.00075
H5 -0.00141 0.00001 -0.00224
H6 0.00089 0.00159 -0.00031
H7 0.00094 -0.02754 -0.02712
H8 -0.00221 -0.00132 0.00174
H9 0.00082 0.00091 -0.00133
H10 0.00102 0.00154 0.00053
H11 -0.00063 0.00012 -0.00188
H12 -0.00008 0.00071 0.00042
Li1 -0.00006 -0.00009 0.00061
Li2 -0.00025 0.00173 0.00214
Li3 0.00009 0.00002 0.00011
Li4 -0.00001 -0.00003 -0.00003
Li5 0.00004 -0.00039 0.00100
Li6 0.00010 0.00023 0.00033
Li7 0.00007 0.00011 0.00055
Li8 -0.00019 0.00089 0.00109
Li9 0.00004 -0.00010 0.00045
Li10 -0.00007 -0.00002 0.00050
Li11 -0.00003 0.00061 0.00077
Li12 0.00288 -0.00806 -0.00437
Li13 -0.00016 0.00047 0.00026
Li14 -0.00003 -0.00002 0.00025
Li15 0.00011 0.00073 0.00144
Li16 0.00006 -0.00030 0.00003
Li17 -0.00011 -0.00012 0.00030
Li18 0.00006 -0.00051 0.00094
Li19 -0.00001 -0.00008 0.00062
Li20 0.00000 -0.00016 0.00056
Li21 0.00011 -0.00055 0.00151
Li22 0.00000 -0.00034 0.00004
Li23 0.00016 -0.00044 0.00026
Li24 0.00003 -0.00006 0.00018
Li25 -0.00142 -0.00063 0.00183
Li26 -0.00001 0.00014 0.00062
Li27 -0.00009 -0.00005 0.00037
Li28 0.00039 -0.00037 0.00025
Li29 0.00002 0.00006 0.00064
Li30 -0.00002 0.00006 0.00049
N1 0.00019 -0.00280 -0.00096
N2 0.00039 -0.00208 0.00114
N3 0.00016 0.00096 -0.00257
N4 -0.10295 -0.33726 -0.27504
N5 -0.00119 0.00088 0.00052
N6 0.00143 0.00115 0.00329
O1 0.00003 -0.00040 -0.00091
O2 -0.00007 0.00029 -0.00099
O3 0.00016 -0.00030 -0.00067
O4 0.00039 -0.00071 -0.00149
O5 -0.00006 0.00014 -0.00046
O6 0.00019 0.00001 -0.00096
O7 -0.00013 0.00002 -0.00133
O8 0.00000 -0.00012 -0.00034
O9 -0.00010 0.00015 -0.00076
O10 -0.00006 -0.00009 -0.00076
O11 -0.00006 0.00002 -0.00076
O12 0.00003 0.00076 -0.00156

H1 moved by 0.00233 0.00235 0.01463
H1 -0.07284 -0.33522 -0.31391
H2 0.00064 -0.00005 0.00077
H3 -0.00044 -0.00114 -0.00340
H4 -0.00106 0.00049 0.00115
H5 -0.00047 0.00006 -0.00149
H6 -0.00192 0.00323 0.00242
H7 -0.00432 0.00169 0.00522
H8 -0.00168 0.00002 0.00098
H9 0.00088 -0.00065 -0.00372
H10 0.00291 -0.00042 0.00150
H11 -0.00063 0.00034 -0.00217
H12 -0.00025 0.00070 0.00025
Li1 0.00034 0.00036 0.00084
Li2 -0.00293 0.00353 0.00876
Li3 -0.00027 -0.00037 0.00004
Li4 -0.00002 0.00002 -0.00021
Li5 -0.00006 -0.00174 0.00184
Li6 -0.00015 0.00069 0.00027
Li7 0.00005 0.00002 0.00032
Li8 0.00028 0.00006 0.00092
Li9 0.00003 -0.00005 0.00025
Li10 -0.00006 0.00004 0.00031
Li11 -0.00047 -0.00025 0.00064
Li12 0.00069 -0.00234 -0.00321
Li13 0.00010 0.00088 0.00022
Li14 -0.00001 -0.00012 0.00002
Li15 0.00159 0.00475 0.00587
Li16 -0.00011 -0.00040 -0.00068
Li17 -0.00009 -0.00007 0.00002
Li18 -0.00007 -0.00006 0.00030
Li19 -0.00001 -0.00010 0.00035
Li20 0.00000 -0.00017 0.00029
Li21 0.00019 -0.00008 0.00087
Li22 0.00025 -0.00157 0.00093
Li23 0.00024 -0.00047 -0.00029
Li24 0.00001 -0.00001 -0.00011
Li25 0.00334 -0.00276 0.00002
Li26 0.00034 -0.00027 0.00055
Li27 -0.00008 0.00000 0.00020
Li28 0.00000 0.00011 0.00033
Li29 0.00003 0.00002 0.00043
Li30 -0.00003 0.00002 0.00028
N1 0.00092 -0.00110 0.00104
N2 0.00209 0.00310 0.00194
N3 0.00098 0.00095 0.00031
N4 0.07290 0.32551 0.29289
N5 -0.00126 -0.00048 0.00112
N6 0.00025 0.00218 0.00162
O1 0.00004 -0.00036 -0.00057
O2 -0.00007 0.00030 -0.00056
O3 0.00022 -0.00008 -0.00046
O4 0.00037 -0.00026 -0.00371
O5 -0.00004 -0.00012 0.00007
O6 0.00019 0.00005 -0.00046
O7 -0.00012 0.00031 -0.00061
O8 -0.00003 -0.00169 0.00063
O9 -0.00014 0.00040 -0.00025
O10 -0.00006 -0.00013 -0.00034
O11 -0.00008 -0.00046 -0.00034
O12 -0.00013 0.00314 -0.00032

H1 moved by -0.00233 -0.00235 -0.01463
H1 0.07762 0.36372 0.32587
H2 0.00038 0.00028 0.00170
H3 0.00165 0.00067 0.00077
H4 -0.00020 -0.00080 0.00197
H5 -0.00222 -0.00080 -0.00152
H6 0.00312 -0.00275 0.00008
H7 0.00849 0.00009 -0.00783
H8 0.00047 0.00044 0.00142
H9 -0.00273 0.00093 0.00131
H10 -0.00184 -0.00069 0.00004
H11 -0.00009 0.00139 -0.00007
H12 0.00010 0.00035 0.00157
Li1 -0.00030 -0.00027 0.00032
Li2 0.00371 -0.00273 -0.00949
Li3 0.00039 0.00041 -0.00064
Li4 -0.00002 -0.00005 -0.00053
Li5 0.00012 0.00106 -0.00100
Li6 0.00028 -0.00055 -0.00021
Li7 0.00004 0.00003 -0.00003
Li8 -0.00022 0.00013 -0.00028
Li9 0.00002 -0.00021 -0.00012
Li10 -0.00005 -0.00012 -0.00007
Li11 0.00000 -0.00008 -0.00027
Li12 -0.00080 0.00197 -0.00076
Li13 -0.00034 -0.00031 -0.00018
Li14 0.00001 -0.00010 -0.00034
Li15 -0.00265 -0.00436 -0.00562
Li16 0.00043 0.00041 0.00054
Li17 -0.00008 -0.00001 -0.00029
Li18 -0.00020 0.00041 0.00015
Li19 0.00002 -0.00003 0.00010
Li20 -0.00003 -0.00011 0.00003
Li21 0.00023 0.00039 0.00057
Li22 -0.00025 0.00125 -0.00199
Li23 0.00003 -0.00004 0.00029
Li24 0.00000 0.00005 -0.00041
Li25 -0.00297 0.00220 -0.00042
Li26 -0.00029 0.00051 -0.00012
Li27 -0.00008 -0.00007 -0.00013
Li28 0.00058 -0.00044 0.00006
Li29 0.00001 0.00012 0.00001
Li30 -0.00001 0.00012 -0.00014
N1 -0.00126 0.00083 -0.00184
N2 -0.00156 -0.00409 -0.00071
N3 0.00099 0.00042 -0.00115
N4 -0.08125 -0.35702 -0.30629
N5 -0.00128 -0.00096 -0.00095
N6 0.00162 -0.00065 0.00085
O1 0.00003 -0.00027 0.00041
O2 -0.00008 0.00035 0.00009
O3 0.00017 0.00011 0.00032
O4 0.00060 -0.00060 0.00346
O5 -0.00007 0.00041 0.00031
O6 0.00019 -0.00004 0.00022
O7 -0.00013 -0.00008 0.00026
O8 -0.00033 0.00179 -0.00018
O9 -0.00010 -0.00026 0.00043
O10 -0.00006 -0.00010 0.00038
O11 -0.00004 -0.00023 0.00023
O12 0.00020 -0.00202 -0.00022

H2 moved by 0.01500 0.00000 0.00000
H1 0.00029 -0.00036 -0.00142
H2 -0.41611 0.12222 -0.26494
H3 0.00002 -0.00065 -0.00123
H4 -0.00096 0.00214 0.00170
H5 -0.00245 0.00050 -0.00024
H6 0.00059 0.00045 0.00136
H7 0.00114 0.00126 -0.00201
H8 -0.00167 -0.00140 0.00029
H9 -0.00090 0.00012 -0.00111
H10 0.00163 -0.00022 0.00097
H11 0.00013 0.00241 0.00034
H12 0.02825 -0.00792 0.02401
Li1 -0.00160 0.00102 -0.00106
Li2 0.00045 0.00058 -0.00070
Li3 0.00005 0.00006 -0.00033
Li4 -0.00025 0.00010 -0.00037
Li5 -0.00057 -0.00005 0.00032
Li6 0.00005 0.00010 -0.00010
Li7 0.00001 0.00001 0.00011
Li8 0.00005 0.00009 0.00004
Li9 0.00004 -0.00011 -0.00003
Li10 -0.00007 -0.00003 0.00003
Li11 -0.00018 0.00001 -0.00009
Li12 0.00933 0.00056 -0.00201
Li13 -0.00011 0.00031 -0.00011
Li14 0.00004 -0.00013 -0.00020
Li15 -0.00057 0.00028 -0.00021
Li16 0.00013 -0.00011 -0.00012
Li17 -0.00027 -0.00013 -0.00020
Li18 -0.00312 -0.00058 0.00053
Li19 0.00000 -0.00008 0.00015
Li20 -0.00001 -0.00015 0.00009
Li21 0.00262 -0.00154 -0.00012
Li22 0.00061 0.00023 -0.00054
Li23 0.00014 -0.00032 -0.00007
Li24 0.00019 -0.00004 -0.00032
Li25 0.00077 -0.00083 -0.00046
Li26 0.00003 0.00016 0.00018
Li27 0.00015 0.00006 0.00008
Li28 0.00089 0.00267 -0.00404
Li29 0.00001 0.00007 0.00013
Li30 -0.00002 0.00007 -0.00002
N1 0.00087 -0.00264 0.00036
N2 0.00042 0.00020 0.00125
N3 0.00108 0.00074 0.00034
N4 -0.00233 -0.00285 0.00324
N5 0.38077 -0.11593 0.24577
N6 0.00040 -0.00085 -0.00140
O1 0.00004 -0.00034 0.00009
O2 -0.00007 0.00023 -0.00008
O3 0.00018 0.00100 -0.00049
O4 0.00046 -0.00096 0.00003
O5 -0.00005 0.00015 0.00037
O6 0.00019 0.00014 0.00003
O7 -0.00025 -0.00014 -0.00021
O8 -0.00020 0.00030 0.00060
O9 -0.00012 0.00008 0.00022
O10 -0.00006 -0.00014 0.00016
O11 -0.00009 -0.00045 0.00158
O12 0.00000 0.00066 -0.00020

H2 moved by -0.01500 0.00000 0.00000
H1 0.00032 -0.00078 -0.00162
H2 0.39383 -0.11195 0.24193
H3 0.00120 0.00024 -0.00139
H4 -0.00027 -0.00240 0.00147
H5 -0.00022 -0.00127 -0.00273
H6 0.00066 -0.00001 0.00118
H7 0.00285 0.00033 -0.00079
H8 0.00047 0.00178 0.00214
H9 -0.00097 0.00019 -0.00134
H10 -0.00060 -0.00080 0.00059
H11 -0.00082 -0.00072 -0.00262
H12 -0.02801 0.00815 -0.02174
Li1 0.00162 -0.00079 0.00205
Li2 0.00016 0.00020 0.00007
Li3 0.00006 -0.00003 -0.00028
Li4 0.00021 -0.00012 -0.00037
Li5 0.00062 -0.00066 0.00050
Li6 0.00007 0.00004 0.00016
Li7 0.00008 0.00005 0.00018
Li8 -0.00001 0.00014 0.00062
Li9 0.00002 -0.00014 0.00015
Li10 -0.00005 -0.00006 0.00021
Li11 -0.00027 -0.00032 0.00047
Li12 -0.00924 -0.00105 -0.00198
Li13 -0.00013 0.00026 0.00015
Li14 -0.00003 -0.00009 -0.00012
Li15 -0.00033 0.00012 0.00057
Li16 0.00018 0.00012 -0.00003
Li17 0.00009 0.00004 -0.00007
Li18 0.00286 0.00078 -0.00021
Li19 0.00001 -0.00005 0.00030
Li20 -0.00002 -0.00013 0.00023
Li21 -0.00217 0.00181 0.00162
Li22 -0.00061 -0.00059 -0.00055
Li23 0.00014 -0.00018 0.00005
Li24 -0.00018 0.00008 -0.00019
Li25 -0.00043 0.00034 0.00004
Li26 0.00002 0.00007 0.00023
Li27 -0.00030 -0.00012 -0.00001
Li28 -0.00025 -0.00300 0.00439
Li29 0.00003 0.00007 0.00030
Li30 -0.00003 0.00008 0.00016
N1 -0.00127 0.00219 -0.00129
N2 0.00007 -0.00120 0.00008
N3 0.00080 0.00070 -0.00135
N4 -0.00161 0.00127 -0.00152
N5 -0.36050 0.10527 -0.22044
N6 0.00142 0.00243 0.00396
O1 0.00004 -0.00029 -0.00025
O2 -0.00007 0.00042 -0.00039
O3 0.00021 -0.00098 0.00033
O4 0.00051 0.00018 -0.00033
O5 -0.00006 0.00013 0.00001
O6 0.00019 -0.00013 -0.00026
O7 0.00000 0.00038 -0.00016
O8 -0.00015 -0.00024 -0.00015
O9 -0.00012 0.00006 -0.00003
O10 -0.00007 -0.00009 -0.00011
O11 -0.00006 -0.00022 -0.00160
O12 0.00007 0.00048 -0.00029

H2 moved by 0.00466 0.01426 0.00000
H1 0.00022 0.00017 -0.00176
H2 -0.01064 -0.03435 -0.02842
H3 0.00113 0.00068 -0.00094
H4 0.00045 0.00528 0.00265
H5 -0.00198 -0.00224 -0.00136
H6 0.00054 -0.00020 0.00138
H7 0.00090 0.00153 -0.00276
H8 -0.00252 0.00672 -0.00007
H9 -0.00094 0.00066 -0.00108
H10 0.00144 -0.00014 0.00012
H11 0.00118 0.00246 -0.00007
H12 -0.02763 0.00820 -0.01289
Li1 -0.00161 0.00330 -0.00448
Li2 0.00080 0.00088 -0.00069
Li3 0.00007 0.00004 -0.00033
Li4 -0.00029 0.00033 -0.00053
Li5 -0.00011 -0.00022 0.00070
Li6 0.00007 0.00012 -0.00009
Li7 -0.00001 0.00006 0.00024
Li8 -0.00062 0.00079 0.00092
Li9 0.00003 -0.00008 -0.00004
Li10 -0.00006 0.00001 0.00002
Li11 0.00041 0.00068 0.00043
Li12 0.00625 -0.00147 -0.00338
Li13 -0.00013 0.00034 -0.00010
Li14 0.00006 -0.00008 -0.00006
Li15 -0.00093 0.00065 -0.00012
Li16 0.00013 -0.00011 -0.00017
Li17 -0.00030 -0.00043 -0.00023
Li18 -0.00183 -0.00257 0.00600
Li19 0.00000 -0.00007 0.00018
Li20 -0.00001 -0.00014 0.00011
Li21 0.00342 -0.00224 0.00219
Li22 0.00010 0.00001 -0.00039
Li23 0.00014 -0.00033 -0.00008
Li24 0.00021 -0.00036 -0.00049
Li25 0.00072 -0.00098 -0.00055
Li26 0.00001 0.00014 0.00019
Li27 0.00020 0.00032 -0.00004
Li28 0.00165 0.00363 -0.00051
Li29 0.00003 0.00003 0.00013
Li30 -0.00003 0.00003 -0.00002
N1 -0.00273 -0.00290 -0.00131
N2 -0.00003 -0.00192 0.00006
N3 0.00208 0.00012 -0.00022
N4 -0.00220 -0.00299 0.00439
N5 0.03239 0.01365 0.04208
N6 -0.00043 0.00205 -0.00038
O1 0.00004 -0.00034 0.00009
O2 -0.00008 0.00009 -0.00013
O3 0.00036 0.00016 -0.00118
O4 0.00049 -0.00089 0.00005
O5 -0.00006 0.00013 0.00037
O6 0.00018 0.00027 -0.00007
O7 -0.00050 0.00064 -0.00102
O8 -0.00023 0.00009 0.00057
O9 -0.00012 0.00010 0.00020
O10 -0.00005 -0.00013 0.00032
O11 0.00037 0.00004 0.00274
O12 -0.00002 0.00080 -0.00028

H2 moved by -0.00466 -0.01426 0.00000
H1 0.00039 -0.00129 -0.00131
H2 0.01835 0.03369 0.03521
H3 0.00009 -0.00108 -0.00172
H4 -0.00177 -0.00570 0.00046
H5 -0.00074 0.00149 -0.00154
H6 0.00072 0.00066 0.00114
H7 0.00308 0.00005 -0.00006
H8 0.00117 -0.00623 0.00244
H9 -0.00091 -0.00034 -0.00138
H10 -0.00036 -0.00088 0.00143
H11 -0.00190 -0.00072 -0.00217
H12 0.02781 -0.00666 0.01421
Li1 0.00161 -0.00313 0.00567
Li2 -0.00019 -0.00010 0.00006
Li3 0.00004 -0.00001 -0.00026
Li4 0.00025 -0.00035 -0.00019
Li5 0.00014 -0.00046 0.00014
Li6 0.00005 0.00002 0.00017
Li7 0.00010 -0.00001 0.00007
Li8 0.00067 -0.00057 -0.00025
Li9 0.00003 -0.00018 0.00018
Li10 -0.00005 -0.00009 0.00024
Li11 -0.00087 -0.00098 -0.00004
Li12 -0.00620 0.00080 -0.00068
Li13 -0.00011 0.00023 0.00015
Li14 -0.00006 -0.00014 -0.00024
Li15 0.00003 -0.00025 0.00047
Li16 0.00018 0.00012 0.00003
Li17 0.00012 0.00033 -0.00003
Li18 0.00149 0.00277 -0.00556
Li19 0.00001 -0.00006 0.00029
Li20 -0.00002 -0.00013 0.00022
Li21 -0.00291 0.00247 -0.00062
Li22 -0.00008 -0.00033 -0.00068
Li23 0.00014 -0.00018 0.00008
Li24 -0.00020 0.00040 -0.00001
Li25 -0.00036 0.00045 0.00015
Li26 0.00004 0.00009 0.00025
Li27 -0.00036 -0.00037 0.00012
Li28 -0.00095 -0.00394 0.00097
Li29 0.00001 0.00011 0.00032
Li30 -0.00002 0.00012 0.00018
N1 0.00235 0.00249 0.00042
N2 0.00051 0.00086 0.00129
N3 -0.00027 0.00135 -0.00072
N4 -0.00174 0.00146 -0.00265
N5 -0.04176 -0.01451 -0.04580
N6 0.00225 -0.00052 0.00274
O1 0.00004 -0.00029 -0.00028
O2 -0.00007 0.00055 -0.00038
O3 0.00002 -0.00016 0.00098
O4 0.00048 0.00008 -0.00038
O5 -0.00005 0.00015 -0.00002
O6 0.00019 -0.00026 -0.00020
O7 0.00025 -0.00040 0.00059
O8 -0.00012 -0.00002 -0.00014
O9 -0.00012 0.00005 -0.00006
O10 -0.00008 -0.00010 -0.00030
O11 -0.00046 -0.00071 -0.00281
O12 0.00008 0.00035 -0.00026

H2 moved by 0.00233 0.00235 0.01463
H1 0.00028 0.00006 -0.00209
H2 -0.30102 0.05788 -0.26058
H3 0.00050 0.00074 -0.00172
H4 -0.00044 -0.00066 -0.00064
H5 -0.00165 -0.00108 0.00373
H6 0.00103 0.00078 0.00049
H7 0.00195 -0.00002 -0.00142
H8 -0.00015 0.00204 -0.00179
H9 -0.00054 0.00022 -0.00158
H10 0.00074 -0.00167 -0.00032
H11 0.00067 0.00164 -0.00082
H12 -0.02814 0.01416 -0.01263
Li1 0.00205 -0.00352 0.00594
Li2 0.00035 0.00047 -0.00028
Li3 0.00006 0.00008 0.00012
Li4 0.00022 0.00000 -0.00008
Li5 -0.00045 0.00029 0.00118
Li6 0.00005 0.00010 0.00035
Li7 0.00011 0.00011 0.00052
Li8 -0.00005 0.00022 0.00129
Li9 0.00001 -0.00012 0.00046
Li10 -0.00004 -0.00003 0.00050
Li11 -0.00030 0.00024 0.00115
Li12 -0.00034 -0.00176 -0.00508
Li13 -0.00011 0.00032 0.00034
Li14 -0.00008 -0.00002 0.00022
Li15 -0.00051 0.00025 0.00021
Li16 0.00015 -0.00013 0.00036
Li17 0.00008 -0.00014 0.00032
Li18 0.00112 0.00510 0.01158
Li19 0.00000 -0.00007 0.00063
Li20 -0.00001 -0.00014 0.00056
Li21 -0.00114 -0.00275 0.00251
Li22 0.00049 0.00061 0.00022
Li23 0.00012 -0.00035 0.00040
Li24 -0.00016 -0.00007 -0.00009
Li25 0.00057 -0.00115 0.00036
Li26 0.00002 0.00018 0.00064
Li27 -0.00030 -0.00004 0.00013
Li28 -0.00241 0.00309 0.00152
Li29 0.00004 0.00007 0.00063
Li30 -0.00004 0.00007 0.00049
N1 0.00009 0.00235 0.00031
N2 0.00004 -0.00194 0.00135
N3 0.00329 -0.00244 0.00199
N4 -0.00190 -0.00028 0.00244
N5 0.32297 -0.07327 0.25870
N6 0.00028 0.00093 -0.00049
O1 0.00004 -0.00036 -0.00086
O2 -0.00008 0.00035 -0.00102
O3 -0.00009 -0.00122 -0.00072
O4 0.00049 -0.00092 -0.00089
O5 -0.00005 0.00015 -0.00057
O6 0.00018 -0.00008 -0.00095
O7 -0.00070 0.00068 -0.00149
O8 -0.00016 0.00031 -0.00033
O9 -0.00012 0.00010 -0.00075
O10 0.00001 -0.00007 -0.00066
O11 0.00309 0.00014 -0.00249
O12 -0.00012 0.00060 -0.00136

H2 moved by -0.00233 -0.00235 -0.01463
H1 0.00034 -0.00122 -0.00095
H2 0.28199 -0.05128 0.25631
H3 0.00073 -0.00116 -0.00091
H4 -0.00078 0.00040 0.00377
H5 -0.00098 0.00037 -0.00686
H6 0.00023 -0.00034 0.00205
H7 0.00206 0.00161 -0.00136
H8 -0.00107 -0.00172 0.00418
H9 -0.00133 0.00009 -0.00087
H10 0.00032 0.00063 0.00190
H11 -0.00141 0.00005 -0.00144
H12 0.02697 -0.01274 0.01424
Li1 -0.00203 0.00350 -0.00476
Li2 0.00026 0.00030 -0.00033
Li3 0.00004 -0.00005 -0.00073
Li4 -0.00025 -0.00003 -0.00066
Li5 0.00051 -0.00100 -0.00037
Li6 0.00008 0.00004 -0.00028
Li7 -0.00002 -0.00005 -0.00023
Li8 0.00011 -0.00002 -0.00066
Li9 0.00005 -0.00014 -0.00032
Li10 -0.00007 -0.00005 -0.00026
Li11 -0.00017 -0.00054 -0.00078
Li12 0.00021 0.00114 0.00123
Li13 -0.00013 0.00026 -0.00029
Li14 0.00008 -0.00019 -0.00053
Li15 -0.00038 0.00014 0.00015
Li16 0.00016 0.00015 -0.00050
Li17 -0.00025 0.00005 -0.00059
Li18 -0.00143 -0.00457 -0.01089
Li19 0.00001 -0.00006 -0.00017
Li20 -0.00002 -0.00013 -0.00024
Li21 0.00163 0.00304 -0.00106
Li22 -0.00050 -0.00099 -0.00131
Li23 0.00016 -0.00015 -0.00041
Li24 0.00017 0.00012 -0.00043
Li25 -0.00024 0.00068 -0.00077
Li26 0.00004 0.00005 -0.00022
Li27 0.00013 -0.00003 -0.00006
Li28 0.00305 -0.00343 -0.00110
Li29 0.00000 0.00007 -0.00019
Li30 0.00000 0.00008 -0.00034
N1 -0.00049 -0.00266 -0.00121
N2 0.00045 0.00094 -0.00004
N3 -0.00136 0.00387 -0.00292
N4 -0.00205 -0.00123 -0.00083
N5 -0.30447 0.06508 -0.25175
N6 0.00152 0.00059 0.00299
O1 0.00004 -0.00027 0.00068
O2 -0.00007 0.00029 0.00054
O3 0.00047 0.00123 0.00059
O4 0.00048 0.00015 0.00057
O5 -0.00006 0.00013 0.00094
O6 0.00020 0.00009 0.00071
O7 0.00043 -0.00047 0.00112
O8 -0.00019 -0.00025 0.00077
O9 -0.00012 0.00005 0.00092
O10 -0.00014 -0.00016 0.00070
O11 -0.00313 -0.00081 0.00236
O12 0.00019 0.00055 0.00086

H3 moved by 0.01500 0.00000 0.00000
H1 0.00057 0.00129 -0.00296
H2 -0.00008 0.00085 0.00109
H3 -0.37566 0.15072 0.26542
H4 -0.00207 -0.00051 -0.00043
H5 -0.00100 0.00065 -0.00157
H6 0.00168 -0.00006 0.00077
H7 0.00195 0.00101 -0.00159
H8 -0.00059 0.00019 0.00080
H9 0.03681 -0.01560 -0.03404
H10 0.00000 -0.00128 0.00062
H11 0.00230 -0.00189 -0.00302
H12 0.00186 0.00143 0.00208
Li1 -0.00032 -0.00014 0.00105
Li2 -0.00120 0.00189 0.00137
Li3 -0.00018 -0.00021 0.00003
Li4 -0.00002 -0.00003 -0.00003
Li5 -0.00243 -0.00181 0.00031
Li6 -0.00020 0.00032 0.00034
Li7 0.00004 0.00002 0.00045
Li8 -0.00012 0.00003 0.00062
Li9 0.00002 -0.00010 0.00041
Li10 -0.00005 -0.00001 0.00047
Li11 -0.00006 -0.00018 0.00042
Li12 0.00041 0.00040 -0.00316
Li13 0.00014 0.00049 0.00025
Li14 0.00000 -0.00011 0.00015
Li15 0.00022 0.00336 0.00343
Li16 0.00017 -0.00001 0.00014
Li17 -0.00009 -0.00002 0.00021
Li18 -0.00038 0.00044 0.00064
Li19 0.00001 -0.00007 0.00053
Li20 -0.00002 -0.00014 0.00046
Li21 0.00043 0.00036 0.00102
Li22 0.00232 -0.00250 -0.00002
Li23 0.00013 -0.00026 0.00021
Li24 0.00001 0.00005 0.00009
Li25 0.00026 -0.00014 0.00006
Li26 0.00026 -0.00010 0.00056
Li27 -0.00008 -0.00005 0.00037
Li28 0.00067 -0.00034 0.00075
Li29 0.00003 0.00004 0.00057
Li30 -0.00003 0.00005 0.00042
N1 0.00062 0.00035 -0.00107
N2 0.33276 -0.13451 -0.23283
N3 0.00119 0.00111 -0.00003
N4 -0.00090 -0.00335 0.00200
N5 -0.00198 -0.00245 -0.00132
N6 0.00220 0.00018 0.00293
O1 0.00005 -0.00032 -0.00080
O2 -0.00007 0.00032 -0.00088
O3 0.00020 0.00016 -0.00075
O4 0.00057 -0.00049 -0.00276
O5 -0.00005 -0.00004 -0.00044
O6 0.00019 0.00001 -0.00076
O7 -0.00013 -0.00013 -0.00080
O8 -0.00005 0.00057 0.00045
O9 -0.00013 0.00027 -0.00054
O10 -0.00006 -0.00012 -0.00067
O11 -0.00003 -0.00028 -0.00078
O12 -0.00011 0.00067 -0.00026

H3 moved by -0.01500 0.00000 0.00000
H1 0.00008 -0.00245 -0.00014
H2 0.00110 -0.00064 0.00137
H3 0.36112 -0.13940 -0.24556
H4 0.00089 0.00016 0.00349
H5 -0.00169 -0.00141 -0.00142
H6 -0.00039 0.00049 0.00176
H7 0.00205 0.00057 -0.00122
H8 -0.00063 0.00023 0.00160
H9 -0.03758 0.01487 0.03126
H10 0.00103 0.00024 0.00091
H11 -0.00303 0.00365 0.00082
H12 -0.00200 -0.00038 -0.00023
Li1 0.00034 0.00021 0.00011
Li2 0.00179 -0.00099 -0.00183
Li3 0.00029 0.00025 -0.00062
Li4 -0.00001 0.00001 -0.00070
Li5 0.00248 0.00099 0.00065
Li6 0.00032 -0.00018 -0.00027
Li7 0.00005 0.00003 -0.00015
Li8 0.00017 0.00018 0.00003
Li9 0.00004 -0.00016 -0.00027
Li10 -0.00006 -0.00007 -0.00022
Li11 -0.00040 -0.00013 -0.00004
Li12 -0.00045 -0.00096 -0.00078
Li13 -0.00037 0.00008 -0.00020
Li14 0.00000 -0.00010 -0.00045
Li15 -0.00107 -0.00297 -0.00303
Li16 0.00015 0.00002 -0.00029
Li17 -0.00009 -0.00007 -0.00047
Li18 0.00011 -0.00010 -0.00017
Li19 0.00001 -0.00006 -0.00006
Li20 -0.00001 -0.00014 -0.00014
Li21 -0.00001 -0.00007 0.00044
Li22 -0.00226 0.00217 -0.00110
Li23 0.00015 -0.00025 -0.00021
Li24 0.00000 0.00000 -0.00059
Li25 0.00007 -0.00036 -0.00048
Li26 -0.00021 0.00033 -0.00014
Li27 -0.00009 -0.00002 -0.00029
Li28 -0.00007 0.00000 -0.00035
Li29 0.00001 0.00010 -0.00012
Li30 -0.00002 0.00010 -0.00027
N1 -0.00108 -0.00066 0.00027
N2 -0.31755 0.12280 0.21175
N3 0.00073 0.00027 -0.00092
N4 -0.00309 0.00172 -0.00028
N5 -0.00056 0.00104 0.00147
N6 -0.00041 0.00141 -0.00046
O1 0.00002 -0.00030 0.00061
O2 -0.00007 0.00033 0.00039
O3 0.00019 -0.00014 0.00059
O4 0.00036 -0.00030 0.00238
O5 -0.00006 0.00032 0.00079
O6 0.00019 0.00000 0.00051
O7 -0.00012 0.00036 0.00043
O8 -0.00030 -0.00049 0.00000
O9 -0.00011 -0.00012 0.00069
O10 -0.00007 -0.00011 0.00069
O11 -0.00008 -0.00039 0.00065
O12 0.00018 0.00047 -0.00024

H3 moved by 0.00466 0.01426 0.00000
H1 0.00370 0.00176 -0.00365
H2 -0.00010 0.00135 0.00202
H3 0.02703 -0.02010 -0.02219
H4 -0.00086 -0.00332 0.00106
H5 -0.00172 0.00399 -0.00107
H6 0.00157 0.00003 0.00083
H7 0.00153 -0.00029 -0.00128
H8 -0.00062 0.00072 0.00110
H9 -0.00350 -0.00176 0.00048
H10 0.00047 0.00036 -0.00078
H11 -0.00163 -0.00009 -0.00126
H12 0.00156 0.00059 0.00315
Li1 -0.00044 -0.00061 0.00070
Li2 -0.00176 0.00367 0.00575
Li3 -0.00018 -0.00037 -0.00036
Li4 -0.00001 -0.00008 -0.00037
Li5 -0.00235 -0.00260 -0.00537
Li6 -0.00020 0.00040 0.00013
Li7 0.00005 0.00004 0.00006
Li8 0.00004 0.00017 -0.00016
Li9 0.00003 -0.00009 0.00006
Li10 -0.00005 -0.00001 0.00011
Li11 -0.00021 -0.00005 -0.00019
Li12 0.00034 0.00215 -0.00147
Li13 0.00015 0.00062 -0.00002
Li14 -0.00001 -0.00009 -0.00025
Li15 0.00142 0.00240 0.00048
Li16 0.00021 0.00011 -0.00027
Li17 -0.00009 0.00001 -0.00013
Li18 -0.00067 0.00085 0.00040
Li19 0.00001 -0.00005 0.00014
Li20 -0.00002 -0.00013 0.00008
Li21 0.00068 0.00071 0.00088
Li22 0.00411 -0.00195 -0.00334
Li23 0.00012 -0.00017 -0.00016
Li24 0.00001 0.00008 -0.00025
Li25 -0.00032 0.00084 -0.00061
Li26 0.00026 -0.00029 0.00036
Li27 -0.00009 -0.00010 0.00002
Li28 0.00076 -0.00083 0.00053
Li29 0.00002 0.00002 0.00021
Li30 -0.00002 0.00003 0.00006
N1 -0.00173 0.00190 0.00127
N2 -0.02548 0.01538 0.02174
N3 0.00082 -0.00070 0.00053
N4 -0.00565 -0.00273 0.00136
N5 -0.00158 -0.00180 -0.00247
N6 0.00351 -0.00141 0.00213
O1 0.00005 -0.00029 -0.00017
O2 -0.00008 0.00033 -0.00014
O3 0.00013 0.00037 0.00013
O4 0.00099 0.00011 -0.00270
O5 -0.00004 -0.00011 0.00028
O6 0.00019 -0.00001 -0.00003
O7 -0.00009 -0.00032 -0.00006
O8 0.00032 0.00044 0.00149
O9 -0.00014 0.00033 0.00025
O10 -0.00006 -0.00010 0.00002
O11 -0.00003 -0.00029 -0.00021
O12 -0.00038 0.00099 0.00111

H3 moved by -0.00466 -0.01426 0.00000
H1 -0.00317 -0.00295 0.00063
H2 0.00111 -0.00114 0.00045
H3 -0.01961 0.01625 0.01421
H4 -0.00033 0.00296 0.00196
H5 -0.00101 -0.00471 -0.00194
H6 -0.00032 0.00045 0.00170
H7 0.00247 0.00186 -0.00151
H8 -0.00060 -0.00029 0.00131
H9 0.00162 0.00220 -0.00272
H10 0.00059 -0.00138 0.00237
H11 0.00099 0.00179 -0.00100
H12 -0.00172 0.00044 -0.00129
Li1 0.00047 0.00068 0.00044
Li2 0.00231 -0.00281 -0.00643
Li3 0.00028 0.00040 -0.00025
Li4 -0.00002 0.00006 -0.00037
Li5 0.00229 0.00180 0.00626
Li6 0.00032 -0.00025 -0.00007
Li7 0.00004 0.00001 0.00023
Li8 0.00000 0.00005 0.00081
Li9 0.00003 -0.00016 0.00007
Li10 -0.00006 -0.00008 0.00012
Li11 -0.00025 -0.00024 0.00056
Li12 -0.00037 -0.00275 -0.00244
Li13 -0.00038 -0.00003 0.00007
Li14 0.00001 -0.00012 -0.00007
Li15 -0.00220 -0.00199 -0.00021
Li16 0.00010 -0.00010 0.00012
Li17 -0.00008 -0.00010 -0.00014
Li18 0.00041 -0.00052 0.00006
Li19 0.00000 -0.00008 0.00031
Li20 -0.00001 -0.00015 0.00024
Li21 -0.00026 -0.00043 0.00058
Li22 -0.00401 0.00156 0.00220
Li23 0.00016 -0.00034 0.00015
Li24 0.00000 -0.00004 -0.00026
Li25 0.00068 -0.00135 0.00020
Li26 -0.00019 0.00051 0.00006
Li27 -0.00008 0.00004 0.00005
Li28 -0.00016 0.00048 -0.00016
Li29 0.00002 0.00012 0.00023
Li30 -0.00003 0.00012 0.00008
N1 0.00133 -0.00224 -0.00210
N2 0.01984 -0.01304 -0.01516
N3 0.00109 0.00206 -0.00153
N4 0.00173 0.00118 0.00031
N5 -0.00093 0.00046 0.00264
N6 -0.00180 0.00307 0.00034
O1 0.00003 -0.00034 0.00000
O2 -0.00007 0.00032 -0.00033
O3 0.00025 -0.00035 -0.00027
O4 0.00001 -0.00091 0.00234
O5 -0.00007 0.00038 0.00010
O6 0.00019 0.00002 -0.00021
O7 -0.00016 0.00054 -0.00030
O8 -0.00068 -0.00037 -0.00099
O9 -0.00010 -0.00018 -0.00007
O10 -0.00007 -0.00013 0.00002
O11 -0.00009 -0.00038 0.00010
O12 0.00045 0.00014 -0.00157

H3 moved by 0.00233 0.00235 0.01463
H1 0.00078 0.00027 -0.00411
H2 0.00044 0.00076 0.00087
H3 0.20848 -0.08657 -0.24832
H4 -0.00334 0.00066 0.00358
H5 -0.00160 -0.00113 -0.00231
H6 0.00119 0.00001 0.00044
H7 0.00188 0.00012 -0.00141
H8 -0.00074 0.00017 0.00075
H9 0.03452 -0.01412 -0.01906
H10 0.00036 -0.00125 0.00032
H11 0.00052 0.00006 -0.00383
H12 0.00113 0.00190 0.00147
Li1 -0.00004 0.00020 0.00098
Li2 -0.00315 0.00410 0.00620
Li3 -0.00012 0.00020 -0.00019
Li4 -0.00003 0.00001 -0.00028
Li5 -0.00178 -0.00460 0.01006
Li6 -0.00028 0.00007 -0.00009
Li7 0.00004 -0.00001 0.00022
Li8 0.00014 -0.00020 0.00040
Li9 0.00001 -0.00012 0.00014
Li10 -0.00004 -0.00003 0.00020
Li11 -0.00036 -0.00050 0.00036
Li12 0.00019 0.00001 -0.00336
Li13 0.00020 0.00028 -0.00037
Li14 0.00001 -0.00015 -0.00008
Li15 0.00351 -0.00348 0.00128
Li16 0.00031 -0.00021 0.00016
Li17 -0.00009 -0.00003 -0.00007
Li18 -0.00028 0.00034 0.00021
Li19 0.00001 -0.00009 0.00031
Li20 -0.00002 -0.00017 0.00024
Li21 0.00035 0.00029 0.00068
Li22 0.00266 0.00335 0.00116
Li23 0.00002 -0.00041 0.00010
Li24 0.00001 0.00004 -0.00019
Li25 0.00009 -0.00043 0.00117
Li26 0.00020 0.00027 0.00010
Li27 -0.00007 -0.00001 0.00013
Li28 0.00035 0.00003 0.00044
Li29 0.00003 0.00009 0.00033
Li30 -0.00004 0.00009 0.00017
N1 -0.00094 -0.00023 0.00136
N2 -0.23731 0.09728 0.24873
N3 0.00118 0.00122 0.00064
N4 -0.00284 -0.00259 0.00149
N5 -0.00173 -0.00196 0.00063
N6 -0.00210 0.00562 0.00274
O1 -0.00004 -0.00042 -0.00015
O2 -0.00007 0.00034 -0.00041
O3 0.00022 0.00011 -0.00036
O4 -0.00255 -0.00120 -0.00205
O5 -0.00004 0.00012 0.00005
O6 0.00019 0.00001 -0.00028
O7 -0.00012 0.00017 -0.00027
O8 0.00043 0.00241 0.00073
O9 -0.00011 0.00021 -0.00013
O10 -0.00007 -0.00014 -0.00014
O11 -0.00006 -0.00048 -0.00020
O12 0.00047 -0.00031 -0.00122

H3 moved by -0.00233 -0.00235 -0.01463
H1 -0.00013 -0.00138 0.00109
H2 0.00060 -0.00055 0.00158
H3 -0.22062 0.08935 0.24876
H4 0.00208 -0.00098 -0.00051
H5 -0.00109 0.00033 -0.00069
H6 0.00008 0.00045 0.00209
H7 0.00211 0.00145 -0.00139
H8 -0.00050 0.00025 0.00165
H9 -0.03734 0.01460 0.01684
H10 0.00069 0.00021 0.00124
H11 -0.00116 0.00165 0.00156
H12 -0.00128 -0.00082 0.00035
Li1 0.00006 -0.00012 0.00018
Li2 0.00372 -0.00349 -0.00691
Li3 0.00024 -0.00016 -0.00042
Li4 -0.00001 -0.00003 -0.00046
Li5 0.00180 0.00414 -0.00935
Li6 0.00041 0.00006 0.00015
Li7 0.00005 0.00006 0.00006
Li8 -0.00009 0.00041 0.00024
Li9 0.00005 -0.00014 -0.00001
Li10 -0.00007 -0.00005 0.00003
Li11 -0.00010 0.00019 0.00001
Li12 -0.00022 -0.00062 -0.00059
Li13 -0.00044 0.00028 0.00041
Li14 -0.00001 -0.00007 -0.00024
Li15 -0.00435 0.00382 -0.00097
Li16 0.00001 0.00022 -0.00031
Li17 -0.00008 -0.00006 -0.00020
Li18 0.00002 -0.00001 0.00025
Li19 0.00000 -0.00004 0.00015
Li20 -0.00001 -0.00011 0.00008
Li21 0.00007 -0.00001 0.00077
Li22 -0.00260 -0.00365 -0.00221
Li23 0.00026 -0.00009 -0.00011
Li24 0.00000 0.00001 -0.00032
Li25 0.00027 -0.00009 -0.00155
Li26 -0.00015 -0.00004 0.00033
Li27 -0.00009 -0.00005 -0.00006
Li28 0.00024 -0.00036 -0.00006
Li29 0.00001 0.00005 0.00011
Li30 -0.00001 0.00006 -0.00003
N1 0.00048 -0.00013 -0.00212
N2 0.25206 -0.10179 -0.25056
N3 0.00073 0.00016 -0.00159
N4 -0.00112 0.00113 0.00017
N5 -0.00080 0.00060 -0.00040
N6 0.00388 -0.00403 -0.00032
O1 0.00011 -0.00021 -0.00001
O2 -0.00008 0.00031 -0.00007
O3 0.00017 -0.00009 0.00021
O4 0.00359 0.00041 0.00179
O5 -0.00007 0.00017 0.00033
O6 0.00019 0.00000 0.00004
O7 -0.00013 0.00006 -0.00009
O8 -0.00080 -0.00231 -0.00028
O9 -0.00013 -0.00007 0.00030
O10 -0.00006 -0.00009 0.00019
O11 -0.00006 -0.00019 0.00009
O12 -0.00042 0.00143 0.00070

H4 moved by 0.01500 0.00000 0.00000
H1 -0.00012 -0.00012 -0.00196
H2 0.00017 0.00138 0.00125
H3 -0.00091 -0.00001 -0.00386
H4 -0.25163 -0.19473 0.20503
H5 -0.00146 -0.00030 -0.00174
H6 0.02448 0.02072 -0.02491
H7 0.00191 0.00057 -0.00158
H8 -0.00066 0.00012 0.00076
H9 0.00019 0.00079 -0.00154
H10 0.00046 -0.00237 -0.00026
H11 0.00064 0.00021 0.00137
H12 0.00454 0.00259 -0.00023
Li1 -0.00438 0.00247 0.00316
Li2 0.00009 0.00035 -0.00026
Li3 0.00005 0.00007 -0.00008
Li4 -0.00030 0.00024 -0.00013
Li5 -0.00046 0.00011 0.00071
Li6 0.00006 0.00007 0.00020
Li7 -0.00028 -0.00025 0.00029
Li8 -0.00188 -0.00253 0.00307
Li9 0.00004 -0.00010 0.00030
Li10 -0.00006 -0.00001 0.00035
Li11 0.00152 -0.00359 0.00385
Li12 0.00057 -0.00118 -0.00312
Li13 -0.00012 0.00029 0.00019
Li14 0.00033 -0.00037 -0.00001
Li15 -0.00025 0.00000 0.00016
Li16 0.00014 -0.00007 0.00021
Li17 -0.00005 -0.00003 -0.00001
Li18 -0.00029 0.00018 0.00076
Li19 0.00000 -0.00010 0.00046
Li20 -0.00001 -0.00018 0.00039
Li21 0.00043 0.00005 0.00117
Li22 0.00051 0.00031 -0.00010
Li23 0.00014 -0.00030 0.00024
Li24 -0.00003 0.00004 -0.00013
Li25 0.00056 -0.00064 0.00016
Li26 0.00003 0.00017 0.00043
Li27 0.00020 0.00021 0.00030
Li28 0.00447 0.00159 -0.00148
Li29 0.00002 0.00008 0.00041
Li30 -0.00003 0.00008 0.00026
N1 0.22204 0.17429 -0.18062
N2 0.00052 -0.00124 0.00158
N3 0.00160 0.00400 -0.00014
N4 -0.00184 -0.00071 0.00161
N5 -0.00188 -0.00254 -0.00053
N6 0.00032 0.00123 0.00021
O1 0.00003 -0.00034 -0.00049
O2 -0.00006 0.00035 -0.00072
O3 0.00063 0.00020 -0.00311
O4 0.00042 -0.00066 -0.00052
O5 -0.00006 0.00016 -0.00025
O6 0.00018 0.00022 -0.00051
O7 -0.00023 -0.00121 0.00067
O8 -0.00016 0.00041 -0.00012
O9 -0.00012 0.00008 -0.00036
O10 -0.00006 -0.00038 -0.00036
O11 0.00001 -0.00011 0.00037
O12 0.00000 0.00042 -0.00081

H4 moved by -0.01500 0.00000 0.00000
H1 0.00075 -0.00101 -0.00108
H2 0.00086 -0.00118 0.00120
H3 0.00205 -0.00041 0.00129
H4 0.25435 0.20651 -0.21571
H5 -0.00122 -0.00045 -0.00126
H6 -0.02342 -0.02143 0.02765
H7 0.00208 0.00101 -0.00123
H8 -0.00057 0.00031 0.00165
H9 -0.00205 -0.00052 -0.00091
H10 0.00060 0.00133 0.00184
H11 -0.00129 0.00152 -0.00364
H12 -0.00466 -0.00148 0.00200
Li1 0.00436 -0.00247 -0.00213
Li2 0.00051 0.00042 -0.00035
Li3 0.00005 -0.00003 -0.00051
Li4 0.00027 -0.00027 -0.00061
Li5 0.00050 -0.00081 0.00012
Li6 0.00006 0.00007 -0.00012
Li7 0.00037 0.00031 0.00001
Li8 0.00193 0.00287 -0.00253
Li9 0.00002 -0.00016 -0.00016
Li10 -0.00005 -0.00008 -0.00010
Li11 -0.00206 0.00325 -0.00347
Li12 -0.00059 0.00061 -0.00086
Li13 -0.00012 0.00029 -0.00013
Li14 -0.00033 0.00016 -0.00030
Li15 -0.00064 0.00039 0.00020
Li16 0.00018 0.00008 -0.00035
Li17 -0.00012 -0.00006 -0.00024
Li18 0.00001 0.00017 -0.00028
Li19 0.00001 -0.00003 0.00000
Li20 -0.00002 -0.00010 -0.00007
Li21 0.00001 0.00026 0.00031
Li22 -0.00049 -0.00065 -0.00097
Li23 0.00014 -0.00020 -0.00024
Li24 0.00004 0.00000 -0.00037
Li25 -0.00021 0.00013 -0.00056
Li26 0.00002 0.00006 0.00000
Li27 -0.00036 -0.00028 -0.00021
Li28 -0.00389 -0.00195 0.00196
Li29 0.00002 0.00006 0.00004
Li30 -0.00002 0.00006 -0.00010
N1 -0.22611 -0.18558 0.19350
N2 0.00002 0.00025 -0.00028
N3 0.00030 -0.00270 -0.00083
N4 -0.00212 -0.00084 0.00009
N5 -0.00060 0.00114 0.00069
N6 0.00150 0.00033 0.00229
O1 0.00004 -0.00028 0.00031
O2 -0.00009 0.00030 0.00023
O3 -0.00025 -0.00017 0.00299
O4 0.00055 -0.00013 0.00019
O5 -0.00005 0.00013 0.00061
O6 0.00019 -0.00022 0.00025
O7 -0.00001 0.00144 -0.00107
O8 -0.00018 -0.00034 0.00056
O9 -0.00012 0.00006 0.00051
O10 -0.00007 0.00015 0.00038
O11 -0.00014 -0.00056 -0.00052
O12 0.00007 0.00072 0.00029

H4 moved by 0.00466 0.01426 0.00000
H1 0.00062 0.00039 -0.00124
H2 0.00259 0.00537 -0.00042
H3 -0.00018 -0.00317 -0.00074
H4 -0.26254 -0.22976 0.22269
H5 -0.00094 0.00008 -0.00217
H6 0.02818 0.02168 -0.02779
H7 0.00193 0.00096 -0.00180
H8 -0.00041 -0.00032 0.00047
H9 -0.00090 0.00017 -0.00117
H10 -0.00093 0.00133 0.00116
H11 -0.00117 -0.00028 -0.00351
H12 0.00114 0.00050 0.00040
Li1 0.00090 -0.00384 0.00569
Li2 0.00029 0.00062 0.00028
Li3 0.00005 -0.00005 -0.00010
Li4 0.00010 -0.00044 -0.00020
Li5 0.00035 -0.00093 0.00052
Li6 0.00005 0.00009 0.00028
Li7 0.00016 0.00036 0.00019
Li8 0.00097 0.00310 -0.00239
Li9 0.00005 -0.00018 0.00027
Li10 -0.00007 -0.00010 0.00032
Li11 -0.00255 0.00095 0.00335
Li12 0.00003 0.00120 -0.00350
Li13 -0.00011 0.00031 0.00027
Li14 -0.00012 0.00025 -0.00013
Li15 -0.00044 0.00045 0.00066
Li16 0.00018 0.00008 0.00009
Li17 -0.00009 0.00004 0.00024
Li18 -0.00066 0.00129 0.00108
Li19 -0.00001 -0.00001 0.00041
Li20 -0.00001 -0.00009 0.00035
Li21 0.00070 0.00108 0.00167
Li22 -0.00028 -0.00084 -0.00043
Li23 0.00014 -0.00020 0.00016
Li24 0.00001 0.00011 0.00011
Li25 -0.00016 0.00020 -0.00021
Li26 0.00004 0.00005 0.00041
Li27 -0.00020 -0.00048 0.00008
Li28 -0.00124 -0.00210 0.00281
Li29 0.00001 0.00007 0.00047
Li30 -0.00002 0.00008 0.00032
N1 0.23338 0.20168 -0.19570
N2 0.00131 0.00123 -0.00065
N3 0.00358 0.00016 -0.00033
N4 -0.00190 -0.00194 0.00146
N5 -0.00254 -0.00139 -0.00068
N6 0.00103 0.00161 0.00321
O1 0.00004 -0.00027 -0.00054
O2 -0.00008 0.00035 -0.00044
O3 -0.00064 0.00052 0.00134
O4 0.00055 -0.00014 -0.00075
O5 -0.00005 0.00012 -0.00021
O6 0.00019 -0.00023 -0.00060
O7 -0.00021 -0.00047 -0.00160
O8 -0.00017 -0.00024 -0.00024
O9 -0.00012 0.00006 -0.00032
O10 -0.00006 0.00010 -0.00054
O11 0.00015 0.00014 -0.00193
O12 0.00007 0.00070 -0.00050

H4 moved by -0.00466 -0.01426 0.00000
H1 -0.00001 -0.00152 -0.00183
H2 -0.00151 -0.00499 0.00283
H3 0.00137 0.00278 -0.00182
H4 0.27625 0.23362 -0.23727
H5 -0.00174 -0.00082 -0.00085
H6 -0.02826 -0.02141 0.03062
H7 0.00206 0.00063 -0.00100
H8 -0.00083 0.00077 0.00192
H9 -0.00096 0.00015 -0.00128
H10 0.00203 -0.00238 0.00039
H11 0.00048 0.00196 0.00131
H12 -0.00122 0.00057 0.00140
Li1 -0.00094 0.00383 -0.00459
Li2 0.00033 0.00018 -0.00091
Li3 0.00006 0.00009 -0.00049
Li4 -0.00013 0.00041 -0.00054
Li5 -0.00031 0.00023 0.00032
Li6 0.00007 0.00005 -0.00020
Li7 -0.00007 -0.00030 0.00010
Li8 -0.00093 -0.00286 0.00307
Li9 0.00001 -0.00007 -0.00013
Li10 -0.00004 0.00001 -0.00007
Li11 0.00205 -0.00130 -0.00296
Li12 -0.00004 -0.00181 -0.00049
Li13 -0.00013 0.00027 -0.00022
Li14 0.00012 -0.00046 -0.00018
Li15 -0.00047 -0.00004 -0.00030
Li16 0.00014 -0.00007 -0.00023
Li17 -0.00008 -0.00013 -0.00049
Li18 0.00038 -0.00094 -0.00058
Li19 0.00002 -0.00012 0.00005
Li20 -0.00002 -0.00019 -0.00002
Li21 -0.00026 -0.00079 -0.00017
Li22 0.00030 0.00049 -0.00064
Li23 0.00014 -0.00030 -0.00017
Li24 0.00000 -0.00007 -0.00061
Li25 0.00052 -0.00072 -0.00020
Li26 0.00002 0.00018 0.00002
Li27 0.00003 0.00041 0.00000
Li28 0.00196 0.00171 -0.00251
Li29 0.00003 0.00007 -0.00002
Li30 -0.00003 0.00007 -0.00017
N1 -0.24746 -0.20600 0.21235
N2 -0.00083 -0.00228 0.00197
N3 -0.00173 0.00116 -0.00063
N4 -0.00204 0.00039 0.00026
N5 -0.00003 -0.00002 0.00079
N6 0.00081 0.00000 -0.00074
O1 0.00004 -0.00036 0.00036
O2 -0.00006 0.00030 -0.00006
O3 0.00104 -0.00050 -0.00150
O4 0.00042 -0.00066 0.00042
O5 -0.00005 0.00016 0.00057
O6 0.00018 0.00024 0.00034
O7 -0.00004 0.00067 0.00123
O8 -0.00018 0.00031 0.00068
O9 -0.00012 0.00009 0.00047
O10 -0.00007 -0.00034 0.00056
O11 -0.00027 -0.00080 0.00180
O12 0.00000 0.00045 -0.00002

H4 moved by 0.00233 0.00235 0.01463
H1 0.00037 0.00044 -0.00208
H2 0.00092 0.00215 -0.00143
H3 -0.00157 -0.00050 0.00085
H4 0.13677 0.11200 -0.22195
H5 -0.00130 -0.00064 -0.00191
H6 0.03363 0.02737 -0.02231
H7 0.00176 0.00076 -0.00183
H8 -0.00068 0.00003 0.00021
H9 -0.00033 0.00051 -0.00194
H10 0.00003 -0.00097 -0.00054
H11 0.00171 -0.00168 -0.00021
H12 0.00105 0.00116 -0.00097
Li1 0.00042 0.00176 0.01717
Li2 0.00046 0.00075 0.00000
Li3 0.00005 -0.00001 -0.00003
Li4 -0.00007 -0.00044 0.00002
Li5 0.00003 -0.00060 0.00096
Li6 0.00005 0.00011 0.00029
Li7 -0.00021 0.00016 0.00006
Li8 -0.00283 -0.00140 0.00370
Li9 0.00006 -0.00018 0.00035
Li10 -0.00008 -0.00009 0.00040
Li11 0.00328 0.00317 0.00242
Li12 0.00035 -0.00001 -0.00422
Li13 -0.00011 0.00032 0.00028
Li14 0.00026 0.00003 -0.00041
Li15 -0.00064 0.00062 0.00050
Li16 0.00015 -0.00001 0.00015
Li17 0.00015 0.00024 0.00022
Li18 -0.00015 0.00141 0.00170
Li19 -0.00002 -0.00004 0.00047
Li20 0.00001 -0.00012 0.00040
Li21 0.00023 0.00094 0.00216
Li22 -0.00001 -0.00047 -0.00011
Li23 0.00014 -0.00026 0.00022
Li24 -0.00022 0.00031 0.00010
Li25 0.00033 -0.00041 -0.00004
Li26 0.00004 0.00009 0.00049
Li27 -0.00004 -0.00046 0.00015
Li28 0.00050 -0.00366 0.00347
Li29 0.00002 0.00010 0.00051
Li30 -0.00002 0.00010 0.00036
N1 -0.16733 -0.13634 0.22320
N2 -0.00023 -0.00044 0.00198
N3 0.00218 0.00242 -0.00021
N4 -0.00188 -0.00162 0.00240
N5 -0.00598 -0.00720 0.00111
N6 0.00012 0.00179 0.00316
O1 0.00004 -0.00030 -0.00065
O2 -0.00013 0.00050 -0.00052
O3 -0.00228 0.00126 -0.00134
O4 0.00054 -0.00047 -0.00081
O5 -0.00006 0.00014 -0.00031
O6 0.00019 -0.00016 -0.00065
O7 0.00005 -0.00271 -0.00034
O8 -0.00019 -0.00008 -0.00023
O9 -0.00012 0.00006 -0.00043
O10 -0.00005 -0.00016 -0.00066
O11 0.00060 -0.00005 -0.00263
O12 0.00001 0.00074 -0.00076

H4 moved by -0.00233 -0.00235 -0.01463
H1 0.00025 -0.00160 -0.00098
H2 0.00010 -0.00201 0.00389
H3 0.00282 0.00012 -0.00344
H4 -0.13193 -0.10721 0.22494
H5 -0.00139 -0.00010 -0.00109
H6 -0.03182 -0.02644 0.02458
H7 0.00224 0.00082 -0.00097
H8 -0.00055 0.00037 0.00218
H9 -0.00155 -0.00019 -0.00050
H10 0.00100 -0.00005 0.00210
H11 -0.00244 0.00344 -0.00199
H12 -0.00124 -0.00012 0.00279
Li1 -0.00025 -0.00148 -0.01549
Li2 0.00015 0.00003 -0.00062
Li3 0.00006 0.00005 -0.00056
Li4 0.00003 0.00041 -0.00074
Li5 0.00001 -0.00009 -0.00012
Li6 0.00007 0.00003 -0.00021
Li7 0.00030 -0.00011 0.00024
Li8 0.00289 0.00152 -0.00305
Li9 0.00000 -0.00007 -0.00021
Li10 -0.00003 0.00001 -0.00015
Li11 -0.00380 -0.00354 -0.00197
Li12 -0.00038 -0.00060 0.00027
Li13 -0.00012 0.00025 -0.00023
Li14 -0.00025 -0.00025 0.00009
Li15 -0.00026 -0.00023 -0.00014
Li16 0.00017 0.00002 -0.00028
Li17 -0.00031 -0.00032 -0.00048
Li18 -0.00010 -0.00107 -0.00126
Li19 0.00003 -0.00009 0.00000
Li20 -0.00004 -0.00016 -0.00007
Li21 0.00018 -0.00066 -0.00071
Li22 0.00003 0.00013 -0.00096
Li23 0.00014 -0.00025 -0.00022
Li24 0.00022 -0.00026 -0.00060
Li25 0.00002 -0.00011 -0.00036
Li26 0.00002 0.00014 -0.00005
Li27 -0.00013 0.00039 -0.00007
Li28 0.00002 0.00335 -0.00310
Li29 0.00002 0.00004 -0.00006
Li30 -0.00002 0.00004 -0.00021
N1 0.16032 0.13032 -0.22420
N2 0.00078 -0.00061 -0.00075
N3 -0.00022 -0.00098 -0.00076
N4 -0.00208 0.00009 -0.00070
N5 0.00344 0.00583 -0.00085
N6 0.00173 -0.00020 -0.00076
O1 0.00003 -0.00033 0.00045
O2 -0.00002 0.00015 0.00002
O3 0.00260 -0.00122 0.00116
O4 0.00043 -0.00033 0.00047
O5 -0.00005 0.00014 0.00066
O6 0.00019 0.00016 0.00039
O7 -0.00030 0.00292 -0.00001
O8 -0.00016 0.00015 0.00066
O9 -0.00012 0.00009 0.00058
O10 -0.00008 -0.00007 0.00067
O11 -0.00070 -0.00067 0.00248
O12 0.00006 0.00041 0.00023

H5 moved by 0.01500 0.00000 0.00000
H1 0.00179 -0.00097 -0.00077
H2 -0.00060 -0.00019 0.00108
H3 0.00097 -0.00066 -0.00157
H4 -0.00074 0.00030 0.00155
H5 -0.52743 -0.16730 -0.08418
H6 0.00054 0.00019 0.00149
H7 0.00132 0.00243 -0.00197
H8 -0.00147 -0.00065 0.00097
H9 -0.00098 -0.00033 -0.00118
H10 0.00057 -0.00060 0.00101
H11 0.01183 -0.00254 0.00672
H12 -0.00012 0.00012 0.00132
Li1 0.00002 0.00013 0.00035
Li2 0.00042 0.00033 -0.00050
Li3 -0.00010 -0.00016 -0.00053
Li4 -0.00002 0.00000 -0.00060
Li5 -0.00158 -0.00110 -0.00059
Li6 0.00011 0.00000 -0.00011
Li7 0.00005 0.00002 -0.00010
Li8 0.00018 -0.00002 0.00011
Li9 0.00003 -0.00014 -0.00015
Li10 -0.00006 -0.00005 -0.00010
Li11 -0.00035 -0.00023 0.00001
Li12 0.00646 0.00101 -0.00005
Li13 -0.00018 0.00021 -0.00012
Li14 0.00000 -0.00012 -0.00040
Li15 -0.00062 -0.00027 0.00016
Li16 -0.00008 0.00028 -0.00014
Li17 -0.00009 -0.00005 -0.00039
Li18 -0.00024 0.00019 -0.00016
Li19 0.00000 -0.00002 -0.00003
Li20 -0.00001 -0.00010 -0.00010
Li21 0.00034 0.00007 0.00044
Li22 0.00000 -0.00378 -0.00406
Li23 0.00033 0.00003 -0.00030
Li24 0.00001 0.00001 -0.00051
Li25 0.00337 0.00231 -0.00106
Li26 0.00019 -0.00008 -0.00010
Li27 -0.00008 -0.00002 -0.00020
Li28 0.00031 0.00000 -0.00003
Li29 0.00002 0.00004 -0.00005
Li30 -0.00003 0.00005 -0.00019
N1 -0.00011 -0.00048 -0.00062
N2 0.00166 0.00113 0.00108
N3 0.00102 0.00198 0.00040
N4 -0.00246 -0.00040 -0.00025
N5 0.00012 -0.00029 0.00130
N6 0.50474 0.16935 0.07797
O1 0.00004 -0.00011 0.00038
O2 -0.00007 0.00031 0.00023
O3 0.00018 0.00007 0.00038
O4 0.00031 -0.00029 -0.00007
O5 -0.00007 0.00000 0.00060
O6 0.00019 0.00001 0.00039
O7 -0.00013 0.00016 0.00030
O8 -0.00052 0.00013 -0.00008
O9 -0.00010 0.00003 0.00066
O10 -0.00006 -0.00010 0.00051
O11 0.00004 -0.00041 0.00048
O12 0.00111 0.00059 0.00134

H5 moved by -0.01500 0.00000 0.00000
H1 -0.00115 -0.00017 -0.00222
H2 0.00163 0.00039 0.00131
H3 0.00028 0.00030 -0.00109
H4 -0.00050 -0.00061 0.00157
H5 0.57227 0.18689 0.09245
H6 0.00072 0.00028 0.00104
H7 0.00263 -0.00093 -0.00088
H8 0.00026 0.00108 0.00143
H9 -0.00088 0.00063 -0.00126
H10 0.00048 -0.00044 0.00056
H11 -0.01239 0.00431 -0.00908
H12 -0.00004 0.00093 0.00049
Li1 0.00001 -0.00005 0.00082
Li2 0.00019 0.00046 -0.00015
Li3 0.00021 0.00020 -0.00005
Li4 -0.00002 -0.00003 -0.00012
Li5 0.00157 0.00058 0.00158
Li6 0.00001 0.00014 0.00019
Li7 0.00004 0.00003 0.00040
Li8 -0.00013 0.00024 0.00055
Li9 0.00003 -0.00012 0.00029
Li10 -0.00006 -0.00003 0.00035
Li11 -0.00011 -0.00007 0.00037
Li12 -0.00660 -0.00159 -0.00384
Li13 -0.00006 0.00036 0.00017
Li14 0.00000 -0.00010 0.00010
Li15 -0.00029 0.00065 0.00018
Li16 0.00039 -0.00027 0.00003
Li17 -0.00008 -0.00004 0.00013
Li18 -0.00002 0.00014 0.00063
Li19 0.00001 -0.00011 0.00050
Li20 -0.00002 -0.00018 0.00042
Li21 0.00007 0.00021 0.00103
Li22 0.00004 0.00347 0.00298
Li23 -0.00005 -0.00054 0.00030
Li24 0.00000 0.00003 0.00002
Li25 -0.00303 -0.00284 0.00059
Li26 -0.00013 0.00032 0.00053
Li27 -0.00008 -0.00005 0.00029
Li28 0.00029 -0.00034 0.00042
Li29 0.00002 0.00010 0.00050
Li30 -0.00002 0.00010 0.00035
N1 -0.00026 0.00014 -0.00028
N2 -0.00113 -0.00224 0.00029
N3 0.00090 -0.00063 -0.00141
N4 -0.00150 -0.00111 0.00193
N5 -0.00264 -0.00110 -0.00105
N6 -0.55052 -0.18823 -0.08667
O1 0.00004 -0.00052 -0.00057
O2 -0.00007 0.00034 -0.00073
O3 0.00021 -0.00005 -0.00056
O4 0.00065 -0.00053 -0.00025
O5 -0.00004 0.00028 -0.00025
O6 0.00019 0.00000 -0.00066
O7 -0.00012 0.00007 -0.00069
O8 0.00016 -0.00004 0.00052
O9 -0.00014 0.00011 -0.00051
O10 -0.00007 -0.00013 -0.00050
O11 -0.00016 -0.00026 -0.00061
O12 -0.00099 0.00055 -0.00192

H5 moved by 0.00466 0.01426 0.00000
H1 -0.00016 -0.00076 -0.00068
H2 0.00100 -0.00210 0.00064
H3 0.00170 0.00365 -0.00288
H4 -0.00059 0.00042 0.00122
H5 -0.33170 -0.16005 -0.03916
H6 0.00039 0.00045 0.00138
H7 0.00337 0.01181 -0.00128
H8 -0.00046 0.00051 0.00210
H9 -0.00075 -0.00109 -0.00069
H10 0.00062 -0.00006 0.00097
H11 0.04292 0.01490 0.00945
H12 -0.00078 0.00097 0.00028
Li1 0.00012 0.00024 0.00038
Li2 0.00089 0.00152 -0.00118
Li3 0.00014 0.00021 -0.00003
Li4 -0.00002 0.00002 -0.00042
Li5 -0.00016 0.00474 0.00937
Li6 -0.00001 0.00026 -0.00012
Li7 0.00005 0.00004 0.00015
Li8 -0.00012 0.00031 0.00051
Li9 0.00003 -0.00010 0.00001
Li10 -0.00006 -0.00001 0.00006
Li11 -0.00011 0.00004 0.00029
Li12 -0.00151 -0.00203 -0.00066
Li13 -0.00004 0.00047 -0.00014
Li14 0.00000 -0.00009 -0.00015
Li15 -0.00101 0.00167 -0.00063
Li16 0.00029 -0.00051 -0.00025
Li17 -0.00009 -0.00009 -0.00016
Li18 0.00014 -0.00027 0.00029
Li19 0.00001 -0.00012 0.00021
Li20 -0.00001 -0.00019 0.00014
Li21 -0.00002 -0.00031 0.00079
Li22 -0.00056 0.00114 -0.00177
Li23 -0.00001 -0.00064 -0.00007
Li24 0.00001 -0.00002 -0.00028
Li25 -0.00074 -0.00224 -0.00124
Li26 -0.00006 0.00030 0.00029
Li27 -0.00008 0.00000 -0.00002
Li28 0.00018 0.00006 0.00000
Li29 0.00002 0.00009 0.00023
Li30 -0.00003 0.00009 0.00008
N1 0.00000 -0.00095 -0.00058
N2 0.00398 -0.00421 0.00143
N3 0.00086 0.00044 -0.00166
N4 -0.00166 -0.00036 0.00016
N5 -0.00079 0.00061 0.00211
N6 0.28367 0.13180 0.02179
O1 0.00003 -0.00054 -0.00003
O2 -0.00007 0.00032 -0.00017
O3 0.00018 -0.00024 -0.00005
O4 0.00015 -0.00158 0.00012
O5 -0.00004 0.00025 0.00037
O6 0.00019 0.00003 -0.00011
O7 -0.00013 0.00025 -0.00026
O8 0.00004 -0.00019 0.00170
O9 -0.00009 0.00016 0.00000
O10 -0.00006 -0.00013 0.00009
O11 -0.00002 -0.00023 0.00011
O12 0.00096 0.00138 -0.00210

H5 moved by -0.00466 -0.01426 0.00000
H1 0.00078 -0.00039 -0.00229
H2 0.00001 0.00235 0.00171
H3 -0.00047 -0.00411 0.00030
H4 -0.00065 -0.00072 0.00191
H5 0.34546 0.15665 0.03898
H6 0.00087 0.00002 0.00116
H7 0.00059 -0.00996 -0.00153
H8 -0.00080 -0.00012 0.00031
H9 -0.00113 0.00144 -0.00175
H10 0.00043 -0.00099 0.00060
H11 -0.04495 -0.01343 -0.01103
H12 0.00064 0.00010 0.00153
Li1 -0.00008 -0.00015 0.00078
Li2 -0.00026 -0.00074 0.00053
Li3 -0.00003 -0.00017 -0.00057
Li4 -0.00001 -0.00004 -0.00031
Li5 0.00026 -0.00531 -0.00866
Li6 0.00014 -0.00012 0.00019
Li7 0.00004 0.00001 0.00015
Li8 0.00017 -0.00010 0.00014
Li9 0.00003 -0.00016 0.00013
Li10 -0.00006 -0.00007 0.00018
Li11 -0.00036 -0.00035 0.00009
Li12 0.00159 0.00133 -0.00330
Li13 -0.00020 0.00010 0.00019
Li14 0.00000 -0.00012 -0.00016
Li15 0.00010 -0.00127 0.00096
Li16 0.00002 0.00051 0.00012
Li17 -0.00008 0.00000 -0.00011
Li18 -0.00040 0.00060 0.00017
Li19 0.00000 -0.00001 0.00025
Li20 -0.00002 -0.00009 0.00018
Li21 0.00044 0.00058 0.00066
Li22 0.00052 -0.00149 0.00067
Li23 0.00029 0.00013 0.00006
Li24 0.00000 0.00007 -0.00023
Li25 0.00116 0.00168 0.00085
Li26 0.00011 -0.00006 0.00013
Li27 -0.00009 -0.00006 0.00009
Li28 0.00041 -0.00038 0.00038
Li29 0.00002 0.00005 0.00021
Li30 -0.00002 0.00005 0.00007
N1 -0.00036 0.00060 -0.00033
N2 -0.00356 0.00315 -0.00015
N3 0.00106 0.00099 0.00071
N4 -0.00213 -0.00104 0.00141
N5 -0.00174 -0.00203 -0.00186
N6 -0.29720 -0.12769 -0.02256
O1 0.00004 -0.00009 -0.00014
O2 -0.00007 0.00033 -0.00031
O3 0.00021 0.00026 -0.00011
O4 0.00082 0.00077 -0.00041
O5 -0.00007 0.00004 0.00000
O6 0.00019 -0.00002 -0.00013
O7 -0.00012 -0.00001 -0.00011
O8 -0.00040 0.00029 -0.00125
O9 -0.00015 -0.00002 0.00017
O10 -0.00007 -0.00010 -0.00005
O11 -0.00009 -0.00044 -0.00022
O12 -0.00087 -0.00025 0.00156

H5 moved by 0.00233 0.00235 0.01463
H1 0.00046 0.00010 -0.00144
H2 0.00170 -0.00060 0.00631
H3 0.00076 0.00088 -0.00249
H4 -0.00086 -0.00062 0.00122
H5 -0.19946 -0.05697 -0.08120
H6 0.00075 0.00061 0.00096
H7 0.00268 0.00250 -0.00515
H8 -0.00008 0.00138 0.00160
H9 -0.00073 -0.00027 -0.00115
H10 0.00056 -0.00041 0.00052
H11 -0.02848 -0.01149 -0.00019
H12 0.00042 0.00066 0.00020
Li1 -0.00021 -0.00026 0.00099
Li2 0.00068 0.00069 -0.00087
Li3 0.00033 0.00034 0.00030
Li4 -0.00002 -0.00005 0.00007
Li5 -0.00016 0.01112 0.00985
Li6 0.00016 -0.00001 0.00027
Li7 0.00004 0.00004 0.00057
Li8 -0.00015 0.00029 0.00066
Li9 0.00004 -0.00014 0.00048
Li10 -0.00006 -0.00005 0.00053
Li11 -0.00009 -0.00002 0.00045
Li12 -0.00227 0.00038 -0.00170
Li13 -0.00026 0.00019 0.00027
Li14 0.00000 -0.00010 0.00026
Li15 -0.00084 -0.00037 -0.00024
Li16 0.00021 -0.00042 0.00126
Li17 -0.00008 -0.00002 0.00032
Li18 -0.00018 0.00032 0.00098
Li19 0.00001 -0.00010 0.00068
Li20 -0.00001 -0.00017 0.00062
Li21 0.00024 0.00033 0.00129
Li22 0.00035 -0.00102 -0.00194
Li23 0.00006 -0.00046 0.00035
Li24 0.00000 0.00005 0.00020
Li25 0.00094 0.00071 -0.00111
Li26 -0.00018 0.00038 0.00032
Li27 -0.00008 -0.00007 0.00047
Li28 0.00057 -0.00055 0.00064
Li29 0.00001 0.00012 0.00067
Li30 -0.00002 0.00011 0.00051
N1 -0.00003 -0.00015 0.00026
N2 0.00226 -0.00268 0.00147
N3 0.00088 -0.00067 -0.00122
N4 -0.00177 -0.00078 0.00405
N5 -0.00187 -0.00029 0.00033
N6 0.22030 0.05722 0.06948
O1 0.00002 -0.00044 -0.00090
O2 -0.00007 0.00035 -0.00110
O3 0.00020 0.00010 -0.00090
O4 -0.00021 -0.00055 0.00033
O5 -0.00007 0.00034 -0.00064
O6 0.00019 -0.00001 -0.00102
O7 -0.00012 -0.00007 -0.00104
O8 -0.00090 0.00125 -0.00042
O9 0.00000 -0.00001 -0.00089
O10 -0.00007 -0.00013 -0.00086
O11 -0.00011 -0.00023 -0.00101
O12 0.00463 -0.00029 -0.00233

H5 moved by -0.00233 -0.00235 -0.01463
H1 0.00018 -0.00120 -0.00164
H2 -0.00065 0.00080 -0.00379
H3 0.00048 -0.00124 -0.00016
H4 -0.00037 0.00029 0.00189
H5 0.19835 0.05612 0.07335
H6 0.00052 -0.00016 0.00157
H7 0.00134 -0.00110 0.00232
H8 -0.00116 -0.00095 0.00079
H9 -0.00114 0.00058 -0.00132
H10 0.00050 -0.00064 0.00103
H11 0.02827 0.01303 -0.00247
H12 -0.00059 0.00038 0.00160
Li1 0.00024 0.00034 0.00016
Li2 -0.00007 0.00007 0.00031
Li3 -0.00022 -0.00032 -0.00092
Li4 -0.00002 0.00002 -0.00081
Li5 0.00038 -0.01218 -0.00917
Li6 -0.00004 0.00015 -0.00019
Li7 0.00005 0.00002 -0.00028
Li8 0.00020 -0.00008 -0.00002
Li9 0.00002 -0.00011 -0.00035
Li10 -0.00005 -0.00003 -0.00029
Li11 -0.00037 -0.00030 -0.00008
Li12 0.00228 -0.00098 -0.00236
Li13 0.00001 0.00038 -0.00022
Li14 0.00000 -0.00012 -0.00058
Li15 -0.00007 0.00075 0.00065
Li16 0.00011 0.00046 -0.00143
Li17 -0.00009 -0.00007 -0.00059
Li18 -0.00008 0.00002 -0.00052
Li19 0.00001 -0.00003 -0.00023
Li20 -0.00002 -0.00011 -0.00031
Li21 0.00018 -0.00004 0.00016
Li22 -0.00051 0.00057 0.00088
Li23 0.00023 -0.00003 -0.00037
Li24 0.00001 0.00000 -0.00072
Li25 -0.00069 -0.00112 0.00079
Li26 0.00024 -0.00016 0.00010
Li27 -0.00008 0.00000 -0.00040
Li28 0.00003 0.00021 -0.00026
Li29 0.00003 0.00002 -0.00024
Li30 -0.00003 0.00003 -0.00037
N1 -0.00036 -0.00015 -0.00115
N2 -0.00178 0.00160 -0.00018
N3 0.00105 0.00207 0.00031
N4 -0.00216 -0.00063 -0.00236
N5 -0.00057 -0.00111 -0.00001
N6 -0.22063 -0.05496 -0.06168
O1 0.00005 -0.00018 0.00074
O2 -0.00007 0.00030 0.00062
O3 0.00018 -0.00008 0.00076
O4 0.00119 -0.00016 -0.00065
O5 -0.00003 -0.00006 0.00102
O6 0.00019 0.00001 0.00078
O7 -0.00013 0.00030 0.00068
O8 0.00056 -0.00123 0.00083
O9 -0.00024 0.00015 0.00108
O10 -0.00006 -0.00010 0.00090
O11 0.00000 -0.00044 0.00091
O12 -0.00461 0.00143 0.00184

H6 moved by 0.01500 0.00000 0.00000
H1 0.00126 -0.00115 -0.00419
H2 0.00048 0.00003 0.00166
H3 0.00164 0.00047 -0.00102
H4 0.02342 0.02230 0.02787
H5 -0.00143 -0.00059 -0.00134
H6 -0.24944 -0.20908 -0.21122
H7 0.00187 0.00088 -0.00116
H8 -0.00095 0.00169 0.00119
H9 -0.00227 0.00028 0.00139
H10 0.00531 0.00147 0.00187
H11 -0.00078 0.00127 -0.00069
H12 -0.00018 -0.00121 0.00196
Li1 0.00191 -0.00335 -0.00298
Li2 0.00080 0.00088 -0.00074
Li3 0.00006 0.00001 -0.00045
Li4 0.00032 -0.00028 -0.00050
Li5 0.00021 -0.00054 0.00045
Li6 0.00006 0.00012 -0.00017
Li7 0.00032 0.00028 -0.00011
Li8 0.00417 0.00187 0.00207
Li9 0.00002 -0.00016 -0.00015
Li10 -0.00005 -0.00007 -0.00010
Li11 -0.00458 0.00235 -0.00267
Li12 0.00059 -0.00124 -0.00089
Li13 -0.00012 0.00033 -0.00019
Li14 -0.00028 0.00015 -0.00040
Li15 -0.00093 0.00067 -0.00010
Li16 0.00014 -0.00006 -0.00035
Li17 -0.00005 -0.00003 -0.00024
Li18 -0.00029 0.00018 -0.00029
Li19 0.00001 -0.00004 0.00001
Li20 -0.00002 -0.00011 -0.00007
Li21 0.00043 0.00003 0.00031
Li22 -0.00019 -0.00021 -0.00056
Li23 0.00014 -0.00030 -0.00024
Li24 -0.00003 0.00004 -0.00036
Li25 0.00057 -0.00065 -0.00055
Li26 0.00002 0.00011 0.00006
Li27 -0.00042 -0.00031 -0.00007
Li28 -0.00161 -0.00301 -0.00268
Li29 0.00002 0.00007 0.00005
Li30 -0.00002 0.00008 -0.00009
N1 0.22083 0.18708 0.18889
N2 0.00044 -0.00127 -0.00025
N3 0.00012 -0.00126 0.00019
N4 -0.00256 -0.00034 0.00200
N5 -0.00063 0.00263 -0.00026
N6 0.00105 0.00086 0.00050
O1 0.00003 -0.00032 0.00029
O2 -0.00006 0.00035 0.00023
O3 0.00065 0.00021 0.00299
O4 0.00042 -0.00066 0.00017
O5 -0.00005 0.00014 0.00064
O6 0.00019 -0.00025 0.00023
O7 -0.00004 0.00034 -0.00067
O8 -0.00021 -0.00011 0.00076
O9 -0.00012 0.00008 0.00047
O10 -0.00007 0.00011 0.00037
O11 -0.00017 -0.00169 -0.00097
O12 0.00004 0.00095 0.00006

H6 moved by -0.01500 0.00000 0.00000
H1 -0.00073 0.00001 0.00111
H2 0.00055 0.00019 0.00080
H3 -0.00043 -0.00084 -0.00162
H4 -0.02447 -0.02142 -0.02457
H5 -0.00125 -0.00014 -0.00167
H6 0.24719 0.19750 0.20050
H7 0.00213 0.00073 -0.00163
H8 -0.00028 -0.00124 0.00119
H9 0.00049 0.00005 -0.00379
H10 -0.00428 -0.00258 -0.00035
H11 0.00004 0.00044 -0.00154
H12 0.00004 0.00225 -0.00013
Li1 -0.00181 0.00346 0.00415
Li2 -0.00020 -0.00010 0.00012
Li3 0.00005 0.00002 -0.00015
Li4 -0.00035 0.00025 -0.00023
Li5 -0.00017 -0.00015 0.00038
Li6 0.00006 0.00002 0.00025
Li7 -0.00023 -0.00022 0.00041
Li8 -0.00410 -0.00164 -0.00133
Li9 0.00003 -0.00010 0.00029
Li10 -0.00006 -0.00001 0.00035
Li11 0.00416 -0.00258 0.00292
Li12 -0.00064 0.00061 -0.00310
Li13 -0.00012 0.00024 0.00024
Li14 0.00028 -0.00036 0.00009
Li15 0.00003 -0.00027 0.00047
Li16 0.00017 0.00008 0.00021
Li17 -0.00012 -0.00006 -0.00002
Li18 0.00005 0.00014 0.00077
Li19 0.00000 -0.00009 0.00046
Li20 -0.00001 -0.00016 0.00039
Li21 -0.00004 0.00023 0.00118
Li22 0.00021 -0.00014 -0.00050
Li23 0.00014 -0.00021 0.00023
Li24 0.00004 0.00000 -0.00013
Li25 -0.00022 0.00014 0.00015
Li26 0.00003 0.00012 0.00037
Li27 0.00025 0.00024 0.00016
Li28 0.00221 0.00254 0.00295
Li29 0.00002 0.00007 0.00040
Li30 -0.00002 0.00007 0.00025
N1 -0.21795 -0.17653 -0.17653
N2 -0.00001 0.00021 0.00155
N3 0.00174 0.00265 -0.00116
N4 -0.00135 -0.00121 -0.00029
N5 -0.00188 -0.00396 0.00042
N6 0.00081 0.00069 0.00200
O1 0.00004 -0.00031 -0.00048
O2 -0.00009 0.00030 -0.00072
O3 -0.00025 -0.00019 -0.00311
O4 0.00055 -0.00013 -0.00050
O5 -0.00006 0.00014 -0.00028
O6 0.00018 0.00025 -0.00049
O7 -0.00020 -0.00012 0.00028
O8 -0.00014 0.00018 -0.00033
O9 -0.00012 0.00007 -0.00032
O10 -0.00006 -0.00034 -0.00035
O11 0.00005 0.00102 0.00082
O12 0.00002 0.00019 -0.00058

H6 moved by 0.00466 0.01426 0.00000
H1 -0.00049 -0.00175 0.00092
H2 0.00073 -0.00043 0.00195
H3 0.00067 -0.00013 -0.00137
H4 0.02751 0.02173 0.03048
H5 -0.00141 -0.00021 -0.00110
H6 -0.27742 -0.24208 -0.24070
H7 0.00241 0.00123 -0.00072
H8 0.00153 0.00542 0.00285
H9 -0.00174 -0.00273 -0.00184
H10 0.00162 -0.00063 0.00124
H11 -0.00005 0.00181 -0.00134
H12 -0.00145 0.00228 0.00052
Li1 -0.00231 0.00111 -0.00261
Li2 0.00001 -0.00029 -0.00043
Li3 0.00006 0.00005 -0.00055
Li4 -0.00013 0.00034 -0.00039
Li5 0.00002 -0.00008 -0.00007
Li6 0.00007 0.00000 -0.00016
Li7 -0.00007 -0.00040 0.00010
Li8 -0.00157 -0.00181 -0.00230
Li9 0.00002 -0.00009 -0.00012
Li10 -0.00004 0.00000 -0.00007
Li11 0.00074 -0.00402 -0.00481
Li12 0.00000 0.00119 -0.00046
Li13 -0.00013 0.00022 -0.00017
Li14 0.00012 -0.00053 -0.00033
Li15 -0.00012 -0.00039 0.00006
Li16 0.00017 0.00007 -0.00023
Li17 -0.00009 0.00004 -0.00050
Li18 -0.00063 0.00129 -0.00060
Li19 0.00002 -0.00011 0.00003
Li20 -0.00003 -0.00019 -0.00004
Li21 0.00066 0.00108 -0.00018
Li22 0.00001 0.00007 -0.00113
Li23 0.00014 -0.00021 -0.00017
Li24 0.00001 0.00011 -0.00062
Li25 -0.00015 0.00019 -0.00019
Li26 0.00002 0.00015 -0.00004
Li27 0.00003 0.00030 0.00000
Li28 0.00125 0.00288 0.00297
Li29 0.00002 0.00009 -0.00003
Li30 -0.00002 0.00009 -0.00018
N1 0.24889 0.21391 0.21576
N2 0.00124 0.00115 0.00193
N3 -0.00019 0.00016 0.00020
N4 -0.00190 0.00010 -0.00115
N5 0.00134 -0.00118 -0.00006
N6 0.00099 -0.00039 0.00060
O1 0.00004 -0.00032 0.00036
O2 -0.00009 0.00036 -0.00005
O3 -0.00065 0.00052 -0.00148
O4 0.00055 -0.00015 0.00043
O5 -0.00005 0.00016 0.00055
O6 0.00019 0.00021 0.00043
O7 0.00008 0.00057 0.00170
O8 -0.00014 0.00017 0.00047
O9 -0.00012 0.00007 0.00053
O10 -0.00006 -0.00035 0.00049
O11 -0.00014 -0.00091 0.00135
O12 0.00004 0.00029 0.00021

H6 moved by -0.00466 -0.01426 0.00000
H1 0.00106 0.00065 -0.00393
H2 0.00031 0.00063 0.00051
H3 0.00055 -0.00029 -0.00126
H4 -0.02743 -0.02186 -0.02706
H5 -0.00127 -0.00053 -0.00190
H6 0.26327 0.23755 0.22489
H7 0.00158 0.00036 -0.00210
H8 -0.00282 -0.00516 -0.00050
H9 -0.00010 0.00302 -0.00054
H10 -0.00063 -0.00044 0.00031
H11 -0.00067 -0.00010 -0.00092
H12 0.00127 -0.00123 0.00129
Li1 0.00237 -0.00099 0.00378
Li2 0.00060 0.00107 -0.00018
Li3 0.00005 -0.00001 -0.00004
Li4 0.00010 -0.00037 -0.00034
Li5 0.00003 -0.00063 0.00090
Li6 0.00005 0.00014 0.00024
Li7 0.00016 0.00046 0.00021
Li8 0.00150 0.00208 0.00286
Li9 0.00004 -0.00017 0.00026
Li10 -0.00007 -0.00008 0.00031
Li11 -0.00112 0.00380 0.00512
Li12 -0.00006 -0.00177 -0.00353
Li13 -0.00011 0.00035 0.00022
Li14 -0.00012 0.00032 0.00002
Li15 -0.00078 0.00079 0.00031
Li16 0.00015 -0.00005 0.00009
Li17 -0.00008 -0.00013 0.00024
Li18 0.00038 -0.00097 0.00109
Li19 -0.00001 -0.00002 0.00043
Li20 0.00000 -0.00009 0.00036
Li21 -0.00027 -0.00081 0.00168
Li22 0.00000 -0.00042 0.00005
Li23 0.00014 -0.00029 0.00017
Li24 0.00000 -0.00007 0.00012
Li25 0.00049 -0.00069 -0.00021
Li26 0.00003 0.00009 0.00047
Li27 -0.00019 -0.00037 0.00008
Li28 -0.00065 -0.00325 -0.00255
Li29 0.00002 0.00006 0.00048
Li30 -0.00003 0.00006 0.00033
N1 -0.23507 -0.20944 -0.19848
N2 -0.00074 -0.00215 -0.00061
N3 0.00214 0.00123 -0.00122
N4 -0.00202 -0.00169 0.00281
N5 -0.00381 -0.00015 0.00024
N6 0.00087 0.00195 0.00192
O1 0.00003 -0.00030 -0.00055
O2 -0.00006 0.00029 -0.00044
O3 0.00102 -0.00050 0.00133
O4 0.00042 -0.00064 -0.00076
O5 -0.00006 0.00012 -0.00019
O6 0.00019 -0.00021 -0.00069
O7 -0.00032 -0.00036 -0.00207
O8 -0.00021 -0.00011 -0.00003
O9 -0.00012 0.00008 -0.00037
O10 -0.00007 0.00012 -0.00048
O11 0.00002 0.00027 -0.00147
O12 0.00003 0.00085 -0.00073

H6 moved by 0.00233 0.00235 0.01463
H1 -0.00194 0.00149 -0.00022
H2 0.00063 0.00012 0.00058
H3 0.00025 -0.00042 -0.00199
H4 -0.01967 -0.01626 -0.00700
H5 -0.00115 -0.00032 -0.00177
H6 -0.28264 -0.24394 -0.34775
H7 0.00207 0.00126 -0.00153
H8 -0.00043 0.00018 -0.00098
H9 0.00074 -0.00066 0.00118
H10 0.00079 -0.00074 -0.00070
H11 -0.00041 0.00029 -0.00169
H12 -0.00004 0.00114 -0.00026
Li1 -0.00385 -0.00365 0.00105
Li2 0.00031 0.00054 0.00000
Li3 0.00005 -0.00002 -0.00015
Li4 -0.00025 -0.00010 -0.00067
Li5 0.00025 -0.00070 0.00058
Li6 0.00006 0.00008 0.00020
Li7 0.00004 0.00035 0.00022
Li8 0.00029 0.00338 0.00312
Li9 0.00005 -0.00014 0.00020
Li10 -0.00008 -0.00006 0.00026
Li11 -0.00144 -0.00238 0.01448
Li12 -0.00025 -0.00029 -0.00351
Li13 -0.00012 0.00030 0.00018
Li14 0.00002 0.00024 0.00013
Li15 -0.00043 0.00033 0.00063
Li16 0.00017 0.00004 0.00005
Li17 -0.00032 -0.00031 0.00008
Li18 -0.00032 -0.00075 0.00132
Li19 -0.00001 -0.00002 0.00039
Li20 0.00000 -0.00009 0.00032
Li21 0.00040 -0.00041 0.00177
Li22 -0.00018 -0.00045 -0.00043
Li23 0.00014 -0.00023 0.00012
Li24 0.00023 -0.00024 -0.00004
Li25 -0.00002 -0.00002 -0.00010
Li26 0.00003 0.00008 0.00036
Li27 0.00016 -0.00013 -0.00011
Li28 0.00302 0.00176 0.00383
Li29 0.00002 0.00004 0.00039
Li30 -0.00002 0.00004 0.00025
N1 0.29772 0.25474 0.33537
N2 0.00104 -0.00010 0.00219
N3 0.00517 0.00658 0.00094
N4 -0.00122 -0.00140 0.00235
N5 -0.00153 -0.00185 0.00023
N6 0.00089 0.00122 0.00244
O1 0.00003 -0.00028 -0.00039
O2 -0.00002 0.00015 -0.00036
O3 0.00245 -0.00106 -0.00109
O4 0.00044 -0.00029 -0.00053
O5 -0.00005 0.00012 -0.00011
O6 0.00018 0.00006 -0.00054
O7 -0.00069 0.00008 -0.00230
O8 -0.00015 -0.00011 -0.00009
O9 -0.00012 0.00007 -0.00023
O10 -0.00007 0.00003 -0.00028
O11 -0.00029 0.00205 0.00006
O12 0.00005 0.00066 -0.00050

H6 moved by -0.00233 -0.00235 -0.01463
H1 0.00259 -0.00262 -0.00278
H2 0.00040 0.00012 0.00187
H3 0.00098 0.00000 -0.00063
H4 0.01754 0.01519 0.00982
H5 -0.00154 -0.00041 -0.00124
H6 0.26020 0.22442 0.33388
H7 0.00192 0.00032 -0.00127
H8 -0.00079 0.00032 0.00342
H9 -0.00258 0.00098 -0.00359
H10 0.00030 -0.00030 0.00227
H11 -0.00032 0.00143 -0.00056
H12 -0.00008 -0.00012 0.00207
Li1 0.00392 0.00378 0.00019
Li2 0.00030 0.00024 -0.00062
Li3 0.00005 0.00005 -0.00044
Li4 0.00021 0.00008 -0.00007
Li5 -0.00021 0.00002 0.00025
Li6 0.00007 0.00006 -0.00012
Li7 0.00005 -0.00030 0.00008
Li8 -0.00018 -0.00319 -0.00247
Li9 0.00001 -0.00011 -0.00006
Li10 -0.00003 -0.00003 -0.00001
Li11 0.00086 0.00191 -0.01387
Li12 0.00022 -0.00030 -0.00043
Li13 -0.00012 0.00027 -0.00013
Li14 -0.00001 -0.00046 -0.00043
Li15 -0.00047 0.00006 -0.00028
Li16 0.00015 -0.00002 -0.00018
Li17 0.00014 0.00022 -0.00034
Li18 0.00005 0.00108 -0.00087
Li19 0.00003 -0.00011 0.00007
Li20 -0.00003 -0.00019 0.00000
Li21 0.00002 0.00070 -0.00032
Li22 0.00021 0.00011 -0.00064
Li23 0.00014 -0.00028 -0.00013
Li24 -0.00021 0.00028 -0.00046
Li25 0.00038 -0.00050 -0.00031
Li26 0.00003 0.00015 0.00007
Li27 -0.00032 0.00006 0.00019
Li28 -0.00244 -0.00201 -0.00342
Li29 0.00002 0.00010 0.00006
Li30 -0.00003 0.00011 -0.00009
N1 -0.27344 -0.23426 -0.31984
N2 -0.00065 -0.00089 -0.00098
N3 -0.00330 -0.00525 -0.00185
N4 -0.00274 -0.00019 -0.00075
N5 -0.00104 0.00039 -0.00006
N6 0.00097 0.00032 0.00005
O1 0.00004 -0.00035 0.00021
O2 -0.00013 0.00049 -0.00014
O3 -0.00202 0.00107 0.00092
O4 0.00053 -0.00051 0.00021
O5 -0.00006 0.00016 0.00047
O6 0.00020 -0.00005 0.00028
O7 0.00043 0.00018 0.00191
O8 -0.00020 0.00018 0.00053
O9 -0.00012 0.00008 0.00038
O10 -0.00006 -0.00026 0.00030
O11 0.00017 -0.00272 -0.00016
O12 0.00002 0.00048 -0.00002

H7 moved by 0.01500 0.00000 0.00000
H1 0.01276 -0.00395 -0.00961
H2 -0.00035 -0.00075 0.00145
H3 0.00056 -0.00068 -0.00135
H4 -0.00071 -0.00021 0.00133
H5 -0.00197 0.00136 -0.00101
H6 0.00050 0.00071 0.00128
H7 -0.57259 -0.18342 0.09595
H8 -0.00178 -0.00009 0.00125
H9 -0.00059 -0.00033 -0.00099
H10 0.00050 -0.00092 0.00036
H11 0.00106 0.00046 -0.00182
H12 -0.00003 0.00044 0.00068
Li1 -0.00010 -0.00004 0.00077
Li2 0.00026 -0.00326 0.00321
Li3 0.00000 -0.00006 -0.00015
Li4 -0.00002 -0.00003 -0.00011
Li5 -0.00013 -0.00079 0.00042
Li6 0.00022 -0.00013 0.00036
Li7 0.00005 0.00005 0.00041
Li8 0.00003 0.00028 0.00056
Li9 0.00003 -0.00016 0.00035
Li10 -0.00006 -0.00007 0.00040
Li11 -0.00022 -0.00006 0.00044
Li12 0.00657 0.00096 -0.00387
Li13 -0.00027 0.00010 0.00027
Li14 0.00000 -0.00009 0.00010
Li15 -0.00200 -0.00077 0.00138
Li16 -0.00007 0.00029 0.00004
Li17 -0.00009 -0.00005 0.00013
Li18 -0.00024 0.00019 0.00064
Li19 0.00000 -0.00002 0.00050
Li20 -0.00001 -0.00010 0.00043
Li21 0.00034 0.00007 0.00104
Li22 0.00011 -0.00024 -0.00038
Li23 0.00033 0.00003 0.00031
Li24 0.00001 0.00002 0.00002
Li25 0.00330 0.00233 0.00062
Li26 0.00007 0.00005 0.00037
Li27 -0.00008 -0.00005 0.00030
Li28 0.00045 -0.00030 0.00042
Li29 0.00002 0.00006 0.00045
Li30 -0.00002 0.00006 0.00031
N1 -0.00010 -0.00048 -0.00028
N2 0.00165 0.00120 0.00028
N3 0.00235 0.00111 -0.00162
N4 0.55009 0.18516 -0.09036
N5 -0.00121 0.00064 -0.00083
N6 0.00049 0.00109 0.00237
O1 0.00004 -0.00011 -0.00058
O2 -0.00007 0.00032 -0.00078
O3 0.00018 0.00007 -0.00057
O4 0.00032 -0.00027 -0.00025
O5 -0.00004 0.00010 -0.00042
O6 0.00019 -0.00001 -0.00064
O7 -0.00003 0.00004 -0.00075
O8 0.00084 0.00006 -0.00144
O9 -0.00013 -0.00006 -0.00036
O10 -0.00006 -0.00009 -0.00050
O11 -0.00006 -0.00029 -0.00057
O12 -0.00029 0.00062 0.00001

H7 moved by -0.01500 0.00000 0.00000
H1 -0.01229 0.00277 0.00644
H2 0.00136 0.00098 0.00101
H3 0.00066 0.00028 -0.00128
H4 -0.00054 -0.00012 0.00178
H5 -0.00066 -0.00200 -0.00205
H6 0.00076 -0.00025 0.00124
H7 0.52891 0.16503 -0.08705
H8 0.00054 0.00053 0.00108
H9 -0.00130 0.00059 -0.00149
H10 0.00058 -0.00013 0.00119
H11 -0.00182 0.00126 -0.00037
H12 -0.00011 0.00060 0.00114
Li1 0.00013 0.00012 0.00040
Li2 0.00033 0.00400 -0.00384
Li3 0.00011 0.00009 -0.00044
Li4 -0.00001 0.00000 -0.00062
Li5 0.00018 0.00010 0.00039
Li6 -0.00010 0.00027 -0.00027
Li7 0.00004 0.00001 -0.00010
Li8 0.00002 -0.00007 0.00009
Li9 0.00003 -0.00010 -0.00020
Li10 -0.00005 -0.00001 -0.00015
Li11 -0.00024 -0.00025 -0.00005
Li12 -0.00651 -0.00157 -0.00003
Li13 0.00003 0.00046 -0.00021
Li14 0.00000 -0.00013 -0.00040
Li15 0.00116 0.00099 -0.00086
Li16 0.00039 -0.00026 -0.00015
Li17 -0.00008 -0.00004 -0.00039
Li18 -0.00003 0.00015 -0.00016
Li19 0.00001 -0.00011 -0.00003
Li20 -0.00002 -0.00018 -0.00010
Li21 0.00008 0.00022 0.00043
Li22 -0.00010 -0.00012 -0.00072
Li23 -0.00005 -0.00053 -0.00030
Li24 0.00000 0.00003 -0.00051
Li25 -0.00294 -0.00282 -0.00108
Li26 -0.00002 0.00018 0.00006
Li27 -0.00009 -0.00002 -0.00021
Li28 0.00015 -0.00004 -0.00002
Li29 0.00002 0.00008 0.00000
Li30 -0.00002 0.00008 -0.00015
N1 -0.00027 0.00015 -0.00062
N2 -0.00120 -0.00214 0.00109
N3 -0.00045 0.00026 0.00074
N4 -0.50626 -0.16663 0.08044
N5 -0.00132 -0.00201 0.00096
N6 0.00138 0.00042 0.00011
O1 0.00003 -0.00051 0.00039
O2 -0.00007 0.00033 0.00027
O3 0.00021 -0.00004 0.00040
O4 0.00065 -0.00050 -0.00007
O5 -0.00007 0.00018 0.00076
O6 0.00019 0.00001 0.00037
O7 -0.00023 0.00019 0.00036
O8 -0.00124 0.00001 0.00182
O9 -0.00011 0.00021 0.00051
O10 -0.00006 -0.00014 0.00051
O11 -0.00005 -0.00039 0.00043
O12 0.00037 0.00050 -0.00052

H7 moved by 0.00466 0.01426 0.00000
H1 0.04510 0.01350 -0.01173
H2 0.00070 0.00046 0.00034
H3 0.00081 -0.00151 -0.00182
H4 -0.00085 0.00006 0.00146
H5 0.00007 0.01038 -0.00151
H6 0.00066 0.00079 0.00165
H7 -0.34217 -0.15318 0.04067
H8 -0.00014 -0.00206 0.00161
H9 0.00012 0.00403 0.00038
H10 -0.00018 -0.00012 0.00139
H11 -0.00085 0.00068 -0.00187
H12 0.00003 0.00099 0.00073
Li1 0.00015 0.00025 0.00049
Li2 -0.00019 0.00171 0.00089
Li3 0.00013 0.00020 -0.00014
Li4 -0.00002 0.00002 -0.00037
Li5 -0.00053 0.00110 0.00118
Li6 -0.00003 0.00025 -0.00005
Li7 0.00005 0.00004 0.00020
Li8 -0.00008 0.00031 0.00051
Li9 0.00003 -0.00010 0.00006
Li10 -0.00006 -0.00001 0.00011
Li11 -0.00014 0.00002 0.00039
Li12 -0.00164 -0.00190 -0.00329
Li13 -0.00003 0.00047 -0.00025
Li14 0.00000 -0.00009 -0.00011
Li15 -0.00071 0.00509 -0.00893
Li16 0.00029 -0.00049 0.00012
Li17 -0.00009 -0.00009 -0.00010
Li18 0.00013 -0.00026 0.00016
Li19 0.00001 -0.00012 0.00025
Li20 -0.00001 -0.00019 0.00018
Li21 -0.00002 -0.00029 0.00066
Li22 0.00057 0.00095 0.00029
Li23 -0.00001 -0.00063 0.00006
Li24 0.00001 -0.00002 -0.00022
Li25 -0.00084 -0.00217 0.00084
Li26 -0.00005 0.00030 0.00037
Li27 -0.00008 -0.00001 0.00003
Li28 0.00015 0.00005 0.00001
Li29 0.00002 0.00009 0.00028
Li30 -0.00003 0.00009 0.00013
N1 -0.00001 -0.00093 -0.00037
N2 0.00413 -0.00411 -0.00016
N3 0.00145 0.00205 -0.00238
N4 0.29334 0.12497 -0.02427
N5 -0.00137 -0.00103 0.00129
N6 0.00107 0.00101 0.00176
O1 0.00003 -0.00054 -0.00014
O2 -0.00007 0.00032 -0.00027
O3 0.00018 -0.00023 -0.00010
O4 0.00015 -0.00156 -0.00040
O5 -0.00003 0.00023 0.00027
O6 0.00019 0.00002 -0.00021
O7 -0.00009 0.00023 -0.00035
O8 0.00070 0.00085 0.00202
O9 -0.00011 0.00018 -0.00010
O10 -0.00006 -0.00013 -0.00001
O11 -0.00006 -0.00023 0.00001
O12 0.00026 0.00032 -0.00171

H7 moved by -0.00466 -0.01426 0.00000
H1 -0.04318 -0.01440 0.00933
H2 0.00035 -0.00020 0.00213
H3 0.00043 0.00107 -0.00081
H4 -0.00038 -0.00038 0.00166
H5 -0.00271 -0.01138 -0.00150
H6 0.00060 -0.00034 0.00089
H7 0.33015 0.15762 -0.04060
H8 -0.00108 0.00247 0.00068
H9 -0.00199 -0.00368 -0.00277
H10 0.00123 -0.00096 0.00016
H11 0.00012 0.00106 -0.00029
H12 -0.00017 0.00005 0.00109
Li1 -0.00012 -0.00017 0.00068
Li2 0.00086 -0.00093 -0.00154
Li3 -0.00002 -0.00016 -0.00046
Li4 -0.00002 -0.00004 -0.00036
Li5 0.00058 -0.00180 -0.00038
Li6 0.00015 -0.00011 0.00012
Li7 0.00004 0.00001 0.00009
Li8 0.00014 -0.00011 0.00013
Li9 0.00003 -0.00016 0.00008
Li10 -0.00006 -0.00007 0.00013
Li11 -0.00033 -0.00034 -0.00002
Li12 0.00148 0.00141 -0.00068
Li13 -0.00021 0.00009 0.00029
Li14 0.00001 -0.00013 -0.00021
Li15 -0.00025 -0.00482 0.00917
Li16 0.00002 0.00051 -0.00026
Li17 -0.00008 0.00000 -0.00016
Li18 -0.00040 0.00060 0.00030
Li19 0.00000 -0.00001 0.00020
Li20 -0.00002 -0.00009 0.00013
Li21 0.00044 0.00059 0.00080
Li22 -0.00057 -0.00130 -0.00140
Li23 0.00029 0.00013 -0.00007
Li24 0.00000 0.00007 -0.00029
Li25 0.00111 0.00171 -0.00123
Li26 0.00010 -0.00007 0.00005
Li27 -0.00008 -0.00006 0.00004
Li28 0.00045 -0.00038 0.00038
Li29 0.00002 0.00005 0.00016
Li30 -0.00002 0.00006 0.00002
N1 -0.00037 0.00061 -0.00054
N2 -0.00357 0.00313 0.00145
N3 0.00046 -0.00065 0.00150
N4 -0.28234 -0.12925 0.02266
N5 -0.00117 -0.00042 -0.00110
N6 0.00062 0.00040 0.00062
O1 0.00004 -0.00009 -0.00003
O2 -0.00007 0.00033 -0.00021
O3 0.00021 0.00026 -0.00005
O4 0.00081 0.00077 0.00012
O5 -0.00008 0.00006 0.00010
O6 0.00019 -0.00002 -0.00003
O7 -0.00016 0.00000 -0.00001
O8 -0.00107 -0.00077 -0.00161
O9 -0.00013 -0.00004 0.00027
O10 -0.00006 -0.00010 0.00005
O11 -0.00005 -0.00046 -0.00013
O12 -0.00019 0.00080 0.00121

H7 moved by 0.00233 0.00235 0.01463
H1 0.04568 0.01572 -0.00592
H2 -0.00014 -0.00112 0.00135
H3 0.00046 -0.00028 -0.00142
H4 -0.00084 -0.00048 0.00117
H5 -0.00173 0.00198 -0.00512
H6 0.00084 0.00101 0.00106
H7 -0.01808 -0.02943 -0.04841
H8 -0.00196 0.00003 0.00646
H9 -0.00067 0.00024 -0.00183
H10 -0.00018 -0.00060 0.00018
H11 -0.00038 0.00002 -0.00148
H12 -0.00007 0.00055 0.00053
Li1 -0.00010 -0.00004 0.00085
Li2 -0.00022 0.00096 -0.00051
Li3 0.00020 0.00015 0.00004
Li4 -0.00002 -0.00003 0.00011
Li5 0.00019 0.00057 0.00028
Li6 0.00027 -0.00017 0.00018
Li7 0.00005 0.00007 0.00066
Li8 -0.00028 0.00059 0.00090
Li9 0.00004 -0.00017 0.00057
Li10 -0.00006 -0.00008 0.00061
Li11 0.00002 0.00023 0.00073
Li12 0.00316 -0.00129 -0.00257
Li13 -0.00039 -0.00001 0.00059
Li14 0.00000 -0.00006 0.00035
Li15 -0.00065 -0.00988 0.00707
Li16 0.00010 0.00032 0.00133
Li17 -0.00009 -0.00008 0.00038
Li18 -0.00001 -0.00014 0.00104
Li19 0.00000 -0.00004 0.00075
Li20 -0.00001 -0.00011 0.00069
Li21 0.00013 -0.00022 0.00133
Li22 -0.00015 -0.00013 -0.00076
Li23 0.00022 -0.00012 0.00043
Li24 0.00001 -0.00001 0.00027
Li25 -0.00024 -0.00135 -0.00057
Li26 -0.00009 0.00024 0.00053
Li27 -0.00008 -0.00005 0.00051
Li28 0.00045 -0.00031 0.00051
Li29 0.00002 0.00008 0.00070
Li30 -0.00002 0.00008 0.00055
N1 -0.00024 -0.00054 0.00032
N2 -0.00023 0.00088 0.00110
N3 0.00199 0.00084 -0.00109
N4 -0.02385 0.02058 0.04326
N5 -0.00121 0.00086 -0.00043
N6 0.00073 0.00094 0.00488
O1 0.00005 -0.00022 -0.00102
O2 -0.00007 0.00031 -0.00124
O3 0.00017 -0.00015 -0.00102
O4 0.00103 -0.00061 0.00018
O5 -0.00017 0.00023 -0.00088
O6 0.00019 -0.00001 -0.00114
O7 -0.00004 0.00003 -0.00131
O8 -0.00428 0.00113 -0.00160
O9 -0.00010 -0.00011 -0.00090
O10 -0.00006 -0.00009 -0.00097
O11 -0.00006 -0.00010 -0.00099
O12 0.00076 -0.00066 -0.00132

H7 moved by -0.00233 -0.00235 -0.01463
H1 -0.04499 -0.01609 0.00239
H2 0.00117 0.00133 0.00109
H3 0.00076 -0.00011 -0.00123
H4 -0.00041 0.00016 0.00194
H5 -0.00099 -0.00256 0.00217
H6 0.00040 -0.00054 0.00146
H7 0.02935 0.03295 0.04469
H8 0.00066 0.00038 -0.00400
H9 -0.00121 0.00002 -0.00066
H10 0.00125 -0.00045 0.00135
H11 -0.00036 0.00166 -0.00079
H12 -0.00008 0.00051 0.00127
Li1 0.00013 0.00013 0.00031
Li2 0.00094 -0.00009 -0.00005
Li3 -0.00009 -0.00012 -0.00063
Li4 -0.00001 0.00000 -0.00084
Li5 -0.00014 -0.00128 0.00060
Li6 -0.00015 0.00032 -0.00011
Li7 0.00004 -0.00002 -0.00037
Li8 0.00033 -0.00037 -0.00025
Li9 0.00002 -0.00009 -0.00044
Li10 -0.00005 -0.00001 -0.00037
Li11 -0.00049 -0.00053 -0.00035
Li12 -0.00314 0.00068 -0.00148
Li13 0.00016 0.00059 -0.00055
Li14 0.00000 -0.00016 -0.00066
Li15 -0.00036 0.01055 -0.00673
Li16 0.00021 -0.00033 -0.00149
Li17 -0.00008 -0.00001 -0.00065
Li18 -0.00025 0.00046 -0.00057
Li19 0.00001 -0.00009 -0.00030
Li20 -0.00002 -0.00017 -0.00037
Li21 0.00029 0.00050 0.00013
Li22 0.00017 -0.00021 -0.00026
Li23 0.00006 -0.00040 -0.00045
Li24 0.00000 0.00006 -0.00077
Li25 0.00065 0.00076 0.00024
Li26 0.00014 -0.00001 -0.00010
Li27 -0.00009 -0.00002 -0.00043
Li28 0.00015 -0.00003 -0.00012
Li29 0.00002 0.00006 -0.00026
Li30 -0.00003 0.00006 -0.00040
N1 -0.00011 0.00017 -0.00120
N2 0.00071 -0.00180 0.00020
N3 -0.00012 0.00056 0.00023
N4 0.01264 -0.02511 -0.04030
N5 -0.00133 -0.00225 0.00064
N6 0.00110 0.00049 -0.00241
O1 0.00002 -0.00042 0.00085
O2 -0.00007 0.00034 0.00076
O3 0.00021 0.00017 0.00087
O4 -0.00007 -0.00025 -0.00053
O5 0.00006 0.00005 0.00126
O6 0.00019 0.00001 0.00090
O7 -0.00022 0.00020 0.00095
O8 0.00394 -0.00108 0.00206
O9 -0.00014 0.00026 0.00106
O10 -0.00006 -0.00014 0.00100
O11 -0.00005 -0.00057 0.00088
O12 -0.00070 0.00186 0.00078

H8 moved by 0.01500 0.00000 0.00000
H1 0.00078 0.00096 -0.00297
H2 -0.00057 -0.00145 0.00214
H3 0.00063 -0.00022 -0.00144
H4 -0.00066 0.00009 0.00147
H5 -0.00221 0.00009 -0.00089
H6 0.00029 0.00260 0.00114
H7 0.00083 0.00168 -0.00268
H8 -0.39020 0.11168 0.24343
H9 -0.00151 -0.00029 -0.00131
H10 0.02820 -0.00796 -0.02207
H11 -0.00038 0.00108 -0.00121
H12 0.00105 0.00081 0.00070
Li1 0.00006 0.00021 0.00087
Li2 0.00092 0.00080 -0.00032
Li3 0.00007 0.00004 -0.00017
Li4 0.00002 -0.00003 -0.00033
Li5 -0.00010 -0.00027 0.00080
Li6 0.00007 0.00011 0.00006
Li7 0.00026 0.00012 0.00011
Li8 0.00064 0.00287 0.00448
Li9 0.00003 -0.00012 0.00013
Li10 -0.00006 -0.00004 0.00019
Li11 -0.00184 0.00072 0.00173
Li12 0.00930 0.00051 -0.00195
Li13 -0.00013 0.00033 0.00005
Li14 -0.00023 -0.00001 -0.00015
Li15 -0.00105 0.00050 0.00027
Li16 0.00013 -0.00011 -0.00002
Li17 -0.00027 -0.00013 -0.00007
Li18 -0.00314 -0.00047 -0.00016
Li19 0.00001 -0.00007 0.00032
Li20 -0.00002 -0.00014 0.00025
Li21 0.00261 -0.00154 0.00160
Li22 0.00015 0.00002 -0.00015
Li23 0.00014 -0.00032 0.00006
Li24 0.00019 -0.00004 -0.00019
Li25 0.00078 -0.00084 0.00005
Li26 0.00001 0.00014 0.00034
Li27 -0.00012 -0.00005 0.00008
Li28 0.00033 -0.00019 0.00049
Li29 0.00001 0.00007 0.00032
Li30 -0.00002 0.00007 0.00017
N1 0.00096 -0.00261 -0.00126
N2 0.00041 0.00018 0.00010
N3 0.35662 -0.10488 -0.22237
N4 -0.00250 -0.00240 0.00356
N5 -0.00114 -0.00069 -0.00075
N6 0.00057 -0.00131 -0.00116
O1 0.00004 -0.00034 -0.00025
O2 -0.00007 0.00023 -0.00039
O3 0.00017 0.00101 0.00033
O4 0.00046 -0.00097 -0.00034
O5 -0.00006 0.00015 0.00006
O6 0.00020 -0.00002 -0.00027
O7 -0.00012 0.00000 -0.00177
O8 -0.00021 0.00012 0.00018
O9 -0.00012 0.00008 -0.00011
O10 -0.00007 0.00001 -0.00014
O11 -0.00019 -0.00061 -0.00004
O12 0.00001 0.00084 -0.00063

H8 moved by -0.01500 0.00000 0.00000
H1 -0.00019 -0.00206 -0.00012
H2 0.00157 0.00173 0.00035
H3 0.00059 -0.00018 -0.00119
H4 -0.00057 -0.00039 0.00166
H5 -0.00048 -0.00083 -0.00211
H6 0.00095 -0.00220 0.00144
H7 0.00315 -0.00007 -0.00008
H8 0.41169 -0.12117 -0.26644
H9 -0.00036 0.00060 -0.00113
H10 -0.02751 0.00773 0.02409
H11 -0.00035 0.00064 -0.00102
H12 -0.00117 0.00021 0.00111
Li1 -0.00005 -0.00013 0.00029
Li2 -0.00029 -0.00001 -0.00031
Li3 0.00004 -0.00001 -0.00044
Li4 -0.00005 0.00001 -0.00041
Li5 0.00015 -0.00043 0.00002
Li6 0.00005 0.00003 0.00000
Li7 -0.00018 -0.00007 0.00018
Li8 -0.00063 -0.00266 -0.00387
Li9 0.00003 -0.00013 -0.00001
Li10 -0.00006 -0.00005 0.00005
Li11 0.00139 -0.00117 -0.00152
Li12 -0.00948 -0.00121 -0.00204
Li13 -0.00011 0.00024 -0.00001
Li14 0.00024 -0.00022 -0.00017
Li15 0.00013 -0.00010 0.00008
Li16 0.00018 0.00012 -0.00013
Li17 0.00010 0.00004 -0.00021
Li18 0.00288 0.00094 0.00047
Li19 0.00000 -0.00007 0.00013
Li20 -0.00001 -0.00014 0.00006
Li21 -0.00223 0.00183 -0.00010
Li22 -0.00014 -0.00037 -0.00093
Li23 0.00014 -0.00018 -0.00008
Li24 -0.00019 0.00009 -0.00032
Li25 -0.00042 0.00032 -0.00047
Li26 0.00004 0.00009 0.00008
Li27 -0.00004 -0.00001 -0.00001
Li28 0.00027 -0.00015 -0.00009
Li29 0.00003 0.00008 0.00012
Li30 -0.00003 0.00008 -0.00003
N1 -0.00130 0.00239 0.00033
N2 0.00007 -0.00121 0.00123
N3 -0.37693 0.11541 0.24651
N4 -0.00141 0.00082 -0.00180
N5 -0.00136 -0.00077 0.00088
N6 0.00128 0.00290 0.00368
O1 0.00004 -0.00029 0.00009
O2 -0.00007 0.00042 -0.00008
O3 0.00021 -0.00099 -0.00049
O4 0.00051 0.00016 0.00004
O5 -0.00005 0.00013 0.00032
O6 0.00018 0.00002 0.00004
O7 -0.00010 0.00023 0.00149
O8 -0.00014 -0.00005 0.00029
O9 -0.00012 0.00006 0.00029
O10 -0.00006 -0.00025 0.00018
O11 0.00006 -0.00008 -0.00007
O12 0.00006 0.00031 0.00014

H8 moved by 0.00466 0.01426 0.00000
H1 0.00181 0.00097 -0.00256
H2 -0.00127 0.00655 0.00245
H3 0.00059 0.00030 -0.00147
H4 -0.00073 -0.00060 0.00146
H5 -0.00243 0.00037 -0.00015
H6 0.00196 0.00586 0.00015
H7 0.00136 -0.00110 -0.00153
H8 -0.01788 -0.03387 0.03504
H9 -0.00041 0.00105 -0.00161
H10 -0.02746 0.00683 0.01463
H11 -0.00045 0.00160 -0.00089
H12 0.00083 0.00088 0.00155
Li1 0.00066 0.00087 0.00036
Li2 0.00039 0.00056 -0.00046
Li3 0.00005 0.00006 -0.00017
Li4 0.00004 0.00002 -0.00044
Li5 -0.00046 0.00010 0.00071
Li6 0.00005 0.00010 0.00007
Li7 0.00032 0.00036 0.00023
Li8 0.00136 0.00381 0.00102
Li9 0.00002 -0.00012 0.00012
Li10 -0.00005 -0.00003 0.00017
Li11 -0.00180 0.00299 0.00525
Li12 0.00621 -0.00141 -0.00064
Li13 -0.00011 0.00032 0.00006
Li14 -0.00027 0.00022 0.00001
Li15 -0.00057 0.00031 -0.00010
Li16 0.00013 -0.00011 0.00004
Li17 -0.00029 -0.00042 -0.00002
Li18 -0.00175 -0.00244 -0.00553
Li19 0.00000 -0.00004 0.00034
Li20 -0.00001 -0.00011 0.00027
Li21 0.00333 -0.00218 -0.00069
Li22 0.00050 0.00032 -0.00016
Li23 0.00014 -0.00032 0.00009
Li24 0.00021 -0.00035 0.00000
Li25 0.00071 -0.00097 0.00015
Li26 0.00003 0.00016 0.00034
Li27 -0.00014 0.00000 -0.00004
Li28 -0.00034 0.00052 -0.00038
Li29 0.00003 0.00003 0.00034
Li30 -0.00003 0.00003 0.00019
N1 -0.00279 -0.00274 0.00043
N2 -0.00002 -0.00191 0.00129
N3 0.04083 0.01480 -0.04670
N4 -0.00330 0.00054 0.00240
N5 -0.00008 -0.00136 -0.00011
N6 0.00070 -0.00147 -0.00230
O1 0.00004 -0.00033 -0.00025
O2 -0.00007 0.00010 -0.00037
O3 0.00036 0.00020 0.00100
O4 0.00049 -0.00088 -0.00038
O5 -0.00006 0.00013 0.00004
O6 0.00020 -0.00001 -0.00045
O7 0.00030 0.00048 -0.00293
O8 -0.00022 0.00025 0.00022
O9 -0.00012 0.00009 -0.00016
O10 -0.00007 0.00015 -0.00006
O11 -0.00044 0.00020 0.00072
O12 -0.00002 0.00063 -0.00063

H8 moved by -0.00466 -0.01426 0.00000
H1 -0.00119 -0.00214 -0.00049
H2 0.00241 -0.00639 -0.00002
H3 0.00062 -0.00071 -0.00117
H4 -0.00052 0.00028 0.00165
H5 -0.00024 -0.00109 -0.00287
H6 -0.00062 -0.00529 0.00237
H7 0.00267 0.00270 -0.00117
H8 0.01001 0.03518 -0.02826
H9 -0.00145 -0.00075 -0.00086
H10 0.02818 -0.00836 -0.01357
H11 -0.00027 0.00010 -0.00136
H12 -0.00099 0.00014 0.00026
Li1 -0.00062 -0.00080 0.00082
Li2 0.00021 0.00021 -0.00015
Li3 0.00006 -0.00002 -0.00042
Li4 -0.00008 -0.00005 -0.00027
Li5 0.00051 -0.00080 0.00011
Li6 0.00007 0.00004 0.00002
Li7 -0.00023 -0.00032 0.00006
Li8 -0.00140 -0.00363 -0.00030
Li9 0.00003 -0.00014 0.00003
Li10 -0.00006 -0.00005 0.00008
Li11 0.00137 -0.00340 -0.00484
Li12 -0.00633 0.00089 -0.00342
Li13 -0.00013 0.00025 0.00000
Li14 0.00028 -0.00045 -0.00032
Li15 -0.00032 0.00007 0.00047
Li16 0.00018 0.00012 -0.00017
Li17 0.00013 0.00034 -0.00023
Li18 0.00157 0.00291 0.00597
Li19 0.00001 -0.00009 0.00013
Li20 -0.00002 -0.00017 0.00006
Li21 -0.00301 0.00251 0.00227
Li22 -0.00049 -0.00067 -0.00092
Li23 0.00014 -0.00018 -0.00009
Li24 -0.00020 0.00041 -0.00050
Li25 -0.00037 0.00048 -0.00055
Li26 0.00002 0.00008 0.00009
Li27 -0.00002 -0.00007 0.00013
Li28 0.00094 -0.00086 0.00079
Li29 0.00001 0.00011 0.00011
Li30 -0.00002 0.00012 -0.00003
N1 0.00242 0.00248 -0.00131
N2 0.00051 0.00092 0.00006
N3 -0.03211 -0.01397 0.04181
N4 -0.00062 -0.00207 -0.00084
N5 -0.00234 -0.00012 0.00031
N6 0.00116 0.00301 0.00484
O1 0.00004 -0.00030 0.00006
O2 -0.00007 0.00056 -0.00014
O3 0.00003 -0.00016 -0.00120
O4 0.00048 0.00010 0.00005
O5 -0.00005 0.00015 0.00031
O6 0.00018 0.00002 0.00019
O7 -0.00058 -0.00025 0.00261
O8 -0.00012 -0.00018 0.00020
O9 -0.00012 0.00005 0.00031
O10 -0.00006 -0.00038 0.00007
O11 0.00032 -0.00087 -0.00090
O12 0.00009 0.00051 0.00011

H8 moved by 0.00233 0.00235 0.01463
H1 -0.00006 -0.00050 -0.00190
H2 -0.00080 0.00009 -0.00114
H3 0.00022 -0.00010 -0.00175
H4 -0.00108 -0.00081 0.00072
H5 -0.00184 0.00078 -0.00094
H6 0.00080 0.00310 -0.00143
H7 0.00185 0.00102 0.00355
H8 0.20850 -0.04215 -0.19696
H9 -0.00077 -0.00057 -0.00177
H10 0.02456 -0.01292 -0.01284
H11 -0.00036 0.00052 -0.00162
H12 0.00025 0.00187 -0.00003
Li1 0.00030 -0.00003 0.00154
Li2 -0.00003 -0.00025 0.00039
Li3 0.00004 0.00001 0.00009
Li4 0.00008 -0.00009 -0.00001
Li5 -0.00010 -0.00023 0.00062
Li6 0.00007 0.00002 0.00048
Li7 0.00039 0.00017 0.00029
Li8 0.00334 -0.00137 0.00263
Li9 0.00003 -0.00014 0.00050
Li10 -0.00005 -0.00006 0.00055
Li11 -0.00312 0.00463 0.00760
Li12 0.00432 0.00097 -0.00462
Li13 -0.00013 0.00024 0.00046
Li14 -0.00037 0.00001 0.00018
Li15 -0.00015 -0.00034 0.00087
Li16 0.00015 0.00008 0.00040
Li17 -0.00036 -0.00009 0.00036
Li18 -0.00259 -0.00577 0.00954
Li19 0.00002 -0.00005 0.00068
Li20 -0.00003 -0.00012 0.00060
Li21 0.00316 0.00192 0.00222
Li22 0.00016 -0.00005 -0.00031
Li23 0.00016 -0.00019 0.00044
Li24 0.00028 -0.00001 0.00000
Li25 0.00008 0.00028 0.00053
Li26 0.00004 0.00011 0.00060
Li27 -0.00017 -0.00011 0.00039
Li28 0.00017 -0.00005 0.00103
Li29 0.00000 0.00007 0.00067
Li30 -0.00001 0.00007 0.00053
N1 -0.00109 -0.00412 0.00047
N2 0.00039 0.00059 0.00143
N3 -0.22994 0.05218 0.19460
N4 -0.00195 -0.00083 0.00025
N5 -0.00317 0.00222 0.00231
N6 0.00070 -0.00088 0.00116
O1 0.00004 -0.00029 -0.00094
O2 -0.00007 0.00020 -0.00109
O3 0.00053 0.00151 -0.00029
O4 0.00047 -0.00015 -0.00099
O5 -0.00005 0.00014 -0.00071
O6 0.00012 -0.00006 -0.00093
O7 -0.00311 -0.00026 -0.00385
O8 -0.00005 0.00010 -0.00088
O9 -0.00012 0.00005 -0.00079
O10 -0.00006 0.00009 -0.00085
O11 0.00036 -0.00082 -0.00109
O12 0.00000 0.00037 -0.00100

H8 moved by -0.00233 -0.00235 -0.01463
H1 0.00065 -0.00066 -0.00114
H2 0.00183 0.00027 0.00363
H3 0.00100 -0.00030 -0.00089
H4 -0.00017 0.00049 0.00240
H5 -0.00085 -0.00153 -0.00207
H6 0.00044 -0.00267 0.00392
H7 0.00214 0.00056 -0.00642
H8 -0.20012 0.04230 0.19983
H9 -0.00111 0.00088 -0.00068
H10 -0.02268 0.01189 0.01434
H11 -0.00037 0.00122 -0.00061
H12 -0.00037 -0.00083 0.00187
Li1 -0.00027 0.00012 -0.00039
Li2 0.00064 0.00105 -0.00102
Li3 0.00007 0.00003 -0.00068
Li4 -0.00012 0.00007 -0.00072
Li5 0.00015 -0.00046 0.00021
Li6 0.00006 0.00012 -0.00040
Li7 -0.00030 -0.00011 0.00001
Li8 -0.00337 0.00161 -0.00194
Li9 0.00003 -0.00011 -0.00036
Li10 -0.00006 -0.00003 -0.00030
Li11 0.00269 -0.00477 -0.00711
Li12 -0.00432 -0.00157 0.00074
Li13 -0.00011 0.00034 -0.00041
Li14 0.00037 -0.00022 -0.00048
Li15 -0.00076 0.00074 -0.00051
Li16 0.00017 -0.00007 -0.00054
Li17 0.00019 -0.00001 -0.00062
Li18 0.00232 0.00586 -0.00897
Li19 -0.00001 -0.00008 -0.00021
Li20 0.00000 -0.00016 -0.00028
Li21 -0.00277 -0.00166 -0.00079
Li22 -0.00014 -0.00030 -0.00076
Li23 0.00012 -0.00031 -0.00044
Li24 -0.00027 0.00005 -0.00050
Li25 0.00027 -0.00081 -0.00093
Li26 0.00001 0.00012 -0.00016
Li27 0.00001 0.00004 -0.00031
Li28 0.00042 -0.00027 -0.00067
Li29 0.00004 0.00007 -0.00022
Li30 -0.00004 0.00008 -0.00037
N1 0.00070 0.00374 -0.00133
N2 0.00010 -0.00162 -0.00011
N3 0.22149 -0.05045 -0.19605
N4 -0.00190 -0.00068 0.00137
N5 0.00065 -0.00369 -0.00212
N6 0.00116 0.00240 0.00126
O1 0.00004 -0.00034 0.00076
O2 -0.00008 0.00044 0.00060
O3 -0.00013 -0.00152 0.00013
O4 0.00049 -0.00065 0.00066
O5 -0.00006 0.00014 0.00106
O6 0.00025 0.00007 0.00067
O7 0.00275 0.00050 0.00344
O8 -0.00030 -0.00003 0.00132
O9 -0.00012 0.00009 0.00094
O10 -0.00007 -0.00032 0.00087
O11 -0.00047 0.00015 0.00099
O12 0.00007 0.00078 0.00047

H9 moved by 0.01500 0.00000 0.00000
H1 0.00292 -0.00326 0.00036
H2 0.00054 0.00009 0.00163
H3 0.03724 -0.01452 0.03181
H4 0.00048 -0.00048 0.00206
H5 -0.00139 -0.00014 -0.00132
H6 -0.00079 -0.00016 0.00323
H7 0.00235 0.00180 -0.00133
H8 -0.00118 0.00095 0.00135
H9 -0.35777 0.13488 -0.24839
H10 0.00240 0.00035 -0.00035
H11 -0.00011 0.00275 0.00029
H12 -0.00062 -0.00028 0.00105
Li1 0.00019 0.00003 0.00035
Li2 0.00253 -0.00193 -0.00090
Li3 0.00031 0.00022 -0.00052
Li4 -0.00001 -0.00002 -0.00067
Li5 0.00068 0.00275 -0.00281
Li6 0.00030 -0.00014 -0.00031
Li7 0.00005 0.00001 -0.00018
Li8 0.00039 -0.00007 -0.00021
Li9 0.00004 -0.00016 -0.00027
Li10 -0.00006 -0.00007 -0.00022
Li11 -0.00056 -0.00032 -0.00028
Li12 0.00039 0.00036 -0.00078
Li13 -0.00036 0.00006 -0.00029
Li14 0.00000 -0.00013 -0.00048
Li15 -0.00287 -0.00113 0.00040
Li16 0.00017 -0.00001 -0.00028
Li17 -0.00009 -0.00002 -0.00047
Li18 -0.00036 0.00042 -0.00017
Li19 0.00001 -0.00007 -0.00007
Li20 -0.00002 -0.00014 -0.00014
Li21 0.00041 0.00034 0.00044
Li22 -0.00149 0.00122 -0.00212
Li23 0.00013 -0.00026 -0.00021
Li24 0.00001 0.00005 -0.00059
Li25 0.00026 -0.00015 -0.00048
Li26 -0.00023 0.00037 -0.00008
Li27 -0.00009 -0.00004 -0.00026
Li28 0.00014 -0.00025 -0.00011
Li29 0.00001 0.00011 -0.00012
Li30 -0.00001 0.00011 -0.00026
N1 0.00066 0.00036 0.00021
N2 0.31439 -0.11975 0.21416
N3 0.00027 -0.00100 0.00086
N4 -0.00071 -0.00135 -0.00083
N5 -0.00103 -0.00023 -0.00032
N6 0.00207 -0.00174 0.00010
O1 0.00005 -0.00033 0.00060
O2 -0.00008 0.00034 0.00039
O3 0.00019 0.00016 0.00059
O4 0.00059 -0.00050 0.00239
O5 -0.00007 0.00034 0.00079
O6 0.00019 -0.00001 0.00053
O7 -0.00010 0.00018 0.00052
O8 -0.00032 0.00013 0.00025
O9 -0.00011 -0.00010 0.00069
O10 -0.00006 -0.00012 0.00067
O11 -0.00006 -0.00058 0.00055
O12 0.00016 0.00111 -0.00048

H9 moved by -0.01500 0.00000 0.00000
H1 -0.00230 0.00208 -0.00337
H2 0.00048 0.00014 0.00083
H3 -0.03712 0.01516 -0.03480
H4 -0.00175 0.00019 0.00106
H5 -0.00129 -0.00058 -0.00169
H6 0.00198 0.00066 -0.00076
H7 0.00164 -0.00019 -0.00146
H8 -0.00004 -0.00052 0.00105
H9 0.37113 -0.14576 0.26844
H10 -0.00135 -0.00141 0.00194
H11 -0.00065 -0.00101 -0.00257
H12 0.00050 0.00132 0.00075
Li1 -0.00016 0.00006 0.00081
Li2 -0.00195 0.00270 0.00024
Li3 -0.00021 -0.00019 -0.00008
Li4 -0.00002 0.00000 -0.00006
Li5 -0.00069 -0.00344 0.00368
Li6 -0.00018 0.00028 0.00038
Li7 0.00004 0.00005 0.00048
Li8 -0.00034 0.00029 0.00086
Li9 0.00002 -0.00010 0.00041
Li10 -0.00005 -0.00001 0.00046
Li11 0.00010 0.00002 0.00066
Li12 -0.00042 -0.00099 -0.00316
Li13 0.00012 0.00051 0.00035
Li14 0.00001 -0.00009 0.00018
Li15 0.00196 0.00164 0.00008
Li16 0.00014 0.00003 0.00014
Li17 -0.00008 -0.00007 0.00021
Li18 0.00010 -0.00009 0.00064
Li19 0.00000 -0.00006 0.00053
Li20 -0.00001 -0.00013 0.00046
Li21 0.00000 -0.00006 0.00102
Li22 0.00152 -0.00169 0.00121
Li23 0.00016 -0.00025 0.00020
Li24 0.00000 -0.00001 0.00009
Li25 0.00010 -0.00038 0.00006
Li26 0.00029 -0.00014 0.00051
Li27 -0.00008 -0.00003 0.00034
Li28 0.00046 -0.00009 0.00050
Li29 0.00003 0.00004 0.00056
Li30 -0.00003 0.00004 0.00041
N1 -0.00094 -0.00072 -0.00102
N2 -0.32808 0.12888 -0.23524
N3 0.00165 0.00239 -0.00184
N4 -0.00317 -0.00024 0.00251
N5 -0.00151 -0.00116 0.00051
N6 -0.00017 0.00338 0.00242
O1 0.00002 -0.00030 -0.00079
O2 -0.00007 0.00031 -0.00088
O3 0.00020 -0.00014 -0.00075
O4 0.00040 -0.00030 -0.00277
O5 -0.00004 -0.00006 -0.00043
O6 0.00019 0.00002 -0.00078
O7 -0.00015 0.00005 -0.00090
O8 -0.00004 -0.00006 0.00020
O9 -0.00013 0.00025 -0.00054
O10 -0.00007 -0.00011 -0.00065
O11 -0.00005 -0.00009 -0.00068
O12 -0.00010 0.00002 -0.00003

H9 moved by 0.00466 0.01426 0.00000
H1 -0.00097 -0.00150 -0.00139
H2 0.00049 0.00062 0.00135
H3 -0.00231 -0.00213 -0.00300
H4 0.00035 -0.00047 0.00199
H5 -0.00181 -0.00141 -0.00161
H6 0.00028 -0.00278 0.00149
H7 0.00169 0.00509 -0.00185
H8 -0.00121 0.00148 0.00045
H9 0.01605 -0.01501 0.01150
H10 0.00217 -0.00044 -0.00139
H11 0.00313 0.00319 0.00100
H12 -0.00015 0.00144 0.00259
Li1 0.00001 0.00010 0.00094
Li2 0.00424 -0.00131 0.00242
Li3 0.00031 0.00033 -0.00025
Li4 -0.00002 -0.00001 -0.00029
Li5 0.00175 0.00181 0.00001
Li6 0.00028 -0.00032 -0.00013
Li7 0.00004 -0.00004 0.00016
Li8 0.00048 -0.00051 -0.00002
Li9 0.00003 -0.00018 0.00008
Li10 -0.00006 -0.00009 0.00013
Li11 -0.00068 -0.00077 0.00003
Li12 0.00034 0.00218 -0.00242
Li13 -0.00034 -0.00009 0.00007
Li14 0.00000 -0.00018 -0.00016
Li15 -0.00264 -0.00192 0.00598
Li16 0.00022 0.00010 0.00012
Li17 -0.00009 0.00003 -0.00014
Li18 -0.00068 0.00086 0.00007
Li19 0.00001 -0.00006 0.00029
Li20 -0.00002 -0.00014 0.00022
Li21 0.00069 0.00072 0.00059
Li22 -0.00195 0.00296 -0.00666
Li23 0.00011 -0.00018 0.00014
Li24 0.00001 0.00009 -0.00027
Li25 -0.00033 0.00083 0.00019
Li26 -0.00023 0.00044 0.00011
Li27 -0.00008 -0.00003 0.00011
Li28 0.00034 -0.00014 0.00069
Li29 0.00001 0.00012 0.00022
Li30 -0.00002 0.00012 0.00007
N1 -0.00175 0.00194 -0.00209
N2 -0.01573 0.01058 -0.01208
N3 0.00061 -0.00051 0.00205
N4 0.00072 -0.00309 -0.00007
N5 -0.00139 -0.00207 -0.00101
N6 -0.00278 -0.00117 0.00074
O1 0.00005 -0.00030 0.00000
O2 -0.00008 0.00036 -0.00032
O3 0.00014 0.00038 -0.00025
O4 0.00095 0.00008 0.00231
O5 -0.00007 0.00040 0.00004
O6 0.00019 -0.00001 -0.00014
O7 -0.00010 0.00014 -0.00003
O8 -0.00059 0.00050 -0.00103
O9 -0.00010 -0.00017 0.00002
O10 -0.00006 -0.00014 -0.00002
O11 -0.00002 -0.00075 -0.00016
O12 0.00055 0.00101 -0.00146

H9 moved by -0.00466 -0.01426 0.00000
H1 0.00150 0.00038 -0.00169
H2 0.00053 -0.00039 0.00112
H3 0.00353 0.00159 0.00057
H4 -0.00159 0.00012 0.00113
H5 -0.00087 0.00069 -0.00139
H6 0.00092 0.00329 0.00094
H7 0.00235 -0.00352 -0.00095
H8 -0.00001 -0.00105 0.00197
H9 -0.02415 0.01857 -0.01943
H10 -0.00110 -0.00059 0.00299
H11 -0.00377 -0.00142 -0.00321
H12 0.00000 -0.00042 -0.00073
Li1 0.00000 -0.00004 0.00021
Li2 -0.00372 0.00213 -0.00312
Li3 -0.00021 -0.00031 -0.00035
Li4 -0.00001 -0.00002 -0.00045
Li5 -0.00183 -0.00251 0.00073
Li6 -0.00016 0.00047 0.00020
Li7 0.00005 0.00010 0.00013
Li8 -0.00043 0.00074 0.00066
Li9 0.00003 -0.00007 0.00005
Li10 -0.00006 0.00001 0.00011
Li11 0.00022 0.00048 0.00032
Li12 -0.00039 -0.00276 -0.00150
Li13 0.00011 0.00067 -0.00003
Li14 0.00000 -0.00004 -0.00016
Li15 0.00184 0.00241 -0.00556
Li16 0.00010 -0.00009 -0.00027
Li17 -0.00008 -0.00011 -0.00013
Li18 0.00041 -0.00053 0.00039
Li19 0.00000 -0.00007 0.00016
Li20 -0.00001 -0.00014 0.00009
Li21 -0.00027 -0.00043 0.00087
Li22 0.00203 -0.00338 0.00552
Li23 0.00017 -0.00033 -0.00016
Li24 0.00000 -0.00005 -0.00024
Li25 0.00067 -0.00133 -0.00060
Li26 0.00029 -0.00021 0.00031
Li27 -0.00009 -0.00004 -0.00004
Li28 0.00027 -0.00022 -0.00031
Li29 0.00003 0.00002 0.00022
Li30 -0.00003 0.00002 0.00007
N1 0.00141 -0.00228 0.00126
N2 0.02240 -0.01477 0.01879
N3 0.00129 0.00183 -0.00302
N4 -0.00452 0.00144 0.00175
N5 -0.00114 0.00069 0.00115
N6 0.00462 0.00272 0.00174
O1 0.00003 -0.00033 -0.00017
O2 -0.00007 0.00029 -0.00015
O3 0.00025 -0.00036 0.00012
O4 -0.00002 -0.00088 -0.00267
O5 -0.00004 -0.00013 0.00034
O6 0.00019 0.00002 -0.00010
O7 -0.00016 0.00008 -0.00033
O8 0.00023 -0.00042 0.00153
O9 -0.00013 0.00032 0.00016
O10 -0.00007 -0.00009 0.00006
O11 -0.00009 0.00009 0.00005
O12 -0.00047 0.00013 0.00100

H9 moved by 0.00233 0.00235 0.01463
H1 -0.00049 -0.00064 -0.00376
H2 0.00063 0.00031 0.00090
H3 -0.02735 0.00971 -0.01283
H4 -0.00066 -0.00009 0.00098
H5 -0.00138 0.00003 -0.00151
H6 0.00297 -0.00184 0.00372
H7 0.00223 0.00315 -0.00233
H8 -0.00087 0.00015 0.00061
H9 -0.27709 0.10486 -0.29917
H10 0.00031 -0.00165 0.00035
H11 0.00029 0.00116 -0.00277
H12 -0.00005 0.00143 0.00100
Li1 0.00018 0.00042 0.00082
Li2 -0.00071 -0.00420 0.00214
Li3 -0.00012 0.00017 -0.00071
Li4 -0.00003 0.00002 -0.00033
Li5 -0.00321 0.00469 0.00074
Li6 0.00001 -0.00026 -0.00022
Li7 0.00003 -0.00002 0.00017
Li8 0.00021 -0.00034 0.00034
Li9 0.00002 -0.00016 0.00010
Li10 -0.00004 -0.00008 0.00015
Li11 -0.00041 -0.00057 0.00044
Li12 -0.00001 0.00033 -0.00326
Li13 -0.00006 -0.00007 0.00007
Li14 0.00001 -0.00016 -0.00014
Li15 0.00021 0.00336 0.01152
Li16 0.00004 0.00024 0.00018
Li17 -0.00008 -0.00003 -0.00015
Li18 -0.00021 0.00027 0.00006
Li19 0.00000 -0.00005 0.00026
Li20 -0.00001 -0.00012 0.00020
Li21 0.00027 0.00023 0.00057
Li22 0.00249 -0.00249 0.00378
Li23 0.00025 -0.00008 0.00010
Li24 0.00001 0.00004 -0.00028
Li25 0.00011 0.00027 0.00126
Li26 0.00022 0.00028 0.00000
Li27 -0.00007 0.00000 0.00007
Li28 0.00017 0.00015 0.00038
Li29 0.00003 0.00009 0.00022
Li30 -0.00004 0.00009 0.00008
N1 0.00016 0.00070 0.00089
N2 0.29689 -0.11404 0.29295
N3 0.00116 0.00120 0.00119
N4 0.00211 -0.00639 0.00165
N5 -0.00149 -0.00160 0.00080
N6 0.00090 0.00147 0.00149
O1 0.00012 -0.00021 0.00003
O2 -0.00008 0.00034 -0.00031
O3 0.00015 0.00006 -0.00028
O4 0.00365 0.00050 -0.00070
O5 -0.00007 0.00013 0.00006
O6 0.00019 0.00000 -0.00014
O7 -0.00011 0.00029 -0.00011
O8 -0.00076 0.00115 -0.00111
O9 -0.00013 -0.00001 0.00006
O10 -0.00006 -0.00013 0.00000
O11 -0.00005 -0.00059 -0.00003
O12 -0.00038 -0.00153 -0.00024

H9 moved by -0.00233 -0.00235 -0.01463
H1 0.00103 -0.00049 0.00068
H2 0.00040 -0.00008 0.00156
H3 0.02955 -0.01067 0.01046
H4 -0.00060 -0.00024 0.00213
H5 -0.00130 -0.00073 -0.00150
H6 -0.00170 0.00224 -0.00122
H7 0.00177 -0.00155 -0.00045
H8 -0.00037 0.00029 0.00178
H9 0.29600 -0.11523 0.30718
H10 0.00078 0.00059 0.00120
H11 -0.00107 0.00053 0.00051
H12 -0.00010 -0.00038 0.00081
Li1 -0.00015 -0.00033 0.00034
Li2 0.00119 0.00493 -0.00280
Li3 0.00023 -0.00013 0.00011
Li4 -0.00001 -0.00004 -0.00041
Li5 0.00322 -0.00534 0.00006
Li6 0.00012 0.00040 0.00028
Li7 0.00006 0.00007 0.00012
Li8 -0.00015 0.00055 0.00030
Li9 0.00004 -0.00009 0.00002
Li10 -0.00007 -0.00001 0.00009
Li11 -0.00006 0.00025 -0.00006
Li12 -0.00002 -0.00093 -0.00069
Li13 -0.00018 0.00064 -0.00003
Li14 -0.00001 -0.00006 -0.00018
Li15 -0.00101 -0.00315 -0.01139
Li16 0.00028 -0.00023 -0.00032
Li17 -0.00009 -0.00006 -0.00012
Li18 -0.00005 0.00006 0.00040
Li19 0.00001 -0.00009 0.00019
Li20 -0.00002 -0.00016 0.00012
Li21 0.00015 0.00006 0.00089
Li22 -0.00244 0.00224 -0.00483
Li23 0.00003 -0.00043 -0.00011
Li24 0.00001 0.00001 -0.00024
Li25 0.00023 -0.00079 -0.00164
Li26 -0.00018 -0.00004 0.00043
Li27 -0.00009 -0.00007 0.00000
Li28 0.00043 -0.00049 0.00001
Li29 0.00001 0.00005 0.00022
Li30 -0.00001 0.00006 0.00007
N1 -0.00044 -0.00099 -0.00164
N2 -0.31817 0.12437 -0.30216
N3 0.00075 0.00015 -0.00211
N4 -0.00604 0.00486 -0.00002
N5 -0.00105 0.00020 -0.00061
N6 0.00103 0.00004 0.00099
O1 -0.00005 -0.00042 -0.00020
O2 -0.00007 0.00031 -0.00016
O3 0.00023 -0.00004 0.00013
O4 -0.00273 -0.00132 0.00040
O5 -0.00003 0.00015 0.00032
O6 0.00019 0.00001 -0.00010
O7 -0.00014 -0.00005 -0.00024
O8 0.00043 -0.00104 0.00159
O9 -0.00011 0.00016 0.00012
O10 -0.00007 -0.00010 0.00004
O11 -0.00006 -0.00009 -0.00007
O12 0.00045 0.00267 -0.00029

H10 moved by 0.01500 0.00000 0.00000
H1 0.00261 -0.00185 0.00072
H2 0.00164 0.00071 0.00118
H3 0.00010 -0.00012 -0.00142
H4 -0.00069 -0.00170 0.00131
H5 -0.00130 -0.00028 -0.00149
H6 0.00543 -0.00011 0.00080
H7 0.00194 0.00006 -0.00202
H8 0.02746 -0.03882 0.02706
H9 0.00093 0.00126 -0.00195
H10 -0.17703 0.20194 -0.12744
H11 -0.00034 0.00085 -0.00094
H12 -0.00023 0.00017 0.00137
Li1 -0.00031 -0.00036 0.00013
Li2 -0.00010 0.00002 -0.00026
Li3 0.00004 0.00004 -0.00034
Li4 0.00002 -0.00007 -0.00030
Li5 -0.00024 -0.00006 0.00025
Li6 0.00006 0.00003 0.00004
Li7 -0.00018 -0.00019 0.00009
Li8 -0.00342 -0.00189 -0.00483
Li9 0.00003 -0.00014 0.00010
Li10 -0.00005 -0.00005 0.00015
Li11 0.00391 -0.00119 0.00265
Li12 -0.00173 0.00377 0.00030
Li13 -0.00012 0.00024 0.00003
Li14 0.00024 -0.00031 -0.00019
Li15 -0.00006 -0.00020 0.00001
Li16 0.00016 0.00005 -0.00001
Li17 0.00020 0.00022 -0.00009
Li18 0.00262 0.00263 -0.00148
Li19 0.00001 -0.00009 0.00021
Li20 -0.00001 -0.00016 0.00014
Li21 -0.00208 0.00290 -0.00126
Li22 0.00026 -0.00002 -0.00061
Li23 0.00015 -0.00023 0.00002
Li24 -0.00029 0.00029 -0.00015
Li25 -0.00002 -0.00010 -0.00003
Li26 0.00004 0.00014 0.00018
Li27 -0.00012 -0.00009 0.00009
Li28 0.00048 -0.00020 -0.00013
Li29 0.00003 0.00011 0.00021
Li30 -0.00003 0.00011 0.00006
N1 -0.00367 0.00326 0.00253
N2 0.00003 -0.00180 0.00233
N3 0.14566 -0.16763 0.10226
N4 -0.00307 0.00040 -0.00012
N5 -0.00089 -0.00276 0.00008
N6 0.00114 0.00048 0.00106
O1 0.00004 -0.00031 -0.00009
O2 -0.00007 0.00055 -0.00028
O3 0.00035 -0.00036 -0.00076
O4 0.00053 -0.00022 -0.00010
O5 -0.00006 0.00015 0.00016
O6 0.00020 -0.00003 -0.00006
O7 0.00030 -0.00022 0.00212
O8 -0.00020 0.00018 0.00014
O9 -0.00012 0.00006 0.00010
O10 -0.00007 -0.00031 -0.00004
O11 -0.00013 0.00101 -0.00137
O12 0.00003 0.00025 -0.00018

H10 moved by -0.01500 0.00000 0.00000
H1 -0.00197 0.00071 -0.00382
H2 -0.00060 -0.00046 0.00129
H3 0.00113 -0.00033 -0.00121
H4 -0.00056 0.00137 0.00180
H5 -0.00138 -0.00045 -0.00151
H6 -0.00416 0.00065 0.00169
H7 0.00202 0.00152 -0.00080
H8 -0.02822 0.03790 -0.02484
H9 -0.00282 -0.00095 -0.00051
H10 0.17975 -0.19513 0.12392
H11 -0.00038 0.00087 -0.00131
H12 0.00008 0.00087 0.00043
Li1 0.00036 0.00045 0.00105
Li2 0.00072 0.00077 -0.00036
Li3 0.00006 0.00000 -0.00026
Li4 -0.00006 0.00004 -0.00042
Li5 0.00029 -0.00064 0.00059
Li6 0.00007 0.00011 0.00004
Li7 0.00027 0.00024 0.00021
Li8 0.00357 0.00207 0.00541
Li9 0.00003 -0.00012 0.00005
Li10 -0.00006 -0.00003 0.00010
Li11 -0.00440 0.00084 -0.00218
Li12 0.00175 -0.00425 -0.00423
Li13 -0.00012 0.00033 0.00002
Li14 -0.00023 0.00009 -0.00011
Li15 -0.00085 0.00060 0.00035
Li16 0.00015 -0.00003 -0.00013
Li17 -0.00037 -0.00030 -0.00018
Li18 -0.00283 -0.00231 0.00195
Li19 0.00001 -0.00005 0.00025
Li20 -0.00002 -0.00012 0.00018
Li21 0.00251 -0.00252 0.00266
Li22 -0.00025 -0.00033 -0.00046
Li23 0.00014 -0.00028 -0.00003
Li24 0.00030 -0.00024 -0.00035
Li25 0.00038 -0.00041 -0.00036
Li26 0.00002 0.00010 0.00025
Li27 -0.00004 0.00002 -0.00001
Li28 0.00009 -0.00012 0.00055
Li29 0.00001 0.00004 0.00024
Li30 -0.00002 0.00004 0.00010
N1 0.00328 -0.00367 -0.00347
N2 0.00048 0.00084 -0.00104
N3 -0.14608 0.16240 -0.09776
N4 -0.00095 -0.00194 0.00181
N5 -0.00161 0.00129 0.00010
N6 0.00072 0.00105 0.00143
O1 0.00003 -0.00032 -0.00010
O2 -0.00008 0.00010 -0.00022
O3 0.00004 0.00040 0.00058
O4 0.00044 -0.00057 -0.00023
O5 -0.00005 0.00013 0.00020
O6 0.00018 0.00004 -0.00020
O7 -0.00053 0.00046 -0.00248
O8 -0.00015 -0.00011 0.00029
O9 -0.00012 0.00009 0.00005
O10 -0.00006 0.00008 0.00005
O11 0.00001 -0.00171 0.00123
O12 0.00004 0.00090 -0.00035

H10 moved by 0.00466 0.01426 0.00000
H1 0.00181 -0.00328 -0.00043
H2 0.00114 0.00057 0.00001
H3 -0.00027 0.00093 -0.00212
H4 -0.00240 0.00178 0.00093
H5 -0.00140 0.00014 -0.00146
H6 0.00407 -0.00062 0.00072
H7 0.00161 0.00112 -0.00170
H8 0.00052 -0.00152 -0.00332
H9 0.00048 0.00029 -0.00265
H10 0.12928 -0.23008 0.15957
H11 -0.00037 0.00067 -0.00127
H12 -0.00044 0.00087 0.00033
Li1 0.00004 0.00054 0.00129
Li2 -0.00021 -0.00051 0.00010
Li3 0.00004 0.00005 -0.00020
Li4 0.00003 -0.00001 -0.00002
Li5 -0.00030 0.00006 0.00027
Li6 0.00007 -0.00003 0.00022
Li7 -0.00017 -0.00043 0.00023
Li8 -0.00293 -0.00479 -0.00004
Li9 0.00002 -0.00014 0.00029
Li10 -0.00005 -0.00005 0.00035
Li11 0.00285 -0.00280 0.00314
Li12 0.00184 0.01159 0.00183
Li13 -0.00013 0.00019 0.00021
Li14 0.00022 -0.00058 -0.00015
Li15 0.00004 -0.00073 0.00043
Li16 0.00015 0.00011 0.00020
Li17 0.00017 0.00043 -0.00013
Li18 0.00399 0.00224 0.00246
Li19 0.00002 -0.00011 0.00039
Li20 -0.00003 -0.00019 0.00032
Li21 -0.00226 0.00456 -0.00199
Li22 0.00036 0.00019 -0.00063
Li23 0.00016 -0.00018 0.00021
Li24 -0.00025 0.00049 -0.00016
Li25 -0.00005 0.00032 0.00054
Li26 0.00004 0.00015 0.00031
Li27 -0.00012 -0.00002 0.00038
Li28 0.00016 0.00045 0.00077
Li29 0.00001 0.00014 0.00037
Li30 -0.00002 0.00014 0.00022
N1 -0.00065 0.00285 -0.00011
N2 0.00014 -0.00013 0.00264
N3 -0.13335 0.21942 -0.15794
N4 -0.00465 0.00000 -0.00226
N5 -0.00195 -0.00388 0.00197
N6 0.00129 -0.00087 0.00107
O1 0.00004 -0.00030 -0.00042
O2 -0.00008 0.00064 -0.00072
O3 0.00019 0.00033 -0.00190
O4 0.00048 -0.00005 -0.00034
O5 -0.00006 0.00017 -0.00023
O6 0.00021 0.00000 -0.00023
O7 0.00105 0.00022 0.00223
O8 -0.00017 0.00029 -0.00044
O9 -0.00012 0.00004 -0.00022
O10 -0.00007 -0.00041 -0.00042
O11 -0.00009 -0.00030 -0.00208
O12 0.00002 0.00006 -0.00046

H10 moved by -0.00466 -0.01426 0.00000
H1 -0.00117 0.00215 -0.00261
H2 -0.00011 -0.00034 0.00246
H3 0.00149 -0.00135 -0.00052
H4 0.00115 -0.00212 0.00220
H5 -0.00128 -0.00088 -0.00156
H6 -0.00277 0.00108 0.00182
H7 0.00238 0.00048 -0.00111
H8 -0.00188 0.00225 0.00560
H9 -0.00236 0.00001 0.00018
H10 -0.13737 0.23088 -0.16569
H11 -0.00035 0.00104 -0.00097
H12 0.00031 0.00017 0.00149
Li1 -0.00002 -0.00048 -0.00013
Li2 0.00082 0.00129 -0.00071
Li3 0.00006 -0.00002 -0.00040
Li4 -0.00006 -0.00002 -0.00071
Li5 0.00034 -0.00076 0.00056
Li6 0.00005 0.00017 -0.00015
Li7 0.00026 0.00049 0.00007
Li8 0.00307 0.00504 0.00048
Li9 0.00003 -0.00012 -0.00016
Li10 -0.00006 -0.00003 -0.00010
Li11 -0.00342 0.00250 -0.00285
Li12 -0.00197 -0.01242 -0.00602
Li13 -0.00011 0.00039 -0.00016
Li14 -0.00023 0.00037 -0.00016
Li15 -0.00094 0.00112 -0.00007
Li16 0.00016 -0.00009 -0.00035
Li17 -0.00034 -0.00052 -0.00013
Li18 -0.00424 -0.00197 -0.00194
Li19 -0.00001 -0.00002 0.00007
Li20 0.00000 -0.00008 0.00000
Li21 0.00268 -0.00432 0.00361
Li22 -0.00034 -0.00054 -0.00045
Li23 0.00012 -0.00032 -0.00022
Li24 0.00026 -0.00045 -0.00034
Li25 0.00040 -0.00082 -0.00095
Li26 0.00001 0.00008 0.00012
Li27 -0.00004 -0.00005 -0.00031
Li28 0.00045 -0.00080 -0.00037
Li29 0.00003 0.00001 0.00008
Li30 -0.00003 0.00001 -0.00007
N1 0.00019 -0.00306 -0.00077
N2 0.00036 -0.00083 -0.00134
N3 0.14455 -0.22005 0.16501
N4 0.00073 -0.00157 0.00401
N5 -0.00051 0.00255 -0.00183
N6 0.00056 0.00245 0.00147
O1 0.00004 -0.00032 0.00024
O2 -0.00007 0.00001 0.00023
O3 0.00020 -0.00029 0.00178
O4 0.00048 -0.00074 0.00002
O5 -0.00005 0.00011 0.00059
O6 0.00017 0.00001 -0.00002
O7 -0.00132 -0.00001 -0.00263
O8 -0.00018 -0.00022 0.00088
O9 -0.00012 0.00011 0.00038
O10 -0.00006 0.00019 0.00044
O11 -0.00003 -0.00038 0.00196
O12 0.00004 0.00108 -0.00005

H10 moved by 0.00233 0.00235 0.01463
H1 0.00312 -0.00168 -0.00067
H2 0.00092 -0.00049 0.00000
H3 0.00028 -0.00157 -0.00164
H4 -0.00194 0.00070 0.00016
H5 -0.00112 -0.00016 -0.00181
H6 0.00279 0.00016 -0.00056
H7 0.00153 0.00153 -0.00215
H8 -0.02016 0.01813 -0.01038
H9 -0.00163 -0.00158 -0.00148
H10 -0.12039 0.19399 -0.19774
H11 -0.00038 0.00034 -0.00186
H12 -0.00061 0.00128 -0.00037
Li1 -0.00025 0.00162 0.00187
Li2 0.00042 0.00020 0.00066
Li3 0.00006 -0.00001 0.00006
Li4 -0.00035 0.00040 0.00014
Li5 0.00038 -0.00063 0.00072
Li6 0.00007 0.00006 0.00045
Li7 -0.00016 -0.00057 0.00072
Li8 -0.00546 -0.00139 0.01538
Li9 0.00003 -0.00008 0.00051
Li10 -0.00006 0.00001 0.00056
Li11 0.00351 -0.00405 0.00539
Li12 0.00176 0.00637 -0.00283
Li13 -0.00014 0.00028 0.00044
Li14 0.00021 -0.00070 0.00022
Li15 -0.00056 0.00006 0.00093
Li16 0.00016 0.00007 0.00031
Li17 -0.00020 0.00014 -0.00029
Li18 -0.00191 0.00359 0.00158
Li19 0.00003 -0.00013 0.00064
Li20 -0.00003 -0.00021 0.00058
Li21 0.00179 0.00026 0.00195
Li22 -0.00033 -0.00044 -0.00024
Li23 0.00015 -0.00021 0.00036
Li24 0.00014 0.00022 -0.00029
Li25 -0.00003 0.00021 0.00026
Li26 0.00002 0.00009 0.00057
Li27 0.00024 0.00038 0.00054
Li28 0.00057 0.00112 0.00134
Li29 0.00000 0.00010 0.00057
Li30 0.00000 0.00010 0.00042
N1 0.00324 -0.00395 0.00086
N2 0.00128 0.00279 -0.00020
N3 0.13546 -0.21185 0.19079
N4 -0.00350 -0.00171 0.00124
N5 -0.00207 -0.00172 0.00157
N6 0.00109 0.00053 0.00263
O1 0.00004 -0.00033 -0.00087
O2 -0.00008 0.00036 -0.00123
O3 -0.00025 -0.00081 -0.00407
O4 0.00052 -0.00017 -0.00094
O5 -0.00006 0.00015 -0.00066
O6 0.00024 0.00027 -0.00066
O7 0.00218 0.00173 0.00002
O8 -0.00017 -0.00012 -0.00075
O9 -0.00012 0.00008 -0.00066
O10 -0.00007 -0.00046 -0.00076
O11 -0.00025 -0.00291 -0.00043
O12 0.00004 0.00063 -0.00097

H10 moved by -0.00233 -0.00235 -0.01463
H1 -0.00255 0.00054 -0.00239
H2 0.00011 0.00071 0.00246
H3 0.00096 0.00117 -0.00098
H4 0.00071 -0.00107 0.00297
H5 -0.00155 -0.00057 -0.00120
H6 -0.00150 0.00027 0.00307
H7 0.00247 0.00006 -0.00064
H8 0.01865 -0.01690 0.01272
H9 -0.00025 0.00191 -0.00097
H10 0.11783 -0.18502 0.19911
H11 -0.00034 0.00138 -0.00038
H12 0.00047 -0.00024 0.00218
Li1 0.00026 -0.00152 -0.00073
Li2 0.00018 0.00058 -0.00128
Li3 0.00005 0.00005 -0.00065
Li4 0.00031 -0.00041 -0.00087
Li5 -0.00034 -0.00006 0.00011
Li6 0.00005 0.00008 -0.00037
Li7 0.00024 0.00062 -0.00041
Li8 0.00521 0.00164 -0.01442
Li9 0.00003 -0.00017 -0.00037
Li10 -0.00005 -0.00009 -0.00031
Li11 -0.00381 0.00377 -0.00496
Li12 -0.00182 -0.00693 -0.00105
Li13 -0.00010 0.00029 -0.00039
Li14 -0.00020 0.00048 -0.00052
Li15 -0.00034 0.00033 -0.00057
Li16 0.00015 -0.00005 -0.00044
Li17 0.00002 -0.00024 0.00002
Li18 0.00170 -0.00335 -0.00108
Li19 -0.00002 0.00000 -0.00018
Li20 0.00000 -0.00007 -0.00025
Li21 -0.00138 -0.00001 -0.00054
Li22 0.00035 0.00010 -0.00083
Li23 0.00013 -0.00029 -0.00037
Li24 -0.00013 -0.00018 -0.00022
Li25 0.00038 -0.00072 -0.00066
Li26 0.00003 0.00014 -0.00014
Li27 -0.00040 -0.00043 -0.00046
Li28 0.00004 -0.00143 -0.00097
Li29 0.00004 0.00004 -0.00013
Li30 -0.00004 0.00005 -0.00027
N1 -0.00369 0.00369 -0.00164
N2 -0.00080 -0.00385 0.00154
N3 -0.12942 0.20249 -0.19196
N4 -0.00047 0.00019 0.00038
N5 -0.00046 0.00030 -0.00138
N6 0.00077 0.00102 -0.00013
O1 0.00003 -0.00030 0.00068
O2 -0.00006 0.00029 0.00073
O3 0.00064 0.00076 0.00385
O4 0.00045 -0.00063 0.00061
O5 -0.00005 0.00013 0.00102
O6 0.00014 -0.00026 0.00040
O7 -0.00241 -0.00146 -0.00038
O8 -0.00018 0.00019 0.00119
O9 -0.00012 0.00007 0.00081
O10 -0.00006 0.00023 0.00078
O11 0.00013 0.00220 0.00036
O12 0.00003 0.00051 0.00045

H11 moved by 0.01500 0.00000 0.00000
H1 0.00064 -0.00041 -0.00187
H2 0.00097 0.00158 0.00200
H3 0.00327 -0.00251 -0.00051
H4 0.00029 -0.00133 0.00372
H5 0.01091 0.04240 -0.03935
H6 0.00023 0.00071 0.00120
H7 0.00343 -0.00020 -0.00149
H8 -0.00063 0.00013 0.00122
H9 -0.00066 0.00369 -0.00114
H10 0.00055 -0.00054 0.00076
H11 -0.07529 -0.07409 0.04645
H12 0.00234 0.00136 -0.00147
Li1 0.00017 0.00023 0.00070
Li2 0.00041 0.00059 -0.00012
Li3 0.00017 0.00007 -0.00031
Li4 -0.00002 0.00002 -0.00043
Li5 0.00232 0.00077 -0.00172
Li6 0.00003 0.00013 -0.00002
Li7 0.00005 0.00001 0.00011
Li8 0.00016 0.00004 0.00026
Li9 0.00003 -0.00011 0.00000
Li10 -0.00005 -0.00003 0.00005
Li11 -0.00038 -0.00029 0.00021
Li12 -0.00042 -0.00546 -0.00186
Li13 -0.00008 0.00034 -0.00004
Li14 0.00000 -0.00012 -0.00019
Li15 -0.00047 0.00042 0.00041
Li16 0.00037 -0.00011 -0.00011
Li17 -0.00009 -0.00006 -0.00021
Li18 -0.00005 0.00001 0.00006
Li19 0.00001 -0.00009 0.00017
Li20 -0.00002 -0.00016 0.00011
Li21 0.00014 0.00006 0.00051
Li22 -0.00135 -0.00028 0.00342
Li23 -0.00001 -0.00037 -0.00026
Li24 0.00001 0.00001 -0.00032
Li25 -0.00161 -0.00108 -0.00022
Li26 -0.00006 0.00015 0.00016
Li27 -0.00008 0.00000 -0.00002
Li28 0.00015 0.00003 -0.00010
Li29 0.00002 0.00008 0.00018
Li30 -0.00002 0.00008 0.00003
N1 0.00019 -0.00059 -0.00064
N2 -0.00260 -0.00306 -0.00182
N3 0.00111 0.00103 -0.00030
N4 -0.00113 0.00033 0.00093
N5 -0.00250 -0.00177 0.00063
N6 0.05806 0.03878 -0.00952
O1 0.00003 -0.00043 0.00003
O2 -0.00007 0.00032 -0.00013
O3 0.00025 -0.00006 0.00001
O4 0.00056 -0.00027 0.00007
O5 -0.00005 0.00019 0.00033
O6 0.00019 0.00002 -0.00001
O7 -0.00012 0.00031 -0.00008
O8 -0.00039 -0.00080 0.00093
O9 -0.00008 0.00012 0.00018
O10 -0.00007 -0.00012 0.00014
O11 -0.00014 -0.00041 0.00014
O12 0.00137 0.00073 -0.00089

H11 moved by -0.01500 0.00000 0.00000
H1 -0.00002 -0.00074 -0.00117
H2 0.00002 -0.00134 0.00049
H3 -0.00206 0.00199 -0.00211
H4 -0.00165 0.00103 -0.00061
H5 -0.01334 -0.04210 0.03629
H6 0.00105 -0.00021 0.00132
H7 0.00055 0.00177 -0.00132
H8 -0.00060 0.00030 0.00118
H9 -0.00120 -0.00340 -0.00132
H10 0.00050 -0.00051 0.00081
H11 0.07734 0.07968 -0.05240
H12 -0.00245 -0.00031 0.00335
Li1 -0.00016 -0.00016 0.00045
Li2 0.00018 0.00019 -0.00052
Li3 -0.00007 -0.00004 -0.00029
Li4 -0.00002 -0.00004 -0.00031
Li5 -0.00234 -0.00149 0.00249
Li6 0.00009 0.00001 0.00009
Li7 0.00004 0.00004 0.00018
Li8 -0.00013 0.00018 0.00038
Li9 0.00003 -0.00014 0.00013
Li10 -0.00006 -0.00005 0.00019
Li11 -0.00007 -0.00001 0.00015
Li12 0.00046 0.00485 -0.00200
Li13 -0.00016 0.00023 0.00009
Li14 0.00000 -0.00009 -0.00013
Li15 -0.00042 -0.00004 -0.00006
Li16 -0.00006 0.00012 -0.00002
Li17 -0.00008 -0.00003 -0.00006
Li18 -0.00022 0.00032 0.00041
Li19 0.00000 -0.00004 0.00028
Li20 -0.00001 -0.00012 0.00021
Li21 0.00028 0.00022 0.00094
Li22 0.00146 -0.00012 -0.00448
Li23 0.00029 -0.00013 0.00025
Li24 0.00000 0.00004 -0.00019
Li25 0.00197 0.00064 -0.00026
Li26 0.00012 0.00007 0.00026
Li27 -0.00008 -0.00006 0.00009
Li28 0.00047 -0.00038 0.00048
Li29 0.00002 0.00006 0.00026
Li30 -0.00003 0.00007 0.00012
N1 -0.00051 0.00016 -0.00014
N2 0.00309 0.00210 0.00319
N3 0.00081 0.00035 -0.00068
N4 -0.00279 -0.00190 0.00075
N5 -0.00007 0.00039 -0.00047
N6 -0.05931 -0.04198 0.01562
O1 0.00004 -0.00019 -0.00019
O2 -0.00008 0.00033 -0.00034
O3 0.00014 0.00008 -0.00015
O4 0.00041 -0.00052 -0.00040
O5 -0.00005 0.00008 0.00004
O6 0.00019 -0.00001 -0.00022
O7 -0.00013 -0.00009 -0.00028
O8 0.00003 0.00088 -0.00049
O9 -0.00016 0.00003 0.00000
O10 -0.00006 -0.00011 -0.00010
O11 0.00003 -0.00025 -0.00025
O12 -0.00128 0.00041 0.00043

H11 moved by 0.00466 0.01426 0.00000
H1 0.00057 0.00017 -0.00229
H2 0.00216 0.00168 0.00184
H3 -0.00122 -0.00095 -0.00143
H4 -0.00096 -0.00143 -0.00004
H5 -0.00047 0.02817 -0.02756
H6 0.00091 0.00120 0.00050
H7 0.00206 0.00041 -0.00216
H8 -0.00040 0.00088 0.00072
H9 0.00092 0.00295 -0.00147
H10 0.00053 -0.00071 0.00030
H11 -0.09871 -0.37255 0.30136
H12 -0.00054 -0.00155 0.00062
Li1 -0.00019 -0.00075 0.00116
Li2 0.00030 0.00056 0.00026
Li3 0.00009 -0.00016 -0.00006
Li4 0.00001 -0.00011 0.00005
Li5 -0.00055 -0.00089 0.00170
Li6 0.00010 0.00004 0.00044
Li7 0.00005 0.00005 0.00048
Li8 -0.00008 0.00032 0.00038
Li9 0.00003 -0.00014 0.00049
Li10 -0.00006 -0.00006 0.00054
Li11 -0.00014 -0.00001 0.00022
Li12 -0.00294 0.00740 -0.00441
Li13 -0.00016 0.00028 0.00043
Li14 0.00000 -0.00009 0.00018
Li15 -0.00046 0.00023 0.00076
Li16 0.00025 0.00032 0.00003
Li17 -0.00006 0.00003 0.00029
Li18 -0.00032 0.00085 0.00095
Li19 0.00001 -0.00003 0.00061
Li20 -0.00002 -0.00011 0.00055
Li21 0.00031 0.00084 0.00152
Li22 0.00057 -0.00150 0.00193
Li23 0.00012 -0.00006 0.00026
Li24 -0.00002 0.00010 0.00017
Li25 0.00177 0.00012 0.00186
Li26 -0.00002 -0.00005 0.00051
Li27 -0.00011 -0.00013 0.00045
Li28 0.00052 -0.00098 0.00097
Li29 0.00001 0.00006 0.00061
Li30 -0.00001 0.00006 0.00047
N1 -0.00048 0.00236 -0.00080
N2 0.00009 0.00103 0.00117
N3 0.00088 -0.00093 -0.00007
N4 -0.00246 -0.00112 0.00291
N5 -0.00050 -0.00097 -0.00201
N6 0.09839 0.33472 -0.27440
O1 0.00004 -0.00022 -0.00092
O2 -0.00007 0.00035 -0.00101
O3 0.00022 0.00032 -0.00067
O4 0.00057 -0.00008 -0.00149
O5 -0.00007 0.00007 -0.00064
O6 0.00019 -0.00004 -0.00089
O7 -0.00012 -0.00026 -0.00088
O8 -0.00018 -0.00014 -0.00109
O9 -0.00011 0.00007 -0.00057
O10 -0.00007 -0.00009 -0.00082
O11 -0.00006 -0.00023 -0.00122
O12 -0.00011 0.00072 -0.00082

H11 moved by -0.00466 -0.01426 0.00000
H1 0.00005 -0.00130 -0.00077
H2 -0.00111 -0.00144 0.00065
H3 0.00239 0.00060 -0.00124
H4 -0.00032 0.00114 0.00311
H5 -0.00150 -0.02852 0.02371
H6 0.00037 -0.00074 0.00204
H7 0.00192 0.00115 -0.00066
H8 -0.00082 -0.00043 0.00167
H9 -0.00282 -0.00270 -0.00102
H10 0.00053 -0.00034 0.00126
H11 0.09507 0.35620 -0.27762
H12 0.00043 0.00260 0.00116
Li1 0.00021 0.00082 0.00001
Li2 0.00030 0.00023 -0.00088
Li3 0.00001 0.00019 -0.00053
Li4 -0.00004 0.00008 -0.00077
Li5 0.00051 0.00017 -0.00075
Li6 0.00002 0.00010 -0.00036
Li7 0.00004 0.00001 -0.00018
Li8 0.00013 -0.00010 0.00028
Li9 0.00002 -0.00011 -0.00034
Li10 -0.00005 -0.00003 -0.00028
Li11 -0.00032 -0.00029 0.00016
Li12 0.00279 -0.00793 0.00042
Li13 -0.00008 0.00030 -0.00037
Li14 0.00001 -0.00013 -0.00048
Li15 -0.00043 0.00017 -0.00039
Li16 0.00007 -0.00031 -0.00017
Li17 -0.00011 -0.00012 -0.00055
Li18 0.00006 -0.00052 -0.00047
Li19 0.00000 -0.00010 -0.00015
Li20 -0.00001 -0.00017 -0.00022
Li21 0.00011 -0.00055 -0.00005
Li22 -0.00047 0.00116 -0.00283
Li23 0.00016 -0.00045 -0.00027
Li24 0.00003 -0.00005 -0.00067
Li25 -0.00144 -0.00062 -0.00226
Li26 0.00007 0.00027 -0.00007
Li27 -0.00006 0.00006 -0.00036
Li28 0.00009 0.00063 -0.00058
Li29 0.00003 0.00008 -0.00016
Li30 -0.00004 0.00009 -0.00031
N1 0.00012 -0.00273 0.00000
N2 0.00038 -0.00217 0.00019
N3 0.00103 0.00226 -0.00091
N4 -0.00145 -0.00042 -0.00118
N5 -0.00204 -0.00042 0.00216
N6 -0.09416 -0.31538 0.25156
O1 0.00003 -0.00041 0.00073
O2 -0.00008 0.00030 0.00051
O3 0.00016 -0.00030 0.00050
O4 0.00040 -0.00073 0.00111
O5 -0.00004 0.00021 0.00099
O6 0.00019 0.00005 0.00062
O7 -0.00013 0.00048 0.00049
O8 -0.00017 0.00020 0.00152
O9 -0.00013 0.00008 0.00071
O10 -0.00006 -0.00014 0.00083
O11 -0.00006 -0.00044 0.00108
O12 0.00019 0.00044 0.00029

H11 moved by 0.00233 0.00235 0.01463
H1 0.00073 0.00023 -0.00290
H2 0.00229 0.00112 0.00140
H3 -0.00128 -0.00006 -0.00371
H4 0.00188 -0.00378 0.00253
H5 0.00766 0.01638 -0.01104
H6 0.00105 0.00011 0.00055
H7 0.00144 0.00006 -0.00168
H8 -0.00067 0.00058 0.00059
H9 0.00080 0.00272 -0.00338
H10 0.00071 -0.00077 -0.00003
H11 0.02280 0.20829 -0.21664
H12 -0.00213 -0.00012 0.00099
Li1 0.00022 -0.00009 0.00124
Li2 0.00010 0.00189 0.00139
Li3 -0.00013 -0.00062 -0.00004
Li4 0.00000 -0.00003 -0.00007
Li5 -0.00167 -0.00484 0.00610
Li6 -0.00025 0.00046 0.00049
Li7 0.00005 0.00001 0.00040
Li8 0.00030 -0.00010 0.00047
Li9 0.00002 -0.00008 0.00039
Li10 -0.00005 0.00000 0.00045
Li11 -0.00055 -0.00044 0.00046
Li12 -0.00178 0.00321 -0.00397
Li13 0.00020 0.00068 0.00048
Li14 0.00000 -0.00013 0.00009
Li15 -0.00039 0.00165 0.00186
Li16 0.00049 0.00049 -0.00065
Li17 -0.00007 -0.00001 0.00013
Li18 -0.00023 0.00058 0.00050
Li19 0.00003 -0.00003 0.00046
Li20 -0.00003 -0.00011 0.00039
Li21 0.00024 0.00057 0.00108
Li22 0.00306 -0.00382 0.00997
Li23 0.00000 0.00001 -0.00027
Li24 -0.00001 0.00006 0.00001
Li25 -0.00285 0.00228 0.00068
Li26 0.00021 -0.00055 0.00052
Li27 -0.00010 -0.00005 0.00034
Li28 0.00007 -0.00035 0.00099
Li29 0.00001 -0.00001 0.00052
Li30 -0.00001 0.00000 0.00037
N1 -0.00124 0.00157 0.00075
N2 -0.00216 -0.00408 0.00157
N3 0.00095 -0.00001 0.00070
N4 -0.00131 -0.00208 0.00192
N5 -0.00126 -0.00124 0.00032
N6 -0.02779 -0.21866 0.21309
O1 0.00003 -0.00026 -0.00081
O2 -0.00007 0.00031 -0.00080
O3 0.00019 0.00018 -0.00063
O4 0.00064 -0.00038 -0.00408
O5 -0.00004 -0.00020 -0.00038
O6 0.00019 0.00000 -0.00063
O7 -0.00010 0.00016 -0.00065
O8 -0.00006 -0.00278 -0.00014
O9 -0.00012 0.00034 -0.00021
O10 -0.00007 -0.00010 -0.00059
O11 -0.00008 -0.00050 -0.00082
O12 0.00014 0.00236 -0.00014

H11 moved by -0.00233 -0.00235 -0.01463
H1 -0.00012 -0.00138 -0.00014
H2 -0.00124 -0.00092 0.00108
H3 0.00249 -0.00029 0.00110
H4 -0.00311 0.00343 0.00055
H5 -0.01045 -0.01776 0.00803
H6 0.00022 0.00039 0.00196
H7 0.00254 0.00154 -0.00113
H8 -0.00055 -0.00016 0.00182
H9 -0.00266 -0.00236 0.00094
H10 0.00035 -0.00028 0.00160
H11 -0.02598 -0.21725 0.21499
H12 0.00200 0.00120 0.00079
Li1 -0.00019 0.00018 -0.00009
Li2 0.00053 -0.00114 -0.00200
Li3 0.00024 0.00066 -0.00058
Li4 -0.00003 0.00001 -0.00068
Li5 0.00186 0.00413 -0.00532
Li6 0.00038 -0.00033 -0.00042
Li7 0.00004 0.00004 -0.00012
Li8 -0.00025 0.00032 0.00018
Li9 0.00004 -0.00017 -0.00027
Li10 -0.00006 -0.00009 -0.00022
Li11 0.00009 0.00013 -0.00008
Li12 0.00179 -0.00398 0.00001
Li13 -0.00045 -0.00012 -0.00044
Li14 0.00000 -0.00009 -0.00041
Li15 -0.00053 -0.00127 -0.00148
Li16 -0.00019 -0.00047 0.00052
Li17 -0.00010 -0.00008 -0.00041
Li18 -0.00002 -0.00026 -0.00005
Li19 -0.00001 -0.00010 -0.00001
Li20 0.00000 -0.00017 -0.00008
Li21 0.00017 -0.00031 0.00036
Li22 -0.00325 0.00343 -0.01127
Li23 0.00029 -0.00050 0.00025
Li24 0.00002 -0.00001 -0.00053
Li25 0.00317 -0.00268 -0.00109
Li26 -0.00016 0.00078 -0.00012
Li27 -0.00007 -0.00002 -0.00027
Li28 0.00052 0.00003 -0.00062
Li29 0.00003 0.00015 -0.00009
Li30 -0.00004 0.00015 -0.00023
N1 0.00088 -0.00199 -0.00152
N2 0.00266 0.00304 -0.00034
N3 0.00097 0.00140 -0.00168
N4 -0.00264 0.00055 -0.00026
N5 -0.00131 -0.00014 -0.00006
N6 0.03223 0.23162 -0.21102
O1 0.00004 -0.00036 0.00066
O2 -0.00007 0.00034 0.00033
O3 0.00020 -0.00016 0.00050
O4 0.00032 -0.00034 0.00384
O5 -0.00007 0.00048 0.00076
O6 0.00019 0.00000 0.00041
O7 -0.00015 0.00008 0.00030
O8 -0.00029 0.00286 0.00055
O9 -0.00012 -0.00020 0.00040
O10 -0.00006 -0.00013 0.00064
O11 -0.00004 -0.00017 0.00073
O12 -0.00005 -0.00126 -0.00034

H12 moved by 0.01500 0.00000 0.00000
H1 0.00033 -0.00057 -0.00171
H2 0.02841 -0.03758 -0.02542
H3 0.00255 0.00089 -0.00057
H4 0.00397 -0.00046 0.00202
H5 -0.00137 -0.00110 -0.00087
H6 0.00052 -0.00116 0.00152
H7 0.00204 0.00088 -0.00141
H8 0.00049 0.00080 0.00125
H9 -0.00150 0.00028 -0.00112
H10 0.00038 -0.00086 0.00030
H11 0.00202 -0.00044 -0.00344
H12 -0.17934 0.19300 0.12600
Li1 0.00410 -0.00096 -0.00175
Li2 0.00056 0.00055 -0.00023
Li3 0.00005 -0.00002 -0.00030
Li4 0.00022 -0.00020 -0.00032
Li5 0.00043 -0.00076 0.00059
Li6 0.00007 0.00008 0.00008
Li7 0.00000 -0.00003 0.00009
Li8 0.00021 0.00005 0.00068
Li9 0.00003 -0.00015 0.00010
Li10 -0.00005 -0.00007 0.00015
Li11 -0.00055 -0.00055 0.00064
Li12 -0.00177 0.00372 -0.00425
Li13 -0.00013 0.00030 0.00007
Li14 0.00005 -0.00016 -0.00021
Li15 -0.00072 0.00049 0.00036
Li16 0.00016 0.00005 -0.00013
Li17 0.00020 0.00021 -0.00018
Li18 0.00255 0.00266 0.00200
Li19 0.00001 -0.00007 0.00021
Li20 -0.00001 -0.00014 0.00014
Li21 -0.00208 0.00276 0.00269
Li22 -0.00041 -0.00056 -0.00059
Li23 0.00014 -0.00022 -0.00003
Li24 -0.00029 0.00028 -0.00035
Li25 -0.00003 -0.00009 -0.00037
Li26 0.00003 0.00008 0.00022
Li27 -0.00031 -0.00024 0.00010
Li28 -0.00322 -0.00218 0.00540
Li29 0.00002 0.00010 0.00024
Li30 -0.00003 0.00010 0.00009
N1 -0.00348 0.00322 -0.00344
N2 0.00002 -0.00187 -0.00110
N3 0.00129 -0.00132 -0.00047
N4 -0.00177 -0.00106 0.00104
N5 0.14558 -0.16037 -0.09872
N6 -0.00016 0.00195 0.00218
O1 0.00004 -0.00030 -0.00013
O2 -0.00007 0.00055 -0.00023
O3 0.00034 -0.00035 0.00055
O4 0.00053 -0.00022 -0.00024
O5 -0.00005 0.00014 0.00017
O6 0.00019 -0.00018 -0.00008
O7 -0.00019 0.00147 0.00110
O8 -0.00018 -0.00030 0.00013
O9 -0.00012 0.00007 0.00010
O10 -0.00005 -0.00015 -0.00006
O11 0.00037 -0.00068 -0.00236
O12 0.00000 0.00072 -0.00018

H12 moved by -0.01500 0.00000 0.00000
H1 0.00028 -0.00057 -0.00135
H2 -0.02787 0.03916 0.02771
H3 -0.00131 -0.00129 -0.00208
H4 -0.00523 0.00006 0.00106
H5 -0.00128 0.00037 -0.00215
H6 0.00074 0.00163 0.00099
H7 0.00196 0.00071 -0.00138
H8 -0.00173 -0.00040 0.00116
H9 -0.00038 0.00007 -0.00133
H10 0.00068 -0.00018 0.00125
H11 -0.00277 0.00215 0.00115
H12 0.17752 -0.19967 -0.12933
Li1 -0.00405 0.00107 0.00300
Li2 0.00005 0.00023 -0.00039
Li3 0.00005 0.00006 -0.00029
Li4 -0.00025 0.00018 -0.00040
Li5 -0.00037 0.00005 0.00024
Li6 0.00005 0.00006 0.00000
Li7 0.00009 0.00008 0.00021
Li8 -0.00013 0.00015 -0.00001
Li9 0.00003 -0.00010 0.00005
Li10 -0.00006 -0.00002 0.00010
Li11 0.00006 0.00022 -0.00024
Li12 0.00168 -0.00442 0.00031
Li13 -0.00011 0.00027 -0.00002
Li14 -0.00005 -0.00005 -0.00009
Li15 -0.00018 -0.00009 0.00001
Li16 0.00015 -0.00004 -0.00001
Li17 -0.00037 -0.00031 -0.00009
Li18 -0.00286 -0.00231 -0.00153
Li19 0.00001 -0.00006 0.00025
Li20 -0.00002 -0.00014 0.00019
Li21 0.00249 -0.00257 -0.00128
Li22 0.00042 0.00021 -0.00048
Li23 0.00014 -0.00028 0.00003
Li24 0.00030 -0.00024 -0.00015
Li25 0.00037 -0.00041 -0.00003
Li26 0.00003 0.00016 0.00021
Li27 0.00015 0.00017 -0.00002
Li28 0.00372 0.00188 -0.00508
Li29 0.00002 0.00004 0.00021
Li30 -0.00002 0.00004 0.00006
N1 0.00312 -0.00348 0.00250
N2 0.00045 0.00079 0.00239
N3 0.00059 0.00277 -0.00048
N4 -0.00218 -0.00047 0.00064
N5 -0.14574 0.16546 0.10441
N6 0.00208 -0.00040 0.00031
O1 0.00003 -0.00032 -0.00005
O2 -0.00008 0.00010 -0.00027
O3 0.00004 0.00036 -0.00072
O4 0.00043 -0.00057 -0.00010
O5 -0.00005 0.00014 0.00018
O6 0.00019 0.00019 -0.00018
O7 -0.00006 -0.00122 -0.00149
O8 -0.00017 0.00036 0.00030
O9 -0.00012 0.00008 0.00005
O10 -0.00008 -0.00008 0.00008
O11 -0.00051 -0.00001 0.00225
O12 0.00006 0.00043 -0.00034

H12 moved by 0.00466 0.01426 0.00000
H1 0.00030 -0.00075 -0.00138
H2 0.00168 -0.00202 0.00565
H3 0.00208 -0.00006 0.00013
H4 0.00272 -0.00091 0.00214
H5 -0.00174 -0.00004 -0.00120
H6 -0.00105 0.00210 0.00186
H7 0.00193 0.00132 -0.00145
H8 0.00001 0.00067 0.00245
H9 -0.00187 0.00137 -0.00038
H10 0.00014 -0.00016 0.00135
H11 0.00116 -0.00188 -0.00222
H12 0.13560 -0.22589 -0.16587
Li1 0.00321 -0.00261 -0.00250
Li2 0.00067 0.00077 -0.00021
Li3 0.00004 -0.00008 -0.00047
Li4 0.00021 -0.00050 -0.00035
Li5 0.00052 -0.00129 0.00017
Li6 0.00007 0.00009 -0.00005
Li7 0.00001 0.00004 -0.00020
Li8 -0.00013 0.00070 -0.00023
Li9 0.00004 -0.00019 -0.00007
Li10 -0.00007 -0.00011 -0.00002
Li11 -0.00018 0.00034 -0.00052
Li12 0.00201 0.01198 -0.00599
Li13 -0.00012 0.00030 -0.00007
Li14 0.00004 -0.00010 -0.00049
Li15 -0.00078 0.00063 0.00033
Li16 0.00015 0.00012 -0.00035
Li17 0.00017 0.00043 -0.00013
Li18 0.00393 0.00237 -0.00193
Li19 0.00000 -0.00005 0.00001
Li20 -0.00001 -0.00013 -0.00006
Li21 -0.00225 0.00454 0.00359
Li22 -0.00052 -0.00109 -0.00094
Li23 0.00016 -0.00017 -0.00022
Li24 -0.00025 0.00049 -0.00034
Li25 -0.00005 0.00032 -0.00096
Li26 0.00004 0.00002 0.00004
Li27 -0.00030 -0.00051 -0.00004
Li28 -0.00280 -0.00515 0.00024
Li29 0.00001 0.00012 0.00007
Li30 -0.00001 0.00012 -0.00007
N1 -0.00047 0.00258 -0.00076
N2 0.00014 -0.00021 -0.00139
N3 0.00016 -0.00251 -0.00241
N4 -0.00160 -0.00249 0.00109
N5 -0.14263 0.21520 0.16597
N6 -0.00183 0.00156 0.00443
O1 0.00004 -0.00027 0.00019
O2 -0.00008 0.00063 0.00021
O3 0.00018 0.00034 0.00175
O4 0.00048 -0.00005 0.00000
O5 -0.00005 0.00013 0.00053
O6 0.00019 -0.00029 0.00031
O7 -0.00015 0.00015 0.00183
O8 -0.00018 -0.00048 0.00043
O9 -0.00012 0.00005 0.00048
O10 -0.00004 -0.00011 0.00011
O11 0.00117 -0.00022 -0.00251
O12 0.00004 0.00083 0.00040

H12 moved by -0.00466 -0.01426 0.00000
H1 0.00031 -0.00038 -0.00167
H2 -0.00053 0.00194 -0.00331
H3 -0.00084 -0.00033 -0.00278
H4 -0.00400 0.00059 0.00099
H5 -0.00094 -0.00071 -0.00181
H6 0.00231 -0.00162 0.00068
H7 0.00206 0.00027 -0.00135
H8 -0.00124 -0.00025 -0.00003
H9 0.00000 -0.00104 -0.00208
H10 0.00090 -0.00087 0.00021
H11 -0.00191 0.00359 -0.00001
H12 -0.12691 0.22545 0.16018
Li1 -0.00308 0.00267 0.00358
Li2 -0.00006 0.00001 -0.00042
Li3 0.00007 0.00011 -0.00012
Li4 -0.00024 0.00046 -0.00038
Li5 -0.00048 0.00060 0.00066
Li6 0.00005 0.00005 0.00012
Li7 0.00009 0.00002 0.00049
Li8 0.00018 -0.00047 0.00090
Li9 0.00002 -0.00007 0.00021
Li10 -0.00004 0.00002 0.00026
Li11 -0.00027 -0.00063 0.00090
Li12 -0.00196 -0.01234 0.00181
Li13 -0.00011 0.00027 0.00012
Li14 -0.00005 -0.00011 0.00018
Li15 -0.00012 -0.00023 0.00002
Li16 0.00016 -0.00010 0.00021
Li17 -0.00034 -0.00052 -0.00013
Li18 -0.00421 -0.00196 0.00245
Li19 0.00001 -0.00008 0.00045
Li20 -0.00002 -0.00015 0.00038
Li21 0.00267 -0.00422 -0.00198
Li22 0.00053 0.00074 -0.00013
Li23 0.00012 -0.00033 0.00022
Li24 0.00026 -0.00045 -0.00016
Li25 0.00040 -0.00083 0.00055
Li26 0.00001 0.00021 0.00038
Li27 0.00013 0.00043 0.00011
Li28 0.00331 0.00478 -0.00007
Li29 0.00003 0.00002 0.00037
Li30 -0.00003 0.00002 0.00022
N1 0.00019 -0.00304 -0.00012
N2 0.00033 -0.00088 0.00269
N3 0.00168 0.00383 0.00141
N4 -0.00234 0.00092 0.00065
N5 0.13112 -0.21495 -0.15793
N6 0.00365 0.00002 -0.00188
O1 0.00004 -0.00036 -0.00036
O2 -0.00007 0.00002 -0.00070
O3 0.00020 -0.00033 -0.00187
O4 0.00049 -0.00075 -0.00032
O5 -0.00005 0.00015 -0.00016
O6 0.00019 0.00030 -0.00056
O7 -0.00009 0.00008 -0.00219
O8 -0.00016 0.00055 0.00002
O9 -0.00012 0.00010 -0.00032
O10 -0.00009 -0.00012 -0.00008
O11 -0.00127 -0.00043 0.00236
O12 0.00003 0.00031 -0.00091

H12 moved by 0.00233 0.00235 0.01463
H1 0.00034 -0.00012 -0.00226
H2 0.02624 -0.02584 -0.01447
H3 0.00217 0.00182 -0.00093
H4 -0.00067 -0.00046 0.00003
H5 -0.00100 -0.00116 -0.00203
H6 0.00135 -0.00031 0.00019
H7 0.00177 0.00078 -0.00173
H8 -0.00058 0.00109 0.00038
H9 -0.00100 0.00200 -0.00127
H10 0.00091 -0.00125 -0.00040
H11 -0.00221 0.00078 -0.00113
H12 0.13246 -0.23045 -0.23170
Li1 -0.00172 0.00286 0.00428
Li2 0.00081 0.00082 0.00004
Li3 0.00006 -0.00001 0.00005
Li4 -0.00010 0.00038 0.00001
Li5 0.00038 -0.00061 0.00112
Li6 0.00007 0.00012 0.00038
Li7 -0.00029 -0.00038 0.00053
Li8 -0.00024 -0.00094 0.00137
Li9 0.00002 -0.00007 0.00043
Li10 -0.00004 0.00002 0.00049
Li11 -0.00004 -0.00161 0.00135
Li12 -0.00155 -0.00212 -0.00468
Li13 -0.00013 0.00034 0.00036
Li14 0.00035 -0.00052 0.00023
Li15 -0.00097 0.00068 0.00058
Li16 0.00015 -0.00002 0.00020
Li17 0.00017 -0.00002 -0.00028
Li18 0.00360 -0.00211 0.00120
Li19 0.00001 -0.00011 0.00058
Li20 -0.00001 -0.00019 0.00052
Li21 -0.00267 0.00203 0.00334
Li22 -0.00038 -0.00036 0.00030
Li23 0.00015 -0.00028 0.00029
Li24 -0.00027 0.00003 -0.00033
Li25 0.00026 -0.00050 -0.00002
Li26 0.00002 0.00009 0.00056
Li27 -0.00001 0.00037 0.00060
Li28 0.00399 -0.00083 0.01656
Li29 0.00004 0.00007 0.00053
Li30 -0.00004 0.00007 0.00038
N1 -0.00439 0.00526 0.00000
N2 -0.00088 -0.00402 -0.00119
N3 0.00161 0.00020 0.00037
N4 -0.00197 -0.00113 0.00234
N5 -0.15606 0.25139 0.23044
N6 0.00132 0.00226 0.00293
O1 0.00003 -0.00034 -0.00076
O2 -0.00007 0.00044 -0.00106
O3 0.00067 0.00078 -0.00326
O4 0.00046 -0.00049 -0.00090
O5 -0.00006 0.00012 -0.00050
O6 0.00019 0.00021 -0.00074
O7 0.00004 0.00292 0.00034
O8 -0.00018 -0.00026 -0.00045
O9 -0.00012 0.00011 -0.00058
O10 -0.00010 -0.00039 -0.00050
O11 -0.00188 -0.00196 -0.00117
O12 0.00002 0.00085 -0.00099

H12 moved by -0.00233 -0.00235 -0.01463
H1 0.00027 -0.00103 -0.00078
H2 -0.02460 0.02520 0.01675
H3 -0.00098 -0.00228 -0.00171
H4 -0.00057 0.00016 0.00310
H5 -0.00167 0.00043 -0.00099
H6 -0.00011 0.00082 0.00236
H7 0.00223 0.00081 -0.00107
H8 -0.00063 -0.00065 0.00203
H9 -0.00087 -0.00173 -0.00118
H10 0.00015 0.00020 0.00197
H11 0.00149 0.00097 -0.00108
H12 -0.12293 0.21924 0.22978
Li1 0.00167 -0.00280 -0.00313
Li2 -0.00022 -0.00005 -0.00067
Li3 0.00005 0.00005 -0.00065
Li4 0.00006 -0.00040 -0.00074
Li5 -0.00035 -0.00007 -0.00030
Li6 0.00005 0.00002 -0.00031
Li7 0.00038 0.00042 -0.00024
Li8 0.00028 0.00115 -0.00074
Li9 0.00004 -0.00018 -0.00030
Li10 -0.00007 -0.00010 -0.00024
Li11 -0.00040 0.00129 -0.00099
Li12 0.00148 0.00140 0.00080
Li13 -0.00011 0.00023 -0.00032
Li14 -0.00034 0.00029 -0.00054
Li15 0.00009 -0.00030 -0.00023
Li16 0.00017 0.00004 -0.00034
Li17 -0.00033 -0.00006 0.00001
Li18 -0.00389 0.00251 -0.00070
Li19 0.00001 -0.00002 -0.00013
Li20 -0.00002 -0.00009 -0.00020
Li21 0.00310 -0.00164 -0.00188
Li22 0.00041 0.00003 -0.00138
Li23 0.00014 -0.00023 -0.00030
Li24 0.00028 0.00002 -0.00018
Li25 0.00009 -0.00002 -0.00037
Li26 0.00003 0.00014 -0.00013
Li27 -0.00016 -0.00044 -0.00051
Li28 -0.00320 0.00032 -0.01576
Li29 0.00000 0.00008 -0.00009
Li30 -0.00001 0.00008 -0.00023
N1 0.00407 -0.00562 -0.00082
N2 0.00140 0.00308 0.00257
N3 0.00032 0.00117 -0.00132
N4 -0.00198 -0.00038 -0.00066
N5 0.14310 -0.23961 -0.22693
N6 0.00059 -0.00073 -0.00050
O1 0.00004 -0.00029 0.00059
O2 -0.00008 0.00022 0.00058
O3 -0.00027 -0.00071 0.00308
O4 0.00051 -0.00031 0.00058
O5 -0.00005 0.00016 0.00087
O6 0.00019 -0.00020 0.00050
O7 -0.00028 -0.00267 -0.00067
O8 -0.00017 0.00035 0.00090
O9 -0.00012 0.00004 0.00074
O10 -0.00003 0.00016 0.00053
O11 0.00171 0.00126 0.00104
O12 0.00004 0.00029 0.00048

Li1 moved by 0.01500 0.00000 0.00000
H1 0.00014 -0.00044 -0.00119
H2 -0.00111 -0.00108 0.00381
H3 0.00028 -0.00057 -0.00126
H4 -0.00496 0.00226 0.00230
H5 -0.00133 -0.00027 -0.00175
H6 0.00249 -0.00287 -0.00255
H7 0.00188 0.00097 -0.00153
H8 -0.00056 0.00087 0.00138
H9 -0.00075 0.00010 -0.00108
H10 0.00020 -0.00039 0.00055
H11 -0.00020 0.00059 -0.00089
H12 0.00401 0.00251 -0.00185
Li1 -0.09653 -0.00241 0.00028
Li2 0.00029 0.00042 -0.00014
Li3 0.00006 0.00000 -0.00018
Li4 -0.00781 0.00064 0.00025
Li5 0.00003 -0.00044 0.00050
Li6 0.00008 0.00008 0.00016
Li7 -0.00150 -0.00071 0.00075
Li8 -0.00626 -0.00182 -0.00028
Li9 0.00023 -0.00006 0.00020
Li10 -0.00027 0.00003 0.00026
Li11 0.00424 0.00035 -0.00133
Li12 0.00075 0.00011 -0.00223
Li13 -0.00014 0.00030 0.00015
Li14 0.00141 -0.00074 0.00026
Li15 -0.00044 0.00022 0.00035
Li16 0.00015 0.00001 0.00005
Li17 -0.00146 -0.00051 -0.00057
Li18 -0.00618 0.00120 0.00055
Li19 -0.00009 -0.00010 0.00045
Li20 0.00009 -0.00018 0.00040
Li21 0.00409 0.00016 0.00117
Li22 0.00001 -0.00027 -0.00046
Li23 0.00015 -0.00025 0.00011
Li24 0.00128 -0.00047 -0.00064
Li25 0.00016 -0.00018 -0.00014
Li26 0.00002 0.00010 0.00033
Li27 0.00478 0.00109 -0.00003
Li28 0.05633 -0.00012 -0.00062
Li29 -0.00008 0.00005 0.00021
Li30 0.00008 0.00005 0.00006
N1 0.01088 0.00732 0.01107
N2 0.00037 -0.00002 0.00058
N3 0.00033 0.00089 -0.00019
N4 -0.00185 -0.00151 0.00089
N5 0.00909 0.00006 -0.00474
N6 0.00080 0.00095 0.00150
O1 0.00004 -0.00028 -0.00026
O2 -0.00005 -0.00058 -0.00005
O3 0.01182 -0.00105 0.00124
O4 0.00048 -0.00038 -0.00041
O5 -0.00005 0.00017 -0.00014
O6 0.00012 0.00175 -0.00034
O7 0.00001 -0.00017 0.00025
O8 -0.00017 0.00002 -0.00003
O9 -0.00012 0.00001 -0.00015
O10 -0.00003 -0.00119 -0.00065
O11 0.01471 -0.00481 -0.00400
O12 0.00004 0.00059 -0.00046

Li1 moved by -0.01500 0.00000 0.00000
H1 0.00047 -0.00070 -0.00186
H2 0.00212 0.00125 -0.00125
H3 0.00094 0.00017 -0.00138
H4 0.00378 -0.00253 0.00099
H5 -0.00135 -0.00047 -0.00126
H6 -0.00123 0.00327 0.00501
H7 0.00211 0.00062 -0.00127
H8 -0.00067 -0.00044 0.00102
H9 -0.00111 0.00021 -0.00138
H10 0.00086 -0.00066 0.00101
H11 -0.00053 0.00113 -0.00135
H12 -0.00414 -0.00144 0.00357
Li1 0.09662 0.00258 0.00090
Li2 0.00032 0.00036 -0.00048
Li3 0.00005 0.00003 -0.00041
Li4 0.00777 -0.00067 -0.00121
Li5 0.00001 -0.00026 0.00033
Li6 0.00005 0.00006 -0.00008
Li7 0.00160 0.00077 -0.00046
Li8 0.00628 0.00223 0.00093
Li9 -0.00017 -0.00020 -0.00006
Li10 0.00015 -0.00011 -0.00001
Li11 -0.00469 -0.00074 0.00170
Li12 -0.00079 -0.00071 -0.00173
Li13 -0.00010 0.00027 -0.00009
Li14 -0.00141 0.00051 -0.00055
Li15 -0.00046 0.00018 0.00001
Li16 0.00016 0.00000 -0.00019
Li17 0.00128 0.00042 0.00030
Li18 0.00591 -0.00105 -0.00009
Li19 0.00010 -0.00003 0.00002
Li20 -0.00012 -0.00010 -0.00008
Li21 -0.00367 0.00021 0.00028
Li22 0.00001 -0.00008 -0.00061
Li23 0.00013 -0.00025 -0.00011
Li24 -0.00127 0.00053 0.00015
Li25 0.00019 -0.00033 -0.00026
Li26 0.00003 0.00013 0.00010
Li27 -0.00494 -0.00116 0.00020
Li28 -0.05573 -0.00017 0.00094
Li29 0.00012 0.00009 0.00024
Li30 -0.00012 0.00010 0.00009
N1 -0.01190 -0.00822 -0.01253
N2 0.00012 -0.00100 0.00076
N3 0.00159 0.00050 -0.00076
N4 -0.00209 -0.00003 0.00080
N5 -0.01113 -0.00106 0.00445
N6 0.00107 0.00059 0.00100
O1 0.00004 -0.00034 0.00008
O2 -0.00009 0.00123 -0.00045
O3 -0.01061 0.00047 -0.00085
O4 0.00048 -0.00041 0.00008
O5 -0.00006 0.00012 0.00049
O6 0.00025 -0.00175 0.00009
O7 -0.00027 0.00039 -0.00063
O8 -0.00018 0.00006 0.00046
O9 -0.00012 0.00013 0.00030
O10 -0.00009 0.00095 0.00066
O11 -0.01559 0.00481 0.00445
O12 0.00003 0.00055 -0.00006

Li1 moved by 0.00466 0.01426 0.00000
H1 0.00011 -0.00036 -0.00112
H2 0.00087 0.00268 -0.00203
H3 0.00034 -0.00091 -0.00102
H4 0.00039 -0.00396 0.00378
H5 -0.00125 -0.00017 -0.00191
H6 -0.00203 0.00137 -0.00339
H7 0.00189 0.00108 -0.00155
H8 -0.00043 0.00120 0.00103
H9 -0.00089 0.00021 -0.00082
H10 0.00004 0.00016 0.00219
H11 -0.00013 -0.00007 -0.00107
H12 0.00023 -0.00118 0.00338
Li1 -0.03216 -0.09442 -0.00340
Li2 0.00033 0.00049 -0.00003
Li3 0.00004 0.00003 -0.00009
Li4 -0.00182 -0.00874 0.00030
Li5 0.00015 -0.00064 0.00054
Li6 0.00005 0.00000 0.00022
Li7 -0.00002 0.00258 -0.00222
Li8 -0.00342 0.02604 -0.00007
Li9 0.00029 -0.00079 0.00025
Li10 -0.00032 -0.00070 0.00030
Li11 0.00166 0.00477 -0.00085
Li12 0.00053 0.00123 -0.00295
Li13 -0.00011 0.00021 0.00021
Li14 0.00003 0.00159 -0.00130
Li15 -0.00048 0.00030 0.00048
Li16 0.00017 0.00007 0.00005
Li17 0.00016 0.00294 0.00249
Li18 -0.00163 0.02751 -0.00105
Li19 -0.00013 0.00023 0.00013
Li20 0.00012 0.00018 0.00005
Li21 0.00109 0.00532 0.00004
Li22 -0.00011 -0.00047 -0.00044
Li23 0.00014 -0.00019 0.00010
Li24 -0.00025 0.00208 0.00101
Li25 0.00009 -0.00004 -0.00018
Li26 0.00004 0.00012 0.00042
Li27 0.00035 -0.00400 0.00023
Li28 0.01757 -0.01437 -0.00019
Li29 -0.00011 0.00041 0.00066
Li30 0.00010 0.00042 0.00051
N1 0.01105 0.01649 0.01260
N2 0.00039 0.00033 0.00013
N3 0.00194 -0.00528 -0.00049
N4 -0.00176 -0.00179 0.00091
N5 0.00398 0.01281 -0.00502
N6 0.00061 0.00124 0.00229
O1 0.00003 -0.00012 -0.00066
O2 -0.00020 0.00133 0.00166
O3 0.00193 0.01636 -0.00004
O4 0.00048 -0.00027 -0.00058
O5 -0.00006 0.00032 0.00007
O6 0.00023 -0.00188 -0.00043
O7 -0.00144 -0.00901 0.00046
O8 -0.00017 -0.00006 -0.00010
O9 -0.00011 -0.00028 -0.00023
O10 -0.00018 0.00070 -0.00258
O11 0.00173 0.01629 -0.00019
O12 0.00005 0.00060 -0.00049

Li1 moved by -0.00466 -0.01426 0.00000
H1 0.00050 -0.00079 -0.00193
H2 0.00015 -0.00247 0.00446
H3 0.00088 0.00051 -0.00161
H4 -0.00159 0.00376 -0.00050
H5 -0.00143 -0.00057 -0.00110
H6 0.00329 -0.00093 0.00585
H7 0.00211 0.00051 -0.00125
H8 -0.00079 -0.00077 0.00136
H9 -0.00097 0.00010 -0.00163
H10 0.00102 -0.00121 -0.00064
H11 -0.00060 0.00179 -0.00116
H12 -0.00037 0.00224 -0.00151
Li1 0.03260 0.09464 0.00639
Li2 0.00028 0.00029 -0.00059
Li3 0.00007 0.00001 -0.00050
Li4 0.00178 0.00871 -0.00127
Li5 -0.00011 -0.00006 0.00029
Li6 0.00008 0.00014 -0.00014
Li7 0.00014 -0.00253 0.00257
Li8 0.00363 -0.02650 0.00069
Li9 -0.00023 0.00053 -0.00011
Li10 0.00021 0.00062 -0.00006
Li11 -0.00218 -0.00509 0.00120
Li12 -0.00058 -0.00184 -0.00101
Li13 -0.00013 0.00036 -0.00015
Li14 -0.00004 -0.00179 0.00101
Li15 -0.00042 0.00010 -0.00012
Li16 0.00015 -0.00006 -0.00018
Li17 -0.00036 -0.00302 -0.00270
Li18 0.00126 -0.02647 0.00146
Li19 0.00015 -0.00036 0.00034
Li20 -0.00015 -0.00045 0.00028
Li21 -0.00063 -0.00503 0.00140
Li22 0.00013 0.00012 -0.00063
Li23 0.00014 -0.00032 -0.00010
Li24 0.00028 -0.00204 -0.00149
Li25 0.00025 -0.00047 -0.00022
Li26 0.00001 0.00011 0.00002
Li27 -0.00051 0.00394 -0.00016
Li28 -0.01694 0.01400 0.00053
Li29 0.00015 -0.00027 -0.00021
Li30 -0.00015 -0.00027 -0.00036
N1 -0.01251 -0.01788 -0.01460
N2 0.00010 -0.00136 0.00120
N3 -0.00002 0.00665 -0.00042
N4 -0.00218 0.00025 0.00078
N5 -0.00583 -0.01348 0.00436
N6 0.00125 0.00031 0.00020
O1 0.00004 -0.00051 0.00048
O2 0.00005 -0.00070 -0.00216
O3 -0.00134 -0.01658 0.00003
O4 0.00049 -0.00052 0.00025
O5 -0.00005 -0.00004 0.00029
O6 0.00015 0.00188 0.00017
O7 0.00119 0.00924 -0.00089
O8 -0.00018 0.00013 0.00054
O9 -0.00012 0.00043 0.00038
O10 0.00005 -0.00092 0.00259
O11 -0.00214 -0.01662 0.00028
O12 0.00002 0.00054 -0.00003

Li1 moved by 0.00233 0.00235 0.01463
H1 0.00022 -0.00054 -0.00115
H2 -0.00111 -0.00426 0.00728
H3 0.00099 -0.00038 -0.00094
H4 0.00158 0.00379 0.01697
H5 -0.00155 -0.00046 -0.00112
H6 -0.00308 -0.00205 0.00138
H7 0.00215 0.00070 -0.00117
H8 -0.00029 0.00011 0.00216
H9 -0.00113 0.00061 -0.00094
H10 -0.00003 0.00048 0.00222
H11 -0.00019 0.00123 -0.00054
H12 -0.00189 -0.00190 0.00547
Li1 -0.01513 -0.02026 -0.09151
Li2 0.00036 0.00054 0.00140
Li3 0.00005 0.00002 0.00144
Li4 -0.00052 -0.00098 0.03040
Li5 0.00008 -0.00050 0.00229
Li6 0.00004 0.00011 0.00179
Li7 -0.00031 -0.00246 0.00125
Li8 -0.00158 0.00393 -0.00998
Li9 0.00008 -0.00020 0.00195
Li10 -0.00010 -0.00011 0.00218
Li11 0.00202 0.00125 -0.00731
Li12 -0.00004 -0.00078 -0.00118
Li13 -0.00011 0.00034 0.00179
Li14 0.00038 -0.00133 0.00012
Li15 -0.00058 0.00046 0.00197
Li16 0.00015 -0.00004 0.00169
Li17 0.00005 0.00318 0.00161
Li18 -0.00052 0.00419 -0.01002
Li19 0.00020 -0.00039 0.00177
Li20 -0.00020 -0.00048 0.00166
Li21 -0.00017 0.00083 -0.00561
Li22 0.00002 -0.00023 0.00126
Li23 0.00014 -0.00031 0.00167
Li24 -0.00019 0.00170 0.00034
Li25 0.00024 -0.00037 0.00157
Li26 0.00005 0.00013 0.00194
Li27 0.00024 -0.00042 0.00336
Li28 0.00824 -0.00260 -0.01653
Li29 -0.00023 0.00049 0.00178
Li30 0.00021 0.00049 0.00159
N1 0.01362 0.01155 0.01733
N2 0.00013 -0.00081 -0.00156
N3 0.00104 -0.00069 0.00265
N4 -0.00197 -0.00066 -0.00099
N5 -0.00279 0.00110 0.01298
N6 0.00083 0.00076 -0.00106
O1 0.00002 -0.00052 -0.00366
O2 0.00088 0.00236 -0.00475
O3 0.00290 0.00266 0.02084
O4 0.00049 -0.00048 -0.00377
O5 -0.00004 0.00036 -0.00335
O6 0.00019 -0.00006 -0.00203
O7 -0.00022 -0.00172 0.00606
O8 -0.00010 -0.00010 -0.00323
O9 -0.00012 0.00005 -0.00325
O10 -0.00107 -0.00211 -0.00507
O11 -0.00225 0.00404 0.02223
O12 -0.00006 0.00075 -0.00372

Li1 moved by -0.00233 -0.00235 -0.01463
H1 0.00039 -0.00060 -0.00190
H2 0.00214 0.00455 -0.00487
H3 0.00022 -0.00003 -0.00170
H4 -0.00299 -0.00432 -0.01428
H5 -0.00112 -0.00028 -0.00188
H6 0.00437 0.00249 0.00104
H7 0.00185 0.00088 -0.00163
H8 -0.00093 0.00031 0.00023
H9 -0.00073 -0.00030 -0.00152
H10 0.00109 -0.00153 -0.00066
H11 -0.00054 0.00049 -0.00171
H12 0.00179 0.00297 -0.00368
Li1 0.01625 0.02135 0.09256
Li2 0.00025 0.00023 -0.00202
Li3 0.00006 0.00001 -0.00203
Li4 0.00043 0.00088 -0.03027
Li5 -0.00004 -0.00019 -0.00146
Li6 0.00008 0.00003 -0.00171
Li7 0.00042 0.00248 -0.00098
Li8 0.00163 -0.00351 0.01070
Li9 -0.00001 -0.00006 -0.00180
Li10 -0.00001 0.00002 -0.00192
Li11 -0.00249 -0.00153 0.00773
Li12 0.00000 0.00018 -0.00277
Li13 -0.00012 0.00024 -0.00174
Li14 -0.00039 0.00110 -0.00045
Li15 -0.00031 -0.00007 -0.00161
Li16 0.00017 0.00006 -0.00183
Li17 -0.00024 -0.00321 -0.00187
Li18 0.00024 -0.00404 0.01045
Li19 -0.00019 0.00025 -0.00131
Li20 0.00017 0.00020 -0.00134
Li21 0.00059 -0.00057 0.00709
Li22 -0.00001 -0.00012 -0.00233
Li23 0.00014 -0.00020 -0.00167
Li24 0.00021 -0.00164 -0.00087
Li25 0.00011 -0.00014 -0.00197
Li26 0.00001 0.00010 -0.00151
Li27 -0.00038 0.00034 -0.00328
Li28 -0.00763 0.00224 0.01693
Li29 0.00026 -0.00034 -0.00134
Li30 -0.00025 -0.00033 -0.00144
N1 -0.01513 -0.01300 -0.01918
N2 0.00036 -0.00021 0.00289
N3 0.00088 0.00209 -0.00362
N4 -0.00198 -0.00088 0.00267
N5 0.00053 -0.00224 -0.01304
N6 0.00103 0.00079 0.00355
O1 0.00005 -0.00011 0.00347
O2 -0.00099 -0.00167 0.00425
O3 -0.00198 -0.00318 -0.02045
O4 0.00048 -0.00032 0.00344
O5 -0.00007 -0.00007 0.00370
O6 0.00019 0.00006 0.00181
O7 -0.00003 0.00194 -0.00642
O8 -0.00025 0.00017 0.00366
O9 -0.00012 0.00010 0.00341
O10 0.00090 0.00184 0.00504
O11 0.00154 -0.00412 -0.02182
O12 0.00012 0.00039 0.00320

Li2 moved by 0.01500 0.00000 0.00000
H1 -0.00112 0.00044 -0.00487
H2 0.00065 0.00058 0.00117
H3 -0.00089 -0.00189 -0.00439
H4 -0.00084 -0.00011 0.00174
H5 -0.00122 0.00020 -0.00123
H6 0.00113 -0.00024 0.00127
H7 0.00194 0.00020 -0.00182
H8 -0.00001 0.00011 0.00077
H9 0.00134 0.00367 -0.00305
H10 0.00012 -0.00093 0.00103
H11 -0.00025 0.00083 -0.00135
H12 0.00019 0.00082 0.00135
Li1 0.00000 0.00007 0.00063
Li2 -0.10350 -0.00332 -0.00330
Li3 -0.00141 -0.00049 0.00009
Li4 0.00000 0.00001 -0.00039
Li5 -0.00501 0.00034 -0.00042
Li6 -0.00737 0.00083 0.00057
Li7 0.00005 0.00000 0.00011
Li8 0.00002 -0.00003 0.00024
Li9 -0.00017 0.00005 0.00000
Li10 0.00014 0.00013 0.00008
Li11 -0.00023 -0.00028 0.00015
Li12 -0.00097 0.00010 -0.00189
Li13 0.00444 0.00143 -0.00008
Li14 0.00000 -0.00014 -0.00019
Li15 0.05534 0.00025 0.00018
Li16 0.00183 -0.00058 -0.00022
Li17 -0.00008 -0.00004 -0.00016
Li18 -0.00014 0.00026 0.00011
Li19 0.00013 -0.00019 -0.00002
Li20 -0.00012 -0.00025 -0.00010
Li21 0.00020 0.00024 0.00058
Li22 0.00434 -0.00071 -0.00131
Li23 -0.00116 -0.00095 -0.00045
Li24 0.00000 0.00003 -0.00028
Li25 -0.00611 -0.00092 0.00015
Li26 0.00139 -0.00050 0.00064
Li27 -0.00010 -0.00001 0.00001
Li28 0.00031 -0.00011 0.00024
Li29 0.00012 0.00000 0.00036
Li30 -0.00012 0.00001 0.00023
N1 -0.00039 0.00035 -0.00056
N2 0.01655 0.00336 0.01333
N3 0.00093 0.00109 -0.00016
N4 0.01154 0.00197 -0.00079
N5 -0.00141 -0.00182 0.00008
N6 0.00123 0.00113 0.00133
O1 0.00008 -0.00130 0.00012
O2 -0.00007 0.00034 -0.00008
O3 0.00020 0.00003 -0.00004
O4 0.01388 -0.00273 0.00255
O5 0.00017 -0.00083 0.00009
O6 0.00019 -0.00001 -0.00006
O7 -0.00014 0.00013 -0.00007
O8 0.01440 -0.00271 -0.00209
O9 -0.00022 0.00194 0.00004
O10 -0.00006 -0.00012 -0.00001
O11 -0.00005 -0.00038 0.00000
O12 0.00032 0.00063 0.00003

Li2 moved by -0.01500 0.00000 0.00000
H1 0.00178 -0.00157 0.00179
H2 0.00037 -0.00036 0.00128
H3 0.00209 0.00141 0.00165
H4 -0.00041 -0.00021 0.00138
H5 -0.00145 -0.00093 -0.00178
H6 0.00013 0.00071 0.00126
H7 0.00201 0.00128 -0.00081
H8 -0.00122 0.00032 0.00162
H9 -0.00314 -0.00324 0.00072
H10 0.00094 -0.00012 0.00053
H11 -0.00048 0.00089 -0.00089
H12 -0.00033 0.00023 0.00047
Li1 0.00003 0.00001 0.00053
Li2 0.10379 0.00399 0.00256
Li3 0.00151 0.00052 -0.00068
Li4 -0.00003 -0.00004 -0.00034
Li5 0.00504 -0.00116 0.00126
Li6 0.00751 -0.00069 -0.00027
Li7 0.00004 0.00005 0.00018
Li8 0.00003 0.00024 0.00041
Li9 0.00023 -0.00030 0.00013
Li10 -0.00025 -0.00021 0.00017
Li11 -0.00023 -0.00003 0.00023
Li12 0.00093 -0.00069 -0.00207
Li13 -0.00469 -0.00086 0.00003
Li14 0.00001 -0.00008 -0.00012
Li15 -0.05616 -0.00002 0.00018
Li16 -0.00151 0.00057 0.00005
Li17 -0.00009 -0.00005 -0.00010
Li18 -0.00012 0.00007 0.00035
Li19 -0.00012 0.00006 0.00048
Li20 0.00009 -0.00003 0.00042
Li21 0.00021 0.00004 0.00088
Li22 -0.00433 0.00045 0.00024
Li23 0.00145 0.00045 0.00045
Li24 0.00001 0.00002 -0.00022
Li25 0.00644 0.00058 -0.00055
Li26 -0.00134 0.00074 -0.00023
Li27 -0.00007 -0.00006 0.00006
Li28 0.00029 -0.00023 0.00015
Li29 -0.00008 0.00014 0.00008
Li30 0.00007 0.00014 -0.00008
N1 0.00003 -0.00068 -0.00033
N2 -0.01535 -0.00386 -0.01134
N3 0.00098 0.00029 -0.00079
N4 -0.01598 -0.00385 0.00280
N5 -0.00113 0.00042 0.00010
N6 0.00063 0.00040 0.00116
O1 -0.00001 0.00067 -0.00029
O2 -0.00008 0.00031 -0.00041
O3 0.00019 -0.00001 -0.00012
O4 -0.01362 0.00250 -0.00344
O5 -0.00027 0.00112 0.00028
O6 0.00019 0.00002 -0.00019
O7 -0.00011 0.00010 -0.00030
O8 -0.01404 0.00221 0.00194
O9 -0.00002 -0.00179 0.00012
O10 -0.00006 -0.00011 0.00003
O11 -0.00006 -0.00030 -0.00011
O12 -0.00026 0.00051 -0.00055

Li2 moved by 0.00466 0.01426 0.00000
H1 -0.00014 -0.00157 0.00064
H2 0.00074 0.00069 0.00119
H3 0.00150 0.00206 0.00080
H4 -0.00072 0.00009 0.00194
H5 -0.00137 0.00097 -0.00129
H6 0.00125 -0.00075 0.00147
H7 -0.00146 0.00303 -0.00082
H8 -0.00004 0.00023 0.00036
H9 -0.00242 0.00030 -0.00576
H10 0.00004 -0.00143 0.00085
H11 -0.00014 0.00095 0.00024
H12 0.00016 0.00095 0.00139
Li1 0.00004 0.00014 0.00073
Li2 -0.03549 -0.09155 -0.00880
Li3 0.00022 0.00257 -0.00290
Li4 -0.00003 -0.00007 -0.00037
Li5 -0.00044 0.02075 -0.00013
Li6 -0.00160 -0.00809 0.00022
Li7 0.00003 0.00004 0.00016
Li8 0.00011 -0.00021 0.00022
Li9 -0.00011 -0.00069 0.00008
Li10 0.00008 -0.00060 0.00012
Li11 -0.00032 -0.00046 0.00018
Li12 -0.00069 0.00176 -0.00376
Li13 0.00016 -0.00325 -0.00012
Li14 0.00001 -0.00010 -0.00014
Li15 0.01661 -0.01356 0.00027
Li16 0.00026 0.00231 0.00153
Li17 -0.00008 0.00001 -0.00021
Li18 -0.00020 0.00039 0.00005
Li19 0.00007 0.00027 0.00047
Li20 -0.00010 0.00018 0.00039
Li21 0.00024 0.00036 0.00053
Li22 0.00083 0.00465 -0.00063
Li23 0.00015 0.00243 0.00232
Li24 0.00000 0.00008 -0.00033
Li25 -0.00232 0.02573 -0.00064
Li26 -0.00015 0.00176 -0.00103
Li27 -0.00007 -0.00009 0.00004
Li28 0.00027 -0.00005 0.00032
Li29 0.00008 0.00032 -0.00007
Li30 -0.00008 0.00032 -0.00021
N1 -0.00058 0.00070 -0.00095
N2 0.01331 0.01784 0.01516
N3 0.00098 0.00129 0.00048
N4 0.00871 0.00966 -0.00512
N5 -0.00149 -0.00207 0.00012
N6 0.00172 -0.00495 0.00020
O1 0.00002 0.00065 0.00157
O2 -0.00007 0.00046 -0.00042
O3 0.00019 0.00012 -0.00015
O4 0.00225 0.01647 -0.00037
O5 -0.00013 0.00101 -0.00155
O6 0.00019 -0.00027 -0.00005
O7 -0.00014 0.00013 -0.00002
O8 0.00164 0.01775 0.00125
O9 -0.00008 -0.00158 0.00027
O10 -0.00007 0.00003 0.00024
O11 -0.00005 -0.00045 0.00000
O12 -0.00131 -0.00768 -0.00002

Li2 moved by -0.00466 -0.01426 0.00000
H1 0.00082 0.00047 -0.00383
H2 0.00029 -0.00046 0.00126
H3 -0.00031 -0.00250 -0.00339
H4 -0.00052 -0.00041 0.00118
H5 -0.00132 -0.00168 -0.00172
H6 0.00001 0.00121 0.00106
H7 0.00546 -0.00152 -0.00184
H8 -0.00118 0.00019 0.00203
H9 0.00059 0.00015 0.00329
H10 0.00101 0.00038 0.00070
H11 -0.00059 0.00077 -0.00248
H12 -0.00030 0.00010 0.00042
Li1 -0.00001 -0.00006 0.00043
Li2 0.03586 0.09230 0.00642
Li3 -0.00014 -0.00253 0.00225
Li4 -0.00001 0.00005 -0.00037
Li5 0.00042 -0.02090 0.00096
Li6 0.00172 0.00823 0.00009
Li7 0.00005 0.00002 0.00013
Li8 -0.00006 0.00042 0.00043
Li9 0.00017 0.00043 0.00006
Li10 -0.00020 0.00051 0.00013
Li11 -0.00014 0.00015 0.00019
Li12 0.00065 -0.00235 -0.00017
Li13 -0.00040 0.00382 0.00018
Li14 -0.00001 -0.00011 -0.00017
Li15 -0.01762 0.01400 0.00016
Li16 0.00003 -0.00229 -0.00171
Li17 -0.00009 -0.00010 -0.00006
Li18 -0.00006 -0.00005 0.00041
Li19 -0.00006 -0.00040 -0.00001
Li20 0.00007 -0.00045 -0.00007
Li21 0.00017 -0.00008 0.00093
Li22 -0.00076 -0.00499 -0.00043
Li23 0.00016 -0.00293 -0.00238
Li24 0.00001 -0.00003 -0.00018
Li25 0.00281 -0.02691 0.00029
Li26 0.00022 -0.00154 0.00144
Li27 -0.00009 0.00003 0.00004
Li28 0.00032 -0.00029 0.00007
Li29 -0.00004 -0.00018 0.00052
Li30 0.00004 -0.00017 0.00037
N1 0.00021 -0.00104 0.00006
N2 -0.01179 -0.01815 -0.01274
N3 0.00094 0.00010 -0.00143
N4 -0.01349 -0.01192 0.00760
N5 -0.00105 0.00067 0.00007
N6 0.00015 0.00647 0.00224
O1 0.00006 -0.00126 -0.00175
O2 -0.00007 0.00019 -0.00007
O3 0.00020 -0.00010 -0.00001
O4 -0.00153 -0.01698 -0.00016
O5 0.00002 -0.00075 0.00192
O6 0.00019 0.00027 -0.00020
O7 -0.00012 0.00010 -0.00035
O8 -0.00175 -0.01793 -0.00104
O9 -0.00016 0.00173 -0.00010
O10 -0.00006 -0.00026 -0.00021
O11 -0.00006 -0.00023 -0.00011
O12 0.00136 0.00883 -0.00043

Li2 moved by 0.00233 0.00235 0.01463
H1 -0.00386 -0.00177 0.00849
H2 0.00019 -0.00001 0.00134
H3 0.00216 0.00580 0.00414
H4 -0.00062 0.00049 0.00185
H5 -0.00150 -0.00091 -0.00187
H6 0.00036 0.00003 0.00167
H7 0.00487 0.00124 -0.00213
H8 -0.00046 0.00005 0.00175
H9 -0.00147 0.00364 -0.00006
H10 0.00045 -0.00032 0.00172
H11 -0.00012 0.00140 0.00066
H12 0.00007 0.00071 0.00136
Li1 0.00018 0.00030 0.00226
Li2 -0.01979 -0.02254 -0.09450
Li3 -0.00042 -0.00225 0.00100
Li4 -0.00002 -0.00001 0.00137
Li5 -0.00152 0.00301 -0.00904
Li6 -0.00071 -0.00111 0.02913
Li7 0.00005 0.00008 0.00186
Li8 -0.00006 0.00016 0.00209
Li9 -0.00003 -0.00023 0.00203
Li10 0.00000 -0.00014 0.00193
Li11 -0.00033 -0.00028 0.00196
Li12 0.00008 -0.00191 -0.00021
Li13 0.00033 -0.00021 0.00344
Li14 0.00000 -0.00006 0.00156
Li15 0.00923 -0.00186 -0.01678
Li16 0.00013 0.00186 0.00033
Li17 -0.00009 -0.00010 0.00154
Li18 -0.00005 0.00001 0.00196
Li19 0.00016 0.00033 0.00172
Li20 -0.00019 0.00024 0.00169
Li21 0.00014 0.00000 0.00231
Li22 0.00134 0.00038 -0.00736
Li23 0.00026 0.00271 0.00191
Li24 0.00001 -0.00003 0.00141
Li25 -0.00041 0.00348 -0.01107
Li26 0.00046 -0.00096 0.00081
Li27 -0.00008 -0.00002 0.00177
Li28 0.00031 -0.00008 0.00181
Li29 -0.00008 -0.00019 0.00163
Li30 0.00009 -0.00020 0.00153
N1 0.00001 -0.00063 -0.00282
N2 0.01420 0.00644 0.02348
N3 0.00086 0.00087 -0.00310
N4 -0.00616 -0.00246 0.01448
N5 -0.00111 -0.00065 -0.00194
N6 0.00055 0.00039 0.00412
O1 0.00070 0.00129 -0.00411
O2 -0.00008 0.00017 -0.00373
O3 0.00020 -0.00008 -0.00354
O4 0.00430 0.00215 0.02117
O5 -0.00064 -0.00137 -0.00473
O6 0.00019 -0.00005 -0.00337
O7 -0.00015 0.00019 -0.00357
O8 -0.00147 0.00404 0.02237
O9 -0.00018 -0.00007 -0.00213
O10 -0.00005 0.00009 -0.00339
O11 -0.00004 -0.00034 -0.00340
O12 -0.00022 -0.00069 0.00512

Li2 moved by -0.00233 -0.00235 -0.01463
H1 0.00436 0.00066 -0.01141
H2 0.00084 0.00023 0.00111
H3 -0.00095 -0.00610 -0.00668
H4 -0.00063 -0.00080 0.00127
H5 -0.00118 0.00017 -0.00114
H6 0.00089 0.00043 0.00086
H7 -0.00086 0.00035 -0.00060
H8 -0.00076 0.00037 0.00065
H9 -0.00033 -0.00316 -0.00231
H10 0.00060 -0.00073 -0.00015
H11 -0.00061 0.00032 -0.00290
H12 -0.00021 0.00034 0.00045
Li1 -0.00015 -0.00022 -0.00110
Li2 0.01924 0.02236 0.09452
Li3 0.00052 0.00231 -0.00158
Li4 -0.00002 -0.00002 -0.00211
Li5 0.00156 -0.00383 0.00983
Li6 0.00091 0.00133 -0.02992
Li7 0.00004 -0.00002 -0.00157
Li8 0.00011 0.00006 -0.00144
Li9 0.00009 -0.00002 -0.00190
Li10 -0.00012 0.00006 -0.00168
Li11 -0.00013 -0.00003 -0.00158
Li12 -0.00013 0.00129 -0.00374
Li13 -0.00060 0.00079 -0.00340
Li14 0.00001 -0.00016 -0.00187
Li15 -0.01016 0.00231 0.01716
Li16 0.00017 -0.00187 -0.00046
Li17 -0.00008 0.00001 -0.00181
Li18 -0.00021 0.00032 -0.00150
Li19 -0.00015 -0.00047 -0.00125
Li20 0.00016 -0.00053 -0.00137
Li21 0.00027 0.00028 -0.00085
Li22 -0.00133 -0.00076 0.00627
Li23 0.00004 -0.00326 -0.00193
Li24 0.00000 0.00008 -0.00192
Li25 0.00077 -0.00381 0.01071
Li26 -0.00040 0.00120 -0.00037
Li27 -0.00008 -0.00004 -0.00169
Li28 0.00028 -0.00025 -0.00142
Li29 0.00013 0.00034 -0.00119
Li30 -0.00014 0.00035 -0.00138
N1 -0.00038 0.00029 0.00194
N2 -0.01243 -0.00649 -0.02115
N3 0.00105 0.00051 0.00214
N4 0.00196 0.00058 -0.01264
N5 -0.00143 -0.00075 0.00213
N6 0.00131 0.00116 -0.00162
O1 -0.00065 -0.00195 0.00395
O2 -0.00007 0.00048 0.00325
O3 0.00019 0.00010 0.00339
O4 -0.00387 -0.00238 -0.02212
O5 0.00056 0.00169 0.00514
O6 0.00019 0.00006 0.00312
O7 -0.00010 0.00004 0.00320
O8 0.00180 -0.00463 -0.02269
O9 -0.00006 0.00022 0.00226
O10 -0.00008 -0.00033 0.00341
O11 -0.00008 -0.00034 0.00328
O12 0.00029 0.00186 -0.00566

Li3 moved by 0.01500 0.00000 0.00000
H1 0.00034 -0.00063 -0.00186
H2 0.00051 0.00013 0.00124
H3 0.00037 -0.00037 -0.00144
H4 -0.00062 -0.00017 0.00155
H5 -0.00149 -0.00022 -0.00122
H6 0.00063 0.00024 0.00126
H7 0.00194 0.00090 -0.00126
H8 -0.00060 0.00020 0.00119
H9 -0.00068 0.00035 -0.00148
H10 0.00052 -0.00053 0.00079
H11 -0.00024 0.00086 -0.00133
H12 -0.00007 0.00051 0.00092
Li1 0.00002 0.00003 0.00058
Li2 -0.00116 0.00105 -0.00067
Li3 -0.08520 0.00215 -0.00316
Li4 0.00009 -0.00011 -0.00056
Li5 -0.00770 -0.00101 -0.00022
Li6 -0.00654 0.00135 0.00070
Li7 -0.00007 -0.00007 0.00037
Li8 0.00002 0.00010 0.00032
Li9 -0.00139 -0.00065 -0.00017
Li10 0.00125 -0.00066 -0.00022
Li11 -0.00022 -0.00017 0.00019
Li12 0.00003 -0.00023 -0.00183
Li13 0.00407 -0.00034 0.00111
Li14 0.00011 -0.00020 0.00004
Li15 0.00075 0.00083 -0.00006
Li16 -0.00597 -0.00146 -0.00102
Li17 0.00012 0.00013 -0.00013
Li18 -0.00012 0.00019 0.00023
Li19 -0.00161 -0.00063 0.00045
Li20 0.00131 -0.00064 0.00038
Li21 0.00019 0.00016 0.00072
Li22 0.00451 -0.00138 -0.00042
Li23 0.00430 0.00010 -0.00114
Li24 -0.00018 0.00019 -0.00025
Li25 0.00134 0.00039 0.00020
Li26 0.05612 0.00004 0.00029
Li27 -0.00019 -0.00013 -0.00017
Li28 0.00029 -0.00018 0.00019
Li29 0.00493 0.00120 -0.00021
Li30 -0.00756 0.00076 0.00108
N1 -0.00018 -0.00015 -0.00044
N2 0.00011 0.00025 0.00067
N3 0.00096 0.00071 -0.00047
N4 -0.00209 -0.00201 0.00116
N5 -0.00126 -0.00072 0.00008
N6 0.00069 0.00132 0.00142
O1 0.01191 -0.00148 -0.00133
O2 -0.00013 0.00222 -0.00023
O3 0.00019 0.00000 -0.00007
O4 0.00692 -0.00319 0.00271
O5 0.00008 -0.00022 0.00010
O6 0.00022 -0.00097 0.00006
O7 -0.00013 0.00011 -0.00027
O8 -0.00027 0.00049 0.00017
O9 0.00870 0.00081 -0.00029
O10 -0.00004 -0.00108 -0.00014
O11 -0.00006 -0.00033 0.00004
O12 0.01221 0.00215 0.00182

Li3 moved by -0.01500 0.00000 0.00000
H1 0.00027 -0.00052 -0.00119
H2 0.00052 0.00010 0.00122
H3 0.00085 -0.00004 -0.00120
H4 -0.00062 -0.00015 0.00157
H5 -0.00119 -0.00051 -0.00178
H6 0.00063 0.00023 0.00127
H7 0.00205 0.00069 -0.00154
H8 -0.00063 0.00022 0.00121
H9 -0.00119 -0.00004 -0.00098
H10 0.00054 -0.00052 0.00077
H11 -0.00048 0.00085 -0.00091
H12 -0.00007 0.00054 0.00090
Li1 0.00001 0.00005 0.00059
Li2 0.00176 -0.00027 0.00004
Li3 0.08512 -0.00231 0.00258
Li4 -0.00012 0.00008 -0.00016
Li5 0.00775 0.00030 0.00081
Li6 0.00669 -0.00101 -0.00063
Li7 0.00016 0.00013 -0.00007
Li8 0.00003 0.00012 0.00033
Li9 0.00146 0.00041 0.00032
Li10 -0.00136 0.00056 0.00045
Li11 -0.00024 -0.00014 0.00019
Li12 -0.00007 -0.00036 -0.00213
Li13 -0.00431 0.00083 -0.00106
Li14 -0.00011 -0.00002 -0.00035
Li15 -0.00164 -0.00044 0.00042
Li16 0.00631 0.00130 0.00085
Li17 -0.00029 -0.00022 -0.00013
Li18 -0.00015 0.00014 0.00024
Li19 0.00162 0.00048 0.00003
Li20 -0.00134 0.00038 -0.00007
Li21 0.00022 0.00012 0.00074
Li22 -0.00450 0.00104 -0.00057
Li23 -0.00402 -0.00053 0.00114
Li24 0.00020 -0.00014 -0.00025
Li25 -0.00099 -0.00089 -0.00059
Li26 -0.05603 0.00018 0.00017
Li27 0.00003 0.00006 0.00025
Li28 0.00031 -0.00016 0.00020
Li29 -0.00489 -0.00106 0.00056
Li30 0.00753 -0.00062 -0.00069
N1 -0.00019 -0.00018 -0.00045
N2 0.00038 -0.00127 0.00066
N3 0.00096 0.00067 -0.00049
N4 -0.00186 0.00047 0.00054
N5 -0.00128 -0.00068 0.00009
N6 0.00117 0.00022 0.00107
O1 -0.01121 0.00036 0.00067
O2 -0.00002 -0.00158 -0.00027
O3 0.00019 0.00002 -0.00009
O4 -0.00659 0.00203 -0.00268
O5 -0.00019 0.00050 0.00026
O6 0.00016 0.00097 -0.00032
O7 -0.00013 0.00011 -0.00010
O8 -0.00008 -0.00042 0.00027
O9 -0.00967 -0.00018 -0.00002
O10 -0.00009 0.00085 0.00016
O11 -0.00006 -0.00034 -0.00016
O12 -0.01132 -0.00044 -0.00174

Li3 moved by 0.00466 0.01426 0.00000
H1 0.00037 -0.00061 -0.00202
H2 0.00055 0.00013 0.00129
H3 0.00032 -0.00057 -0.00109
H4 -0.00057 -0.00025 0.00153
H5 -0.00156 -0.00008 -0.00111
H6 0.00063 0.00026 0.00122
H7 0.00191 0.00103 -0.00125
H8 -0.00059 0.00024 0.00118
H9 -0.00066 0.00047 -0.00123
H10 0.00054 -0.00050 0.00075
H11 -0.00027 0.00067 -0.00178
H12 -0.00011 0.00044 0.00090
Li1 0.00000 0.00005 0.00058
Li2 -0.00063 0.00330 -0.00298
Li3 -0.02442 -0.08021 -0.01240
Li4 0.00004 0.00028 -0.00011
Li5 -0.00294 -0.00918 0.00274
Li6 -0.00075 0.02751 0.00001
Li7 -0.00004 0.00036 -0.00018
Li8 0.00003 0.00015 0.00023
Li9 0.00018 0.00269 0.00271
Li10 -0.00024 0.00172 0.00131
Li11 -0.00023 -0.00010 0.00009
Li12 -0.00002 -0.00008 -0.00176
Li13 0.00060 0.00516 0.00052
Li14 0.00008 0.00021 -0.00047
Li15 0.00041 0.00226 -0.00101
Li16 -0.00242 0.02563 0.00419
Li17 0.00006 -0.00066 -0.00017
Li18 -0.00014 0.00011 0.00020
Li19 -0.00019 0.00342 -0.00300
Li20 -0.00006 0.00181 -0.00116
Li21 0.00022 0.00009 0.00070
Li22 0.00250 -0.00442 -0.00049
Li23 0.00173 0.00520 -0.00009
Li24 -0.00015 -0.00057 -0.00029
Li25 0.00112 0.00195 0.00127
Li26 0.01719 -0.01456 0.00035
Li27 -0.00015 0.00026 0.00030
Li28 0.00031 -0.00016 0.00021
Li29 0.00052 -0.00382 -0.00003
Li30 -0.00170 -0.00842 0.00033
N1 -0.00022 -0.00012 -0.00035
N2 0.00011 0.00074 0.00135
N3 0.00093 0.00063 -0.00040
N4 -0.00208 -0.00263 0.00132
N5 -0.00126 -0.00066 0.00005
N6 0.00077 0.00183 0.00060
O1 0.00312 0.01457 -0.00110
O2 -0.00005 -0.00150 -0.00022
O3 0.00020 -0.00029 0.00000
O4 -0.00055 0.00997 0.00552
O5 -0.00116 -0.00853 0.00008
O6 0.00016 0.00094 0.00191
O7 -0.00013 0.00025 0.00010
O8 0.00105 -0.00858 0.00043
O9 0.00324 0.01404 0.00248
O10 -0.00009 0.00082 -0.00170
O11 -0.00006 -0.00017 -0.00020
O12 0.00451 0.01747 0.00007

Li3 moved by -0.00466 -0.01426 0.00000
H1 0.00024 -0.00053 -0.00104
H2 0.00047 0.00010 0.00117
H3 0.00090 0.00016 -0.00154
H4 -0.00067 -0.00007 0.00158
H5 -0.00112 -0.00066 -0.00190
H6 0.00063 0.00020 0.00130
H7 0.00208 0.00056 -0.00155
H8 -0.00064 0.00018 0.00122
H9 -0.00121 -0.00016 -0.00122
H10 0.00051 -0.00055 0.00081
H11 -0.00045 0.00105 -0.00046
H12 -0.00003 0.00061 0.00091
Li1 0.00003 0.00003 0.00058
Li2 0.00123 -0.00252 0.00240
Li3 0.02425 0.08025 0.01043
Li4 -0.00008 -0.00030 -0.00062
Li5 0.00298 0.00845 -0.00215
Li6 0.00095 -0.02809 0.00011
Li7 0.00012 -0.00031 0.00048
Li8 0.00002 0.00006 0.00042
Li9 -0.00009 -0.00295 -0.00262
Li10 0.00011 -0.00179 -0.00108
Li11 -0.00023 -0.00021 0.00029
Li12 -0.00001 -0.00052 -0.00220
Li13 -0.00088 -0.00459 -0.00045
Li14 -0.00008 -0.00043 0.00016
Li15 -0.00130 -0.00185 0.00138
Li16 0.00260 -0.02501 -0.00416
Li17 -0.00023 0.00057 -0.00009
Li18 -0.00012 0.00022 0.00027
Li19 0.00016 -0.00354 0.00339
Li20 0.00005 -0.00210 0.00145
Li21 0.00019 0.00019 0.00076
Li22 -0.00249 0.00407 -0.00061
Li23 -0.00138 -0.00569 0.00010
Li24 0.00016 0.00061 -0.00021
Li25 -0.00077 -0.00247 -0.00166
Li26 -0.01715 0.01479 0.00012
Li27 -0.00002 -0.00032 -0.00022
Li28 0.00029 -0.00018 0.00018
Li29 -0.00048 0.00396 0.00048
Li30 0.00166 0.00857 0.00006
N1 -0.00015 -0.00021 -0.00053
N2 0.00037 -0.00177 -0.00002
N3 0.00098 0.00076 -0.00056
N4 -0.00186 0.00109 0.00038
N5 -0.00128 -0.00074 0.00013
N6 0.00109 -0.00028 0.00190
O1 -0.00283 -0.01550 0.00071
O2 -0.00010 0.00215 -0.00027
O3 0.00019 0.00031 -0.00016
O4 0.00084 -0.01158 -0.00524
O5 0.00105 0.00881 0.00035
O6 0.00021 -0.00091 -0.00216
O7 -0.00012 -0.00002 -0.00048
O8 -0.00140 0.00866 -0.00004
O9 -0.00365 -0.01363 -0.00247
O10 -0.00004 -0.00107 0.00172
O11 -0.00006 -0.00051 0.00008
O12 -0.00347 -0.01536 0.00033

Li3 moved by 0.00233 0.00235 0.01463
H1 0.00038 -0.00101 -0.00124
H2 0.00049 0.00009 0.00167
H3 0.00085 -0.00044 -0.00120
H4 -0.00041 -0.00004 0.00177
H5 -0.00162 0.00005 -0.00082
H6 0.00048 0.00002 0.00146
H7 0.00212 0.00096 -0.00107
H8 -0.00048 0.00030 0.00154
H9 -0.00107 0.00035 -0.00166
H10 0.00049 -0.00041 0.00112
H11 -0.00034 0.00107 -0.00102
H12 -0.00008 0.00033 0.00129
Li1 0.00012 0.00021 0.00227
Li2 0.00037 -0.00184 0.00088
Li3 -0.01610 -0.02424 -0.10057
Li4 0.00013 0.00035 0.00111
Li5 -0.00099 0.00046 0.03150
Li6 -0.00007 0.00441 -0.01034
Li7 0.00018 -0.00029 0.00159
Li8 -0.00003 0.00010 0.00196
Li9 0.00035 0.00313 0.00194
Li10 -0.00035 0.00157 0.00080
Li11 -0.00035 -0.00034 0.00185
Li12 -0.00009 -0.00004 -0.00041
Li13 -0.00062 0.00085 -0.00635
Li14 -0.00012 -0.00040 0.00126
Li15 -0.00056 -0.00066 0.00050
Li16 -0.00158 0.00871 -0.00882
Li17 -0.00006 -0.00011 0.00167
Li18 -0.00014 0.00018 0.00204
Li19 -0.00044 -0.00283 0.00123
Li20 0.00038 -0.00124 0.00040
Li21 0.00021 0.00016 0.00240
Li22 0.00096 -0.00086 0.00292
Li23 0.00178 0.00067 -0.00647
Li24 -0.00002 -0.00005 0.00169
Li25 0.00083 0.00150 0.00081
Li26 0.00850 -0.00219 -0.01678
Li27 -0.00024 0.00034 0.00154
Li28 0.00036 -0.00018 0.00187
Li29 0.00017 -0.00045 0.00352
Li30 -0.00012 -0.00114 0.02940
N1 -0.00023 -0.00006 -0.00266
N2 -0.00064 0.00104 -0.00156
N3 0.00084 0.00044 -0.00277
N4 -0.00220 -0.00077 -0.00074
N5 -0.00116 -0.00053 -0.00230
N6 0.00160 -0.00043 -0.00211
O1 0.00164 0.00079 0.01869
O2 -0.00008 0.00018 -0.00237
O3 0.00019 -0.00002 -0.00330
O4 0.00421 0.00622 0.01641
O5 -0.00020 -0.00140 0.00605
O6 0.00091 0.00177 -0.00430
O7 -0.00013 0.00033 -0.00355
O8 -0.00029 -0.00086 0.00620
O9 0.00017 0.00553 0.01839
O10 -0.00073 -0.00168 -0.00461
O11 -0.00005 -0.00052 -0.00349
O12 0.00283 0.00290 0.02071

Li3 moved by -0.00233 -0.00235 -0.01463
H1 0.00023 -0.00013 -0.00181
H2 0.00053 0.00013 0.00078
H3 0.00036 0.00003 -0.00143
H4 -0.00084 -0.00028 0.00135
H5 -0.00105 -0.00078 -0.00218
H6 0.00078 0.00044 0.00107
H7 0.00187 0.00063 -0.00173
H8 -0.00075 0.00012 0.00086
H9 -0.00079 -0.00003 -0.00081
H10 0.00057 -0.00064 0.00044
H11 -0.00038 0.00064 -0.00122
H12 -0.00006 0.00072 0.00053
Li1 -0.00010 -0.00013 -0.00111
Li2 0.00023 0.00259 -0.00151
Li3 0.01522 0.02342 0.09986
Li4 -0.00017 -0.00038 -0.00184
Li5 0.00097 -0.00113 -0.02980
Li6 0.00022 -0.00408 0.01047
Li7 -0.00009 0.00035 -0.00129
Li8 0.00008 0.00011 -0.00131
Li9 -0.00027 -0.00344 -0.00181
Li10 0.00023 -0.00167 -0.00054
Li11 -0.00011 0.00003 -0.00147
Li12 0.00005 -0.00055 -0.00355
Li13 0.00037 -0.00025 0.00641
Li14 0.00013 0.00019 -0.00156
Li15 -0.00033 0.00104 -0.00016
Li16 0.00190 -0.00879 0.00856
Li17 -0.00011 0.00003 -0.00193
Li18 -0.00012 0.00015 -0.00158
Li19 0.00044 0.00273 -0.00075
Li20 -0.00041 0.00097 -0.00006
Li21 0.00021 0.00013 -0.00094
Li22 -0.00092 0.00051 -0.00399
Li23 -0.00150 -0.00120 0.00646
Li24 0.00003 0.00009 -0.00220
Li25 -0.00048 -0.00200 -0.00123
Li26 -0.00845 0.00244 0.01720
Li27 0.00009 -0.00042 -0.00146
Li28 0.00024 -0.00016 -0.00148
Li29 -0.00016 0.00060 -0.00308
Li30 0.00012 0.00137 -0.03009
N1 -0.00014 -0.00027 0.00178
N2 0.00110 -0.00204 0.00289
N3 0.00108 0.00094 0.00182
N4 -0.00174 -0.00078 0.00246
N5 -0.00138 -0.00087 0.00247
N6 0.00029 0.00196 0.00459
O1 -0.00104 -0.00198 -0.01953
O2 -0.00007 0.00047 0.00184
O3 0.00019 0.00005 0.00314
O4 -0.00340 -0.00716 -0.01643
O5 0.00010 0.00170 -0.00571
O6 -0.00056 -0.00180 0.00406
O7 -0.00013 -0.00011 0.00318
O8 -0.00005 0.00092 -0.00574
O9 -0.00086 -0.00497 -0.01878
O10 0.00063 0.00148 0.00467
O11 -0.00006 -0.00015 0.00337
O12 -0.00174 -0.00080 -0.02016

Li4 moved by 0.01500 0.00000 0.00000
H1 0.00030 -0.00058 -0.00152
H2 0.00028 -0.00010 0.00154
H3 0.00061 -0.00020 -0.00133
H4 -0.00091 0.00005 0.00152
H5 -0.00134 -0.00037 -0.00150
H6 0.00096 0.00000 0.00102
H7 0.00199 0.00080 -0.00141
H8 -0.00058 0.00026 0.00129
H9 -0.00093 0.00015 -0.00124
H10 0.00057 -0.00049 0.00043
H11 -0.00036 0.00089 -0.00111
H12 0.00016 0.00068 0.00077
Li1 -0.00777 0.00070 0.00136
Li2 0.00032 0.00038 -0.00031
Li3 0.00016 0.00005 -0.00017
Li4 -0.08752 -0.01160 0.00059
Li5 0.00002 -0.00034 0.00042
Li6 0.00026 0.00000 0.00005
Li7 -0.00647 -0.00019 0.00084
Li8 -0.00131 -0.00064 -0.00001
Li9 0.00473 -0.00122 0.00014
Li10 -0.00773 -0.00070 0.00006
Li11 0.00120 -0.00058 -0.00005
Li12 0.00002 -0.00034 -0.00188
Li13 -0.00033 0.00020 0.00001
Li14 0.00421 -0.00018 0.00090
Li15 -0.00046 0.00019 0.00018
Li16 0.00009 0.00002 -0.00012
Li17 -0.00657 -0.00046 -0.00083
Li18 -0.00154 -0.00043 0.00055
Li19 -0.00133 0.00056 -0.00034
Li20 0.00126 0.00042 -0.00022
Li21 0.00143 -0.00041 0.00100
Li22 0.00001 -0.00016 -0.00054
Li23 0.00024 -0.00021 -0.00014
Li24 0.00418 0.00000 -0.00134
Li25 0.00018 -0.00025 -0.00020
Li26 -0.00008 0.00015 0.00036
Li27 0.05634 0.00028 0.00000
Li28 0.00487 0.00106 -0.00015
Li29 -0.00141 0.00063 0.00068
Li30 0.00129 0.00065 0.00048
N1 -0.00037 -0.00093 -0.00040
N2 0.00025 -0.00050 0.00068
N3 0.00059 0.00211 -0.00032
N4 -0.00198 -0.00077 0.00085
N5 -0.00101 -0.00135 0.00011
N6 0.00093 0.00076 0.00122
O1 0.00008 0.00067 0.00030
O2 0.01253 0.00276 -0.00272
O3 0.00929 0.00145 0.00101
O4 0.00048 -0.00042 -0.00023
O5 -0.00001 0.00110 -0.00022
O6 0.00028 0.00043 -0.00019
O7 -0.00009 -0.00014 -0.00007
O8 -0.00018 0.00001 0.00029
O9 -0.00016 -0.00162 0.00004
O10 0.01410 0.00373 0.00363
O11 0.00618 0.00344 -0.00355
O12 0.00003 0.00063 -0.00027

Li4 moved by -0.01500 0.00000 0.00000
H1 0.00031 -0.00057 -0.00153
H2 0.00074 0.00032 0.00092
H3 0.00061 -0.00021 -0.00131
H4 -0.00034 -0.00037 0.00160
H5 -0.00134 -0.00036 -0.00151
H6 0.00030 0.00046 0.00151
H7 0.00200 0.00079 -0.00139
H8 -0.00065 0.00016 0.00111
H9 -0.00093 0.00016 -0.00122
H10 0.00049 -0.00056 0.00113
H11 -0.00036 0.00083 -0.00113
H12 -0.00030 0.00037 0.00105
Li1 0.00781 -0.00061 0.00005
Li2 0.00029 0.00040 -0.00031
Li3 -0.00005 -0.00001 -0.00043
Li4 0.08740 0.01163 -0.00174
Li5 0.00002 -0.00036 0.00041
Li6 -0.00014 0.00014 0.00002
Li7 0.00655 0.00044 -0.00054
Li8 0.00137 0.00086 0.00067
Li9 -0.00467 0.00096 0.00009
Li10 0.00762 0.00061 -0.00005
Li11 -0.00166 0.00026 0.00042
Li12 -0.00005 -0.00025 -0.00208
Li13 0.00009 0.00037 0.00005
Li14 -0.00421 -0.00012 -0.00120
Li15 -0.00043 0.00021 0.00018
Li16 0.00022 -0.00001 -0.00002
Li17 0.00640 0.00017 0.00057
Li18 0.00127 0.00075 -0.00007
Li19 0.00134 -0.00069 0.00080
Li20 -0.00129 -0.00071 0.00055
Li21 -0.00101 0.00070 0.00045
Li22 0.00001 -0.00018 -0.00054
Li23 0.00004 -0.00030 0.00013
Li24 -0.00417 0.00013 0.00084
Li25 0.00017 -0.00026 -0.00021
Li26 0.00014 0.00008 0.00007
Li27 -0.05649 -0.00034 0.00007
Li28 -0.00427 -0.00139 0.00045
Li29 0.00146 -0.00049 -0.00024
Li30 -0.00134 -0.00049 -0.00032
N1 0.00000 0.00060 -0.00049
N2 0.00024 -0.00052 0.00066
N3 0.00133 -0.00072 -0.00064
N4 -0.00197 -0.00076 0.00085
N5 -0.00153 -0.00005 0.00007
N6 0.00092 0.00078 0.00128
O1 -0.00001 -0.00130 -0.00049
O2 -0.01344 -0.00273 0.00280
O3 -0.00826 -0.00183 -0.00159
O4 0.00048 -0.00037 -0.00010
O5 -0.00010 -0.00081 0.00057
O6 0.00010 -0.00043 -0.00006
O7 -0.00016 0.00037 -0.00030
O8 -0.00016 0.00006 0.00015
O9 -0.00008 0.00177 0.00012
O10 -0.01345 -0.00329 -0.00302
O11 -0.00687 -0.00382 0.00310
O12 0.00003 0.00051 -0.00025

Li4 moved by 0.00466 0.01426 0.00000
H1 0.00029 -0.00056 -0.00149
H2 0.00054 0.00035 0.00128
H3 0.00059 -0.00027 -0.00129
H4 -0.00047 -0.00060 0.00118
H5 -0.00133 -0.00034 -0.00154
H6 0.00048 0.00060 0.00107
H7 0.00198 0.00083 -0.00142
H8 -0.00062 0.00027 0.00114
H9 -0.00094 0.00016 -0.00120
H10 0.00049 -0.00049 0.00107
H11 -0.00033 0.00076 -0.00112
H12 -0.00018 0.00016 0.00134
Li1 -0.00178 -0.00868 0.00133
Li2 0.00033 0.00032 -0.00030
Li3 0.00000 0.00035 0.00006
Li4 -0.03829 -0.08769 -0.00388
Li5 0.00004 -0.00034 0.00045
Li6 -0.00006 -0.00061 0.00007
Li7 -0.00197 0.02698 -0.00011
Li8 0.00010 0.00293 0.00286
Li9 0.00263 -0.00470 0.00009
Li10 -0.00310 -0.00909 0.00003
Li11 -0.00038 0.00162 0.00151
Li12 0.00005 -0.00010 -0.00216
Li13 -0.00001 -0.00041 0.00002
Li14 0.00124 0.00516 0.00013
Li15 -0.00047 0.00012 0.00018
Li16 0.00024 0.00029 -0.00032
Li17 -0.00209 0.02743 -0.00041
Li18 -0.00003 0.00289 -0.00249
Li19 -0.00103 0.00277 -0.00236
Li20 0.00094 0.00204 -0.00127
Li21 0.00003 0.00179 -0.00044
Li22 -0.00001 -0.00017 -0.00050
Li23 0.00008 0.00011 -0.00036
Li24 0.00128 0.00523 -0.00062
Li25 0.00018 -0.00018 -0.00025
Li26 0.00008 0.00043 0.00060
Li27 0.01724 -0.01485 0.00005
Li28 0.00061 -0.00396 0.00011
Li29 -0.00098 0.00320 0.00308
Li30 0.00094 0.00226 0.00154
N1 -0.00012 0.00057 -0.00142
N2 0.00026 -0.00041 0.00062
N3 0.00113 -0.00063 -0.00058
N4 -0.00196 -0.00085 0.00089
N5 -0.00125 0.00007 0.00092
N6 0.00089 0.00079 0.00137
O1 0.00018 0.00124 -0.00202
O2 0.00547 0.01737 -0.00086
O3 0.00484 0.01311 -0.00320
O4 0.00049 -0.00022 -0.00042
O5 0.00004 0.00168 0.00205
O6 0.00160 -0.00869 -0.00024
O7 -0.00121 -0.00831 -0.00018
O8 -0.00016 0.00020 0.00047
O9 -0.00016 -0.00283 0.00002
O10 0.00783 0.01938 0.00281
O11 0.00577 0.01127 0.00435
O12 0.00003 0.00027 -0.00028

Li4 moved by -0.00466 -0.01426 0.00000
H1 0.00032 -0.00059 -0.00156
H2 0.00048 -0.00013 0.00118
H3 0.00063 -0.00014 -0.00135
H4 -0.00077 0.00028 0.00195
H5 -0.00135 -0.00039 -0.00146
H6 0.00078 -0.00014 0.00146
H7 0.00201 0.00076 -0.00138
H8 -0.00061 0.00016 0.00125
H9 -0.00093 0.00015 -0.00126
H10 0.00057 -0.00056 0.00049
H11 -0.00039 0.00096 -0.00112
H12 0.00004 0.00090 0.00048
Li1 0.00182 0.00877 0.00008
Li2 0.00028 0.00046 -0.00032
Li3 0.00011 -0.00031 -0.00066
Li4 0.03814 0.08759 0.00122
Li5 0.00000 -0.00036 0.00038
Li6 0.00018 0.00075 0.00001
Li7 0.00218 -0.02762 0.00045
Li8 -0.00002 -0.00272 -0.00225
Li9 -0.00257 0.00445 0.00003
Li10 0.00298 0.00901 -0.00003
Li11 -0.00010 -0.00192 -0.00115
Li12 -0.00008 -0.00049 -0.00180
Li13 -0.00023 0.00098 0.00003
Li14 -0.00129 -0.00539 -0.00043
Li15 -0.00043 0.00027 0.00018
Li16 0.00007 -0.00028 0.00018
Li17 0.00180 -0.02683 0.00017
Li18 -0.00026 -0.00255 0.00291
Li19 0.00104 -0.00291 0.00285
Li20 -0.00097 -0.00231 0.00161
Li21 0.00040 -0.00151 0.00188
Li22 0.00003 -0.00018 -0.00057
Li23 0.00020 -0.00061 0.00035
Li24 -0.00122 -0.00517 0.00013
Li25 0.00017 -0.00032 -0.00015
Li26 -0.00003 -0.00020 -0.00017
Li27 -0.01740 0.01478 0.00008
Li28 -0.00001 0.00362 0.00030
Li29 0.00103 -0.00305 -0.00259
Li30 -0.00099 -0.00213 -0.00137
N1 -0.00025 -0.00091 0.00054
N2 0.00023 -0.00061 0.00072
N3 0.00079 0.00201 -0.00038
N4 -0.00199 -0.00069 0.00081
N5 -0.00129 -0.00146 -0.00075
N6 0.00097 0.00076 0.00113
O1 -0.00010 -0.00186 0.00185
O2 -0.00670 -0.01787 0.00138
O3 -0.00430 -0.01337 0.00289
O4 0.00048 -0.00057 0.00010
O5 -0.00016 -0.00141 -0.00169
O6 -0.00122 0.00870 -0.00007
O7 0.00095 0.00853 -0.00013
O8 -0.00019 -0.00013 -0.00003
O9 -0.00008 0.00298 0.00014
O10 -0.00679 -0.01838 -0.00171
O11 -0.00600 -0.01165 -0.00460
O12 0.00003 0.00088 -0.00023

Li4 moved by 0.00233 0.00235 0.01463
H1 0.00033 -0.00092 -0.00131
H2 0.00049 -0.00004 0.00158
H3 0.00093 -0.00032 -0.00126
H4 -0.00039 -0.00011 0.00182
H5 -0.00157 -0.00034 -0.00104
H6 0.00050 0.00029 0.00093
H7 0.00224 0.00071 -0.00096
H8 -0.00057 0.00013 0.00156
H9 -0.00123 0.00033 -0.00117
H10 0.00058 -0.00018 0.00123
H11 -0.00042 0.00129 -0.00087
H12 -0.00002 0.00048 0.00133
Li1 -0.00036 -0.00072 0.03046
Li2 0.00028 0.00038 0.00143
Li3 -0.00014 0.00041 0.00123
Li4 -0.01477 -0.01911 -0.09777
Li5 0.00007 -0.00039 0.00218
Li6 0.00004 0.00000 0.00185
Li7 -0.00030 0.00401 -0.01001
Li8 0.00030 0.00312 0.00211
Li9 0.00096 -0.00098 0.00339
Li10 -0.00138 -0.00159 0.03048
Li11 -0.00050 0.00141 0.00081
Li12 -0.00012 -0.00050 -0.00041
Li13 -0.00012 0.00020 0.00202
Li14 -0.00035 0.00077 -0.00628
Li15 -0.00051 0.00030 0.00198
Li16 -0.00003 -0.00026 0.00148
Li17 -0.00175 0.00424 -0.01049
Li18 -0.00074 -0.00216 0.00128
Li19 -0.00003 -0.00203 0.00114
Li20 -0.00001 -0.00109 0.00039
Li21 0.00071 -0.00088 0.00121
Li22 0.00003 -0.00011 0.00118
Li23 0.00034 -0.00056 0.00134
Li24 0.00169 0.00076 -0.00679
Li25 0.00018 -0.00031 0.00162
Li26 0.00025 0.00051 0.00178
Li27 0.00867 -0.00246 -0.01696
Li28 0.00070 -0.00071 0.00341
Li29 -0.00054 0.00344 0.00219
Li30 0.00055 0.00189 0.00082
N1 -0.00101 -0.00163 -0.00332
N2 0.00023 -0.00060 -0.00132
N3 0.00087 0.00044 -0.00216
N4 -0.00208 -0.00025 -0.00152
N5 -0.00081 0.00076 -0.00284
N6 0.00108 0.00032 -0.00118
O1 0.00101 -0.00189 -0.00502
O2 0.00026 0.00313 0.02050
O3 0.00389 -0.00128 0.01603
O4 0.00049 -0.00060 -0.00375
O5 -0.00094 0.00234 -0.00422
O6 0.00045 -0.00145 0.00581
O7 -0.00041 -0.00117 0.00551
O8 -0.00012 0.00015 -0.00320
O9 -0.00012 -0.00057 -0.00185
O10 0.00582 0.00510 0.02308
O11 -0.00255 0.00770 0.01397
O12 -0.00007 0.00063 -0.00350

Li4 moved by -0.00233 -0.00235 -0.01463
H1 0.00028 -0.00022 -0.00174
H2 0.00053 0.00027 0.00087
H3 0.00029 -0.00008 -0.00138
H4 -0.00085 -0.00021 0.00130
H5 -0.00111 -0.00039 -0.00197
H6 0.00075 0.00017 0.00161
H7 0.00175 0.00087 -0.00184
H8 -0.00066 0.00030 0.00083
H9 -0.00064 -0.00002 -0.00129
H10 0.00047 -0.00087 0.00032
H11 -0.00031 0.00043 -0.00137
H12 -0.00012 0.00057 0.00049
Li1 0.00045 0.00087 -0.03014
Li2 0.00032 0.00039 -0.00205
Li3 0.00024 -0.00037 -0.00182
Li4 0.01376 0.01826 0.09696
Li5 -0.00003 -0.00030 -0.00135
Li6 0.00008 0.00014 -0.00177
Li7 0.00041 -0.00377 0.01036
Li8 -0.00023 -0.00296 -0.00147
Li9 -0.00087 0.00073 -0.00325
Li10 0.00120 0.00145 -0.02939
Li11 0.00002 -0.00174 -0.00042
Li12 0.00009 -0.00009 -0.00354
Li13 -0.00012 0.00037 -0.00196
Li14 0.00035 -0.00096 0.00598
Li15 -0.00039 0.00010 -0.00162
Li16 0.00034 0.00027 -0.00162
Li17 0.00158 -0.00452 0.01017
Li18 0.00046 0.00251 -0.00080
Li19 0.00003 0.00187 -0.00070
Li20 -0.00001 0.00080 -0.00009
Li21 -0.00029 0.00117 0.00027
Li22 -0.00002 -0.00024 -0.00225
Li23 -0.00005 0.00005 -0.00135
Li24 -0.00167 -0.00075 0.00629
Li25 0.00017 -0.00020 -0.00202
Li26 -0.00019 -0.00027 -0.00135
Li27 -0.00884 0.00242 0.01705
Li28 -0.00012 0.00038 -0.00303
Li29 0.00059 -0.00324 -0.00174
Li30 -0.00060 -0.00172 -0.00069
N1 0.00067 0.00132 0.00245
N2 0.00026 -0.00042 0.00265
N3 0.00104 0.00095 0.00118
N4 -0.00186 -0.00129 0.00321
N5 -0.00175 -0.00219 0.00303
N6 0.00078 0.00123 0.00367
O1 -0.00089 0.00123 0.00481
O2 -0.00062 -0.00268 -0.02075
O3 -0.00307 0.00085 -0.01678
O4 0.00047 -0.00020 0.00342
O5 0.00080 -0.00201 0.00456
O6 -0.00006 0.00144 -0.00603
O7 0.00016 0.00142 -0.00591
O8 -0.00023 -0.00007 0.00363
O9 -0.00012 0.00071 0.00204
O10 -0.00488 -0.00423 -0.02203
O11 0.00207 -0.00804 -0.01466
O12 0.00013 0.00051 0.00298

Li5 moved by 0.01500 0.00000 0.00000
H1 0.00027 -0.00058 -0.00161
H2 -0.00008 0.00018 0.00083
H3 -0.00185 -0.00180 -0.00257
H4 -0.00110 0.00035 0.00157
H5 -0.00292 -0.00014 -0.00168
H6 0.00082 0.00016 0.00148
H7 0.00184 0.00026 -0.00112
H8 -0.00074 -0.00026 0.00117
H9 -0.00024 0.00176 -0.00487
H10 0.00026 -0.00077 0.00123
H11 0.00196 -0.00045 -0.00306
H12 0.00033 0.00092 0.00116
Li1 0.00002 0.00017 0.00062
Li2 -0.00471 0.00164 -0.00129
Li3 -0.00767 -0.00056 0.00015
Li4 -0.00001 0.00001 -0.00032
Li5 -0.09009 -0.00435 0.02210
Li6 -0.00131 0.00074 0.00062
Li7 0.00003 0.00003 0.00020
Li8 0.00001 0.00006 0.00045
Li9 -0.00006 -0.00006 0.00028
Li10 0.00004 0.00003 0.00033
Li11 -0.00022 -0.00019 0.00032
Li12 0.00078 -0.00064 -0.00175
Li13 0.00108 0.00078 0.00040
Li14 0.00001 -0.00011 -0.00010
Li15 0.00244 -0.00007 -0.00139
Li16 -0.00224 -0.00011 0.00051
Li17 -0.00007 -0.00007 -0.00009
Li18 -0.00011 0.00006 0.00020
Li19 -0.00015 0.00003 0.00003
Li20 0.00012 -0.00006 0.00000
Li21 0.00021 0.00003 0.00066
Li22 0.05577 -0.00042 -0.00156
Li23 0.00164 0.00033 -0.00044
Li24 -0.00001 0.00000 -0.00021
Li25 0.00562 0.00018 0.00016
Li26 0.00495 -0.00095 0.00048
Li27 -0.00009 -0.00001 0.00008
Li28 0.00030 -0.00002 0.00018
Li29 0.00024 -0.00007 0.00021
Li30 -0.00024 -0.00006 0.00008
N1 0.00001 -0.00071 -0.00067
N2 0.00546 0.00096 0.00511
N3 0.00109 0.00176 -0.00062
N4 -0.00239 -0.00100 0.00090
N5 -0.00121 -0.00104 0.00030
N6 0.00675 0.00005 -0.00208
O1 0.00004 0.00072 0.00001
O2 -0.00007 0.00035 -0.00034
O3 0.00019 -0.00004 -0.00021
O4 0.00507 -0.00551 -0.00440
O5 -0.00004 -0.00169 0.00004
O6 0.00019 0.00000 -0.00012
O7 -0.00013 0.00016 -0.00028
O8 -0.00039 0.00027 0.00062
O9 -0.00019 0.00098 -0.00043
O10 -0.00006 -0.00014 -0.00015
O11 -0.00004 -0.00034 -0.00010
O12 0.02086 0.00926 -0.01111

Li5 moved by -0.01500 0.00000 0.00000
H1 0.00034 -0.00056 -0.00144
H2 0.00111 0.00005 0.00163
H3 0.00306 0.00148 -0.00021
H4 -0.00015 -0.00066 0.00155
H5 0.00024 -0.00073 -0.00154
H6 0.00044 0.00030 0.00105
H7 0.00215 0.00133 -0.00168
H8 -0.00049 0.00068 0.00123
H9 -0.00162 -0.00155 0.00248
H10 0.00079 -0.00028 0.00033
H11 -0.00270 0.00219 0.00087
H12 -0.00047 0.00013 0.00066
Li1 0.00000 -0.00010 0.00054
Li2 0.00533 -0.00073 0.00066
Li3 0.00778 0.00061 -0.00050
Li4 -0.00002 -0.00003 -0.00041
Li5 0.08963 0.00314 -0.02092
Li6 0.00143 -0.00059 -0.00054
Li7 0.00006 0.00002 0.00009
Li8 0.00004 0.00015 0.00020
Li9 0.00012 -0.00020 -0.00014
Li10 -0.00015 -0.00011 -0.00008
Li11 -0.00024 -0.00012 0.00006
Li12 -0.00082 0.00005 -0.00219
Li13 -0.00132 -0.00022 -0.00036
Li14 -0.00001 -0.00011 -0.00021
Li15 -0.00334 0.00043 0.00176
Li16 0.00256 0.00009 -0.00061
Li17 -0.00010 -0.00002 -0.00018
Li18 -0.00015 0.00027 0.00027
Li19 0.00017 -0.00016 0.00042
Li20 -0.00015 -0.00022 0.00032
Li21 0.00021 0.00025 0.00080
Li22 -0.05568 -0.00011 0.00056
Li23 -0.00136 -0.00081 0.00041
Li24 0.00002 0.00005 -0.00030
Li25 -0.00527 -0.00057 -0.00055
Li26 -0.00490 0.00118 -0.00016
Li27 -0.00008 -0.00006 -0.00001
Li28 0.00029 -0.00031 0.00020
Li29 -0.00020 0.00021 0.00023
Li30 0.00019 0.00021 0.00007
N1 -0.00038 0.00037 -0.00022
N2 -0.00449 -0.00223 -0.00350
N3 0.00082 -0.00037 -0.00033
N4 -0.00156 -0.00055 0.00079
N5 -0.00133 -0.00036 -0.00012
N6 -0.00545 0.00183 0.00516
O1 0.00003 -0.00134 -0.00019
O2 -0.00007 0.00029 -0.00015
O3 0.00019 0.00006 0.00005
O4 -0.00466 0.00440 0.00385
O5 -0.00007 0.00197 0.00032
O6 0.00019 0.00001 -0.00013
O7 -0.00012 0.00007 -0.00009
O8 0.00003 -0.00021 -0.00018
O9 -0.00004 -0.00083 0.00060
O10 -0.00007 -0.00009 0.00017
O11 -0.00007 -0.00034 -0.00002
O12 -0.01971 -0.00726 0.00958

Li5 moved by 0.00466 0.01426 0.00000
H1 0.00052 -0.00062 -0.00294
H2 0.00062 0.00015 0.00168
H3 -0.00146 -0.00242 -0.00546
H4 -0.00033 -0.00072 0.00136
H5 -0.00266 0.00498 0.00918
H6 0.00050 0.00054 0.00096
H7 0.00152 0.00223 -0.00059
H8 -0.00058 0.00049 0.00122
H9 0.00221 0.00183 0.00188
H10 0.00072 -0.00028 0.00055
H11 0.00146 -0.00043 -0.00615
H12 -0.00033 -0.00017 0.00092
Li1 -0.00007 -0.00018 0.00050
Li2 -0.00052 0.02109 -0.00071
Li3 -0.00297 -0.00875 0.00218
Li4 -0.00001 0.00000 -0.00040
Li5 -0.03181 -0.05984 0.01420
Li6 -0.00100 0.00304 0.00257
Li7 0.00004 0.00009 0.00002
Li8 0.00002 0.00021 0.00016
Li9 0.00004 0.00018 0.00038
Li10 -0.00007 0.00026 0.00043
Li11 -0.00021 -0.00005 -0.00001
Li12 0.00023 0.00095 -0.00088
Li13 0.00086 0.00232 0.00137
Li14 0.00001 -0.00005 -0.00028
Li15 0.00021 0.00504 0.00007
Li16 -0.00054 0.00573 -0.00609
Li17 -0.00007 -0.00012 -0.00020
Li18 -0.00020 0.00030 0.00024
Li19 0.00000 0.00034 -0.00028
Li20 -0.00004 0.00023 -0.00028
Li21 0.00026 0.00027 0.00076
Li22 0.01739 -0.01401 -0.00106
Li23 0.00113 0.00192 -0.00173
Li24 -0.00001 -0.00004 -0.00032
Li25 0.00245 0.00551 0.00051
Li26 0.00250 -0.00411 0.00068
Li27 -0.00009 -0.00002 0.00001
Li28 0.00037 -0.00038 0.00018
Li29 -0.00001 -0.00060 0.00012
Li30 0.00003 -0.00058 -0.00001
N1 -0.00025 0.00024 0.00003
N2 -0.00013 0.00838 -0.00159
N3 0.00079 0.00004 -0.00035
N4 -0.00264 -0.00623 0.00095
N5 -0.00107 -0.00028 -0.00042
N6 -0.00169 0.01121 0.00363
O1 0.00011 0.00116 -0.00154
O2 -0.00007 0.00005 -0.00010
O3 0.00020 0.00004 0.00014
O4 -0.00212 0.00644 -0.00674
O5 -0.00007 -0.00272 0.00019
O6 0.00019 0.00012 0.00029
O7 -0.00012 0.00003 0.00000
O8 0.00105 -0.00875 0.00017
O9 -0.00003 0.00160 0.00199
O10 -0.00006 0.00005 -0.00008
O11 -0.00006 -0.00027 -0.00002
O12 0.01586 0.02455 -0.01133

Li5 moved by -0.00466 -0.01426 0.00000
H1 0.00009 -0.00054 -0.00010
H2 0.00040 0.00007 0.00078
H3 0.00272 0.00213 0.00280
H4 -0.00092 0.00041 0.00176
H5 -0.00008 -0.00577 -0.01204
H6 0.00075 -0.00008 0.00157
H7 0.00246 -0.00062 -0.00219
H8 -0.00066 -0.00007 0.00118
H9 -0.00411 -0.00160 -0.00430
H10 0.00034 -0.00077 0.00101
H11 -0.00214 0.00215 0.00388
H12 0.00019 0.00122 0.00090
Li1 0.00009 0.00026 0.00067
Li2 0.00117 -0.02084 0.00008
Li3 0.00308 0.00884 -0.00252
Li4 -0.00003 -0.00002 -0.00033
Li5 0.03115 0.05965 -0.01190
Li6 0.00111 -0.00291 -0.00253
Li7 0.00005 -0.00003 0.00028
Li8 0.00003 0.00001 0.00049
Li9 0.00002 -0.00043 -0.00024
Li10 -0.00004 -0.00035 -0.00018
Li11 -0.00025 -0.00026 0.00039
Li12 -0.00026 -0.00155 -0.00306
Li13 -0.00109 -0.00174 -0.00133
Li14 0.00000 -0.00017 -0.00002
Li15 -0.00113 -0.00464 0.00028
Li16 0.00085 -0.00569 0.00583
Li17 -0.00010 0.00003 -0.00006
Li18 -0.00007 0.00003 0.00022
Li19 0.00001 -0.00047 0.00074
Li20 0.00001 -0.00052 0.00060
Li21 0.00016 0.00001 0.00070
Li22 -0.01748 0.01372 -0.00006
Li23 -0.00084 -0.00244 0.00170
Li24 0.00002 0.00009 -0.00018
Li25 -0.00202 -0.00600 -0.00093
Li26 -0.00244 0.00436 -0.00022
Li27 -0.00007 -0.00005 0.00007
Li28 0.00023 0.00005 0.00021
Li29 0.00006 0.00075 0.00033
Li30 -0.00008 0.00073 0.00016
N1 -0.00011 -0.00058 -0.00093
N2 0.00080 -0.00957 0.00307
N3 0.00113 0.00134 -0.00061
N4 -0.00131 0.00469 0.00070
N5 -0.00147 -0.00112 0.00060
N6 0.00343 -0.00959 -0.00107
O1 -0.00004 -0.00180 0.00136
O2 -0.00007 0.00060 -0.00039
O3 0.00019 -0.00002 -0.00030
O4 0.00243 -0.00814 0.00588
O5 -0.00004 0.00300 0.00018
O6 0.00018 -0.00011 -0.00054
O7 -0.00013 0.00020 -0.00038
O8 -0.00140 0.00881 0.00033
O9 -0.00019 -0.00145 -0.00185
O10 -0.00007 -0.00028 0.00010
O11 -0.00006 -0.00040 -0.00011
O12 -0.01447 -0.02251 0.00949

Li5 moved by 0.00233 0.00235 0.01463
H1 0.00011 -0.00110 -0.00023
H2 0.00037 0.00044 0.00200
H3 -0.00016 -0.00674 0.00864
H4 -0.00034 -0.00019 0.00202
H5 -0.00285 0.01029 0.00846
H6 0.00066 -0.00023 0.00147
H7 0.00191 0.00178 -0.00153
H8 -0.00024 0.00039 0.00131
H9 -0.00352 0.00124 -0.00032
H10 0.00037 -0.00061 0.00114
H11 -0.00190 0.00243 0.00361
H12 0.00010 0.00014 0.00167
Li1 0.00009 0.00011 0.00241
Li2 -0.00118 0.00375 -0.00972
Li3 -0.00172 0.00117 0.02999
Li4 -0.00001 0.00003 0.00139
Li5 0.00666 -0.00410 -0.08850
Li6 -0.00052 0.00297 0.00175
Li7 0.00004 -0.00004 0.00189
Li8 0.00000 0.00005 0.00197
Li9 0.00016 0.00023 0.00162
Li10 -0.00017 0.00030 0.00166
Li11 -0.00039 -0.00040 0.00189
Li12 0.00011 0.00092 -0.00041
Li13 0.00040 0.00182 0.00084
Li14 0.00000 -0.00017 0.00159
Li15 0.00151 0.00056 -0.00687
Li16 -0.00013 -0.00462 0.00148
Li17 -0.00008 -0.00003 0.00166
Li18 -0.00022 0.00036 0.00206
Li19 -0.00019 -0.00045 0.00172
Li20 0.00017 -0.00048 0.00162
Li21 0.00028 0.00032 0.00241
Li22 0.00870 -0.00254 -0.01771
Li23 0.00011 -0.00143 0.00052
Li24 0.00000 0.00004 0.00153
Li25 0.00057 0.00092 -0.00782
Li26 0.00112 -0.00021 0.00379
Li27 -0.00009 0.00001 0.00179
Li28 0.00041 -0.00028 0.00203
Li29 0.00009 0.00007 0.00206
Li30 -0.00009 0.00007 0.00210
N1 -0.00042 0.00038 -0.00271
N2 0.00568 0.00163 0.01000
N3 0.00080 0.00042 -0.00255
N4 -0.00179 -0.00226 0.00383
N5 -0.00116 -0.00088 -0.00272
N6 -0.00431 0.00125 0.01439
O1 0.00071 -0.00178 -0.00455
O2 -0.00007 0.00035 -0.00360
O3 0.00019 0.00010 -0.00360
O4 -0.00411 -0.00672 0.01325
O5 0.00004 -0.00021 -0.00204
O6 0.00016 0.00019 -0.00366
O7 -0.00014 0.00012 -0.00364
O8 -0.00013 -0.00043 0.00585
O9 -0.00116 0.00194 -0.00482
O10 -0.00005 -0.00033 -0.00356
O11 -0.00004 -0.00042 -0.00362
O12 -0.00437 -0.00015 0.02472

Li5 moved by -0.00233 -0.00235 -0.01463
H1 0.00051 -0.00005 -0.00282
H2 0.00064 -0.00021 0.00046
H3 0.00138 0.00618 -0.01112
H4 -0.00091 -0.00013 0.00110
H5 0.00003 -0.01075 -0.01130
H6 0.00060 0.00069 0.00105
H7 0.00208 -0.00018 -0.00128
H8 -0.00099 0.00003 0.00108
H9 0.00162 -0.00100 -0.00205
H10 0.00069 -0.00044 0.00042
H11 0.00113 -0.00072 -0.00579
H12 -0.00023 0.00090 0.00015
Li1 -0.00006 -0.00004 -0.00125
Li2 0.00178 -0.00283 0.00912
Li3 0.00190 -0.00117 -0.03145
Li4 -0.00002 -0.00006 -0.00213
Li5 -0.00622 0.00337 0.08977
Li6 0.00063 -0.00288 -0.00167
Li7 0.00005 0.00009 -0.00160
Li8 0.00005 0.00016 -0.00132
Li9 -0.00011 -0.00049 -0.00148
Li10 0.00007 -0.00039 -0.00141
Li11 -0.00007 0.00009 -0.00151
Li12 -0.00014 -0.00150 -0.00354
Li13 -0.00063 -0.00126 -0.00077
Li14 0.00000 -0.00005 -0.00190
Li15 -0.00241 -0.00016 0.00721
Li16 0.00046 0.00469 -0.00158
Li17 -0.00009 -0.00006 -0.00193
Li18 -0.00004 -0.00002 -0.00160
Li19 0.00021 0.00032 -0.00126
Li20 -0.00021 0.00021 -0.00129
Li21 0.00014 -0.00003 -0.00095
Li22 -0.00871 0.00220 0.01661
Li23 0.00017 0.00094 -0.00050
Li24 0.00001 0.00001 -0.00204
Li25 -0.00021 -0.00145 0.00739
Li26 -0.00110 0.00044 -0.00337
Li27 -0.00008 -0.00008 -0.00171
Li28 0.00019 -0.00006 -0.00164
Li29 -0.00005 0.00007 -0.00162
Li30 0.00005 0.00008 -0.00196
N1 0.00005 -0.00071 0.00183
N2 -0.00478 -0.00293 -0.00839
N3 0.00112 0.00096 0.00161
N4 -0.00216 0.00071 -0.00213
N5 -0.00138 -0.00052 0.00290
N6 0.00565 0.00070 -0.01134
O1 -0.00067 0.00119 0.00439
O2 -0.00008 0.00029 0.00311
O3 0.00019 -0.00007 0.00344
O4 0.00459 0.00536 -0.01424
O5 -0.00015 0.00049 0.00237
O6 0.00021 -0.00018 0.00341
O7 -0.00011 0.00010 0.00327
O8 -0.00023 0.00052 -0.00543
O9 0.00095 -0.00184 0.00502
O10 -0.00008 0.00011 0.00359
O11 -0.00008 -0.00025 0.00350
O12 0.00481 0.00160 -0.02550

Li6 moved by 0.01500 0.00000 0.00000
H1 0.00021 -0.00059 -0.00173
H2 0.00050 0.00013 0.00121
H3 0.00035 -0.00039 -0.00160
H4 -0.00063 -0.00017 0.00155
H5 -0.00129 -0.00046 -0.00140
H6 0.00063 0.00024 0.00126
H7 0.00216 0.00065 -0.00119
H8 -0.00061 0.00020 0.00120
H9 -0.00070 0.00031 -0.00135
H10 0.00052 -0.00051 0.00079
H11 -0.00040 0.00091 -0.00144
H12 -0.00006 0.00053 0.00092
Li1 0.00003 0.00002 0.00056
Li2 -0.00714 0.00107 -0.00017
Li3 -0.00657 0.00119 0.00041
Li4 0.00018 -0.00020 -0.00038
Li5 -0.00136 -0.00101 0.00015
Li6 -0.09568 0.01024 -0.00932
Li7 0.00015 0.00014 0.00034
Li8 0.00003 0.00012 0.00031
Li9 -0.00749 -0.00086 -0.00056
Li10 0.00458 -0.00123 0.00034
Li11 -0.00024 -0.00014 0.00018
Li12 -0.00007 -0.00036 -0.00184
Li13 0.05599 0.00003 0.00024
Li14 -0.00010 -0.00001 0.00004
Li15 0.00444 0.00118 0.00006
Li16 0.00411 0.00047 -0.00110
Li17 0.00002 0.00005 -0.00035
Li18 -0.00012 0.00017 0.00021
Li19 0.00138 0.00057 0.00055
Li20 -0.00141 0.00040 0.00038
Li21 0.00020 0.00015 0.00071
Li22 0.00138 -0.00080 -0.00085
Li23 -0.00603 -0.00087 -0.00077
Li24 -0.00009 0.00011 -0.00046
Li25 -0.00097 -0.00094 0.00027
Li26 0.00438 -0.00026 0.00132
Li27 -0.00028 -0.00023 0.00002
Li28 0.00028 -0.00019 0.00018
Li29 0.00134 0.00065 -0.00005
Li30 -0.00149 0.00071 -0.00026
N1 -0.00018 -0.00016 -0.00043
N2 0.00042 -0.00128 0.00066
N3 0.00096 0.00070 -0.00047
N4 -0.00168 -0.00129 0.00106
N5 -0.00127 -0.00072 0.00012
N6 0.00097 0.00196 0.00159
O1 0.00751 -0.00307 0.00265
O2 -0.00003 0.00130 -0.00011
O3 0.00019 0.00000 -0.00015
O4 0.01308 -0.00210 -0.00202
O5 0.01226 0.00148 0.00184
O6 0.00016 -0.00192 -0.00006
O7 -0.00013 0.00012 -0.00016
O8 0.01752 -0.00702 0.00746
O9 -0.00017 0.00037 -0.00006
O10 -0.00005 0.00083 -0.00008
O11 -0.00006 -0.00034 0.00007
O12 0.00032 0.00014 -0.00037

Li6 moved by -0.01500 0.00000 0.00000
H1 0.00040 -0.00056 -0.00132
H2 0.00052 0.00010 0.00124
H3 0.00087 -0.00002 -0.00104
H4 -0.00062 -0.00015 0.00156
H5 -0.00139 -0.00027 -0.00161
H6 0.00063 0.00022 0.00127
H7 0.00184 0.00094 -0.00162
H8 -0.00062 0.00023 0.00119
H9 -0.00117 0.00000 -0.00111
H10 0.00053 -0.00054 0.00077
H11 -0.00033 0.00081 -0.00080
H12 -0.00008 0.00052 0.00090
Li1 0.00000 0.00006 0.00060
Li2 0.00774 -0.00030 -0.00068
Li3 0.00666 -0.00135 -0.00100
Li4 -0.00021 0.00018 -0.00035
Li5 0.00139 0.00031 0.00068
Li6 0.09572 -0.00967 0.00901
Li7 -0.00006 -0.00008 -0.00004
Li8 0.00002 0.00009 0.00034
Li9 0.00753 0.00061 0.00093
Li10 -0.00469 0.00115 -0.00018
Li11 -0.00022 -0.00017 0.00020
Li12 0.00003 -0.00024 -0.00212
Li13 -0.05619 0.00053 -0.00021
Li14 0.00010 -0.00021 -0.00035
Li15 -0.00534 -0.00080 0.00040
Li16 -0.00380 -0.00054 0.00097
Li17 -0.00019 -0.00014 0.00009
Li18 -0.00014 0.00016 0.00026
Li19 -0.00137 -0.00071 -0.00011
Li20 0.00137 -0.00067 -0.00005
Li21 0.00022 0.00014 0.00075
Li22 -0.00136 0.00047 -0.00020
Li23 0.00630 0.00056 0.00076
Li24 0.00010 -0.00006 -0.00004
Li25 0.00133 0.00044 -0.00068
Li26 -0.00433 0.00058 -0.00089
Li27 0.00011 0.00016 0.00006
Li28 0.00032 -0.00015 0.00021
Li29 -0.00130 -0.00049 0.00048
Li30 0.00145 -0.00057 0.00042
N1 -0.00019 -0.00017 -0.00046
N2 0.00007 0.00026 0.00067
N3 0.00096 0.00068 -0.00049
N4 -0.00227 -0.00024 0.00064
N5 -0.00127 -0.00068 0.00006
N6 0.00088 -0.00042 0.00091
O1 -0.00679 0.00279 -0.00319
O2 -0.00012 -0.00065 -0.00038
O3 0.00019 0.00002 -0.00001
O4 -0.01278 0.00185 0.00223
O5 -0.01302 -0.00172 -0.00201
O6 0.00022 0.00192 -0.00019
O7 -0.00013 0.00011 -0.00022
O8 -0.01706 0.00632 -0.00627
O9 -0.00006 -0.00023 0.00022
O10 -0.00007 -0.00106 0.00010
O11 -0.00006 -0.00034 -0.00019
O12 -0.00026 0.00100 -0.00015

Li6 moved by 0.00466 0.01426 0.00000
H1 0.00032 -0.00075 -0.00096
H2 0.00054 0.00016 0.00124
H3 0.00077 -0.00001 -0.00148
H4 -0.00063 -0.00014 0.00159
H5 -0.00139 -0.00019 -0.00157
H6 0.00068 0.00015 0.00128
H7 0.00185 0.00099 -0.00158
H8 -0.00057 0.00023 0.00114
H9 -0.00106 -0.00012 -0.00150
H10 0.00048 -0.00061 0.00079
H11 -0.00032 0.00083 -0.00084
H12 -0.00006 0.00054 0.00096
Li1 0.00003 -0.00004 0.00063
Li2 -0.00129 -0.00779 -0.00031
Li3 -0.00091 0.02820 -0.00055
Li4 -0.00003 -0.00073 -0.00032
Li5 0.00021 0.00222 0.00266
Li6 -0.02011 -0.08747 -0.00167
Li7 0.00005 0.00042 0.00059
Li8 0.00004 0.00013 0.00039
Li9 -0.00295 -0.00899 0.00014
Li10 0.00245 -0.00456 0.00030
Li11 -0.00025 -0.00013 0.00026
Li12 -0.00005 -0.00010 -0.00213
Li13 0.01726 -0.01444 -0.00003
Li14 0.00001 0.00027 0.00027
Li15 0.00004 -0.00338 -0.00034
Li16 0.00189 0.00543 -0.00103
Li17 -0.00009 0.00030 -0.00052
Li18 -0.00013 0.00023 0.00020
Li19 0.00104 0.00237 0.00172
Li20 -0.00105 0.00309 0.00286
Li21 0.00020 0.00020 0.00070
Li22 -0.00014 0.00147 0.00063
Li23 -0.00259 0.02566 -0.00040
Li24 0.00002 0.00035 -0.00062
Li25 0.00026 0.00240 -0.00257
Li26 0.00100 0.00499 0.00060
Li27 -0.00007 -0.00075 0.00008
Li28 0.00028 -0.00025 0.00024
Li29 0.00090 0.00213 -0.00119
Li30 -0.00097 0.00304 -0.00270
N1 -0.00021 -0.00007 -0.00054
N2 0.00013 0.00030 -0.00002
N3 0.00098 0.00069 -0.00045
N4 -0.00206 0.00001 0.00158
N5 -0.00129 -0.00077 0.00006
N6 0.00091 -0.00035 0.00099
O1 -0.00042 0.01086 0.00490
O2 -0.00004 0.00177 -0.00207
O3 0.00019 0.00016 -0.00042
O4 0.00284 0.01590 -0.00042
O5 0.00425 0.01597 -0.00023
O6 0.00016 -0.00296 -0.00010
O7 -0.00013 -0.00017 -0.00022
O8 -0.00065 0.01861 -0.00169
O9 0.00110 -0.00822 0.00029
O10 -0.00007 0.00146 0.00163
O11 -0.00006 -0.00020 0.00014
O12 -0.00133 -0.00831 -0.00044

Li6 moved by -0.00466 -0.01426 0.00000
H1 0.00030 -0.00039 -0.00209
H2 0.00049 0.00006 0.00122
H3 0.00045 -0.00039 -0.00116
H4 -0.00062 -0.00018 0.00153
H5 -0.00129 -0.00055 -0.00144
H6 0.00059 0.00031 0.00125
H7 0.00214 0.00060 -0.00122
H8 -0.00066 0.00020 0.00126
H9 -0.00081 0.00044 -0.00096
H10 0.00057 -0.00044 0.00077
H11 -0.00041 0.00089 -0.00141
H12 -0.00009 0.00051 0.00086
Li1 -0.00001 0.00012 0.00053
Li2 0.00189 0.00857 -0.00055
Li3 0.00094 -0.02745 -0.00008
Li4 -0.00001 0.00071 -0.00041
Li5 -0.00020 -0.00291 -0.00178
Li6 0.02043 0.08780 0.00304
Li7 0.00004 -0.00037 -0.00029
Li8 0.00001 0.00008 0.00027
Li9 0.00300 0.00874 0.00024
Li10 -0.00257 0.00448 -0.00002
Li11 -0.00021 -0.00017 0.00012
Li12 0.00001 -0.00049 -0.00183
Li13 -0.01751 0.01501 0.00005
Li14 -0.00001 -0.00048 -0.00058
Li15 -0.00094 0.00378 0.00069
Li16 -0.00164 -0.00544 0.00089
Li17 -0.00008 -0.00039 0.00026
Li18 -0.00013 0.00010 0.00026
Li19 -0.00103 -0.00250 -0.00129
Li20 0.00101 -0.00337 -0.00258
Li21 0.00021 0.00008 0.00076
Li22 0.00018 -0.00183 -0.00168
Li23 0.00301 -0.02684 0.00037
Li24 -0.00001 -0.00030 0.00011
Li25 0.00011 -0.00291 0.00222
Li26 -0.00090 -0.00475 -0.00018
Li27 -0.00010 0.00068 0.00000
Li28 0.00032 -0.00009 0.00016
Li29 -0.00087 -0.00199 0.00162
Li30 0.00094 -0.00290 0.00281
N1 -0.00016 -0.00026 -0.00035
N2 0.00036 -0.00131 0.00135
N3 0.00094 0.00069 -0.00051
N4 -0.00189 -0.00157 0.00012
N5 -0.00125 -0.00063 0.00011
N6 0.00094 0.00189 0.00150
O1 0.00116 -0.01068 -0.00571
O2 -0.00011 -0.00113 0.00157
O3 0.00019 -0.00014 0.00026
O4 -0.00210 -0.01640 0.00030
O5 -0.00528 -0.01676 -0.00038
O6 0.00022 0.00297 -0.00015
O7 -0.00013 0.00040 -0.00016
O8 0.00058 -0.01878 0.00234
O9 -0.00134 0.00836 -0.00008
O10 -0.00006 -0.00168 -0.00161
O11 -0.00006 -0.00047 -0.00027
O12 0.00138 0.00945 -0.00014

Li6 moved by 0.00233 0.00235 0.01463
H1 0.00034 -0.00092 -0.00116
H2 0.00039 0.00003 0.00158
H3 0.00090 -0.00018 -0.00154
H4 -0.00047 0.00004 0.00176
H5 -0.00149 -0.00046 -0.00123
H6 0.00043 0.00008 0.00148
H7 0.00230 0.00063 -0.00129
H8 -0.00058 0.00023 0.00162
H9 -0.00126 0.00007 -0.00148
H10 0.00052 -0.00035 0.00116
H11 -0.00041 0.00129 -0.00071
H12 -0.00003 0.00043 0.00127
Li1 0.00013 0.00017 0.00230
Li2 -0.00036 -0.00099 0.02964
Li3 -0.00015 0.00438 -0.01076
Li4 0.00001 -0.00012 0.00144
Li5 0.00047 0.00246 0.00198
Li6 -0.02180 -0.01230 -0.10604
Li7 -0.00006 0.00041 0.00167
Li8 -0.00003 0.00021 0.00200
Li9 -0.00187 -0.00127 0.02895
Li10 0.00107 -0.00072 0.00350
Li11 -0.00034 -0.00023 0.00188
Li12 0.00006 -0.00049 -0.00047
Li13 0.00857 -0.00228 -0.01697
Li14 0.00011 0.00028 0.00141
Li15 -0.00013 -0.00066 0.00354
Li16 0.00175 0.00034 -0.00632
Li17 0.00005 -0.00031 0.00124
Li18 -0.00012 0.00011 0.00198
Li19 0.00072 0.00177 0.00089
Li20 -0.00076 0.00312 0.00199
Li21 0.00021 0.00009 0.00235
Li22 -0.00029 0.00145 0.00036
Li23 -0.00166 0.00417 -0.01004
Li24 -0.00015 -0.00024 0.00115
Li25 -0.00018 -0.00247 0.00101
Li26 -0.00043 0.00081 -0.00622
Li27 -0.00011 -0.00014 0.00200
Li28 0.00035 -0.00021 0.00188
Li29 -0.00005 -0.00094 0.00049
Li30 0.00008 -0.00212 0.00109
N1 -0.00017 -0.00025 -0.00270
N2 -0.00033 -0.00155 -0.00184
N3 0.00086 0.00052 -0.00282
N4 -0.00165 0.00081 -0.00206
N5 -0.00116 -0.00045 -0.00221
N6 0.00112 0.00027 -0.00043
O1 0.00404 0.00598 0.01610
O2 0.00057 -0.00097 -0.00480
O3 0.00021 -0.00016 -0.00355
O4 0.00078 0.00175 0.02011
O5 0.00275 0.00215 0.02037
O6 0.00018 -0.00060 -0.00228
O7 -0.00014 0.00012 -0.00339
O8 0.00760 -0.00194 0.02602
O9 0.00003 -0.00099 0.00590
O10 -0.00067 0.00182 -0.00416
O11 -0.00005 -0.00017 -0.00340
O12 0.00027 -0.00146 0.00572

Li6 moved by -0.00233 -0.00235 -0.01463
H1 0.00027 -0.00023 -0.00188
H2 0.00064 0.00019 0.00088
H3 0.00031 -0.00022 -0.00110
H4 -0.00078 -0.00036 0.00136
H5 -0.00119 -0.00027 -0.00178
H6 0.00083 0.00038 0.00105
H7 0.00170 0.00096 -0.00153
H8 -0.00065 0.00020 0.00077
H9 -0.00060 0.00024 -0.00099
H10 0.00053 -0.00070 0.00040
H11 -0.00031 0.00043 -0.00152
H12 -0.00011 0.00062 0.00055
Li1 -0.00011 -0.00009 -0.00114
Li2 0.00090 0.00169 -0.02939
Li3 0.00023 -0.00453 0.01010
Li4 -0.00005 0.00010 -0.00217
Li5 -0.00045 -0.00310 -0.00115
Li6 0.02266 0.01359 0.10620
Li7 0.00015 -0.00036 -0.00137
Li8 0.00008 0.00000 -0.00134
Li9 0.00201 0.00106 -0.02964
Li10 -0.00121 0.00064 -0.00326
Li11 -0.00012 -0.00008 -0.00150
Li12 -0.00009 -0.00011 -0.00349
Li13 -0.00882 0.00283 0.01703
Li14 -0.00012 -0.00050 -0.00171
Li15 -0.00074 0.00103 -0.00318
Li16 -0.00144 -0.00030 0.00619
Li17 -0.00023 0.00022 -0.00149
Li18 -0.00014 0.00022 -0.00151
Li19 -0.00071 -0.00192 -0.00042
Li20 0.00072 -0.00344 -0.00167
Li21 0.00021 0.00020 -0.00089
Li22 0.00032 -0.00177 -0.00144
Li23 0.00194 -0.00450 0.01009
Li24 0.00016 0.00030 -0.00165
Li25 0.00054 0.00194 -0.00143
Li26 0.00049 -0.00060 0.00664
Li27 -0.00005 0.00007 -0.00192
Li28 0.00025 -0.00012 -0.00149
Li29 0.00008 0.00109 -0.00002
Li30 -0.00012 0.00230 -0.00092
N1 -0.00020 -0.00009 0.00181
N2 0.00078 0.00051 0.00316
N3 0.00105 0.00087 0.00186
N4 -0.00227 -0.00233 0.00375
N5 -0.00137 -0.00095 0.00239
N6 0.00073 0.00128 0.00294
O1 -0.00381 -0.00646 -0.01660
O2 -0.00075 0.00165 0.00433
O3 0.00018 0.00019 0.00339
O4 -0.00036 -0.00197 -0.01977
O5 -0.00385 -0.00291 -0.02115
O6 0.00020 0.00061 0.00200
O7 -0.00012 0.00011 0.00301
O8 -0.00726 0.00127 -0.02491
O9 -0.00028 0.00115 -0.00577
O10 0.00057 -0.00208 0.00420
O11 -0.00006 -0.00051 0.00327
O12 -0.00021 0.00258 -0.00621

Li7 moved by 0.01500 0.00000 0.00000
H1 0.00031 -0.00060 -0.00151
H2 0.00048 0.00006 0.00131
H3 0.00061 -0.00020 -0.00133
H4 -0.00095 0.00007 0.00131
H5 -0.00134 -0.00037 -0.00151
H6 0.00090 0.00002 0.00125
H7 0.00200 0.00080 -0.00140
H8 -0.00040 0.00043 0.00148
H9 -0.00093 0.00015 -0.00124
H10 0.00030 -0.00068 0.00063
H11 -0.00036 0.00086 -0.00112
H12 -0.00012 0.00050 0.00058
Li1 -0.00153 0.00045 0.00039
Li2 0.00031 0.00038 -0.00031
Li3 -0.00006 -0.00003 -0.00013
Li4 -0.00652 -0.00017 0.00032
Li5 0.00001 -0.00035 0.00041
Li6 0.00016 0.00004 -0.00008
Li7 -0.09016 0.01444 0.00082
Li8 -0.00694 -0.00070 -0.00018
Li9 0.00136 -0.00067 -0.00030
Li10 -0.00156 -0.00060 -0.00031
Li11 0.00437 -0.00134 0.00041
Li12 -0.00005 -0.00025 -0.00187
Li13 -0.00023 0.00024 -0.00013
Li14 0.05647 -0.00048 -0.00016
Li15 -0.00046 0.00019 0.00019
Li16 0.00003 0.00002 -0.00007
Li17 0.00413 0.00012 -0.00118
Li18 0.00110 0.00074 0.00056
Li19 -0.00650 0.00075 0.00014
Li20 0.00491 0.00095 0.00020
Li21 -0.00109 0.00076 0.00107
Li22 0.00002 -0.00018 -0.00054
Li23 0.00035 -0.00017 0.00000
Li24 -0.00655 0.00000 -0.00095
Li25 0.00019 -0.00024 -0.00020
Li26 0.00013 0.00008 0.00034
Li27 0.00408 0.00017 0.00109
Li28 0.00147 0.00054 -0.00015
Li29 0.00136 -0.00049 0.00061
Li30 -0.00155 -0.00045 0.00048
N1 0.00006 0.00061 -0.00039
N2 0.00024 -0.00050 0.00068
N3 0.00075 0.00131 -0.00048
N4 -0.00198 -0.00077 0.00082
N5 -0.00095 -0.00210 0.00025
N6 0.00093 0.00077 0.00125
O1 -0.00003 0.00145 -0.00009
O2 0.01319 -0.00311 -0.00326
O3 0.00842 -0.00247 0.00212
O4 0.00048 -0.00046 -0.00017
O5 0.00000 -0.00082 -0.00025
O6 0.01453 -0.00439 0.00371
O7 0.00679 -0.00338 -0.00361
O8 -0.00019 0.00007 0.00029
O9 -0.00007 -0.00089 0.00051
O10 0.00010 -0.00061 -0.00002
O11 -0.00004 -0.00012 0.00002
O12 0.00002 0.00060 -0.00033

Li7 moved by -0.01500 0.00000 0.00000
H1 0.00030 -0.00054 -0.00154
H2 0.00055 0.00016 0.00115
H3 0.00061 -0.00021 -0.00131
H4 -0.00030 -0.00039 0.00180
H5 -0.00134 -0.00037 -0.00150
H6 0.00036 0.00045 0.00128
H7 0.00199 0.00079 -0.00140
H8 -0.00083 0.00000 0.00092
H9 -0.00094 0.00016 -0.00122
H10 0.00075 -0.00037 0.00093
H11 -0.00037 0.00086 -0.00112
H12 -0.00003 0.00055 0.00124
Li1 0.00156 -0.00038 0.00078
Li2 0.00030 0.00040 -0.00032
Li3 0.00017 0.00006 -0.00046
Li4 0.00649 -0.00006 -0.00104
Li5 0.00003 -0.00035 0.00042
Li6 -0.00004 0.00010 0.00015
Li7 0.09021 -0.01442 -0.00105
Li8 0.00698 0.00091 0.00105
Li9 -0.00130 0.00043 0.00044
Li10 0.00143 0.00050 0.00054
Li11 -0.00483 0.00104 -0.00013
Li12 0.00001 -0.00035 -0.00208
Li13 -0.00001 0.00033 0.00018
Li14 -0.05646 0.00027 -0.00018
Li15 -0.00044 0.00021 0.00017
Li16 0.00029 -0.00001 -0.00007
Li17 -0.00430 -0.00029 0.00091
Li18 -0.00136 -0.00042 -0.00011
Li19 0.00651 -0.00088 0.00013
Li20 -0.00494 -0.00123 0.00021
Li21 0.00150 -0.00047 0.00040
Li22 0.00000 -0.00017 -0.00053
Li23 -0.00007 -0.00033 -0.00001
Li24 0.00656 0.00025 0.00046
Li25 0.00016 -0.00027 -0.00020
Li26 -0.00008 0.00015 0.00009
Li27 -0.00424 -0.00016 -0.00101
Li28 -0.00086 -0.00087 0.00053
Li29 -0.00132 0.00061 -0.00016
Li30 0.00152 0.00061 -0.00034
N1 -0.00043 -0.00095 -0.00050
N2 0.00025 -0.00052 0.00066
N3 0.00116 0.00008 -0.00048
N4 -0.00196 -0.00077 0.00088
N5 -0.00159 0.00070 -0.00007
N6 0.00093 0.00077 0.00125
O1 0.00010 -0.00208 -0.00008
O2 -0.01414 0.00444 0.00337
O3 -0.00744 0.00283 -0.00264
O4 0.00049 -0.00034 -0.00016
O5 -0.00011 0.00110 0.00061
O6 -0.01333 0.00370 -0.00335
O7 -0.00759 0.00332 0.00292
O8 -0.00016 0.00000 0.00015
O9 -0.00017 0.00104 -0.00035
O10 -0.00023 0.00038 0.00004
O11 -0.00007 -0.00055 -0.00014
O12 0.00005 0.00055 -0.00018

Li7 moved by 0.00466 0.01426 0.00000
H1 0.00033 -0.00067 -0.00152
H2 0.00048 0.00014 0.00133
H3 0.00060 -0.00019 -0.00136
H4 -0.00099 0.00033 0.00159
H5 -0.00134 -0.00035 -0.00150
H6 0.00095 -0.00034 0.00162
H7 0.00202 0.00081 -0.00136
H8 -0.00046 0.00059 0.00136
H9 -0.00095 0.00009 -0.00126
H10 0.00026 -0.00097 0.00025
H11 -0.00037 0.00089 -0.00114
H12 -0.00014 0.00054 0.00042
Li1 -0.00116 0.00295 -0.00224
Li2 0.00028 0.00040 -0.00026
Li3 -0.00008 0.00037 -0.00060
Li4 -0.00240 0.02772 -0.00074
Li5 0.00002 -0.00029 0.00034
Li6 0.00020 0.00042 0.00031
Li7 -0.01430 -0.08181 0.00174
Li8 -0.00290 -0.00823 0.00047
Li9 -0.00009 0.00177 0.00129
Li10 -0.00001 0.00297 0.00285
Li11 0.00231 -0.00477 0.00015
Li12 0.00002 -0.00010 -0.00175
Li13 -0.00025 0.00063 0.00032
Li14 0.01790 -0.01517 -0.00015
Li15 -0.00043 0.00021 0.00024
Li16 -0.00011 -0.00056 -0.00007
Li17 0.00139 0.00526 -0.00041
Li18 0.00078 0.00225 0.00176
Li19 -0.00118 -0.00753 0.00014
Li20 0.00044 -0.00415 0.00016
Li21 -0.00086 0.00275 0.00309
Li22 0.00000 -0.00011 -0.00060
Li23 0.00040 -0.00095 0.00000
Li24 -0.00233 0.02708 0.00080
Li25 0.00015 -0.00033 -0.00019
Li26 0.00016 0.00047 -0.00006
Li27 0.00139 0.00532 0.00028
Li28 0.00119 0.00212 -0.00121
Li29 -0.00010 0.00196 -0.00099
Li30 0.00001 0.00316 -0.00271
N1 0.00002 0.00107 0.00052
N2 0.00026 -0.00048 0.00071
N3 0.00080 0.00183 -0.00129
N4 -0.00201 -0.00072 0.00069
N5 -0.00091 -0.00288 0.00029
N6 0.00095 0.00070 0.00124
O1 0.00009 -0.00228 -0.00008
O2 0.00104 0.01689 -0.00037
O3 0.00011 0.01113 0.00490
O4 0.00047 -0.00077 -0.00015
O5 -0.00017 0.00101 -0.00211
O6 0.00115 0.01662 -0.00022
O7 -0.00178 0.00918 -0.00694
O8 -0.00019 0.00020 -0.00004
O9 -0.00025 0.00094 0.00240
O10 -0.00143 -0.00943 0.00001
O11 0.00101 -0.00840 0.00000
O12 0.00001 0.00072 0.00001

Li7 moved by -0.00466 -0.01426 0.00000
H1 0.00028 -0.00047 -0.00153
H2 0.00055 0.00009 0.00113
H3 0.00061 -0.00022 -0.00128
H4 -0.00026 -0.00065 0.00153
H5 -0.00134 -0.00038 -0.00151
H6 0.00031 0.00081 0.00091
H7 0.00198 0.00078 -0.00144
H8 -0.00077 -0.00016 0.00104
H9 -0.00091 0.00022 -0.00119
H10 0.00080 -0.00008 0.00131
H11 -0.00035 0.00083 -0.00110
H12 -0.00001 0.00051 0.00140
Li1 0.00120 -0.00287 0.00337
Li2 0.00033 0.00038 -0.00036
Li3 0.00019 -0.00033 0.00001
Li4 0.00224 -0.02705 -0.00003
Li5 0.00002 -0.00041 0.00049
Li6 -0.00007 -0.00028 -0.00023
Li7 0.01431 0.08181 -0.00045
Li8 0.00295 0.00844 0.00041
Li9 0.00017 -0.00204 -0.00113
Li10 -0.00013 -0.00305 -0.00255
Li11 -0.00276 0.00446 0.00025
Li12 -0.00006 -0.00050 -0.00221
Li13 0.00001 -0.00006 -0.00027
Li14 -0.01789 0.01495 -0.00019
Li15 -0.00047 0.00018 0.00012
Li16 0.00043 0.00058 -0.00007
Li17 -0.00162 -0.00536 0.00013
Li18 -0.00105 -0.00192 -0.00131
Li19 0.00119 0.00740 0.00012
Li20 -0.00047 0.00387 0.00015
Li21 0.00126 -0.00246 -0.00166
Li22 0.00001 -0.00023 -0.00047
Li23 -0.00012 0.00045 0.00000
Li24 0.00247 -0.02772 -0.00137
Li25 0.00019 -0.00018 -0.00021
Li26 -0.00011 -0.00024 0.00049
Li27 -0.00149 -0.00538 -0.00022
Li28 -0.00059 -0.00246 0.00158
Li29 0.00012 -0.00181 0.00146
Li30 -0.00002 -0.00303 0.00292
N1 -0.00039 -0.00140 -0.00141
N2 0.00023 -0.00054 0.00062
N3 0.00112 -0.00045 0.00033
N4 -0.00193 -0.00082 0.00100
N5 -0.00163 0.00148 -0.00011
N6 0.00091 0.00085 0.00125
O1 -0.00001 0.00165 -0.00010
O2 -0.00145 -0.01595 0.00006
O3 0.00092 -0.01028 -0.00571
O4 0.00049 -0.00002 -0.00018
O5 0.00006 -0.00071 0.00247
O6 -0.00050 -0.01690 0.00016
O7 0.00096 -0.00972 0.00598
O8 -0.00016 -0.00013 0.00048
O9 0.00001 -0.00081 -0.00224
O10 0.00130 0.00920 -0.00005
O11 -0.00112 0.00772 -0.00008
O12 0.00005 0.00042 -0.00053

Li7 moved by 0.00233 0.00235 0.01463
H1 0.00036 -0.00102 -0.00128
H2 0.00047 0.00021 0.00162
H3 0.00090 -0.00038 -0.00126
H4 -0.00058 -0.00005 0.00143
H5 -0.00158 -0.00028 -0.00105
H6 0.00046 0.00014 0.00143
H7 0.00225 0.00077 -0.00092
H8 -0.00059 0.00040 0.00139
H9 -0.00126 0.00026 -0.00117
H10 0.00040 -0.00051 0.00124
H11 -0.00040 0.00122 -0.00092
H12 -0.00015 0.00019 0.00124
Li1 0.00025 -0.00207 0.00155
Li2 0.00027 0.00042 0.00141
Li3 0.00024 -0.00034 0.00114
Li4 -0.00041 0.00390 -0.01059
Li5 0.00007 -0.00049 0.00216
Li6 0.00029 0.00052 0.00150
Li7 -0.01052 -0.01087 -0.08786
Li8 -0.00176 -0.00111 0.02693
Li9 -0.00011 0.00152 0.00067
Li10 -0.00001 0.00337 0.00197
Li11 0.00074 -0.00126 0.00346
Li12 0.00008 -0.00007 -0.00034
Li13 -0.00037 0.00074 0.00153
Li14 0.00889 -0.00266 -0.01718
Li15 -0.00049 0.00033 0.00197
Li16 0.00010 -0.00008 0.00188
Li17 0.00164 0.00095 -0.00664
Li18 0.00057 0.00189 0.00109
Li19 -0.00088 -0.00120 0.02584
Li20 0.00058 -0.00068 0.00354
Li21 -0.00066 0.00291 0.00263
Li22 0.00003 -0.00021 0.00115
Li23 0.00020 -0.00035 0.00177
Li24 -0.00178 0.00583 -0.01037
Li25 0.00017 -0.00024 0.00167
Li26 -0.00013 -0.00023 0.00161
Li27 -0.00045 0.00075 -0.00610
Li28 0.00014 -0.00097 0.00049
Li29 0.00039 -0.00108 0.00051
Li30 -0.00037 -0.00253 0.00113
N1 -0.00046 0.00133 -0.00308
N2 0.00026 -0.00043 -0.00130
N3 0.00154 -0.00041 -0.00346
N4 -0.00212 -0.00031 -0.00164
N5 -0.00109 -0.00097 -0.00162
N6 0.00105 0.00025 -0.00112
O1 0.00004 -0.00045 -0.00192
O2 -0.00163 0.00413 0.02137
O3 0.00395 0.00608 0.01602
O4 0.00048 -0.00045 -0.00349
O5 -0.00097 -0.00180 -0.00489
O6 0.00530 0.00048 0.02248
O7 -0.00391 -0.00439 0.01176
O8 -0.00012 -0.00028 -0.00326
O9 0.00078 0.00209 -0.00417
O10 -0.00027 -0.00165 0.00615
O11 0.00020 -0.00177 0.00552
O12 -0.00003 0.00094 -0.00365

Li7 moved by -0.00233 -0.00235 -0.01463
H1 0.00026 -0.00012 -0.00177
H2 0.00056 0.00001 0.00084
H3 0.00032 -0.00003 -0.00137
H4 -0.00066 -0.00027 0.00170
H5 -0.00110 -0.00045 -0.00195
H6 0.00080 0.00032 0.00111
H7 0.00174 0.00082 -0.00188
H8 -0.00063 0.00003 0.00102
H9 -0.00061 0.00005 -0.00128
H10 0.00065 -0.00054 0.00032
H11 -0.00032 0.00051 -0.00132
H12 0.00000 0.00086 0.00058
Li1 -0.00021 0.00218 -0.00038
Li2 0.00034 0.00036 -0.00203
Li3 -0.00012 0.00037 -0.00174
Li4 0.00036 -0.00411 0.00981
Li5 -0.00003 -0.00021 -0.00133
Li6 -0.00016 -0.00037 -0.00142
Li7 0.01114 0.01152 0.08844
Li8 0.00188 0.00137 -0.02703
Li9 0.00018 -0.00175 -0.00055
Li10 -0.00013 -0.00339 -0.00172
Li11 -0.00123 0.00096 -0.00309
Li12 -0.00012 -0.00053 -0.00362
Li13 0.00012 -0.00016 -0.00148
Li14 -0.00889 0.00242 0.01688
Li15 -0.00041 0.00006 -0.00160
Li16 0.00021 0.00009 -0.00201
Li17 -0.00181 -0.00101 0.00640
Li18 -0.00083 -0.00158 -0.00061
Li19 0.00083 0.00100 -0.02467
Li20 -0.00058 0.00038 -0.00322
Li21 0.00107 -0.00266 -0.00117
Li22 -0.00002 -0.00014 -0.00222
Li23 0.00008 -0.00015 -0.00177
Li24 0.00179 -0.00561 0.00995
Li25 0.00018 -0.00027 -0.00207
Li26 0.00018 0.00045 -0.00118
Li27 0.00029 -0.00084 0.00617
Li28 0.00046 0.00064 -0.00009
Li29 -0.00036 0.00121 -0.00009
Li30 0.00033 0.00265 -0.00100
N1 0.00011 -0.00168 0.00220
N2 0.00023 -0.00060 0.00263
N3 0.00035 0.00181 0.00251
N4 -0.00183 -0.00122 0.00333
N5 -0.00144 -0.00042 0.00178
N6 0.00080 0.00129 0.00361
O1 0.00004 -0.00018 0.00177
O2 0.00092 -0.00294 -0.02134
O3 -0.00340 -0.00589 -0.01651
O4 0.00049 -0.00034 0.00317
O5 0.00082 0.00204 0.00520
O6 -0.00439 -0.00104 -0.02223
O7 0.00304 0.00396 -0.01305
O8 -0.00023 0.00035 0.00369
O9 -0.00099 -0.00190 0.00431
O10 0.00014 0.00139 -0.00610
O11 -0.00032 0.00111 -0.00567
O12 0.00009 0.00021 0.00313

Li8 moved by 0.01500 0.00000 0.00000
H1 0.00014 -0.00029 -0.00129
H2 0.00054 -0.00057 0.00125
H3 0.00046 -0.00013 -0.00119
H4 -0.00253 0.00145 -0.00130
H5 -0.00118 -0.00057 -0.00167
H6 0.00475 -0.00271 0.00127
H7 0.00201 0.00068 -0.00169
H8 0.00001 0.00141 0.00428
H9 -0.00057 0.00052 -0.00116
H10 -0.00301 -0.00254 -0.00375
H11 -0.00022 0.00070 -0.00083
H12 0.00010 0.00031 0.00065
Li1 -0.00624 -0.00171 0.00020
Li2 0.00030 0.00048 -0.00041
Li3 0.00005 0.00002 -0.00035
Li4 -0.00135 0.00048 0.00004
Li5 0.00001 -0.00035 0.00039
Li6 0.00007 0.00008 -0.00002
Li7 -0.00691 -0.00078 -0.00058
Li8 -0.09800 0.00060 -0.00321
Li9 0.00012 -0.00009 0.00013
Li10 -0.00015 0.00000 0.00021
Li11 0.05584 -0.00016 0.00100
Li12 -0.00117 -0.00091 -0.00241
Li13 -0.00013 0.00030 -0.00004
Li14 0.00468 -0.00125 0.00004
Li15 -0.00045 0.00027 0.00008
Li16 0.00015 -0.00001 -0.00013
Li17 0.00133 0.00056 -0.00054
Li18 0.00428 -0.00020 0.00167
Li19 -0.00016 -0.00012 0.00017
Li20 0.00018 -0.00021 0.00010
Li21 -0.00662 0.00115 0.00127
Li22 0.00001 -0.00020 -0.00055
Li23 0.00016 -0.00027 -0.00006
Li24 -0.00164 0.00065 -0.00074
Li25 0.00018 -0.00033 -0.00034
Li26 0.00003 0.00012 0.00016
Li27 0.00114 0.00053 0.00047
Li28 0.00394 0.00058 -0.00036
Li29 0.00013 0.00011 0.00003
Li30 -0.00014 0.00012 -0.00013
N1 0.01387 -0.00316 0.00841
N2 0.00009 -0.00104 0.00078
N3 0.01008 0.00031 -0.00520
N4 -0.00177 -0.00094 0.00129
N5 -0.00057 -0.00093 -0.00001
N6 0.00081 0.00162 0.00158
O1 0.00004 -0.00026 0.00003
O2 -0.00005 0.00133 0.00023
O3 0.01499 0.00411 0.00382
O4 0.00049 -0.00042 -0.00005
O5 -0.00005 0.00011 0.00024
O6 0.00019 0.00094 -0.00041
O7 0.01203 0.00193 -0.00177
O8 -0.00019 0.00004 0.00037
O9 -0.00012 0.00005 0.00027
O10 -0.00011 -0.00191 0.00016
O11 0.00009 -0.00007 -0.00029
O12 0.00004 0.00058 -0.00014

Li8 moved by -0.01500 0.00000 0.00000
H1 0.00047 -0.00085 -0.00176
H2 0.00048 0.00080 0.00121
H3 0.00075 -0.00027 -0.00144
H4 0.00128 -0.00179 0.00448
H5 -0.00150 -0.00016 -0.00133
H6 -0.00353 0.00322 0.00115
H7 0.00199 0.00091 -0.00110
H8 -0.00126 -0.00108 -0.00199
H9 -0.00130 -0.00020 -0.00130
H10 0.00398 0.00149 0.00542
H11 -0.00051 0.00102 -0.00141
H12 -0.00024 0.00074 0.00116
Li1 0.00630 0.00160 0.00096
Li2 0.00031 0.00030 -0.00021
Li3 0.00006 0.00001 -0.00024
Li4 0.00133 -0.00051 -0.00077
Li5 0.00003 -0.00034 0.00044
Li6 0.00005 0.00006 0.00010
Li7 0.00701 0.00083 0.00067
Li8 0.09829 -0.00055 0.00388
Li9 -0.00007 -0.00017 0.00001
Li10 0.00004 -0.00008 0.00004
Li11 -0.05630 -0.00009 -0.00064
Li12 0.00114 0.00031 -0.00154
Li13 -0.00011 0.00027 0.00009
Li14 -0.00468 0.00104 -0.00025
Li15 -0.00045 0.00012 0.00028
Li16 0.00017 0.00003 -0.00001
Li17 -0.00150 -0.00066 0.00029
Li18 -0.00455 0.00045 -0.00121
Li19 0.00017 -0.00001 0.00030
Li20 -0.00021 -0.00007 0.00023
Li21 0.00705 -0.00067 0.00020
Li22 0.00000 -0.00014 -0.00052
Li23 0.00013 -0.00023 0.00006
Li24 0.00164 -0.00060 0.00023
Li25 0.00017 -0.00018 -0.00006
Li26 0.00002 0.00011 0.00027
Li27 -0.00130 -0.00058 -0.00037
Li28 -0.00335 -0.00084 0.00075
Li29 -0.00009 0.00003 0.00041
Li30 0.00009 0.00003 0.00029
N1 -0.01485 0.00332 -0.00987
N2 0.00039 0.00002 0.00055
N3 -0.00753 0.00078 0.00385
N4 -0.00217 -0.00060 0.00040
N5 -0.00198 -0.00047 0.00018
N6 0.00104 -0.00007 0.00091
O1 0.00004 -0.00037 -0.00021
O2 -0.00010 -0.00068 -0.00074
O3 -0.01392 -0.00349 -0.00343
O4 0.00048 -0.00037 -0.00028
O5 -0.00006 0.00017 0.00012
O6 0.00018 -0.00093 0.00015
O7 -0.01311 -0.00235 0.00197
O8 -0.00016 0.00003 0.00006
O9 -0.00012 0.00009 -0.00012
O10 -0.00002 0.00168 -0.00014
O11 -0.00020 -0.00061 0.00016
O12 0.00003 0.00057 -0.00038

Li8 moved by 0.00466 0.01426 0.00000
H1 0.00046 -0.00132 -0.00138
H2 0.00050 0.00059 0.00124
H3 0.00049 -0.00010 -0.00158
H4 -0.00378 0.00416 -0.00101
H5 -0.00141 -0.00019 -0.00140
H6 0.00359 -0.00318 0.00463
H7 0.00216 0.00091 -0.00107
H8 0.00220 0.00343 -0.00018
H9 -0.00099 -0.00031 -0.00152
H10 -0.00246 -0.00543 -0.00105
H11 -0.00039 0.00104 -0.00126
H12 -0.00005 0.00106 -0.00029
Li1 -0.00394 0.02676 0.00008
Li2 0.00017 0.00015 -0.00023
Li3 0.00004 0.00007 -0.00033
Li4 -0.00114 0.00320 0.00237
Li5 -0.00003 -0.00024 0.00034
Li6 0.00008 0.00009 0.00011
Li7 -0.00288 -0.00831 0.00006
Li8 -0.02984 -0.09479 0.00181
Li9 -0.00003 0.00023 0.00045
Li10 0.00000 0.00032 0.00052
Li11 0.01716 -0.01438 0.00052
Li12 0.00028 0.00123 -0.00042
Li13 -0.00013 0.00031 0.00010
Li14 0.00260 -0.00469 -0.00006
Li15 -0.00032 -0.00003 0.00024
Li16 0.00013 -0.00004 -0.00001
Li17 0.00077 0.00201 -0.00159
Li18 0.00076 0.00516 0.00067
Li19 0.00016 -0.00070 0.00028
Li20 -0.00014 -0.00082 0.00022
Li21 -0.00114 0.02763 0.00244
Li22 0.00006 -0.00006 -0.00060
Li23 0.00017 -0.00033 0.00004
Li24 -0.00087 0.00326 -0.00329
Li25 0.00011 -0.00011 -0.00006
Li26 0.00004 0.00017 0.00019
Li27 0.00096 0.00228 0.00143
Li28 0.00214 0.00526 -0.00038
Li29 -0.00004 0.00040 -0.00009
Li30 0.00004 0.00041 -0.00027
N1 0.00033 0.01526 -0.00470
N2 0.00039 -0.00002 0.00107
N3 0.00090 0.00826 0.00275
N4 -0.00214 -0.00038 -0.00031
N5 -0.00172 -0.00726 0.00063
N6 0.00101 0.00016 0.00101
O1 0.00004 -0.00063 -0.00014
O2 0.00001 0.00174 -0.00225
O3 0.00730 0.01920 0.00219
O4 0.00049 -0.00036 -0.00018
O5 -0.00005 0.00029 -0.00018
O6 0.00033 0.00162 0.00174
O7 0.00657 0.01840 -0.00188
O8 -0.00016 0.00011 0.00005
O9 -0.00012 0.00022 0.00029
O10 -0.00013 -0.00312 0.00001
O11 0.00142 -0.00908 0.00045
O12 0.00003 0.00049 -0.00026

Li8 moved by -0.00466 -0.01426 0.00000
H1 0.00016 0.00018 -0.00167
H2 0.00052 -0.00036 0.00121
H3 0.00073 -0.00031 -0.00106
H4 0.00253 -0.00448 0.00405
H5 -0.00127 -0.00055 -0.00161
H6 -0.00230 0.00364 -0.00208
H7 0.00183 0.00068 -0.00173
H8 -0.00344 -0.00307 0.00254
H9 -0.00088 0.00062 -0.00093
H10 0.00348 0.00442 0.00279
H11 -0.00034 0.00068 -0.00098
H12 -0.00006 0.00000 0.00209
Li1 0.00381 -0.02601 0.00111
Li2 0.00043 0.00063 -0.00039
Li3 0.00007 -0.00004 -0.00027
Li4 0.00111 -0.00322 -0.00306
Li5 0.00007 -0.00046 0.00049
Li6 0.00005 0.00005 -0.00004
Li7 0.00297 0.00836 0.00002
Li8 0.03006 0.09489 -0.00310
Li9 0.00009 -0.00049 -0.00031
Li10 -0.00011 -0.00041 -0.00027
Li11 -0.01760 0.01405 -0.00010
Li12 -0.00030 -0.00181 -0.00356
Li13 -0.00010 0.00026 -0.00005
Li14 -0.00261 0.00447 -0.00027
Li15 -0.00058 0.00043 0.00012
Li16 0.00018 0.00006 -0.00013
Li17 -0.00094 -0.00209 0.00135
Li18 -0.00106 -0.00482 -0.00019
Li19 -0.00015 0.00057 0.00018
Li20 0.00011 0.00055 0.00010
Li21 0.00166 -0.02806 -0.00100
Li22 -0.00004 -0.00028 -0.00047
Li23 0.00011 -0.00018 -0.00005
Li24 0.00087 -0.00322 0.00283
Li25 0.00024 -0.00040 -0.00034
Li26 0.00001 0.00006 0.00024
Li27 -0.00113 -0.00236 -0.00133
Li28 -0.00149 -0.00558 0.00080
Li29 0.00008 -0.00026 0.00054
Li30 -0.00008 -0.00026 0.00042
N1 -0.00092 -0.01542 0.00370
N2 0.00010 -0.00099 0.00027
N3 0.00115 -0.00694 -0.00380
N4 -0.00181 -0.00117 0.00201
N5 -0.00084 0.00584 -0.00040
N6 0.00084 0.00139 0.00149
O1 0.00004 0.00000 -0.00004
O2 -0.00015 -0.00108 0.00176
O3 -0.00578 -0.01791 -0.00125
O4 0.00048 -0.00044 -0.00014
O5 -0.00006 -0.00001 0.00054
O6 0.00004 -0.00162 -0.00199
O7 -0.00798 -0.01936 0.00255
O8 -0.00019 -0.00004 0.00040
O9 -0.00012 -0.00008 -0.00012
O10 0.00000 0.00288 0.00001
O11 -0.00154 0.00841 -0.00064
O12 0.00004 0.00066 -0.00025

Li8 moved by 0.00233 0.00235 0.01463
H1 0.00057 -0.00153 -0.00079
H2 0.00023 0.00081 0.00214
H3 0.00086 -0.00077 -0.00122
H4 0.00138 -0.00294 0.00436
H5 -0.00155 -0.00010 -0.00117
H6 0.00316 -0.00380 0.00483
H7 0.00225 0.00092 -0.00086
H8 0.00396 0.00021 0.00299
H9 -0.00142 -0.00006 -0.00113
H10 -0.00518 -0.00020 0.01530
H11 -0.00041 0.00094 -0.00096
H12 0.00029 -0.00010 0.00180
Li1 -0.00186 0.00393 -0.00978
Li2 0.00020 0.00027 0.00148
Li3 0.00005 -0.00007 0.00135
Li4 -0.00067 0.00332 0.00153
Li5 0.00013 -0.00054 0.00206
Li6 0.00005 0.00014 0.00171
Li7 -0.00181 -0.00122 0.02751
Li8 -0.01904 -0.01245 -0.08450
Li9 -0.00016 0.00028 0.00160
Li10 0.00014 0.00038 0.00168
Li11 0.00924 -0.00239 -0.01628
Li12 0.00054 0.00183 0.00015
Li13 -0.00012 0.00036 0.00171
Li14 0.00124 -0.00097 0.00316
Li15 -0.00042 0.00019 0.00202
Li16 0.00016 0.00003 0.00168
Li17 -0.00001 -0.00100 0.00005
Li18 -0.00072 0.00138 -0.00665
Li19 0.00000 -0.00016 0.00218
Li20 0.00000 -0.00024 0.00199
Li21 -0.00009 0.00674 -0.00954
Li22 -0.00002 -0.00027 0.00104
Li23 0.00015 -0.00024 0.00167
Li24 -0.00015 -0.00239 0.00072
Li25 0.00005 -0.00003 0.00160
Li26 0.00004 0.00004 0.00185
Li27 0.00055 0.00178 0.00081
Li28 0.00152 0.00111 -0.00599
Li29 0.00023 -0.00023 0.00161
Li30 -0.00025 -0.00025 0.00147
N1 0.00631 -0.00081 0.01764
N2 0.00046 0.00036 -0.00131
N3 -0.00399 0.00388 0.00947
N4 -0.00222 -0.00039 -0.00217
N5 -0.00154 -0.00219 0.00328
N6 0.00106 0.00008 -0.00072
O1 0.00004 -0.00034 -0.00330
O2 0.00084 -0.00118 -0.00504
O3 0.00649 0.00541 0.02309
O4 0.00049 -0.00028 -0.00359
O5 -0.00003 -0.00008 -0.00331
O6 -0.00072 0.00228 -0.00454
O7 -0.00006 0.00231 0.02122
O8 -0.00008 -0.00013 -0.00323
O9 -0.00014 0.00031 -0.00329
O10 -0.00008 -0.00084 -0.00186
O11 0.00010 -0.00180 0.00602
O12 -0.00004 0.00068 -0.00357

Li8 moved by -0.00233 -0.00235 -0.01463
H1 0.00004 0.00040 -0.00228
H2 0.00079 -0.00059 0.00032
H3 0.00036 0.00037 -0.00142
H4 -0.00265 0.00268 -0.00128
H5 -0.00113 -0.00064 -0.00183
H6 -0.00199 0.00432 -0.00237
H7 0.00174 0.00066 -0.00194
H8 -0.00525 0.00018 -0.00070
H9 -0.00044 0.00038 -0.00132
H10 0.00652 -0.00090 -0.01407
H11 -0.00031 0.00078 -0.00127
H12 -0.00042 0.00115 0.00002
Li1 0.00190 -0.00403 0.01090
Li2 0.00041 0.00051 -0.00210
Li3 0.00006 0.00010 -0.00194
Li4 0.00064 -0.00329 -0.00226
Li5 -0.00009 -0.00016 -0.00123
Li6 0.00007 0.00000 -0.00163
Li7 0.00182 0.00123 -0.02645
Li8 0.01817 0.01148 0.08447
Li9 0.00021 -0.00053 -0.00146
Li10 -0.00025 -0.00046 -0.00143
Li11 -0.00971 0.00210 0.01666
Li12 -0.00057 -0.00247 -0.00413
Li13 -0.00012 0.00021 -0.00166
Li14 -0.00121 0.00075 -0.00347
Li15 -0.00048 0.00020 -0.00166
Li16 0.00016 -0.00002 -0.00182
Li17 -0.00015 0.00091 -0.00033
Li18 0.00046 -0.00103 0.00715
Li19 0.00002 0.00003 -0.00171
Li20 -0.00003 -0.00004 -0.00166
Li21 0.00053 -0.00628 0.01111
Li22 0.00004 -0.00007 -0.00211
Li23 0.00013 -0.00026 -0.00167
Li24 0.00015 0.00240 -0.00124
Li25 0.00030 -0.00049 -0.00200
Li26 0.00001 0.00019 -0.00142
Li27 -0.00072 -0.00183 -0.00075
Li28 -0.00093 -0.00148 0.00639
Li29 -0.00018 0.00037 -0.00117
Li30 0.00019 0.00039 -0.00132
N1 -0.00723 0.00105 -0.01898
N2 0.00002 -0.00139 0.00264
N3 0.00639 -0.00287 -0.01081
N4 -0.00171 -0.00115 0.00387
N5 -0.00100 0.00082 -0.00312
N6 0.00079 0.00147 0.00320
O1 0.00004 -0.00029 0.00311
O2 -0.00095 0.00179 0.00452
O3 -0.00502 -0.00424 -0.02216
O4 0.00047 -0.00052 0.00326
O5 -0.00008 0.00035 0.00367
O6 0.00107 -0.00223 0.00426
O7 -0.00039 -0.00227 -0.02138
O8 -0.00027 0.00020 0.00367
O9 -0.00010 -0.00016 0.00344
O10 -0.00005 0.00061 0.00192
O11 -0.00021 0.00112 -0.00613
O12 0.00011 0.00047 0.00304

Li9 moved by 0.01500 0.00000 0.00000
H1 0.00030 -0.00058 -0.00152
H2 0.00052 0.00011 0.00121
H3 0.00060 -0.00020 -0.00134
H4 -0.00062 -0.00015 0.00158
H5 -0.00134 -0.00037 -0.00150
H6 0.00063 0.00022 0.00129
H7 0.00200 0.00079 -0.00139
H8 -0.00061 0.00021 0.00120
H9 -0.00093 0.00016 -0.00124
H10 0.00053 -0.00053 0.00078
H11 -0.00036 0.00087 -0.00113
H12 -0.00007 0.00054 0.00089
Li1 0.00022 0.00025 0.00056
Li2 0.00010 0.00031 -0.00033
Li3 -0.00137 0.00062 0.00015
Li4 0.00469 0.00118 -0.00041
Li5 -0.00007 -0.00030 0.00056
Li6 -0.00744 -0.00061 -0.00075
Li7 0.00138 -0.00055 -0.00013
Li8 0.00012 0.00001 0.00013
Li9 -0.08923 -0.00941 0.00043
Li10 0.05624 0.00018 0.00011
Li11 -0.00034 -0.00026 -0.00005
Li12 -0.00003 -0.00030 -0.00197
Li13 0.00472 -0.00080 0.00050
Li14 -0.00142 -0.00069 -0.00043
Li15 -0.00023 0.00009 0.00012
Li16 0.00121 0.00061 -0.00064
Li17 0.00120 -0.00061 0.00012
Li18 -0.00003 0.00007 0.00044
Li19 0.00416 -0.00015 0.00132
Li20 -0.00651 -0.00026 0.00086
Li21 0.00013 0.00006 0.00090
Li22 0.00011 -0.00014 -0.00041
Li23 -0.00131 0.00033 -0.00041
Li24 -0.00140 -0.00060 0.00008
Li25 0.00008 -0.00021 -0.00035
Li26 0.00135 0.00062 0.00058
Li27 -0.00751 0.00070 0.00017
Li28 0.00011 0.00002 0.00022
Li29 0.00421 0.00008 -0.00084
Li30 -0.00649 -0.00031 -0.00062
N1 -0.00018 -0.00016 -0.00039
N2 0.00025 -0.00053 0.00065
N3 0.00097 0.00069 -0.00048
N4 -0.00196 -0.00076 0.00088
N5 -0.00128 -0.00071 0.00004
N6 0.00093 0.00080 0.00125
O1 0.01416 0.00345 0.00351
O2 0.00930 0.00154 0.00071
O3 0.00025 -0.00097 -0.00019
O4 0.00055 0.00054 0.00013
O5 0.01196 0.00199 -0.00190
O6 0.00027 -0.00030 -0.00005
O7 -0.00017 0.00200 -0.00020
O8 0.00008 0.00105 -0.00020
O9 -0.00007 0.00049 0.00004
O10 0.00765 0.00237 -0.00227
O11 -0.00001 -0.00125 0.00001
O12 0.00000 -0.00118 -0.00034

Li9 moved by -0.01500 0.00000 0.00000
H1 0.00031 -0.00056 -0.00153
H2 0.00050 0.00011 0.00125
H3 0.00062 -0.00020 -0.00130
H4 -0.00063 -0.00017 0.00153
H5 -0.00134 -0.00037 -0.00151
H6 0.00064 0.00024 0.00124
H7 0.00199 0.00080 -0.00141
H8 -0.00061 0.00022 0.00120
H9 -0.00094 0.00016 -0.00121
H10 0.00053 -0.00052 0.00078
H11 -0.00036 0.00085 -0.00111
H12 -0.00007 0.00051 0.00092
Li1 -0.00019 -0.00017 0.00060
Li2 0.00051 0.00047 -0.00029
Li3 0.00148 -0.00060 -0.00075
Li4 -0.00472 -0.00121 -0.00041
Li5 0.00011 -0.00039 0.00027
Li6 0.00757 0.00075 0.00060
Li7 -0.00128 0.00059 0.00041
Li8 -0.00007 0.00020 0.00052
Li9 0.08924 0.00914 -0.00065
Li10 -0.05635 -0.00027 0.00013
Li11 -0.00012 -0.00005 0.00043
Li12 -0.00001 -0.00029 -0.00199
Li13 -0.00496 0.00138 -0.00035
Li14 0.00143 0.00049 0.00013
Li15 -0.00067 0.00030 0.00023
Li16 -0.00089 -0.00060 0.00050
Li17 -0.00138 0.00054 -0.00039
Li18 -0.00023 0.00026 0.00003
Li19 -0.00415 -0.00006 -0.00086
Li20 0.00648 0.00018 -0.00053
Li21 0.00029 0.00022 0.00056
Li22 -0.00009 -0.00020 -0.00067
Li23 0.00158 -0.00083 0.00039
Li24 0.00140 0.00064 -0.00057
Li25 0.00027 -0.00030 -0.00005
Li26 -0.00129 -0.00038 -0.00014
Li27 0.00735 -0.00076 0.00014
Li28 0.00049 -0.00036 0.00017
Li29 -0.00417 0.00014 0.00129
Li30 0.00645 0.00026 0.00078
N1 -0.00019 -0.00017 -0.00049
N2 0.00024 -0.00049 0.00068
N3 0.00095 0.00069 -0.00048
N4 -0.00199 -0.00077 0.00082
N5 -0.00126 -0.00069 0.00014
N6 0.00092 0.00074 0.00125
O1 -0.01331 -0.00342 -0.00310
O2 -0.00882 -0.00130 -0.00162
O3 0.00014 0.00099 0.00004
O4 0.00041 -0.00134 -0.00046
O5 -0.01281 -0.00230 0.00283
O6 0.00011 0.00031 -0.00020
O7 -0.00008 -0.00177 -0.00018
O8 -0.00043 -0.00098 0.00063
O9 -0.00017 -0.00035 0.00011
O10 -0.00840 -0.00225 0.00191
O11 -0.00011 0.00057 -0.00014
O12 0.00007 0.00232 -0.00017

Li9 moved by 0.00466 0.01426 0.00000
H1 0.00031 -0.00060 -0.00144
H2 0.00053 0.00016 0.00122
H3 0.00064 -0.00018 -0.00133
H4 -0.00059 -0.00022 0.00152
H5 -0.00135 -0.00033 -0.00152
H6 0.00060 0.00027 0.00125
H7 0.00197 0.00083 -0.00144
H8 -0.00061 0.00022 0.00118
H9 -0.00096 0.00011 -0.00125
H10 0.00052 -0.00053 0.00083
H11 -0.00035 0.00084 -0.00108
H12 -0.00010 0.00048 0.00097
Li1 0.00014 -0.00058 0.00061
Li2 0.00041 -0.00025 -0.00035
Li3 -0.00088 0.00319 0.00267
Li4 0.00041 -0.00388 -0.00035
Li5 0.00006 -0.00005 0.00075
Li6 -0.00297 -0.00878 0.00007
Li7 -0.00008 0.00193 0.00140
Li8 0.00009 0.00043 0.00060
Li9 -0.03659 -0.08868 -0.00281
Li10 0.01726 -0.01479 0.00015
Li11 -0.00031 0.00014 0.00049
Li12 -0.00002 -0.00024 -0.00203
Li13 0.00247 -0.00426 0.00016
Li14 0.00009 0.00273 0.00245
Li15 -0.00052 -0.00046 0.00005
Li16 0.00104 0.00194 -0.00139
Li17 -0.00020 0.00175 -0.00140
Li18 -0.00007 0.00046 -0.00007
Li19 0.00118 0.00517 0.00030
Li20 -0.00204 0.02682 0.00025
Li21 0.00013 0.00041 0.00048
Li22 -0.00003 0.00011 -0.00020
Li23 -0.00088 0.00296 -0.00278
Li24 0.00013 0.00262 -0.00274
Li25 0.00022 0.00011 -0.00056
Li26 0.00097 0.00215 0.00172
Li27 -0.00173 -0.00840 0.00014
Li28 0.00016 -0.00076 0.00019
Li29 0.00132 0.00524 -0.00009
Li30 -0.00214 0.02744 -0.00057
N1 -0.00017 -0.00004 -0.00057
N2 0.00024 -0.00036 0.00058
N3 0.00100 0.00047 -0.00049
N4 -0.00199 -0.00066 0.00096
N5 -0.00129 -0.00059 0.00019
N6 0.00091 0.00059 0.00122
O1 0.00771 0.01891 0.00257
O2 0.00451 0.01355 -0.00325
O3 0.00019 0.00093 -0.00191
O4 0.00065 0.00117 -0.00192
O5 0.00481 0.01670 -0.00004
O6 -0.00094 -0.00849 -0.00005
O7 -0.00011 -0.00167 -0.00017
O8 0.00006 0.00172 0.00207
O9 0.00129 -0.00854 -0.00008
O10 0.00496 0.01262 0.00355
O11 -0.00004 0.00054 0.00170
O12 -0.00004 -0.00235 -0.00047

Li9 moved by -0.00466 -0.01426 0.00000
H1 0.00030 -0.00054 -0.00161
H2 0.00050 0.00007 0.00124
H3 0.00058 -0.00023 -0.00131
H4 -0.00066 -0.00010 0.00160
H5 -0.00133 -0.00040 -0.00149
H6 0.00066 0.00019 0.00128
H7 0.00202 0.00075 -0.00136
H8 -0.00062 0.00021 0.00122
H9 -0.00090 0.00020 -0.00120
H10 0.00054 -0.00052 0.00073
H11 -0.00037 0.00088 -0.00116
H12 -0.00005 0.00058 0.00085
Li1 -0.00011 0.00066 0.00056
Li2 0.00020 0.00103 -0.00028
Li3 0.00101 -0.00315 -0.00322
Li4 -0.00044 0.00385 -0.00037
Li5 -0.00002 -0.00065 0.00008
Li6 0.00309 0.00892 -0.00023
Li7 0.00015 -0.00187 -0.00112
Li8 -0.00004 -0.00021 0.00005
Li9 0.03650 0.08833 0.00110
Li10 -0.01737 0.01471 0.00014
Li11 -0.00015 -0.00044 -0.00011
Li12 -0.00002 -0.00035 -0.00193
Li13 -0.00272 0.00483 -0.00013
Li14 -0.00006 -0.00295 -0.00281
Li15 -0.00038 0.00086 0.00031
Li16 -0.00072 -0.00191 0.00125
Li17 0.00004 -0.00185 0.00111
Li18 -0.00019 -0.00013 0.00054
Li19 -0.00122 -0.00531 0.00018
Li20 0.00213 -0.02779 0.00010
Li21 0.00029 -0.00012 0.00098
Li22 0.00005 -0.00045 -0.00087
Li23 0.00115 -0.00346 0.00282
Li24 -0.00014 -0.00257 0.00219
Li25 0.00013 -0.00062 0.00016
Li26 -0.00092 -0.00193 -0.00127
Li27 0.00157 0.00834 0.00018
Li28 0.00044 0.00042 0.00020
Li29 -0.00123 -0.00510 0.00055
Li30 0.00197 -0.02660 0.00073
N1 -0.00020 -0.00030 -0.00032
N2 0.00025 -0.00066 0.00076
N3 0.00092 0.00091 -0.00047
N4 -0.00196 -0.00087 0.00074
N5 -0.00125 -0.00081 -0.00001
N6 0.00094 0.00096 0.00128
O1 -0.00649 -0.01833 -0.00168
O2 -0.00450 -0.01319 0.00260
O3 0.00020 -0.00092 0.00176
O4 0.00033 -0.00195 0.00160
O5 -0.00594 -0.01750 0.00138
O6 0.00131 0.00849 -0.00014
O7 -0.00014 0.00190 -0.00020
O8 -0.00041 -0.00166 -0.00162
O9 -0.00153 0.00868 0.00018
O10 -0.00523 -0.01257 -0.00367
O11 -0.00007 -0.00120 -0.00182
O12 0.00011 0.00349 -0.00005

Li9 moved by 0.00233 0.00235 0.01463
H1 0.00034 -0.00097 -0.00127
H2 0.00043 0.00004 0.00164
H3 0.00095 -0.00031 -0.00128
H4 -0.00040 -0.00004 0.00178
H5 -0.00156 -0.00035 -0.00106
H6 0.00041 0.00011 0.00145
H7 0.00226 0.00070 -0.00093
H8 -0.00055 0.00024 0.00161
H9 -0.00127 0.00027 -0.00116
H10 0.00055 -0.00030 0.00118
H11 -0.00043 0.00131 -0.00084
H12 -0.00005 0.00037 0.00130
Li1 0.00018 0.00011 0.00241
Li2 0.00024 0.00030 0.00166
Li3 -0.00048 0.00345 0.00170
Li4 0.00055 -0.00049 0.00295
Li5 0.00023 -0.00004 0.00196
Li6 -0.00199 -0.00130 0.02978
Li7 -0.00020 0.00163 0.00078
Li8 0.00010 0.00052 0.00182
Li9 -0.01520 -0.01834 -0.09712
Li10 0.00872 -0.00249 -0.01686
Li11 -0.00050 0.00009 0.00172
Li12 -0.00003 -0.00035 -0.00029
Li13 0.00118 -0.00044 0.00347
Li14 0.00028 0.00304 0.00170
Li15 -0.00043 0.00019 0.00201
Li16 0.00018 -0.00082 0.00028
Li17 0.00041 -0.00114 0.00019
Li18 -0.00022 -0.00010 0.00177
Li19 -0.00037 0.00061 -0.00595
Li20 -0.00037 0.00418 -0.00997
Li21 0.00033 -0.00011 0.00220
Li22 -0.00013 0.00023 0.00098
Li23 0.00011 -0.00250 0.00090
Li24 -0.00057 -0.00222 0.00083
Li25 -0.00002 -0.00059 0.00135
Li26 0.00058 0.00187 0.00100
Li27 -0.00109 -0.00127 0.02858
Li28 0.00032 -0.00031 0.00216
Li29 0.00170 0.00090 -0.00625
Li30 -0.00173 0.00407 -0.01030
N1 -0.00022 -0.00029 -0.00275
N2 0.00028 -0.00069 -0.00133
N3 0.00083 0.00040 -0.00278
N4 -0.00209 -0.00011 -0.00161
N5 -0.00117 -0.00031 -0.00231
N6 0.00110 0.00022 -0.00111
O1 0.00578 0.00474 0.02275
O2 0.00351 -0.00084 0.01610
O3 -0.00042 -0.00158 -0.00482
O4 0.00129 -0.00185 -0.00495
O5 0.00030 0.00324 0.02063
O6 0.00000 -0.00145 0.00563
O7 -0.00015 0.00008 -0.00243
O8 -0.00086 0.00214 -0.00440
O9 0.00020 -0.00139 0.00601
O10 -0.00135 0.00669 0.01577
O11 0.00053 0.00127 -0.00411
O12 -0.00006 0.00001 -0.00219

Li9 moved by -0.00233 -0.00235 -0.01463
H1 0.00028 -0.00017 -0.00178
H2 0.00060 0.00019 0.00081
H3 0.00027 -0.00009 -0.00136
H4 -0.00085 -0.00028 0.00134
H5 -0.00112 -0.00038 -0.00195
H6 0.00086 0.00035 0.00108
H7 0.00173 0.00088 -0.00187
H8 -0.00068 0.00019 0.00079
H9 -0.00060 0.00004 -0.00129
H10 0.00050 -0.00075 0.00038
H11 -0.00030 0.00042 -0.00140
H12 -0.00009 0.00068 0.00052
Li1 -0.00016 -0.00003 -0.00125
Li2 0.00037 0.00048 -0.00227
Li3 0.00061 -0.00335 -0.00229
Li4 -0.00062 0.00048 -0.00368
Li5 -0.00018 -0.00065 -0.00113
Li6 0.00203 0.00138 -0.02888
Li7 0.00028 -0.00159 -0.00047
Li8 -0.00006 -0.00031 -0.00116
Li9 0.01436 0.01721 0.09716
Li10 -0.00884 0.00242 0.01712
Li11 0.00004 -0.00041 -0.00134
Li12 -0.00001 -0.00025 -0.00366
Li13 -0.00138 0.00101 -0.00341
Li14 -0.00025 -0.00332 -0.00202
Li15 -0.00046 0.00020 -0.00165
Li16 0.00014 0.00083 -0.00045
Li17 -0.00058 0.00106 -0.00043
Li18 -0.00004 0.00044 -0.00130
Li19 0.00038 -0.00072 0.00642
Li20 0.00035 -0.00427 0.01035
Li21 0.00009 0.00040 -0.00073
Li22 0.00014 -0.00057 -0.00206
Li23 0.00016 0.00196 -0.00092
Li24 0.00057 0.00229 -0.00132
Li25 0.00036 0.00007 -0.00175
Li26 -0.00053 -0.00162 -0.00059
Li27 0.00100 0.00129 -0.02932
Li28 0.00028 -0.00002 -0.00177
Li29 -0.00166 -0.00079 0.00670
Li30 0.00168 -0.00412 0.01041
N1 -0.00015 -0.00004 0.00186
N2 0.00021 -0.00034 0.00266
N3 0.00108 0.00099 0.00183
N4 -0.00186 -0.00143 0.00330
N5 -0.00137 -0.00110 0.00249
N6 0.00075 0.00132 0.00360
O1 -0.00463 -0.00427 -0.02189
O2 -0.00323 0.00103 -0.01720
O3 0.00084 0.00164 0.00469
O4 -0.00029 0.00102 0.00460
O5 -0.00063 -0.00316 -0.02001
O6 0.00038 0.00147 -0.00591
O7 -0.00011 0.00015 0.00202
O8 0.00048 -0.00202 0.00481
O9 -0.00043 0.00152 -0.00582
O10 0.00081 -0.00654 -0.01634
O11 -0.00067 -0.00197 0.00399
O12 0.00013 0.00113 0.00171

Li10 moved by 0.01500 0.00000 0.00000
H1 0.00031 -0.00056 -0.00153
H2 0.00050 0.00011 0.00125
H3 0.00062 -0.00020 -0.00130
H4 -0.00063 -0.00017 0.00153
H5 -0.00134 -0.00037 -0.00151
H6 0.00064 0.00024 0.00124
H7 0.00199 0.00080 -0.00141
H8 -0.00061 0.00022 0.00120
H9 -0.00094 0.00016 -0.00121
H10 0.00053 -0.00052 0.00078
H11 -0.00036 0.00085 -0.00111
H12 -0.00007 0.00051 0.00092
Li1 -0.00020 -0.00017 0.00060
Li2 0.00050 0.00047 -0.00029
Li3 0.00136 -0.00059 -0.00070
Li4 -0.00769 -0.00070 -0.00023
Li5 0.00011 -0.00039 0.00029
Li6 0.00470 0.00120 0.00033
Li7 -0.00145 0.00058 0.00037
Li8 -0.00007 0.00020 0.00053
Li9 0.05633 -0.00029 0.00013
Li10 -0.08864 0.00697 -0.00052
Li11 -0.00011 -0.00005 0.00042
Li12 -0.00001 -0.00029 -0.00199
Li13 -0.00785 0.00095 -0.00107
Li14 0.00130 0.00047 0.00014
Li15 -0.00067 0.00031 0.00024
Li16 -0.00099 -0.00071 0.00070
Li17 -0.00151 0.00052 -0.00037
Li18 -0.00023 0.00026 0.00002
Li19 -0.00648 0.00014 -0.00050
Li20 0.00418 -0.00004 -0.00089
Li21 0.00029 0.00022 0.00057
Li22 -0.00009 -0.00020 -0.00068
Li23 0.00145 -0.00080 0.00036
Li24 0.00127 0.00062 -0.00057
Li25 0.00027 -0.00030 -0.00006
Li26 -0.00147 -0.00040 -0.00021
Li27 0.00463 -0.00121 -0.00002
Li28 0.00049 -0.00035 0.00018
Li29 -0.00643 -0.00007 0.00093
Li30 0.00412 0.00028 0.00114
N1 -0.00019 -0.00017 -0.00049
N2 0.00024 -0.00049 0.00068
N3 0.00095 0.00069 -0.00048
N4 -0.00199 -0.00077 0.00081
N5 -0.00126 -0.00069 0.00013
N6 0.00092 0.00074 0.00125
O1 0.01210 -0.00211 -0.00194
O2 0.00913 -0.00086 -0.00112
O3 0.00020 0.00099 0.00005
O4 0.00049 -0.00133 -0.00044
O5 0.01282 -0.00222 0.00253
O6 0.00017 0.00031 -0.00019
O7 -0.00015 -0.00177 -0.00018
O8 -0.00031 -0.00097 0.00060
O9 0.00009 -0.00032 0.00013
O10 0.00911 -0.00163 0.00122
O11 -0.00004 0.00058 -0.00015
O12 -0.00004 0.00234 -0.00016

Li10 moved by -0.01500 0.00000 0.00000
H1 0.00030 -0.00058 -0.00152
H2 0.00052 0.00011 0.00121
H3 0.00060 -0.00020 -0.00134
H4 -0.00062 -0.00015 0.00158
H5 -0.00134 -0.00037 -0.00150
H6 0.00063 0.00022 0.00129
H7 0.00200 0.00079 -0.00139
H8 -0.00061 0.00021 0.00120
H9 -0.00093 0.00016 -0.00124
H10 0.00053 -0.00053 0.00078
H11 -0.00036 0.00087 -0.00113
H12 -0.00007 0.00054 0.00089
Li1 0.00022 0.00025 0.00056
Li2 0.00011 0.00031 -0.00033
Li3 -0.00125 0.00063 0.00012
Li4 0.00766 0.00068 -0.00026
Li5 -0.00007 -0.00030 0.00054
Li6 -0.00458 -0.00106 -0.00017
Li7 0.00154 -0.00052 -0.00006
Li8 0.00012 0.00001 0.00012
Li9 -0.05626 0.00005 0.00001
Li10 0.08857 -0.00705 0.00050
Li11 -0.00034 -0.00026 -0.00004
Li12 -0.00003 -0.00030 -0.00197
Li13 0.00763 -0.00037 0.00089
Li14 -0.00130 -0.00070 -0.00046
Li15 -0.00023 0.00008 0.00012
Li16 0.00131 0.00073 -0.00084
Li17 0.00135 -0.00062 0.00011
Li18 -0.00003 0.00007 0.00045
Li19 0.00650 -0.00008 0.00095
Li20 -0.00422 -0.00032 0.00122
Li21 0.00013 0.00007 0.00089
Li22 0.00011 -0.00014 -0.00039
Li23 -0.00117 0.00029 -0.00035
Li24 -0.00125 -0.00056 0.00005
Li25 0.00008 -0.00021 -0.00034
Li26 0.00151 0.00062 0.00063
Li27 -0.00479 0.00115 0.00000
Li28 0.00011 0.00002 0.00021
Li29 0.00647 0.00001 -0.00049
Li30 -0.00417 -0.00005 -0.00099
N1 -0.00018 -0.00016 -0.00039
N2 0.00025 -0.00053 0.00065
N3 0.00097 0.00069 -0.00048
N4 -0.00196 -0.00076 0.00088
N5 -0.00128 -0.00071 0.00004
N6 0.00093 0.00080 0.00125
O1 -0.01280 0.00209 0.00231
O2 -0.00993 0.00109 0.00019
O3 0.00018 -0.00097 -0.00021
O4 0.00048 0.00053 0.00011
O5 -0.01218 0.00192 -0.00160
O6 0.00021 -0.00031 -0.00006
O7 -0.00010 0.00200 -0.00020
O8 -0.00004 0.00104 -0.00017
O9 -0.00033 0.00047 0.00002
O10 -0.00863 0.00179 -0.00160
O11 -0.00007 -0.00125 0.00003
O12 0.00011 -0.00120 -0.00035

Li10 moved by 0.00466 0.01426 0.00000
H1 0.00031 -0.00059 -0.00144
H2 0.00052 0.00016 0.00123
H3 0.00064 -0.00018 -0.00131
H4 -0.00059 -0.00023 0.00151
H5 -0.00135 -0.00034 -0.00152
H6 0.00060 0.00028 0.00124
H7 0.00197 0.00083 -0.00144
H8 -0.00061 0.00022 0.00118
H9 -0.00096 0.00011 -0.00124
H10 0.00052 -0.00053 0.00083
H11 -0.00035 0.00084 -0.00107
H12 -0.00009 0.00047 0.00098
Li1 0.00001 -0.00070 0.00063
Li2 0.00053 -0.00019 -0.00033
Li3 -0.00011 0.00176 0.00094
Li4 -0.00302 -0.00907 -0.00020
Li5 0.00012 -0.00008 0.00066
Li6 0.00037 -0.00374 0.00029
Li7 -0.00095 0.00337 0.00306
Li8 0.00003 0.00049 0.00074
Li9 0.01772 -0.01500 0.00003
Li10 -0.02088 -0.08224 0.00035
Li11 -0.00024 0.00021 0.00064
Li12 -0.00001 -0.00024 -0.00203
Li13 -0.00189 -0.00840 -0.00042
Li14 0.00093 0.00212 0.00127
Li15 -0.00065 -0.00038 0.00009
Li16 0.00043 0.00196 -0.00179
Li17 -0.00108 0.00309 -0.00293
Li18 -0.00013 0.00052 -0.00020
Li19 -0.00224 0.02691 -0.00169
Li20 0.00141 0.00515 -0.00029
Li21 0.00018 0.00046 0.00038
Li22 -0.00009 0.00008 -0.00028
Li23 -0.00001 0.00162 -0.00118
Li24 0.00095 0.00215 -0.00166
Li25 0.00027 0.00008 -0.00045
Li26 0.00015 0.00280 0.00286
Li27 0.00245 -0.00466 0.00005
Li28 0.00028 -0.00088 0.00019
Li29 -0.00237 0.02747 0.00046
Li30 0.00144 0.00532 0.00035
N1 -0.00017 -0.00004 -0.00062
N2 0.00023 -0.00035 0.00058
N3 0.00099 0.00047 -0.00050
N4 -0.00200 -0.00067 0.00092
N5 -0.00127 -0.00058 0.00020
N6 0.00091 0.00057 0.00120
O1 0.00221 0.01549 -0.00075
O2 0.00132 0.01297 -0.00359
O3 0.00019 0.00156 -0.00188
O4 0.00043 0.00056 -0.00210
O5 0.00237 0.01566 0.00115
O6 0.00132 -0.00825 -0.00010
O7 -0.00015 -0.00285 -0.00018
O8 -0.00027 0.00106 0.00224
O9 -0.00136 -0.00882 -0.00002
O10 0.00104 0.01230 0.00367
O11 -0.00006 0.00111 0.00163
O12 0.00004 -0.00123 -0.00042

Li10 moved by -0.00466 -0.01426 0.00000
H1 0.00030 -0.00055 -0.00161
H2 0.00050 0.00007 0.00122
H3 0.00058 -0.00023 -0.00132
H4 -0.00065 -0.00009 0.00161
H5 -0.00133 -0.00040 -0.00149
H6 0.00066 0.00018 0.00129
H7 0.00202 0.00075 -0.00136
H8 -0.00062 0.00020 0.00121
H9 -0.00090 0.00020 -0.00121
H10 0.00054 -0.00052 0.00073
H11 -0.00037 0.00088 -0.00117
H12 -0.00005 0.00058 0.00083
Li1 0.00001 0.00078 0.00054
Li2 0.00008 0.00097 -0.00030
Li3 0.00024 -0.00174 -0.00152
Li4 0.00299 0.00905 -0.00028
Li5 -0.00007 -0.00062 0.00017
Li6 -0.00025 0.00387 -0.00023
Li7 0.00103 -0.00333 -0.00280
Li8 0.00002 -0.00027 -0.00008
Li9 -0.01766 0.01474 0.00007
Li10 0.02085 0.08218 0.00112
Li11 -0.00022 -0.00052 -0.00026
Li12 -0.00003 -0.00035 -0.00193
Li13 0.00166 0.00898 0.00022
Li14 -0.00093 -0.00233 -0.00160
Li15 -0.00025 0.00078 0.00027
Li16 -0.00009 -0.00194 0.00168
Li17 0.00092 -0.00318 0.00262
Li18 -0.00013 -0.00019 0.00066
Li19 0.00237 -0.02774 0.00219
Li20 -0.00150 -0.00544 0.00059
Li21 0.00024 -0.00018 0.00108
Li22 0.00011 -0.00043 -0.00080
Li23 0.00028 -0.00211 0.00120
Li24 -0.00094 -0.00211 0.00114
Li25 0.00007 -0.00059 0.00005
Li26 -0.00012 -0.00257 -0.00238
Li27 -0.00262 0.00459 0.00006
Li28 0.00032 0.00055 0.00021
Li29 0.00228 -0.02664 -0.00004
Li30 -0.00143 -0.00516 -0.00021
N1 -0.00020 -0.00030 -0.00027
N2 0.00026 -0.00067 0.00075
N3 0.00093 0.00091 -0.00046
N4 -0.00194 -0.00087 0.00077
N5 -0.00127 -0.00082 -0.00003
N6 0.00094 0.00097 0.00129
O1 -0.00238 -0.01582 0.00075
O2 -0.00225 -0.01325 0.00233
O3 0.00019 -0.00154 0.00171
O4 0.00054 -0.00134 0.00177
O5 -0.00226 -0.01565 -0.00061
O6 -0.00094 0.00826 -0.00011
O7 -0.00010 0.00308 -0.00020
O8 -0.00008 -0.00101 -0.00180
O9 0.00112 0.00897 0.00011
O10 -0.00046 -0.01165 -0.00437
O11 -0.00005 -0.00178 -0.00176
O12 0.00003 0.00237 -0.00010

Li10 moved by 0.00233 0.00235 0.01463
H1 0.00034 -0.00097 -0.00127
H2 0.00042 0.00004 0.00164
H3 0.00095 -0.00031 -0.00126
H4 -0.00040 -0.00004 0.00176
H5 -0.00156 -0.00035 -0.00107
H6 0.00041 0.00012 0.00145
H7 0.00226 0.00071 -0.00094
H8 -0.00055 0.00024 0.00161
H9 -0.00127 0.00027 -0.00116
H10 0.00055 -0.00030 0.00118
H11 -0.00043 0.00130 -0.00084
H12 -0.00005 0.00036 0.00131
Li1 0.00012 0.00004 0.00259
Li2 0.00032 0.00031 0.00150
Li3 -0.00016 0.00159 0.00036
Li4 -0.00124 -0.00153 0.02915
Li5 0.00025 -0.00005 0.00190
Li6 0.00087 -0.00037 0.00344
Li7 -0.00070 0.00351 0.00210
Li8 0.00009 0.00056 0.00190
Li9 0.00880 -0.00261 -0.01692
Li10 -0.01284 -0.01277 -0.09908
Li11 -0.00046 0.00012 0.00176
Li12 -0.00002 -0.00034 -0.00030
Li13 -0.00216 -0.00092 0.03063
Li14 0.00065 0.00167 0.00060
Li15 -0.00052 0.00021 0.00222
Li16 -0.00019 -0.00181 0.00111
Li17 0.00007 -0.00221 0.00083
Li18 -0.00027 -0.00008 0.00172
Li19 -0.00169 0.00280 -0.01031
Li20 0.00168 0.00069 -0.00639
Li21 0.00034 -0.00008 0.00213
Li22 -0.00018 0.00023 0.00097
Li23 0.00055 -0.00141 0.00032
Li24 -0.00011 -0.00088 0.00003
Li25 0.00004 -0.00058 0.00137
Li26 0.00019 0.00332 0.00209
Li27 0.00077 -0.00092 0.00334
Li28 0.00037 -0.00038 0.00199
Li29 -0.00036 0.00458 -0.00984
Li30 -0.00040 0.00092 -0.00608
N1 -0.00020 -0.00028 -0.00276
N2 0.00025 -0.00066 -0.00132
N3 0.00083 0.00039 -0.00278
N4 -0.00208 -0.00011 -0.00161
N5 -0.00118 -0.00030 -0.00229
N6 0.00110 0.00020 -0.00111
O1 0.00010 0.00206 0.02044
O2 -0.00049 -0.00096 0.01625
O3 0.00086 -0.00129 -0.00481
O4 -0.00035 -0.00216 -0.00505
O5 0.00316 0.00248 0.02152
O6 0.00036 -0.00133 0.00565
O7 -0.00015 -0.00051 -0.00241
O8 0.00088 0.00172 -0.00407
O9 -0.00022 -0.00149 0.00597
O10 0.00324 0.00551 0.01709
O11 -0.00064 0.00155 -0.00410
O12 -0.00004 0.00054 -0.00219

Li10 moved by -0.00233 -0.00235 -0.01463
H1 0.00027 -0.00017 -0.00178
H2 0.00060 0.00019 0.00082
H3 0.00027 -0.00009 -0.00137
H4 -0.00085 -0.00028 0.00135
H5 -0.00112 -0.00039 -0.00194
H6 0.00085 0.00034 0.00108
H7 0.00173 0.00088 -0.00186
H8 -0.00068 0.00019 0.00079
H9 -0.00059 0.00004 -0.00129
H10 0.00050 -0.00075 0.00038
H11 -0.00030 0.00042 -0.00140
H12 -0.00009 0.00069 0.00051
Li1 -0.00010 0.00004 -0.00143
Li2 0.00029 0.00047 -0.00212
Li3 0.00027 -0.00153 -0.00097
Li4 0.00126 0.00157 -0.03072
Li5 -0.00020 -0.00063 -0.00107
Li6 -0.00071 0.00049 -0.00336
Li7 0.00077 -0.00352 -0.00181
Li8 -0.00005 -0.00035 -0.00124
Li9 -0.00874 0.00233 0.01705
Li10 0.01345 0.01341 0.09955
Li11 0.00000 -0.00043 -0.00138
Li12 -0.00001 -0.00025 -0.00365
Li13 0.00181 0.00141 -0.02974
Li14 -0.00065 -0.00190 -0.00090
Li15 -0.00038 0.00018 -0.00186
Li16 0.00051 0.00180 -0.00126
Li17 -0.00022 0.00214 -0.00107
Li18 0.00001 0.00042 -0.00125
Li19 0.00170 -0.00273 0.01079
Li20 -0.00172 -0.00094 0.00672
Li21 0.00007 0.00037 -0.00066
Li22 0.00019 -0.00056 -0.00205
Li23 -0.00028 0.00090 -0.00035
Li24 0.00011 0.00093 -0.00051
Li25 0.00030 0.00007 -0.00178
Li26 -0.00015 -0.00302 -0.00166
Li27 -0.00096 0.00085 -0.00327
Li28 0.00022 0.00005 -0.00160
Li29 0.00038 -0.00461 0.01022
Li30 0.00036 -0.00080 0.00623
N1 -0.00017 -0.00005 0.00187
N2 0.00024 -0.00036 0.00265
N3 0.00109 0.00099 0.00182
N4 -0.00187 -0.00143 0.00330
N5 -0.00136 -0.00111 0.00246
N6 0.00076 0.00135 0.00360
O1 -0.00057 -0.00216 -0.02007
O2 -0.00048 0.00077 -0.01773
O3 -0.00051 0.00134 0.00466
O4 0.00128 0.00133 0.00469
O5 -0.00272 -0.00276 -0.02055
O6 0.00001 0.00135 -0.00593
O7 -0.00010 0.00074 0.00200
O8 -0.00119 -0.00162 0.00450
O9 -0.00003 0.00162 -0.00578
O10 -0.00320 -0.00557 -0.01739
O11 0.00055 -0.00226 0.00399
O12 0.00011 0.00059 0.00171

Li11 moved by 0.01500 0.00000 0.00000
H1 0.00048 -0.00084 -0.00175
H2 0.00056 0.00077 0.00105
H3 0.00078 -0.00024 -0.00147
H4 0.00116 -0.00314 0.00535
H5 -0.00146 -0.00020 -0.00137
H6 -0.00377 0.00261 0.00048
H7 0.00200 0.00089 -0.00116
H8 -0.00222 -0.00090 -0.00129
H9 -0.00126 -0.00021 -0.00129
H10 0.00467 0.00141 0.00351
H11 -0.00052 0.00100 -0.00145
H12 -0.00038 0.00067 0.00112
Li1 0.00447 0.00064 0.00209
Li2 0.00030 0.00029 -0.00039
Li3 0.00006 0.00002 -0.00042
Li4 0.00141 -0.00062 -0.00075
Li5 0.00003 -0.00033 0.00025
Li6 0.00005 0.00005 -0.00007
Li7 0.00465 0.00119 0.00029
Li8 0.05610 0.00005 0.00108
Li9 -0.00008 -0.00017 -0.00018
Li10 0.00006 -0.00009 -0.00012
Li11 -0.09675 -0.00220 0.00065
Li12 0.00076 0.00010 -0.00173
Li13 -0.00011 0.00027 -0.00008
Li14 -0.00775 0.00054 -0.00106
Li15 -0.00044 0.00011 0.00009
Li16 0.00017 0.00003 -0.00019
Li17 -0.00145 -0.00050 0.00028
Li18 -0.00620 0.00139 -0.00008
Li19 0.00018 -0.00002 0.00010
Li20 -0.00022 -0.00008 0.00003
Li21 0.00409 0.00005 0.00028
Li22 0.00000 -0.00014 -0.00070
Li23 0.00013 -0.00023 -0.00011
Li24 0.00129 -0.00047 0.00013
Li25 0.00016 -0.00018 -0.00025
Li26 0.00002 0.00011 0.00010
Li27 -0.00168 -0.00075 -0.00051
Li28 -0.00594 -0.00235 0.00082
Li29 -0.00008 0.00005 0.00024
Li30 0.00008 0.00005 0.00009
N1 0.01149 0.00757 -0.01233
N2 0.00037 -0.00004 0.00077
N3 0.01083 0.00109 0.00385
N4 -0.00212 -0.00058 0.00061
N5 -0.00191 -0.00052 -0.00019
N6 0.00104 0.00003 0.00117
O1 0.00004 -0.00037 0.00013
O2 -0.00003 -0.00058 -0.00046
O3 0.01117 -0.00065 -0.00101
O4 0.00048 -0.00037 0.00008
O5 -0.00006 0.00017 0.00048
O6 0.00023 -0.00104 0.00052
O7 0.01539 -0.00504 0.00432
O8 -0.00017 0.00004 0.00042
O9 -0.00012 0.00010 0.00025
O10 -0.00013 0.00167 0.00023
O11 0.00008 -0.00065 -0.00048
O12 0.00004 0.00055 -0.00002

Li11 moved by -0.01500 0.00000 0.00000
H1 0.00013 -0.00031 -0.00130
H2 0.00047 -0.00055 0.00141
H3 0.00044 -0.00017 -0.00116
H4 -0.00241 0.00287 -0.00231
H5 -0.00122 -0.00054 -0.00164
H6 0.00496 -0.00220 0.00222
H7 0.00199 0.00070 -0.00165
H8 0.00101 0.00138 0.00379
H9 -0.00060 0.00052 -0.00116
H10 -0.00364 -0.00248 -0.00205
H11 -0.00020 0.00072 -0.00079
H12 0.00023 0.00038 0.00070
Li1 -0.00446 -0.00048 -0.00094
Li2 0.00030 0.00048 -0.00023
Li3 0.00005 0.00002 -0.00017
Li4 -0.00145 0.00061 0.00004
Li5 0.00001 -0.00037 0.00058
Li6 0.00007 0.00009 0.00015
Li7 -0.00456 -0.00114 0.00010
Li8 -0.05604 0.00011 -0.00048
Li9 0.00014 -0.00008 0.00032
Li10 -0.00017 0.00001 0.00037
Li11 0.09625 0.00180 -0.00027
Li12 -0.00079 -0.00069 -0.00223
Li13 -0.00013 0.00030 0.00014
Li14 0.00776 -0.00075 0.00052
Li15 -0.00046 0.00029 0.00027
Li16 0.00014 -0.00001 0.00005
Li17 0.00129 0.00041 -0.00055
Li18 0.00594 -0.00087 0.00054
Li19 -0.00017 -0.00011 0.00036
Li20 0.00019 -0.00020 0.00029
Li21 -0.00367 0.00016 0.00117
Li22 0.00002 -0.00020 -0.00037
Li23 0.00016 -0.00027 0.00011
Li24 -0.00128 0.00050 -0.00062
Li25 0.00019 -0.00033 -0.00015
Li26 0.00003 0.00012 0.00034
Li27 0.00151 0.00067 0.00058
Li28 0.00657 0.00182 -0.00042
Li29 0.00012 0.00009 0.00021
Li30 -0.00013 0.00010 0.00006
N1 -0.01121 -0.00735 0.01087
N2 0.00012 -0.00098 0.00057
N3 -0.00941 -0.00010 -0.00527
N4 -0.00183 -0.00096 0.00109
N5 -0.00062 -0.00089 0.00038
N6 0.00081 0.00151 0.00132
O1 0.00004 -0.00025 -0.00032
O2 -0.00012 0.00123 -0.00004
O3 -0.01162 0.00129 0.00141
O4 0.00048 -0.00043 -0.00041
O5 -0.00005 0.00011 -0.00013
O6 0.00014 0.00105 -0.00078
O7 -0.01488 0.00460 -0.00412
O8 -0.00018 0.00003 0.00001
O9 -0.00012 0.00005 -0.00009
O10 0.00000 -0.00190 -0.00021
O11 -0.00020 -0.00002 0.00036
O12 0.00003 0.00059 -0.00050

Li11 moved by 0.00466 0.01426 0.00000
H1 0.00055 -0.00148 -0.00158
H2 0.00068 0.00109 0.00140
H3 0.00064 -0.00011 -0.00171
H4 -0.00332 0.00111 0.00615
H5 -0.00145 -0.00009 -0.00135
H6 0.00159 -0.00375 -0.00063
H7 0.00208 0.00097 -0.00099
H8 -0.00022 0.00277 0.00436
H9 -0.00120 -0.00053 -0.00153
H10 0.00085 -0.00226 -0.00161
H11 -0.00054 0.00109 -0.00151
H12 -0.00054 0.00118 -0.00049
Li1 0.00195 0.00498 0.00154
Li2 0.00019 0.00010 -0.00039
Li3 0.00005 0.00008 -0.00052
Li4 0.00004 0.00170 0.00081
Li5 -0.00001 -0.00023 0.00012
Li6 0.00007 0.00008 -0.00007
Li7 0.00034 -0.00386 -0.00005
Li8 0.01738 -0.01409 0.00064
Li9 -0.00011 0.00018 0.00020
Li10 0.00008 0.00027 0.00025
Li11 -0.03230 -0.09469 0.00582
Li12 0.00054 0.00121 -0.00100
Li13 -0.00013 0.00029 -0.00008
Li14 -0.00177 -0.00880 -0.00106
Li15 -0.00032 -0.00009 0.00007
Li16 0.00014 -0.00003 -0.00021
Li17 0.00018 0.00296 -0.00273
Li18 -0.00148 0.02693 0.00155
Li19 0.00028 -0.00069 0.00006
Li20 -0.00028 -0.00080 -0.00001
Li21 0.00101 0.00529 0.00141
Li22 0.00004 -0.00005 -0.00082
Li23 0.00016 -0.00032 -0.00014
Li24 -0.00026 0.00210 -0.00151
Li25 0.00010 -0.00007 -0.00022
Li26 0.00004 0.00018 0.00000
Li27 -0.00023 0.00271 0.00262
Li28 -0.00331 0.02638 0.00012
Li29 -0.00011 0.00042 -0.00021
Li30 0.00010 0.00043 -0.00036
N1 0.01185 0.01700 -0.01438
N2 0.00038 0.00028 0.00120
N3 0.00547 0.01342 0.00374
N4 -0.00231 -0.00029 -0.00019
N5 -0.00028 -0.00663 0.00014
N6 0.00112 -0.00024 0.00115
O1 0.00004 -0.00068 0.00022
O2 -0.00020 0.00136 -0.00220
O3 0.00157 0.01676 0.00013
O4 0.00048 -0.00034 0.00021
O5 -0.00006 0.00032 0.00025
O6 0.00008 0.00080 0.00246
O7 0.00197 0.01640 0.00018
O8 -0.00016 0.00012 0.00041
O9 -0.00012 0.00023 0.00064
O10 -0.00002 -0.00204 0.00030
O11 -0.00138 -0.00953 -0.00076
O12 0.00004 0.00047 0.00012

Li11 moved by -0.00466 -0.01426 0.00000
H1 0.00006 0.00034 -0.00147
H2 0.00034 -0.00087 0.00105
H3 0.00058 -0.00030 -0.00092
H4 0.00207 -0.00140 -0.00310
H5 -0.00123 -0.00064 -0.00166
H6 -0.00038 0.00410 0.00333
H7 0.00191 0.00061 -0.00181
H8 -0.00100 -0.00233 -0.00199
H9 -0.00067 0.00084 -0.00093
H10 0.00021 0.00120 0.00323
H11 -0.00018 0.00063 -0.00073
H12 0.00039 -0.00013 0.00229
Li1 -0.00186 -0.00489 -0.00041
Li2 0.00042 0.00068 -0.00022
Li3 0.00006 -0.00004 -0.00007
Li4 -0.00005 -0.00173 -0.00152
Li5 0.00005 -0.00047 0.00072
Li6 0.00005 0.00006 0.00015
Li7 -0.00025 0.00391 0.00033
Li8 -0.01736 0.01433 -0.00005
Li9 0.00017 -0.00044 -0.00006
Li10 -0.00019 -0.00036 0.00000
Li11 0.03146 0.09427 -0.00364
Li12 -0.00057 -0.00179 -0.00296
Li13 -0.00011 0.00028 0.00014
Li14 0.00178 0.00859 0.00051
Li15 -0.00058 0.00048 0.00029
Li16 0.00018 0.00005 0.00008
Li17 -0.00032 -0.00306 0.00252
Li18 0.00132 -0.02730 -0.00114
Li19 -0.00027 0.00056 0.00040
Li20 0.00025 0.00052 0.00034
Li21 -0.00064 -0.00502 0.00003
Li22 -0.00002 -0.00029 -0.00025
Li23 0.00012 -0.00018 0.00014
Li24 0.00025 -0.00204 0.00102
Li25 0.00025 -0.00044 -0.00018
Li26 0.00002 0.00006 0.00043
Li27 0.00004 -0.00277 -0.00249
Li28 0.00375 -0.02604 0.00021
Li29 0.00015 -0.00028 0.00066
Li30 -0.00015 -0.00029 0.00052
N1 -0.01115 -0.01631 0.01240
N2 0.00011 -0.00130 0.00013
N3 -0.00423 -0.01278 -0.00554
N4 -0.00164 -0.00125 0.00188
N5 -0.00226 0.00524 0.00008
N6 0.00073 0.00178 0.00134
O1 0.00003 0.00005 -0.00041
O2 0.00005 -0.00069 0.00170
O3 -0.00139 -0.01650 -0.00013
O4 0.00049 -0.00046 -0.00055
O5 -0.00005 -0.00004 0.00010
O6 0.00030 -0.00081 -0.00272
O7 -0.00193 -0.01651 -0.00034
O8 -0.00019 -0.00005 0.00003
O9 -0.00012 -0.00008 -0.00049
O10 -0.00011 0.00181 -0.00029
O11 0.00127 0.00885 0.00059
O12 0.00003 0.00067 -0.00065

Li11 moved by 0.00233 0.00235 0.01463
H1 0.00024 -0.00130 -0.00100
H2 0.00027 0.00067 0.00220
H3 0.00085 -0.00065 -0.00119
H4 0.00268 0.00182 0.00397
H5 -0.00155 -0.00015 -0.00119
H6 -0.00231 -0.00427 0.01598
H7 0.00225 0.00096 -0.00083
H8 0.00087 0.00512 0.00776
H9 -0.00146 0.00001 -0.00096
H10 0.00332 0.00167 0.00506
H11 -0.00038 0.00093 -0.00095
H12 0.00025 -0.00022 0.00194
Li1 -0.00068 0.00033 -0.00628
Li2 0.00025 0.00034 0.00145
Li3 0.00005 -0.00007 0.00133
Li4 -0.00009 0.00166 0.00019
Li5 0.00014 -0.00057 0.00207
Li6 0.00005 0.00015 0.00169
Li7 0.00085 -0.00064 0.00339
Li8 0.00953 -0.00220 -0.01613
Li9 -0.00024 0.00031 0.00157
Li10 0.00021 0.00040 0.00159
Li11 -0.01469 -0.01085 -0.09017
Li12 0.00034 0.00078 -0.00079
Li13 -0.00012 0.00037 0.00170
Li14 -0.00184 -0.00193 0.03002
Li15 -0.00046 0.00025 0.00200
Li16 0.00016 0.00002 0.00166
Li17 -0.00043 -0.00239 0.00084
Li18 -0.00147 0.00539 -0.00962
Li19 0.00009 -0.00019 0.00204
Li20 -0.00010 -0.00027 0.00214
Li21 0.00167 0.00119 -0.00548
Li22 -0.00003 -0.00029 0.00104
Li23 0.00014 -0.00025 0.00165
Li24 0.00039 -0.00109 0.00001
Li25 0.00008 -0.00007 0.00156
Li26 0.00004 0.00004 0.00183
Li27 -0.00011 0.00335 0.00186
Li28 -0.00054 0.00376 -0.00998
Li29 0.00020 -0.00023 0.00164
Li30 -0.00019 -0.00024 0.00144
N1 -0.00811 -0.00492 0.01081
N2 0.00044 0.00017 -0.00136
N3 0.00575 0.00307 0.01452
N4 -0.00202 -0.00056 -0.00187
N5 -0.00117 -0.00123 0.00313
N6 0.00102 0.00017 -0.00063
O1 0.00004 -0.00040 -0.00326
O2 -0.00105 -0.00159 -0.00546
O3 0.00014 0.00280 0.02081
O4 0.00048 -0.00031 -0.00356
O5 -0.00007 -0.00006 -0.00326
O6 0.00114 0.00202 -0.00420
O7 0.00583 0.00015 0.02307
O8 -0.00008 -0.00014 -0.00318
O9 -0.00010 0.00035 -0.00326
O10 -0.00007 -0.00031 -0.00174
O11 -0.00037 -0.00161 0.00592
O12 -0.00004 0.00071 -0.00353

Li11 moved by -0.00233 -0.00235 -0.01463
H1 0.00038 0.00016 -0.00205
H2 0.00075 -0.00045 0.00026
H3 0.00036 0.00024 -0.00145
H4 -0.00394 -0.00212 -0.00095
H5 -0.00113 -0.00059 -0.00181
H6 0.00374 0.00493 -0.01376
H7 0.00174 0.00062 -0.00197
H8 -0.00210 -0.00480 -0.00547
H9 -0.00040 0.00031 -0.00150
H10 -0.00236 -0.00277 -0.00358
H11 -0.00034 0.00079 -0.00128
H12 -0.00039 0.00127 -0.00012
Li1 0.00072 -0.00026 0.00745
Li2 0.00036 0.00044 -0.00206
Li3 0.00006 0.00011 -0.00192
Li4 0.00006 -0.00166 -0.00094
Li5 -0.00011 -0.00012 -0.00124
Li6 0.00007 -0.00001 -0.00161
Li7 -0.00073 0.00067 -0.00309
Li8 -0.00949 0.00239 0.01680
Li9 0.00029 -0.00055 -0.00143
Li10 -0.00031 -0.00048 -0.00134
Li11 0.01499 0.01139 0.09032
Li12 -0.00037 -0.00137 -0.00315
Li13 -0.00012 0.00020 -0.00164
Li14 0.00173 0.00161 -0.02950
Li15 -0.00044 0.00014 -0.00163
Li16 0.00016 -0.00001 -0.00179
Li17 0.00027 0.00227 -0.00112
Li18 0.00120 -0.00489 0.01016
Li19 -0.00008 0.00006 -0.00157
Li20 0.00007 -0.00001 -0.00180
Li21 -0.00125 -0.00087 0.00696
Li22 0.00005 -0.00006 -0.00211
Li23 0.00014 -0.00026 -0.00165
Li24 -0.00038 0.00113 -0.00054
Li25 0.00027 -0.00045 -0.00196
Li26 0.00001 0.00020 -0.00139
Li27 -0.00008 -0.00335 -0.00178
Li28 0.00113 -0.00429 0.01033
Li29 -0.00016 0.00037 -0.00119
Li30 0.00014 0.00038 -0.00129
N1 0.00797 0.00479 -0.01173
N2 0.00005 -0.00120 0.00269
N3 -0.00477 -0.00261 -0.01644
N4 -0.00194 -0.00097 0.00356
N5 -0.00137 -0.00017 -0.00296
N6 0.00084 0.00137 0.00310
O1 0.00004 -0.00023 0.00307
O2 0.00087 0.00220 0.00491
O3 -0.00029 -0.00228 -0.02046
O4 0.00049 -0.00049 0.00322
O5 -0.00004 0.00034 0.00361
O6 -0.00073 -0.00197 0.00393
O7 -0.00556 -0.00051 -0.02295
O8 -0.00027 0.00022 0.00361
O9 -0.00013 -0.00020 0.00341
O10 -0.00006 0.00007 0.00180
O11 0.00025 0.00090 -0.00602
O12 0.00010 0.00044 0.00301

Li12 moved by 0.01500 0.00000 0.00000
H1 -0.00017 -0.00341 -0.00023
H2 0.00976 0.00358 -0.00107
H3 0.00103 0.00003 -0.00122
H4 -0.00004 -0.00031 0.00187
H5 0.00525 -0.00417 -0.00432
H6 0.00124 0.00006 0.00095
H7 0.00848 -0.00295 0.00136
H8 0.00882 0.00380 0.00359
H9 -0.00053 0.00041 -0.00133
H10 -0.00124 0.00200 0.00246
H11 -0.00083 -0.00200 -0.00241
H12 -0.00176 0.00322 -0.00080
Li1 0.00078 0.00037 0.00038
Li2 -0.00065 0.00000 0.00001
Li3 0.00010 -0.00001 -0.00037
Li4 0.00002 0.00004 -0.00049
Li5 0.00082 -0.00035 0.00042
Li6 0.00001 0.00005 0.00012
Li7 0.00001 0.00008 0.00025
Li8 -0.00113 0.00079 0.00097
Li9 0.00002 -0.00012 0.00006
Li10 -0.00005 -0.00004 0.00012
Li11 0.00055 0.00018 0.00038
Li12 -0.06055 0.01806 -0.00178
Li13 -0.00007 0.00027 0.00011
Li14 0.00004 -0.00005 -0.00003
Li15 0.00035 0.00020 0.00017
Li16 0.00033 0.00013 -0.00007
Li17 -0.00002 -0.00016 -0.00013
Li18 0.00244 -0.00119 0.00024
Li19 0.00001 -0.00005 0.00024
Li20 -0.00002 -0.00013 0.00017
Li21 -0.00321 -0.00048 0.00068
Li22 -0.00094 -0.00056 -0.00085
Li23 0.00005 -0.00022 0.00000
Li24 -0.00007 -0.00010 -0.00025
Li25 -0.00388 -0.00017 -0.00015
Li26 -0.00002 0.00009 0.00013
Li27 -0.00012 0.00002 -0.00007
Li28 -0.00086 0.00052 -0.00044
Li29 0.00003 0.00005 0.00023
Li30 -0.00003 0.00005 0.00008
N1 -0.00044 -0.00025 -0.00044
N2 -0.00001 -0.00198 0.00067
N3 0.00491 -0.00258 -0.00525
N4 0.01270 -0.00485 0.00588
N5 0.00244 -0.00425 0.00520
N6 0.01589 -0.00380 -0.00434
O1 0.00004 -0.00034 -0.00009
O2 -0.00007 0.00031 -0.00025
O3 0.00026 -0.00144 -0.00008
O4 0.00053 0.00072 -0.00017
O5 -0.00005 0.00014 0.00015
O6 0.00019 0.00001 -0.00019
O7 -0.00021 0.00076 -0.00021
O8 -0.00002 -0.00041 0.00040
O9 -0.00011 0.00009 0.00010
O10 -0.00006 -0.00011 0.00007
O11 -0.00015 0.00032 -0.00004
O12 0.00019 0.00013 -0.00044

Li12 moved by -0.01500 0.00000 0.00000
H1 0.00084 0.00224 -0.00282
H2 -0.00882 -0.00346 0.00358
H3 0.00018 -0.00044 -0.00143
H4 -0.00120 -0.00001 0.00126
H5 -0.00782 0.00337 0.00122
H6 0.00002 0.00040 0.00158
H7 -0.00460 0.00461 -0.00424
H8 -0.00996 -0.00327 -0.00114
H9 -0.00133 -0.00010 -0.00113
H10 0.00223 -0.00314 -0.00093
H11 0.00005 0.00375 0.00018
H12 0.00169 -0.00208 0.00260
Li1 -0.00076 -0.00029 0.00078
Li2 0.00125 0.00078 -0.00063
Li3 0.00000 0.00004 -0.00022
Li4 -0.00005 -0.00007 -0.00024
Li5 -0.00078 -0.00035 0.00041
Li6 0.00011 0.00009 -0.00005
Li7 0.00008 -0.00003 0.00005
Li8 0.00118 -0.00058 -0.00032
Li9 0.00004 -0.00013 0.00008
Li10 -0.00006 -0.00005 0.00013
Li11 -0.00100 -0.00048 0.00000
Li12 0.06051 -0.01864 -0.00158
Li13 -0.00017 0.00031 -0.00005
Li14 -0.00003 -0.00017 -0.00028
Li15 -0.00125 0.00020 0.00018
Li16 -0.00002 -0.00012 -0.00007
Li17 -0.00015 0.00007 -0.00013
Li18 -0.00270 0.00152 0.00026
Li19 0.00000 -0.00008 0.00023
Li20 -0.00001 -0.00015 0.00016
Li21 0.00363 0.00076 0.00070
Li22 0.00096 0.00022 -0.00022
Li23 0.00024 -0.00029 0.00000
Li24 0.00008 0.00014 -0.00025
Li25 0.00423 -0.00034 -0.00015
Li26 0.00008 0.00014 0.00030
Li27 -0.00005 -0.00009 0.00015
Li28 0.00146 -0.00085 0.00083
Li29 0.00001 0.00009 0.00022
Li30 -0.00002 0.00009 0.00008
N1 0.00007 -0.00008 -0.00045
N2 0.00050 0.00096 0.00068
N3 -0.00273 0.00416 0.00459
N4 -0.01699 0.00390 -0.00476
N5 -0.00525 0.00264 -0.00472
N6 -0.01368 0.00475 0.00625
O1 0.00004 -0.00029 -0.00010
O2 -0.00007 0.00034 -0.00025
O3 0.00013 0.00146 -0.00008
O4 0.00044 -0.00152 -0.00017
O5 -0.00006 0.00014 0.00020
O6 0.00019 0.00000 -0.00007
O7 -0.00004 -0.00053 -0.00017
O8 -0.00033 0.00048 0.00004
O9 -0.00013 0.00005 0.00005
O10 -0.00006 -0.00013 -0.00005
O11 0.00003 -0.00099 -0.00008
O12 -0.00012 0.00101 -0.00008

Li12 moved by 0.00466 0.01426 0.00000
H1 -0.00478 0.00791 -0.00394
H2 0.00414 -0.00015 -0.00080
H3 0.00138 0.00211 -0.00145
H4 -0.00129 0.00158 0.00180
H5 0.00190 -0.00361 -0.00156
H6 -0.00006 0.00194 0.00103
H7 0.00525 -0.00244 -0.00134
H8 0.00314 -0.00014 0.00328
H9 -0.00016 0.00249 -0.00111
H10 0.00383 0.01113 0.00553
H11 -0.00535 0.00920 0.00128
H12 0.00323 0.01215 -0.00362
Li1 0.00065 0.00155 -0.00024
Li2 0.00037 0.00220 -0.00216
Li3 0.00013 0.00021 -0.00012
Li4 -0.00005 0.00021 -0.00063
Li5 -0.00007 0.00102 0.00143
Li6 -0.00001 0.00028 -0.00015
Li7 0.00008 0.00023 0.00037
Li8 -0.00091 0.00203 0.00245
Li9 0.00002 -0.00007 0.00001
Li10 -0.00005 0.00002 0.00007
Li11 0.00039 0.00133 0.00101
Li12 -0.00138 -0.06104 -0.00220
Li13 -0.00004 0.00049 -0.00016
Li14 -0.00004 0.00010 0.00010
Li15 -0.00052 0.00156 -0.00085
Li16 0.00023 -0.00054 -0.00007
Li17 -0.00016 -0.00048 -0.00013
Li18 0.00224 -0.00382 0.00021
Li19 0.00000 -0.00010 0.00025
Li20 0.00000 -0.00017 0.00019
Li21 -0.00159 -0.00449 0.00063
Li22 0.00009 0.00164 0.00128
Li23 0.00001 -0.00068 0.00000
Li24 0.00007 -0.00042 -0.00025
Li25 -0.00050 -0.00539 -0.00014
Li26 -0.00005 0.00031 0.00039
Li27 -0.00005 0.00019 -0.00020
Li28 -0.00065 0.00181 -0.00194
Li29 0.00004 0.00004 0.00025
Li30 -0.00004 0.00004 0.00011
N1 0.00156 -0.00618 -0.00046
N2 -0.00142 -0.00884 0.00072
N3 0.00000 0.00511 -0.00538
N4 -0.00500 0.01282 -0.00352
N5 -0.00256 0.00323 0.00540
N6 -0.00180 0.01423 0.00524
O1 0.00003 -0.00053 -0.00007
O2 -0.00007 0.00014 -0.00022
O3 0.00025 -0.00221 -0.00007
O4 0.00048 -0.00178 -0.00016
O5 -0.00005 0.00021 0.00033
O6 0.00019 0.00011 -0.00032
O7 -0.00031 0.00119 -0.00137
O8 -0.00027 0.00044 0.00160
O9 -0.00012 0.00019 -0.00009
O10 -0.00007 -0.00004 0.00019
O11 -0.00024 0.00073 0.00114
O12 -0.00006 0.00097 -0.00163

Li12 moved by -0.00466 -0.01426 0.00000
H1 0.00530 -0.00898 0.00090
H2 -0.00315 0.00043 0.00327
H3 -0.00018 -0.00251 -0.00119
H4 0.00005 -0.00189 0.00133
H5 -0.00463 0.00290 -0.00144
H6 0.00131 -0.00149 0.00150
H7 -0.00122 0.00400 -0.00144
H8 -0.00433 0.00051 -0.00086
H9 -0.00169 -0.00218 -0.00135
H10 -0.00271 -0.01199 -0.00381
H11 0.00472 -0.00755 -0.00350
H12 -0.00344 -0.01129 0.00560
Li1 -0.00061 -0.00147 0.00140
Li2 0.00021 -0.00143 0.00151
Li3 -0.00003 -0.00018 -0.00048
Li4 0.00002 -0.00024 -0.00010
Li5 0.00009 -0.00170 -0.00061
Li6 0.00013 -0.00014 0.00022
Li7 0.00001 -0.00017 -0.00007
Li8 0.00097 -0.00182 -0.00178
Li9 0.00004 -0.00019 0.00013
Li10 -0.00006 -0.00010 0.00018
Li11 -0.00085 -0.00164 -0.00063
Li12 0.00135 0.06046 -0.00244
Li13 -0.00019 0.00008 0.00021
Li14 0.00004 -0.00032 -0.00042
Li15 -0.00036 -0.00118 0.00120
Li16 0.00008 0.00056 -0.00007
Li17 -0.00001 0.00039 -0.00013
Li18 -0.00250 0.00415 0.00024
Li19 0.00002 -0.00003 0.00021
Li20 -0.00003 -0.00011 0.00014
Li21 0.00201 0.00478 0.00072
Li22 -0.00005 -0.00198 -0.00238
Li23 0.00027 0.00017 -0.00001
Li24 -0.00006 0.00047 -0.00026
Li25 0.00085 0.00488 -0.00013
Li26 0.00010 -0.00008 0.00003
Li27 -0.00011 -0.00025 0.00027
Li28 0.00124 -0.00214 0.00235
Li29 0.00000 0.00010 0.00019
Li30 0.00000 0.00010 0.00005
N1 -0.00193 0.00585 -0.00046
N2 0.00191 0.00782 0.00070
N3 0.00224 -0.00334 0.00483
N4 0.00078 -0.01425 0.00492
N5 -0.00031 -0.00502 -0.00481
N6 0.00393 -0.01279 -0.00303
O1 0.00004 -0.00009 -0.00011
O2 -0.00007 0.00051 -0.00027
O3 0.00014 0.00223 -0.00008
O4 0.00049 0.00098 -0.00017
O5 -0.00006 0.00007 0.00003
O6 0.00019 -0.00011 0.00007
O7 0.00006 -0.00096 0.00100
O8 -0.00008 -0.00035 -0.00115
O9 -0.00012 -0.00004 0.00025
O10 -0.00006 -0.00019 -0.00016
O11 0.00013 -0.00141 -0.00126
O12 0.00013 0.00016 0.00112

Li12 moved by 0.00233 0.00235 0.01463
H1 -0.00056 0.00292 -0.00339
H2 0.00210 -0.00093 -0.00230
H3 -0.00038 0.00108 -0.00267
H4 -0.00178 -0.00107 -0.00025
H5 0.00170 -0.00054 -0.00189
H6 0.00166 0.00172 -0.00072
H7 0.00133 -0.00086 -0.00122
H8 0.00101 0.00193 -0.00115
H9 0.00040 -0.00029 -0.00255
H10 0.00310 0.00495 -0.00007
H11 -0.00120 -0.00051 -0.00244
H12 -0.00191 -0.00049 -0.00192
Li1 -0.00004 -0.00060 0.00141
Li2 0.00030 -0.00121 0.00147
Li3 0.00021 0.00022 0.00124
Li4 0.00008 -0.00019 0.00116
Li5 0.00030 0.00091 0.00195
Li6 0.00018 -0.00010 0.00154
Li7 0.00015 0.00027 0.00179
Li8 -0.00067 0.00226 0.00267
Li9 0.00004 -0.00017 0.00175
Li10 -0.00006 -0.00008 0.00180
Li11 0.00019 0.00105 0.00133
Li12 -0.00688 -0.00851 -0.07244
Li13 -0.00024 0.00014 0.00152
Li14 -0.00010 0.00015 0.00149
Li15 -0.00059 -0.00063 0.00138
Li16 0.00019 -0.00007 0.00175
Li17 -0.00009 -0.00013 0.00167
Li18 0.00054 -0.00065 0.00347
Li19 0.00000 -0.00005 0.00197
Li20 -0.00001 -0.00012 0.00190
Li21 -0.00046 -0.00074 0.01511
Li22 -0.00016 0.00194 0.00178
Li23 0.00011 -0.00031 0.00182
Li24 0.00001 -0.00006 0.00159
Li25 -0.00035 -0.00107 0.01771
Li26 -0.00013 0.00034 0.00176
Li27 -0.00018 -0.00020 0.00156
Li28 0.00043 -0.00155 0.00169
Li29 0.00002 0.00009 0.00194
Li30 -0.00002 0.00009 0.00179
N1 0.00011 -0.00122 0.00306
N2 -0.00006 -0.00203 0.00309
N3 -0.00178 -0.00245 0.00479
N4 0.00642 -0.00673 0.01837
N5 0.00207 0.00325 0.00793
N6 -0.00526 0.01023 0.01895
O1 0.00004 -0.00034 -0.00342
O2 -0.00007 0.00030 -0.00356
O3 0.00021 -0.00052 -0.00276
O4 0.00049 -0.00051 -0.00266
O5 -0.00006 0.00027 -0.00321
O6 0.00020 -0.00010 -0.00362
O7 0.00015 -0.00078 -0.00457
O8 0.00035 0.00115 -0.00382
O9 -0.00011 -0.00003 -0.00338
O10 -0.00007 0.00001 -0.00339
O11 -0.00042 0.00106 -0.00404
O12 -0.00048 -0.00051 -0.00478

Li12 moved by -0.00233 -0.00235 -0.01463
H1 0.00126 -0.00418 0.00037
H2 -0.00101 0.00120 0.00471
H3 0.00160 -0.00149 0.00003
H4 0.00053 0.00076 0.00337
H5 -0.00444 -0.00018 -0.00112
H6 -0.00040 -0.00126 0.00324
H7 0.00265 0.00245 -0.00156
H8 -0.00226 -0.00153 0.00350
H9 -0.00226 0.00059 0.00010
H10 -0.00204 -0.00601 0.00159
H11 0.00042 0.00232 0.00024
H12 0.00179 0.00164 0.00368
Li1 0.00007 0.00067 -0.00025
Li2 0.00029 0.00201 -0.00208
Li3 -0.00011 -0.00019 -0.00184
Li4 -0.00011 0.00016 -0.00190
Li5 -0.00027 -0.00163 -0.00111
Li6 -0.00006 0.00024 -0.00146
Li7 -0.00006 -0.00022 -0.00149
Li8 0.00073 -0.00202 -0.00201
Li9 0.00002 -0.00008 -0.00161
Li10 -0.00005 -0.00001 -0.00155
Li11 -0.00066 -0.00136 -0.00096
Li12 0.00636 0.00743 0.06883
Li13 0.00001 0.00043 -0.00146
Li14 0.00010 -0.00037 -0.00180
Li15 -0.00030 0.00103 -0.00100
Li16 0.00013 0.00008 -0.00189
Li17 -0.00008 0.00004 -0.00193
Li18 -0.00079 0.00098 -0.00300
Li19 0.00001 -0.00008 -0.00151
Li20 -0.00002 -0.00016 -0.00158
Li21 0.00086 0.00100 -0.01326
Li22 0.00020 -0.00233 -0.00286
Li23 0.00017 -0.00019 -0.00183
Li24 0.00000 0.00011 -0.00209
Li25 0.00074 0.00061 -0.01863
Li26 0.00019 -0.00012 -0.00133
Li27 0.00001 0.00013 -0.00149
Li28 0.00015 0.00119 -0.00131
Li29 0.00002 0.00005 -0.00150
Li30 -0.00002 0.00006 -0.00164
N1 -0.00048 0.00088 -0.00394
N2 0.00055 0.00104 -0.00176
N3 0.00410 0.00426 -0.00507
N4 -0.01091 0.00581 -0.01723
N5 -0.00472 -0.00478 -0.00745
N6 0.00775 -0.00926 -0.01701
O1 0.00004 -0.00028 0.00324
O2 -0.00008 0.00035 0.00307
O3 0.00017 0.00054 0.00263
O4 0.00048 -0.00028 0.00231
O5 -0.00005 0.00001 0.00358
O6 0.00018 0.00010 0.00337
O7 -0.00039 0.00099 0.00419
O8 -0.00071 -0.00111 0.00427
O9 -0.00013 0.00018 0.00354
O10 -0.00006 -0.00024 0.00341
O11 0.00029 -0.00172 0.00391
O12 0.00057 0.00168 0.00430

Li13 moved by 0.01500 0.00000 0.00000
H1 0.00043 -0.00057 -0.00132
H2 0.00052 0.00010 0.00124
H3 0.00086 -0.00001 -0.00106
H4 -0.00062 -0.00015 0.00156
H5 -0.00140 -0.00027 -0.00165
H6 0.00063 0.00022 0.00127
H7 0.00184 0.00093 -0.00168
H8 -0.00062 0.00023 0.00119
H9 -0.00117 0.00000 -0.00110
H10 0.00053 -0.00054 0.00077
H11 -0.00032 0.00081 -0.00078
H12 -0.00008 0.00052 0.00090
Li1 0.00000 0.00006 0.00059
Li2 0.00487 -0.00081 -0.00033
Li3 0.00424 -0.00053 -0.00138
Li4 -0.00023 0.00017 -0.00036
Li5 0.00123 0.00029 0.00066
Li6 0.05614 0.00004 0.00003
Li7 -0.00007 -0.00007 -0.00007
Li8 0.00002 0.00009 0.00033
Li9 0.00487 0.00102 0.00038
Li10 -0.00780 0.00061 -0.00066
Li11 -0.00022 -0.00017 0.00019
Li12 0.00003 -0.00023 -0.00213
Li13 -0.08490 0.00122 0.00278
Li14 0.00011 -0.00020 -0.00035
Li15 -0.00823 -0.00044 0.00052
Li16 -0.00600 -0.00128 0.00084
Li17 -0.00019 -0.00014 0.00008
Li18 -0.00014 0.00016 0.00024
Li19 -0.00159 -0.00063 0.00002
Li20 0.00130 -0.00066 -0.00007
Li21 0.00022 0.00014 0.00074
Li22 -0.00146 0.00048 -0.00019
Li23 0.00429 0.00002 0.00115
Li24 0.00010 -0.00006 -0.00007
Li25 0.00135 0.00038 -0.00059
Li26 -0.00661 0.00120 -0.00046
Li27 0.00012 0.00015 0.00005
Li28 0.00032 -0.00015 0.00020
Li29 -0.00140 -0.00047 0.00048
Li30 0.00126 -0.00053 0.00041
N1 -0.00019 -0.00017 -0.00044
N2 0.00012 0.00024 0.00067
N3 0.00096 0.00069 -0.00047
N4 -0.00221 -0.00022 0.00067
N5 -0.00127 -0.00068 0.00007
N6 0.00082 -0.00046 0.00094
O1 0.01095 -0.00062 0.00035
O2 -0.00003 -0.00065 -0.00042
O3 0.00019 0.00002 0.00001
O4 0.00796 -0.00245 -0.00229
O5 0.00915 0.00076 0.00041
O6 0.00014 0.00189 -0.00015
O7 -0.00013 0.00010 -0.00019
O8 0.01143 0.00128 -0.00150
O9 0.00001 -0.00028 0.00016
O10 -0.00002 -0.00107 0.00015
O11 -0.00006 -0.00033 -0.00017
O12 -0.00006 0.00104 -0.00021

Li13 moved by -0.01500 0.00000 0.00000
H1 0.00018 -0.00058 -0.00173
H2 0.00050 0.00013 0.00121
H3 0.00035 -0.00040 -0.00158
H4 -0.00062 -0.00017 0.00155
H5 -0.00128 -0.00047 -0.00136
H6 0.00063 0.00024 0.00126
H7 0.00215 0.00065 -0.00112
H8 -0.00061 0.00020 0.00121
H9 -0.00069 0.00031 -0.00135
H10 0.00052 -0.00051 0.00079
H11 -0.00040 0.00092 -0.00146
H12 -0.00006 0.00053 0.00092
Li1 0.00003 0.00002 0.00058
Li2 -0.00426 0.00158 -0.00021
Li3 -0.00413 0.00065 0.00078
Li4 0.00019 -0.00020 -0.00037
Li5 -0.00118 -0.00098 0.00018
Li6 -0.05604 0.00011 0.00007
Li7 0.00016 0.00013 0.00037
Li8 0.00003 0.00012 0.00033
Li9 -0.00481 -0.00127 -0.00034
Li10 0.00767 -0.00070 0.00115
Li11 -0.00024 -0.00014 0.00019
Li12 -0.00007 -0.00036 -0.00183
Li13 0.08485 -0.00046 -0.00276
Li14 -0.00011 -0.00002 0.00004
Li15 0.00733 0.00084 -0.00040
Li16 0.00630 0.00148 -0.00101
Li17 0.00002 0.00005 -0.00034
Li18 -0.00012 0.00017 0.00022
Li19 0.00161 0.00051 0.00046
Li20 -0.00133 0.00037 0.00038
Li21 0.00020 0.00015 0.00072
Li22 0.00148 -0.00083 -0.00089
Li23 -0.00401 -0.00060 -0.00115
Li24 -0.00009 0.00011 -0.00043
Li25 -0.00100 -0.00089 0.00020
Li26 0.00664 -0.00117 0.00089
Li27 -0.00028 -0.00021 0.00003
Li28 0.00028 -0.00019 0.00019
Li29 0.00143 0.00060 -0.00002
Li30 -0.00131 0.00069 -0.00027
N1 -0.00018 -0.00016 -0.00045
N2 0.00037 -0.00126 0.00067
N3 0.00096 0.00070 -0.00049
N4 -0.00173 -0.00132 0.00103
N5 -0.00127 -0.00072 0.00010
N6 0.00104 0.00201 0.00156
O1 -0.01150 0.00046 -0.00100
O2 -0.00011 0.00130 -0.00007
O3 0.00019 0.00000 -0.00017
O4 -0.00635 0.00204 0.00234
O5 -0.00854 -0.00093 -0.00051
O6 0.00024 -0.00188 -0.00011
O7 -0.00013 0.00013 -0.00018
O8 -0.01261 -0.00180 0.00254
O9 -0.00025 0.00042 0.00000
O10 -0.00011 0.00083 -0.00013
O11 -0.00006 -0.00034 0.00004
O12 0.00012 0.00011 -0.00031

Li13 moved by 0.00466 0.01426 0.00000
H1 0.00040 -0.00076 -0.00086
H2 0.00054 0.00015 0.00125
H3 0.00089 0.00012 -0.00131
H4 -0.00062 -0.00014 0.00159
H5 -0.00143 -0.00013 -0.00166
H6 0.00068 0.00015 0.00129
H7 0.00178 0.00109 -0.00179
H8 -0.00057 0.00024 0.00114
H9 -0.00122 -0.00020 -0.00145
H10 0.00049 -0.00062 0.00079
H11 -0.00029 0.00081 -0.00063
H12 -0.00006 0.00054 0.00095
Li1 0.00002 -0.00003 0.00064
Li2 0.00281 -0.00387 -0.00038
Li3 0.00082 0.00489 -0.00081
Li4 -0.00016 -0.00062 -0.00032
Li5 0.00087 0.00171 0.00162
Li6 0.01724 -0.01459 -0.00004
Li7 -0.00003 0.00035 0.00047
Li8 0.00003 0.00012 0.00040
Li9 0.00050 -0.00398 0.00033
Li10 -0.00184 -0.00873 0.00016
Li11 -0.00024 -0.00014 0.00027
Li12 -0.00002 -0.00006 -0.00220
Li13 -0.02556 -0.08011 0.01055
Li14 0.00008 0.00021 0.00015
Li15 -0.00341 -0.00864 -0.00245
Li16 -0.00228 0.02509 -0.00405
Li17 -0.00015 0.00025 -0.00039
Li18 -0.00014 0.00023 0.00022
Li19 -0.00013 0.00335 0.00333
Li20 -0.00009 0.00181 0.00144
Li21 0.00021 0.00020 0.00072
Li22 -0.00091 0.00277 0.00221
Li23 0.00166 0.00519 0.00011
Li24 0.00007 0.00031 -0.00049
Li25 0.00112 0.00197 -0.00166
Li26 -0.00084 0.02832 0.00013
Li27 0.00006 -0.00064 0.00008
Li28 0.00029 -0.00024 0.00025
Li29 0.00015 0.00285 -0.00244
Li30 -0.00019 0.00179 -0.00111
N1 -0.00021 -0.00008 -0.00055
N2 0.00013 0.00075 -0.00003
N3 0.00098 0.00069 -0.00045
N4 -0.00213 0.00028 0.00150
N5 -0.00129 -0.00076 0.00004
N6 0.00082 -0.00109 0.00079
O1 0.00317 0.01462 0.00096
O2 -0.00010 0.00124 -0.00225
O3 0.00019 0.00017 -0.00038
O4 0.00061 0.01130 -0.00476
O5 0.00369 0.01364 -0.00255
O6 0.00021 -0.00180 -0.00015
O7 -0.00013 -0.00018 -0.00024
O8 0.00364 0.01624 0.00051
O9 -0.00122 -0.00854 0.00025
O10 -0.00009 0.00082 0.00169
O11 -0.00006 -0.00020 0.00006
O12 0.00128 -0.00809 -0.00052

Li13 moved by -0.00466 -0.01426 0.00000
H1 0.00021 -0.00038 -0.00219
H2 0.00048 0.00007 0.00121
H3 0.00033 -0.00052 -0.00132
H4 -0.00062 -0.00018 0.00153
H5 -0.00125 -0.00061 -0.00134
H6 0.00058 0.00031 0.00124
H7 0.00221 0.00050 -0.00101
H8 -0.00066 0.00019 0.00126
H9 -0.00064 0.00051 -0.00100
H10 0.00057 -0.00044 0.00077
H11 -0.00043 0.00091 -0.00161
H12 -0.00008 0.00051 0.00087
Li1 0.00000 0.00011 0.00052
Li2 -0.00220 0.00464 -0.00027
Li3 -0.00067 -0.00486 0.00023
Li4 0.00012 0.00060 -0.00040
Li5 -0.00083 -0.00242 -0.00078
Li6 -0.01710 0.01473 0.00016
Li7 0.00012 -0.00030 -0.00017
Li8 0.00002 0.00009 0.00026
Li9 -0.00044 0.00373 -0.00018
Li10 0.00171 0.00865 0.00034
Li11 -0.00022 -0.00016 0.00010
Li12 -0.00001 -0.00053 -0.00176
Li13 0.02559 0.08065 -0.01192
Li14 -0.00008 -0.00043 -0.00047
Li15 0.00252 0.00908 0.00256
Li16 0.00273 -0.02567 0.00408
Li17 -0.00002 -0.00034 0.00012
Li18 -0.00013 0.00010 0.00025
Li19 0.00018 -0.00349 -0.00294
Li20 0.00004 -0.00207 -0.00115
Li21 0.00021 0.00008 0.00074
Li22 0.00094 -0.00311 -0.00324
Li23 -0.00144 -0.00570 -0.00010
Li24 -0.00006 -0.00026 -0.00001
Li25 -0.00078 -0.00247 0.00127
Li26 0.00082 -0.02737 0.00033
Li27 -0.00022 0.00058 0.00000
Li28 0.00031 -0.00010 0.00014
Li29 -0.00014 -0.00271 0.00283
Li30 0.00017 -0.00165 0.00124
N1 -0.00016 -0.00026 -0.00034
N2 0.00037 -0.00177 0.00136
N3 0.00094 0.00069 -0.00050
N4 -0.00181 -0.00182 0.00020
N5 -0.00125 -0.00064 0.00014
N6 0.00104 0.00264 0.00171
O1 -0.00331 -0.01495 -0.00134
O2 -0.00005 -0.00061 0.00177
O3 0.00020 -0.00015 0.00022
O4 0.00106 -0.01125 0.00507
O5 -0.00363 -0.01363 0.00277
O6 0.00016 0.00180 -0.00010
O7 -0.00013 0.00041 -0.00013
O8 -0.00498 -0.01716 0.00086
O9 0.00098 0.00869 -0.00003
O10 -0.00004 -0.00104 -0.00167
O11 -0.00006 -0.00048 -0.00019
O12 -0.00121 0.00923 -0.00005

Li13 moved by 0.00233 0.00235 0.01463
H1 0.00034 -0.00084 -0.00116
H2 0.00039 0.00003 0.00158
H3 0.00090 -0.00025 -0.00170
H4 -0.00047 0.00005 0.00176
H5 -0.00150 -0.00044 -0.00126
H6 0.00043 0.00008 0.00148
H7 0.00218 0.00050 -0.00090
H8 -0.00058 0.00024 0.00161
H9 -0.00131 0.00024 -0.00117
H10 0.00053 -0.00035 0.00117
H11 -0.00041 0.00127 -0.00060
H12 -0.00003 0.00042 0.00127
Li1 0.00013 0.00018 0.00232
Li2 0.00115 -0.00058 0.00313
Li3 0.00168 0.00090 -0.00707
Li4 -0.00008 -0.00009 0.00163
Li5 0.00066 0.00133 0.00117
Li6 0.00896 -0.00246 -0.01700
Li7 -0.00013 0.00042 0.00165
Li8 -0.00004 0.00021 0.00201
Li9 0.00100 -0.00062 0.00351
Li10 -0.00206 -0.00138 0.02994
Li11 -0.00034 -0.00023 0.00190
Li12 0.00006 -0.00047 -0.00052
Li13 -0.01070 -0.00257 -0.09666
Li14 0.00016 0.00027 0.00133
Li15 -0.00216 -0.00376 0.03073
Li16 -0.00022 -0.00047 -0.00997
Li17 0.00003 -0.00034 0.00133
Li18 -0.00013 0.00011 0.00199
Li19 0.00008 0.00364 0.00219
Li20 -0.00017 0.00148 0.00078
Li21 0.00021 0.00009 0.00237
Li22 -0.00065 0.00321 0.00164
Li23 -0.00012 0.00070 -0.00618
Li24 -0.00010 -0.00026 0.00119
Li25 0.00009 -0.00115 0.00023
Li26 -0.00149 0.00504 -0.01038
Li27 -0.00002 -0.00011 0.00185
Li28 0.00036 -0.00021 0.00190
Li29 -0.00056 -0.00236 0.00128
Li30 0.00048 -0.00108 0.00046
N1 -0.00016 -0.00025 -0.00272
N2 0.00108 -0.00150 -0.00179
N3 0.00085 0.00051 -0.00283
N4 -0.00275 0.00090 -0.00234
N5 -0.00117 -0.00044 -0.00223
N6 0.00109 -0.00010 -0.00055
O1 0.00148 0.00372 0.01882
O2 -0.00078 -0.00134 -0.00510
O3 0.00018 -0.00015 -0.00356
O4 -0.00130 -0.00324 0.01496
O5 0.00302 -0.00095 0.01736
O6 0.00019 -0.00004 -0.00227
O7 -0.00014 0.00009 -0.00342
O8 0.00105 0.00366 0.02063
O9 -0.00031 -0.00128 0.00599
O10 0.00058 0.00154 -0.00404
O11 -0.00003 -0.00016 -0.00345
O12 0.00054 -0.00131 0.00567

Li13 moved by -0.00233 -0.00235 -0.01463
H1 0.00027 -0.00030 -0.00189
H2 0.00063 0.00019 0.00087
H3 0.00032 -0.00016 -0.00095
H4 -0.00078 -0.00036 0.00135
H5 -0.00118 -0.00030 -0.00175
H6 0.00083 0.00038 0.00105
H7 0.00181 0.00108 -0.00190
H8 -0.00065 0.00019 0.00078
H9 -0.00055 0.00008 -0.00128
H10 0.00053 -0.00070 0.00039
H11 -0.00031 0.00044 -0.00164
H12 -0.00011 0.00063 0.00055
Li1 -0.00010 -0.00010 -0.00115
Li2 -0.00052 0.00135 -0.00374
Li3 -0.00156 -0.00089 0.00647
Li4 0.00005 0.00007 -0.00237
Li5 -0.00062 -0.00201 -0.00036
Li6 -0.00883 0.00262 0.01707
Li7 0.00023 -0.00037 -0.00135
Li8 0.00009 0.00000 -0.00136
Li9 -0.00098 0.00038 -0.00339
Li10 0.00206 0.00138 -0.03053
Li11 -0.00012 -0.00008 -0.00152
Li12 -0.00010 -0.00013 -0.00344
Li13 0.00998 0.00254 0.09684
Li14 -0.00016 -0.00049 -0.00163
Li15 0.00120 0.00400 -0.02955
Li16 0.00053 0.00067 0.00980
Li17 -0.00020 0.00026 -0.00158
Li18 -0.00014 0.00022 -0.00153
Li19 -0.00004 -0.00384 -0.00174
Li20 0.00012 -0.00178 -0.00045
Li21 0.00021 0.00020 -0.00090
Li22 0.00068 -0.00350 -0.00270
Li23 0.00040 -0.00118 0.00619
Li24 0.00012 0.00031 -0.00168
Li25 0.00027 0.00063 -0.00066
Li26 0.00154 -0.00499 0.01075
Li27 -0.00015 0.00005 -0.00177
Li28 0.00024 -0.00012 -0.00151
Li29 0.00059 0.00253 -0.00082
Li30 -0.00053 0.00124 -0.00029
N1 -0.00021 -0.00008 0.00183
N2 -0.00056 0.00046 0.00312
N3 0.00107 0.00088 0.00187
N4 -0.00122 -0.00242 0.00402
N5 -0.00137 -0.00096 0.00241
N6 0.00076 0.00165 0.00306
O1 -0.00191 -0.00382 -0.01963
O2 0.00066 0.00202 0.00465
O3 0.00021 0.00018 0.00340
O4 0.00297 0.00315 -0.01440
O5 -0.00270 0.00082 -0.01754
O6 0.00018 0.00005 0.00198
O7 -0.00012 0.00014 0.00304
O8 -0.00162 -0.00378 -0.01992
O9 0.00007 0.00145 -0.00585
O10 -0.00074 -0.00180 0.00406
O11 -0.00009 -0.00053 0.00333
O12 -0.00046 0.00244 -0.00616

Li14 moved by 0.01500 0.00000 0.00000
H1 0.00030 -0.00054 -0.00154
H2 0.00055 0.00016 0.00114
H3 0.00061 -0.00021 -0.00131
H4 -0.00029 -0.00039 0.00181
H5 -0.00134 -0.00037 -0.00150
H6 0.00035 0.00045 0.00129
H7 0.00199 0.00079 -0.00140
H8 -0.00085 0.00000 0.00089
H9 -0.00094 0.00016 -0.00122
H10 0.00076 -0.00037 0.00093
H11 -0.00037 0.00086 -0.00112
H12 -0.00003 0.00056 0.00125
Li1 0.00142 -0.00038 0.00081
Li2 0.00030 0.00040 -0.00032
Li3 0.00016 0.00007 -0.00045
Li4 0.00419 -0.00001 -0.00139
Li5 0.00003 -0.00035 0.00042
Li6 -0.00004 0.00011 0.00017
Li7 0.05650 0.00041 0.00022
Li8 0.00470 0.00132 0.00059
Li9 -0.00139 0.00042 0.00048
Li10 0.00125 0.00052 0.00050
Li11 -0.00799 0.00051 -0.00039
Li12 0.00002 -0.00035 -0.00208
Li13 -0.00001 0.00034 0.00017
Li14 -0.08739 -0.01283 -0.00183
Li15 -0.00044 0.00021 0.00017
Li16 0.00028 -0.00002 -0.00007
Li17 -0.00659 -0.00032 0.00057
Li18 -0.00152 -0.00042 -0.00008
Li19 0.00409 -0.00123 0.00025
Li20 -0.00754 -0.00080 0.00010
Li21 0.00142 -0.00042 0.00044
Li22 0.00000 -0.00017 -0.00054
Li23 -0.00006 -0.00034 -0.00001
Li24 0.00420 -0.00004 0.00083
Li25 0.00016 -0.00027 -0.00021
Li26 -0.00007 0.00015 0.00008
Li27 -0.00656 -0.00036 -0.00064
Li28 -0.00101 -0.00093 0.00056
Li29 -0.00141 0.00062 -0.00021
Li30 0.00130 0.00062 -0.00030
N1 -0.00037 -0.00093 -0.00048
N2 0.00025 -0.00052 0.00066
N3 0.00122 0.00003 -0.00049
N4 -0.00196 -0.00077 0.00088
N5 -0.00164 0.00071 -0.00007
N6 0.00093 0.00077 0.00125
O1 -0.00002 -0.00205 -0.00008
O2 0.01385 0.00404 0.00329
O3 0.00839 0.00212 -0.00190
O4 0.00049 -0.00035 -0.00016
O5 -0.00003 0.00107 0.00054
O6 0.01369 0.00330 -0.00321
O7 0.00661 0.00364 0.00307
O8 -0.00016 0.00001 0.00016
O9 -0.00009 0.00101 -0.00028
O10 0.00004 0.00038 0.00004
O11 -0.00002 -0.00055 -0.00014
O12 0.00005 0.00055 -0.00018

Li14 moved by -0.01500 0.00000 0.00000
H1 0.00031 -0.00060 -0.00151
H2 0.00048 0.00006 0.00132
H3 0.00061 -0.00020 -0.00133
H4 -0.00095 0.00007 0.00131
H5 -0.00134 -0.00037 -0.00151
H6 0.00091 0.00001 0.00124
H7 0.00200 0.00080 -0.00140
H8 -0.00038 0.00043 0.00151
H9 -0.00093 0.00015 -0.00124
H10 0.00029 -0.00069 0.00063
H11 -0.00036 0.00087 -0.00112
H12 -0.00012 0.00049 0.00057
Li1 -0.00140 0.00047 0.00033
Li2 0.00031 0.00038 -0.00030
Li3 -0.00005 -0.00003 -0.00015
Li4 -0.00423 0.00007 0.00066
Li5 0.00001 -0.00035 0.00041
Li6 0.00016 0.00003 -0.00009
Li7 -0.05643 -0.00036 0.00011
Li8 -0.00465 -0.00111 -0.00003
Li9 0.00146 -0.00068 -0.00035
Li10 -0.00136 -0.00059 -0.00024
Li11 0.00752 -0.00082 0.00101
Li12 -0.00005 -0.00025 -0.00188
Li13 -0.00023 0.00024 -0.00011
Li14 0.08749 0.01254 0.00105
Li15 -0.00045 0.00019 0.00019
Li16 0.00004 0.00004 -0.00006
Li17 0.00641 0.00043 -0.00082
Li18 0.00127 0.00076 0.00056
Li19 -0.00408 0.00110 0.00029
Li20 0.00750 0.00053 0.00000
Li21 -0.00100 0.00070 0.00101
Li22 0.00002 -0.00018 -0.00054
Li23 0.00034 -0.00016 0.00000
Li24 -0.00418 0.00000 -0.00134
Li25 0.00019 -0.00024 -0.00020
Li26 0.00012 0.00008 0.00035
Li27 0.00640 0.00010 0.00072
Li28 0.00160 0.00059 -0.00016
Li29 0.00144 -0.00047 0.00065
Li30 -0.00135 -0.00049 0.00046
N1 0.00000 0.00059 -0.00040
N2 0.00024 -0.00050 0.00068
N3 0.00070 0.00135 -0.00046
N4 -0.00198 -0.00077 0.00082
N5 -0.00089 -0.00211 0.00024
N6 0.00093 0.00078 0.00124
O1 0.00009 0.00142 -0.00010
O2 -0.01323 -0.00274 -0.00319
O3 -0.00864 -0.00171 0.00134
O4 0.00048 -0.00044 -0.00017
O5 -0.00008 -0.00079 -0.00019
O6 -0.01407 -0.00395 0.00354
O7 -0.00629 -0.00372 -0.00377
O8 -0.00019 0.00006 0.00028
O9 -0.00015 -0.00086 0.00043
O10 -0.00017 -0.00061 -0.00002
O11 -0.00009 -0.00013 0.00002
O12 0.00002 0.00059 -0.00034

Li14 moved by 0.00466 0.01426 0.00000
H1 0.00033 -0.00066 -0.00152
H2 0.00050 0.00017 0.00128
H3 0.00061 -0.00019 -0.00135
H4 -0.00077 0.00021 0.00174
H5 -0.00135 -0.00035 -0.00149
H6 0.00078 -0.00021 0.00166
H7 0.00202 0.00080 -0.00136
H8 -0.00058 0.00045 0.00115
H9 -0.00096 0.00009 -0.00126
H10 0.00041 -0.00089 0.00035
H11 -0.00038 0.00089 -0.00114
H12 -0.00011 0.00056 0.00062
Li1 -0.00013 0.00179 -0.00075
Li2 0.00028 0.00041 -0.00026
Li3 0.00000 0.00039 -0.00068
Li4 0.00128 0.00526 -0.00068
Li5 0.00003 -0.00029 0.00035
Li6 0.00013 0.00043 0.00039
Li7 0.01722 -0.01480 0.00017
Li8 0.00039 -0.00374 0.00045
Li9 -0.00097 0.00307 0.00292
Li10 0.00090 0.00217 0.00157
Li11 -0.00203 -0.00884 -0.00030
Li12 0.00005 -0.00012 -0.00180
Li13 -0.00017 0.00065 0.00040
Li14 -0.03919 -0.08877 0.00096
Li15 -0.00043 0.00021 0.00024
Li16 -0.00002 -0.00056 -0.00007
Li17 -0.00210 0.02683 0.00027
Li18 0.00000 0.00286 0.00289
Li19 0.00255 -0.00449 0.00022
Li20 -0.00304 -0.00904 0.00002
Li21 0.00001 0.00178 0.00188
Li22 0.00000 -0.00011 -0.00059
Li23 0.00026 -0.00097 0.00000
Li24 0.00129 0.00524 0.00013
Li25 0.00015 -0.00033 -0.00019
Li26 0.00009 0.00048 -0.00014
Li27 -0.00221 0.02754 -0.00046
Li28 0.00038 0.00253 -0.00228
Li29 -0.00098 0.00324 -0.00260
Li30 0.00094 0.00230 -0.00138
N1 -0.00012 0.00058 0.00051
N2 0.00027 -0.00048 0.00071
N3 0.00098 0.00144 -0.00132
N4 -0.00201 -0.00071 0.00070
N5 -0.00110 -0.00201 0.00019
N6 0.00095 0.00069 0.00124
O1 -0.00003 -0.00332 -0.00008
O2 0.00731 0.01937 0.00201
O3 0.00499 0.01304 0.00315
O4 0.00047 -0.00072 -0.00015
O5 0.00007 0.00159 -0.00177
O6 0.00699 0.01840 -0.00186
O7 0.00589 0.01131 -0.00477
O8 -0.00018 0.00018 -0.00008
O9 0.00001 0.00152 0.00203
O10 0.00135 -0.00887 0.00004
O11 -0.00112 -0.00869 0.00001
O12 0.00003 0.00070 0.00004

Li14 moved by -0.00466 -0.01426 0.00000
H1 0.00028 -0.00048 -0.00153
H2 0.00052 0.00006 0.00118
H3 0.00061 -0.00022 -0.00128
H4 -0.00047 -0.00053 0.00138
H5 -0.00133 -0.00038 -0.00152
H6 0.00047 0.00067 0.00088
H7 0.00198 0.00078 -0.00144
H8 -0.00064 -0.00003 0.00125
H9 -0.00091 0.00022 -0.00120
H10 0.00064 -0.00016 0.00122
H11 -0.00035 0.00084 -0.00110
H12 -0.00003 0.00049 0.00119
Li1 0.00017 -0.00171 0.00189
Li2 0.00033 0.00037 -0.00036
Li3 0.00011 -0.00035 0.00008
Li4 -0.00127 -0.00528 -0.00004
Li5 0.00001 -0.00041 0.00048
Li6 0.00000 -0.00029 -0.00031
Li7 -0.01713 0.01486 0.00016
Li8 -0.00034 0.00396 0.00022
Li9 0.00104 -0.00332 -0.00274
Li10 -0.00102 -0.00227 -0.00131
Li11 0.00156 0.00853 0.00092
Li12 -0.00008 -0.00047 -0.00216
Li13 -0.00006 -0.00008 -0.00034
Li14 0.03927 0.08858 -0.00324
Li15 -0.00047 0.00018 0.00012
Li16 0.00033 0.00058 -0.00007
Li17 0.00205 -0.02762 -0.00052
Li18 -0.00024 -0.00253 -0.00247
Li19 -0.00254 0.00435 0.00022
Li20 0.00301 0.00877 0.00006
Li21 0.00039 -0.00149 -0.00043
Li22 0.00002 -0.00023 -0.00048
Li23 0.00002 0.00047 0.00000
Li24 -0.00133 -0.00521 -0.00062
Li25 0.00020 -0.00018 -0.00021
Li26 -0.00004 -0.00024 0.00057
Li27 0.00193 -0.02691 0.00055
Li28 0.00019 -0.00287 0.00263
Li29 0.00101 -0.00310 0.00309
Li30 -0.00098 -0.00215 0.00155
N1 -0.00025 -0.00090 -0.00140
N2 0.00022 -0.00054 0.00063
N3 0.00094 -0.00007 0.00036
N4 -0.00194 -0.00082 0.00100
N5 -0.00144 0.00061 -0.00001
N6 0.00091 0.00085 0.00126
O1 0.00010 0.00269 -0.00010
O2 -0.00634 -0.01753 -0.00145
O3 -0.00475 -0.01274 -0.00346
O4 0.00049 -0.00007 -0.00017
O5 -0.00018 -0.00130 0.00213
O6 -0.00777 -0.01962 0.00270
O7 -0.00602 -0.01137 0.00426
O8 -0.00017 -0.00011 0.00052
O9 -0.00026 -0.00139 -0.00187
O10 -0.00148 0.00864 -0.00007
O11 0.00100 0.00802 -0.00007
O12 0.00004 0.00045 -0.00056

Li14 moved by 0.00233 0.00235 0.01463
H1 0.00036 -0.00101 -0.00129
H2 0.00048 0.00023 0.00159
H3 0.00090 -0.00039 -0.00126
H4 -0.00047 -0.00015 0.00135
H5 -0.00159 -0.00028 -0.00105
H6 0.00039 0.00008 0.00166
H7 0.00224 0.00077 -0.00092
H8 -0.00063 0.00040 0.00146
H9 -0.00126 0.00025 -0.00117
H10 0.00049 -0.00055 0.00110
H11 -0.00040 0.00121 -0.00092
H12 -0.00013 0.00021 0.00134
Li1 0.00053 -0.00103 0.00083
Li2 0.00027 0.00042 0.00141
Li3 0.00025 -0.00030 0.00107
Li4 0.00166 0.00079 -0.00681
Li5 0.00008 -0.00049 0.00216
Li6 0.00026 0.00052 0.00158
Li7 0.00877 -0.00235 -0.01688
Li8 0.00069 -0.00034 0.00366
Li9 -0.00055 0.00328 0.00203
Li10 0.00053 0.00177 0.00087
Li11 -0.00205 -0.00202 0.02958
Li12 0.00012 -0.00005 -0.00037
Li13 -0.00031 0.00074 0.00155
Li14 -0.01738 -0.01396 -0.09645
Li15 -0.00049 0.00033 0.00197
Li16 0.00014 -0.00009 0.00181
Li17 -0.00042 0.00469 -0.01020
Li18 0.00022 0.00322 0.00209
Li19 0.00085 -0.00092 0.00344
Li20 -0.00129 -0.00173 0.02998
Li21 -0.00010 0.00158 0.00153
Li22 0.00003 -0.00020 0.00115
Li23 0.00014 -0.00038 0.00195
Li24 -0.00039 0.00102 -0.00646
Li25 0.00016 -0.00025 0.00167
Li26 -0.00017 -0.00020 0.00161
Li27 -0.00178 0.00410 -0.01031
Li28 -0.00024 -0.00235 0.00123
Li29 -0.00004 -0.00215 0.00116
Li30 -0.00001 -0.00091 0.00027
N1 0.00061 0.00136 -0.00302
N2 0.00027 -0.00041 -0.00129
N3 0.00057 -0.00067 -0.00368
N4 -0.00213 -0.00032 -0.00163
N5 -0.00121 -0.00057 -0.00160
N6 0.00105 0.00024 -0.00112
O1 0.00002 -0.00100 -0.00200
O2 0.00539 0.00503 0.02249
O3 -0.00052 0.00629 0.01631
O4 0.00048 -0.00044 -0.00350
O5 0.00087 -0.00145 -0.00469
O6 0.00003 0.00220 0.02119
O7 0.00572 -0.00345 0.01297
O8 -0.00008 -0.00028 -0.00327
O9 -0.00099 0.00234 -0.00423
O10 0.00019 -0.00144 0.00606
O11 -0.00012 -0.00186 0.00558
O12 -0.00006 0.00092 -0.00362

Li14 moved by -0.00233 -0.00235 -0.01463
H1 0.00025 -0.00013 -0.00176
H2 0.00055 0.00000 0.00086
H3 0.00032 -0.00002 -0.00137
H4 -0.00077 -0.00017 0.00178
H5 -0.00109 -0.00045 -0.00196
H6 0.00087 0.00038 0.00086
H7 0.00175 0.00082 -0.00188
H8 -0.00060 0.00002 0.00093
H9 -0.00061 0.00006 -0.00128
H10 0.00056 -0.00049 0.00047
H11 -0.00033 0.00051 -0.00132
H12 -0.00001 0.00084 0.00048
Li1 -0.00050 0.00112 0.00035
Li2 0.00034 0.00036 -0.00203
Li3 -0.00013 0.00033 -0.00166
Li4 -0.00169 -0.00084 0.00608
Li5 -0.00004 -0.00021 -0.00133
Li6 -0.00013 -0.00037 -0.00150
Li7 -0.00868 0.00243 0.01717
Li8 -0.00068 0.00056 -0.00301
Li9 0.00062 -0.00347 -0.00189
Li10 -0.00064 -0.00183 -0.00065
Li11 0.00170 0.00181 -0.03002
Li12 -0.00016 -0.00055 -0.00359
Li13 0.00007 -0.00016 -0.00150
Li14 0.01656 0.01276 0.09607
Li15 -0.00041 0.00006 -0.00160
Li16 0.00017 0.00010 -0.00194
Li17 0.00027 -0.00460 0.01000
Li18 -0.00046 -0.00295 -0.00163
Li19 -0.00082 0.00078 -0.00298
Li20 0.00120 0.00139 -0.02883
Li21 0.00050 -0.00131 -0.00006
Li22 -0.00001 -0.00014 -0.00222
Li23 0.00014 -0.00013 -0.00194
Li24 0.00039 -0.00096 0.00597
Li25 0.00019 -0.00026 -0.00207
Li26 0.00022 0.00043 -0.00118
Li27 0.00162 -0.00436 0.01034
Li28 0.00083 0.00204 -0.00083
Li29 0.00007 0.00226 -0.00074
Li30 -0.00003 0.00104 -0.00014
N1 -0.00100 -0.00172 0.00213
N2 0.00022 -0.00061 0.00263
N3 0.00137 0.00207 0.00275
N4 -0.00181 -0.00122 0.00332
N5 -0.00133 -0.00082 0.00175
N6 0.00081 0.00130 0.00361
O1 0.00005 0.00037 0.00185
O2 -0.00448 -0.00330 -0.02195
O3 0.00048 -0.00586 -0.01706
O4 0.00048 -0.00036 0.00317
O5 -0.00095 0.00169 0.00502
O6 0.00014 -0.00240 -0.02122
O7 -0.00565 0.00330 -0.01392
O8 -0.00027 0.00034 0.00371
O9 0.00072 -0.00214 0.00436
O10 -0.00031 0.00120 -0.00601
O11 0.00000 0.00121 -0.00573
O12 0.00012 0.00023 0.00311

Li15 moved by 0.01500 0.00000 0.00000
H1 0.00270 -0.00191 0.00051
H2 0.00039 -0.00036 0.00126
H3 0.00126 0.00154 0.00237
H4 -0.00042 -0.00021 0.00134
H5 -0.00151 -0.00090 -0.00179
H6 0.00015 0.00074 0.00128
H7 0.00041 0.00114 -0.00145
H8 -0.00120 0.00028 0.00160
H9 -0.00334 -0.00145 -0.00003
H10 0.00092 -0.00014 0.00054
H11 -0.00038 0.00085 -0.00104
H12 -0.00034 0.00026 0.00045
Li1 0.00003 0.00001 0.00045
Li2 0.05601 0.00028 0.00081
Li3 0.00125 0.00053 -0.00069
Li4 -0.00003 -0.00003 -0.00042
Li5 0.00291 -0.00057 0.00200
Li6 0.00495 -0.00100 -0.00030
Li7 0.00004 0.00005 0.00010
Li8 0.00003 0.00024 0.00034
Li9 0.00025 -0.00027 0.00007
Li10 -0.00028 -0.00018 0.00011
Li11 -0.00022 -0.00002 0.00016
Li12 0.00078 -0.00064 -0.00219
Li13 -0.00790 -0.00030 -0.00023
Li14 0.00001 -0.00009 -0.00020
Li15 -0.09005 -0.00256 -0.02129
Li16 -0.00223 -0.00007 -0.00062
Li17 -0.00009 -0.00005 -0.00018
Li18 -0.00011 0.00006 0.00026
Li19 -0.00015 0.00003 0.00042
Li20 0.00012 -0.00006 0.00032
Li21 0.00021 0.00003 0.00079
Li22 -0.00502 0.00097 0.00043
Li23 0.00163 0.00031 0.00042
Li24 0.00001 0.00002 -0.00030
Li25 0.00562 0.00006 -0.00055
Li26 -0.00134 0.00078 -0.00037
Li27 -0.00007 -0.00005 -0.00002
Li28 0.00028 -0.00022 0.00007
Li29 -0.00007 0.00014 0.00001
Li30 0.00006 0.00014 -0.00012
N1 0.00002 -0.00072 -0.00023
N2 0.00528 0.00090 -0.00371
N3 0.00102 0.00036 -0.00069
N4 0.00454 -0.00192 0.00494
N5 -0.00114 0.00037 0.00025
N6 0.00050 0.00055 0.00119
O1 0.00004 0.00071 -0.00018
O2 -0.00008 0.00031 -0.00024
O3 0.00019 -0.00002 0.00005
O4 0.00537 -0.00543 0.00406
O5 -0.00013 0.00105 0.00069
O6 0.00019 0.00004 -0.00004
O7 -0.00011 0.00010 -0.00015
O8 0.01942 0.00770 0.00993
O9 -0.00010 -0.00175 0.00022
O10 -0.00006 -0.00013 0.00018
O11 -0.00007 -0.00030 0.00005
O12 -0.00018 0.00080 -0.00066

Li15 moved by -0.01500 0.00000 0.00000
H1 -0.00208 0.00075 -0.00351
H2 0.00063 0.00058 0.00120
H3 -0.00004 -0.00184 -0.00494
H4 -0.00082 -0.00011 0.00178
H5 -0.00118 0.00016 -0.00122
H6 0.00111 -0.00028 0.00125
H7 0.00357 0.00058 -0.00157
H8 -0.00002 0.00015 0.00080
H9 0.00149 0.00169 -0.00256
H10 0.00013 -0.00091 0.00102
H11 -0.00034 0.00087 -0.00120
H12 0.00020 0.00079 0.00137
Li1 0.00000 0.00007 0.00071
Li2 -0.05548 0.00068 -0.00137
Li3 -0.00114 -0.00048 0.00009
Li4 0.00000 0.00001 -0.00031
Li5 -0.00286 -0.00009 -0.00116
Li6 -0.00482 0.00115 0.00028
Li7 0.00005 0.00000 0.00019
Li8 0.00002 -0.00003 0.00031
Li9 -0.00019 0.00002 0.00006
Li10 0.00016 0.00010 0.00013
Li11 -0.00024 -0.00029 0.00022
Li12 -0.00082 0.00005 -0.00175
Li13 0.00766 0.00086 0.00053
Li14 -0.00001 -0.00013 -0.00011
Li15 0.08966 0.00347 0.02197
Li16 0.00254 0.00012 0.00051
Li17 -0.00008 -0.00004 -0.00009
Li18 -0.00015 0.00027 0.00020
Li19 0.00016 -0.00016 0.00003
Li20 -0.00015 -0.00022 0.00000
Li21 0.00021 0.00025 0.00066
Li22 0.00503 -0.00145 -0.00150
Li23 -0.00135 -0.00084 -0.00044
Li24 0.00000 0.00003 -0.00021
Li25 -0.00527 -0.00069 0.00016
Li26 0.00140 -0.00056 0.00081
Li27 -0.00010 -0.00001 0.00009
Li28 0.00032 -0.00012 0.00032
Li29 0.00011 0.00000 0.00043
Li30 -0.00011 0.00001 0.00028
N1 -0.00040 0.00039 -0.00065
N2 -0.00528 -0.00167 0.00531
N3 0.00090 0.00102 -0.00026
N4 -0.00792 0.00004 -0.00265
N5 -0.00140 -0.00178 -0.00007
N6 0.00135 0.00100 0.00129
O1 0.00003 -0.00134 0.00000
O2 -0.00007 0.00034 -0.00024
O3 0.00020 0.00004 -0.00020
O4 -0.00386 0.00493 -0.00460
O5 0.00002 -0.00076 -0.00032
O6 0.00019 -0.00003 -0.00021
O7 -0.00014 0.00013 -0.00022
O8 -0.02084 -0.00848 -0.01049
O9 -0.00014 0.00190 -0.00006
O10 -0.00006 -0.00010 -0.00015
O11 -0.00005 -0.00038 -0.00016
O12 0.00025 0.00035 0.00014

Li15 moved by 0.00466 0.01426 0.00000
H1 0.00213 -0.00187 0.00349
H2 0.00055 0.00039 0.00121
H3 0.00384 0.00157 -0.00440
H4 -0.00075 0.00013 0.00188
H5 -0.00182 0.00107 -0.00232
H6 0.00093 -0.00035 0.00144
H7 0.00070 0.00614 -0.01197
H8 -0.00051 0.00026 0.00075
H9 -0.00302 -0.00212 0.00281
H10 0.00027 -0.00121 0.00076
H11 -0.00016 0.00082 0.00031
H12 0.00012 0.00078 0.00115
Li1 0.00004 0.00012 0.00078
Li2 0.01779 -0.01352 0.00017
Li3 0.00102 0.00203 -0.00165
Li4 -0.00003 -0.00009 -0.00027
Li5 0.00069 0.00449 0.00050
Li6 0.00252 -0.00416 -0.00039
Li7 0.00003 0.00005 0.00027
Li8 0.00010 -0.00011 0.00035
Li9 0.00000 -0.00080 0.00018
Li10 -0.00001 -0.00070 0.00021
Li11 -0.00031 -0.00037 0.00029
Li12 0.00023 0.00097 -0.00306
Li13 -0.00314 -0.00858 -0.00226
Li14 0.00001 -0.00009 -0.00004
Li15 -0.03086 -0.05946 -0.01218
Li16 -0.00055 0.00565 0.00579
Li17 -0.00009 0.00001 -0.00011
Li18 -0.00020 0.00032 0.00022
Li19 0.00001 0.00034 0.00073
Li20 -0.00004 0.00023 0.00060
Li21 0.00026 0.00028 0.00070
Li22 -0.00085 0.02108 -0.00022
Li23 0.00112 0.00193 0.00170
Li24 0.00001 0.00008 -0.00023
Li25 0.00237 0.00550 -0.00091
Li26 -0.00102 0.00307 -0.00233
Li27 -0.00007 -0.00011 0.00013
Li28 0.00029 -0.00009 0.00036
Li29 0.00003 0.00038 -0.00009
Li30 -0.00004 0.00038 -0.00022
N1 -0.00028 0.00028 -0.00093
N2 -0.00050 0.00870 0.00325
N3 0.00116 0.00109 0.00004
N4 -0.00454 0.00964 -0.00153
N5 -0.00144 -0.00136 -0.00005
N6 0.00029 -0.00471 0.00111
O1 0.00011 0.00118 0.00135
O2 -0.00007 0.00046 -0.00067
O3 0.00020 0.00010 -0.00033
O4 -0.00177 0.00701 0.00615
O5 0.00002 0.00166 -0.00174
O6 0.00019 -0.00027 -0.00025
O7 -0.00013 0.00012 -0.00026
O8 0.01414 0.02300 0.00986
O9 -0.00014 -0.00277 0.00008
O10 -0.00006 0.00003 0.00009
O11 -0.00005 -0.00042 -0.00019
O12 0.00124 -0.00818 -0.00015

Li15 moved by -0.00466 -0.01426 0.00000
H1 -0.00155 0.00073 -0.00657
H2 0.00048 -0.00017 0.00125
H3 -0.00259 -0.00190 0.00180
H4 -0.00050 -0.00045 0.00124
H5 -0.00085 -0.00182 -0.00068
H6 0.00033 0.00081 0.00108
H7 0.00336 -0.00449 0.00931
H8 -0.00071 0.00017 0.00165
H9 0.00112 0.00232 -0.00529
H10 0.00078 0.00016 0.00080
H11 -0.00057 0.00091 -0.00253
H12 -0.00027 0.00027 0.00067
Li1 -0.00001 -0.00005 0.00039
Li2 -0.01707 0.01425 -0.00084
Li3 -0.00093 -0.00200 0.00104
Li4 0.00000 0.00006 -0.00046
Li5 -0.00063 -0.00520 0.00032
Li6 -0.00240 0.00429 0.00049
Li7 0.00006 0.00000 0.00003
Li8 -0.00005 0.00032 0.00030
Li9 0.00006 0.00054 -0.00004
Li10 -0.00010 0.00062 0.00004
Li11 -0.00015 0.00006 0.00009
Li12 -0.00028 -0.00155 -0.00087
Li13 0.00290 0.00910 0.00257
Li14 -0.00001 -0.00013 -0.00027
Li15 0.03067 0.05936 0.01399
Li16 0.00087 -0.00566 -0.00605
Li17 -0.00008 -0.00010 -0.00015
Li18 -0.00007 0.00002 0.00025
Li19 0.00001 -0.00046 -0.00027
Li20 0.00001 -0.00050 -0.00027
Li21 0.00016 0.00000 0.00077
Li22 0.00083 -0.02089 -0.00087
Li23 -0.00085 -0.00241 -0.00173
Li24 0.00000 -0.00003 -0.00027
Li25 -0.00210 -0.00603 0.00049
Li26 0.00109 -0.00283 0.00273
Li27 -0.00010 0.00004 -0.00005
Li28 0.00031 -0.00025 0.00003
Li29 0.00001 -0.00024 0.00053
Li30 -0.00001 -0.00023 0.00038
N1 -0.00010 -0.00061 0.00004
N2 0.00081 -0.00956 -0.00177
N3 0.00075 0.00029 -0.00100
N4 0.00071 -0.01125 0.00329
N5 -0.00110 -0.00004 0.00022
N6 0.00157 0.00626 0.00133
O1 -0.00004 -0.00179 -0.00153
O2 -0.00008 0.00019 0.00017
O3 0.00019 -0.00008 0.00017
O4 0.00337 -0.00692 -0.00699
O5 -0.00014 -0.00139 0.00208
O6 0.00019 0.00027 0.00000
O7 -0.00013 0.00011 -0.00012
O8 -0.01581 -0.02382 -0.01073
O9 -0.00010 0.00292 0.00008
O10 -0.00007 -0.00026 -0.00007
O11 -0.00006 -0.00026 0.00006
O12 -0.00118 0.00933 -0.00031

Li15 moved by 0.00233 0.00235 0.01463
H1 0.00296 -0.00283 0.00529
H2 0.00013 -0.00007 0.00134
H3 0.00438 -0.00038 -0.00067
H4 -0.00064 0.00038 0.00183
H5 -0.00145 -0.00099 -0.00198
H6 0.00035 0.00015 0.00180
H7 0.00273 -0.00803 0.00513
H8 -0.00056 -0.00010 0.00190
H9 -0.00140 0.00556 0.01018
H10 0.00036 -0.00029 0.00148
H11 -0.00010 0.00137 0.00068
H12 0.00010 0.00065 0.00126
Li1 0.00018 0.00030 0.00232
Li2 0.00902 -0.00190 -0.01711
Li3 0.00010 -0.00074 0.00000
Li4 -0.00002 -0.00002 0.00144
Li5 -0.00111 0.00082 -0.00627
Li6 0.00080 -0.00121 0.00340
Li7 0.00005 0.00009 0.00194
Li8 -0.00006 0.00018 0.00217
Li9 -0.00001 -0.00037 0.00195
Li10 -0.00002 -0.00028 0.00218
Li11 -0.00033 -0.00026 0.00205
Li12 0.00010 -0.00117 -0.00082
Li13 -0.00096 -0.00387 0.02969
Li14 0.00000 -0.00004 0.00163
Li15 -0.03532 -0.01572 -0.09736
Li16 -0.00030 0.00642 0.00329
Li17 -0.00009 -0.00009 0.00160
Li18 -0.00006 0.00000 0.00205
Li19 0.00017 0.00046 0.00193
Li20 -0.00018 0.00034 0.00179
Li21 0.00016 -0.00002 0.00240
Li22 0.00015 0.00356 -0.00967
Li23 0.00081 0.00175 0.00117
Li24 0.00001 -0.00003 0.00148
Li25 0.00166 0.00058 -0.00812
Li26 -0.00002 -0.00166 0.00098
Li27 -0.00008 -0.00004 0.00184
Li28 0.00031 -0.00010 0.00186
Li29 -0.00012 -0.00017 0.00162
Li30 0.00011 -0.00015 0.00147
N1 0.00005 -0.00066 -0.00284
N2 -0.00447 0.00091 0.01011
N3 0.00093 0.00094 -0.00315
N4 0.00389 0.00180 0.01415
N5 -0.00114 -0.00043 -0.00199
N6 0.00044 0.00039 0.00419
O1 -0.00060 0.00184 -0.00409
O2 -0.00005 0.00017 -0.00393
O3 0.00019 -0.00008 -0.00369
O4 0.00527 0.00721 0.01620
O5 0.00098 -0.00104 -0.00523
O6 0.00019 -0.00009 -0.00350
O7 -0.00014 0.00019 -0.00372
O8 0.01264 0.00963 0.03010
O9 -0.00021 -0.00088 -0.00212
O10 -0.00008 0.00013 -0.00348
O11 -0.00004 -0.00033 -0.00353
O12 0.00033 -0.00179 0.00530

Li15 moved by -0.00233 -0.00235 -0.01463
H1 -0.00227 0.00169 -0.00823
H2 0.00090 0.00029 0.00111
H3 -0.00311 0.00005 -0.00187
H4 -0.00060 -0.00070 0.00128
H5 -0.00123 0.00026 -0.00103
H6 0.00091 0.00031 0.00073
H7 0.00132 0.00945 -0.00792
H8 -0.00066 0.00052 0.00050
H9 -0.00052 -0.00513 -0.01240
H10 0.00069 -0.00077 0.00008
H11 -0.00062 0.00035 -0.00291
H12 -0.00024 0.00041 0.00056
Li1 -0.00016 -0.00022 -0.00116
Li2 -0.00836 0.00262 0.01646
Li3 0.00000 0.00078 -0.00058
Li4 -0.00001 0.00000 -0.00218
Li5 0.00115 -0.00152 0.00708
Li6 -0.00070 0.00135 -0.00332
Li7 0.00004 -0.00004 -0.00164
Li8 0.00011 0.00003 -0.00152
Li9 0.00007 0.00011 -0.00181
Li10 -0.00010 0.00019 -0.00194
Li11 -0.00013 -0.00005 -0.00167
Li12 -0.00014 0.00058 -0.00314
Li13 0.00077 0.00459 -0.03045
Li14 0.00001 -0.00018 -0.00195
Li15 0.03571 0.01763 0.09892
Li16 0.00060 -0.00652 -0.00345
Li17 -0.00008 0.00001 -0.00187
Li18 -0.00020 0.00033 -0.00159
Li19 -0.00016 -0.00060 -0.00147
Li20 0.00016 -0.00062 -0.00147
Li21 0.00026 0.00030 -0.00094
Li22 -0.00015 -0.00403 0.00854
Li23 -0.00053 -0.00228 -0.00117
Li24 0.00000 0.00007 -0.00198
Li25 -0.00131 -0.00104 0.00771
Li26 0.00009 0.00192 -0.00053
Li27 -0.00009 -0.00002 -0.00177
Li28 0.00028 -0.00024 -0.00148
Li29 0.00017 0.00031 -0.00118
Li30 -0.00016 0.00031 -0.00132
N1 -0.00042 0.00033 0.00195
N2 0.00451 -0.00158 -0.00852
N3 0.00100 0.00045 0.00220
N4 -0.00724 -0.00389 -0.01179
N5 -0.00140 -0.00098 0.00219
N6 0.00141 0.00114 -0.00169
O1 0.00070 -0.00250 0.00393
O2 -0.00010 0.00048 0.00344
O3 0.00019 0.00010 0.00353
O4 -0.00421 -0.00790 -0.01677
O5 -0.00114 0.00135 0.00563
O6 0.00019 0.00010 0.00325
O7 -0.00011 0.00004 0.00336
O8 -0.01468 -0.01090 -0.03114
O9 -0.00003 0.00104 0.00225
O10 -0.00005 -0.00037 0.00351
O11 -0.00007 -0.00035 0.00341
O12 -0.00027 0.00294 -0.00584

Li16 moved by 0.01500 0.00000 0.00000
H1 0.00052 -0.00055 -0.00184
H2 0.00049 0.00009 0.00123
H3 0.00062 -0.00015 -0.00118
H4 -0.00064 -0.00013 0.00155
H5 -0.00158 -0.00015 -0.00145
H6 0.00061 0.00025 0.00127
H7 0.00177 0.00101 -0.00146
H8 -0.00064 0.00020 0.00120
H9 -0.00092 0.00022 -0.00136
H10 0.00053 -0.00053 0.00079
H11 -0.00015 0.00089 -0.00081
H12 -0.00007 0.00052 0.00090
Li1 0.00001 0.00005 0.00057
Li2 0.00197 -0.00002 -0.00052
Li3 -0.00610 -0.00052 -0.00099
Li4 -0.00008 0.00010 -0.00056
Li5 -0.00238 -0.00028 0.00047
Li6 0.00401 0.00067 0.00094
Li7 -0.00009 -0.00021 0.00015
Li8 0.00001 0.00008 0.00033
Li9 0.00108 0.00046 -0.00017
Li10 -0.00120 0.00060 -0.00015
Li11 -0.00022 -0.00018 0.00019
Li12 0.00016 -0.00028 -0.00198
Li13 -0.00626 -0.00044 0.00073
Li14 0.00012 -0.00033 -0.00015
Li15 -0.00284 0.00021 0.00007
Li16 -0.09030 0.03353 -0.00057
Li17 -0.00002 0.00007 0.00007
Li18 -0.00012 0.00017 0.00024
Li19 -0.00510 -0.00110 0.00029
Li20 0.00312 -0.00150 0.00014
Li21 0.00020 0.00015 0.00074
Li22 0.00168 -0.00061 -0.00031
Li23 0.05328 -0.00139 -0.00015
Li24 -0.00005 0.00013 -0.00007
Li25 0.00799 0.00051 -0.00010
Li26 0.00398 0.00065 -0.00070
Li27 -0.00002 0.00008 -0.00015
Li28 0.00030 -0.00015 0.00018
Li29 0.00107 0.00065 0.00045
Li30 -0.00116 0.00073 0.00038
N1 -0.00015 -0.00023 -0.00044
N2 -0.00006 0.00089 0.00067
N3 0.00096 0.00073 -0.00049
N4 -0.00259 -0.00176 0.00059
N5 -0.00126 -0.00068 0.00009
N6 0.00031 -0.00021 0.00150
O1 0.00002 -0.00006 -0.00008
O2 -0.00007 0.00112 -0.00008
O3 0.00019 0.00003 0.00002
O4 0.00039 -0.00107 -0.00017
O5 0.00248 -0.00643 0.00807
O6 0.00018 0.00079 -0.00030
O7 -0.00013 0.00013 -0.00029
O8 0.01641 -0.00865 -0.00470
O9 0.00201 -0.00659 -0.00796
O10 -0.00007 -0.00186 0.00001
O11 -0.00006 -0.00038 -0.00006
O12 0.01784 -0.00927 0.00536

Li16 moved by -0.01500 0.00000 0.00000
H1 0.00009 -0.00060 -0.00121
H2 0.00054 0.00013 0.00123
H3 0.00060 -0.00026 -0.00146
H4 -0.00060 -0.00019 0.00157
H5 -0.00110 -0.00059 -0.00156
H6 0.00065 0.00021 0.00125
H7 0.00223 0.00057 -0.00135
H8 -0.00059 0.00023 0.00120
H9 -0.00095 0.00010 -0.00109
H10 0.00052 -0.00052 0.00077
H11 -0.00057 0.00083 -0.00143
H12 -0.00008 0.00053 0.00092
Li1 0.00002 0.00003 0.00059
Li2 -0.00137 0.00082 -0.00008
Li3 0.00619 0.00075 0.00042
Li4 0.00005 -0.00012 -0.00017
Li5 0.00242 -0.00038 0.00032
Li6 -0.00389 -0.00046 -0.00088
Li7 0.00018 0.00027 0.00015
Li8 0.00004 0.00013 0.00032
Li9 -0.00102 -0.00071 0.00030
Li10 0.00110 -0.00069 0.00041
Li11 -0.00024 -0.00013 0.00019
Li12 -0.00019 -0.00032 -0.00198
Li13 0.00604 0.00082 -0.00065
Li14 -0.00012 0.00011 -0.00015
Li15 0.00193 0.00014 0.00025
Li16 0.09061 -0.03351 -0.00057
Li17 -0.00015 -0.00015 -0.00033
Li18 -0.00014 0.00016 0.00023
Li19 0.00511 0.00097 0.00032
Li20 -0.00315 0.00122 0.00013
Li21 0.00021 0.00014 0.00072
Li22 -0.00166 0.00024 -0.00075
Li23 -0.05300 0.00089 -0.00018
Li24 0.00006 -0.00008 -0.00043
Li25 -0.00764 -0.00102 -0.00014
Li26 -0.00393 -0.00049 0.00112
Li27 -0.00014 -0.00014 0.00023
Li28 0.00029 -0.00018 0.00021
Li29 -0.00103 -0.00052 -0.00002
Li30 0.00111 -0.00058 -0.00022
N1 -0.00022 -0.00011 -0.00045
N2 0.00055 -0.00191 0.00067
N3 0.00096 0.00065 -0.00047
N4 -0.00135 0.00022 0.00110
N5 -0.00128 -0.00072 0.00008
N6 0.00154 0.00176 0.00099
O1 0.00005 -0.00057 -0.00009
O2 -0.00007 -0.00047 -0.00041
O3 0.00019 -0.00001 -0.00018
O4 0.00058 0.00027 -0.00016
O5 -0.00222 0.00678 -0.00782
O6 0.00019 -0.00078 0.00004
O7 -0.00013 0.00010 -0.00009
O8 -0.01791 0.00981 0.00580
O9 -0.00261 0.00667 0.00801
O10 -0.00006 0.00163 0.00001
O11 -0.00006 -0.00030 -0.00006
O12 -0.01661 0.00933 -0.00522

Li16 moved by 0.00466 0.01426 0.00000
H1 0.00026 -0.00022 -0.00205
H2 0.00040 0.00002 0.00112
H3 0.00060 -0.00008 -0.00150
H4 -0.00070 -0.00005 0.00154
H5 -0.00115 -0.00089 -0.00187
H6 0.00056 0.00032 0.00130
H7 0.00218 0.00027 -0.00105
H8 -0.00073 0.00013 0.00130
H9 -0.00095 0.00027 -0.00105
H10 0.00057 -0.00044 0.00082
H11 -0.00040 0.00122 -0.00059
H12 -0.00003 0.00062 0.00085
Li1 0.00001 0.00011 0.00052
Li2 0.00029 0.00273 0.00114
Li3 -0.00309 0.02527 0.00400
Li4 -0.00002 0.00030 -0.00073
Li5 -0.00079 0.00539 -0.00495
Li6 0.00180 0.00553 -0.00031
Li7 0.00002 -0.00062 0.00016
Li8 0.00000 0.00005 0.00036
Li9 0.00093 0.00179 -0.00119
Li10 -0.00109 0.00233 -0.00197
Li11 -0.00021 -0.00021 0.00021
Li12 0.00016 -0.00088 -0.00198
Li13 -0.00342 0.02620 -0.00434
Li14 0.00001 -0.00074 -0.00015
Li15 -0.00131 0.00591 0.00562
Li16 0.00391 -0.07909 0.00006
Li17 -0.00008 0.00026 0.00024
Li18 -0.00010 0.00014 0.00027
Li19 -0.00255 -0.00681 0.00033
Li20 0.00222 -0.00432 0.00017
Li21 0.00019 0.00011 0.00076
Li22 -0.00004 0.00218 -0.00196
Li23 0.01722 -0.01526 0.00001
Li24 0.00001 0.00031 0.00009
Li25 0.00223 -0.00553 -0.00021
Li26 0.00170 0.00557 0.00053
Li27 -0.00008 0.00028 -0.00033
Li28 0.00030 -0.00010 0.00012
Li29 0.00092 0.00199 0.00147
Li30 -0.00107 0.00241 0.00211
N1 -0.00009 -0.00041 -0.00043
N2 0.00053 -0.00250 0.00067
N3 0.00097 0.00081 -0.00061
N4 -0.00229 -0.00055 -0.00092
N5 -0.00125 -0.00063 0.00021
N6 0.00061 0.00097 0.00301
O1 0.00088 -0.00760 -0.00006
O2 -0.00017 0.00164 0.00121
O3 0.00019 0.00011 0.00016
O4 -0.00133 -0.01129 -0.00019
O5 -0.00581 0.00379 0.01314
O6 0.00008 0.00130 -0.00159
O7 -0.00013 0.00024 -0.00044
O8 -0.00260 0.01876 0.00155
O9 -0.00611 0.00320 -0.01314
O10 -0.00005 -0.00283 0.00002
O11 -0.00006 -0.00057 -0.00004
O12 -0.00207 0.01904 -0.00145

Li16 moved by -0.00466 -0.01426 0.00000
H1 0.00035 -0.00092 -0.00100
H2 0.00063 0.00020 0.00133
H3 0.00062 -0.00033 -0.00113
H4 -0.00054 -0.00027 0.00158
H5 -0.00153 0.00016 -0.00115
H6 0.00070 0.00014 0.00123
H7 0.00181 0.00131 -0.00175
H8 -0.00050 0.00030 0.00109
H9 -0.00092 0.00004 -0.00140
H10 0.00049 -0.00061 0.00074
H11 -0.00032 0.00050 -0.00165
H12 -0.00011 0.00043 0.00096
Li1 0.00001 -0.00003 0.00065
Li2 0.00035 -0.00197 -0.00174
Li3 0.00335 -0.02583 -0.00477
Li4 -0.00001 -0.00033 0.00000
Li5 0.00089 -0.00612 0.00590
Li6 -0.00161 -0.00538 0.00035
Li7 0.00007 0.00068 0.00014
Li8 0.00005 0.00016 0.00029
Li9 -0.00087 -0.00205 0.00132
Li10 0.00099 -0.00242 0.00220
Li11 -0.00025 -0.00010 0.00017
Li12 -0.00019 0.00029 -0.00198
Li13 0.00302 -0.02503 0.00422
Li14 -0.00001 0.00052 -0.00016
Li15 0.00035 -0.00549 -0.00514
Li16 -0.00360 0.07911 -0.00008
Li17 -0.00009 -0.00035 -0.00050
Li18 -0.00016 0.00019 0.00020
Li19 0.00257 0.00668 0.00030
Li20 -0.00225 0.00404 0.00017
Li21 0.00023 0.00017 0.00070
Li22 0.00003 -0.00252 0.00091
Li23 -0.01694 0.01475 -0.00002
Li24 0.00000 -0.00027 -0.00059
Li25 -0.00188 0.00502 -0.00022
Li26 -0.00172 -0.00535 -0.00013
Li27 -0.00009 -0.00035 0.00041
Li28 0.00030 -0.00024 0.00027
Li29 -0.00088 -0.00184 -0.00103
Li30 0.00102 -0.00226 -0.00198
N1 -0.00028 0.00008 -0.00046
N2 -0.00004 0.00147 0.00066
N3 0.00095 0.00057 -0.00035
N4 -0.00166 -0.00098 0.00260
N5 -0.00129 -0.00077 -0.00003
N6 0.00125 0.00056 -0.00052
O1 -0.00081 0.00697 -0.00007
O2 0.00003 -0.00099 -0.00170
O3 0.00019 -0.00008 -0.00032
O4 0.00230 0.01049 -0.00019
O5 0.00591 -0.00306 -0.01297
O6 0.00029 -0.00130 0.00133
O7 -0.00013 -0.00001 0.00006
O8 0.00187 -0.01838 -0.00092
O9 0.00567 -0.00350 0.01311
O10 -0.00008 0.00260 0.00000
O11 -0.00006 -0.00010 -0.00008
O12 0.00252 -0.01821 0.00111

Li16 moved by 0.00233 0.00235 0.01463
H1 0.00037 -0.00062 -0.00225
H2 0.00044 0.00001 0.00166
H3 0.00082 -0.00045 -0.00109
H4 -0.00036 -0.00007 0.00171
H5 -0.00141 -0.00060 -0.00016
H6 0.00034 0.00017 0.00144
H7 0.00209 0.00090 0.00004
H8 -0.00058 0.00029 0.00166
H9 -0.00114 0.00045 -0.00096
H10 0.00059 -0.00025 0.00111
H11 -0.00039 0.00103 -0.00160
H12 -0.00012 0.00027 0.00122
Li1 0.00013 0.00013 0.00230
Li2 0.00034 0.00245 0.00003
Li3 -0.00203 0.00880 -0.00886
Li4 -0.00007 -0.00019 0.00116
Li5 0.00018 -0.00572 0.00196
Li6 -0.00026 0.00036 -0.00590
Li7 0.00003 -0.00011 0.00209
Li8 -0.00004 0.00017 0.00208
Li9 -0.00027 -0.00092 0.00049
Li10 0.00041 -0.00160 0.00115
Li11 -0.00034 -0.00028 0.00196
Li12 0.00003 -0.00039 -0.00015
Li13 -0.00038 -0.00012 -0.00991
Li14 0.00001 -0.00023 0.00172
Li15 -0.00140 0.00748 0.00352
Li16 -0.00850 -0.00936 -0.04583
Li17 -0.00012 0.00025 0.00155
Li18 -0.00012 0.00019 0.00208
Li19 -0.00095 -0.00125 0.01972
Li20 0.00068 -0.00097 0.00309
Li21 0.00020 0.00016 0.00245
Li22 0.00031 -0.00154 -0.00063
Li23 0.00847 -0.00284 -0.01530
Li24 0.00005 0.00031 0.00142
Li25 0.00138 -0.00106 0.00376
Li26 0.00173 0.00173 -0.00579
Li27 -0.00004 -0.00020 0.00156
Li28 0.00036 -0.00026 0.00190
Li29 0.00084 0.00162 0.00110
Li30 -0.00107 0.00249 0.00183
N1 -0.00017 -0.00020 -0.00273
N2 0.00026 -0.00070 -0.00022
N3 0.00080 0.00034 -0.00295
N4 -0.00312 -0.00246 -0.00254
N5 -0.00111 -0.00031 -0.00233
N6 0.00182 0.00231 -0.00149
O1 0.00018 -0.00148 0.00508
O2 -0.00030 0.00184 -0.00409
O3 0.00019 0.00013 -0.00357
O4 0.00017 -0.00227 0.00617
O5 0.00730 0.00987 0.00776
O6 0.00038 -0.00091 -0.00447
O7 -0.00013 0.00005 -0.00376
O8 -0.00526 0.00695 0.02212
O9 -0.00905 -0.01005 0.00146
O10 -0.00006 -0.00075 -0.00277
O11 -0.00004 -0.00040 -0.00342
O12 0.00795 -0.00221 0.02235

Li16 moved by -0.00233 -0.00235 -0.01463
H1 0.00025 -0.00051 -0.00082
H2 0.00058 0.00021 0.00079
H3 0.00040 0.00004 -0.00155
H4 -0.00088 -0.00025 0.00140
H5 -0.00126 -0.00014 -0.00283
H6 0.00092 0.00029 0.00109
H7 0.00189 0.00069 -0.00281
H8 -0.00065 0.00014 0.00074
H9 -0.00072 -0.00013 -0.00148
H10 0.00046 -0.00080 0.00045
H11 -0.00033 0.00068 -0.00065
H12 -0.00002 0.00077 0.00059
Li1 -0.00011 -0.00005 -0.00113
Li2 0.00028 -0.00165 -0.00069
Li3 0.00213 -0.00866 0.00840
Li4 0.00004 0.00017 -0.00188
Li5 -0.00013 0.00496 -0.00118
Li6 0.00038 -0.00025 0.00599
Li7 0.00006 0.00016 -0.00179
Li8 0.00009 0.00004 -0.00143
Li9 0.00033 0.00066 -0.00034
Li10 -0.00051 0.00153 -0.00089
Li11 -0.00012 -0.00003 -0.00157
Li12 -0.00006 -0.00021 -0.00380
Li13 0.00015 0.00049 0.00999
Li14 -0.00001 0.00002 -0.00203
Li15 0.00046 -0.00692 -0.00314
Li16 0.00908 0.00965 0.04665
Li17 -0.00005 -0.00035 -0.00180
Li18 -0.00014 0.00014 -0.00161
Li19 0.00100 0.00116 -0.01980
Li20 -0.00072 0.00070 -0.00278
Li21 0.00022 0.00012 -0.00099
Li22 -0.00030 0.00118 -0.00049
Li23 -0.00828 0.00234 0.01545
Li24 -0.00005 -0.00027 -0.00192
Li25 -0.00097 0.00053 -0.00418
Li26 -0.00168 -0.00148 0.00625
Li27 -0.00013 0.00014 -0.00147
Li28 0.00024 -0.00008 -0.00151
Li29 -0.00080 -0.00148 -0.00065
Li30 0.00102 -0.00238 -0.00169
N1 -0.00020 -0.00014 0.00183
N2 0.00023 -0.00033 0.00158
N3 0.00111 0.00104 0.00198
N4 -0.00086 0.00086 0.00420
N5 -0.00143 -0.00108 0.00250
N6 0.00005 -0.00073 0.00398
O1 -0.00011 0.00087 -0.00529
O2 0.00017 -0.00121 0.00359
O3 0.00020 -0.00012 0.00340
O4 0.00079 0.00145 -0.00646
O5 -0.00733 -0.00952 -0.00777
O6 -0.00002 0.00093 0.00422
O7 -0.00012 0.00018 0.00338
O8 0.00452 -0.00655 -0.02155
O9 0.00859 0.00995 -0.00190
O10 -0.00006 0.00052 0.00276
O11 -0.00007 -0.00027 0.00328
O12 -0.00755 0.00296 -0.02274

Li17 moved by 0.01500 0.00000 0.00000
H1 0.00030 -0.00055 -0.00153
H2 0.00033 -0.00005 0.00145
H3 0.00061 -0.00020 -0.00132
H4 -0.00059 -0.00018 0.00179
H5 -0.00134 -0.00037 -0.00150
H6 0.00066 0.00021 0.00102
H7 0.00199 0.00079 -0.00141
H8 -0.00080 0.00005 0.00097
H9 -0.00093 0.00015 -0.00123
H10 0.00081 -0.00035 0.00059
H11 -0.00037 0.00089 -0.00111
H12 0.00022 0.00070 0.00109
Li1 -0.00136 0.00076 0.00084
Li2 0.00031 0.00039 -0.00032
Li3 0.00026 0.00010 -0.00032
Li4 -0.00650 0.00016 -0.00105
Li5 0.00003 -0.00034 0.00042
Li6 0.00017 0.00003 0.00017
Li7 0.00426 0.00027 0.00121
Li8 0.00144 0.00055 0.00009
Li9 0.00132 -0.00068 0.00046
Li10 -0.00148 -0.00063 0.00059
Li11 -0.00159 0.00055 -0.00006
Li12 0.00005 -0.00040 -0.00198
Li13 -0.00022 0.00026 0.00017
Li14 -0.00650 -0.00026 0.00053
Li15 -0.00046 0.00020 0.00018
Li16 0.00022 -0.00001 -0.00011
Li17 -0.08747 0.01038 -0.00032
Li18 -0.00754 -0.00053 0.00040
Li19 0.00120 -0.00062 -0.00021
Li20 -0.00141 -0.00074 -0.00031
Li21 0.00418 -0.00112 0.00068
Li22 0.00000 -0.00016 -0.00053
Li23 0.00004 -0.00030 -0.00015
Li24 0.05631 -0.00024 -0.00028
Li25 0.00017 -0.00027 -0.00020
Li26 -0.00017 0.00019 0.00023
Li27 0.00413 0.00010 -0.00102
Li28 0.00169 0.00026 0.00041
Li29 -0.00743 0.00076 0.00008
Li30 0.00485 0.00116 0.00018
N1 -0.00059 -0.00176 -0.00044
N2 0.00025 -0.00051 0.00067
N3 0.00085 0.00143 -0.00032
N4 -0.00197 -0.00077 0.00088
N5 -0.00139 0.00004 -0.00007
N6 0.00094 0.00076 0.00122
O1 0.00008 -0.00129 0.00030
O2 0.00013 -0.00008 -0.00028
O3 0.00008 0.00039 -0.00005
O4 0.00049 -0.00038 -0.00022
O5 -0.00013 0.00183 0.00015
O6 0.01245 -0.00219 -0.00229
O7 0.00859 -0.00162 0.00133
O8 -0.00017 -0.00002 0.00022
O9 -0.00006 -0.00089 -0.00030
O10 0.01355 -0.00352 0.00322
O11 0.00744 -0.00292 -0.00247
O12 0.00004 0.00060 -0.00019

Li17 moved by -0.01500 0.00000 0.00000
H1 0.00031 -0.00060 -0.00152
H2 0.00069 0.00028 0.00100
H3 0.00061 -0.00020 -0.00132
H4 -0.00066 -0.00014 0.00133
H5 -0.00134 -0.00036 -0.00151
H6 0.00060 0.00025 0.00150
H7 0.00200 0.00080 -0.00139
H8 -0.00043 0.00037 0.00142
H9 -0.00093 0.00016 -0.00123
H10 0.00024 -0.00070 0.00097
H11 -0.00036 0.00084 -0.00113
H12 -0.00036 0.00035 0.00073
Li1 0.00138 -0.00067 0.00034
Li2 0.00029 0.00039 -0.00031
Li3 -0.00015 -0.00007 -0.00027
Li4 0.00647 0.00001 0.00032
Li5 0.00001 -0.00036 0.00041
Li6 -0.00005 0.00011 -0.00009
Li7 -0.00417 -0.00014 -0.00091
Li8 -0.00139 -0.00032 0.00054
Li9 -0.00126 0.00042 -0.00032
Li10 0.00138 0.00055 -0.00035
Li11 0.00114 -0.00087 0.00045
Li12 -0.00009 -0.00020 -0.00198
Li13 -0.00001 0.00032 -0.00011
Li14 0.00650 -0.00015 -0.00084
Li15 -0.00044 0.00020 0.00018
Li16 0.00010 0.00003 -0.00003
Li17 0.08725 -0.01045 -0.00026
Li18 0.00728 0.00086 0.00030
Li19 -0.00119 0.00050 0.00068
Li20 0.00137 0.00045 0.00063
Li21 -0.00377 0.00140 0.00071
Li22 0.00002 -0.00019 -0.00054
Li23 0.00024 -0.00020 0.00015
Li24 -0.05630 0.00029 -0.00028
Li25 0.00018 -0.00024 -0.00020
Li26 0.00023 0.00004 0.00020
Li27 -0.00430 -0.00024 0.00110
Li28 -0.00110 -0.00061 -0.00003
Li29 0.00747 -0.00062 0.00014
Li30 -0.00489 -0.00102 0.00007
N1 0.00022 0.00143 -0.00046
N2 0.00024 -0.00051 0.00067
N3 0.00107 -0.00005 -0.00064
N4 -0.00198 -0.00076 0.00082
N5 -0.00115 -0.00144 0.00024
N6 0.00092 0.00079 0.00128
O1 -0.00001 0.00067 -0.00048
O2 -0.00027 0.00073 -0.00022
O3 0.00030 -0.00037 -0.00011
O4 0.00048 -0.00041 -0.00010
O5 0.00002 -0.00155 0.00022
O6 -0.01283 0.00281 0.00260
O7 -0.00823 0.00222 -0.00210
O8 -0.00018 0.00009 0.00022
O9 -0.00018 0.00103 0.00045
O10 -0.01290 0.00264 -0.00262
O11 -0.00816 0.00190 0.00197
O12 0.00002 0.00054 -0.00033

Li17 moved by 0.00466 0.01426 0.00000
H1 0.00029 -0.00048 -0.00157
H2 0.00037 -0.00029 0.00127
H3 0.00063 -0.00015 -0.00131
H4 -0.00060 -0.00009 0.00189
H5 -0.00135 -0.00041 -0.00147
H6 0.00066 0.00030 0.00092
H7 0.00199 0.00075 -0.00143
H8 -0.00075 -0.00019 0.00116
H9 -0.00090 0.00022 -0.00123
H10 0.00086 -0.00008 0.00080
H11 -0.00038 0.00095 -0.00109
H12 0.00027 0.00097 0.00088
Li1 -0.00086 0.00338 0.00332
Li2 0.00031 0.00044 -0.00037
Li3 0.00029 -0.00063 -0.00029
Li4 -0.00226 0.02690 -0.00065
Li5 0.00000 -0.00041 0.00045
Li6 0.00018 0.00037 -0.00024
Li7 0.00158 0.00534 0.00056
Li8 0.00104 0.00210 -0.00108
Li9 -0.00013 0.00169 -0.00111
Li10 0.00006 0.00273 -0.00239
Li11 -0.00108 0.00322 -0.00262
Li12 -0.00011 -0.00073 -0.00198
Li13 -0.00024 0.00060 -0.00026
Li14 -0.00244 0.02756 0.00024
Li15 -0.00046 0.00025 0.00012
Li16 0.00028 0.00027 0.00015
Li17 -0.01735 -0.08191 0.00141
Li18 -0.00309 -0.00861 0.00036
Li19 -0.00017 0.00164 0.00136
Li20 0.00008 0.00259 0.00269
Li21 0.00268 -0.00408 0.00073
Li22 0.00003 -0.00023 -0.00051
Li23 0.00002 0.00007 0.00027
Li24 0.01755 -0.01491 -0.00026
Li25 0.00020 -0.00026 -0.00016
Li26 -0.00022 -0.00051 0.00020
Li27 0.00135 0.00524 -0.00030
Li28 0.00131 0.00180 0.00155
Li29 -0.00161 -0.00832 0.00007
Li30 0.00040 -0.00388 0.00008
N1 -0.00058 -0.00263 -0.00043
N2 0.00021 -0.00064 0.00068
N3 0.00071 0.00176 0.00056
N4 -0.00195 -0.00075 0.00097
N5 -0.00153 0.00035 -0.00094
N6 0.00095 0.00083 0.00112
O1 -0.00008 0.00060 0.00207
O2 -0.00138 -0.00866 -0.00026
O3 0.00132 -0.00824 -0.00004
O4 0.00049 -0.00024 0.00005
O5 -0.00001 -0.00169 0.00022
O6 0.00217 0.01588 -0.00064
O7 0.00057 0.01240 0.00394
O8 -0.00018 -0.00030 0.00026
O9 -0.00024 0.00103 -0.00203
O10 0.00172 0.01593 0.00032
O11 -0.00071 0.01040 -0.00557
O12 0.00004 0.00077 -0.00049

Li17 moved by -0.00466 -0.01426 0.00000
H1 0.00032 -0.00066 -0.00148
H2 0.00065 0.00051 0.00118
H3 0.00059 -0.00025 -0.00132
H4 -0.00065 -0.00023 0.00123
H5 -0.00133 -0.00032 -0.00154
H6 0.00061 0.00016 0.00161
H7 0.00200 0.00084 -0.00137
H8 -0.00047 0.00061 0.00124
H9 -0.00096 0.00010 -0.00123
H10 0.00019 -0.00097 0.00076
H11 -0.00035 0.00077 -0.00115
H12 -0.00041 0.00008 0.00093
Li1 0.00087 -0.00331 -0.00220
Li2 0.00030 0.00033 -0.00025
Li3 -0.00018 0.00066 -0.00030
Li4 0.00236 -0.02761 -0.00010
Li5 0.00004 -0.00029 0.00038
Li6 -0.00006 -0.00023 0.00032
Li7 -0.00143 -0.00528 -0.00027
Li8 -0.00099 -0.00189 0.00171
Li9 0.00016 -0.00193 0.00126
Li10 -0.00014 -0.00282 0.00269
Li11 0.00063 -0.00353 0.00295
Li12 0.00007 0.00014 -0.00198
Li13 0.00000 -0.00002 0.00031
Li14 0.00231 -0.02709 -0.00056
Li15 -0.00044 0.00014 0.00024
Li16 0.00003 -0.00026 -0.00029
Li17 0.01712 0.08179 -0.00060
Li18 0.00282 0.00894 0.00035
Li19 0.00020 -0.00178 -0.00089
Li20 -0.00014 -0.00286 -0.00231
Li21 -0.00226 0.00437 0.00075
Li22 -0.00001 -0.00012 -0.00056
Li23 0.00026 -0.00057 -0.00027
Li24 -0.01754 0.01495 -0.00028
Li25 0.00015 -0.00025 -0.00024
Li26 0.00027 0.00074 0.00023
Li27 -0.00157 -0.00531 0.00036
Li28 -0.00071 -0.00213 -0.00118
Li29 0.00166 0.00847 0.00014
Li30 -0.00044 0.00403 0.00005
N1 0.00021 0.00229 -0.00046
N2 0.00028 -0.00038 0.00066
N3 0.00121 -0.00037 -0.00152
N4 -0.00200 -0.00079 0.00072
N5 -0.00102 -0.00176 0.00111
N6 0.00091 0.00071 0.00137
O1 0.00015 -0.00124 -0.00226
O2 0.00124 0.00931 -0.00030
O3 -0.00093 0.00826 -0.00007
O4 0.00048 -0.00055 -0.00037
O5 -0.00010 0.00197 0.00014
O6 -0.00203 -0.01558 0.00058
O7 -0.00014 -0.01134 -0.00501
O8 -0.00017 0.00037 0.00017
O9 0.00000 -0.00086 0.00219
O10 -0.00159 -0.01646 -0.00010
O11 -0.00006 -0.01188 0.00480
O12 0.00002 0.00037 -0.00003

Li17 moved by 0.00233 0.00235 0.01463
H1 0.00037 -0.00101 -0.00132
H2 0.00041 -0.00005 0.00174
H3 0.00095 -0.00030 -0.00129
H4 -0.00050 0.00019 0.00192
H5 -0.00160 -0.00032 -0.00101
H6 0.00053 -0.00011 0.00146
H7 0.00225 0.00074 -0.00092
H8 -0.00059 0.00022 0.00163
H9 -0.00126 0.00027 -0.00121
H10 0.00065 -0.00045 0.00061
H11 -0.00044 0.00133 -0.00091
H12 -0.00003 0.00063 0.00078
Li1 -0.00070 0.00345 0.00242
Li2 0.00028 0.00033 0.00137
Li3 0.00011 -0.00012 0.00151
Li4 -0.00176 0.00451 -0.01066
Li5 0.00006 -0.00044 0.00223
Li6 -0.00013 -0.00022 0.00146
Li7 -0.00028 0.00096 -0.00604
Li8 -0.00007 -0.00089 0.00056
Li9 0.00039 -0.00126 0.00039
Li10 -0.00042 -0.00243 0.00118
Li11 -0.00010 -0.00234 0.00108
Li12 -0.00003 -0.00038 -0.00018
Li13 0.00006 0.00000 0.00147
Li14 -0.00040 0.00448 -0.01028
Li15 -0.00050 0.00024 0.00191
Li16 0.00038 0.00038 0.00156
Li17 -0.01172 -0.01114 -0.09546
Li18 -0.00134 -0.00134 0.02913
Li19 -0.00014 0.00146 0.00090
Li20 0.00009 0.00301 0.00198
Li21 0.00101 -0.00070 0.00400
Li22 0.00005 -0.00016 0.00121
Li23 -0.00010 0.00017 0.00146
Li24 0.00878 -0.00246 -0.01731
Li25 0.00018 -0.00021 0.00164
Li26 -0.00002 -0.00003 0.00218
Li27 0.00163 0.00090 -0.00648
Li28 0.00103 0.00155 0.00094
Li29 -0.00113 -0.00129 0.02970
Li30 0.00060 -0.00049 0.00343
N1 -0.00030 -0.00074 -0.00203
N2 0.00024 -0.00052 -0.00129
N3 0.00018 0.00211 -0.00299
N4 -0.00214 -0.00021 -0.00159
N5 -0.00061 -0.00161 -0.00280
N6 0.00110 0.00021 -0.00126
O1 0.00094 0.00166 -0.00433
O2 -0.00028 -0.00121 0.00569
O3 0.00036 -0.00128 0.00576
O4 0.00051 -0.00015 -0.00365
O5 -0.00007 0.00001 -0.00171
O6 -0.00016 0.00279 0.02069
O7 0.00321 0.00612 0.01667
O8 -0.00007 -0.00012 -0.00299
O9 -0.00101 -0.00169 -0.00499
O10 0.00413 0.00126 0.02199
O11 -0.00254 -0.00384 0.01376
O12 -0.00006 0.00052 -0.00375

Li17 moved by -0.00233 -0.00235 -0.01463
H1 0.00024 -0.00013 -0.00173
H2 0.00062 0.00028 0.00072
H3 0.00027 -0.00011 -0.00135
H4 -0.00074 -0.00051 0.00120
H5 -0.00108 -0.00042 -0.00200
H6 0.00073 0.00057 0.00106
H7 0.00174 0.00085 -0.00188
H8 -0.00064 0.00021 0.00076
H9 -0.00060 0.00005 -0.00125
H10 0.00040 -0.00060 0.00096
H11 -0.00029 0.00039 -0.00133
H12 -0.00011 0.00042 0.00104
Li1 0.00071 -0.00342 -0.00126
Li2 0.00033 0.00045 -0.00199
Li3 0.00000 0.00015 -0.00210
Li4 0.00172 -0.00434 0.00999
Li5 -0.00002 -0.00025 -0.00139
Li6 0.00024 0.00035 -0.00138
Li7 0.00038 -0.00093 0.00633
Li8 0.00011 0.00111 0.00011
Li9 -0.00033 0.00100 -0.00028
Li10 0.00032 0.00232 -0.00095
Li11 -0.00035 0.00205 -0.00069
Li12 -0.00001 -0.00022 -0.00378
Li13 -0.00029 0.00057 -0.00142
Li14 0.00038 -0.00488 0.00991
Li15 -0.00040 0.00015 -0.00155
Li16 -0.00006 -0.00035 -0.00170
Li17 0.01218 0.01167 0.09541
Li18 0.00113 0.00173 -0.02949
Li19 0.00017 -0.00158 -0.00046
Li20 -0.00015 -0.00323 -0.00165
Li21 -0.00061 0.00098 -0.00255
Li22 -0.00003 -0.00019 -0.00228
Li23 0.00038 -0.00066 -0.00147
Li24 -0.00878 0.00249 0.01683
Li25 0.00017 -0.00030 -0.00204
Li26 0.00007 0.00026 -0.00174
Li27 -0.00180 -0.00094 0.00657
Li28 -0.00042 -0.00191 -0.00054
Li29 0.00109 0.00135 -0.02844
Li30 -0.00061 0.00062 -0.00328
N1 -0.00007 0.00041 0.00113
N2 0.00025 -0.00050 0.00263
N3 0.00176 -0.00076 0.00204
N4 -0.00181 -0.00133 0.00329
N5 -0.00196 0.00024 0.00299
N6 0.00075 0.00133 0.00375
O1 -0.00083 -0.00224 0.00413
O2 0.00013 0.00184 -0.00616
O3 0.00002 0.00132 -0.00594
O4 0.00046 -0.00063 0.00332
O5 -0.00004 0.00027 0.00211
O6 -0.00002 -0.00224 -0.02037
O7 -0.00328 -0.00573 -0.01738
O8 -0.00028 0.00019 0.00343
O9 0.00074 0.00180 0.00509
O10 -0.00372 -0.00205 -0.02143
O11 0.00171 0.00246 -0.01484
O12 0.00012 0.00062 0.00323

Li18 moved by 0.01500 0.00000 0.00000
H1 0.00040 -0.00080 -0.00144
H2 -0.00249 -0.00061 0.00322
H3 0.00036 -0.00069 -0.00136
H4 -0.00077 -0.00066 0.00164
H5 -0.00145 -0.00005 -0.00159
H6 0.00046 -0.00024 0.00118
H7 0.00189 0.00111 -0.00131
H8 -0.00361 -0.00060 -0.00064
H9 -0.00117 -0.00034 -0.00119
H10 0.00324 0.00291 -0.00208
H11 -0.00027 0.00063 -0.00120
H12 0.00265 0.00392 0.00374
Li1 -0.00603 0.00059 0.00108
Li2 0.00029 0.00032 -0.00021
Li3 0.00007 0.00000 -0.00030
Li4 -0.00143 0.00057 -0.00085
Li5 0.00004 -0.00042 0.00033
Li6 0.00007 0.00007 0.00005
Li7 0.00127 0.00059 0.00059
Li8 0.00444 -0.00034 -0.00091
Li9 0.00013 -0.00010 -0.00005
Li10 -0.00016 -0.00001 0.00000
Li11 -0.00631 0.00026 -0.00030
Li12 0.00255 0.00136 -0.00199
Li13 -0.00013 0.00028 0.00003
Li14 -0.00139 0.00047 0.00032
Li15 -0.00043 0.00012 0.00026
Li16 0.00016 0.00003 -0.00007
Li17 -0.00750 -0.00073 -0.00021
Li18 -0.08722 -0.00672 0.00005
Li19 0.00009 -0.00004 0.00032
Li20 -0.00011 -0.00010 0.00029
Li21 0.05604 0.00078 0.00067
Li22 0.00000 -0.00024 -0.00063
Li23 0.00014 -0.00023 0.00000
Li24 0.00496 -0.00101 -0.00024
Li25 0.00015 -0.00009 -0.00020
Li26 0.00001 0.00010 0.00021
Li27 0.00119 0.00052 -0.00038
Li28 0.00471 -0.00070 0.00144
Li29 -0.00017 0.00000 0.00022
Li30 0.00018 0.00000 0.00008
N1 -0.00099 -0.00026 -0.00044
N2 0.00057 0.00073 0.00067
N3 0.00526 -0.00335 0.00569
N4 -0.00209 -0.00128 0.00072
N5 0.00326 -0.00489 -0.00628
N6 0.00082 0.00026 0.00137
O1 0.00004 -0.00033 -0.00002
O2 -0.00012 -0.00132 -0.00023
O3 0.00021 0.00031 -0.00006
O4 0.00048 -0.00035 -0.00016
O5 -0.00006 0.00019 0.00017
O6 0.00024 0.00094 0.00025
O7 0.01411 0.00438 0.00395
O8 -0.00016 0.00002 0.00018
O9 -0.00012 0.00004 0.00002
O10 -0.00003 0.00085 -0.00039
O11 0.01366 0.00354 -0.00380
O12 0.00004 0.00057 -0.00022

Li18 moved by -0.01500 0.00000 0.00000
H1 0.00022 -0.00034 -0.00162
H2 0.00349 0.00092 -0.00060
H3 0.00086 0.00028 -0.00128
H4 -0.00047 0.00034 0.00148
H5 -0.00123 -0.00069 -0.00142
H6 0.00080 0.00071 0.00135
H7 0.00210 0.00048 -0.00149
H8 0.00240 0.00094 0.00319
H9 -0.00070 0.00065 -0.00126
H10 -0.00221 -0.00397 0.00359
H11 -0.00045 0.00109 -0.00104
H12 -0.00276 -0.00287 -0.00198
Li1 0.00607 -0.00032 0.00008
Li2 0.00032 0.00046 -0.00041
Li3 0.00004 0.00003 -0.00029
Li4 0.00138 -0.00059 0.00012
Li5 0.00000 -0.00027 0.00050
Li6 0.00005 0.00007 0.00003
Li7 -0.00118 -0.00053 -0.00028
Li8 -0.00439 0.00063 0.00156
Li9 -0.00007 -0.00016 0.00019
Li10 0.00004 -0.00007 0.00025
Li11 0.00583 -0.00076 0.00067
Li12 -0.00259 -0.00195 -0.00200
Li13 -0.00011 0.00029 0.00002
Li14 0.00140 -0.00070 -0.00064
Li15 -0.00047 0.00027 0.00010
Li16 0.00015 -0.00002 -0.00007
Li17 0.00732 0.00064 -0.00028
Li18 0.08696 0.00707 0.00003
Li19 -0.00008 -0.00009 0.00014
Li20 0.00008 -0.00017 0.00003
Li21 -0.05562 -0.00050 0.00066
Li22 0.00002 -0.00011 -0.00044
Li23 0.00015 -0.00027 0.00000
Li24 -0.00495 0.00106 -0.00016
Li25 0.00020 -0.00041 -0.00020
Li26 0.00004 0.00013 0.00022
Li27 -0.00135 -0.00060 0.00047
Li28 -0.00411 0.00028 -0.00105
Li29 0.00021 0.00014 0.00022
Li30 -0.00022 0.00015 0.00007
N1 0.00062 -0.00008 -0.00044
N2 -0.00008 -0.00175 0.00066
N3 -0.00382 0.00517 -0.00702
N4 -0.00186 -0.00026 0.00098
N5 -0.00533 0.00306 0.00609
N6 0.00104 0.00129 0.00113
O1 0.00004 -0.00030 -0.00016
O2 -0.00003 0.00196 -0.00025
O3 0.00017 -0.00029 -0.00009
O4 0.00049 -0.00045 -0.00017
O5 -0.00005 0.00009 0.00019
O6 0.00014 -0.00094 -0.00051
O7 -0.01356 -0.00347 -0.00371
O8 -0.00018 0.00005 0.00026
O9 -0.00012 0.00010 0.00014
O10 -0.00010 -0.00108 0.00040
O11 -0.01458 -0.00491 0.00430
O12 0.00002 0.00057 -0.00030

Li18 moved by 0.00466 0.01426 0.00000
H1 0.00019 0.00008 -0.00182
H2 -0.00105 -0.00254 0.00703
H3 0.00079 0.00025 -0.00130
H4 -0.00066 0.00079 0.00261
H5 -0.00135 -0.00071 -0.00131
H6 0.00059 0.00122 0.00016
H7 0.00198 0.00046 -0.00160
H8 -0.00224 -0.00253 -0.00456
H9 -0.00076 0.00062 -0.00125
H10 0.00372 0.00189 0.00265
H11 -0.00048 0.00152 -0.00083
H12 0.00314 0.00296 -0.00109
Li1 -0.00075 0.02648 0.00031
Li2 0.00039 0.00056 -0.00048
Li3 0.00008 -0.00005 -0.00028
Li4 -0.00102 0.00307 -0.00315
Li5 -0.00007 -0.00021 0.00056
Li6 0.00007 0.00013 -0.00003
Li7 0.00098 0.00210 0.00159
Li8 0.00111 0.00505 0.00035
Li9 -0.00003 0.00021 -0.00027
Li10 0.00001 0.00029 -0.00023
Li11 -0.00108 0.02712 0.00059
Li12 -0.00051 -0.00335 -0.00199
Li13 -0.00013 0.00035 -0.00004
Li14 -0.00099 0.00295 0.00265
Li15 -0.00054 0.00036 0.00003
Li16 0.00017 -0.00001 -0.00004
Li17 -0.00305 -0.00882 -0.00026
Li18 -0.03373 -0.08753 -0.00029
Li19 -0.00007 0.00024 0.00053
Li20 0.00005 0.00018 0.00051
Li21 0.01829 -0.01422 0.00077
Li22 0.00009 -0.00002 -0.00037
Li23 0.00012 -0.00025 0.00004
Li24 0.00262 -0.00455 -0.00027
Li25 0.00033 -0.00061 -0.00020
Li26 0.00000 0.00005 0.00023
Li27 0.00087 0.00210 -0.00141
Li28 0.00135 0.00477 0.00022
Li29 0.00015 -0.00059 0.00023
Li30 -0.00014 -0.00061 0.00008
N1 -0.00126 -0.00736 -0.00039
N2 -0.00003 -0.00170 0.00066
N3 -0.00088 0.01084 -0.00124
N4 -0.00178 -0.00043 0.00177
N5 -0.00288 0.00900 0.00070
N6 0.00112 0.00113 0.00034
O1 0.00004 -0.00018 0.00017
O2 -0.00014 -0.00251 -0.00023
O3 0.00151 -0.00881 -0.00009
O4 0.00048 -0.00057 -0.00013
O5 -0.00005 -0.00016 0.00020
O6 0.00035 0.00147 -0.00199
O7 0.00798 0.01949 0.00302
O8 -0.00019 0.00004 0.00034
O9 -0.00012 0.00024 -0.00019
O10 0.00008 0.00137 0.00189
O11 0.00733 0.01828 -0.00256
O12 0.00002 0.00065 -0.00040

Li18 moved by -0.00466 -0.01426 0.00000
H1 0.00043 -0.00123 -0.00123
H2 0.00210 0.00285 -0.00457
H3 0.00043 -0.00065 -0.00134
H4 -0.00057 -0.00113 0.00050
H5 -0.00133 -0.00002 -0.00169
H6 0.00066 -0.00073 0.00236
H7 0.00201 0.00113 -0.00120
H8 0.00097 0.00286 0.00697
H9 -0.00111 -0.00030 -0.00121
H10 -0.00267 -0.00292 -0.00117
H11 -0.00024 0.00020 -0.00141
H12 -0.00327 -0.00193 0.00284
Li1 0.00087 -0.02709 0.00089
Li2 0.00022 0.00022 -0.00014
Li3 0.00003 0.00009 -0.00032
Li4 0.00097 -0.00309 0.00246
Li5 0.00011 -0.00049 0.00027
Li6 0.00005 0.00001 0.00010
Li7 -0.00089 -0.00206 -0.00128
Li8 -0.00101 -0.00483 0.00031
Li9 0.00009 -0.00046 0.00041
Li10 -0.00012 -0.00037 0.00048
Li11 0.00054 -0.02673 -0.00018
Li12 0.00047 0.00275 -0.00196
Li13 -0.00011 0.00022 0.00009
Li14 0.00100 -0.00316 -0.00292
Li15 -0.00036 0.00004 0.00033
Li16 0.00015 0.00003 -0.00010
Li17 0.00288 0.00873 -0.00024
Li18 0.03349 0.08788 -0.00109
Li19 0.00008 -0.00037 -0.00007
Li20 -0.00008 -0.00046 -0.00018
Li21 -0.01787 0.01450 0.00075
Li22 -0.00008 -0.00033 -0.00070
Li23 0.00016 -0.00026 -0.00004
Li24 -0.00261 0.00460 -0.00026
Li25 0.00002 0.00010 -0.00021
Li26 0.00006 0.00018 0.00020
Li27 -0.00103 -0.00215 0.00150
Li28 -0.00080 -0.00511 0.00018
Li29 -0.00011 0.00073 0.00022
Li30 0.00009 0.00076 0.00007
N1 0.00089 0.00702 -0.00045
N2 0.00051 0.00067 0.00067
N3 0.00269 -0.00926 0.00022
N4 -0.00217 -0.00111 -0.00007
N5 0.00044 -0.01060 -0.00059
N6 0.00074 0.00042 0.00216
O1 0.00003 -0.00045 -0.00035
O2 -0.00001 0.00316 -0.00027
O3 -0.00112 0.00884 -0.00012
O4 0.00049 -0.00022 -0.00019
O5 -0.00006 0.00044 0.00016
O6 0.00004 -0.00145 0.00174
O7 -0.00709 -0.01809 -0.00234
O8 -0.00016 0.00003 0.00010
O9 -0.00012 -0.00009 0.00035
O10 -0.00022 -0.00161 -0.00187
O11 -0.00862 -0.02016 0.00351
O12 0.00005 0.00049 -0.00012

Li18 moved by 0.00233 0.00235 0.01463
H1 0.00047 -0.00126 -0.00139
H2 0.00033 0.00532 0.01252
H3 0.00101 -0.00014 -0.00141
H4 -0.00014 0.00063 0.00303
H5 -0.00174 -0.00020 -0.00071
H6 0.00009 -0.00035 0.00236
H7 0.00237 0.00058 -0.00065
H8 -0.00150 -0.00602 0.01023
H9 -0.00133 0.00015 -0.00133
H10 -0.00033 0.00303 0.00190
H11 -0.00055 0.00173 -0.00091
H12 0.00245 -0.00152 0.00196
Li1 -0.00043 0.00321 -0.00945
Li2 0.00020 0.00027 0.00145
Li3 0.00005 -0.00003 0.00152
Li4 -0.00004 -0.00233 0.00056
Li5 -0.00003 -0.00031 0.00226
Li6 0.00004 0.00006 0.00178
Li7 0.00065 0.00191 0.00098
Li8 0.00207 0.00084 -0.00691
Li9 0.00023 -0.00045 0.00156
Li10 -0.00027 -0.00036 0.00163
Li11 -0.00129 0.00572 -0.00991
Li12 0.00016 -0.00064 0.00125
Li13 -0.00011 0.00028 0.00178
Li14 -0.00061 0.00334 0.00181
Li15 -0.00043 0.00019 0.00199
Li16 0.00017 0.00004 0.00178
Li17 -0.00133 -0.00160 0.02959
Li18 -0.01520 -0.01509 -0.08186
Li19 -0.00021 0.00035 0.00189
Li20 0.00020 0.00030 0.00183
Li21 0.00900 -0.00213 -0.01624
Li22 0.00014 -0.00001 0.00126
Li23 0.00013 -0.00020 0.00174
Li24 0.00094 -0.00085 0.00329
Li25 0.00020 -0.00029 0.00181
Li26 0.00004 0.00008 0.00202
Li27 -0.00011 -0.00113 0.00027
Li28 -0.00048 0.00067 -0.00680
Li29 0.00002 -0.00004 0.00232
Li30 -0.00002 -0.00005 0.00200
N1 -0.00046 -0.00134 0.00335
N2 0.00023 -0.00059 -0.00113
N3 0.00726 -0.00326 0.01217
N4 -0.00223 0.00036 -0.00217
N5 -0.00705 0.00542 0.01149
N6 0.00123 -0.00034 -0.00206
O1 0.00002 -0.00007 -0.00367
O2 -0.00008 -0.00033 -0.00225
O3 0.00041 -0.00141 0.00617
O4 0.00048 -0.00040 -0.00381
O5 -0.00005 0.00009 -0.00324
O6 0.00112 -0.00164 -0.00527
O7 0.00558 0.00490 0.02241
O8 -0.00007 -0.00003 -0.00333
O9 -0.00010 -0.00010 -0.00363
O10 -0.00096 0.00225 -0.00459
O11 -0.00009 0.00221 0.02059
O12 -0.00007 0.00064 -0.00389

Li18 moved by -0.00233 -0.00235 -0.01463
H1 0.00014 0.00012 -0.00166
H2 0.00075 -0.00527 -0.01028
H3 0.00021 -0.00027 -0.00123
H4 -0.00111 -0.00095 0.00009
H5 -0.00094 -0.00054 -0.00231
H6 0.00117 0.00081 0.00017
H7 0.00162 0.00102 -0.00215
H8 0.00027 0.00663 -0.00795
H9 -0.00054 0.00017 -0.00113
H10 0.00139 -0.00409 -0.00043
H11 -0.00018 -0.00002 -0.00133
H12 -0.00261 0.00258 -0.00024
Li1 0.00047 -0.00293 0.01066
Li2 0.00041 0.00051 -0.00206
Li3 0.00006 0.00006 -0.00211
Li4 -0.00002 0.00227 -0.00131
Li5 0.00007 -0.00039 -0.00143
Li6 0.00008 0.00008 -0.00170
Li7 -0.00056 -0.00184 -0.00070
Li8 -0.00202 -0.00065 0.00758
Li9 -0.00017 0.00019 -0.00143
Li10 0.00015 0.00027 -0.00138
Li11 0.00083 -0.00622 0.01023
Li12 -0.00020 0.00005 -0.00522
Li13 -0.00013 0.00029 -0.00172
Li14 0.00063 -0.00350 -0.00212
Li15 -0.00047 0.00021 -0.00162
Li16 0.00015 -0.00003 -0.00191
Li17 0.00110 0.00145 -0.02903
Li18 0.01399 0.01452 0.08158
Li19 0.00021 -0.00047 -0.00144
Li20 -0.00022 -0.00057 -0.00151
Li21 -0.00861 0.00244 0.01776
Li22 -0.00012 -0.00033 -0.00233
Li23 0.00015 -0.00030 -0.00174
Li24 -0.00090 0.00089 -0.00379
Li25 0.00015 -0.00022 -0.00222
Li26 0.00002 0.00015 -0.00159
Li27 -0.00004 0.00106 -0.00022
Li28 0.00108 -0.00098 0.00722
Li29 0.00002 0.00019 -0.00186
Li30 -0.00002 0.00020 -0.00185
N1 0.00009 0.00102 -0.00425
N2 0.00026 -0.00043 0.00245
N3 -0.00585 0.00516 -0.01354
N4 -0.00171 -0.00190 0.00387
N5 0.00506 -0.00735 -0.01172
N6 0.00063 0.00190 0.00457
O1 0.00005 -0.00055 0.00349
O2 -0.00007 0.00097 0.00179
O3 -0.00002 0.00142 -0.00631
O4 0.00048 -0.00039 0.00348
O5 -0.00006 0.00019 0.00360
O6 -0.00071 0.00161 0.00499
O7 -0.00474 -0.00356 -0.02175
O8 -0.00027 0.00010 0.00377
O9 -0.00014 0.00024 0.00379
O10 0.00080 -0.00244 0.00458
O11 -0.00022 -0.00308 -0.02050
O12 0.00013 0.00051 0.00337

Li19 moved by 0.01500 0.00000 0.00000
H1 0.00031 -0.00056 -0.00154
H2 0.00051 0.00011 0.00123
H3 0.00061 -0.00020 -0.00131
H4 -0.00063 -0.00017 0.00154
H5 -0.00135 -0.00036 -0.00150
H6 0.00063 0.00025 0.00124
H7 0.00199 0.00080 -0.00140
H8 -0.00061 0.00021 0.00121
H9 -0.00093 0.00016 -0.00123
H10 0.00053 -0.00051 0.00080
H11 -0.00035 0.00087 -0.00110
H12 -0.00007 0.00052 0.00091
Li1 -0.00008 -0.00008 0.00082
Li2 0.00043 0.00042 -0.00018
Li3 -0.00157 0.00037 -0.00055
Li4 -0.00136 -0.00067 -0.00007
Li5 -0.00014 -0.00030 0.00022
Li6 0.00144 0.00072 0.00045
Li7 -0.00646 0.00091 0.00027
Li8 -0.00014 0.00032 0.00031
Li9 0.00418 -0.00018 -0.00096
Li10 -0.00654 -0.00045 -0.00053
Li11 -0.00006 0.00008 0.00021
Li12 -0.00002 -0.00031 -0.00198
Li13 -0.00171 0.00064 0.00028
Li14 0.00408 0.00123 -0.00021
Li15 -0.00061 0.00025 0.00037
Li16 -0.00495 -0.00102 -0.00015
Li17 0.00111 -0.00064 -0.00039
Li18 -0.00005 0.00006 0.00002
Li19 -0.09326 -0.02559 -0.00019
Li20 0.05625 0.00058 0.00011
Li21 0.00014 0.00005 0.00056
Li22 0.00014 -0.00014 -0.00067
Li23 0.00586 -0.00117 0.00006
Li24 -0.00130 -0.00064 -0.00059
Li25 0.00040 -0.00029 -0.00020
Li26 0.00141 0.00074 -0.00019
Li27 0.00111 -0.00063 0.00031
Li28 0.00038 -0.00027 0.00039
Li29 0.00419 -0.00009 0.00125
Li30 -0.00653 -0.00006 0.00074
N1 -0.00018 -0.00018 -0.00050
N2 0.00022 -0.00045 0.00067
N3 0.00095 0.00068 -0.00043
N4 -0.00200 -0.00081 0.00083
N5 -0.00126 -0.00068 0.00009
N6 0.00090 0.00074 0.00127
O1 0.00021 0.00025 -0.00008
O2 0.00483 0.00520 -0.00545
O3 0.00021 -0.00091 -0.00011
O4 0.00033 -0.00209 -0.00016
O5 0.01740 0.00813 0.00648
O6 0.00553 0.00472 0.00491
O7 -0.00010 -0.00075 -0.00013
O8 -0.00038 0.00104 0.00075
O9 0.01662 0.00737 -0.00566
O10 -0.00005 -0.00033 0.00000
O11 -0.00008 0.00152 -0.00006
O12 -0.00017 0.00159 -0.00080

Li19 moved by -0.01500 0.00000 0.00000
H1 0.00030 -0.00058 -0.00151
H2 0.00052 0.00012 0.00123
H3 0.00061 -0.00021 -0.00133
H4 -0.00062 -0.00015 0.00158
H5 -0.00133 -0.00037 -0.00150
H6 0.00063 0.00021 0.00129
H7 0.00200 0.00079 -0.00140
H8 -0.00062 0.00022 0.00118
H9 -0.00094 0.00015 -0.00122
H10 0.00053 -0.00054 0.00076
H11 -0.00037 0.00086 -0.00114
H12 -0.00007 0.00053 0.00091
Li1 0.00011 0.00016 0.00035
Li2 0.00018 0.00036 -0.00044
Li3 0.00167 -0.00032 -0.00006
Li4 0.00132 0.00064 -0.00065
Li5 0.00018 -0.00040 0.00061
Li6 -0.00132 -0.00056 -0.00037
Li7 0.00655 -0.00085 0.00022
Li8 0.00019 -0.00011 0.00035
Li9 -0.00413 0.00001 0.00110
Li10 0.00644 0.00016 0.00079
Li11 -0.00040 -0.00039 0.00017
Li12 -0.00002 -0.00029 -0.00197
Li13 0.00148 -0.00008 -0.00024
Li14 -0.00408 -0.00145 -0.00018
Li15 -0.00029 0.00015 -0.00001
Li16 0.00527 0.00103 -0.00012
Li17 -0.00128 0.00054 0.00012
Li18 -0.00021 0.00028 0.00045
Li19 0.09329 0.02546 -0.00018
Li20 -0.05628 -0.00086 0.00009
Li21 0.00027 0.00023 0.00090
Li22 -0.00012 -0.00020 -0.00040
Li23 -0.00558 0.00066 0.00005
Li24 0.00131 0.00070 0.00009
Li25 -0.00005 -0.00022 -0.00020
Li26 -0.00136 -0.00053 0.00063
Li27 -0.00128 0.00057 -0.00024
Li28 0.00022 -0.00007 0.00001
Li29 -0.00415 0.00015 -0.00080
Li30 0.00648 0.00041 -0.00058
N1 -0.00019 -0.00016 -0.00039
N2 0.00026 -0.00058 0.00067
N3 0.00097 0.00070 -0.00053
N4 -0.00195 -0.00072 0.00086
N5 -0.00128 -0.00072 0.00008
N6 0.00095 0.00081 0.00122
O1 -0.00014 -0.00087 -0.00010
O2 -0.00549 -0.00433 0.00470
O3 0.00017 0.00093 -0.00005
O4 0.00063 0.00129 -0.00016
O5 -0.01666 -0.00700 -0.00544
O6 -0.00464 -0.00493 -0.00542
O7 -0.00015 0.00098 -0.00025
O8 0.00003 -0.00098 -0.00032
O9 -0.01772 -0.00808 0.00651
O10 -0.00008 0.00009 0.00003
O11 -0.00003 -0.00220 -0.00007
O12 0.00024 -0.00044 0.00028

Li19 moved by 0.00466 0.01426 0.00000
H1 0.00029 -0.00054 -0.00156
H2 0.00050 0.00011 0.00122
H3 0.00061 -0.00019 -0.00135
H4 -0.00066 -0.00010 0.00157
H5 -0.00130 -0.00044 -0.00153
H6 0.00065 0.00018 0.00131
H7 0.00204 0.00072 -0.00137
H8 -0.00061 0.00024 0.00122
H9 -0.00094 0.00016 -0.00121
H10 0.00051 -0.00056 0.00073
H11 -0.00038 0.00090 -0.00108
H12 -0.00007 0.00054 0.00086
Li1 -0.00005 0.00031 0.00030
Li2 0.00022 0.00077 0.00008
Li3 -0.00098 0.00377 -0.00356
Li4 0.00015 0.00243 -0.00272
Li5 0.00006 0.00005 -0.00009
Li6 0.00110 0.00250 0.00151
Li7 -0.00120 -0.00742 0.00029
Li8 -0.00008 -0.00044 0.00034
Li9 0.00130 0.00510 -0.00043
Li10 -0.00202 0.02750 -0.00180
Li11 -0.00013 -0.00072 0.00017
Li12 -0.00001 -0.00034 -0.00196
Li13 -0.00115 0.00400 0.00328
Li14 0.00016 -0.00375 -0.00015
Li15 -0.00041 0.00058 0.00068
Li16 -0.00241 -0.00674 -0.00014
Li17 -0.00025 0.00166 0.00104
Li18 -0.00008 0.00043 0.00052
Li19 -0.05323 -0.09869 -0.00092
Li20 0.01723 -0.01486 0.00020
Li21 0.00014 0.00038 0.00096
Li22 -0.00007 0.00022 -0.00093
Li23 0.00294 -0.00530 -0.00002
Li24 0.00023 0.00231 0.00192
Li25 0.00006 -0.00105 -0.00020
Li26 0.00106 0.00255 -0.00125
Li27 -0.00024 0.00168 -0.00114
Li28 0.00035 0.00012 -0.00007
Li29 0.00122 0.00528 0.00074
Li30 -0.00184 0.02696 0.00225
N1 -0.00016 -0.00008 -0.00033
N2 0.00027 -0.00081 0.00068
N3 0.00095 0.00081 -0.00058
N4 -0.00194 -0.00068 0.00067
N5 -0.00124 -0.00089 0.00012
N6 0.00097 0.00084 0.00141
O1 0.00162 -0.00947 -0.00010
O2 0.00643 0.01090 0.00530
O3 0.00025 0.00089 0.00154
O4 0.00029 -0.00358 -0.00016
O5 0.01269 0.02439 0.00646
O6 0.00685 0.01023 -0.00588
O7 -0.00007 0.00093 -0.00177
O8 -0.00006 0.00142 -0.00203
O9 0.01140 0.02303 -0.00508
O10 -0.00107 -0.00818 0.00004
O11 -0.00006 -0.00202 -0.00006
O12 0.00015 0.00195 0.00202

Li19 moved by -0.00466 -0.01426 0.00000
H1 0.00032 -0.00060 -0.00149
H2 0.00053 0.00012 0.00123
H3 0.00061 -0.00022 -0.00129
H4 -0.00059 -0.00022 0.00155
H5 -0.00138 -0.00030 -0.00148
H6 0.00061 0.00028 0.00122
H7 0.00196 0.00086 -0.00143
H8 -0.00062 0.00019 0.00118
H9 -0.00093 0.00015 -0.00125
H10 0.00055 -0.00049 0.00083
H11 -0.00034 0.00082 -0.00116
H12 -0.00007 0.00051 0.00096
Li1 0.00007 -0.00023 0.00087
Li2 0.00038 0.00000 -0.00070
Li3 0.00108 -0.00375 0.00302
Li4 -0.00021 -0.00246 0.00195
Li5 -0.00002 -0.00074 0.00092
Li6 -0.00097 -0.00237 -0.00142
Li7 0.00129 0.00747 0.00020
Li8 0.00013 0.00065 0.00032
Li9 -0.00119 -0.00535 0.00058
Li10 0.00180 -0.02689 0.00202
Li11 -0.00033 0.00041 0.00021
Li12 -0.00003 -0.00025 -0.00200
Li13 0.00092 -0.00342 -0.00318
Li14 -0.00016 0.00353 -0.00014
Li15 -0.00049 -0.00019 -0.00032
Li16 0.00273 0.00675 -0.00015
Li17 0.00007 -0.00174 -0.00132
Li18 -0.00019 -0.00009 -0.00005
Li19 0.05326 0.09855 -0.00104
Li20 -0.01726 0.01458 0.00017
Li21 0.00028 -0.00009 0.00050
Li22 0.00009 -0.00056 -0.00014
Li23 -0.00265 0.00480 -0.00002
Li24 -0.00020 -0.00226 -0.00246
Li25 0.00028 0.00054 -0.00020
Li26 -0.00101 -0.00232 0.00170
Li27 0.00009 -0.00176 0.00120
Li28 0.00025 -0.00046 0.00046
Li29 -0.00123 -0.00515 -0.00028
Li30 0.00190 -0.02750 -0.00214
N1 -0.00021 -0.00025 -0.00056
N2 0.00021 -0.00021 0.00066
N3 0.00097 0.00057 -0.00037
N4 -0.00201 -0.00085 0.00102
N5 -0.00130 -0.00051 0.00006
N6 0.00089 0.00070 0.00108
O1 -0.00154 0.00884 -0.00013
O2 -0.00666 -0.00997 -0.00591
O3 0.00014 -0.00085 -0.00170
O4 0.00067 0.00279 -0.00017
O5 -0.01134 -0.02262 -0.00482
O6 -0.00639 -0.01049 0.00551
O7 -0.00019 -0.00071 0.00139
O8 -0.00028 -0.00134 0.00248
O9 -0.01311 -0.02438 0.00653
O10 0.00094 0.00795 0.00004
O11 -0.00005 0.00135 -0.00006
O12 -0.00009 -0.00082 -0.00253

Li19 moved by 0.00233 0.00235 0.01463
H1 0.00035 -0.00098 -0.00135
H2 0.00044 0.00008 0.00165
H3 0.00090 -0.00038 -0.00126
H4 -0.00041 -0.00004 0.00174
H5 -0.00159 -0.00031 -0.00102
H6 0.00041 0.00009 0.00149
H7 0.00226 0.00072 -0.00090
H8 -0.00052 0.00029 0.00162
H9 -0.00122 0.00032 -0.00117
H10 0.00051 -0.00036 0.00116
H11 -0.00042 0.00128 -0.00093
H12 -0.00009 0.00031 0.00129
Li1 0.00020 -0.00010 0.00210
Li2 0.00005 0.00079 0.00124
Li3 -0.00009 -0.00269 0.00061
Li4 -0.00069 -0.00216 0.00070
Li5 -0.00018 -0.00074 0.00190
Li6 0.00070 0.00199 0.00069
Li7 -0.00081 -0.00106 0.02506
Li8 -0.00007 0.00011 0.00226
Li9 0.00173 0.00043 -0.00643
Li10 -0.00175 0.00255 -0.01042
Li11 -0.00032 -0.00036 0.00204
Li12 -0.00001 -0.00028 -0.00024
Li13 -0.00067 0.00425 0.00206
Li14 0.00042 -0.00056 0.00305
Li15 -0.00027 0.00072 0.00188
Li16 -0.00084 -0.00121 0.01997
Li17 -0.00043 0.00146 0.00058
Li18 -0.00003 0.00047 0.00187
Li19 -0.01899 -0.01948 -0.07927
Li20 0.00869 -0.00248 -0.01677
Li21 0.00008 0.00042 0.00227
Li22 0.00026 -0.00044 0.00085
Li23 0.00123 -0.00118 0.00345
Li24 0.00048 0.00267 0.00148
Li25 0.00018 -0.00039 0.00178
Li26 0.00003 -0.00086 0.00029
Li27 0.00045 -0.00111 0.00042
Li28 0.00029 -0.00047 0.00168
Li29 -0.00040 0.00120 -0.00589
Li30 -0.00029 0.00667 -0.00959
N1 -0.00016 -0.00003 -0.00273
N2 0.00025 -0.00054 -0.00126
N3 0.00084 0.00035 -0.00292
N4 -0.00209 -0.00038 -0.00162
N5 -0.00113 -0.00046 -0.00223
N6 0.00105 0.00039 -0.00115
O1 0.00031 -0.00176 0.00617
O2 -0.00395 0.00962 0.01132
O3 0.00064 0.00153 -0.00412
O4 0.00044 -0.00110 -0.00205
O5 0.01012 0.01003 0.02620
O6 0.00741 -0.00496 0.01047
O7 -0.00053 -0.00126 -0.00466
O8 0.00097 -0.00183 -0.00467
O9 -0.00237 0.00001 0.02264
O10 -0.00022 -0.00147 0.00562
O11 -0.00005 -0.00046 -0.00249
O12 -0.00112 0.00311 -0.00453

Li19 moved by -0.00233 -0.00235 -0.01463
H1 0.00026 -0.00016 -0.00170
H2 0.00058 0.00015 0.00081
H3 0.00032 -0.00003 -0.00138
H4 -0.00084 -0.00028 0.00138
H5 -0.00109 -0.00042 -0.00199
H6 0.00085 0.00037 0.00104
H7 0.00173 0.00086 -0.00190
H8 -0.00070 0.00013 0.00078
H9 -0.00064 -0.00001 -0.00129
H10 0.00055 -0.00069 0.00040
H11 -0.00031 0.00045 -0.00131
H12 -0.00005 0.00074 0.00052
Li1 -0.00018 0.00018 -0.00093
Li2 0.00055 0.00000 -0.00186
Li3 0.00018 0.00268 -0.00123
Li4 0.00064 0.00215 -0.00142
Li5 0.00022 0.00004 -0.00108
Li6 -0.00057 -0.00182 -0.00063
Li7 0.00096 0.00118 -0.02547
Li8 0.00013 0.00010 -0.00161
Li9 -0.00167 -0.00071 0.00658
Li10 0.00164 -0.00284 0.01065
Li11 -0.00014 0.00005 -0.00165
Li12 -0.00002 -0.00031 -0.00371
Li13 0.00044 -0.00361 -0.00200
Li14 -0.00045 0.00036 -0.00337
Li15 -0.00063 -0.00032 -0.00152
Li16 0.00111 0.00118 -0.01955
Li17 0.00025 -0.00157 -0.00084
Li18 -0.00024 -0.00015 -0.00139
Li19 0.01799 0.01830 0.07984
Li20 -0.00875 0.00223 0.01715
Li21 0.00034 -0.00015 -0.00080
Li22 -0.00024 0.00009 -0.00193
Li23 -0.00091 0.00067 -0.00346
Li24 -0.00045 -0.00267 -0.00200
Li25 0.00017 -0.00013 -0.00218
Li26 0.00003 0.00108 0.00011
Li27 -0.00061 0.00104 -0.00033
Li28 0.00031 0.00013 -0.00128
Li29 0.00043 -0.00104 0.00636
Li30 0.00027 -0.00636 0.00984
N1 -0.00021 -0.00031 0.00183
N2 0.00024 -0.00048 0.00259
N3 0.00108 0.00104 0.00195
N4 -0.00186 -0.00116 0.00331
N5 -0.00141 -0.00094 0.00240
N6 0.00081 0.00115 0.00364
O1 -0.00023 0.00112 -0.00632
O2 0.00349 -0.00870 -0.01237
O3 -0.00028 -0.00154 0.00396
O4 0.00053 0.00030 0.00176
O5 -0.00905 -0.00849 -0.02488
O6 -0.00677 0.00464 -0.01129
O7 0.00030 0.00151 0.00431
O8 -0.00128 0.00186 0.00508
O9 0.00197 -0.00003 -0.02236
O10 0.00010 0.00126 -0.00563
O11 -0.00007 -0.00021 0.00234
O12 0.00116 -0.00192 0.00399

Li20 moved by 0.01500 0.00000 0.00000
H1 0.00030 -0.00058 -0.00151
H2 0.00052 0.00012 0.00123
H3 0.00061 -0.00021 -0.00132
H4 -0.00062 -0.00015 0.00158
H5 -0.00134 -0.00037 -0.00150
H6 0.00063 0.00021 0.00129
H7 0.00200 0.00079 -0.00140
H8 -0.00062 0.00022 0.00118
H9 -0.00093 0.00015 -0.00122
H10 0.00053 -0.00054 0.00076
H11 -0.00037 0.00085 -0.00114
H12 -0.00007 0.00053 0.00091
Li1 0.00012 0.00015 0.00036
Li2 0.00020 0.00034 -0.00047
Li3 0.00138 -0.00049 -0.00001
Li4 0.00126 0.00059 -0.00067
Li5 0.00015 -0.00042 0.00060
Li6 -0.00133 -0.00057 -0.00040
Li7 0.00497 -0.00110 0.00009
Li8 0.00022 -0.00009 0.00035
Li9 -0.00646 -0.00030 0.00075
Li10 0.00414 0.00016 0.00117
Li11 -0.00043 -0.00037 0.00017
Li12 -0.00002 -0.00028 -0.00197
Li13 0.00119 -0.00021 -0.00025
Li14 -0.00752 -0.00084 0.00001
Li15 -0.00032 0.00013 0.00000
Li16 0.00330 0.00134 -0.00004
Li17 -0.00148 0.00053 0.00013
Li18 -0.00023 0.00027 0.00045
Li19 0.05627 -0.00030 0.00030
Li20 -0.08382 0.00420 0.00008
Li21 0.00028 0.00022 0.00089
Li22 -0.00010 -0.00022 -0.00038
Li23 -0.00773 0.00033 -0.00013
Li24 0.00125 0.00061 0.00007
Li25 -0.00001 -0.00017 -0.00020
Li26 -0.00135 -0.00051 0.00064
Li27 -0.00147 0.00055 -0.00023
Li28 0.00021 -0.00008 0.00000
Li29 -0.00648 0.00015 -0.00045
Li30 0.00417 0.00017 -0.00097
N1 -0.00019 -0.00016 -0.00039
N2 0.00026 -0.00055 0.00067
N3 0.00097 0.00070 -0.00052
N4 -0.00196 -0.00074 0.00087
N5 -0.00128 -0.00070 0.00008
N6 0.00095 0.00080 0.00122
O1 0.00015 -0.00081 -0.00010
O2 0.00939 -0.00075 0.00064
O3 0.00023 0.00097 -0.00018
O4 0.00052 0.00131 -0.00016
O5 0.01006 -0.00007 -0.00012
O6 0.00887 -0.00164 -0.00159
O7 -0.00010 0.00102 -0.00012
O8 0.00006 -0.00090 -0.00009
O9 0.01092 -0.00086 0.00103
O10 -0.00004 0.00011 0.00003
O11 -0.00009 -0.00218 -0.00007
O12 0.00027 -0.00036 0.00005

Li20 moved by -0.01500 0.00000 0.00000
H1 0.00031 -0.00056 -0.00154
H2 0.00051 0.00011 0.00123
H3 0.00061 -0.00020 -0.00131
H4 -0.00063 -0.00017 0.00153
H5 -0.00134 -0.00037 -0.00151
H6 0.00063 0.00025 0.00124
H7 0.00199 0.00079 -0.00140
H8 -0.00061 0.00021 0.00122
H9 -0.00093 0.00016 -0.00123
H10 0.00052 -0.00051 0.00080
H11 -0.00036 0.00087 -0.00110
H12 -0.00007 0.00052 0.00091
Li1 -0.00010 -0.00007 0.00080
Li2 0.00041 0.00044 -0.00016
Li3 -0.00127 0.00050 -0.00057
Li4 -0.00129 -0.00060 -0.00007
Li5 -0.00011 -0.00028 0.00023
Li6 0.00144 0.00070 0.00047
Li7 -0.00488 0.00116 0.00011
Li8 -0.00017 0.00030 0.00031
Li9 0.00652 -0.00015 -0.00060
Li10 -0.00426 -0.00016 -0.00092
Li11 -0.00003 0.00006 0.00021
Li12 -0.00002 -0.00031 -0.00198
Li13 -0.00143 0.00079 0.00031
Li14 0.00752 0.00062 -0.00009
Li15 -0.00058 0.00027 0.00036
Li16 -0.00298 -0.00132 -0.00005
Li17 0.00130 -0.00061 -0.00038
Li18 -0.00004 0.00007 0.00002
Li19 -0.05626 0.00017 0.00028
Li20 0.08377 -0.00448 0.00004
Li21 0.00013 0.00006 0.00057
Li22 0.00011 -0.00012 -0.00069
Li23 0.00801 -0.00083 -0.00011
Li24 -0.00124 -0.00057 -0.00058
Li25 0.00036 -0.00034 -0.00020
Li26 0.00142 0.00075 -0.00023
Li27 0.00132 -0.00063 0.00032
Li28 0.00039 -0.00026 0.00039
Li29 0.00652 0.00019 0.00090
Li30 -0.00422 -0.00011 0.00112
N1 -0.00018 -0.00017 -0.00050
N2 0.00023 -0.00048 0.00067
N3 0.00095 0.00069 -0.00043
N4 -0.00199 -0.00080 0.00083
N5 -0.00126 -0.00070 0.00009
N6 0.00091 0.00075 0.00128
O1 -0.00007 0.00019 -0.00008
O2 -0.00892 0.00180 -0.00154
O3 0.00016 -0.00095 0.00002
O4 0.00044 -0.00210 -0.00016
O5 -0.01088 0.00088 0.00096
O6 -0.00910 0.00126 0.00093
O7 -0.00016 -0.00079 -0.00025
O8 -0.00041 0.00096 0.00053
O9 -0.01044 0.00047 -0.00038
O10 -0.00009 -0.00034 0.00000
O11 -0.00002 0.00151 -0.00006
O12 -0.00020 0.00151 -0.00057

Li20 moved by 0.00466 0.01426 0.00000
H1 0.00029 -0.00055 -0.00155
H2 0.00050 0.00011 0.00123
H3 0.00061 -0.00019 -0.00135
H4 -0.00066 -0.00009 0.00159
H5 -0.00130 -0.00043 -0.00153
H6 0.00065 0.00016 0.00133
H7 0.00204 0.00073 -0.00137
H8 -0.00062 0.00025 0.00121
H9 -0.00094 0.00015 -0.00121
H10 0.00051 -0.00058 0.00071
H11 -0.00038 0.00090 -0.00110
H12 -0.00007 0.00054 0.00086
Li1 0.00001 0.00040 0.00014
Li2 0.00017 0.00072 -0.00002
Li3 -0.00003 0.00198 -0.00154
Li4 0.00092 0.00217 -0.00180
Li5 0.00013 -0.00002 0.00007
Li6 0.00013 0.00294 0.00255
Li7 0.00261 -0.00468 0.00018
Li8 0.00002 -0.00062 0.00035
Li9 -0.00226 0.02757 0.00001
Li10 0.00141 0.00527 0.00037
Li11 -0.00023 -0.00090 0.00016
Li12 -0.00001 -0.00033 -0.00195
Li13 -0.00019 0.00223 0.00128
Li14 -0.00297 -0.00903 -0.00004
Li15 -0.00033 0.00052 0.00052
Li16 -0.00016 -0.00334 -0.00008
Li17 -0.00109 0.00304 0.00259
Li18 -0.00013 0.00051 0.00067
Li19 0.01816 -0.01508 0.00022
Li20 -0.02193 -0.08071 0.00118
Li21 0.00018 0.00045 0.00108
Li22 -0.00013 0.00017 -0.00083
Li23 -0.00164 -0.00918 -0.00013
Li24 0.00094 0.00215 0.00115
Li25 -0.00005 -0.00095 -0.00020
Li26 0.00012 0.00298 -0.00226
Li27 -0.00108 0.00307 -0.00271
Li28 0.00031 0.00020 -0.00020
Li29 -0.00213 0.02715 0.00023
Li30 0.00136 0.00537 -0.00016
N1 -0.00016 -0.00006 -0.00029
N2 0.00028 -0.00082 0.00068
N3 0.00096 0.00082 -0.00062
N4 -0.00194 -0.00067 0.00069
N5 -0.00124 -0.00091 0.00012
N6 0.00097 0.00085 0.00138
O1 -0.00124 -0.00943 -0.00012
O2 0.00139 0.01310 0.00306
O3 0.00021 0.00153 0.00166
O4 0.00047 -0.00238 -0.00016
O5 0.00313 0.01474 -0.00173
O6 0.00067 0.01160 -0.00444
O7 -0.00012 0.00153 -0.00191
O8 -0.00023 0.00079 -0.00209
O9 0.00316 0.01451 0.00203
O10 0.00105 -0.00830 0.00005
O11 -0.00008 -0.00326 -0.00007
O12 -0.00003 0.00131 0.00206

Li20 moved by -0.00466 -0.01426 0.00000
H1 0.00032 -0.00059 -0.00150
H2 0.00052 0.00011 0.00123
H3 0.00061 -0.00021 -0.00129
H4 -0.00059 -0.00023 0.00153
H5 -0.00138 -0.00030 -0.00148
H6 0.00061 0.00030 0.00120
H7 0.00196 0.00086 -0.00143
H8 -0.00061 0.00018 0.00119
H9 -0.00093 0.00016 -0.00125
H10 0.00055 -0.00047 0.00085
H11 -0.00034 0.00083 -0.00114
H12 -0.00007 0.00051 0.00096
Li1 0.00002 -0.00032 0.00103
Li2 0.00044 0.00006 -0.00060
Li3 0.00012 -0.00194 0.00097
Li4 -0.00095 -0.00220 0.00105
Li5 -0.00009 -0.00068 0.00076
Li6 -0.00004 -0.00279 -0.00243
Li7 -0.00252 0.00473 0.00015
Li8 0.00003 0.00083 0.00030
Li9 0.00220 -0.02713 0.00010
Li10 -0.00146 -0.00534 -0.00014
Li11 -0.00023 0.00059 0.00023
Li12 -0.00003 -0.00027 -0.00200
Li13 -0.00003 -0.00166 -0.00121
Li14 0.00297 0.00882 -0.00002
Li15 -0.00057 -0.00013 -0.00016
Li16 0.00048 0.00335 -0.00008
Li17 0.00091 -0.00313 -0.00289
Li18 -0.00014 -0.00018 -0.00020
Li19 -0.01815 0.01495 0.00020
Li20 0.02188 0.08041 0.00041
Li21 0.00024 -0.00016 0.00038
Li22 0.00014 -0.00051 -0.00024
Li23 0.00192 0.00868 -0.00013
Li24 -0.00093 -0.00210 -0.00166
Li25 0.00039 0.00044 -0.00020
Li26 -0.00004 -0.00276 0.00274
Li27 0.00093 -0.00313 0.00275
Li28 0.00029 -0.00054 0.00059
Li29 0.00229 -0.02771 0.00018
Li30 -0.00147 -0.00523 0.00030
N1 -0.00021 -0.00027 -0.00060
N2 0.00020 -0.00021 0.00066
N3 0.00096 0.00056 -0.00034
N4 -0.00201 -0.00087 0.00100
N5 -0.00130 -0.00049 0.00006
N6 0.00088 0.00069 0.00111
O1 0.00132 0.00880 -0.00013
O2 -0.00081 -0.01155 -0.00430
O3 0.00018 -0.00150 -0.00183
O4 0.00050 0.00158 -0.00017
O5 -0.00346 -0.01415 0.00226
O6 -0.00101 -0.01247 0.00346
O7 -0.00014 -0.00131 0.00152
O8 -0.00012 -0.00071 0.00252
O9 -0.00318 -0.01467 -0.00170
O10 -0.00118 0.00807 0.00002
O11 -0.00003 0.00259 -0.00006
O12 0.00009 -0.00018 -0.00258

Li20 moved by 0.00233 0.00235 0.01463
H1 0.00035 -0.00099 -0.00134
H2 0.00044 0.00008 0.00164
H3 0.00090 -0.00038 -0.00126
H4 -0.00041 -0.00003 0.00175
H5 -0.00159 -0.00031 -0.00101
H6 0.00041 0.00009 0.00149
H7 0.00226 0.00072 -0.00089
H8 -0.00052 0.00030 0.00161
H9 -0.00122 0.00032 -0.00117
H10 0.00051 -0.00036 0.00116
H11 -0.00042 0.00127 -0.00094
H12 -0.00010 0.00031 0.00130
Li1 0.00026 -0.00008 0.00198
Li2 0.00002 0.00076 0.00124
Li3 0.00040 -0.00113 -0.00007
Li4 -0.00011 -0.00094 -0.00011
Li5 -0.00010 -0.00070 0.00192
Li6 0.00013 0.00323 0.00176
Li7 0.00096 -0.00086 0.00353
Li8 -0.00002 0.00005 0.00215
Li9 -0.00034 0.00414 -0.01014
Li10 -0.00040 0.00072 -0.00610
Li11 -0.00038 -0.00044 0.00219
Li12 -0.00001 -0.00028 -0.00024
Li13 -0.00021 0.00197 0.00062
Li14 -0.00120 -0.00165 0.02884
Li15 -0.00026 0.00064 0.00176
Li16 0.00044 -0.00041 0.00287
Li17 -0.00086 0.00321 0.00180
Li18 -0.00002 0.00054 0.00193
Li19 0.00889 -0.00257 -0.01675
Li20 -0.01200 -0.01228 -0.09382
Li21 0.00008 0.00048 0.00229
Li22 0.00023 -0.00044 0.00095
Li23 -0.00103 -0.00170 0.03079
Li24 0.00068 0.00175 0.00059
Li25 0.00012 -0.00036 0.00192
Li26 -0.00030 -0.00222 0.00120
Li27 0.00006 -0.00214 0.00101
Li28 0.00022 -0.00046 0.00161
Li29 -0.00170 0.00481 -0.01007
Li30 0.00168 0.00113 -0.00645
N1 -0.00018 -0.00001 -0.00271
N2 0.00025 -0.00056 -0.00127
N3 0.00086 0.00033 -0.00293
N4 -0.00210 -0.00036 -0.00162
N5 -0.00114 -0.00047 -0.00223
N6 0.00107 0.00040 -0.00116
O1 -0.00017 -0.00187 0.00605
O2 0.00305 0.00577 0.01701
O3 -0.00042 0.00199 -0.00424
O4 0.00049 -0.00055 -0.00219
O5 0.00120 0.00108 0.01924
O6 -0.00123 -0.00220 0.01505
O7 0.00043 -0.00112 -0.00480
O8 -0.00090 -0.00212 -0.00484
O9 0.00207 0.00362 0.02010
O10 0.00012 -0.00144 0.00571
O11 -0.00005 -0.00105 -0.00234
O12 0.00079 0.00278 -0.00447

Li20 moved by -0.00233 -0.00235 -0.01463
H1 0.00026 -0.00016 -0.00171
H2 0.00058 0.00014 0.00081
H3 0.00032 -0.00003 -0.00138
H4 -0.00084 -0.00029 0.00137
H5 -0.00109 -0.00042 -0.00200
H6 0.00085 0.00037 0.00103
H7 0.00173 0.00086 -0.00190
H8 -0.00070 0.00013 0.00078
H9 -0.00064 -0.00001 -0.00129
H10 0.00055 -0.00068 0.00040
H11 -0.00031 0.00045 -0.00130
H12 -0.00005 0.00074 0.00052
Li1 -0.00023 0.00017 -0.00081
Li2 0.00058 0.00003 -0.00187
Li3 -0.00030 0.00115 -0.00055
Li4 0.00007 0.00093 -0.00061
Li5 0.00014 0.00000 -0.00109
Li6 -0.00003 -0.00303 -0.00168
Li7 -0.00090 0.00092 -0.00324
Li8 0.00007 0.00017 -0.00150
Li9 0.00038 -0.00458 0.01022
Li10 0.00030 -0.00083 0.00634
Li11 -0.00008 0.00013 -0.00182
Li12 -0.00002 -0.00032 -0.00371
Li13 -0.00001 -0.00137 -0.00058
Li14 0.00126 0.00150 -0.02998
Li15 -0.00063 -0.00024 -0.00140
Li16 -0.00011 0.00042 -0.00301
Li17 0.00067 -0.00335 -0.00207
Li18 -0.00025 -0.00022 -0.00145
Li19 -0.00884 0.00242 0.01716
Li20 0.01261 0.01267 0.09444
Li21 0.00034 -0.00020 -0.00082
Li22 -0.00021 0.00009 -0.00202
Li23 0.00123 0.00111 -0.02995
Li24 -0.00067 -0.00172 -0.00108
Li25 0.00023 -0.00015 -0.00231
Li26 0.00037 0.00242 -0.00079
Li27 -0.00021 0.00211 -0.00092
Li28 0.00038 0.00013 -0.00122
Li29 0.00174 -0.00448 0.01058
Li30 -0.00173 -0.00095 0.00661
N1 -0.00019 -0.00033 0.00182
N2 0.00023 -0.00047 0.00260
N3 0.00105 0.00106 0.00197
N4 -0.00185 -0.00118 0.00331
N5 -0.00140 -0.00094 0.00240
N6 0.00079 0.00115 0.00365
O1 0.00024 0.00122 -0.00620
O2 -0.00302 -0.00495 -0.01783
O3 0.00083 -0.00201 0.00410
O4 0.00048 -0.00025 0.00190
O5 -0.00180 -0.00030 -0.01833
O6 0.00084 0.00141 -0.01629
O7 -0.00072 0.00137 0.00444
O8 0.00051 0.00215 0.00522
O9 -0.00183 -0.00396 -0.01941
O10 -0.00025 0.00123 -0.00572
O11 -0.00006 0.00038 0.00218
O12 -0.00069 -0.00160 0.00394

Li21 moved by 0.01500 0.00000 0.00000
H1 0.00023 -0.00044 -0.00156
H2 0.00288 0.00260 -0.00104
H3 0.00083 0.00022 -0.00128
H4 -0.00041 0.00027 0.00148
H5 -0.00121 -0.00065 -0.00145
H6 0.00086 0.00064 0.00135
H7 0.00213 0.00051 -0.00146
H8 0.00183 0.00281 0.00339
H9 -0.00073 0.00059 -0.00127
H10 -0.00176 -0.00238 0.00309
H11 -0.00043 0.00099 -0.00109
H12 -0.00237 -0.00131 -0.00137
Li1 0.00389 -0.00036 -0.00036
Li2 0.00030 0.00043 -0.00038
Li3 0.00004 0.00004 -0.00029
Li4 0.00120 -0.00061 0.00005
Li5 0.00002 -0.00030 0.00048
Li6 0.00005 0.00007 0.00004
Li7 -0.00125 -0.00067 -0.00042
Li8 -0.00682 0.00077 0.00096
Li9 -0.00005 -0.00018 0.00021
Li10 0.00002 -0.00010 0.00026
Li11 0.00365 -0.00051 0.00114
Li12 -0.00344 -0.00107 -0.00194
Li13 -0.00011 0.00028 0.00003
Li14 0.00121 -0.00070 -0.00056
Li15 -0.00045 0.00025 0.00012
Li16 0.00015 -0.00001 -0.00007
Li17 0.00389 0.00125 -0.00010
Li18 0.05570 0.00096 0.00028
Li19 -0.00006 -0.00012 0.00012
Li20 0.00006 -0.00020 0.00003
Li21 -0.09815 -0.01351 0.00095
Li22 0.00000 -0.00013 -0.00046
Li23 0.00015 -0.00027 0.00000
Li24 -0.00639 0.00097 -0.00027
Li25 0.00017 -0.00036 -0.00020
Li26 0.00004 0.00014 0.00022
Li27 -0.00141 -0.00070 0.00057
Li28 -0.00654 0.00064 -0.00045
Li29 0.00017 0.00019 0.00022
Li30 -0.00018 0.00020 0.00007
N1 0.00038 0.00049 -0.00045
N2 -0.00004 -0.00161 0.00066
N3 0.01772 0.00508 -0.01188
N4 -0.00186 -0.00027 0.00078
N5 0.01472 0.00296 0.01068
N6 0.00104 0.00128 0.00132
O1 0.00004 -0.00031 -0.00017
O2 -0.00013 0.00206 -0.00025
O3 0.00046 -0.00004 -0.00010
O4 0.00049 -0.00041 -0.00017
O5 -0.00005 0.00012 0.00018
O6 0.00024 -0.00091 -0.00029
O7 0.00938 0.00133 0.00121
O8 -0.00018 0.00004 0.00024
O9 -0.00012 0.00008 0.00016
O10 0.00000 -0.00104 0.00018
O11 0.01019 0.00033 -0.00089
O12 0.00003 0.00056 -0.00028

Li21 moved by -0.01500 0.00000 0.00000
H1 0.00038 -0.00071 -0.00149
H2 -0.00191 -0.00249 0.00338
H3 0.00039 -0.00063 -0.00136
H4 -0.00083 -0.00059 0.00164
H5 -0.00148 -0.00008 -0.00156
H6 0.00039 -0.00018 0.00117
H7 0.00186 0.00108 -0.00134
H8 -0.00300 -0.00228 -0.00111
H9 -0.00114 -0.00028 -0.00119
H10 0.00283 0.00132 -0.00150
H11 -0.00029 0.00073 -0.00115
H12 0.00220 0.00237 0.00322
Li1 -0.00387 0.00037 0.00153
Li2 0.00031 0.00035 -0.00024
Li3 0.00007 0.00000 -0.00030
Li4 -0.00124 0.00058 -0.00077
Li5 0.00002 -0.00040 0.00035
Li6 0.00007 0.00007 0.00004
Li7 0.00133 0.00072 0.00071
Li8 0.00686 -0.00075 -0.00032
Li9 0.00011 -0.00007 -0.00008
Li10 -0.00014 0.00001 -0.00001
Li11 -0.00411 0.00028 -0.00075
Li12 0.00340 0.00048 -0.00193
Li13 -0.00013 0.00029 0.00002
Li14 -0.00121 0.00049 0.00025
Li15 -0.00045 0.00015 0.00024
Li16 0.00016 0.00003 -0.00007
Li17 -0.00406 -0.00134 -0.00009
Li18 -0.05596 -0.00062 0.00028
Li19 0.00007 -0.00001 0.00034
Li20 -0.00009 -0.00008 0.00029
Li21 0.09857 0.01379 0.00090
Li22 0.00002 -0.00021 -0.00061
Li23 0.00013 -0.00023 0.00000
Li24 0.00639 -0.00092 -0.00042
Li25 0.00018 -0.00015 -0.00020
Li26 0.00001 0.00009 0.00021
Li27 0.00126 0.00064 -0.00049
Li28 0.00715 -0.00078 0.00083
Li29 -0.00013 -0.00005 0.00022
Li30 0.00014 -0.00005 0.00008
N1 -0.00075 -0.00083 -0.00044
N2 0.00053 0.00059 0.00068
N3 -0.01517 -0.00323 0.01034
N4 -0.00208 -0.00127 0.00091
N5 -0.01787 -0.00482 -0.01107
N6 0.00082 0.00027 0.00117
O1 0.00004 -0.00032 -0.00001
O2 -0.00002 -0.00141 -0.00023
O3 -0.00007 0.00006 -0.00007
O4 0.00048 -0.00038 -0.00016
O5 -0.00006 0.00016 0.00018
O6 0.00014 0.00091 0.00003
O7 -0.01028 -0.00068 -0.00114
O8 -0.00017 0.00003 0.00020
O9 -0.00012 0.00006 0.00000
O10 -0.00012 0.00081 -0.00016
O11 -0.00965 -0.00144 0.00121
O12 0.00004 0.00058 -0.00024

Li21 moved by 0.00466 0.01426 0.00000
H1 0.00020 0.00019 -0.00187
H2 -0.00035 -0.00099 -0.00173
H3 0.00088 0.00044 -0.00127
H4 -0.00065 0.00095 0.00218
H5 -0.00137 -0.00088 -0.00122
H6 0.00060 0.00133 0.00061
H7 0.00196 0.00029 -0.00169
H8 -0.00146 -0.00076 0.00419
H9 -0.00068 0.00080 -0.00127
H10 0.00241 0.00253 0.00058
H11 -0.00046 0.00163 -0.00079
H12 0.00173 0.00347 0.00096
Li1 0.00117 0.00511 0.00014
Li2 0.00040 0.00059 -0.00051
Li3 0.00007 -0.00003 -0.00028
Li4 -0.00018 0.00163 -0.00144
Li5 -0.00009 -0.00017 0.00060
Li6 0.00006 0.00013 -0.00003
Li7 0.00021 0.00222 0.00222
Li8 -0.00128 0.02826 0.00233
Li9 -0.00007 0.00015 -0.00017
Li10 0.00004 0.00023 -0.00012
Li11 0.00095 0.00490 0.00066
Li12 -0.00167 -0.00498 -0.00196
Li13 -0.00012 0.00034 -0.00004
Li14 -0.00015 0.00151 0.00093
Li15 -0.00055 0.00039 -0.00001
Li16 0.00016 -0.00003 -0.00005
Li17 -0.00005 -0.00347 -0.00015
Li18 0.01781 -0.01415 0.00023
Li19 -0.00010 0.00018 0.00045
Li20 0.00008 0.00012 0.00039
Li21 -0.04334 -0.10021 0.00181
Li22 0.00010 0.00001 -0.00034
Li23 0.00013 -0.00026 0.00003
Li24 -0.00115 -0.00712 -0.00031
Li25 0.00034 -0.00068 -0.00020
Li26 0.00001 0.00007 0.00023
Li27 0.00008 0.00229 -0.00211
Li28 -0.00095 0.02727 -0.00142
Li29 0.00021 -0.00047 0.00022
Li30 -0.00021 -0.00048 0.00008
N1 0.00105 -0.00782 -0.00040
N2 -0.00012 -0.00217 0.00067
N3 0.01073 0.01927 -0.01294
N4 -0.00186 -0.00022 0.00192
N5 0.00724 0.01680 0.01129
N6 0.00103 0.00134 0.00019
O1 0.00003 -0.00019 0.00011
O2 -0.00006 -0.00128 -0.00023
O3 -0.00106 -0.00813 -0.00011
O4 0.00048 -0.00060 -0.00013
O5 -0.00005 -0.00014 0.00021
O6 0.00016 0.00084 -0.00189
O7 0.00398 0.01444 -0.00234
O8 -0.00020 0.00006 0.00036
O9 -0.00012 0.00023 -0.00013
O10 -0.00010 0.00072 0.00180
O11 0.00410 0.01384 0.00214
O12 0.00001 0.00065 -0.00041

Li21 moved by -0.00466 -0.01426 0.00000
H1 0.00041 -0.00133 -0.00118
H2 0.00135 0.00110 0.00419
H3 0.00034 -0.00084 -0.00136
H4 -0.00058 -0.00126 0.00094
H5 -0.00131 0.00014 -0.00178
H6 0.00065 -0.00088 0.00192
H7 0.00203 0.00130 -0.00111
H8 0.00025 0.00130 -0.00179
H9 -0.00119 -0.00049 -0.00118
H10 -0.00131 -0.00352 0.00088
H11 -0.00026 0.00010 -0.00145
H12 -0.00192 -0.00249 0.00076
Li1 -0.00119 -0.00503 0.00102
Li2 0.00021 0.00019 -0.00011
Li3 0.00004 0.00007 -0.00032
Li4 0.00012 -0.00164 0.00072
Li5 0.00013 -0.00052 0.00023
Li6 0.00006 0.00001 0.00010
Li7 -0.00015 -0.00217 -0.00189
Li8 0.00123 -0.02733 -0.00163
Li9 0.00013 -0.00040 0.00031
Li10 -0.00015 -0.00032 0.00036
Li11 -0.00136 -0.00520 -0.00028
Li12 0.00164 0.00439 -0.00188
Li13 -0.00012 0.00023 0.00009
Li14 0.00017 -0.00174 -0.00123
Li15 -0.00034 0.00000 0.00037
Li16 0.00015 0.00005 -0.00009
Li17 -0.00012 0.00339 -0.00012
Li18 -0.01807 0.01448 0.00018
Li19 0.00011 -0.00031 0.00002
Li20 -0.00011 -0.00040 -0.00007
Li21 0.04373 0.10048 0.00153
Li22 -0.00008 -0.00036 -0.00073
Li23 0.00015 -0.00024 -0.00004
Li24 0.00116 0.00716 -0.00039
Li25 0.00000 0.00017 -0.00020
Li26 0.00005 0.00016 0.00020
Li27 -0.00022 -0.00235 0.00223
Li28 0.00165 -0.02832 0.00184
Li29 -0.00017 0.00061 0.00022
Li30 0.00017 0.00062 0.00007
N1 -0.00142 0.00749 -0.00045
N2 0.00061 0.00115 0.00067
N3 -0.00784 -0.01711 0.01098
N4 -0.00208 -0.00132 -0.00023
N5 -0.01072 -0.01897 -0.01210
N6 0.00083 0.00020 0.00230
O1 0.00004 -0.00044 -0.00029
O2 -0.00009 0.00193 -0.00026
O3 0.00145 0.00815 -0.00012
O4 0.00048 -0.00019 -0.00019
O5 -0.00006 0.00042 0.00015
O6 0.00022 -0.00082 0.00163
O7 -0.00441 -0.01394 0.00214
O8 -0.00015 0.00001 0.00008
O9 -0.00012 -0.00009 0.00028
O10 -0.00003 -0.00097 -0.00178
O11 -0.00403 -0.01480 -0.00209
O12 0.00005 0.00050 -0.00011

Li21 moved by 0.00233 0.00235 0.01463
H1 0.00049 -0.00129 -0.00133
H2 -0.00026 0.00186 0.00213
H3 0.00096 0.00001 -0.00140
H4 -0.00018 0.00087 0.00289
H5 -0.00162 -0.00032 -0.00087
H6 0.00022 -0.00036 0.00241
H7 0.00230 0.00051 -0.00087
H8 0.00034 -0.00145 0.00357
H9 -0.00115 0.00026 -0.00134
H10 -0.00130 -0.00243 0.00290
H11 -0.00059 0.00187 -0.00081
H12 0.00190 0.00299 0.00261
Li1 0.00105 0.00001 -0.00587
Li2 0.00018 0.00027 0.00127
Li3 0.00005 -0.00002 0.00139
Li4 0.00035 -0.00108 0.00012
Li5 -0.00006 -0.00026 0.00213
Li6 0.00004 0.00006 0.00165
Li7 0.00025 0.00267 0.00191
Li8 -0.00038 0.00628 -0.00999
Li9 0.00017 -0.00040 0.00154
Li10 -0.00019 -0.00031 0.00156
Li11 -0.00006 0.00148 -0.00592
Li12 -0.00065 -0.00118 0.01201
Li13 -0.00011 0.00028 0.00165
Li14 -0.00017 0.00138 0.00061
Li15 -0.00041 0.00018 0.00181
Li16 0.00016 0.00003 0.00165
Li17 0.00033 -0.00049 0.00315
Li18 0.00867 -0.00213 -0.01679
Li19 -0.00019 0.00026 0.00177
Li20 0.00017 0.00021 0.00167
Li21 -0.01671 -0.01728 -0.07778
Li22 0.00017 0.00002 0.00114
Li23 0.00014 -0.00021 0.00162
Li24 -0.00083 -0.00109 0.02517
Li25 0.00020 -0.00033 0.00170
Li26 0.00004 0.00009 0.00188
Li27 -0.00050 -0.00217 0.00122
Li28 -0.00114 0.00333 -0.01082
Li29 0.00007 0.00000 0.00200
Li30 -0.00007 -0.00001 0.00198
N1 0.00007 -0.00134 0.00317
N2 0.00015 -0.00091 -0.00083
N3 -0.00138 0.00028 0.01514
N4 -0.00246 0.00063 -0.00222
N5 0.00679 0.00601 0.02132
N6 0.00147 -0.00033 -0.00218
O1 0.00005 -0.00011 -0.00343
O2 -0.00007 0.00023 -0.00233
O3 0.00001 -0.00134 0.00553
O4 0.00048 -0.00042 -0.00355
O5 -0.00005 0.00008 -0.00301
O6 -0.00048 -0.00157 -0.00484
O7 0.00234 0.00014 0.01759
O8 -0.00009 0.00000 -0.00306
O9 -0.00013 -0.00006 -0.00334
O10 0.00062 0.00157 -0.00408
O11 0.00108 0.00441 0.01840
O12 -0.00006 0.00061 -0.00363

Li21 moved by -0.00233 -0.00235 -0.01463
H1 0.00012 0.00015 -0.00172
H2 0.00122 -0.00178 0.00028
H3 0.00027 -0.00041 -0.00123
H4 -0.00106 -0.00119 0.00023
H5 -0.00106 -0.00042 -0.00214
H6 0.00103 0.00081 0.00012
H7 0.00169 0.00108 -0.00193
H8 -0.00153 0.00193 -0.00121
H9 -0.00072 0.00006 -0.00111
H10 0.00239 0.00145 -0.00135
H11 -0.00012 -0.00015 -0.00143
H12 -0.00210 -0.00206 -0.00084
Li1 -0.00102 0.00010 0.00704
Li2 0.00044 0.00051 -0.00189
Li3 0.00006 0.00005 -0.00198
Li4 -0.00039 0.00105 -0.00087
Li5 0.00011 -0.00044 -0.00130
Li6 0.00008 0.00008 -0.00157
Li7 -0.00018 -0.00257 -0.00160
Li8 0.00040 -0.00623 0.01055
Li9 -0.00011 0.00015 -0.00140
Li10 0.00008 0.00022 -0.00132
Li11 -0.00039 -0.00180 0.00630
Li12 0.00063 0.00060 -0.01637
Li13 -0.00013 0.00029 -0.00160
Li14 0.00019 -0.00159 -0.00093
Li15 -0.00050 0.00022 -0.00145
Li16 0.00015 -0.00002 -0.00179
Li17 -0.00047 0.00038 -0.00340
Li18 -0.00890 0.00242 0.01720
Li19 0.00019 -0.00039 -0.00131
Li20 -0.00019 -0.00048 -0.00135
Li21 0.01808 0.01847 0.07909
Li22 -0.00016 -0.00036 -0.00221
Li23 0.00015 -0.00029 -0.00162
Li24 0.00078 0.00106 -0.02496
Li25 0.00014 -0.00018 -0.00210
Li26 0.00001 0.00014 -0.00145
Li27 0.00035 0.00208 -0.00115
Li28 0.00174 -0.00347 0.01125
Li29 -0.00002 0.00014 -0.00156
Li30 0.00002 0.00015 -0.00182
N1 -0.00045 0.00102 -0.00407
N2 0.00034 -0.00011 0.00215
N3 0.00343 0.00118 -0.01625
N4 -0.00148 -0.00218 0.00393
N5 -0.01033 -0.00824 -0.02213
N6 0.00038 0.00189 0.00469
O1 0.00002 -0.00051 0.00324
O2 -0.00007 0.00041 0.00187
O3 0.00037 0.00134 -0.00566
O4 0.00048 -0.00038 0.00322
O5 -0.00006 0.00020 0.00337
O6 0.00083 0.00154 0.00455
O7 -0.00305 0.00056 -0.01735
O8 -0.00026 0.00007 0.00350
O9 -0.00011 0.00020 0.00349
O10 -0.00072 -0.00177 0.00409
O11 -0.00073 -0.00554 -0.01792
O12 0.00012 0.00053 0.00311

Li22 moved by 0.01500 0.00000 0.00000
H1 0.00043 -0.00060 -0.00128
H2 0.00112 0.00001 0.00165
H3 0.00287 0.00327 0.00051
H4 -0.00012 -0.00063 0.00154
H5 -0.00134 -0.00088 -0.00089
H6 0.00043 0.00030 0.00109
H7 0.00210 0.00136 -0.00167
H8 -0.00047 0.00069 0.00126
H9 -0.00243 -0.00141 0.00175
H10 0.00078 -0.00024 0.00035
H11 -0.00179 0.00186 0.00217
H12 -0.00049 0.00011 0.00064
Li1 0.00001 -0.00008 0.00061
Li2 0.00464 -0.00023 0.00046
Li3 0.00456 0.00117 -0.00028
Li4 -0.00002 -0.00003 -0.00034
Li5 0.05571 -0.00013 0.00043
Li6 0.00143 -0.00056 -0.00040
Li7 0.00005 0.00002 0.00017
Li8 0.00003 0.00016 0.00029
Li9 0.00013 -0.00020 -0.00007
Li10 -0.00015 -0.00012 -0.00004
Li11 -0.00024 -0.00012 0.00014
Li12 -0.00097 0.00009 -0.00208
Li13 -0.00158 -0.00020 -0.00034
Li14 -0.00001 -0.00012 -0.00013
Li15 -0.00547 0.00101 0.00101
Li16 0.00182 -0.00056 0.00006
Li17 -0.00010 -0.00002 -0.00010
Li18 -0.00014 0.00026 0.00035
Li19 0.00013 -0.00019 0.00048
Li20 -0.00012 -0.00025 0.00042
Li21 0.00020 0.00024 0.00088
Li22 -0.10359 -0.00396 0.00243
Li23 -0.00117 -0.00095 0.00044
Li24 0.00002 0.00005 -0.00022
Li25 -0.00609 -0.00111 -0.00055
Li26 -0.00741 0.00087 -0.00014
Li27 -0.00008 -0.00005 0.00007
Li28 0.00029 -0.00031 0.00027
Li29 -0.00018 0.00025 0.00029
Li30 0.00017 0.00024 0.00012
N1 -0.00039 0.00034 -0.00032
N2 0.01596 0.00277 -0.01128
N3 0.00082 -0.00042 -0.00049
N4 -0.00168 -0.00039 0.00075
N5 -0.00130 -0.00029 -0.00021
N6 0.01495 0.00393 0.00320
O1 0.00008 -0.00129 -0.00029
O2 -0.00007 0.00032 -0.00030
O3 0.00019 0.00005 -0.00011
O4 0.01458 -0.00328 -0.00342
O5 -0.00016 0.00201 0.00022
O6 0.00019 0.00001 -0.00029
O7 -0.00012 0.00008 -0.00025
O8 0.00011 0.00009 -0.00007
O9 0.00010 -0.00090 0.00017
O10 -0.00006 -0.00011 0.00002
O11 -0.00007 -0.00034 -0.00018
O12 0.01386 -0.00155 0.00141

Li22 moved by -0.01500 0.00000 0.00000
H1 0.00019 -0.00054 -0.00177
H2 -0.00010 0.00022 0.00080
H3 -0.00171 -0.00379 -0.00302
H4 -0.00112 0.00031 0.00158
H5 -0.00130 0.00025 -0.00195
H6 0.00084 0.00016 0.00144
H7 0.00189 0.00022 -0.00113
H8 -0.00076 -0.00026 0.00114
H9 0.00058 0.00180 -0.00430
H10 0.00027 -0.00081 0.00121
H11 0.00101 -0.00015 -0.00443
H12 0.00035 0.00094 0.00118
Li1 0.00001 0.00016 0.00054
Li2 -0.00403 0.00092 -0.00108
Li3 -0.00445 -0.00114 -0.00041
Li4 -0.00001 0.00001 -0.00040
Li5 -0.05574 -0.00041 0.00039
Li6 -0.00131 0.00068 0.00046
Li7 0.00004 0.00003 0.00012
Li8 0.00002 0.00005 0.00036
Li9 -0.00007 -0.00005 0.00021
Li10 0.00004 0.00003 0.00028
Li11 -0.00022 -0.00019 0.00024
Li12 0.00094 -0.00069 -0.00188
Li13 0.00135 0.00078 0.00040
Li14 0.00001 -0.00010 -0.00018
Li15 0.00458 -0.00050 -0.00064
Li16 -0.00151 0.00060 -0.00022
Li17 -0.00007 -0.00007 -0.00017
Li18 -0.00012 0.00007 0.00011
Li19 -0.00012 0.00006 -0.00002
Li20 0.00009 -0.00003 -0.00010
Li21 0.00022 0.00004 0.00058
Li22 0.10390 0.00373 -0.00362
Li23 0.00144 0.00044 -0.00044
Li24 -0.00001 -0.00001 -0.00029
Li25 0.00646 0.00043 0.00016
Li26 0.00745 -0.00064 0.00079
Li27 -0.00009 -0.00001 0.00001
Li28 0.00031 -0.00003 0.00011
Li29 0.00022 -0.00011 0.00015
Li30 -0.00021 -0.00009 0.00003
N1 0.00001 -0.00067 -0.00057
N2 -0.01618 -0.00431 0.01328
N3 0.00110 0.00180 -0.00047
N4 -0.00227 -0.00114 0.00093
N5 -0.00124 -0.00111 0.00040
N6 -0.01260 -0.00204 -0.00040
O1 -0.00001 0.00067 0.00012
O2 -0.00007 0.00033 -0.00019
O3 0.00019 -0.00003 -0.00004
O4 -0.01290 0.00193 0.00253
O5 0.00005 -0.00173 0.00014
O6 0.00018 0.00000 0.00004
O7 -0.00013 0.00015 -0.00012
O8 -0.00046 -0.00002 0.00051
O9 -0.00034 0.00105 -0.00001
O10 -0.00006 -0.00012 0.00000
O11 -0.00004 -0.00034 0.00006
O12 -0.01450 0.00325 -0.00252

Li22 moved by 0.00466 0.01426 0.00000
H1 0.00054 -0.00048 -0.00288
H2 0.00109 0.00012 0.00206
H3 -0.00091 -0.00020 0.00316
H4 -0.00001 -0.00112 0.00132
H5 -0.00479 0.00194 -0.00189
H6 0.00053 0.00051 0.00090
H7 0.00197 0.00210 -0.00162
H8 -0.00038 0.00079 0.00124
H9 0.00000 0.00240 -0.00323
H10 0.00075 -0.00012 0.00031
H11 -0.00090 -0.00015 -0.00348
H12 -0.00056 -0.00040 0.00082
Li1 -0.00008 -0.00026 0.00060
Li2 0.00108 0.00520 -0.00022
Li3 0.00030 -0.00349 -0.00014
Li4 -0.00001 -0.00002 -0.00030
Li5 0.01723 -0.01414 0.00039
Li6 -0.00013 0.00173 0.00126
Li7 0.00004 0.00008 0.00011
Li8 0.00000 0.00024 0.00020
Li9 0.00009 0.00012 0.00036
Li10 -0.00012 0.00020 0.00042
Li11 -0.00020 -0.00003 0.00004
Li12 -0.00068 0.00175 -0.00017
Li13 0.00006 0.00287 0.00261
Li14 0.00000 -0.00005 -0.00019
Li15 -0.00083 0.02077 0.00064
Li16 0.00029 0.00231 -0.00170
Li17 -0.00007 -0.00010 -0.00010
Li18 -0.00020 0.00037 0.00041
Li19 0.00007 0.00028 -0.00002
Li20 -0.00009 0.00018 -0.00007
Li21 0.00024 0.00035 0.00093
Li22 -0.03576 -0.09222 0.00630
Li23 0.00012 0.00243 -0.00238
Li24 -0.00001 -0.00003 -0.00022
Li25 -0.00247 0.02641 0.00028
Li26 -0.00163 -0.00803 0.00023
Li27 -0.00009 -0.00004 0.00011
Li28 0.00038 -0.00049 0.00031
Li29 -0.00012 -0.00049 0.00022
Li30 0.00012 -0.00047 0.00009
N1 -0.00056 0.00067 0.00008
N2 0.01233 0.01716 -0.01277
N3 0.00074 -0.00066 -0.00052
N4 -0.00120 -0.00646 0.00185
N5 -0.00126 -0.00008 -0.00086
N6 0.01251 0.01202 0.00798
O1 0.00002 0.00063 -0.00175
O2 -0.00007 0.00006 -0.00029
O3 0.00019 0.00007 -0.00004
O4 0.00251 0.01617 -0.00019
O5 -0.00001 -0.00152 0.00000
O6 0.00019 0.00011 0.00003
O7 -0.00012 0.00000 -0.00019
O8 -0.00151 -0.00824 0.00005
O9 -0.00020 0.00096 0.00181
O10 -0.00007 0.00005 -0.00023
O11 -0.00007 -0.00027 -0.00025
O12 0.00166 0.01852 -0.00149

Li22 moved by -0.00466 -0.01426 0.00000
H1 0.00009 -0.00067 -0.00018
H2 -0.00007 0.00010 0.00038
H3 0.00211 -0.00033 -0.00580
H4 -0.00124 0.00080 0.00180
H5 0.00211 -0.00260 -0.00098
H6 0.00073 -0.00005 0.00163
H7 0.00202 -0.00054 -0.00118
H8 -0.00085 -0.00037 0.00116
H9 -0.00183 -0.00205 0.00082
H10 0.00030 -0.00093 0.00125
H11 0.00011 0.00183 0.00110
H12 0.00042 0.00145 0.00099
Li1 0.00010 0.00035 0.00056
Li2 -0.00052 -0.00443 -0.00039
Li3 -0.00019 0.00353 -0.00045
Li4 -0.00003 -0.00001 -0.00043
Li5 -0.01707 0.01340 0.00050
Li6 0.00023 -0.00158 -0.00121
Li7 0.00005 -0.00003 0.00018
Li8 0.00005 -0.00003 0.00045
Li9 -0.00003 -0.00037 -0.00023
Li10 0.00001 -0.00028 -0.00017
Li11 -0.00026 -0.00028 0.00034
Li12 0.00065 -0.00235 -0.00376
Li13 -0.00027 -0.00230 -0.00261
Li14 0.00000 -0.00017 -0.00012
Li15 0.00000 -0.02093 -0.00028
Li16 0.00005 -0.00230 0.00153
Li17 -0.00010 0.00001 -0.00017
Li18 -0.00006 -0.00004 0.00006
Li19 -0.00006 -0.00041 0.00048
Li20 0.00006 -0.00046 0.00039
Li21 0.00017 -0.00006 0.00053
Li22 0.03601 0.09189 -0.00913
Li23 0.00013 -0.00293 0.00232
Li24 0.00002 0.00007 -0.00029
Li25 0.00268 -0.02625 -0.00062
Li26 0.00168 0.00826 0.00043
Li27 -0.00007 -0.00003 -0.00003
Li28 0.00022 0.00015 0.00007
Li29 0.00016 0.00063 0.00022
Li30 -0.00017 0.00062 0.00006
N1 0.00018 -0.00100 -0.00096
N2 -0.01288 -0.01889 0.01519
N3 0.00118 0.00205 -0.00043
N4 -0.00276 0.00494 -0.00020
N5 -0.00128 -0.00133 0.00105
N6 -0.00982 -0.00974 -0.00470
O1 0.00006 -0.00128 0.00158
O2 -0.00007 0.00059 -0.00019
O3 0.00019 -0.00005 -0.00011
O4 -0.00130 -0.01725 -0.00034
O5 -0.00010 0.00180 0.00037
O6 0.00019 -0.00010 -0.00028
O7 -0.00013 0.00023 -0.00018
O8 0.00117 0.00830 0.00046
O9 -0.00004 -0.00079 -0.00164
O10 -0.00006 -0.00028 0.00026
O11 -0.00005 -0.00041 0.00013
O12 -0.00183 -0.01712 0.00075

Li22 moved by 0.00233 0.00235 0.01463
H1 0.00016 -0.00109 -0.00015
H2 0.00068 0.00025 0.00215
H3 0.00110 -0.00287 0.00172
H4 -0.00004 -0.00040 0.00188
H5 -0.00537 -0.00016 -0.00229
H6 0.00056 -0.00032 0.00139
H7 0.00217 0.00189 -0.00187
H8 -0.00018 0.00062 0.00133
H9 -0.00256 -0.00540 0.00425
H10 0.00052 -0.00050 0.00097
H11 0.00332 0.00196 0.00875
H12 -0.00025 -0.00007 0.00178
Li1 0.00007 0.00005 0.00236
Li2 0.00013 0.00128 -0.00694
Li3 0.00062 -0.00040 0.00317
Li4 -0.00001 0.00002 0.00136
Li5 0.00763 -0.00278 -0.01655
Li6 -0.00015 0.00156 0.00095
Li7 0.00004 -0.00003 0.00184
Li8 0.00000 0.00007 0.00189
Li9 0.00017 0.00020 0.00155
Li10 -0.00021 0.00030 0.00164
Li11 -0.00039 -0.00037 0.00180
Li12 -0.00054 0.00208 0.00037
Li13 0.00011 0.00331 0.00209
Li14 0.00000 -0.00016 0.00153
Li15 -0.00008 0.00380 -0.00889
Li16 0.00057 -0.00121 -0.00017
Li17 -0.00008 -0.00003 0.00162
Li18 -0.00024 0.00041 0.00205
Li19 -0.00010 -0.00038 0.00169
Li20 0.00011 -0.00045 0.00167
Li21 0.00029 0.00036 0.00241
Li22 -0.01416 -0.00927 -0.09145
Li23 -0.00025 -0.00249 0.00124
Li24 0.00000 0.00004 0.00149
Li25 -0.00139 0.00454 -0.01105
Li26 -0.00127 -0.00116 0.02914
Li27 -0.00009 0.00001 0.00176
Li28 0.00042 -0.00034 0.00201
Li29 -0.00001 0.00004 0.00219
Li30 0.00000 0.00003 0.00189
N1 -0.00057 0.00070 -0.00262
N2 -0.00565 -0.00040 0.01584
N3 0.00069 -0.00004 -0.00251
N4 -0.00128 -0.00220 0.00402
N5 -0.00117 -0.00059 -0.00292
N6 0.01206 0.00697 0.01780
O1 -0.00061 -0.00182 -0.00470
O2 -0.00007 0.00030 -0.00352
O3 0.00019 0.00012 -0.00350
O4 0.00016 0.00202 0.02057
O5 -0.00001 0.00013 -0.00208
O6 0.00020 0.00019 -0.00358
O7 -0.00014 0.00010 -0.00355
O8 -0.00030 -0.00139 0.00548
O9 0.00049 0.00167 -0.00425
O10 -0.00008 -0.00029 -0.00348
O11 -0.00003 -0.00042 -0.00356
O12 0.00482 0.00198 0.02190

Li22 moved by -0.00233 -0.00235 -0.01463
H1 0.00046 -0.00006 -0.00290
H2 0.00034 -0.00002 0.00030
H3 0.00008 0.00240 -0.00430
H4 -0.00119 0.00007 0.00124
H5 0.00263 -0.00053 -0.00057
H6 0.00070 0.00077 0.00114
H7 0.00182 -0.00030 -0.00093
H8 -0.00105 -0.00020 0.00106
H9 0.00070 0.00563 -0.00667
H10 0.00054 -0.00055 0.00058
H11 -0.00393 -0.00028 -0.01081
H12 0.00011 0.00111 0.00004
Li1 -0.00005 0.00003 -0.00120
Li2 0.00047 -0.00048 0.00632
Li3 -0.00054 0.00045 -0.00377
Li4 -0.00002 -0.00005 -0.00209
Li5 -0.00758 0.00209 0.01740
Li6 0.00026 -0.00143 -0.00086
Li7 0.00005 0.00008 -0.00155
Li8 0.00005 0.00014 -0.00124
Li9 -0.00012 -0.00046 -0.00141
Li10 0.00011 -0.00039 -0.00139
Li11 -0.00007 0.00006 -0.00142
Li12 0.00050 -0.00264 -0.00430
Li13 -0.00032 -0.00280 -0.00206
Li14 0.00000 -0.00006 -0.00184
Li15 -0.00079 -0.00328 0.00930
Li16 -0.00025 0.00123 0.00005
Li17 -0.00009 -0.00006 -0.00188
Li18 -0.00002 -0.00007 -0.00159
Li19 0.00011 0.00025 -0.00122
Li20 -0.00014 0.00017 -0.00134
Li21 0.00013 -0.00008 -0.00095
Li22 0.01337 0.00806 0.09116
Li23 0.00052 0.00200 -0.00123
Li24 0.00001 0.00001 -0.00199
Li25 0.00174 -0.00523 0.01058
Li26 0.00141 0.00148 -0.02956
Li27 -0.00008 -0.00007 -0.00168
Li28 0.00018 0.00000 -0.00162
Li29 0.00005 0.00011 -0.00176
Li30 -0.00005 0.00012 -0.00174
N1 0.00019 -0.00102 0.00174
N2 0.00585 -0.00081 -0.01441
N3 0.00122 0.00142 0.00157
N4 -0.00267 0.00064 -0.00232
N5 -0.00136 -0.00081 0.00310
N6 -0.00916 -0.00441 -0.01444
O1 0.00072 0.00122 0.00455
O2 -0.00008 0.00035 0.00303
O3 0.00020 -0.00009 0.00334
O4 0.00137 -0.00337 -0.02152
O5 -0.00010 0.00016 0.00241
O6 0.00018 -0.00019 0.00333
O7 -0.00011 0.00013 0.00318
O8 -0.00004 0.00148 -0.00506
O9 -0.00075 -0.00155 0.00442
O10 -0.00005 0.00006 0.00350
O11 -0.00008 -0.00026 0.00344
O12 -0.00539 -0.00017 -0.02317

Li23 moved by 0.01500 0.00000 0.00000
H1 0.00015 -0.00054 -0.00140
H2 0.00051 0.00011 0.00121
H3 0.00060 -0.00022 -0.00144
H4 -0.00062 -0.00016 0.00156
H5 -0.00115 -0.00059 -0.00159
H6 0.00063 0.00023 0.00126
H7 0.00218 0.00057 -0.00132
H8 -0.00062 0.00021 0.00122
H9 -0.00095 0.00013 -0.00111
H10 0.00053 -0.00051 0.00078
H11 -0.00051 0.00089 -0.00125
H12 -0.00007 0.00054 0.00091
Li1 0.00002 0.00003 0.00058
Li2 -0.00100 0.00081 -0.00006
Li3 0.00421 0.00025 0.00068
Li4 0.00008 -0.00011 -0.00016
Li5 0.00152 0.00018 0.00007
Li6 -0.00610 -0.00095 -0.00068
Li7 0.00026 0.00023 0.00015
Li8 0.00004 0.00013 0.00033
Li9 -0.00142 -0.00073 0.00038
Li10 0.00125 -0.00062 0.00043
Li11 -0.00025 -0.00013 0.00019
Li12 -0.00011 -0.00040 -0.00198
Li13 0.00403 0.00061 -0.00094
Li14 -0.00020 0.00008 -0.00015
Li15 0.00104 0.00076 0.00055
Li16 0.05329 0.00063 0.00011
Li17 -0.00019 -0.00014 -0.00034
Li18 -0.00014 0.00015 0.00023
Li19 0.00572 0.00101 0.00018
Li20 -0.00789 0.00056 0.00027
Li21 0.00021 0.00013 0.00073
Li22 -0.00130 0.00025 -0.00080
Li23 -0.08706 -0.00811 -0.00031
Li24 0.00010 -0.00006 -0.00043
Li25 -0.00674 -0.00104 -0.00033
Li26 -0.00615 -0.00073 0.00093
Li27 -0.00018 -0.00013 0.00025
Li28 0.00029 -0.00018 0.00020
Li29 -0.00142 -0.00052 -0.00007
Li30 0.00127 -0.00052 -0.00025
N1 -0.00019 -0.00017 -0.00045
N2 0.00045 -0.00186 0.00068
N3 0.00096 0.00068 -0.00049
N4 -0.00158 -0.00009 0.00075
N5 -0.00127 -0.00070 0.00010
N6 0.00132 0.00146 0.00134
O1 0.00007 -0.00045 -0.00010
O2 -0.00003 -0.00064 -0.00012
O3 0.00019 0.00001 -0.00018
O4 0.00090 -0.00013 -0.00016
O5 0.00855 0.00161 -0.00110
O6 0.00024 -0.00095 -0.00025
O7 -0.00013 0.00012 -0.00009
O8 0.01405 0.00317 0.00355
O9 0.00903 0.00122 0.00104
O10 -0.00011 0.00179 0.00001
O11 -0.00006 -0.00034 -0.00006
O12 0.01368 0.00316 -0.00309

Li23 moved by -0.01500 0.00000 0.00000
H1 0.00046 -0.00060 -0.00165
H2 0.00051 0.00011 0.00125
H3 0.00062 -0.00018 -0.00120
H4 -0.00063 -0.00016 0.00156
H5 -0.00153 -0.00014 -0.00142
H6 0.00063 0.00023 0.00127
H7 0.00181 0.00101 -0.00148
H8 -0.00061 0.00022 0.00118
H9 -0.00092 0.00018 -0.00134
H10 0.00052 -0.00054 0.00078
H11 -0.00021 0.00083 -0.00099
H12 -0.00007 0.00051 0.00091
Li1 0.00000 0.00005 0.00058
Li2 0.00162 -0.00003 -0.00057
Li3 -0.00410 -0.00030 -0.00127
Li4 -0.00012 0.00008 -0.00057
Li5 -0.00148 -0.00091 0.00078
Li6 0.00624 0.00090 0.00076
Li7 -0.00017 -0.00018 0.00015
Li8 0.00001 0.00008 0.00032
Li9 0.00147 0.00047 -0.00023
Li10 -0.00137 0.00055 -0.00019
Li11 -0.00022 -0.00018 0.00019
Li12 0.00008 -0.00019 -0.00198
Li13 -0.00427 0.00005 0.00100
Li14 0.00020 -0.00030 -0.00015
Li15 -0.00194 -0.00034 -0.00017
Li16 -0.05298 -0.00061 0.00007
Li17 0.00002 0.00005 0.00008
Li18 -0.00013 0.00018 0.00024
Li19 -0.00571 -0.00114 0.00016
Li20 0.00786 -0.00084 0.00029
Li21 0.00020 0.00016 0.00073
Li22 0.00131 -0.00059 -0.00028
Li23 0.08735 0.00761 -0.00013
Li24 -0.00009 0.00011 -0.00007
Li25 0.00709 0.00053 -0.00028
Li26 0.00619 0.00115 -0.00050
Li27 0.00002 0.00006 -0.00017
Li28 0.00031 -0.00016 0.00019
Li29 0.00147 0.00067 0.00053
Li30 -0.00131 0.00065 0.00039
N1 -0.00018 -0.00016 -0.00044
N2 0.00004 0.00084 0.00067
N3 0.00096 0.00071 -0.00047
N4 -0.00237 -0.00145 0.00094
N5 -0.00127 -0.00070 0.00008
N6 0.00054 0.00009 0.00115
O1 0.00000 -0.00017 -0.00009
O2 -0.00012 0.00129 -0.00037
O3 0.00019 0.00001 0.00002
O4 0.00007 -0.00066 -0.00017
O5 -0.00931 -0.00090 0.00104
O6 0.00014 0.00096 0.00000
O7 -0.00013 0.00011 -0.00028
O8 -0.01380 -0.00253 -0.00260
O9 -0.00863 -0.00149 -0.00129
O10 -0.00002 -0.00202 0.00001
O11 -0.00006 -0.00033 -0.00006
O12 -0.01421 -0.00259 0.00308

Li23 moved by 0.00466 0.01426 0.00000
H1 0.00014 -0.00033 -0.00171
H2 0.00044 0.00006 0.00114
H3 0.00060 -0.00012 -0.00153
H4 -0.00067 -0.00009 0.00155
H5 -0.00101 -0.00091 -0.00170
H6 0.00059 0.00028 0.00128
H7 0.00232 0.00026 -0.00120
H8 -0.00068 0.00016 0.00128
H9 -0.00094 0.00023 -0.00103
H10 0.00055 -0.00046 0.00081
H11 -0.00052 0.00110 -0.00093
H12 -0.00004 0.00060 0.00087
Li1 0.00002 0.00010 0.00052
Li2 -0.00076 0.00342 0.00233
Li3 0.00161 0.00545 0.00002
Li4 0.00006 0.00031 -0.00067
Li5 0.00103 0.00182 -0.00125
Li6 -0.00260 0.02659 -0.00009
Li7 0.00018 -0.00063 0.00016
Li8 0.00001 0.00004 0.00035
Li9 0.00012 0.00272 -0.00261
Li10 -0.00016 0.00181 -0.00116
Li11 -0.00022 -0.00022 0.00020
Li12 -0.00001 -0.00077 -0.00198
Li13 0.00149 0.00573 -0.00026
Li14 -0.00015 -0.00074 -0.00015
Li15 0.00056 0.00236 0.00186
Li16 0.01557 -0.01445 -0.00005
Li17 -0.00016 0.00026 0.00016
Li18 -0.00011 0.00016 0.00028
Li19 0.00091 -0.00450 0.00024
Li20 -0.00191 -0.00903 0.00029
Li21 0.00019 0.00013 0.00077
Li22 -0.00106 0.00285 -0.00315
Li23 -0.03442 -0.08975 -0.00096
Li24 0.00009 0.00032 0.00003
Li25 -0.00267 -0.00875 -0.00033
Li26 -0.00250 0.02599 0.00037
Li27 -0.00016 0.00028 -0.00025
Li28 0.00030 -0.00010 0.00013
Li29 0.00014 0.00292 0.00285
Li30 -0.00015 0.00191 0.00132
N1 -0.00013 -0.00031 -0.00043
N2 0.00048 -0.00300 0.00068
N3 0.00097 0.00076 -0.00058
N4 -0.00159 0.00007 -0.00025
N5 -0.00126 -0.00068 0.00018
N6 0.00130 0.00160 0.00234
O1 -0.00099 -0.00883 -0.00006
O2 -0.00007 0.00125 0.00170
O3 0.00019 0.00015 0.00014
O4 0.00160 -0.00911 -0.00018
O5 0.00463 0.01297 0.00341
O6 0.00019 0.00090 -0.00207
O7 -0.00013 0.00027 -0.00042
O8 0.00746 0.01891 0.00278
O9 0.00479 0.01253 -0.00336
O10 -0.00006 -0.00199 0.00002
O11 -0.00006 -0.00064 -0.00005
O12 0.00663 0.01815 -0.00173

Li23 moved by -0.00466 -0.01426 0.00000
H1 0.00047 -0.00081 -0.00134
H2 0.00058 0.00017 0.00131
H3 0.00062 -0.00028 -0.00111
H4 -0.00058 -0.00023 0.00157
H5 -0.00167 0.00018 -0.00131
H6 0.00067 0.00018 0.00124
H7 0.00167 0.00133 -0.00160
H8 -0.00055 0.00027 0.00111
H9 -0.00092 0.00008 -0.00142
H10 0.00050 -0.00059 0.00076
H11 -0.00020 0.00062 -0.00131
H12 -0.00010 0.00045 0.00095
Li1 0.00001 -0.00002 0.00065
Li2 0.00138 -0.00263 -0.00292
Li3 -0.00156 -0.00543 -0.00060
Li4 -0.00009 -0.00033 -0.00006
Li5 -0.00099 -0.00252 0.00210
Li6 0.00259 -0.02578 0.00020
Li7 -0.00010 0.00068 0.00014
Li8 0.00004 0.00017 0.00030
Li9 -0.00009 -0.00297 0.00270
Li10 0.00006 -0.00190 0.00139
Li11 -0.00024 -0.00009 0.00018
Li12 -0.00002 0.00017 -0.00198
Li13 -0.00167 -0.00514 0.00033
Li14 0.00015 0.00053 -0.00016
Li15 -0.00146 -0.00197 -0.00148
Li16 -0.01525 0.01447 -0.00007
Li17 -0.00001 -0.00035 -0.00042
Li18 -0.00015 0.00017 0.00019
Li19 -0.00090 0.00437 0.00023
Li20 0.00188 0.00875 0.00029
Li21 0.00022 0.00015 0.00069
Li22 0.00107 -0.00320 0.00211
Li23 0.03472 0.08925 -0.00118
Li24 -0.00008 -0.00028 -0.00053
Li25 0.00301 0.00824 -0.00030
Li26 0.00269 -0.02643 0.00009
Li27 -0.00001 -0.00035 0.00033
Li28 0.00030 -0.00023 0.00026
Li29 -0.00007 -0.00278 -0.00245
Li30 0.00009 -0.00176 -0.00119
N1 -0.00024 -0.00003 -0.00046
N2 0.00001 0.00198 0.00066
N3 0.00095 0.00062 -0.00038
N4 -0.00235 -0.00160 0.00194
N5 -0.00128 -0.00073 0.00000
N6 0.00056 -0.00006 0.00015
O1 0.00106 0.00820 -0.00007
O2 -0.00007 -0.00058 -0.00219
O3 0.00019 -0.00013 -0.00030
O4 -0.00063 0.00832 -0.00019
O5 -0.00489 -0.01240 -0.00318
O6 0.00019 -0.00091 0.00181
O7 -0.00013 -0.00004 0.00004
O8 -0.00673 -0.01750 -0.00121
O9 -0.00488 -0.01267 0.00338
O10 -0.00007 0.00176 0.00001
O11 -0.00006 -0.00003 -0.00008
O12 -0.00765 -0.01835 0.00234

Li23 moved by 0.00233 0.00235 0.01463
H1 0.00051 -0.00088 -0.00182
H2 0.00044 0.00004 0.00164
H3 0.00081 -0.00042 -0.00125
H4 -0.00040 -0.00006 0.00173
H5 -0.00156 -0.00045 -0.00114
H6 0.00039 0.00014 0.00144
H7 0.00237 0.00065 -0.00096
H8 -0.00056 0.00027 0.00163
H9 -0.00114 0.00038 -0.00108
H10 0.00056 -0.00030 0.00111
H11 -0.00066 0.00125 -0.00138
H12 -0.00009 0.00032 0.00123
Li1 0.00012 0.00012 0.00221
Li2 -0.00044 0.00351 0.00173
Li3 -0.00037 0.00122 -0.00647
Li4 -0.00012 -0.00029 0.00102
Li5 -0.00007 -0.00157 0.00093
Li6 -0.00175 0.00404 -0.01001
Li7 0.00009 -0.00006 0.00192
Li8 -0.00003 0.00016 0.00200
Li9 -0.00050 -0.00245 0.00109
Li10 0.00041 -0.00113 0.00045
Li11 -0.00034 -0.00027 0.00188
Li12 -0.00003 -0.00038 -0.00015
Li13 0.00169 0.00094 -0.00645
Li14 -0.00005 -0.00019 0.00179
Li15 0.00030 0.00225 0.00133
Li16 0.00830 -0.00231 -0.01552
Li17 -0.00025 0.00032 0.00133
Li18 -0.00013 0.00020 0.00197
Li19 0.00074 -0.00067 0.00368
Li20 -0.00112 -0.00148 0.03011
Li21 0.00020 0.00017 0.00235
Li22 0.00012 -0.00219 0.00057
Li23 -0.01517 -0.01622 -0.10055
Li24 0.00017 0.00037 0.00120
Li25 -0.00108 -0.00177 0.02788
Li26 -0.00029 0.00458 -0.00959
Li27 0.00004 -0.00031 0.00145
Li28 0.00036 -0.00026 0.00181
Li29 0.00029 0.00319 0.00204
Li30 -0.00026 0.00163 0.00077
N1 -0.00018 -0.00017 -0.00262
N2 0.00030 -0.00106 -0.00066
N3 0.00083 0.00039 -0.00282
N4 -0.00186 -0.00135 -0.00200
N5 -0.00114 -0.00040 -0.00220
N6 0.00103 0.00178 -0.00122
O1 -0.00012 -0.00172 0.00578
O2 0.00059 0.00206 -0.00427
O3 0.00020 0.00021 -0.00341
O4 0.00072 -0.00181 0.00536
O5 -0.00048 0.00599 0.01745
O6 -0.00045 -0.00162 -0.00480
O7 -0.00015 -0.00001 -0.00355
O8 0.00486 0.00471 0.02305
O9 0.00383 -0.00145 0.01636
O10 -0.00007 -0.00023 -0.00210
O11 -0.00005 -0.00041 -0.00321
O12 0.00063 0.00298 0.02087

Li23 moved by -0.00233 -0.00235 -0.01463
H1 0.00011 -0.00026 -0.00124
H2 0.00058 0.00019 0.00082
H3 0.00041 0.00001 -0.00138
H4 -0.00085 -0.00026 0.00139
H5 -0.00112 -0.00029 -0.00187
H6 0.00087 0.00032 0.00108
H7 0.00163 0.00094 -0.00184
H8 -0.00067 0.00015 0.00077
H9 -0.00073 -0.00007 -0.00137
H10 0.00050 -0.00075 0.00045
H11 -0.00007 0.00047 -0.00087
H12 -0.00005 0.00073 0.00058
Li1 -0.00010 -0.00004 -0.00105
Li2 0.00106 -0.00268 -0.00235
Li3 0.00047 -0.00117 0.00589
Li4 0.00009 0.00027 -0.00175
Li5 0.00011 0.00085 -0.00012
Li6 0.00188 -0.00409 0.01003
Li7 0.00000 0.00012 -0.00162
Li8 0.00009 0.00005 -0.00135
Li9 0.00055 0.00222 -0.00093
Li10 -0.00052 0.00105 -0.00018
Li11 -0.00012 -0.00003 -0.00150
Li12 -0.00001 -0.00021 -0.00380
Li13 -0.00193 -0.00040 0.00650
Li14 0.00005 -0.00002 -0.00210
Li15 -0.00119 -0.00182 -0.00098
Li16 -0.00789 0.00233 0.01523
Li17 0.00009 -0.00042 -0.00159
Li18 -0.00013 0.00013 -0.00151
Li19 -0.00077 0.00056 -0.00323
Li20 0.00118 0.00129 -0.03063
Li21 0.00021 0.00011 -0.00089
Li22 -0.00012 0.00182 -0.00166
Li23 0.01454 0.01473 0.10050
Li24 -0.00016 -0.00033 -0.00170
Li25 0.00137 0.00121 -0.02749
Li26 0.00036 -0.00417 0.01007
Li27 -0.00021 0.00025 -0.00136
Li28 0.00024 -0.00007 -0.00141
Li29 -0.00023 -0.00311 -0.00160
Li30 0.00020 -0.00150 -0.00060
N1 -0.00019 -0.00016 0.00174
N2 0.00018 0.00004 0.00202
N3 0.00109 0.00099 0.00186
N4 -0.00207 -0.00021 0.00369
N5 -0.00140 -0.00100 0.00238
N6 0.00082 -0.00021 0.00371
O1 0.00020 0.00111 -0.00599
O2 -0.00076 -0.00144 0.00379
O3 0.00018 -0.00019 0.00325
O4 0.00026 0.00100 -0.00566
O5 -0.00004 -0.00530 -0.01764
O6 0.00086 0.00165 0.00458
O7 -0.00010 0.00024 0.00318
O8 -0.00422 -0.00346 -0.02152
O9 -0.00367 0.00116 -0.01677
O10 -0.00006 0.00001 0.00208
O11 -0.00007 -0.00026 0.00308
O12 -0.00075 -0.00205 -0.02114

Li24 moved by 0.01500 0.00000 0.00000
H1 0.00031 -0.00059 -0.00152
H2 0.00070 0.00027 0.00101
H3 0.00061 -0.00020 -0.00132
H4 -0.00066 -0.00014 0.00134
H5 -0.00134 -0.00036 -0.00151
H6 0.00060 0.00025 0.00149
H7 0.00200 0.00080 -0.00139
H8 -0.00042 0.00037 0.00142
H9 -0.00093 0.00016 -0.00123
H10 0.00023 -0.00069 0.00099
H11 -0.00036 0.00084 -0.00113
H12 -0.00037 0.00036 0.00070
Li1 0.00129 -0.00066 0.00028
Li2 0.00029 0.00039 -0.00031
Li3 -0.00014 -0.00009 -0.00027
Li4 0.00415 -0.00010 0.00070
Li5 0.00001 -0.00036 0.00041
Li6 -0.00004 0.00011 -0.00011
Li7 -0.00650 -0.00046 -0.00058
Li8 -0.00162 -0.00028 0.00050
Li9 -0.00137 0.00048 -0.00040
Li10 0.00120 0.00053 -0.00028
Li11 0.00105 -0.00083 0.00048
Li12 -0.00009 -0.00021 -0.00198
Li13 -0.00002 0.00033 -0.00011
Li14 0.00419 -0.00006 -0.00122
Li15 -0.00044 0.00020 0.00018
Li16 0.00010 0.00003 -0.00001
Li17 0.05622 0.00002 -0.00009
Li18 0.00482 0.00129 0.00016
Li19 -0.00130 0.00058 0.00081
Li20 0.00123 0.00045 0.00057
Li21 -0.00618 0.00101 0.00088
Li22 0.00002 -0.00019 -0.00054
Li23 0.00023 -0.00019 0.00014
Li24 -0.09004 -0.00116 0.00000
Li25 0.00018 -0.00024 -0.00020
Li26 0.00021 0.00002 0.00020
Li27 -0.00662 -0.00019 0.00075
Li28 -0.00130 -0.00055 0.00002
Li29 0.00439 -0.00112 0.00026
Li30 -0.00719 -0.00068 -0.00013
N1 0.00016 0.00144 -0.00046
N2 0.00024 -0.00051 0.00067
N3 0.00112 -0.00009 -0.00061
N4 -0.00198 -0.00076 0.00082
N5 -0.00110 -0.00148 0.00021
N6 0.00092 0.00079 0.00127
O1 0.00007 0.00065 -0.00038
O2 -0.00003 0.00069 -0.00021
O3 0.00036 -0.00037 -0.00011
O4 0.00048 -0.00041 -0.00010
O5 -0.00008 -0.00158 0.00021
O6 0.01139 0.00067 0.00068
O7 0.01004 0.00017 -0.00016
O8 -0.00018 0.00007 0.00022
O9 -0.00008 0.00101 0.00036
O10 0.01090 0.00054 -0.00076
O11 0.01060 -0.00052 -0.00033
O12 0.00002 0.00055 -0.00034

Li24 moved by -0.01500 0.00000 0.00000
H1 0.00030 -0.00055 -0.00153
H2 0.00033 -0.00005 0.00145
H3 0.00061 -0.00020 -0.00132
H4 -0.00059 -0.00018 0.00178
H5 -0.00134 -0.00037 -0.00150
H6 0.00066 0.00021 0.00104
H7 0.00199 0.00079 -0.00141
H8 -0.00081 0.00006 0.00097
H9 -0.00093 0.00015 -0.00123
H10 0.00082 -0.00036 0.00057
H11 -0.00037 0.00088 -0.00111
H12 0.00023 0.00069 0.00112
Li1 -0.00126 0.00073 0.00087
Li2 0.00031 0.00039 -0.00032
Li3 0.00024 0.00012 -0.00032
Li4 -0.00419 -0.00001 -0.00143
Li5 0.00003 -0.00033 0.00042
Li6 0.00016 0.00002 0.00019
Li7 0.00660 0.00031 0.00087
Li8 0.00166 0.00048 0.00016
Li9 0.00142 -0.00072 0.00053
Li10 -0.00132 -0.00063 0.00054
Li11 -0.00152 0.00054 -0.00012
Li12 0.00006 -0.00039 -0.00198
Li13 -0.00021 0.00025 0.00016
Li14 -0.00419 -0.00008 0.00092
Li15 -0.00046 0.00019 0.00018
Li16 0.00021 -0.00002 -0.00013
Li17 -0.05639 -0.00011 -0.00012
Li18 -0.00508 -0.00096 0.00021
Li19 0.00132 -0.00072 -0.00035
Li20 -0.00126 -0.00071 -0.00023
Li21 0.00660 -0.00073 0.00077
Li22 0.00000 -0.00016 -0.00054
Li23 0.00005 -0.00031 -0.00015
Li24 0.09008 0.00121 -0.00055
Li25 0.00017 -0.00027 -0.00020
Li26 -0.00015 0.00021 0.00023
Li27 0.00645 0.00032 -0.00067
Li28 0.00190 0.00023 0.00038
Li29 -0.00435 0.00126 0.00027
Li30 0.00714 0.00083 0.00007
N1 -0.00053 -0.00177 -0.00043
N2 0.00025 -0.00051 0.00067
N3 0.00080 0.00147 -0.00035
N4 -0.00197 -0.00077 0.00088
N5 -0.00144 0.00008 -0.00003
N6 0.00093 0.00076 0.00122
O1 0.00000 -0.00127 0.00020
O2 -0.00012 -0.00004 -0.00028
O3 0.00003 0.00039 -0.00005
O4 0.00048 -0.00039 -0.00023
O5 -0.00003 0.00186 0.00015
O6 -0.01031 -0.00017 -0.00045
O7 -0.01096 0.00052 -0.00069
O8 -0.00017 0.00000 0.00022
O9 -0.00016 -0.00087 -0.00020
O10 -0.01174 -0.00130 0.00129
O11 -0.01006 -0.00061 -0.00025
O12 0.00004 0.00059 -0.00018

Li24 moved by 0.00466 0.01426 0.00000
H1 0.00029 -0.00049 -0.00156
H2 0.00051 -0.00020 0.00114
H3 0.00063 -0.00015 -0.00131
H4 -0.00062 -0.00007 0.00175
H5 -0.00135 -0.00041 -0.00148
H6 0.00064 0.00032 0.00107
H7 0.00199 0.00075 -0.00143
H8 -0.00061 -0.00010 0.00131
H9 -0.00090 0.00022 -0.00123
H10 0.00069 -0.00019 0.00094
H11 -0.00037 0.00093 -0.00110
H12 0.00009 0.00086 0.00075
Li1 -0.00007 0.00204 0.00183
Li2 0.00030 0.00044 -0.00037
Li3 0.00015 -0.00066 -0.00028
Li4 0.00119 0.00519 -0.00012
Li5 -0.00001 -0.00041 0.00044
Li6 0.00011 0.00038 -0.00033
Li7 -0.00217 0.02769 0.00114
Li8 0.00009 0.00304 -0.00257
Li9 -0.00100 0.00284 -0.00261
Li10 0.00090 0.00209 -0.00128
Li11 -0.00028 0.00185 -0.00109
Li12 -0.00016 -0.00068 -0.00198
Li13 -0.00017 0.00061 -0.00033
Li14 0.00131 0.00513 -0.00035
Li15 -0.00045 0.00025 0.00012
Li16 0.00024 0.00027 0.00017
Li17 0.01714 -0.01487 -0.00009
Li18 0.00042 -0.00374 0.00022
Li19 -0.00103 0.00263 0.00273
Li20 0.00093 0.00198 0.00158
Li21 -0.00088 -0.00702 0.00084
Li22 0.00004 -0.00023 -0.00052
Li23 0.00009 0.00009 0.00034
Li24 -0.02907 -0.08702 -0.00052
Li25 0.00020 -0.00025 -0.00017
Li26 -0.00009 -0.00055 0.00019
Li27 -0.00207 0.02691 -0.00025
Li28 0.00044 0.00265 0.00293
Li29 0.00255 -0.00443 0.00019
Li30 -0.00298 -0.00850 -0.00004
N1 -0.00030 -0.00168 -0.00043
N2 0.00021 -0.00065 0.00068
N3 0.00075 0.00131 0.00052
N4 -0.00195 -0.00074 0.00096
N5 -0.00146 -0.00010 -0.00089
N6 0.00095 0.00084 0.00114
O1 0.00012 0.00119 0.00177
O2 0.00124 -0.00819 -0.00023
O3 -0.00095 -0.00870 -0.00005
O4 0.00049 -0.00026 0.00008
O5 -0.00008 -0.00271 0.00024
O6 0.00395 0.01531 -0.00115
O7 0.00330 0.01460 0.00176
O8 -0.00018 -0.00026 0.00027
O9 -0.00005 0.00159 -0.00172
O10 0.00344 0.01485 0.00125
O11 0.00379 0.01364 -0.00240
O12 0.00004 0.00075 -0.00052

Li24 moved by -0.00466 -0.01426 0.00000
H1 0.00032 -0.00065 -0.00149
H2 0.00051 0.00042 0.00132
H3 0.00059 -0.00026 -0.00132
H4 -0.00063 -0.00025 0.00137
H5 -0.00133 -0.00032 -0.00153
H6 0.00062 0.00014 0.00146
H7 0.00200 0.00084 -0.00138
H8 -0.00061 0.00052 0.00109
H9 -0.00096 0.00009 -0.00123
H10 0.00037 -0.00086 0.00062
H11 -0.00035 0.00079 -0.00114
H12 -0.00023 0.00019 0.00107
Li1 0.00008 -0.00195 -0.00069
Li2 0.00030 0.00033 -0.00025
Li3 -0.00004 0.00069 -0.00032
Li4 -0.00127 -0.00522 -0.00059
Li5 0.00005 -0.00028 0.00038
Li6 0.00001 -0.00024 0.00041
Li7 0.00214 -0.02695 -0.00078
Li8 -0.00007 -0.00282 0.00317
Li9 0.00105 -0.00310 0.00278
Li10 -0.00101 -0.00217 0.00154
Li11 -0.00016 -0.00217 0.00145
Li12 0.00012 0.00008 -0.00198
Li13 -0.00007 -0.00004 0.00038
Li14 -0.00126 -0.00534 0.00006
Li15 -0.00045 0.00014 0.00024
Li16 0.00008 -0.00026 -0.00031
Li17 -0.01732 0.01478 -0.00014
Li18 -0.00069 0.00407 0.00026
Li19 0.00105 -0.00276 -0.00224
Li20 -0.00096 -0.00226 -0.00125
Li21 0.00130 0.00730 0.00081
Li22 -0.00002 -0.00011 -0.00056
Li23 0.00020 -0.00060 -0.00035
Li24 0.02914 0.08712 -0.00153
Li25 0.00015 -0.00026 -0.00024
Li26 0.00014 0.00078 0.00024
Li27 0.00202 -0.02767 0.00038
Li28 0.00019 -0.00299 -0.00259
Li29 -0.00251 0.00457 0.00023
Li30 0.00293 0.00865 -0.00004
N1 -0.00007 0.00135 -0.00045
N2 0.00028 -0.00037 0.00066
N3 0.00117 0.00008 -0.00148
N4 -0.00199 -0.00079 0.00074
N5 -0.00107 -0.00131 0.00107
N6 0.00091 0.00070 0.00136
O1 -0.00005 -0.00182 -0.00194
O2 -0.00138 0.00884 -0.00032
O3 0.00134 0.00872 -0.00005
O4 0.00048 -0.00054 -0.00041
O5 -0.00003 0.00299 0.00012
O6 -0.00268 -0.01430 0.00176
O7 -0.00373 -0.01410 -0.00230
O8 -0.00017 0.00033 0.00018
O9 -0.00018 -0.00144 0.00188
O10 -0.00452 -0.01614 -0.00033
O11 -0.00374 -0.01459 0.00212
O12 0.00002 0.00040 0.00001

Li24 moved by 0.00233 0.00235 0.01463
H1 0.00037 -0.00102 -0.00132
H2 0.00047 -0.00015 0.00141
H3 0.00094 -0.00030 -0.00129
H4 -0.00051 0.00019 0.00185
H5 -0.00160 -0.00032 -0.00101
H6 0.00052 -0.00010 0.00154
H7 0.00225 0.00074 -0.00092
H8 -0.00053 0.00041 0.00144
H9 -0.00126 0.00026 -0.00121
H10 0.00062 -0.00043 0.00077
H11 -0.00043 0.00132 -0.00091
H12 -0.00017 0.00050 0.00082
Li1 -0.00025 0.00170 0.00120
Li2 0.00027 0.00033 0.00136
Li3 0.00005 -0.00014 0.00167
Li4 -0.00045 0.00081 -0.00657
Li5 0.00006 -0.00044 0.00221
Li6 -0.00015 -0.00018 0.00144
Li7 -0.00168 0.00575 -0.01008
Li8 -0.00061 -0.00242 0.00141
Li9 0.00002 -0.00222 0.00101
Li10 -0.00007 -0.00097 0.00037
Li11 0.00026 -0.00131 0.00046
Li12 -0.00005 -0.00034 -0.00014
Li13 0.00006 0.00003 0.00141
Li14 0.00171 0.00079 -0.00669
Li15 -0.00049 0.00024 0.00190
Li16 0.00034 0.00035 0.00157
Li17 0.00863 -0.00247 -0.01721
Li18 0.00042 -0.00035 0.00377
Li19 -0.00063 0.00283 0.00212
Li20 0.00059 0.00162 0.00100
Li21 -0.00054 -0.00090 0.02543
Li22 0.00005 -0.00016 0.00120
Li23 -0.00004 0.00016 0.00149
Li24 -0.01426 -0.01444 -0.09204
Li25 0.00018 -0.00021 0.00163
Li26 0.00004 -0.00005 0.00200
Li27 -0.00039 0.00384 -0.01018
Li28 0.00066 0.00311 0.00213
Li29 0.00092 -0.00081 0.00350
Li30 -0.00136 -0.00145 0.02844
N1 -0.00018 -0.00024 -0.00201
N2 0.00024 -0.00052 -0.00127
N3 0.00127 0.00158 -0.00304
N4 -0.00213 -0.00020 -0.00160
N5 -0.00159 -0.00155 -0.00276
N6 0.00109 0.00022 -0.00125
O1 -0.00076 0.00184 -0.00435
O2 0.00013 -0.00106 0.00566
O3 0.00002 -0.00143 0.00580
O4 0.00048 -0.00018 -0.00361
O5 -0.00007 -0.00052 -0.00181
O6 0.00227 0.00135 0.01919
O7 0.00092 0.00469 0.01839
O8 -0.00007 -0.00010 -0.00298
O9 0.00069 -0.00130 -0.00475
O10 0.00120 0.00358 0.01969
O11 0.00255 -0.00051 0.01743
O12 -0.00003 0.00052 -0.00375

Li24 moved by -0.00233 -0.00235 -0.01463
H1 0.00024 -0.00013 -0.00173
H2 0.00056 0.00038 0.00106
H3 0.00027 -0.00011 -0.00134
H4 -0.00074 -0.00051 0.00127
H5 -0.00108 -0.00042 -0.00200
H6 0.00074 0.00056 0.00099
H7 0.00174 0.00085 -0.00188
H8 -0.00070 0.00001 0.00096
H9 -0.00061 0.00005 -0.00124
H10 0.00043 -0.00062 0.00079
H11 -0.00029 0.00040 -0.00133
H12 0.00004 0.00054 0.00101
Li1 0.00027 -0.00164 -0.00003
Li2 0.00034 0.00045 -0.00198
Li3 0.00006 0.00017 -0.00225
Li4 0.00041 -0.00081 0.00585
Li5 -0.00002 -0.00025 -0.00138
Li6 0.00026 0.00032 -0.00137
Li7 0.00177 -0.00587 0.01030
Li8 0.00065 0.00266 -0.00074
Li9 0.00002 0.00194 -0.00089
Li10 -0.00004 0.00088 -0.00014
Li11 -0.00072 0.00101 -0.00007
Li12 0.00001 -0.00025 -0.00382
Li13 -0.00029 0.00053 -0.00136
Li14 -0.00171 -0.00103 0.00638
Li15 -0.00041 0.00015 -0.00154
Li16 -0.00002 -0.00033 -0.00171
Li17 -0.00879 0.00240 0.01692
Li18 -0.00072 0.00070 -0.00331
Li19 0.00065 -0.00291 -0.00165
Li20 -0.00062 -0.00188 -0.00069
Li21 0.00102 0.00125 -0.02469
Li22 -0.00003 -0.00019 -0.00227
Li23 0.00031 -0.00066 -0.00150
Li24 0.01353 0.01371 0.09148
Li25 0.00017 -0.00030 -0.00203
Li26 0.00001 0.00028 -0.00157
Li27 0.00024 -0.00372 0.01031
Li28 -0.00004 -0.00351 -0.00176
Li29 -0.00086 0.00094 -0.00305
Li30 0.00125 0.00154 -0.02749
N1 -0.00019 -0.00009 0.00111
N2 0.00025 -0.00050 0.00261
N3 0.00063 -0.00021 0.00208
N4 -0.00181 -0.00133 0.00329
N5 -0.00092 0.00016 0.00295
N6 0.00077 0.00133 0.00374
O1 0.00081 -0.00243 0.00414
O2 -0.00027 0.00169 -0.00612
O3 0.00037 0.00147 -0.00598
O4 0.00049 -0.00061 0.00328
O5 -0.00004 0.00080 0.00220
O6 -0.00098 -0.00041 -0.01843
O7 -0.00164 -0.00400 -0.01936
O8 -0.00027 0.00017 0.00342
O9 -0.00089 0.00142 0.00488
O10 -0.00153 -0.00400 -0.01939
O11 -0.00220 -0.00065 -0.01817
O12 0.00009 0.00062 0.00323

Li25 moved by 0.01500 0.00000 0.00000
H1 -0.00153 0.00171 0.00163
H2 0.00112 0.00048 0.00149
H3 0.00070 -0.00076 -0.00134
H4 -0.00024 -0.00064 0.00174
H5 0.00191 -0.00244 -0.00078
H6 0.00103 -0.00024 0.00107
H7 0.00507 -0.00123 -0.00196
H8 -0.00002 0.00059 0.00094
H9 -0.00085 -0.00040 -0.00121
H10 0.00033 -0.00070 0.00063
H11 -0.00211 0.00313 -0.00428
H12 -0.00027 0.00035 0.00105
Li1 0.00000 -0.00004 0.00066
Li2 -0.00596 -0.00036 0.00019
Li3 0.00122 0.00063 0.00008
Li4 -0.00001 -0.00001 -0.00036
Li5 0.00547 0.00015 -0.00015
Li6 -0.00108 0.00052 -0.00022
Li7 0.00006 0.00000 0.00014
Li8 0.00003 0.00003 0.00021
Li9 -0.00007 -0.00005 -0.00012
Li10 0.00004 0.00003 -0.00003
Li11 -0.00024 -0.00023 0.00011
Li12 -0.00407 0.00032 -0.00205
Li13 0.00105 0.00091 -0.00036
Li14 -0.00001 -0.00013 -0.00016
Li15 0.00499 0.00084 0.00073
Li16 0.00797 -0.00038 -0.00015
Li17 -0.00009 -0.00002 -0.00013
Li18 -0.00016 0.00034 0.00024
Li19 0.00023 -0.00025 0.00023
Li20 -0.00020 -0.00031 0.00016
Li21 0.00020 0.00032 0.00074
Li22 -0.00627 -0.00073 -0.00104
Li23 -0.00677 -0.00098 0.00008
Li24 0.00001 0.00005 -0.00025
Li25 -0.04615 0.00453 -0.00025
Li26 -0.00113 0.00057 0.00047
Li27 -0.00009 -0.00003 0.00005
Li28 0.00030 -0.00024 0.00032
Li29 -0.00008 0.00015 0.00042
Li30 0.00007 0.00015 0.00023
N1 -0.00065 0.00104 -0.00043
N2 0.00060 -0.00143 0.00067
N3 0.00084 0.00020 -0.00028
N4 0.01109 -0.00342 -0.00540
N5 -0.00139 -0.00119 -0.00011
N6 0.01417 -0.00223 0.00784
O1 -0.00005 -0.00197 -0.00010
O2 -0.00007 0.00033 -0.00016
O3 0.00019 0.00007 -0.00007
O4 0.00083 -0.00027 -0.00015
O5 0.00010 0.00101 0.00006
O6 0.00019 -0.00001 -0.00021
O7 -0.00013 0.00010 -0.00014
O8 0.01011 0.00077 -0.00067
O9 0.00004 0.00094 0.00020
O10 -0.00007 -0.00011 0.00000
O11 -0.00006 -0.00036 -0.00011
O12 0.00986 0.00091 0.00025

Li25 moved by -0.01500 0.00000 0.00000
H1 0.00207 -0.00284 -0.00468
H2 -0.00009 -0.00026 0.00097
H3 0.00051 0.00035 -0.00130
H4 -0.00101 0.00032 0.00138
H5 -0.00450 0.00165 -0.00209
H6 0.00023 0.00070 0.00146
H7 -0.00117 0.00287 -0.00070
H8 -0.00121 -0.00016 0.00145
H9 -0.00101 0.00071 -0.00124
H10 0.00073 -0.00035 0.00093
H11 0.00147 -0.00142 0.00205
H12 0.00013 0.00070 0.00077
Li1 0.00003 0.00012 0.00050
Li2 0.00658 0.00094 -0.00081
Li3 -0.00111 -0.00061 -0.00069
Li4 -0.00003 -0.00001 -0.00037
Li5 -0.00542 -0.00099 0.00097
Li6 0.00122 -0.00039 0.00030
Li7 0.00003 0.00005 0.00016
Li8 0.00002 0.00018 0.00044
Li9 0.00013 -0.00021 0.00026
Li10 -0.00015 -0.00012 0.00028
Li11 -0.00022 -0.00008 0.00027
Li12 0.00404 -0.00091 -0.00204
Li13 -0.00129 -0.00032 0.00040
Li14 0.00001 -0.00008 -0.00015
Li15 -0.00590 -0.00030 -0.00039
Li16 -0.00766 0.00040 -0.00020
Li17 -0.00008 -0.00007 -0.00013
Li18 -0.00011 0.00000 0.00023
Li19 -0.00022 0.00012 0.00023
Li20 0.00017 0.00003 0.00016
Li21 0.00021 -0.00004 0.00073
Li22 0.00628 0.00058 -0.00003
Li23 0.00705 0.00048 0.00013
Li24 0.00000 0.00000 -0.00025
Li25 0.04650 -0.00504 -0.00026
Li26 0.00117 -0.00033 -0.00004
Li27 -0.00007 -0.00003 0.00004
Li28 0.00029 -0.00009 0.00008
Li29 0.00012 -0.00001 0.00003
Li30 -0.00011 0.00000 -0.00008
N1 0.00028 -0.00138 -0.00046
N2 -0.00012 0.00041 0.00067
N3 0.00107 0.00118 -0.00067
N4 -0.01527 0.00227 0.00748
N5 -0.00115 -0.00021 0.00029
N6 -0.01208 0.00339 -0.00496
O1 0.00013 0.00135 -0.00010
O2 -0.00008 0.00032 -0.00033
O3 0.00019 -0.00005 -0.00009
O4 0.00014 -0.00052 -0.00016
O5 -0.00021 -0.00073 0.00031
O6 0.00019 0.00001 -0.00005
O7 -0.00012 0.00012 -0.00023
O8 -0.00995 -0.00028 0.00069
O9 -0.00027 -0.00079 -0.00004
O10 -0.00006 -0.00012 0.00002
O11 -0.00005 -0.00031 -0.00001
O12 -0.01030 -0.00019 -0.00118

Li25 moved by 0.00466 0.01426 0.00000
H1 -0.00115 0.00081 -0.00289
H2 0.00014 -0.00030 0.00059
H3 0.00074 0.00068 -0.00168
H4 -0.00087 0.00027 0.00143
H5 0.00209 -0.00376 -0.00036
H6 0.00038 0.00065 0.00140
H7 0.00542 -0.00259 -0.00258
H8 -0.00098 -0.00021 0.00183
H9 -0.00079 0.00103 -0.00089
H10 0.00061 -0.00006 0.00108
H11 -0.00169 0.00218 0.00038
H12 0.00002 0.00100 0.00061
Li1 0.00008 0.00021 0.00045
Li2 -0.00242 0.02707 -0.00078
Li3 0.00103 0.00222 0.00110
Li4 -0.00001 0.00006 -0.00043
Li5 0.00203 0.00545 0.00042
Li6 -0.00094 0.00308 -0.00257
Li7 0.00006 -0.00006 0.00017
Li8 -0.00004 0.00025 0.00050
Li9 0.00004 0.00025 -0.00037
Li10 -0.00007 0.00033 -0.00029
Li11 -0.00017 -0.00001 0.00031
Li12 -0.00120 -0.00526 -0.00204
Li13 0.00085 0.00250 -0.00139
Li14 -0.00002 -0.00019 -0.00014
Li15 0.00164 0.00603 0.00017
Li16 0.00331 -0.00563 -0.00005
Li17 -0.00010 -0.00003 -0.00008
Li18 0.00001 -0.00018 0.00024
Li19 0.00004 -0.00091 0.00023
Li20 0.00001 -0.00091 0.00016
Li21 0.00011 -0.00020 0.00073
Li22 -0.00260 0.02586 -0.00011
Li23 -0.00275 -0.00873 0.00009
Li24 0.00002 0.00003 -0.00021
Li25 -0.00967 -0.08789 0.00038
Li26 -0.00099 0.00312 0.00278
Li27 -0.00009 0.00004 -0.00003
Li28 0.00023 0.00000 0.00001
Li29 0.00003 0.00044 0.00066
Li30 -0.00004 0.00043 0.00048
N1 0.00013 -0.00123 -0.00044
N2 -0.00058 -0.00895 0.00066
N3 0.00110 0.00114 -0.00130
N4 0.00004 0.01198 0.00431
N5 -0.00113 -0.00028 0.00091
N6 0.00297 0.01325 -0.00209
O1 -0.00004 -0.00338 -0.00009
O2 -0.00007 0.00046 0.00004
O3 0.00019 -0.00014 -0.00004
O4 0.00167 -0.00908 -0.00013
O5 0.00005 0.00161 0.00206
O6 0.00019 0.00016 -0.00043
O7 -0.00013 0.00021 -0.00033
O8 0.00196 0.01338 0.00268
O9 -0.00002 0.00153 -0.00179
O10 -0.00006 -0.00043 0.00003
O11 -0.00006 -0.00031 0.00005
O12 0.00149 0.01299 -0.00347

Li25 moved by -0.00466 -0.01426 0.00000
H1 0.00169 -0.00191 -0.00008
H2 0.00088 0.00053 0.00186
H3 0.00047 -0.00109 -0.00096
H4 -0.00038 -0.00058 0.00168
H5 -0.00479 0.00303 -0.00266
H6 0.00089 -0.00019 0.00112
H7 -0.00141 0.00416 -0.00023
H8 -0.00025 0.00064 0.00057
H9 -0.00106 -0.00072 -0.00157
H10 0.00044 -0.00099 0.00048
H11 0.00105 -0.00050 -0.00254
H12 -0.00016 0.00005 0.00121
Li1 -0.00005 -0.00013 0.00071
Li2 0.00290 -0.02564 0.00011
Li3 -0.00091 -0.00218 -0.00172
Li4 -0.00002 -0.00008 -0.00030
Li5 -0.00207 -0.00618 0.00038
Li6 0.00108 -0.00294 0.00261
Li7 0.00002 0.00011 0.00013
Li8 0.00009 -0.00004 0.00016
Li9 0.00002 -0.00051 0.00051
Li10 -0.00004 -0.00041 0.00054
Li11 -0.00029 -0.00030 0.00007
Li12 0.00116 0.00467 -0.00203
Li13 -0.00109 -0.00193 0.00142
Li14 0.00002 -0.00003 -0.00017
Li15 -0.00246 -0.00561 0.00017
Li16 -0.00300 0.00564 -0.00005
Li17 -0.00007 -0.00006 -0.00018
Li18 -0.00028 0.00051 0.00023
Li19 -0.00003 0.00078 0.00023
Li20 -0.00004 0.00064 0.00016
Li21 0.00031 0.00048 0.00073
Li22 0.00276 -0.02687 -0.00101
Li23 0.00303 0.00823 0.00013
Li24 -0.00001 0.00001 -0.00030
Li25 0.01002 0.08738 0.00054
Li26 0.00104 -0.00289 -0.00239
Li27 -0.00008 -0.00010 0.00011
Li28 0.00036 -0.00034 0.00038
Li29 0.00001 -0.00030 -0.00022
Li30 0.00000 -0.00028 -0.00032
N1 -0.00050 0.00089 -0.00044
N2 0.00107 0.00793 0.00064
N3 0.00082 0.00025 0.00034
N4 -0.00406 -0.01332 -0.00250
N5 -0.00141 -0.00113 -0.00074
N6 -0.00104 -0.01190 0.00469
O1 0.00012 0.00275 -0.00010
O2 -0.00007 0.00019 -0.00054
O3 0.00019 0.00016 -0.00012
O4 -0.00071 0.00829 -0.00014
O5 -0.00015 -0.00132 -0.00170
O6 0.00019 -0.00016 0.00018
O7 -0.00013 0.00002 -0.00005
O8 -0.00158 -0.01233 -0.00304
O9 -0.00022 -0.00139 0.00195
O10 -0.00006 0.00019 -0.00001
O11 -0.00006 -0.00036 -0.00017
O12 -0.00215 -0.01283 0.00215

Li25 moved by 0.00233 0.00235 0.01463
H1 -0.00022 -0.00214 -0.00084
H2 0.00027 -0.00020 0.00180
H3 0.00090 -0.00061 0.00002
H4 -0.00027 -0.00026 0.00168
H5 -0.00121 -0.00197 -0.00195
H6 0.00029 0.00037 0.00141
H7 0.00372 0.00082 -0.00232
H8 -0.00036 0.00046 0.00192
H9 -0.00116 0.00073 0.00024
H10 0.00068 0.00025 0.00114
H11 -0.00072 0.00341 -0.00064
H12 -0.00024 -0.00014 0.00119
Li1 0.00007 0.00006 0.00233
Li2 -0.00045 0.00398 -0.01121
Li3 0.00072 0.00181 0.00072
Li4 -0.00001 -0.00005 0.00145
Li5 0.00128 0.00131 -0.00740
Li6 0.00024 -0.00198 0.00116
Li7 0.00005 0.00002 0.00202
Li8 -0.00013 0.00031 0.00213
Li9 -0.00012 -0.00037 0.00160
Li10 0.00008 -0.00027 0.00164
Li11 -0.00027 -0.00014 0.00197
Li12 -0.00066 -0.00107 0.01645
Li13 -0.00023 -0.00066 0.00049
Li14 -0.00001 -0.00011 0.00171
Li15 0.00011 0.00059 -0.00753
Li16 0.00149 -0.00096 0.00390
Li17 -0.00009 0.00000 0.00171
Li18 -0.00011 0.00013 0.00225
Li19 0.00003 -0.00022 0.00221
Li20 -0.00003 -0.00028 0.00227
Li21 0.00019 0.00011 0.00263
Li22 -0.00143 0.00477 -0.01134
Li23 -0.00106 -0.00170 0.02729
Li24 0.00001 0.00006 0.00158
Li25 -0.00594 -0.01399 -0.08790
Li26 -0.00073 0.00325 0.00223
Li27 -0.00009 -0.00007 0.00185
Li28 0.00043 -0.00034 0.00196
Li29 0.00015 0.00046 0.00194
Li30 -0.00015 0.00044 0.00176
N1 -0.00018 -0.00021 -0.00252
N2 0.00015 -0.00201 0.00432
N3 0.00045 -0.00029 -0.00366
N4 -0.00369 0.00575 0.01665
N5 -0.00074 0.00033 -0.00286
N6 0.00600 -0.00211 0.01722
O1 0.00002 -0.00099 -0.00262
O2 -0.00008 0.00051 -0.00389
O3 0.00019 0.00000 -0.00373
O4 0.00071 -0.00181 0.00618
O5 -0.00055 0.00216 -0.00420
O6 0.00020 -0.00014 -0.00390
O7 -0.00015 0.00008 -0.00390
O8 0.00266 0.00602 0.01752
O9 0.00044 -0.00128 -0.00489
O10 -0.00006 -0.00017 -0.00352
O11 -0.00003 -0.00030 -0.00371
O12 -0.00036 -0.00135 0.01595

Li25 moved by -0.00233 -0.00235 -0.01463
H1 0.00074 0.00107 -0.00215
H2 0.00075 0.00042 0.00065
H3 0.00031 0.00021 -0.00265
H4 -0.00098 -0.00006 0.00144
H5 -0.00141 0.00120 -0.00107
H6 0.00098 0.00009 0.00112
H7 0.00028 0.00078 -0.00048
H8 -0.00086 -0.00003 0.00048
H9 -0.00069 -0.00042 -0.00270
H10 0.00037 -0.00129 0.00043
H11 0.00006 -0.00172 -0.00155
H12 0.00010 0.00118 0.00062
Li1 -0.00005 0.00002 -0.00117
Li2 0.00104 -0.00339 0.01053
Li3 -0.00062 -0.00180 -0.00131
Li4 -0.00002 0.00003 -0.00218
Li5 -0.00123 -0.00196 0.00823
Li6 -0.00011 0.00215 -0.00107
Li7 0.00004 0.00004 -0.00173
Li8 0.00017 -0.00010 -0.00148
Li9 0.00019 0.00012 -0.00146
Li10 -0.00020 0.00019 -0.00139
Li11 -0.00019 -0.00017 -0.00159
Li12 0.00058 0.00044 -0.01989
Li13 -0.00002 0.00124 -0.00042
Li14 0.00001 -0.00011 -0.00203
Li15 -0.00101 -0.00024 0.00787
Li16 -0.00122 0.00098 -0.00404
Li17 -0.00008 -0.00009 -0.00197
Li18 -0.00015 0.00020 -0.00178
Li19 -0.00002 0.00009 -0.00175
Li20 0.00000 0.00001 -0.00196
Li21 0.00023 0.00018 -0.00117
Li22 0.00145 -0.00494 0.01032
Li23 0.00140 0.00125 -0.02808
Li24 0.00000 -0.00002 -0.00208
Li25 0.00693 0.01416 0.08791
Li26 0.00077 -0.00306 -0.00181
Li27 -0.00008 0.00000 -0.00177
Li28 0.00017 0.00000 -0.00157
Li29 -0.00012 -0.00032 -0.00149
Li30 0.00011 -0.00030 -0.00161
N1 -0.00019 -0.00012 0.00166
N2 0.00034 0.00096 -0.00297
N3 0.00146 0.00166 0.00269
N4 -0.00061 -0.00685 -0.01442
N5 -0.00179 -0.00172 0.00303
N6 -0.00384 0.00325 -0.01422
O1 0.00006 0.00037 0.00241
O2 -0.00007 0.00013 0.00340
O3 0.00019 0.00002 0.00358
O4 0.00025 0.00103 -0.00652
O5 0.00046 -0.00191 0.00459
O6 0.00018 0.00015 0.00365
O7 -0.00010 0.00015 0.00353
O8 -0.00283 -0.00577 -0.01740
O9 -0.00070 0.00145 0.00508
O10 -0.00006 -0.00006 0.00354
O11 -0.00008 -0.00038 0.00359
O12 -0.00031 0.00162 -0.01747

Li26 moved by 0.01500 0.00000 0.00000
H1 0.00027 -0.00052 -0.00120
H2 0.00052 0.00009 0.00122
H3 0.00084 -0.00004 -0.00120
H4 -0.00062 -0.00015 0.00157
H5 -0.00118 -0.00051 -0.00172
H6 0.00063 0.00023 0.00127
H7 0.00204 0.00070 -0.00151
H8 -0.00063 0.00022 0.00121
H9 -0.00119 -0.00003 -0.00095
H10 0.00054 -0.00052 0.00077
H11 -0.00045 0.00084 -0.00092
H12 -0.00007 0.00054 0.00090
Li1 0.00001 0.00005 0.00060
Li2 0.00167 -0.00026 0.00002
Li3 0.05611 -0.00022 -0.00052
Li4 -0.00013 0.00008 -0.00014
Li5 0.00495 0.00064 0.00067
Li6 0.00442 -0.00039 -0.00106
Li7 0.00015 0.00014 -0.00005
Li8 0.00003 0.00012 0.00034
Li9 0.00135 0.00043 0.00033
Li10 -0.00155 0.00059 0.00044
Li11 -0.00024 -0.00014 0.00020
Li12 -0.00007 -0.00036 -0.00212
Li13 -0.00673 0.00168 -0.00068
Li14 -0.00010 -0.00001 -0.00035
Li15 -0.00181 -0.00046 0.00045
Li16 0.00411 0.00055 0.00097
Li17 -0.00028 -0.00024 -0.00011
Li18 -0.00015 0.00014 0.00025
Li19 0.00139 0.00058 -0.00010
Li20 -0.00139 0.00039 -0.00004
Li21 0.00022 0.00012 0.00075
Li22 -0.00742 0.00052 -0.00094
Li23 -0.00602 -0.00106 0.00076
Li24 0.00018 -0.00015 -0.00024
Li25 -0.00098 -0.00095 -0.00068
Li26 -0.09548 0.01001 0.00923
Li27 0.00002 0.00006 0.00026
Li28 0.00031 -0.00016 0.00021
Li29 -0.00749 -0.00066 0.00111
Li30 0.00448 -0.00114 -0.00022
N1 -0.00019 -0.00018 -0.00046
N2 0.00043 -0.00129 0.00068
N3 0.00096 0.00067 -0.00050
N4 -0.00192 0.00042 0.00051
N5 -0.00127 -0.00068 0.00008
N6 0.00122 0.00025 0.00104
O1 0.00680 -0.00347 -0.00323
O2 -0.00010 -0.00161 -0.00031
O3 0.00019 0.00001 -0.00011
O4 0.01375 -0.00264 0.00222
O5 -0.00011 0.00045 0.00032
O6 0.00025 0.00097 -0.00026
O7 -0.00013 0.00011 -0.00012
O8 0.00012 -0.00039 0.00033
O9 0.01282 0.00191 -0.00208
O10 -0.00004 0.00083 0.00010
O11 -0.00006 -0.00033 -0.00019
O12 0.01700 -0.00581 -0.00682

Li26 moved by -0.01500 0.00000 0.00000
H1 0.00034 -0.00062 -0.00185
H2 0.00051 0.00013 0.00123
H3 0.00037 -0.00036 -0.00143
H4 -0.00063 -0.00017 0.00155
H5 -0.00150 -0.00022 -0.00129
H6 0.00064 0.00024 0.00126
H7 0.00195 0.00089 -0.00129
H8 -0.00060 0.00020 0.00118
H9 -0.00067 0.00034 -0.00150
H10 0.00052 -0.00053 0.00079
H11 -0.00027 0.00088 -0.00132
H12 -0.00007 0.00051 0.00092
Li1 0.00002 0.00002 0.00056
Li2 -0.00106 0.00102 -0.00063
Li3 -0.05604 0.00027 -0.00011
Li4 0.00009 -0.00011 -0.00059
Li5 -0.00490 -0.00133 0.00027
Li6 -0.00430 0.00045 0.00114
Li7 -0.00006 -0.00008 0.00034
Li8 0.00002 0.00009 0.00031
Li9 -0.00129 -0.00070 -0.00021
Li10 0.00143 -0.00067 -0.00018
Li11 -0.00022 -0.00017 0.00017
Li12 0.00003 -0.00023 -0.00183
Li13 0.00652 -0.00091 0.00074
Li14 0.00010 -0.00021 0.00004
Li15 0.00092 0.00086 -0.00009
Li16 -0.00379 -0.00046 -0.00110
Li17 0.00011 0.00015 -0.00015
Li18 -0.00012 0.00019 0.00021
Li19 -0.00138 -0.00069 0.00054
Li20 0.00137 -0.00068 0.00038
Li21 0.00019 0.00017 0.00071
Li22 0.00744 -0.00086 -0.00036
Li23 0.00632 0.00037 -0.00076
Li24 -0.00017 0.00020 -0.00027
Li25 0.00132 0.00043 0.00027
Li26 0.09563 -0.01020 -0.00920
Li27 -0.00019 -0.00013 -0.00018
Li28 0.00029 -0.00018 0.00018
Li29 0.00754 0.00080 -0.00044
Li30 -0.00453 0.00128 0.00028
N1 -0.00018 -0.00015 -0.00043
N2 0.00005 0.00027 0.00066
N3 0.00096 0.00071 -0.00045
N4 -0.00202 -0.00196 0.00119
N5 -0.00127 -0.00073 0.00010
N6 0.00063 0.00130 0.00146
O1 -0.00737 0.00250 0.00269
O2 -0.00005 0.00226 -0.00018
O3 0.00019 0.00001 -0.00005
O4 -0.01211 0.00130 -0.00201
O5 0.00001 -0.00017 0.00005
O6 0.00013 -0.00097 0.00001
O7 -0.00013 0.00011 -0.00025
O8 -0.00047 0.00046 0.00010
O9 -0.01241 -0.00124 0.00171
O10 -0.00009 -0.00106 -0.00007
O11 -0.00006 -0.00034 0.00007
O12 -0.01774 0.00772 0.00706

Li26 moved by 0.00466 0.01426 0.00000
H1 0.00035 -0.00060 -0.00181
H2 0.00055 0.00012 0.00129
H3 0.00048 -0.00049 -0.00105
H4 -0.00057 -0.00024 0.00154
H5 -0.00148 -0.00017 -0.00132
H6 0.00062 0.00026 0.00122
H7 0.00195 0.00097 -0.00134
H8 -0.00059 0.00025 0.00119
H9 -0.00077 0.00035 -0.00106
H10 0.00055 -0.00049 0.00075
H11 -0.00035 0.00068 -0.00169
H12 -0.00011 0.00045 0.00090
Li1 0.00000 0.00006 0.00060
Li2 0.00013 0.00204 -0.00145
Li3 0.01740 -0.01471 -0.00027
Li4 -0.00002 0.00032 0.00003
Li5 0.00054 -0.00395 0.00094
Li6 0.00100 0.00494 -0.00037
Li7 0.00005 0.00042 -0.00030
Li8 0.00003 0.00016 0.00025
Li9 0.00091 0.00193 0.00147
Li10 -0.00101 0.00299 0.00291
Li11 -0.00023 -0.00009 0.00011
Li12 -0.00005 -0.00011 -0.00183
Li13 -0.00101 0.02780 0.00008
Li14 0.00001 0.00027 -0.00059
Li15 -0.00022 0.00273 -0.00200
Li16 0.00196 0.00545 0.00089
Li17 -0.00007 -0.00076 -0.00017
Li18 -0.00015 0.00010 0.00022
Li19 0.00104 0.00237 -0.00129
Li20 -0.00104 0.00309 -0.00259
Li21 0.00023 0.00008 0.00072
Li22 -0.00158 -0.00834 -0.00080
Li23 -0.00274 0.02637 0.00037
Li24 -0.00003 -0.00066 -0.00029
Li25 0.00023 0.00240 0.00222
Li26 -0.02016 -0.08771 0.00329
Li27 -0.00008 0.00031 0.00043
Li28 0.00031 -0.00016 0.00022
Li29 -0.00296 -0.00880 0.00041
Li30 0.00248 -0.00442 -0.00006
N1 -0.00021 -0.00013 -0.00037
N2 0.00013 0.00028 0.00135
N3 0.00094 0.00061 -0.00042
N4 -0.00199 -0.00189 0.00111
N5 -0.00126 -0.00065 0.00003
N6 0.00085 0.00158 0.00051
O1 -0.00116 0.00998 -0.00578
O2 -0.00010 -0.00267 -0.00027
O3 0.00019 -0.00028 -0.00003
O4 0.00310 0.01558 0.00031
O5 0.00116 -0.00816 0.00002
O6 0.00023 0.00145 0.00169
O7 -0.00013 0.00025 0.00013
O8 -0.00152 -0.00884 0.00034
O9 0.00507 0.01694 -0.00044
O10 -0.00006 0.00146 -0.00162
O11 -0.00006 -0.00017 -0.00028
O12 -0.00078 0.01942 0.00189

Li26 moved by -0.00466 -0.01426 0.00000
H1 0.00026 -0.00054 -0.00124
H2 0.00047 0.00011 0.00117
H3 0.00074 0.00008 -0.00159
H4 -0.00067 -0.00008 0.00158
H5 -0.00120 -0.00056 -0.00169
H6 0.00064 0.00020 0.00130
H7 0.00205 0.00062 -0.00146
H8 -0.00064 0.00018 0.00121
H9 -0.00109 -0.00003 -0.00139
H10 0.00050 -0.00056 0.00082
H11 -0.00037 0.00104 -0.00056
H12 -0.00003 0.00060 0.00092
Li1 0.00003 0.00002 0.00056
Li2 0.00046 -0.00125 0.00085
Li3 -0.01728 0.01474 -0.00036
Li4 -0.00002 -0.00035 -0.00076
Li5 -0.00049 0.00325 -0.00012
Li6 -0.00092 -0.00480 0.00043
Li7 0.00004 -0.00037 0.00059
Li8 0.00002 0.00005 0.00041
Li9 -0.00085 -0.00218 -0.00135
Li10 0.00089 -0.00308 -0.00270
Li11 -0.00023 -0.00022 0.00027
Li12 0.00002 -0.00048 -0.00213
Li13 0.00085 -0.02796 -0.00006
Li14 0.00000 -0.00049 0.00028
Li15 -0.00065 -0.00234 0.00241
Li16 -0.00158 -0.00542 -0.00102
Li17 -0.00010 0.00067 -0.00009
Li18 -0.00011 0.00024 0.00025
Li19 -0.00102 -0.00250 0.00172
Li20 0.00102 -0.00337 0.00287
Li21 0.00018 0.00020 0.00074
Li22 0.00160 0.00800 -0.00051
Li23 0.00288 -0.02620 -0.00040
Li24 0.00004 0.00071 -0.00021
Li25 0.00009 -0.00291 -0.00258
Li26 0.02001 0.08776 -0.00157
Li27 -0.00008 -0.00037 -0.00035
Li28 0.00028 -0.00018 0.00017
Li29 0.00300 0.00894 0.00028
Li30 -0.00252 0.00457 0.00024
N1 -0.00016 -0.00020 -0.00052
N2 0.00036 -0.00132 -0.00001
N3 0.00098 0.00077 -0.00054
N4 -0.00196 0.00035 0.00058
N5 -0.00128 -0.00075 0.00014
N6 0.00101 -0.00002 0.00199
O1 0.00058 -0.01141 0.00498
O2 -0.00005 0.00332 -0.00022
O3 0.00019 0.00030 -0.00013
O4 -0.00190 -0.01667 -0.00043
O5 -0.00128 0.00844 0.00039
O6 0.00015 -0.00144 -0.00195
O7 -0.00013 -0.00002 -0.00051
O8 0.00119 0.00891 0.00003
O9 -0.00439 -0.01573 -0.00037
O10 -0.00007 -0.00170 0.00164
O11 -0.00006 -0.00050 0.00016
O12 0.00057 -0.01803 -0.00220

Li26 moved by 0.00233 0.00235 0.01463
H1 0.00036 -0.00100 -0.00114
H2 0.00050 0.00009 0.00168
H3 0.00095 -0.00018 -0.00144
H4 -0.00041 -0.00004 0.00177
H5 -0.00165 -0.00017 -0.00137
H6 0.00048 0.00003 0.00146
H7 0.00214 0.00093 -0.00113
H8 -0.00048 0.00031 0.00154
H9 -0.00122 0.00016 -0.00134
H10 0.00050 -0.00041 0.00112
H11 -0.00042 0.00114 -0.00091
H12 -0.00008 0.00034 0.00128
Li1 0.00012 0.00021 0.00227
Li2 0.00084 -0.00082 0.00027
Li3 0.00882 -0.00236 -0.01732
Li4 0.00011 0.00039 0.00121
Li5 0.00095 -0.00048 0.00400
Li6 0.00175 0.00089 -0.00675
Li7 0.00017 -0.00022 0.00149
Li8 -0.00003 0.00011 0.00196
Li9 0.00066 0.00168 0.00085
Li10 -0.00078 0.00332 0.00210
Li11 -0.00035 -0.00033 0.00184
Li12 -0.00012 -0.00006 -0.00045
Li13 -0.00161 0.00522 -0.01048
Li14 -0.00014 -0.00036 0.00122
Li15 -0.00112 -0.00187 0.00106
Li16 -0.00002 0.00158 -0.00579
Li17 -0.00009 -0.00020 0.00182
Li18 -0.00014 0.00017 0.00203
Li19 -0.00008 -0.00098 0.00033
Li20 0.00010 -0.00224 0.00106
Li21 0.00022 0.00015 0.00240
Li22 -0.00153 -0.00144 0.02925
Li23 -0.00027 0.00384 -0.00982
Li24 0.00001 -0.00013 0.00153
Li25 0.00030 0.00271 0.00172
Li26 -0.00385 -0.01362 -0.10317
Li27 -0.00020 0.00037 0.00159
Li28 0.00036 -0.00018 0.00187
Li29 -0.00056 -0.00178 0.02930
Li30 0.00061 -0.00097 0.00334
N1 -0.00022 -0.00007 -0.00266
N2 0.00080 0.00064 -0.00161
N3 0.00084 0.00043 -0.00276
N4 -0.00216 -0.00039 -0.00082
N5 -0.00117 -0.00052 -0.00229
N6 0.00066 -0.00065 -0.00196
O1 -0.00305 -0.00400 0.01339
O2 -0.00008 -0.00044 -0.00243
O3 0.00019 -0.00005 -0.00330
O4 0.00366 0.00239 0.02063
O5 0.00017 -0.00145 0.00599
O6 -0.00043 0.00197 -0.00411
O7 -0.00015 0.00033 -0.00350
O8 -0.00080 -0.00097 0.00626
O9 0.00091 0.00342 0.02025
O10 0.00054 -0.00135 -0.00467
O11 -0.00003 -0.00050 -0.00351
O12 -0.00446 0.00738 0.02483

Li26 moved by -0.00233 -0.00235 -0.01463
H1 0.00025 -0.00014 -0.00191
H2 0.00053 0.00013 0.00078
H3 0.00026 -0.00022 -0.00120
H4 -0.00084 -0.00028 0.00134
H5 -0.00103 -0.00057 -0.00165
H6 0.00078 0.00043 0.00107
H7 0.00185 0.00066 -0.00168
H8 -0.00075 0.00012 0.00085
H9 -0.00064 0.00015 -0.00111
H10 0.00056 -0.00064 0.00044
H11 -0.00030 0.00058 -0.00133
H12 -0.00007 0.00071 0.00054
Li1 -0.00010 -0.00013 -0.00110
Li2 -0.00023 0.00158 -0.00091
Li3 -0.00871 0.00237 0.01674
Li4 -0.00015 -0.00042 -0.00194
Li5 -0.00087 -0.00022 -0.00316
Li6 -0.00163 -0.00072 0.00683
Li7 -0.00009 0.00028 -0.00118
Li8 0.00008 0.00010 -0.00130
Li9 -0.00060 -0.00195 -0.00070
Li10 0.00066 -0.00346 -0.00186
Li11 -0.00011 0.00002 -0.00146
Li12 0.00008 -0.00053 -0.00351
Li13 0.00138 -0.00446 0.01060
Li14 0.00015 0.00014 -0.00153
Li15 0.00023 0.00224 -0.00072
Li16 0.00035 -0.00158 0.00564
Li17 -0.00008 0.00011 -0.00209
Li18 -0.00012 0.00016 -0.00156
Li19 0.00009 0.00085 0.00014
Li20 -0.00012 0.00199 -0.00072
Li21 0.00020 0.00014 -0.00093
Li22 0.00145 0.00101 -0.02947
Li23 0.00054 -0.00452 0.00976
Li24 0.00000 0.00018 -0.00203
Li25 0.00002 -0.00316 -0.00211
Li26 0.00466 0.01418 0.10346
Li27 0.00004 -0.00044 -0.00150
Li28 0.00024 -0.00016 -0.00148
Li29 0.00063 0.00199 -0.02969
Li30 -0.00067 0.00112 -0.00319
N1 -0.00015 -0.00026 0.00177
N2 -0.00029 -0.00164 0.00294
N3 0.00108 0.00095 0.00180
N4 -0.00178 -0.00116 0.00254
N5 -0.00136 -0.00088 0.00246
N6 0.00118 0.00218 0.00443
O1 0.00244 0.00269 -0.01447
O2 -0.00007 0.00109 0.00191
O3 0.00019 0.00007 0.00313
O4 -0.00217 -0.00374 -0.02032
O5 -0.00029 0.00174 -0.00565
O6 0.00083 -0.00200 0.00387
O7 -0.00010 -0.00011 0.00312
O8 0.00045 0.00103 -0.00580
O9 -0.00093 -0.00305 -0.02040
O10 -0.00070 0.00114 0.00472
O11 -0.00009 -0.00017 0.00339
O12 0.00377 -0.00554 -0.02467

Li27 moved by 0.01500 0.00000 0.00000
H1 0.00031 -0.00057 -0.00153
H2 0.00074 0.00033 0.00093
H3 0.00061 -0.00021 -0.00131
H4 -0.00034 -0.00037 0.00159
H5 -0.00134 -0.00037 -0.00150
H6 0.00029 0.00046 0.00152
H7 0.00200 0.00079 -0.00139
H8 -0.00065 0.00016 0.00112
H9 -0.00093 0.00016 -0.00122
H10 0.00049 -0.00055 0.00112
H11 -0.00036 0.00083 -0.00113
H12 -0.00030 0.00038 0.00105
Li1 0.00488 -0.00109 0.00025
Li2 0.00029 0.00040 -0.00031
Li3 -0.00005 -0.00001 -0.00044
Li4 0.05639 -0.00022 -0.00034
Li5 0.00002 -0.00036 0.00041
Li6 -0.00014 0.00015 0.00002
Li7 0.00420 0.00014 -0.00091
Li8 0.00124 0.00080 0.00066
Li9 -0.00740 0.00057 -0.00003
Li10 0.00465 0.00109 0.00013
Li11 -0.00183 0.00023 0.00038
Li12 -0.00005 -0.00025 -0.00208
Li13 0.00008 0.00037 0.00005
Li14 -0.00647 -0.00007 -0.00086
Li15 -0.00043 0.00021 0.00018
Li16 0.00022 -0.00001 -0.00003
Li17 0.00413 0.00016 0.00093
Li18 0.00114 0.00075 -0.00011
Li19 0.00120 -0.00063 0.00068
Li20 -0.00141 -0.00074 0.00062
Li21 -0.00112 0.00073 0.00042
Li22 0.00001 -0.00018 -0.00054
Li23 0.00004 -0.00030 0.00015
Li24 -0.00653 -0.00009 0.00047
Li25 0.00017 -0.00026 -0.00021
Li26 0.00013 0.00008 0.00008
Li27 -0.08943 0.00819 -0.00101
Li28 -0.00698 -0.00092 0.00096
Li29 0.00132 -0.00048 -0.00017
Li30 -0.00149 -0.00051 -0.00038
N1 0.00007 0.00063 -0.00048
N2 0.00024 -0.00052 0.00066
N3 0.00128 -0.00072 -0.00065
N4 -0.00197 -0.00076 0.00084
N5 -0.00148 -0.00008 0.00006
N6 0.00092 0.00078 0.00128
O1 0.00007 -0.00130 -0.00048
O2 0.01242 -0.00185 0.00197
O3 0.00955 -0.00123 -0.00095
O4 0.00049 -0.00038 -0.00010
O5 0.00000 -0.00081 0.00055
O6 0.00036 -0.00041 -0.00007
O7 -0.00010 0.00037 -0.00031
O8 -0.00016 0.00006 0.00015
O9 -0.00019 0.00178 0.00013
O10 0.01249 -0.00252 -0.00232
O11 0.00868 -0.00235 0.00171
O12 0.00003 0.00052 -0.00025

Li27 moved by -0.01500 0.00000 0.00000
H1 0.00030 -0.00058 -0.00152
H2 0.00029 -0.00011 0.00152
H3 0.00061 -0.00020 -0.00133
H4 -0.00090 0.00005 0.00152
H5 -0.00134 -0.00037 -0.00150
H6 0.00097 0.00000 0.00100
H7 0.00199 0.00080 -0.00141
H8 -0.00058 0.00026 0.00128
H9 -0.00093 0.00015 -0.00124
H10 0.00057 -0.00050 0.00044
H11 -0.00036 0.00089 -0.00111
H12 0.00016 0.00068 0.00077
Li1 -0.00485 0.00117 0.00081
Li2 0.00032 0.00038 -0.00031
Li3 0.00016 0.00005 -0.00015
Li4 -0.05643 0.00019 -0.00038
Li5 0.00002 -0.00034 0.00042
Li6 0.00026 -0.00001 0.00005
Li7 -0.00411 -0.00017 0.00121
Li8 -0.00120 -0.00060 -0.00002
Li9 0.00746 -0.00082 -0.00005
Li10 -0.00476 -0.00117 0.00021
Li11 0.00136 -0.00053 0.00001
Li12 0.00002 -0.00034 -0.00188
Li13 -0.00032 0.00020 0.00001
Li14 0.00648 0.00005 0.00055
Li15 -0.00046 0.00018 0.00018
Li16 0.00010 0.00002 -0.00011
Li17 -0.00430 -0.00016 -0.00119
Li18 -0.00140 -0.00041 0.00056
Li19 -0.00119 0.00050 -0.00021
Li20 0.00139 0.00047 -0.00031
Li21 0.00155 -0.00046 0.00105
Li22 0.00000 -0.00016 -0.00054
Li23 0.00024 -0.00020 -0.00015
Li24 0.00654 -0.00006 -0.00096
Li25 0.00018 -0.00025 -0.00020
Li26 -0.00008 0.00015 0.00035
Li27 0.08936 -0.00824 0.00078
Li28 0.00759 0.00058 -0.00035
Li29 -0.00128 0.00063 0.00063
Li30 0.00144 0.00065 0.00052
N1 -0.00044 -0.00097 -0.00041
N2 0.00025 -0.00050 0.00068
N3 0.00064 0.00210 -0.00031
N4 -0.00198 -0.00077 0.00085
N5 -0.00106 -0.00132 0.00011
N6 0.00093 0.00076 0.00122
O1 0.00000 0.00067 0.00029
O2 -0.01183 0.00191 -0.00191
O3 -0.00980 0.00083 0.00036
O4 0.00048 -0.00042 -0.00023
O5 -0.00011 0.00110 -0.00019
O6 0.00001 0.00042 -0.00019
O7 -0.00015 -0.00014 -0.00007
O8 -0.00018 0.00001 0.00029
O9 -0.00005 -0.00163 0.00004
O10 -0.01340 0.00292 0.00291
O11 -0.00821 0.00203 -0.00221
O12 0.00003 0.00063 -0.00026

Li27 moved by 0.00466 0.01426 0.00000
H1 0.00029 -0.00055 -0.00149
H2 0.00067 0.00049 0.00107
H3 0.00059 -0.00027 -0.00128
H4 -0.00030 -0.00075 0.00120
H5 -0.00133 -0.00034 -0.00154
H6 0.00026 0.00072 0.00122
H7 0.00198 0.00082 -0.00141
H8 -0.00065 0.00024 0.00110
H9 -0.00094 0.00016 -0.00119
H10 0.00046 -0.00050 0.00129
H11 -0.00033 0.00075 -0.00113
H12 -0.00034 0.00007 0.00144
Li1 0.00259 -0.00463 0.00066
Li2 0.00032 0.00032 -0.00030
Li3 -0.00007 0.00032 -0.00001
Li4 0.01779 -0.01499 -0.00040
Li5 0.00004 -0.00035 0.00046
Li6 -0.00018 -0.00056 0.00006
Li7 0.00147 0.00537 -0.00029
Li8 0.00093 0.00248 0.00175
Li9 -0.00158 -0.00851 -0.00003
Li10 0.00028 -0.00395 0.00011
Li11 -0.00141 0.00293 0.00312
Li12 0.00002 -0.00008 -0.00222
Li13 0.00012 -0.00036 0.00003
Li14 -0.00216 0.02682 -0.00061
Li15 -0.00046 0.00013 0.00019
Li16 0.00028 0.00029 -0.00029
Li17 0.00141 0.00523 0.00023
Li18 0.00079 0.00230 -0.00134
Li19 -0.00020 0.00167 -0.00089
Li20 0.00013 0.00259 -0.00230
Li21 -0.00084 0.00286 -0.00176
Li22 -0.00001 -0.00017 -0.00050
Li23 0.00002 0.00008 -0.00027
Li24 -0.00233 0.02773 -0.00073
Li25 0.00017 -0.00019 -0.00025
Li26 0.00015 0.00041 0.00050
Li27 -0.01998 -0.08271 -0.00127
Li28 -0.00268 -0.00880 0.00032
Li29 -0.00010 0.00187 0.00143
Li30 0.00003 0.00293 0.00273
N1 0.00005 0.00110 -0.00146
N2 0.00026 -0.00042 0.00061
N3 0.00131 -0.00153 -0.00069
N4 -0.00196 -0.00084 0.00088
N5 -0.00142 0.00046 0.00091
N6 0.00089 0.00079 0.00138
O1 -0.00008 0.00064 -0.00228
O2 0.00257 0.01552 0.00094
O3 0.00150 0.01255 -0.00351
O4 0.00049 -0.00021 -0.00039
O5 -0.00016 0.00108 0.00227
O6 -0.00111 -0.00901 -0.00021
O7 0.00100 -0.00811 -0.00021
O8 -0.00016 0.00021 0.00042
O9 -0.00007 -0.00177 0.00003
O10 0.00153 0.01617 -0.00023
O11 0.00038 0.01124 0.00436
O12 0.00003 0.00023 -0.00029

Li27 moved by -0.00466 -0.01426 0.00000
H1 0.00032 -0.00059 -0.00156
H2 0.00035 -0.00027 0.00139
H3 0.00062 -0.00014 -0.00135
H4 -0.00094 0.00043 0.00191
H5 -0.00135 -0.00039 -0.00147
H6 0.00100 -0.00026 0.00130
H7 0.00201 0.00076 -0.00139
H8 -0.00058 0.00019 0.00130
H9 -0.00092 0.00015 -0.00126
H10 0.00059 -0.00054 0.00028
H11 -0.00039 0.00097 -0.00111
H12 0.00020 0.00098 0.00038
Li1 -0.00257 0.00471 0.00053
Li2 0.00029 0.00045 -0.00033
Li3 0.00018 -0.00029 -0.00059
Li4 -0.01783 0.01497 -0.00036
Li5 0.00000 -0.00035 0.00037
Li6 0.00031 0.00070 0.00001
Li7 -0.00143 -0.00532 0.00057
Li8 -0.00088 -0.00226 -0.00112
Li9 0.00164 0.00826 -0.00007
Li10 -0.00040 0.00387 0.00013
Li11 0.00094 -0.00324 -0.00278
Li12 -0.00006 -0.00052 -0.00174
Li13 -0.00035 0.00093 0.00002
Li14 0.00229 -0.02773 0.00029
Li15 -0.00044 0.00026 0.00017
Li16 0.00003 -0.00027 0.00015
Li17 -0.00153 -0.00531 -0.00050
Li18 -0.00106 -0.00197 0.00179
Li19 0.00019 -0.00179 0.00136
Li20 -0.00013 -0.00287 0.00267
Li21 0.00127 -0.00257 0.00319
Li22 0.00003 -0.00017 -0.00058
Li23 0.00026 -0.00058 0.00027
Li24 0.00221 -0.02699 0.00018
Li25 0.00018 -0.00032 -0.00015
Li26 -0.00010 -0.00018 -0.00007
Li27 0.01995 0.08274 0.00257
Li28 0.00328 0.00846 0.00031
Li29 0.00016 -0.00174 -0.00097
Li30 -0.00011 -0.00278 -0.00252
N1 -0.00043 -0.00144 0.00056
N2 0.00023 -0.00061 0.00073
N3 0.00061 0.00291 -0.00028
N4 -0.00199 -0.00070 0.00082
N5 -0.00112 -0.00186 -0.00074
N6 0.00097 0.00075 0.00112
O1 0.00015 -0.00124 0.00209
O2 -0.00249 -0.01517 -0.00126
O3 -0.00189 -0.01346 0.00257
O4 0.00048 -0.00059 0.00006
O5 0.00006 -0.00081 -0.00192
O6 0.00148 0.00901 -0.00011
O7 -0.00125 0.00833 -0.00012
O8 -0.00019 -0.00014 0.00002
O9 -0.00017 0.00192 0.00012
O10 -0.00191 -0.01611 0.00043
O11 0.00017 -0.01107 -0.00516
O12 0.00003 0.00091 -0.00023

Li27 moved by 0.00233 0.00235 0.01463
H1 0.00033 -0.00091 -0.00130
H2 0.00060 0.00010 0.00128
H3 0.00093 -0.00033 -0.00125
H4 -0.00029 -0.00032 0.00158
H5 -0.00158 -0.00034 -0.00104
H6 0.00042 0.00033 0.00115
H7 0.00224 0.00071 -0.00096
H8 -0.00058 0.00011 0.00153
H9 -0.00123 0.00033 -0.00117
H10 0.00056 -0.00019 0.00134
H11 -0.00041 0.00127 -0.00088
H12 -0.00008 0.00034 0.00157
Li1 0.00082 -0.00061 0.00386
Li2 0.00028 0.00039 0.00143
Li3 -0.00019 0.00040 0.00121
Li4 0.00876 -0.00252 -0.01737
Li5 0.00007 -0.00040 0.00218
Li6 -0.00002 0.00002 0.00200
Li7 0.00174 0.00086 -0.00632
Li8 0.00071 0.00185 0.00111
Li9 -0.00104 -0.00150 0.02943
Li10 0.00049 -0.00058 0.00343
Li11 -0.00113 0.00316 0.00215
Li12 -0.00012 -0.00046 -0.00045
Li13 -0.00005 0.00022 0.00184
Li14 -0.00170 0.00418 -0.01045
Li15 -0.00051 0.00030 0.00198
Li16 -0.00001 -0.00027 0.00149
Li17 -0.00043 0.00083 -0.00632
Li18 -0.00026 -0.00077 0.00048
Li19 0.00036 -0.00113 0.00062
Li20 -0.00040 -0.00248 0.00123
Li21 0.00042 -0.00174 0.00178
Li22 0.00003 -0.00011 0.00117
Li23 0.00032 -0.00057 0.00140
Li24 -0.00036 0.00389 -0.01054
Li25 0.00018 -0.00031 0.00161
Li26 0.00028 0.00050 0.00170
Li27 -0.01316 -0.01418 -0.09568
Li28 -0.00029 -0.00182 0.02819
Li29 -0.00012 0.00169 0.00087
Li30 0.00006 0.00336 0.00192
N1 0.00027 -0.00112 -0.00343
N2 0.00023 -0.00059 -0.00132
N3 0.00097 -0.00004 -0.00223
N4 -0.00209 -0.00026 -0.00151
N5 -0.00201 0.00094 -0.00263
N6 0.00106 0.00032 -0.00116
O1 -0.00090 -0.00217 -0.00516
O2 0.00310 0.00278 0.02079
O3 -0.00020 -0.00121 0.01625
O4 0.00046 -0.00059 -0.00372
O5 0.00080 0.00201 -0.00407
O6 0.00000 -0.00160 0.00586
O7 -0.00003 -0.00108 0.00545
O8 -0.00008 0.00015 -0.00320
O9 -0.00010 -0.00005 -0.00184
O10 -0.00086 0.00304 0.02114
O11 0.00375 0.00555 0.01638
O12 -0.00007 0.00061 -0.00349

Li27 moved by -0.00233 -0.00235 -0.01463
H1 0.00028 -0.00023 -0.00175
H2 0.00041 0.00012 0.00118
H3 0.00029 -0.00007 -0.00139
H4 -0.00095 0.00000 0.00154
H5 -0.00110 -0.00039 -0.00197
H6 0.00084 0.00013 0.00138
H7 0.00175 0.00087 -0.00184
H8 -0.00065 0.00031 0.00086
H9 -0.00064 -0.00002 -0.00129
H10 0.00049 -0.00086 0.00022
H11 -0.00032 0.00045 -0.00136
H12 -0.00006 0.00071 0.00024
Li1 -0.00082 0.00069 -0.00271
Li2 0.00033 0.00039 -0.00205
Li3 0.00029 -0.00036 -0.00181
Li4 -0.00879 0.00248 0.01663
Li5 -0.00003 -0.00030 -0.00134
Li6 0.00014 0.00012 -0.00192
Li7 -0.00166 -0.00078 0.00662
Li8 -0.00066 -0.00165 -0.00045
Li9 0.00102 0.00116 -0.02848
Li10 -0.00057 0.00048 -0.00318
Li11 0.00066 -0.00353 -0.00178
Li12 0.00008 -0.00013 -0.00350
Li13 -0.00018 0.00035 -0.00178
Li14 0.00170 -0.00421 0.01019
Li15 -0.00039 0.00009 -0.00162
Li16 0.00032 0.00028 -0.00163
Li17 0.00027 -0.00094 0.00605
Li18 -0.00001 0.00112 0.00000
Li19 -0.00035 0.00099 -0.00019
Li20 0.00038 0.00217 -0.00093
Li21 0.00001 0.00204 -0.00031
Li22 -0.00002 -0.00023 -0.00225
Li23 -0.00003 0.00006 -0.00141
Li24 0.00036 -0.00404 0.00999
Li25 0.00017 -0.00020 -0.00201
Li26 -0.00022 -0.00025 -0.00128
Li27 0.01376 0.01482 0.09600
Li28 0.00092 0.00155 -0.02860
Li29 0.00017 -0.00153 -0.00044
Li30 -0.00013 -0.00315 -0.00176
N1 -0.00067 0.00081 0.00255
N2 0.00026 -0.00043 0.00265
N3 0.00095 0.00143 0.00126
N4 -0.00186 -0.00128 0.00320
N5 -0.00050 -0.00237 0.00282
N6 0.00079 0.00122 0.00365
O1 0.00093 0.00151 0.00493
O2 -0.00273 -0.00266 -0.02072
O3 -0.00023 0.00039 -0.01740
O4 0.00050 -0.00021 0.00339
O5 -0.00088 -0.00169 0.00442
O6 0.00037 0.00158 -0.00609
O7 -0.00023 0.00132 -0.00585
O8 -0.00027 -0.00008 0.00364
O9 -0.00014 0.00019 0.00203
O10 0.00017 -0.00273 -0.02056
O11 -0.00369 -0.00606 -0.01684
O12 0.00013 0.00053 0.00297

Li28 moved by 0.01500 0.00000 0.00000
H1 0.00046 -0.00072 -0.00182
H2 0.00109 0.00134 -0.00191
H3 0.00098 0.00016 -0.00138
H4 0.00358 -0.00324 0.00158
H5 -0.00133 -0.00049 -0.00121
H6 -0.00128 0.00187 0.00414
H7 0.00215 0.00059 -0.00124
H8 -0.00058 -0.00047 0.00118
H9 -0.00109 0.00025 -0.00135
H10 0.00072 -0.00074 0.00105
H11 -0.00052 0.00114 -0.00137
H12 -0.00349 -0.00156 0.00554
Li1 0.05604 -0.00013 -0.00019
Li2 0.00031 0.00036 -0.00029
Li3 0.00005 0.00003 -0.00023
Li4 0.00456 -0.00118 -0.00044
Li5 0.00003 -0.00028 0.00052
Li6 0.00004 0.00006 0.00010
Li7 0.00121 0.00057 -0.00028
Li8 0.00367 0.00079 0.00089
Li9 -0.00016 -0.00021 0.00013
Li10 0.00014 -0.00013 0.00019
Li11 -0.00650 -0.00173 0.00059
Li12 -0.00118 -0.00091 -0.00155
Li13 -0.00010 0.00027 0.00009
Li14 -0.00131 0.00042 -0.00058
Li15 -0.00047 0.00019 0.00020
Li16 0.00016 0.00000 -0.00001
Li17 0.00131 0.00057 0.00030
Li18 0.00428 -0.00011 -0.00122
Li19 0.00008 -0.00004 0.00020
Li20 -0.00011 -0.00010 0.00009
Li21 -0.00664 0.00091 0.00020
Li22 0.00000 -0.00009 -0.00043
Li23 0.00013 -0.00025 0.00006
Li24 -0.00159 0.00068 0.00025
Li25 0.00018 -0.00032 -0.00006
Li26 0.00004 0.00013 0.00028
Li27 -0.00737 -0.00079 0.00060
Li28 -0.09730 0.00377 0.00341
Li29 0.00012 0.00011 0.00041
Li30 -0.00013 0.00012 0.00028
N1 0.01514 -0.00439 -0.01054
N2 0.00010 -0.00105 0.00054
N3 0.00166 0.00044 -0.00038
N4 -0.00209 0.00007 0.00053
N5 0.00791 -0.00118 0.00497
N6 0.00112 0.00062 0.00080
O1 0.00004 -0.00034 -0.00029
O2 -0.00001 0.00132 -0.00070
O3 0.01346 0.00249 -0.00264
O4 0.00049 -0.00041 -0.00029
O5 -0.00005 0.00012 0.00013
O6 0.00015 -0.00175 -0.00028
O7 0.00002 0.00034 0.00002
O8 -0.00017 0.00004 0.00010
O9 -0.00012 0.00012 -0.00005
O10 -0.00004 0.00082 0.00026
O11 0.01222 0.00132 0.00147
O12 0.00002 0.00056 -0.00042

Li28 moved by -0.01500 0.00000 0.00000
H1 0.00015 -0.00042 -0.00123
H2 -0.00005 -0.00101 0.00425
H3 0.00024 -0.00056 -0.00126
H4 -0.00478 0.00286 0.00143
H5 -0.00135 -0.00024 -0.00180
H6 0.00255 -0.00138 -0.00155
H7 0.00184 0.00100 -0.00156
H8 -0.00064 0.00089 0.00122
H9 -0.00077 0.00007 -0.00110
H10 0.00033 -0.00031 0.00051
H11 -0.00020 0.00058 -0.00087
H12 0.00344 0.00260 -0.00361
Li1 -0.05602 0.00016 0.00135
Li2 0.00030 0.00042 -0.00033
Li3 0.00006 0.00000 -0.00036
Li4 -0.00459 0.00115 -0.00020
Li5 0.00002 -0.00042 0.00031
Li6 0.00008 0.00008 -0.00002
Li7 -0.00112 -0.00053 0.00059
Li8 -0.00362 -0.00065 -0.00023
Li9 0.00022 -0.00004 0.00001
Li10 -0.00025 0.00004 0.00007
Li11 0.00601 0.00161 -0.00022
Li12 0.00114 0.00032 -0.00241
Li13 -0.00014 0.00030 -0.00003
Li14 0.00130 -0.00063 0.00027
Li15 -0.00043 0.00020 0.00016
Li16 0.00015 0.00001 -0.00013
Li17 -0.00148 -0.00065 -0.00055
Li18 -0.00454 0.00052 0.00168
Li19 -0.00007 -0.00010 0.00026
Li20 0.00007 -0.00018 0.00024
Li21 0.00705 -0.00082 0.00127
Li22 0.00002 -0.00026 -0.00064
Li23 0.00015 -0.00025 -0.00006
Li24 0.00161 -0.00064 -0.00076
Li25 0.00017 -0.00019 -0.00034
Li26 0.00002 0.00010 0.00015
Li27 0.00720 0.00073 -0.00074
Li28 0.09767 -0.00394 -0.00291
Li29 -0.00008 0.00003 0.00003
Li30 0.00009 0.00003 -0.00013
N1 -0.01489 0.00352 0.00905
N2 0.00039 0.00003 0.00080
N3 0.00026 0.00093 -0.00057
N4 -0.00185 -0.00161 0.00116
N5 -0.01111 0.00010 -0.00520
N6 0.00074 0.00093 0.00169
O1 0.00004 -0.00029 0.00011
O2 -0.00013 -0.00067 0.00020
O3 -0.01374 -0.00301 0.00300
O4 0.00048 -0.00039 -0.00004
O5 -0.00006 0.00016 0.00023
O6 0.00023 0.00176 0.00003
O7 -0.00027 -0.00011 -0.00040
O8 -0.00018 0.00003 0.00033
O9 -0.00012 0.00002 0.00020
O10 -0.00009 -0.00106 -0.00024
O11 -0.01153 -0.00139 -0.00104
O12 0.00005 0.00058 -0.00010

Li28 moved by 0.00466 0.01426 0.00000
H1 0.00028 -0.00039 -0.00137
H2 0.00339 0.00342 0.00253
H3 0.00056 -0.00069 -0.00103
H4 0.00234 -0.00356 -0.00170
H5 -0.00118 -0.00024 -0.00183
H6 -0.00260 0.00466 0.00373
H7 0.00192 0.00098 -0.00151
H8 -0.00062 0.00069 0.00119
H9 -0.00106 0.00025 -0.00095
H10 0.00054 0.00004 0.00200
H11 -0.00022 0.00008 -0.00127
H12 -0.00306 -0.00448 0.00286
Li1 0.01742 -0.01419 0.00029
Li2 0.00036 0.00048 -0.00025
Li3 0.00004 0.00003 -0.00029
Li4 0.00257 -0.00455 -0.00046
Li5 0.00016 -0.00059 0.00036
Li6 0.00004 -0.00001 0.00002
Li7 0.00108 0.00227 -0.00120
Li8 0.00181 0.00552 0.00083
Li9 0.00015 -0.00080 0.00002
Li10 -0.00017 -0.00073 0.00007
Li11 -0.00407 0.02585 0.00026
Li12 0.00026 0.00127 -0.00358
Li13 -0.00010 0.00020 0.00001
Li14 -0.00113 0.00299 -0.00277
Li15 -0.00050 0.00029 0.00024
Li16 0.00017 0.00007 -0.00016
Li17 0.00076 0.00197 0.00133
Li18 0.00079 0.00516 -0.00014
Li19 -0.00007 0.00027 -0.00011
Li20 0.00004 0.00022 -0.00022
Li21 -0.00129 0.02834 -0.00067
Li22 -0.00013 -0.00042 -0.00061
Li23 0.00013 -0.00018 -0.00009
Li24 -0.00086 0.00317 0.00274
Li25 0.00011 -0.00008 -0.00035
Li26 0.00004 0.00013 0.00022
Li27 -0.00306 -0.00866 -0.00005
Li28 -0.02642 -0.09298 -0.00343
Li29 -0.00004 0.00039 0.00053
Li30 0.00004 0.00039 0.00041
N1 0.00005 0.01545 0.00406
N2 0.00039 0.00001 0.00025
N3 0.00050 -0.00596 -0.00098
N4 -0.00188 -0.00140 0.00108
N5 -0.00185 0.00727 -0.00355
N6 0.00077 0.00117 0.00243
O1 0.00004 -0.00014 -0.00030
O2 0.00001 0.00171 0.00170
O3 0.00497 0.01667 -0.00021
O4 0.00049 -0.00028 -0.00018
O5 -0.00006 0.00029 0.00051
O6 0.00014 -0.00291 -0.00014
O7 0.00132 -0.00852 -0.00077
O8 -0.00018 -0.00005 0.00029
O9 -0.00012 -0.00023 0.00014
O10 0.00008 0.00152 -0.00181
O11 0.00681 0.01820 0.00192
O12 0.00005 0.00059 -0.00012

Li28 moved by -0.00466 -0.01426 0.00000
H1 0.00033 -0.00075 -0.00168
H2 -0.00235 -0.00313 -0.00012
H3 0.00066 0.00029 -0.00161
H4 -0.00362 0.00324 0.00483
H5 -0.00150 -0.00050 -0.00118
H6 0.00387 -0.00420 -0.00128
H7 0.00207 0.00060 -0.00129
H8 -0.00060 -0.00028 0.00121
H9 -0.00080 0.00007 -0.00150
H10 0.00049 -0.00110 -0.00046
H11 -0.00051 0.00164 -0.00096
H12 0.00296 0.00549 -0.00087
Li1 -0.01741 0.01429 0.00092
Li2 0.00025 0.00030 -0.00038
Li3 0.00007 0.00000 -0.00031
Li4 -0.00260 0.00452 -0.00029
Li5 -0.00012 -0.00011 0.00047
Li6 0.00008 0.00015 0.00005
Li7 -0.00098 -0.00221 0.00152
Li8 -0.00181 -0.00532 -0.00015
Li9 -0.00009 0.00055 0.00012
Li10 0.00006 0.00064 0.00018
Li11 0.00378 -0.02683 0.00016
Li12 -0.00032 -0.00187 -0.00040
Li13 -0.00014 0.00037 0.00004
Li14 0.00112 -0.00321 0.00250
Li15 -0.00040 0.00010 0.00011
Li16 0.00014 -0.00006 0.00001
Li17 -0.00093 -0.00207 -0.00158
Li18 -0.00101 -0.00483 0.00063
Li19 0.00008 -0.00040 0.00057
Li20 -0.00007 -0.00049 0.00055
Li21 0.00161 -0.02734 0.00211
Li22 0.00014 0.00008 -0.00047
Li23 0.00015 -0.00032 0.00008
Li24 0.00088 -0.00312 -0.00320
Li25 0.00024 -0.00043 -0.00006
Li26 0.00001 0.00010 0.00021
Li27 0.00289 0.00860 -0.00010
Li28 0.02682 0.09271 0.00199
Li29 0.00008 -0.00025 -0.00009
Li30 -0.00008 -0.00025 -0.00026
N1 -0.00018 -0.01595 -0.00507
N2 0.00009 -0.00104 0.00109
N3 0.00144 0.00736 0.00007
N4 -0.00206 -0.00014 0.00062
N5 -0.00083 -0.00860 0.00363
N6 0.00109 0.00038 0.00006
O1 0.00003 -0.00049 0.00012
O2 -0.00017 -0.00107 -0.00219
O3 -0.00564 -0.01785 0.00109
O4 0.00048 -0.00051 -0.00015
O5 -0.00005 -0.00001 -0.00015
O6 0.00024 0.00291 -0.00012
O7 -0.00158 0.00874 0.00034
O8 -0.00017 0.00012 0.00015
O9 -0.00012 0.00038 0.00002
O10 -0.00021 -0.00174 0.00184
O11 -0.00583 -0.01773 -0.00104
O12 0.00001 0.00055 -0.00039

Li28 moved by 0.00233 0.00235 0.01463
H1 0.00037 -0.00062 -0.00139
H2 -0.00304 0.00138 0.00294
H3 0.00117 -0.00007 -0.00114
H4 -0.00135 0.00222 0.00403
H5 -0.00153 -0.00048 -0.00102
H6 -0.00284 0.00482 0.00541
H7 0.00222 0.00054 -0.00108
H8 -0.00033 -0.00048 0.00211
H9 -0.00127 0.00078 -0.00106
H10 0.00021 0.00024 0.00211
H11 -0.00063 0.00164 -0.00047
H12 0.00407 -0.00194 0.01708
Li1 0.00798 -0.00244 -0.01615
Li2 0.00036 0.00052 0.00129
Li3 0.00005 0.00004 0.00139
Li4 0.00060 -0.00089 0.00288
Li5 0.00004 -0.00039 0.00225
Li6 0.00004 0.00010 0.00173
Li7 0.00001 -0.00087 0.00042
Li8 0.00016 0.00066 -0.00556
Li9 0.00005 -0.00026 0.00203
Li10 -0.00007 -0.00017 0.00193
Li11 -0.00092 0.00386 -0.00994
Li12 -0.00071 -0.00209 -0.00028
Li13 -0.00011 0.00032 0.00173
Li14 0.00002 -0.00219 0.00076
Li15 -0.00058 0.00042 0.00185
Li16 0.00015 -0.00005 0.00164
Li17 0.00041 0.00169 0.00064
Li18 0.00169 0.00057 -0.00711
Li19 0.00019 -0.00034 0.00168
Li20 -0.00021 -0.00042 0.00159
Li21 -0.00137 0.00325 -0.01027
Li22 0.00006 -0.00011 0.00125
Li23 0.00014 -0.00031 0.00161
Li24 -0.00048 0.00353 0.00180
Li25 0.00028 -0.00046 0.00158
Li26 0.00005 0.00014 0.00189
Li27 -0.00072 -0.00176 0.02885
Li28 -0.01156 -0.01926 -0.08561
Li29 -0.00018 0.00049 0.00176
Li30 0.00019 0.00049 0.00163
N1 -0.00405 0.00540 0.01755
N2 0.00004 -0.00134 -0.00147
N3 0.00122 -0.00002 0.00261
N4 -0.00210 -0.00010 -0.00109
N5 0.00603 -0.00178 0.01032
N6 0.00118 0.00049 -0.00147
O1 0.00006 -0.00050 -0.00357
O2 -0.00089 0.00246 -0.00448
O3 0.00011 0.00261 0.02076
O4 0.00048 -0.00052 -0.00364
O5 -0.00007 0.00035 -0.00320
O6 0.00017 -0.00060 -0.00207
O7 0.00024 -0.00125 0.00570
O8 -0.00010 -0.00006 -0.00310
O9 -0.00012 0.00003 -0.00316
O10 0.00088 -0.00166 -0.00495
O11 0.00440 0.00364 0.02206
O12 -0.00006 0.00073 -0.00365

Li28 moved by -0.00233 -0.00235 -0.01463
H1 0.00024 -0.00052 -0.00165
H2 0.00411 -0.00111 -0.00059
H3 0.00004 -0.00034 -0.00150
H4 0.00015 -0.00258 -0.00096
H5 -0.00115 -0.00025 -0.00198
H6 0.00413 -0.00445 -0.00295
H7 0.00178 0.00105 -0.00172
H8 -0.00090 0.00090 0.00028
H9 -0.00059 -0.00048 -0.00140
H10 0.00083 -0.00129 -0.00055
H11 -0.00008 0.00007 -0.00178
H12 -0.00444 0.00316 -0.01567
Li1 -0.00793 0.00254 0.01730
Li2 0.00025 0.00026 -0.00191
Li3 0.00006 0.00000 -0.00198
Li4 -0.00062 0.00086 -0.00360
Li5 0.00001 -0.00030 -0.00142
Li6 0.00008 0.00004 -0.00165
Li7 0.00009 0.00092 -0.00015
Li8 -0.00011 -0.00042 0.00623
Li9 0.00001 0.00000 -0.00189
Li10 -0.00004 0.00008 -0.00167
Li11 0.00047 -0.00399 0.01038
Li12 0.00068 0.00151 -0.00369
Li13 -0.00013 0.00025 -0.00167
Li14 -0.00004 0.00194 -0.00108
Li15 -0.00031 -0.00003 -0.00149
Li16 0.00017 0.00007 -0.00178
Li17 -0.00059 -0.00177 -0.00092
Li18 -0.00196 -0.00026 0.00760
Li19 -0.00017 0.00021 -0.00122
Li20 0.00017 0.00014 -0.00127
Li21 0.00179 -0.00318 0.01170
Li22 -0.00005 -0.00024 -0.00232
Li23 0.00014 -0.00019 -0.00162
Li24 0.00050 -0.00342 -0.00230
Li25 0.00007 -0.00005 -0.00198
Li26 0.00001 0.00009 -0.00146
Li27 0.00052 0.00163 -0.02796
Li28 0.01135 0.01819 0.08541
Li29 0.00022 -0.00034 -0.00132
Li30 -0.00023 -0.00034 -0.00148
N1 0.00431 -0.00623 -0.01885
N2 0.00045 0.00033 0.00281
N3 0.00070 0.00141 -0.00358
N4 -0.00184 -0.00143 0.00277
N5 -0.00908 0.00077 -0.01054
N6 0.00067 0.00106 0.00396
O1 0.00002 -0.00013 0.00338
O2 0.00072 -0.00177 0.00396
O3 0.00004 -0.00282 -0.02064
O4 0.00049 -0.00028 0.00331
O5 -0.00004 -0.00007 0.00355
O6 0.00021 0.00060 0.00185
O7 -0.00048 0.00146 -0.00606
O8 -0.00025 0.00013 0.00353
O9 -0.00012 0.00011 0.00331
O10 -0.00097 0.00139 0.00493
O11 -0.00350 -0.00330 -0.02120
O12 0.00012 0.00041 0.00313

Li29 moved by 0.01500 0.00000 0.00000
H1 0.00031 -0.00057 -0.00151
H2 0.00051 0.00012 0.00125
H3 0.00061 -0.00021 -0.00130
H4 -0.00062 -0.00017 0.00156
H5 -0.00134 -0.00037 -0.00151
H6 0.00063 0.00023 0.00126
H7 0.00200 0.00080 -0.00141
H8 -0.00062 0.00022 0.00118
H9 -0.00094 0.00015 -0.00121
H10 0.00053 -0.00053 0.00076
H11 -0.00037 0.00085 -0.00113
H12 -0.00007 0.00051 0.00093
Li1 -0.00009 -0.00006 0.00037
Li2 0.00040 0.00042 -0.00044
Li3 0.00497 -0.00106 -0.00069
Li4 -0.00144 -0.00059 -0.00061
Li5 0.00024 -0.00046 0.00047
Li6 0.00138 0.00056 -0.00032
Li7 0.00138 -0.00052 0.00040
Li8 0.00013 0.00000 0.00054
Li9 0.00422 -0.00019 0.00113
Li10 -0.00651 -0.00028 0.00082
Li11 -0.00033 -0.00026 0.00041
Li12 -0.00001 -0.00028 -0.00198
Li13 -0.00154 0.00090 -0.00044
Li14 -0.00143 -0.00069 0.00012
Li15 -0.00054 0.00024 0.00004
Li16 0.00120 0.00061 0.00050
Li17 -0.00754 0.00067 -0.00007
Li18 -0.00033 0.00036 0.00023
Li19 0.00418 -0.00010 -0.00084
Li20 -0.00652 -0.00044 -0.00053
Li21 0.00036 0.00029 0.00073
Li22 -0.00019 -0.00025 -0.00052
Li23 -0.00130 0.00033 0.00040
Li24 0.00437 0.00126 -0.00028
Li25 0.00008 -0.00021 -0.00005
Li26 -0.00749 -0.00056 0.00080
Li27 0.00122 -0.00060 -0.00023
Li28 0.00040 -0.00027 -0.00001
Li29 -0.08905 -0.00917 -0.00053
Li30 0.05624 0.00028 0.00010
N1 -0.00020 -0.00017 -0.00044
N2 0.00025 -0.00052 0.00068
N3 0.00096 0.00069 -0.00052
N4 -0.00197 -0.00074 0.00084
N5 -0.00127 -0.00069 0.00013
N6 0.00094 0.00077 0.00122
O1 0.01339 0.00279 -0.00308
O2 0.00001 0.00000 -0.00030
O3 0.00013 0.00197 -0.00008
O4 0.00056 0.00054 -0.00046
O5 -0.00001 0.00055 0.00020
O6 0.00902 0.00157 -0.00147
O7 -0.00010 -0.00084 -0.00010
O8 -0.00021 -0.00172 0.00031
O9 0.01272 0.00262 0.00282
O10 0.00840 0.00191 0.00182
O11 -0.00005 -0.00127 -0.00015
O12 0.00029 0.00158 0.00015

Li29 moved by -0.01500 0.00000 0.00000
H1 0.00031 -0.00057 -0.00154
H2 0.00052 0.00010 0.00121
H3 0.00060 -0.00020 -0.00133
H4 -0.00063 -0.00015 0.00156
H5 -0.00134 -0.00037 -0.00150
H6 0.00063 0.00023 0.00127
H7 0.00200 0.00079 -0.00140
H8 -0.00061 0.00020 0.00122
H9 -0.00092 0.00016 -0.00124
H10 0.00052 -0.00052 0.00080
H11 -0.00036 0.00087 -0.00111
H12 -0.00007 0.00054 0.00089
Li1 0.00011 0.00014 0.00080
Li2 0.00021 0.00036 -0.00018
Li3 -0.00486 0.00110 0.00019
Li4 0.00142 0.00058 -0.00011
Li5 -0.00020 -0.00024 0.00036
Li6 -0.00126 -0.00044 0.00040
Li7 -0.00129 0.00059 -0.00012
Li8 -0.00008 0.00021 0.00012
Li9 -0.00416 -0.00014 -0.00099
Li10 0.00639 0.00039 -0.00057
Li11 -0.00013 -0.00005 -0.00003
Li12 -0.00002 -0.00031 -0.00197
Li13 0.00129 -0.00032 0.00048
Li14 0.00142 0.00046 -0.00041
Li15 -0.00036 0.00015 0.00032
Li16 -0.00089 -0.00059 -0.00064
Li17 0.00737 -0.00076 0.00004
Li18 0.00006 -0.00003 0.00023
Li19 -0.00417 0.00005 0.00131
Li20 0.00649 -0.00004 0.00086
Li21 0.00006 -0.00001 0.00073
Li22 0.00021 -0.00009 -0.00056
Li23 0.00159 -0.00084 -0.00041
Li24 -0.00436 -0.00121 -0.00031
Li25 0.00027 -0.00030 -0.00035
Li26 0.00754 0.00080 -0.00060
Li27 -0.00138 0.00052 0.00030
Li28 0.00019 -0.00007 0.00040
Li29 0.08916 0.00935 0.00062
Li30 -0.05628 -0.00013 0.00002
N1 -0.00017 -0.00017 -0.00045
N2 0.00024 -0.00050 0.00065
N3 0.00095 0.00069 -0.00044
N4 -0.00198 -0.00080 0.00086
N5 -0.00127 -0.00071 0.00005
N6 0.00091 0.00077 0.00128
O1 -0.01409 -0.00407 0.00349
O2 -0.00016 0.00065 -0.00019
O3 0.00026 -0.00195 -0.00009
O4 0.00041 -0.00133 0.00013
O5 -0.00010 -0.00026 0.00015
O6 -0.00927 -0.00117 0.00080
O7 -0.00016 0.00106 -0.00028
O8 -0.00014 0.00179 0.00014
O9 -0.01221 -0.00188 -0.00208
O10 -0.00791 -0.00251 -0.00218
O11 -0.00007 0.00060 0.00003
O12 -0.00022 -0.00044 -0.00067

Li29 moved by 0.00466 0.01426 0.00000
H1 0.00031 -0.00057 -0.00157
H2 0.00051 0.00007 0.00124
H3 0.00059 -0.00024 -0.00129
H4 -0.00061 -0.00016 0.00159
H5 -0.00137 -0.00034 -0.00146
H6 0.00063 0.00024 0.00123
H7 0.00199 0.00082 -0.00139
H8 -0.00062 0.00017 0.00120
H9 -0.00090 0.00020 -0.00122
H10 0.00056 -0.00047 0.00079
H11 -0.00036 0.00084 -0.00120
H12 -0.00004 0.00056 0.00090
Li1 -0.00004 0.00035 0.00086
Li2 0.00027 0.00068 -0.00065
Li3 0.00266 -0.00456 -0.00045
Li4 0.00009 0.00275 0.00223
Li5 -0.00005 -0.00101 0.00055
Li6 0.00102 0.00211 -0.00145
Li7 -0.00005 0.00190 -0.00115
Li8 0.00010 0.00039 0.00004
Li9 0.00128 0.00504 0.00040
Li10 -0.00204 0.02657 0.00049
Li11 -0.00028 0.00017 -0.00009
Li12 -0.00003 -0.00031 -0.00195
Li13 -0.00108 0.00342 -0.00287
Li14 0.00006 0.00272 -0.00281
Li15 -0.00041 0.00050 -0.00015
Li16 0.00103 0.00192 0.00125
Li17 -0.00175 -0.00843 -0.00004
Li18 -0.00026 -0.00041 0.00024
Li19 0.00121 0.00517 0.00017
Li20 -0.00211 0.02758 0.00008
Li21 0.00037 -0.00039 0.00074
Li22 0.00011 -0.00081 -0.00050
Li23 -0.00087 0.00296 0.00282
Li24 0.00023 -0.00372 -0.00025
Li25 0.00022 0.00011 0.00016
Li26 -0.00300 -0.00874 -0.00003
Li27 -0.00021 0.00177 0.00128
Li28 0.00037 0.00010 0.00048
Li29 -0.03639 -0.08877 0.00127
Li30 0.01736 -0.01469 0.00010
N1 -0.00022 -0.00040 -0.00044
N2 0.00023 -0.00039 0.00075
N3 0.00093 0.00078 -0.00036
N4 -0.00198 -0.00095 0.00091
N5 -0.00129 -0.00060 -0.00004
N6 0.00091 0.00089 0.00112
O1 0.00650 0.01766 -0.00165
O2 -0.00120 -0.00819 -0.00025
O3 0.00022 -0.00182 -0.00009
O4 0.00064 0.00115 0.00159
O5 0.00135 -0.00847 0.00028
O6 0.00464 0.01354 0.00275
O7 -0.00013 0.00107 0.00158
O8 -0.00025 -0.00288 0.00043
O9 0.00587 0.01782 0.00137
O10 0.00505 0.01241 -0.00363
O11 -0.00004 0.00060 -0.00181
O12 0.00027 0.00227 -0.00212

Li29 moved by -0.00466 -0.01426 0.00000
H1 0.00030 -0.00058 -0.00148
H2 0.00052 0.00015 0.00122
H3 0.00063 -0.00016 -0.00135
H4 -0.00063 -0.00016 0.00153
H5 -0.00131 -0.00040 -0.00155
H6 0.00063 0.00022 0.00130
H7 0.00201 0.00077 -0.00141
H8 -0.00061 0.00025 0.00120
H9 -0.00096 0.00012 -0.00124
H10 0.00049 -0.00058 0.00077
H11 -0.00037 0.00088 -0.00104
H12 -0.00010 0.00049 0.00092
Li1 0.00007 -0.00027 0.00030
Li2 0.00034 0.00010 0.00002
Li3 -0.00255 0.00460 -0.00017
Li4 -0.00009 -0.00278 -0.00301
Li5 0.00009 0.00032 0.00027
Li6 -0.00089 -0.00196 0.00154
Li7 0.00016 -0.00186 0.00142
Li8 -0.00004 -0.00018 0.00061
Li9 -0.00127 -0.00530 -0.00024
Li10 0.00204 -0.02735 -0.00022
Li11 -0.00018 -0.00048 0.00047
Li12 0.00000 -0.00028 -0.00201
Li13 0.00083 -0.00285 0.00297
Li14 -0.00009 -0.00293 0.00245
Li15 -0.00048 -0.00010 0.00051
Li16 -0.00073 -0.00192 -0.00139
Li17 0.00158 0.00834 0.00002
Li18 -0.00001 0.00075 0.00023
Li19 -0.00115 -0.00529 0.00031
Li20 0.00196 -0.02716 0.00027
Li21 0.00005 0.00067 0.00073
Li22 -0.00010 0.00047 -0.00058
Li23 0.00116 -0.00346 -0.00278
Li24 -0.00022 0.00377 -0.00024
Li25 0.00013 -0.00062 -0.00056
Li26 0.00305 0.00897 0.00022
Li27 0.00003 -0.00183 -0.00122
Li28 0.00023 -0.00044 -0.00009
Li29 0.03658 0.08903 -0.00268
Li30 -0.01740 0.01483 0.00010
N1 -0.00015 0.00007 -0.00045
N2 0.00026 -0.00064 0.00059
N3 0.00099 0.00060 -0.00060
N4 -0.00197 -0.00059 0.00079
N5 -0.00125 -0.00081 0.00022
N6 0.00094 0.00065 0.00137
O1 -0.00757 -0.01950 0.00254
O2 0.00105 0.00884 -0.00018
O3 0.00017 0.00184 -0.00007
O4 0.00032 -0.00196 -0.00191
O5 -0.00146 0.00875 0.00003
O6 -0.00442 -0.01325 -0.00316
O7 -0.00013 -0.00082 -0.00195
O8 -0.00010 0.00295 0.00001
O9 -0.00508 -0.01658 -0.00023
O10 -0.00504 -0.01293 0.00351
O11 -0.00007 -0.00129 0.00169
O12 -0.00020 -0.00112 0.00161

Li29 moved by 0.00233 0.00235 0.01463
H1 0.00037 -0.00102 -0.00126
H2 0.00043 0.00003 0.00167
H3 0.00094 -0.00033 -0.00124
H4 -0.00044 0.00003 0.00179
H5 -0.00161 -0.00027 -0.00101
H6 0.00046 0.00002 0.00149
H7 0.00222 0.00079 -0.00095
H8 -0.00052 0.00029 0.00161
H9 -0.00126 0.00027 -0.00119
H10 0.00052 -0.00036 0.00111
H11 -0.00040 0.00127 -0.00089
H12 -0.00005 0.00037 0.00124
Li1 -0.00002 0.00053 0.00210
Li2 0.00045 0.00009 0.00106
Li3 0.00063 -0.00099 0.00302
Li4 0.00031 0.00312 0.00148
Li5 0.00003 -0.00058 0.00230
Li6 0.00010 -0.00091 0.00026
Li7 0.00054 -0.00109 0.00044
Li8 -0.00013 -0.00012 0.00177
Li9 -0.00036 0.00074 -0.00607
Li10 -0.00036 0.00449 -0.00986
Li11 -0.00023 -0.00056 0.00165
Li12 -0.00002 -0.00026 -0.00026
Li13 -0.00019 -0.00194 0.00095
Li14 -0.00056 -0.00247 0.00091
Li15 -0.00066 0.00000 0.00158
Li16 0.00064 0.00160 0.00083
Li17 -0.00113 -0.00134 0.02853
Li18 -0.00017 0.00010 0.00232
Li19 0.00164 0.00097 -0.00621
Li20 -0.00169 0.00451 -0.01021
Li21 0.00025 0.00007 0.00251
Li22 0.00007 -0.00031 0.00145
Li23 -0.00046 0.00318 0.00192
Li24 0.00048 -0.00048 0.00303
Li25 0.00037 0.00020 0.00149
Li26 -0.00052 -0.00162 0.03009
Li27 -0.00036 0.00155 0.00072
Li28 0.00050 0.00012 0.00169
Li29 -0.01626 -0.01382 -0.09681
Li30 0.00866 -0.00229 -0.01691
N1 -0.00020 -0.00019 -0.00262
N2 0.00021 -0.00030 -0.00129
N3 0.00082 0.00057 -0.00284
N4 -0.00215 -0.00026 -0.00150
N5 -0.00114 -0.00056 -0.00232
N6 0.00105 0.00014 -0.00127
O1 -0.00003 0.00196 0.02094
O2 -0.00025 -0.00106 0.00549
O3 0.00019 -0.00010 -0.00236
O4 -0.00025 0.00176 -0.00443
O5 0.00011 -0.00117 0.00614
O6 -0.00004 0.00588 0.01695
O7 0.00046 0.00176 -0.00425
O8 -0.00011 -0.00073 -0.00162
O9 0.00439 0.00362 0.02178
O10 0.00449 -0.00228 0.01512
O11 -0.00062 -0.00184 -0.00470
O12 0.00086 -0.00077 -0.00541

Li29 moved by -0.00233 -0.00235 -0.01463
H1 0.00024 -0.00012 -0.00179
H2 0.00060 0.00019 0.00079
H3 0.00028 -0.00008 -0.00140
H4 -0.00080 -0.00035 0.00133
H5 -0.00107 -0.00047 -0.00199
H6 0.00080 0.00044 0.00104
H7 0.00178 0.00080 -0.00185
H8 -0.00071 0.00014 0.00078
H9 -0.00061 0.00004 -0.00126
H10 0.00054 -0.00069 0.00045
H11 -0.00032 0.00045 -0.00135
H12 -0.00009 0.00068 0.00057
Li1 0.00005 -0.00046 -0.00093
Li2 0.00016 0.00068 -0.00169
Li3 -0.00051 0.00102 -0.00361
Li4 -0.00032 -0.00320 -0.00222
Li5 0.00002 -0.00012 -0.00147
Li6 0.00003 0.00104 -0.00021
Li7 -0.00045 0.00116 -0.00012
Li8 0.00019 0.00034 -0.00110
Li9 0.00042 -0.00097 0.00622
Li10 0.00027 -0.00439 0.01017
Li11 -0.00023 0.00026 -0.00127
Li12 -0.00002 -0.00033 -0.00370
Li13 -0.00007 0.00248 -0.00091
Li14 0.00055 0.00228 -0.00120
Li15 -0.00024 0.00039 -0.00123
Li16 -0.00033 -0.00157 -0.00100
Li17 0.00104 0.00133 -0.02961
Li18 -0.00009 0.00024 -0.00186
Li19 -0.00162 -0.00113 0.00667
Li20 0.00165 -0.00497 0.01048
Li21 0.00017 0.00021 -0.00105
Li22 -0.00005 -0.00004 -0.00251
Li23 0.00076 -0.00363 -0.00192
Li24 -0.00050 0.00054 -0.00354
Li25 -0.00001 -0.00070 -0.00190
Li26 0.00055 0.00179 -0.02882
Li27 0.00019 -0.00163 -0.00063
Li28 0.00009 -0.00046 -0.00130
Li29 0.01543 0.01309 0.09715
Li30 -0.00872 0.00245 0.01708
N1 -0.00017 -0.00014 0.00173
N2 0.00028 -0.00072 0.00262
N3 0.00110 0.00081 0.00188
N4 -0.00180 -0.00127 0.00319
N5 -0.00140 -0.00084 0.00250
N6 0.00081 0.00140 0.00376
O1 -0.00009 -0.00277 -0.02090
O2 0.00010 0.00173 -0.00601
O3 0.00019 0.00013 0.00216
O4 0.00119 -0.00252 0.00408
O5 -0.00021 0.00144 -0.00576
O6 -0.00002 -0.00545 -0.01780
O7 -0.00074 -0.00156 0.00388
O8 -0.00024 0.00080 0.00209
O9 -0.00360 -0.00244 -0.02056
O10 -0.00423 0.00162 -0.01570
O11 0.00054 0.00120 0.00461
O12 -0.00076 0.00187 0.00486

Li30 moved by 0.01500 0.00000 0.00000
H1 0.00031 -0.00057 -0.00153
H2 0.00052 0.00011 0.00121
H3 0.00060 -0.00020 -0.00133
H4 -0.00063 -0.00015 0.00156
H5 -0.00134 -0.00037 -0.00150
H6 0.00063 0.00023 0.00127
H7 0.00200 0.00079 -0.00140
H8 -0.00061 0.00020 0.00122
H9 -0.00092 0.00016 -0.00124
H10 0.00052 -0.00052 0.00080
H11 -0.00036 0.00087 -0.00111
H12 -0.00007 0.00054 0.00089
Li1 0.00012 0.00014 0.00078
Li2 0.00021 0.00036 -0.00017
Li3 -0.00750 0.00071 0.00056
Li4 0.00129 0.00056 -0.00009
Li5 -0.00019 -0.00022 0.00036
Li6 -0.00141 -0.00045 0.00046
Li7 -0.00149 0.00054 -0.00004
Li8 -0.00009 0.00021 0.00010
Li9 -0.00644 -0.00008 -0.00064
Li10 0.00409 0.00008 -0.00095
Li11 -0.00013 -0.00006 -0.00001
Li12 -0.00003 -0.00031 -0.00198
Li13 0.00117 -0.00033 0.00044
Li14 0.00133 0.00048 -0.00046
Li15 -0.00036 0.00015 0.00031
Li16 -0.00098 -0.00072 -0.00084
Li17 0.00478 -0.00119 -0.00015
Li18 0.00007 -0.00002 0.00023
Li19 -0.00650 -0.00001 0.00095
Li20 0.00418 0.00002 0.00122
Li21 0.00005 -0.00001 0.00073
Li22 0.00020 -0.00008 -0.00055
Li23 0.00143 -0.00080 -0.00035
Li24 -0.00716 -0.00075 -0.00021
Li25 0.00026 -0.00031 -0.00034
Li26 0.00454 0.00127 0.00001
Li27 -0.00155 0.00053 0.00029
Li28 0.00019 -0.00007 0.00041
Li29 0.05628 -0.00002 0.00020
Li30 -0.08888 0.00371 0.00034
N1 -0.00017 -0.00016 -0.00045
N2 0.00024 -0.00050 0.00065
N3 0.00096 0.00069 -0.00044
N4 -0.00198 -0.00079 0.00086
N5 -0.00127 -0.00071 0.00005
N6 0.00092 0.00077 0.00128
O1 0.01189 -0.00171 0.00142
O2 -0.00010 0.00066 -0.00019
O3 0.00018 -0.00195 -0.00008
O4 0.00049 -0.00132 0.00007
O5 0.00015 -0.00023 0.00013
O6 0.01059 -0.00009 -0.00028
O7 -0.00009 0.00108 -0.00032
O8 -0.00025 0.00181 0.00013
O9 0.01123 -0.00090 -0.00093
O10 0.00919 -0.00122 -0.00085
O11 -0.00001 0.00061 0.00007
O12 -0.00010 -0.00043 -0.00061

Li30 moved by -0.01500 0.00000 0.00000
H1 0.00031 -0.00057 -0.00152
H2 0.00051 0.00012 0.00125
H3 0.00061 -0.00021 -0.00130
H4 -0.00062 -0.00017 0.00156
H5 -0.00134 -0.00036 -0.00151
H6 0.00063 0.00023 0.00126
H7 0.00200 0.00080 -0.00140
H8 -0.00062 0.00022 0.00118
H9 -0.00094 0.00015 -0.00121
H10 0.00053 -0.00053 0.00076
H11 -0.00037 0.00085 -0.00113
H12 -0.00007 0.00051 0.00093
Li1 -0.00009 -0.00006 0.00038
Li2 0.00040 0.00042 -0.00045
Li3 0.00759 -0.00068 -0.00139
Li4 -0.00133 -0.00060 -0.00066
Li5 0.00024 -0.00047 0.00047
Li6 0.00154 0.00060 -0.00039
Li7 0.00158 -0.00050 0.00035
Li8 0.00014 0.00001 0.00055
Li9 0.00650 0.00002 0.00078
Li10 -0.00420 -0.00024 0.00120
Li11 -0.00033 -0.00025 0.00039
Li12 -0.00001 -0.00028 -0.00198
Li13 -0.00140 0.00089 -0.00038
Li14 -0.00132 -0.00068 0.00013
Li15 -0.00054 0.00024 0.00005
Li16 0.00129 0.00073 0.00070
Li17 -0.00495 0.00110 -0.00021
Li18 -0.00033 0.00035 0.00023
Li19 0.00651 -0.00032 -0.00050
Li20 -0.00421 -0.00022 -0.00090
Li21 0.00037 0.00029 0.00073
Li22 -0.00018 -0.00026 -0.00052
Li23 -0.00115 0.00030 0.00036
Li24 0.00717 0.00079 -0.00008
Li25 0.00008 -0.00020 -0.00006
Li26 -0.00448 -0.00104 0.00050
Li27 0.00138 -0.00058 -0.00020
Li28 0.00041 -0.00027 -0.00002
Li29 -0.05624 0.00016 0.00028
Li30 0.08881 -0.00357 -0.00033
N1 -0.00020 -0.00017 -0.00044
N2 0.00025 -0.00052 0.00068
N3 0.00096 0.00070 -0.00052
N4 -0.00197 -0.00074 0.00084
N5 -0.00127 -0.00069 0.00013
N6 0.00094 0.00077 0.00121
O1 -0.01108 0.00053 -0.00109
O2 -0.00005 -0.00001 -0.00030
O3 0.00020 0.00198 -0.00008
O4 0.00048 0.00053 -0.00040
O5 -0.00026 0.00051 0.00022
O6 -0.00954 0.00055 -0.00043
O7 -0.00016 -0.00085 -0.00005
O8 -0.00010 -0.00174 0.00032
O9 -0.01219 0.00159 0.00162
O10 -0.00996 0.00057 0.00044
O11 -0.00011 -0.00129 -0.00019
O12 0.00016 0.00157 0.00009

Li30 moved by 0.00466 0.01426 0.00000
H1 0.00031 -0.00056 -0.00158
H2 0.00051 0.00006 0.00122
H3 0.00058 -0.00024 -0.00129
H4 -0.00062 -0.00016 0.00159
H5 -0.00137 -0.00034 -0.00146
H6 0.00063 0.00025 0.00123
H7 0.00199 0.00081 -0.00139
H8 -0.00062 0.00017 0.00121
H9 -0.00090 0.00020 -0.00123
H10 0.00056 -0.00047 0.00080
H11 -0.00035 0.00085 -0.00119
H12 -0.00004 0.00057 0.00089
Li1 0.00002 0.00043 0.00099
Li2 0.00021 0.00065 -0.00057
Li3 -0.00164 -0.00848 -0.00005
Li4 0.00093 0.00219 0.00106
Li5 -0.00017 -0.00092 0.00051
Li6 0.00023 0.00268 -0.00250
Li7 -0.00093 0.00345 -0.00291
Li8 0.00003 0.00046 -0.00011
Li9 -0.00219 0.02662 -0.00048
Li10 0.00136 0.00519 -0.00023
Li11 -0.00022 0.00024 -0.00023
Li12 -0.00004 -0.00033 -0.00196
Li13 -0.00031 0.00201 -0.00118
Li14 0.00095 0.00212 -0.00162
Li15 -0.00036 0.00047 -0.00006
Li16 0.00041 0.00191 0.00164
Li17 0.00246 -0.00469 -0.00012
Li18 -0.00014 -0.00055 0.00023
Li19 -0.00230 0.02763 0.00248
Li20 0.00145 0.00516 0.00063
Li21 0.00028 -0.00049 0.00073
Li22 0.00022 -0.00074 -0.00052
Li23 0.00000 0.00158 0.00118
Li24 -0.00294 -0.00855 -0.00016
Li25 0.00027 0.00006 0.00005
Li26 0.00028 -0.00364 -0.00004
Li27 -0.00109 0.00317 0.00286
Li28 0.00031 0.00017 0.00061
Li29 0.01768 -0.01478 0.00024
Li30 -0.02420 -0.08372 0.00073
N1 -0.00021 -0.00041 -0.00043
N2 0.00022 -0.00039 0.00074
N3 0.00093 0.00078 -0.00032
N4 -0.00198 -0.00096 0.00092
N5 -0.00129 -0.00060 -0.00006
N6 0.00090 0.00089 0.00116
O1 0.00307 0.01456 0.00133
O2 0.00107 -0.00804 -0.00023
O3 0.00018 -0.00308 -0.00007
O4 0.00045 0.00053 0.00171
O5 -0.00126 -0.00867 0.00022
O6 0.00312 0.01436 0.00172
O7 -0.00010 0.00168 0.00159
O8 -0.00017 -0.00174 0.00038
O9 0.00263 0.01535 -0.00122
O10 0.00127 0.01246 -0.00343
O11 -0.00003 0.00121 -0.00179
O12 -0.00004 0.00161 -0.00224

Li30 moved by -0.00466 -0.01426 0.00000
H1 0.00030 -0.00058 -0.00147
H2 0.00051 0.00016 0.00123
H3 0.00064 -0.00017 -0.00134
H4 -0.00063 -0.00016 0.00153
H5 -0.00131 -0.00040 -0.00154
H6 0.00063 0.00021 0.00130
H7 0.00201 0.00077 -0.00141
H8 -0.00061 0.00026 0.00119
H9 -0.00097 0.00011 -0.00123
H10 0.00049 -0.00058 0.00076
H11 -0.00037 0.00087 -0.00105
H12 -0.00010 0.00048 0.00093
Li1 0.00001 -0.00035 0.00017
Li2 0.00040 0.00013 -0.00005
Li3 0.00174 0.00851 -0.00079
Li4 -0.00097 -0.00221 -0.00181
Li5 0.00021 0.00022 0.00032
Li6 -0.00008 -0.00254 0.00263
Li7 0.00103 -0.00339 0.00316
Li8 0.00002 -0.00025 0.00076
Li9 0.00238 -0.02757 0.00061
Li10 -0.00153 -0.00529 0.00047
Li11 -0.00024 -0.00055 0.00061
Li12 0.00000 -0.00027 -0.00200
Li13 0.00005 -0.00143 0.00125
Li14 -0.00094 -0.00234 0.00129
Li15 -0.00054 -0.00007 0.00042
Li16 -0.00012 -0.00191 -0.00175
Li17 -0.00263 0.00461 -0.00011
Li18 -0.00012 0.00088 0.00024
Li19 0.00219 -0.02707 -0.00197
Li20 -0.00142 -0.00543 -0.00032
Li21 0.00014 0.00078 0.00074
Li22 -0.00021 0.00040 -0.00056
Li23 0.00031 -0.00210 -0.00117
Li24 0.00295 0.00860 -0.00011
Li25 0.00007 -0.00057 -0.00045
Li26 -0.00022 0.00388 0.00046
Li27 0.00092 -0.00324 -0.00283
Li28 0.00029 -0.00051 -0.00022
Li29 -0.01764 0.01492 0.00017
Li30 0.02409 0.08385 0.00074
N1 -0.00016 0.00007 -0.00046
N2 0.00027 -0.00063 0.00059
N3 0.00099 0.00060 -0.00064
N4 -0.00197 -0.00058 0.00077
N5 -0.00124 -0.00080 0.00024
N6 0.00095 0.00065 0.00133
O1 -0.00278 -0.01548 -0.00134
O2 -0.00122 0.00869 -0.00021
O3 0.00021 0.00310 -0.00009
O4 0.00052 -0.00135 -0.00204
O5 0.00116 0.00895 0.00008
O6 -0.00191 -0.01340 -0.00279
O7 -0.00015 -0.00145 -0.00197
O8 -0.00018 0.00181 0.00006
O9 -0.00308 -0.01492 0.00155
O10 -0.00217 -0.01362 0.00268
O11 -0.00009 -0.00189 0.00166
O12 0.00011 -0.00045 0.00172

Li30 moved by 0.00233 0.00235 0.01463
H1 0.00037 -0.00101 -0.00126
H2 0.00043 0.00003 0.00166
H3 0.00094 -0.00033 -0.00125
H4 -0.00045 0.00003 0.00179
H5 -0.00161 -0.00027 -0.00103
H6 0.00046 0.00003 0.00149
H7 0.00222 0.00078 -0.00096
H8 -0.00052 0.00029 0.00162
H9 -0.00125 0.00027 -0.00119
H10 0.00051 -0.00036 0.00111
H11 -0.00040 0.00127 -0.00089
H12 -0.00005 0.00038 0.00123
Li1 0.00001 0.00056 0.00212
Li2 0.00043 0.00008 0.00115
Li3 -0.00018 -0.00149 0.02992
Li4 0.00067 0.00177 0.00038
Li5 -0.00003 -0.00052 0.00247
Li6 -0.00039 -0.00229 0.00114
Li7 0.00013 -0.00236 0.00113
Li8 -0.00019 -0.00011 0.00171
Li9 -0.00170 0.00399 -0.01024
Li10 0.00165 0.00080 -0.00636
Li11 -0.00021 -0.00053 0.00154
Li12 -0.00002 -0.00027 -0.00026
Li13 0.00032 -0.00081 0.00039
Li14 -0.00008 -0.00106 0.00007
Li15 -0.00062 -0.00001 0.00162
Li16 0.00037 0.00227 0.00152
Li17 0.00088 -0.00093 0.00322
Li18 -0.00011 0.00003 0.00216
Li19 -0.00041 0.00642 -0.00952
Li20 -0.00035 0.00083 -0.00603
Li21 0.00020 0.00003 0.00262
Li22 0.00011 -0.00026 0.00127
Li23 -0.00006 0.00139 0.00066
Li24 -0.00131 -0.00141 0.02732
Li25 0.00035 0.00016 0.00143
Li26 0.00030 -0.00046 0.00346
Li27 -0.00085 0.00336 0.00199
Li28 0.00049 0.00017 0.00177
Li29 0.00884 -0.00241 -0.01678
Li30 -0.01256 -0.01318 -0.09623
N1 -0.00020 -0.00019 -0.00261
N2 0.00023 -0.00032 -0.00129
N3 0.00080 0.00058 -0.00282
N4 -0.00215 -0.00026 -0.00149
N5 -0.00112 -0.00057 -0.00233
N6 0.00103 0.00015 -0.00124
O1 0.00245 0.00291 0.02022
O2 0.00011 -0.00098 0.00558
O3 0.00020 -0.00072 -0.00229
O4 0.00126 0.00143 -0.00432
O5 -0.00032 -0.00131 0.00604
O6 0.00240 0.00465 0.01834
O7 -0.00078 0.00210 -0.00432
O8 -0.00011 -0.00016 -0.00173
O9 0.00079 0.00173 0.01989
O10 -0.00051 -0.00138 0.01634
O11 0.00058 -0.00160 -0.00470
O12 -0.00103 -0.00094 -0.00526

Li30 moved by -0.00233 -0.00235 -0.01463
H1 0.00024 -0.00013 -0.00179
H2 0.00060 0.00019 0.00079
H3 0.00028 -0.00008 -0.00138
H4 -0.00080 -0.00035 0.00133
H5 -0.00107 -0.00046 -0.00198
H6 0.00080 0.00044 0.00104
H7 0.00177 0.00081 -0.00185
H8 -0.00071 0.00014 0.00077
H9 -0.00061 0.00004 -0.00127
H10 0.00054 -0.00069 0.00045
H11 -0.00032 0.00045 -0.00135
H12 -0.00009 0.00067 0.00059
Li1 0.00002 -0.00049 -0.00095
Li2 0.00018 0.00069 -0.00177
Li3 0.00024 0.00144 -0.02967
Li4 -0.00070 -0.00181 -0.00110
Li5 0.00006 -0.00018 -0.00163
Li6 0.00052 0.00240 -0.00108
Li7 -0.00002 0.00244 -0.00081
Li8 0.00024 0.00033 -0.00105
Li9 0.00176 -0.00405 0.01043
Li10 -0.00177 -0.00086 0.00661
Li11 -0.00026 0.00023 -0.00116
Li12 -0.00002 -0.00032 -0.00369
Li13 -0.00056 0.00138 -0.00036
Li14 0.00007 0.00085 -0.00036
Li15 -0.00028 0.00040 -0.00126
Li16 -0.00007 -0.00221 -0.00166
Li17 -0.00108 0.00084 -0.00348
Li18 -0.00015 0.00030 -0.00169
Li19 0.00040 -0.00671 0.00988
Li20 0.00033 -0.00113 0.00635
Li21 0.00022 0.00026 -0.00117
Li22 -0.00009 -0.00009 -0.00235
Li23 0.00035 -0.00188 -0.00068
Li24 0.00137 0.00151 -0.02861
Li25 0.00000 -0.00066 -0.00183
Li26 -0.00023 0.00068 -0.00303
Li27 0.00067 -0.00348 -0.00191
Li28 0.00011 -0.00051 -0.00137
Li29 -0.00878 0.00253 0.01721
Li30 0.01323 0.01400 0.09654
N1 -0.00017 -0.00015 0.00172
N2 0.00025 -0.00069 0.00262
N3 0.00112 0.00079 0.00186
N4 -0.00180 -0.00128 0.00319
N5 -0.00142 -0.00082 0.00250
N6 0.00082 0.00140 0.00374
O1 -0.00188 -0.00404 -0.01985
O2 -0.00027 0.00164 -0.00610
O3 0.00019 0.00074 0.00210
O4 -0.00027 -0.00219 0.00399
O5 0.00021 0.00158 -0.00566
O6 -0.00184 -0.00447 -0.01889
O7 0.00056 -0.00190 0.00396
O8 -0.00024 0.00022 0.00220
O9 -0.00158 -0.00105 -0.01911
O10 -0.00043 0.00031 -0.01731
O11 -0.00073 0.00095 0.00459
O12 0.00105 0.00205 0.00470

N1 moved by 0.01500 0.00000 0.00000
H1 0.00064 -0.00106 -0.00038
H2 0.00159 -0.00289 0.00184
H3 0.00147 -0.00209 -0.00185
H4 0.22524 0.18539 -0.23810
H5 -0.00126 -0.00021 -0.00137
H6 0.21846 0.17721 0.22275
H7 0.00208 0.00096 -0.00150
H8 0.00051 -0.00291 0.00060
H9 -0.00014 -0.00176 -0.00071
H10 -0.00292 0.00021 0.00482
H11 -0.00001 0.00041 -0.00219
H12 -0.00340 0.00121 -0.00299
Li1 0.01179 0.00911 0.01247
Li2 0.00010 0.00005 -0.00001
Li3 0.00006 -0.00002 -0.00033
Li4 -0.00019 0.00011 -0.00121
Li5 0.00022 -0.00049 0.00017
Li6 0.00006 0.00004 0.00007
Li7 0.00030 0.00017 -0.00019
Li8 0.01468 -0.00415 0.00586
Li9 0.00003 -0.00012 0.00004
Li10 -0.00006 -0.00003 0.00012
Li11 0.01074 0.00783 -0.01086
Li12 -0.00027 0.00162 -0.00195
Li13 -0.00012 0.00026 0.00006
Li14 -0.00020 0.00003 0.00068
Li15 -0.00025 0.00004 0.00042
Li16 0.00019 0.00010 -0.00007
Li17 -0.00049 -0.00033 -0.00013
Li18 -0.00094 -0.00070 0.00019
Li19 0.00001 -0.00004 0.00026
Li20 -0.00002 -0.00011 0.00017
Li21 0.00078 0.00125 0.00071
Li22 -0.00020 -0.00050 -0.00084
Li23 0.00014 -0.00019 0.00000
Li24 0.00035 -0.00021 -0.00025
Li25 -0.00029 0.00023 -0.00020
Li26 0.00003 0.00008 0.00019
Li27 0.00016 0.00013 0.00046
Li28 0.01501 -0.00472 -0.00547
Li29 0.00000 0.00004 0.00022
Li30 -0.00001 0.00004 0.00008
N1 -0.52546 -0.37372 0.01690
N2 0.00020 0.00237 0.00062
N3 0.01237 0.00211 -0.00308
N4 -0.00206 -0.00129 -0.00053
N5 0.00980 0.00094 0.00259
N6 0.00085 0.00024 0.00250
O1 0.00004 -0.00029 -0.00008
O2 0.00019 0.00007 -0.00025
O3 0.01421 0.00001 0.00012
O4 0.00066 -0.00006 -0.00016
O5 -0.00005 0.00013 0.00015
O6 0.00016 0.00015 -0.00014
O7 -0.00223 0.00272 -0.00253
O8 -0.00017 -0.00008 0.00010
O9 -0.00012 0.00007 0.00008
O10 -0.00009 0.00006 0.00002
O11 -0.00220 0.00211 0.00222
O12 0.00003 0.00046 -0.00014

N1 moved by -0.01500 0.00000 0.00000
H1 -0.00002 -0.00005 -0.00267
H2 -0.00055 0.00315 0.00062
H3 -0.00023 0.00168 -0.00073
H4 -0.22292 -0.17378 0.22710
H5 -0.00141 -0.00053 -0.00163
H6 -0.22029 -0.18860 -0.23377
H7 0.00191 0.00063 -0.00130
H8 -0.00175 0.00331 0.00179
H9 -0.00175 0.00209 -0.00168
H10 0.00404 -0.00117 -0.00319
H11 -0.00072 0.00128 -0.00005
H12 0.00319 -0.00025 0.00487
Li1 -0.01100 -0.00823 -0.01059
Li2 0.00052 0.00074 -0.00059
Li3 0.00005 0.00005 -0.00024
Li4 0.00018 -0.00015 0.00050
Li5 -0.00017 -0.00022 0.00068
Li6 0.00006 0.00010 0.00003
Li7 -0.00018 -0.00010 0.00051
Li8 -0.01404 0.00392 -0.00475
Li9 0.00002 -0.00014 0.00011
Li10 -0.00005 -0.00006 0.00015
Li11 -0.01196 -0.00894 0.01196
Li12 0.00023 -0.00222 -0.00202
Li13 -0.00012 0.00032 0.00001
Li14 0.00018 -0.00023 -0.00098
Li15 -0.00066 0.00037 -0.00004
Li16 0.00013 -0.00009 -0.00006
Li17 0.00032 0.00024 -0.00011
Li18 0.00068 0.00103 0.00021
Li19 0.00000 -0.00009 0.00022
Li20 -0.00001 -0.00016 0.00016
Li21 -0.00036 -0.00097 0.00072
Li22 0.00020 0.00014 -0.00022
Li23 0.00015 -0.00031 0.00001
Li24 -0.00034 0.00025 -0.00023
Li25 0.00064 -0.00074 -0.00019
Li26 0.00003 0.00014 0.00026
Li27 -0.00035 -0.00021 -0.00036
Li28 -0.01502 0.00486 0.00633
Li29 0.00004 0.00011 0.00024
Li30 -0.00004 0.00011 0.00010
N1 0.52464 0.37326 0.00732
N2 0.00028 -0.00339 0.00058
N3 -0.01043 -0.00099 0.00215
N4 -0.00190 -0.00027 0.00223
N5 -0.01235 -0.00208 -0.00238
N6 0.00101 0.00132 0.00000
O1 0.00003 -0.00034 -0.00014
O2 -0.00033 0.00058 -0.00027
O3 -0.01382 0.00001 0.00002
O4 0.00031 -0.00073 -0.00020
O5 -0.00006 0.00015 0.00018
O6 0.00022 -0.00017 -0.00015
O7 0.00200 -0.00234 0.00203
O8 -0.00018 0.00013 0.00031
O9 -0.00012 0.00008 0.00004
O10 -0.00004 -0.00027 -0.00004
O11 0.00205 -0.00293 -0.00246
O12 0.00003 0.00069 -0.00041

N1 moved by 0.00466 0.01426 0.00000
H1 0.00004 0.00203 -0.00247
H2 -0.00146 -0.00280 0.00456
H3 0.00134 0.00114 -0.00192
H4 0.24732 0.20537 -0.26092
H5 -0.00161 -0.00100 -0.00130
H6 0.23413 0.21002 0.24839
H7 0.00172 0.00017 -0.00162
H8 -0.00264 -0.00256 -0.00212
H9 -0.00016 0.00149 -0.00064
H10 0.00275 0.00153 -0.00255
H11 -0.00060 0.00340 -0.00007
H12 0.00208 0.00256 0.00418
Li1 0.01154 0.01808 0.01319
Li2 0.00073 0.00099 -0.00085
Li3 0.00007 0.00005 -0.00021
Li4 -0.00080 0.00102 -0.00210
Li5 -0.00044 0.00020 0.00086
Li6 0.00007 0.00015 -0.00004
Li7 0.00086 0.00105 0.00125
Li8 0.00147 0.01515 -0.00108
Li9 0.00003 0.00001 -0.00008
Li10 -0.00006 0.00010 -0.00001
Li11 0.00980 0.01623 -0.01093
Li12 -0.00018 -0.00569 -0.00201
Li13 -0.00012 0.00037 -0.00006
Li14 -0.00078 0.00089 0.00158
Li15 -0.00091 0.00076 -0.00024
Li16 0.00011 -0.00019 -0.00005
Li17 -0.00173 -0.00210 -0.00013
Li18 -0.00047 -0.00726 0.00022
Li19 0.00000 0.00003 0.00037
Li20 -0.00001 -0.00003 0.00031
Li21 0.00101 -0.00737 0.00072
Li22 0.00043 0.00041 0.00003
Li23 0.00014 -0.00037 0.00002
Li24 0.00164 -0.00206 -0.00025
Li25 0.00118 -0.00154 -0.00019
Li26 0.00001 0.00015 0.00030
Li27 0.00076 0.00106 -0.00104
Li28 0.00115 0.01531 0.00189
Li29 0.00001 -0.00017 0.00024
Li30 -0.00001 -0.00018 0.00009
N1 -0.51817 -0.49778 0.01294
N2 -0.00161 -0.00330 0.00070
N3 0.00325 0.01217 0.00266
N4 -0.00220 -0.00055 0.00348
N5 0.00125 0.01085 -0.00297
N6 0.00069 0.00108 -0.00142
O1 0.00004 -0.00032 0.00000
O2 0.00012 -0.00101 -0.00026
O3 0.00958 -0.00754 -0.00008
O4 0.00043 -0.00112 -0.00017
O5 -0.00005 0.00007 0.00022
O6 0.00017 0.00079 -0.00065
O7 -0.00072 0.00939 -0.01089
O8 -0.00024 0.00027 0.00051
O9 -0.00012 0.00015 -0.00010
O10 -0.00009 0.00066 0.00050
O11 -0.00072 0.00897 0.01078
O12 -0.00003 0.00084 -0.00060

N1 moved by -0.00466 -0.01426 0.00000
H1 0.00055 -0.00318 -0.00053
H2 0.00248 0.00296 -0.00206
H3 -0.00015 -0.00152 -0.00070
H4 -0.23418 -0.20206 0.24593
H5 -0.00108 0.00026 -0.00169
H6 -0.24773 -0.21402 -0.26465
H7 0.00228 0.00142 -0.00117
H8 0.00142 0.00304 0.00457
H9 -0.00168 -0.00120 -0.00180
H10 -0.00168 -0.00266 0.00407
H11 -0.00011 -0.00167 -0.00212
H12 -0.00224 -0.00143 -0.00240
Li1 -0.01031 -0.01686 -0.01080
Li2 -0.00012 -0.00022 0.00024
Li3 0.00004 -0.00001 -0.00037
Li4 0.00077 -0.00101 0.00139
Li5 0.00047 -0.00088 -0.00002
Li6 0.00006 -0.00001 0.00013
Li7 -0.00077 -0.00103 -0.00091
Li8 -0.00131 -0.01503 0.00171
Li9 0.00002 -0.00026 0.00023
Li10 -0.00005 -0.00018 0.00027
Li11 -0.01144 -0.01765 0.01251
Li12 0.00014 0.00509 -0.00194
Li13 -0.00011 0.00020 0.00012
Li14 0.00078 -0.00115 -0.00186
Li15 0.00002 -0.00037 0.00061
Li16 0.00020 0.00020 -0.00008
Li17 0.00156 0.00201 -0.00013
Li18 0.00021 0.00760 0.00019
Li19 0.00002 -0.00016 0.00010
Li20 -0.00002 -0.00025 0.00003
Li21 -0.00060 0.00766 0.00069
Li22 -0.00040 -0.00075 -0.00109
Li23 0.00015 -0.00013 -0.00001
Li24 -0.00163 0.00211 -0.00025
Li25 -0.00083 0.00103 -0.00020
Li26 0.00004 0.00008 0.00014
Li27 -0.00092 -0.00109 0.00116
Li28 -0.00067 -0.01557 -0.00151
Li29 0.00003 0.00031 0.00021
Li30 -0.00003 0.00033 0.00007
N1 0.51827 0.49825 0.02040
N2 0.00210 0.00228 0.00064
N3 -0.00143 -0.01083 -0.00360
N4 -0.00173 -0.00100 -0.00187
N5 -0.00370 -0.01220 0.00316
N6 0.00115 0.00048 0.00383
O1 0.00004 -0.00031 -0.00020
O2 -0.00027 0.00166 -0.00028
O3 -0.00920 0.00756 -0.00015
O4 0.00054 0.00032 -0.00017
O5 -0.00006 0.00021 0.00012
O6 0.00020 -0.00077 0.00038
O7 0.00051 -0.00911 0.01067
O8 -0.00011 -0.00019 -0.00010
O9 -0.00012 0.00000 0.00024
O10 -0.00004 -0.00091 -0.00050
O11 0.00057 -0.00970 -0.01075
O12 0.00010 0.00030 0.00006

N1 moved by 0.00233 0.00235 0.01463
H1 0.00062 0.00030 -0.00025
H2 0.00111 -0.00182 0.00263
H3 0.00015 0.00175 0.00006
H4 -0.11733 -0.09510 0.21242
H5 -0.00154 -0.00052 -0.00073
H6 0.22988 0.19883 0.33315
H7 0.00212 0.00075 -0.00073
H8 -0.00161 0.00059 0.00140
H9 -0.00010 -0.00173 0.00040
H10 0.00344 -0.00072 0.00148
H11 -0.00061 0.00087 0.00016
H12 -0.00293 0.00153 0.00176
Li1 0.01522 0.01475 0.01908
Li2 0.00024 -0.00003 -0.00264
Li3 0.00006 0.00011 -0.00251
Li4 -0.00012 -0.00085 -0.00346
Li5 -0.00025 0.00028 -0.00185
Li6 0.00008 -0.00002 -0.00220
Li7 0.00026 0.00119 -0.00251
Li8 0.01096 -0.00539 0.01888
Li9 0.00008 -0.00025 -0.00224
Li10 -0.00011 -0.00018 -0.00217
Li11 -0.00887 -0.00677 0.01180
Li12 -0.00007 -0.00098 0.00147
Li13 -0.00012 0.00019 -0.00223
Li14 -0.00019 0.00107 -0.00251
Li15 -0.00030 -0.00028 -0.00219
Li16 0.00016 0.00000 -0.00234
Li17 -0.00039 -0.00040 -0.00171
Li18 -0.00027 -0.00111 0.00404
Li19 -0.00005 0.00009 -0.00203
Li20 0.00004 0.00002 -0.00210
Li21 0.00040 -0.00095 0.00437
Li22 0.00018 0.00038 -0.00274
Li23 0.00014 -0.00025 -0.00217
Li24 0.00030 -0.00033 -0.00180
Li25 0.00030 -0.00042 -0.00229
Li26 0.00001 0.00020 -0.00199
Li27 0.00005 -0.00087 -0.00291
Li28 -0.00790 0.00996 0.01849
Li29 0.00002 0.00003 -0.00194
Li30 -0.00002 0.00004 -0.00208
N1 -0.12723 -0.11978 -0.61977
N2 -0.00004 -0.00071 0.00165
N3 -0.00297 -0.00150 -0.00646
N4 -0.00277 0.00035 0.00071
N5 0.00572 0.00557 -0.00628
N6 0.00154 -0.00039 0.00048
O1 0.00004 -0.00023 0.00439
O2 -0.00002 0.00009 0.00477
O3 0.00325 -0.00118 0.00727
O4 0.00049 -0.00048 0.00447
O5 -0.00005 0.00017 0.00474
O6 0.00019 -0.00023 0.00403
O7 -0.00067 -0.00544 0.00051
O8 -0.00028 0.00031 0.00467
O9 -0.00012 -0.00003 0.00450
O10 -0.00007 0.00040 0.00433
O11 -0.00018 0.00880 0.00458
O12 0.00011 0.00035 0.00410

N1 moved by -0.00233 -0.00235 -0.01463
H1 -0.00002 -0.00139 -0.00279
H2 -0.00007 0.00206 -0.00023
H3 0.00103 -0.00218 -0.00269
H4 0.12139 0.09932 -0.20919
H5 -0.00113 -0.00021 -0.00230
H6 -0.25210 -0.21821 -0.34784
H7 0.00187 0.00084 -0.00209
H8 0.00037 -0.00013 0.00095
H9 -0.00172 0.00206 -0.00284
H10 -0.00241 -0.00032 -0.00002
H11 -0.00011 0.00079 -0.00241
H12 0.00282 -0.00053 -0.00005
Li1 -0.01378 -0.01322 -0.01684
Li2 0.00037 0.00082 0.00205
Li3 0.00005 -0.00008 0.00194
Li4 0.00009 0.00082 0.00275
Li5 0.00029 -0.00099 0.00271
Li6 0.00005 0.00016 0.00230
Li7 -0.00017 -0.00113 0.00282
Li8 -0.01030 0.00491 -0.01786
Li9 -0.00002 0.00000 0.00240
Li10 -0.00001 0.00009 0.00244
Li11 0.00789 0.00596 -0.01133
Li12 0.00002 0.00040 -0.00552
Li13 -0.00012 0.00039 0.00230
Li14 0.00019 -0.00129 0.00221
Li15 -0.00060 0.00068 0.00258
Li16 0.00016 0.00002 0.00222
Li17 0.00022 0.00031 0.00146
Li18 0.00001 0.00146 -0.00355
Li19 0.00006 -0.00022 0.00251
Li20 -0.00007 -0.00030 0.00244
Li21 0.00002 0.00125 -0.00288
Li22 -0.00016 -0.00073 0.00169
Li23 0.00014 -0.00026 0.00219
Li24 -0.00029 0.00038 0.00132
Li25 0.00004 -0.00008 0.00190
Li26 0.00005 0.00003 0.00244
Li27 -0.00021 0.00080 0.00300
Li28 0.00778 -0.00975 -0.01777
Li29 0.00002 0.00011 0.00241
Li30 -0.00003 0.00010 0.00225
N1 0.14423 0.13390 0.63429
N2 0.00052 -0.00030 -0.00038
N3 0.00487 0.00294 0.00558
N4 -0.00117 -0.00198 0.00097
N5 -0.00828 -0.00704 0.00655
N6 0.00032 0.00202 0.00204
O1 0.00004 -0.00039 -0.00461
O2 -0.00013 0.00056 -0.00530
O3 -0.00284 0.00122 -0.00740
O4 0.00047 -0.00032 -0.00484
O5 -0.00006 0.00011 -0.00442
O6 0.00019 0.00023 -0.00432
O7 0.00043 0.00564 -0.00091
O8 -0.00007 -0.00025 -0.00427
O9 -0.00012 0.00017 -0.00438
O10 -0.00006 -0.00063 -0.00435
O11 0.00006 -0.00942 -0.00472
O12 -0.00005 0.00080 -0.00465

N2 moved by 0.01500 0.00000 0.00000
H1 -0.00259 0.00024 0.00062
H2 0.00068 -0.00023 0.00104
H3 0.31842 -0.12478 -0.27158
H4 -0.00038 0.00087 0.00081
H5 0.00005 0.00318 -0.00022
H6 0.00086 0.00121 0.00192
H7 0.00342 0.00434 -0.00268
H8 -0.00044 -0.00013 0.00138
H9 0.32735 -0.13034 0.29476
H10 0.00029 -0.00056 0.00189
H11 -0.00320 0.00163 -0.00333
H12 -0.00028 0.00049 -0.00022
Li1 0.00013 0.00015 0.00041
Li2 0.01590 0.00809 0.00924
Li3 -0.00009 -0.00008 -0.00116
Li4 -0.00002 0.00000 -0.00039
Li5 0.00471 -0.00225 0.00519
Li6 0.00022 -0.00010 -0.00054
Li7 0.00004 0.00005 0.00015
Li8 -0.00013 0.00031 0.00053
Li9 0.00003 -0.00014 0.00009
Li10 -0.00006 -0.00006 0.00012
Li11 -0.00010 -0.00004 0.00034
Li12 -0.00028 -0.00197 -0.00197
Li13 -0.00023 0.00020 0.00089
Li14 0.00000 -0.00009 -0.00014
Li15 0.00511 -0.00244 -0.00502
Li16 -0.00014 0.00040 -0.00007
Li17 -0.00008 -0.00008 -0.00014
Li18 0.00019 -0.00022 0.00022
Li19 -0.00001 -0.00003 0.00022
Li20 0.00000 -0.00010 0.00015
Li21 -0.00008 -0.00015 0.00072
Li22 0.01643 0.00812 -0.01054
Li23 0.00034 -0.00007 -0.00001
Li24 0.00000 -0.00002 -0.00026
Li25 0.00053 -0.00124 -0.00017
Li26 0.00023 -0.00007 0.00076
Li27 -0.00008 -0.00002 0.00002
Li28 0.00015 0.00003 -0.00003
Li29 0.00003 0.00005 0.00018
Li30 -0.00003 0.00005 0.00006
N1 -0.00023 -0.00211 -0.00036
N2 -0.71771 0.24068 -0.02398
N3 0.00107 0.00150 -0.00181
N4 0.00919 -0.00193 0.00054
N5 -0.00116 0.00010 0.00144
N6 0.01207 -0.00011 0.00151
O1 0.00029 -0.00014 -0.00007
O2 -0.00007 0.00031 -0.00024
O3 0.00027 -0.00019 -0.00006
O4 0.01469 0.00033 -0.00037
O5 -0.00010 0.00003 0.00017
O6 0.00019 0.00001 -0.00011
O7 -0.00016 0.00021 -0.00023
O8 -0.00261 -0.00144 -0.00130
O9 -0.00016 -0.00001 0.00013
O10 -0.00006 -0.00010 0.00004
O11 -0.00009 -0.00023 0.00002
O12 -0.00239 -0.00112 0.00139

N2 moved by -0.01500 0.00000 0.00000
H1 0.00319 -0.00137 -0.00379
H2 0.00033 0.00045 0.00142
H3 -0.33189 0.13572 0.29221
H4 -0.00088 -0.00121 0.00225
H5 -0.00274 -0.00385 -0.00278
H6 0.00042 -0.00073 0.00056
H7 0.00058 -0.00282 -0.00012
H8 -0.00078 0.00055 0.00102
H9 -0.31508 0.11986 -0.27397
H10 0.00074 -0.00048 -0.00032
H11 0.00249 0.00008 0.00097
H12 0.00016 0.00055 0.00204
Li1 -0.00012 -0.00008 0.00073
Li2 -0.01599 -0.00789 -0.01040
Li3 0.00017 0.00010 0.00055
Li4 -0.00002 -0.00003 -0.00035
Li5 -0.00523 0.00198 -0.00464
Li6 -0.00013 0.00026 0.00060
Li7 0.00005 0.00001 0.00012
Li8 0.00017 -0.00009 0.00010
Li9 0.00002 -0.00012 0.00003
Li10 -0.00005 -0.00003 0.00011
Li11 -0.00035 -0.00025 0.00001
Li12 0.00024 0.00137 -0.00196
Li13 0.00002 0.00038 -0.00086
Li14 0.00000 -0.00013 -0.00019
Li15 -0.00544 0.00239 0.00509
Li16 0.00046 -0.00039 -0.00007
Li17 -0.00009 -0.00001 -0.00014
Li18 -0.00046 0.00056 0.00023
Li19 0.00003 -0.00010 0.00022
Li20 -0.00003 -0.00018 0.00015
Li21 0.00049 0.00043 0.00073
Li22 -0.01572 -0.00788 0.00894
Li23 -0.00006 -0.00044 -0.00001
Li24 0.00001 0.00006 -0.00026
Li25 -0.00019 0.00073 -0.00018
Li26 -0.00015 0.00029 -0.00035
Li27 -0.00008 -0.00005 0.00005
Li28 0.00045 -0.00038 0.00041
Li29 0.00001 0.00009 0.00025
Li30 -0.00002 0.00009 0.00007
N1 -0.00015 0.00177 -0.00042
N2 0.71874 -0.24224 -0.01930
N3 0.00085 -0.00012 0.00084
N4 -0.01318 0.00020 0.00118
N5 -0.00138 -0.00150 -0.00127
N6 -0.01017 0.00185 0.00101
O1 -0.00022 -0.00049 -0.00008
O2 -0.00008 0.00034 -0.00021
O3 0.00012 0.00021 -0.00006
O4 -0.01372 -0.00112 -0.00028
O5 -0.00001 0.00023 0.00023
O6 0.00019 0.00000 -0.00011
O7 -0.00009 0.00001 -0.00011
O8 0.00226 0.00168 0.00188
O9 -0.00008 0.00018 0.00007
O10 -0.00007 -0.00013 0.00001
O11 -0.00002 -0.00044 -0.00010
O12 0.00246 0.00209 -0.00177

N2 moved by 0.00466 0.01426 0.00000
H1 -0.00306 0.00207 0.00267
H2 0.00124 -0.00160 -0.00008
H3 -0.01822 0.01205 0.01595
H4 -0.00125 0.00215 0.00120
H5 0.00071 -0.00346 -0.00277
H6 -0.00001 0.00241 0.00166
H7 0.00401 -0.00225 -0.00008
H8 0.00009 -0.00152 0.00249
H9 -0.02158 0.01395 -0.02157
H10 -0.00080 0.00023 0.00442
H11 -0.00369 0.00354 -0.00525
H12 -0.00141 0.00126 -0.00284
Li1 0.00052 0.00077 0.00004
Li2 0.00818 0.01941 0.00522
Li3 0.00073 0.00101 0.00065
Li4 -0.00001 0.00009 -0.00049
Li5 0.00288 0.00755 0.00242
Li6 -0.00061 0.00106 -0.00120
Li7 0.00005 0.00006 0.00022
Li8 -0.00052 0.00081 0.00121
Li9 0.00001 0.00003 -0.00012
Li10 -0.00004 0.00011 -0.00005
Li11 0.00025 0.00052 0.00072
Li12 -0.00150 -0.00869 -0.00199
Li13 0.00056 0.00129 -0.00094
Li14 0.00000 -0.00007 -0.00006
Li15 0.00262 0.00810 -0.00191
Li16 0.00139 -0.00229 -0.00007
Li17 -0.00009 -0.00019 -0.00012
Li18 0.00115 -0.00152 0.00022
Li19 0.00006 -0.00038 0.00023
Li20 -0.00004 -0.00042 0.00016
Li21 -0.00092 -0.00127 0.00072
Li22 0.00888 0.01957 -0.00719
Li23 -0.00108 -0.00227 -0.00001
Li24 0.00000 -0.00013 -0.00024
Li25 -0.00059 -0.00872 -0.00017
Li26 -0.00065 0.00110 0.00144
Li27 -0.00009 0.00007 -0.00007
Li28 -0.00027 0.00059 -0.00072
Li29 0.00001 0.00019 0.00039
Li30 -0.00002 0.00019 0.00023
N1 0.00254 -0.00445 -0.00046
N2 0.00645 -0.09486 0.00493
N3 0.00132 0.00346 -0.00573
N4 0.00514 0.01103 -0.00140
N5 -0.00092 0.00209 0.00550
N6 0.00807 0.01273 0.00333
O1 0.00001 -0.00157 -0.00007
O2 -0.00007 0.00032 -0.00012
O3 0.00029 -0.00088 -0.00006
O4 0.00138 -0.00722 -0.00013
O5 0.00000 0.00078 0.00076
O6 0.00019 0.00008 -0.00030
O7 -0.00021 0.00062 -0.00051
O8 -0.00053 0.00567 0.00977
O9 -0.00007 0.00073 -0.00048
O10 -0.00007 -0.00019 0.00010
O11 -0.00014 0.00012 0.00029
O12 -0.00031 0.00616 -0.00979

N2 moved by -0.00466 -0.01426 0.00000
H1 0.00366 -0.00329 -0.00571
H2 -0.00020 0.00182 0.00253
H3 0.02409 -0.01540 -0.02457
H4 0.00001 -0.00247 0.00189
H5 -0.00336 0.00276 -0.00023
H6 0.00126 -0.00195 0.00085
H7 -0.00005 0.00380 -0.00271
H8 -0.00133 0.00195 -0.00009
H9 0.01502 -0.01091 0.01301
H10 0.00186 -0.00127 -0.00289
H11 0.00298 -0.00174 0.00302
H12 0.00126 -0.00022 0.00462
Li1 -0.00049 -0.00069 0.00110
Li2 -0.00859 -0.01930 -0.00695
Li3 -0.00062 -0.00098 -0.00126
Li4 -0.00002 -0.00011 -0.00026
Li5 -0.00324 -0.00810 -0.00185
Li6 0.00074 -0.00091 0.00126
Li7 0.00004 -0.00001 0.00006
Li8 0.00057 -0.00060 -0.00057
Li9 0.00005 -0.00028 0.00024
Li10 -0.00007 -0.00019 0.00028
Li11 -0.00072 -0.00083 -0.00036
Li12 0.00146 0.00809 -0.00197
Li13 -0.00080 -0.00071 0.00098
Li14 0.00001 -0.00015 -0.00026
Li15 -0.00311 -0.00786 0.00200
Li16 -0.00108 0.00230 -0.00007
Li17 -0.00009 0.00010 -0.00016
Li18 -0.00141 0.00186 0.00023
Li19 -0.00005 0.00025 0.00021
Li20 0.00001 0.00014 0.00014
Li21 0.00134 0.00155 0.00073
Li22 -0.00785 -0.01924 0.00501
Li23 0.00136 0.00176 -0.00001
Li24 0.00001 0.00017 -0.00028
Li25 0.00094 0.00820 -0.00018
Li26 0.00070 -0.00087 -0.00103
Li27 -0.00007 -0.00013 0.00013
Li28 0.00086 -0.00093 0.00110
Li29 0.00003 -0.00005 0.00004
Li30 -0.00003 -0.00004 -0.00009
N1 -0.00291 0.00412 -0.00039
N2 -0.00592 0.09410 0.01119
N3 0.00060 -0.00211 0.00484
N4 -0.00921 -0.01264 0.00304
N5 -0.00163 -0.00345 -0.00526
N6 -0.00609 -0.01110 -0.00089
O1 0.00006 0.00095 -0.00008
O2 -0.00008 0.00033 -0.00034
O3 0.00009 0.00090 -0.00007
O4 -0.00041 0.00642 -0.00017
O5 -0.00010 -0.00050 -0.00036
O6 0.00019 -0.00008 0.00008
O7 -0.00004 -0.00039 0.00017
O8 0.00017 -0.00555 -0.00929
O9 -0.00017 -0.00058 0.00067
O10 -0.00006 -0.00004 -0.00004
O11 0.00003 -0.00080 -0.00038
O12 0.00038 -0.00506 0.00931

N2 moved by 0.00233 0.00235 0.01463
H1 0.00195 -0.00132 0.00057
H2 0.00123 -0.00104 0.00174
H3 -0.19203 0.07961 0.24409
H4 0.00023 -0.00132 0.00290
H5 -0.00047 0.00018 -0.00092
H6 -0.00036 0.00231 0.00287
H7 0.00210 -0.00003 -0.00068
H8 -0.00103 0.00071 0.00218
H9 0.25862 -0.10370 0.30773
H10 0.00195 0.00112 0.00013
H11 -0.00367 0.00268 -0.00086
H12 -0.00204 -0.00094 -0.00121
Li1 0.00002 -0.00035 -0.00167
Li2 0.01470 0.01416 0.01998
Li3 0.00016 0.00087 -0.00259
Li4 -0.00001 -0.00005 -0.00238
Li5 0.00499 -0.00273 0.01025
Li6 -0.00004 -0.00049 -0.00263
Li7 0.00006 0.00008 -0.00182
Li8 0.00003 0.00063 -0.00157
Li9 0.00001 -0.00019 -0.00195
Li10 -0.00004 -0.00011 -0.00189
Li11 -0.00004 0.00049 -0.00184
Li12 -0.00030 -0.00186 0.00050
Li13 -0.00002 -0.00028 -0.00239
Li14 -0.00001 -0.00006 -0.00212
Li15 -0.00351 0.00500 0.00856
Li16 0.00033 -0.00032 -0.00099
Li17 -0.00008 -0.00006 -0.00210
Li18 0.00013 -0.00016 -0.00157
Li19 0.00001 -0.00010 -0.00171
Li20 -0.00002 -0.00017 -0.00179
Li21 -0.00002 -0.00013 -0.00077
Li22 -0.00870 -0.00640 0.01614
Li23 -0.00004 -0.00056 -0.00136
Li24 0.00000 0.00001 -0.00221
Li25 0.00009 -0.00174 0.00343
Li26 -0.00005 0.00095 -0.00193
Li27 -0.00009 -0.00007 -0.00197
Li28 0.00006 -0.00041 -0.00206
Li29 0.00004 0.00016 -0.00174
Li30 -0.00004 0.00017 -0.00188
N1 0.00029 -0.00107 0.00060
N2 -0.07923 0.01109 -0.61479
N3 0.00037 -0.00167 0.00066
N4 -0.00424 0.00577 -0.00562
N5 -0.00052 0.00285 0.00337
N6 0.00792 -0.00211 -0.00451
O1 0.00006 -0.00049 0.00407
O2 -0.00008 0.00036 0.00373
O3 0.00021 -0.00015 0.00405
O4 0.00216 -0.00142 0.00600
O5 -0.00005 0.00043 0.00410
O6 0.00019 -0.00005 0.00377
O7 -0.00009 0.00016 0.00360
O8 -0.00026 0.00728 0.00502
O9 -0.00012 -0.00003 0.00381
O10 -0.00007 -0.00010 0.00400
O11 -0.00013 -0.00020 0.00385
O12 -0.00053 -0.00518 0.00178

N2 moved by -0.00233 -0.00235 -0.01463
H1 -0.00136 0.00020 -0.00354
H2 -0.00019 0.00123 0.00074
H3 0.18061 -0.07727 -0.24338
H4 -0.00143 0.00098 0.00021
H5 -0.00220 -0.00090 -0.00208
H6 0.00156 -0.00180 -0.00035
H7 0.00192 0.00161 -0.00210
H8 -0.00020 -0.00027 0.00025
H9 -0.24033 0.09314 -0.29918
H10 -0.00086 -0.00211 0.00144
H11 0.00290 -0.00095 -0.00132
H12 0.00185 0.00191 0.00297
Li1 0.00001 0.00042 0.00279
Li2 -0.01546 -0.01466 -0.02153
Li3 -0.00005 -0.00084 0.00196
Li4 -0.00003 0.00002 0.00162
Li5 -0.00545 0.00265 -0.00973
Li6 0.00016 0.00063 0.00268
Li7 0.00003 -0.00002 0.00209
Li8 0.00002 -0.00040 0.00220
Li9 0.00005 -0.00007 0.00206
Li10 -0.00007 0.00003 0.00211
Li11 -0.00042 -0.00079 0.00219
Li12 0.00025 0.00123 -0.00435
Li13 -0.00022 0.00084 0.00242
Li14 0.00001 -0.00016 0.00178
Li15 0.00324 -0.00516 -0.00848
Li16 -0.00001 0.00034 0.00082
Li17 -0.00009 -0.00003 0.00181
Li18 -0.00038 0.00048 0.00201
Li19 0.00000 -0.00003 0.00214
Li20 -0.00001 -0.00010 0.00208
Li21 0.00043 0.00040 0.00221
Li22 0.00914 0.00636 -0.01724
Li23 0.00032 0.00006 0.00133
Li24 0.00001 0.00004 0.00167
Li25 0.00026 0.00123 -0.00385
Li26 0.00011 -0.00072 0.00233
Li27 -0.00007 0.00001 0.00202
Li28 0.00053 0.00007 0.00240
Li29 0.00000 -0.00002 0.00215
Li30 -0.00001 -0.00003 0.00200
N1 -0.00064 0.00070 -0.00140
N2 0.07289 -0.00311 0.60325
N3 0.00153 0.00297 -0.00163
N4 0.00038 -0.00725 0.00722
N5 -0.00200 -0.00410 -0.00310
N6 -0.00602 0.00361 0.00690
O1 0.00002 -0.00013 -0.00419
O2 -0.00007 0.00029 -0.00416
O3 0.00017 0.00017 -0.00414
O4 -0.00117 0.00063 -0.00636
O5 -0.00006 -0.00015 -0.00368
O6 0.00019 0.00005 -0.00396
O7 -0.00016 0.00007 -0.00391
O8 -0.00010 -0.00723 -0.00455
O9 -0.00012 0.00017 -0.00359
O10 -0.00006 -0.00013 -0.00391
O11 0.00001 -0.00047 -0.00392
O12 0.00060 0.00634 -0.00224

N3 moved by 0.01500 0.00000 0.00000
H1 -0.00088 0.00063 -0.00154
H2 0.00068 0.00135 0.00343
H3 0.00084 -0.00042 -0.00109
H4 0.00003 0.00245 0.00228
H5 -0.00128 -0.00050 -0.00158
H6 -0.00015 -0.00079 0.00592
H7 0.00339 0.00086 -0.00054
H8 0.37735 -0.08612 -0.28898
H9 -0.00162 0.00002 -0.00088
H10 0.14773 -0.19082 0.14194
H11 -0.00021 0.00073 -0.00113
H12 0.00028 -0.00042 0.00167
Li1 -0.00062 0.00129 0.00054
Li2 0.00028 0.00042 -0.00040
Li3 0.00005 -0.00001 -0.00041
Li4 -0.00039 0.00029 -0.00044
Li5 0.00016 -0.00057 0.00026
Li6 0.00006 0.00009 -0.00006
Li7 -0.00017 -0.00008 0.00081
Li8 0.00850 -0.00261 -0.00564
Li9 0.00004 -0.00009 -0.00006
Li10 -0.00007 -0.00001 0.00000
Li11 0.01015 0.00177 0.00382
Li12 0.00365 -0.00278 -0.00534
Li13 -0.00012 0.00030 -0.00009
Li14 0.00028 -0.00018 -0.00059
Li15 -0.00039 0.00039 0.00011
Li16 0.00016 0.00002 -0.00023
Li17 -0.00018 -0.00027 -0.00089
Li18 0.00468 -0.00344 0.00697
Li19 -0.00001 -0.00007 0.00012
Li20 0.00000 -0.00014 0.00007
Li21 0.01637 0.00424 -0.00479
Li22 -0.00014 -0.00036 -0.00075
Li23 0.00014 -0.00025 -0.00013
Li24 0.00015 -0.00024 0.00011
Li25 0.00006 -0.00007 -0.00073
Li26 0.00003 0.00009 0.00010
Li27 0.00024 0.00024 -0.00003
Li28 0.00100 -0.00088 0.00045
Li29 0.00002 0.00004 0.00009
Li30 -0.00003 0.00005 -0.00008
N1 0.01126 -0.00129 -0.00607
N2 0.00035 -0.00017 0.00000
N3 -0.60150 0.27559 0.15057
N4 0.00095 -0.00163 0.00114
N5 0.00838 0.00499 -0.00409
N6 0.00025 0.00192 0.00222
O1 0.00004 -0.00031 0.00016
O2 -0.00010 0.00016 -0.00004
O3 -0.00169 -0.00191 -0.00152
O4 0.00045 -0.00032 0.00004
O5 -0.00005 0.00012 0.00041
O6 0.00044 0.00024 0.00003
O7 0.01326 0.00035 0.00092
O8 -0.00005 -0.00010 0.00050
O9 -0.00012 0.00009 0.00033
O10 -0.00009 -0.00026 0.00030
O11 -0.00191 -0.00229 0.00272
O12 0.00004 0.00067 0.00005

N3 moved by -0.01500 0.00000 0.00000
H1 0.00149 -0.00183 -0.00150
H2 0.00040 -0.00103 -0.00091
H3 0.00038 0.00001 -0.00155
H4 -0.00127 -0.00271 0.00085
H5 -0.00140 -0.00024 -0.00143
H6 0.00147 0.00113 -0.00333
H7 0.00059 0.00073 -0.00224
H8 -0.35621 0.07701 0.26513
H9 -0.00024 0.00029 -0.00157
H10 -0.14398 0.19680 -0.14560
H11 -0.00051 0.00098 -0.00111
H12 -0.00041 0.00141 0.00016
Li1 0.00064 -0.00119 0.00057
Li2 0.00033 0.00036 -0.00021
Li3 0.00006 0.00004 -0.00018
Li4 0.00035 -0.00031 -0.00028
Li5 -0.00011 -0.00013 0.00057
Li6 0.00006 0.00005 0.00014
Li7 0.00024 0.00012 -0.00050
Li8 -0.00911 0.00341 0.00684
Li9 0.00002 -0.00016 0.00021
Li10 -0.00005 -0.00008 0.00026
Li11 -0.01010 -0.00181 -0.00316
Li12 -0.00400 0.00208 0.00113
Li13 -0.00012 0.00027 0.00015
Li14 -0.00025 -0.00005 0.00029
Li15 -0.00051 0.00000 0.00026
Li16 0.00015 0.00000 0.00010
Li17 0.00003 0.00019 0.00063
Li18 -0.00439 0.00328 -0.00611
Li19 0.00002 -0.00006 0.00035
Li20 -0.00003 -0.00014 0.00026
Li21 -0.01651 -0.00453 0.00679
Li22 0.00015 0.00001 -0.00031
Li23 0.00014 -0.00026 0.00013
Li24 -0.00017 0.00030 -0.00059
Li25 0.00028 -0.00044 0.00034
Li26 0.00003 0.00014 0.00034
Li27 -0.00040 -0.00030 0.00013
Li28 -0.00041 0.00056 -0.00010
Li29 0.00002 0.00010 0.00037
Li30 -0.00002 0.00010 0.00024
N1 -0.01154 0.00124 0.00520
N2 0.00013 -0.00085 0.00133
N3 0.57844 -0.27129 -0.12184
N4 -0.00490 0.00013 0.00047
N5 -0.01079 -0.00669 0.00429
N6 0.00161 -0.00034 0.00030
O1 0.00004 -0.00032 -0.00036
O2 -0.00005 0.00050 -0.00048
O3 0.00209 0.00177 0.00124
O4 0.00052 -0.00047 -0.00039
O5 -0.00006 0.00016 -0.00007
O6 -0.00006 -0.00023 -0.00030
O7 -0.01344 -0.00011 -0.00101
O8 -0.00030 0.00016 -0.00008
O9 -0.00012 0.00006 -0.00019
O10 -0.00004 0.00001 -0.00030
O11 0.00176 0.00172 -0.00289
O12 0.00003 0.00047 -0.00058

N3 moved by 0.00466 0.01426 0.00000
H1 -0.00109 -0.00012 -0.00112
H2 0.00058 -0.00016 -0.00107
H3 0.00109 -0.00179 -0.00054
H4 0.00282 -0.00089 0.00320
H5 -0.00008 -0.00109 -0.00296
H6 -0.00151 0.00001 0.00881
H7 0.00283 0.00203 -0.00125
H8 0.00546 0.02358 -0.02357
H9 -0.00277 -0.00053 -0.00023
H10 -0.11612 0.21122 -0.17923
H11 0.00001 -0.00088 -0.00159
H12 -0.00189 -0.00231 0.00140
Li1 0.00000 -0.00562 0.00013
Li2 0.00068 0.00088 -0.00030
Li3 0.00007 -0.00006 -0.00057
Li4 0.00121 -0.00168 -0.00057
Li5 0.00108 -0.00140 0.00011
Li6 0.00007 0.00007 -0.00016
Li7 0.00057 0.00096 -0.00098
Li8 0.00243 0.00691 0.00051
Li9 0.00003 -0.00033 -0.00022
Li10 -0.00006 -0.00025 -0.00017
Li11 0.00375 0.01366 0.00218
Li12 -0.00222 0.00403 -0.00685
Li13 -0.00012 0.00029 -0.00019
Li14 -0.00055 0.00084 -0.00168
Li15 -0.00075 0.00076 0.00037
Li16 0.00020 0.00012 -0.00048
Li17 0.00058 0.00071 0.00079
Li18 -0.00257 0.01035 -0.00284
Li19 -0.00001 0.00006 -0.00016
Li20 -0.00001 -0.00001 -0.00024
Li21 0.00877 0.01803 -0.00427
Li22 -0.00109 -0.00124 -0.00099
Li23 0.00013 -0.00017 -0.00034
Li24 -0.00069 0.00079 0.00071
Li25 -0.00033 0.00039 -0.00134
Li26 0.00001 0.00004 -0.00005
Li27 -0.00133 -0.00174 -0.00020
Li28 0.00028 -0.00701 0.00065
Li29 0.00002 0.00015 0.00005
Li30 -0.00003 0.00015 -0.00009
N1 0.00494 0.01058 -0.00639
N2 0.00105 0.00213 -0.00235
N3 0.08613 -0.30280 0.20748
N4 0.00110 -0.00352 0.00167
N5 0.00724 0.01193 -0.00049
N6 0.00046 0.00559 0.00823
O1 0.00004 -0.00024 0.00035
O2 -0.00007 0.00088 0.00079
O3 -0.00087 0.00689 0.00889
O4 0.00048 0.00007 0.00034
O5 -0.00005 0.00016 0.00083
O6 0.00018 -0.00106 0.00032
O7 0.00022 -0.00669 0.00060
O8 -0.00013 -0.00049 0.00073
O9 -0.00012 0.00000 0.00068
O10 -0.00006 0.00055 0.00014
O11 -0.00016 0.00633 -0.00701
O12 0.00012 0.00094 0.00047

N3 moved by -0.00466 -0.01426 0.00000
H1 0.00168 -0.00100 -0.00193
H2 0.00046 0.00035 0.00354
H3 0.00015 0.00137 -0.00208
H4 -0.00396 0.00059 -0.00004
H5 -0.00260 0.00035 -0.00006
H6 0.00270 0.00047 -0.00616
H7 0.00116 -0.00044 -0.00154
H8 -0.01314 -0.02293 0.03053
H9 0.00088 0.00085 -0.00219
H10 0.10701 -0.21035 0.17257
H11 -0.00073 0.00260 -0.00064
H12 0.00178 0.00333 0.00044
Li1 0.00002 0.00565 0.00098
Li2 -0.00006 -0.00008 -0.00032
Li3 0.00004 0.00010 -0.00002
Li4 -0.00124 0.00165 -0.00016
Li5 -0.00103 0.00070 0.00073
Li6 0.00005 0.00007 0.00024
Li7 -0.00047 -0.00088 0.00127
Li8 -0.00260 -0.00657 0.00020
Li9 0.00003 0.00008 0.00036
Li10 -0.00006 0.00016 0.00042
Li11 -0.00367 -0.01328 -0.00117
Li12 0.00181 -0.00500 0.00237
Li13 -0.00011 0.00028 0.00024
Li14 0.00054 -0.00104 0.00137
Li15 -0.00016 -0.00036 -0.00001
Li16 0.00012 -0.00010 0.00035
Li17 -0.00076 -0.00081 -0.00104
Li18 0.00270 -0.01030 0.00368
Li19 0.00002 -0.00018 0.00062
Li20 -0.00002 -0.00026 0.00057
Li21 -0.00936 -0.01849 0.00691
Li22 0.00110 0.00089 -0.00008
Li23 0.00016 -0.00033 0.00034
Li24 0.00070 -0.00076 -0.00121
Li25 0.00068 -0.00091 0.00093
Li26 0.00005 0.00019 0.00049
Li27 0.00116 0.00166 0.00028
Li28 0.00031 0.00661 -0.00031
Li29 0.00002 -0.00001 0.00040
Li30 -0.00002 -0.00001 0.00025
N1 -0.00509 -0.01067 0.00546
N2 -0.00056 -0.00316 0.00364
N3 -0.06708 0.30250 -0.20659
N4 -0.00499 0.00196 0.00005
N5 -0.00980 -0.01330 0.00067
N6 0.00139 -0.00401 -0.00575
O1 0.00004 -0.00039 -0.00054
O2 -0.00007 -0.00024 -0.00128
O3 0.00126 -0.00689 -0.00893
O4 0.00048 -0.00087 -0.00067
O5 -0.00006 0.00012 -0.00048
O6 0.00019 0.00106 -0.00059
O7 -0.00062 0.00688 -0.00111
O8 -0.00022 0.00056 -0.00030
O9 -0.00012 0.00015 -0.00053
O10 -0.00007 -0.00077 -0.00013
O11 0.00003 -0.00697 0.00691
O12 -0.00005 0.00021 -0.00099

N3 moved by 0.00233 0.00235 0.01463
H1 -0.00062 0.00194 -0.00102
H2 0.00137 0.00020 0.00338
H3 0.00114 0.00042 -0.00027
H4 0.00032 0.00002 0.00209
H5 -0.00026 -0.00199 -0.00242
H6 0.00087 0.00061 0.00413
H7 0.00111 -0.00059 -0.00150
H8 -0.18431 0.02483 0.19527
H9 0.00000 0.00219 0.00005
H10 0.09299 -0.17811 0.19451
H11 -0.00010 0.00092 -0.00010
H12 -0.00033 -0.00200 0.00220
Li1 0.00023 -0.00088 0.00363
Li2 0.00067 0.00135 -0.00312
Li3 0.00007 0.00008 -0.00266
Li4 0.00030 -0.00041 -0.00206
Li5 0.00007 -0.00036 -0.00173
Li6 0.00007 0.00010 -0.00234
Li7 0.00011 -0.00067 -0.00281
Li8 -0.00344 0.00599 0.00998
Li9 0.00003 -0.00017 -0.00229
Li10 -0.00006 -0.00009 -0.00223
Li11 0.00639 0.00606 0.01555
Li12 -0.00491 -0.00362 0.00287
Li13 -0.00011 0.00031 -0.00237
Li14 -0.00007 -0.00082 -0.00352
Li15 -0.00071 0.00090 -0.00252
Li16 0.00016 -0.00010 -0.00259
Li17 0.00017 0.00108 -0.00276
Li18 0.00641 -0.00164 0.01291
Li19 0.00005 -0.00017 -0.00226
Li20 -0.00006 -0.00025 -0.00233
Li21 -0.00760 -0.00526 0.01809
Li22 -0.00019 -0.00040 -0.00266
Li23 0.00013 -0.00034 -0.00239
Li24 -0.00022 0.00119 -0.00276
Li25 0.00027 -0.00103 -0.00349
Li26 0.00000 0.00017 -0.00213
Li27 -0.00041 -0.00044 -0.00169
Li28 0.00046 -0.00193 0.00349
Li29 -0.00002 0.00022 -0.00219
Li30 0.00002 0.00023 -0.00233
N1 -0.00075 0.00547 -0.00823
N2 -0.00090 -0.00501 0.00227
N3 0.08157 0.14287 -0.45960
N4 0.00138 -0.00063 0.00574
N5 0.00529 0.00131 -0.00910
N6 0.00073 0.00668 0.00594
O1 0.00003 -0.00041 0.00466
O2 -0.00009 0.00081 0.00447
O3 -0.00062 0.00859 0.00507
O4 0.00048 -0.00060 0.00468
O5 -0.00006 0.00024 0.00506
O6 0.00025 -0.00026 0.00515
O7 0.00325 -0.00156 0.00754
O8 -0.00038 0.00002 0.00534
O9 -0.00012 0.00006 0.00497
O10 -0.00007 -0.00029 0.00452
O11 -0.00016 -0.00544 0.00140
O12 0.00015 0.00062 0.00447

N3 moved by -0.00233 -0.00235 -0.01463
H1 0.00126 -0.00310 -0.00205
H2 -0.00033 0.00006 -0.00096
H3 0.00007 -0.00084 -0.00237
H4 -0.00160 -0.00036 0.00098
H5 -0.00245 0.00128 -0.00059
H6 0.00042 -0.00014 -0.00172
H7 0.00284 0.00221 -0.00129
H8 0.19301 -0.02426 -0.19216
H9 -0.00188 -0.00191 -0.00253
H10 -0.09558 0.18770 -0.19256
H11 -0.00063 0.00078 -0.00215
H12 0.00019 0.00305 -0.00042
Li1 -0.00020 0.00097 -0.00244
Li2 -0.00006 -0.00058 0.00253
Li3 0.00004 -0.00005 0.00208
Li4 -0.00034 0.00039 0.00135
Li5 -0.00003 -0.00033 0.00258
Li6 0.00005 0.00004 0.00244
Li7 -0.00002 0.00072 0.00312
Li8 0.00273 -0.00522 -0.00891
Li9 0.00003 -0.00009 0.00244
Li10 -0.00006 0.00001 0.00249
Li11 -0.00583 -0.00538 -0.01420
Li12 0.00455 0.00273 -0.00750
Li13 -0.00013 0.00026 0.00244
Li14 0.00008 0.00060 0.00323
Li15 -0.00020 -0.00052 0.00291
Li16 0.00016 0.00012 0.00247
Li17 -0.00034 -0.00117 0.00250
Li18 -0.00606 0.00121 -0.01201
Li19 -0.00004 0.00004 0.00274
Li20 0.00003 -0.00003 0.00267
Li21 0.00765 0.00523 -0.01651
Li22 0.00022 0.00007 0.00160
Li23 0.00015 -0.00016 0.00240
Li24 0.00023 -0.00114 0.00227
Li25 0.00008 0.00053 0.00312
Li26 0.00005 0.00006 0.00257
Li27 0.00025 0.00038 0.00179
Li28 0.00014 0.00161 -0.00307
Li29 0.00006 -0.00007 0.00265
Li30 -0.00007 -0.00009 0.00250
N1 0.00031 -0.00586 0.00742
N2 0.00140 0.00405 -0.00093
N3 -0.08605 -0.15234 0.45638
N4 -0.00539 -0.00093 -0.00409
N5 -0.00774 -0.00269 0.00934
N6 0.00114 -0.00525 -0.00348
O1 0.00004 -0.00022 -0.00488
O2 -0.00006 -0.00016 -0.00500
O3 0.00101 -0.00853 -0.00527
O4 0.00049 -0.00019 -0.00503
O5 -0.00005 0.00004 -0.00473
O6 0.00012 0.00027 -0.00543
O7 -0.00349 0.00180 -0.00788
O8 0.00003 0.00005 -0.00495
O9 -0.00012 0.00008 -0.00484
O10 -0.00006 0.00006 -0.00453
O11 0.00004 0.00471 -0.00153
O12 -0.00009 0.00052 -0.00502

N4 moved by 0.01500 0.00000 0.00000
H1 0.05817 0.08214 0.05224
H2 0.00014 -0.00001 0.00138
H3 0.00170 -0.00440 -0.00169
H4 -0.00049 -0.00013 0.00164
H5 -0.00181 0.00012 -0.00133
H6 0.00002 0.00049 0.00209
H7 0.50597 0.12165 -0.11883
H8 -0.00118 -0.00101 0.00142
H9 0.00027 0.00247 0.00235
H10 -0.00052 -0.00302 -0.00021
H11 0.00045 0.00004 -0.00043
H12 0.00014 0.00084 0.00083
Li1 0.00013 0.00022 0.00054
Li2 0.01426 0.00784 -0.00817
Li3 -0.00005 -0.00005 -0.00050
Li4 -0.00002 0.00000 -0.00048
Li5 -0.00038 -0.00087 0.00077
Li6 0.00036 -0.00012 0.00033
Li7 0.00004 -0.00001 0.00000
Li8 0.00023 -0.00013 0.00007
Li9 0.00004 -0.00015 -0.00005
Li10 -0.00007 -0.00007 0.00002
Li11 -0.00038 -0.00046 0.00022
Li12 0.01499 -0.00850 0.00613
Li13 -0.00037 0.00019 -0.00071
Li14 0.00001 -0.00015 -0.00031
Li15 0.00553 -0.00449 0.00542
Li16 -0.00046 -0.00012 -0.00109
Li17 -0.00008 -0.00002 -0.00031
Li18 -0.00025 0.00041 -0.00005
Li19 -0.00002 -0.00002 0.00011
Li20 0.00000 -0.00011 0.00003
Li21 0.00033 0.00022 0.00020
Li22 0.00029 0.00057 0.00001
Li23 0.00053 0.00001 0.00000
Li24 0.00000 0.00005 -0.00042
Li25 0.01339 -0.00264 -0.00377
Li26 0.00007 0.00009 0.00002
Li27 -0.00008 -0.00002 -0.00008
Li28 0.00018 -0.00003 0.00006
Li29 0.00002 0.00006 0.00004
Li30 -0.00003 0.00007 -0.00010
N1 -0.00026 -0.00038 -0.00121
N2 0.01136 0.00346 -0.00411
N3 0.00387 0.00294 0.00223
N4 -0.63301 -0.19034 0.06486
N5 -0.00195 -0.00095 0.00012
N6 0.00418 -0.00694 0.00026
O1 0.00002 -0.00005 0.00023
O2 -0.00007 0.00033 0.00001
O3 0.00014 0.00014 0.00013
O4 -0.00112 -0.00113 0.00029
O5 0.00006 0.00009 0.00046
O6 0.00019 0.00000 0.00020
O7 0.00005 0.00020 0.00025
O8 0.00658 0.00038 -0.00327
O9 -0.00014 -0.00012 0.00044
O10 -0.00007 -0.00013 0.00031
O11 -0.00007 -0.00058 0.00023
O12 -0.00087 0.00212 0.00114

N4 moved by -0.01500 0.00000 0.00000
H1 -0.06142 -0.08841 -0.05926
H2 0.00086 0.00023 0.00107
H3 -0.00049 0.00407 -0.00093
H4 -0.00077 -0.00019 0.00148
H5 -0.00085 -0.00069 -0.00175
H6 0.00123 -0.00003 0.00042
H7 -0.55040 -0.13991 0.12907
H8 -0.00009 0.00145 0.00090
H9 -0.00220 -0.00224 -0.00485
H10 0.00161 0.00195 0.00176
H11 -0.00121 0.00165 -0.00179
H12 -0.00028 0.00021 0.00098
Li1 -0.00011 -0.00014 0.00063
Li2 -0.01327 -0.00650 0.00685
Li3 0.00018 0.00011 -0.00009
Li4 -0.00001 -0.00003 -0.00025
Li5 0.00044 0.00025 0.00008
Li6 -0.00023 0.00025 -0.00027
Li7 0.00005 0.00006 0.00029
Li8 -0.00017 0.00034 0.00058
Li9 0.00002 -0.00011 0.00019
Li10 -0.00004 -0.00002 0.00023
Li11 -0.00009 0.00015 0.00016
Li12 -0.01470 0.00729 -0.00946
Li13 0.00011 0.00037 0.00076
Li14 -0.00001 -0.00007 0.00000
Li15 -0.00693 0.00511 -0.00556
Li16 0.00078 0.00014 0.00100
Li17 -0.00009 -0.00007 0.00005
Li18 -0.00002 -0.00007 0.00052
Li19 0.00003 -0.00011 0.00035
Li20 -0.00003 -0.00017 0.00030
Li21 0.00010 0.00007 0.00127
Li22 -0.00029 -0.00088 -0.00109
Li23 -0.00025 -0.00053 0.00000
Li24 0.00001 0.00000 -0.00009
Li25 -0.01297 0.00166 0.00289
Li26 -0.00003 0.00016 0.00041
Li27 -0.00008 -0.00005 0.00016
Li28 0.00042 -0.00030 0.00033
Li29 0.00002 0.00008 0.00040
Li30 -0.00002 0.00008 0.00025
N1 -0.00010 0.00006 0.00034
N2 -0.01101 -0.00432 0.00545
N3 -0.00197 -0.00157 -0.00306
N4 0.68157 0.21399 -0.07112
N5 -0.00059 -0.00041 0.00002
N6 -0.00246 0.00831 0.00226
O1 0.00005 -0.00058 -0.00041
O2 -0.00007 0.00032 -0.00050
O3 0.00025 -0.00011 -0.00029
O4 0.00210 0.00020 -0.00047
O5 -0.00017 0.00020 -0.00010
O6 0.00018 0.00000 -0.00045
O7 -0.00030 0.00002 -0.00062
O8 -0.00709 -0.00026 0.00361
O9 -0.00009 0.00025 -0.00028
O10 -0.00006 -0.00011 -0.00029
O11 -0.00004 -0.00010 -0.00036
O12 0.00099 -0.00106 -0.00174

N4 moved by 0.00466 0.01426 0.00000
H1 0.06172 0.34893 0.30466
H2 -0.00155 -0.00151 0.00230
H3 -0.00148 -0.00272 -0.00270
H4 -0.00053 -0.00134 0.00092
H5 -0.00115 0.00000 -0.00160
H6 0.00086 0.00108 0.00073
H7 0.32488 0.11549 -0.05427
H8 -0.00232 0.00162 0.00114
H9 -0.00105 -0.00120 -0.00519
H10 0.00131 -0.00086 -0.00071
H11 0.00093 -0.00010 -0.00225
H12 -0.00029 -0.00098 0.00081
Li1 -0.00065 -0.00070 0.00091
Li2 0.00772 0.01290 -0.00654
Li3 -0.00116 -0.00149 0.00007
Li4 -0.00002 -0.00008 0.00012
Li5 -0.00032 -0.00592 0.00001
Li6 -0.00035 0.00098 0.00158
Li7 0.00004 0.00007 0.00053
Li8 -0.00007 0.00049 0.00057
Li9 0.00004 -0.00003 0.00065
Li10 -0.00007 0.00006 0.00071
Li11 -0.00010 0.00018 0.00030
Li12 0.00052 0.01213 -0.00728
Li13 0.00034 0.00115 0.00118
Li14 0.00000 -0.00007 0.00022
Li15 0.00053 0.00950 0.00313
Li16 -0.00097 0.00047 -0.00195
Li17 -0.00009 -0.00002 0.00035
Li18 -0.00065 0.00073 0.00124
Li19 -0.00004 0.00005 0.00056
Li20 0.00002 -0.00004 0.00049
Li21 0.00071 0.00056 0.00180
Li22 0.00046 -0.00578 -0.00084
Li23 0.00091 0.00044 -0.00078
Li24 0.00001 0.00005 0.00024
Li25 0.00168 0.01250 0.00305
Li26 0.00118 -0.00139 0.00059
Li27 -0.00008 -0.00010 0.00051
Li28 0.00106 -0.00102 0.00081
Li29 0.00005 -0.00012 0.00068
Li30 -0.00005 -0.00011 0.00055
N1 -0.00069 0.00014 0.00049
N2 0.00274 0.01295 0.00372
N3 0.00102 -0.00107 0.00104
N4 -0.39175 -0.52284 -0.23434
N5 -0.00042 0.00371 -0.00477
N6 -0.00531 0.00592 0.00278
O1 0.00006 0.00027 -0.00134
O2 -0.00007 0.00028 -0.00112
O3 0.00016 0.00043 -0.00089
O4 0.00022 0.00640 -0.00976
O5 0.00003 -0.00085 -0.00058
O6 0.00019 0.00002 -0.00094
O7 -0.00005 -0.00035 -0.00108
O8 0.00266 -0.00587 -0.00283
O9 -0.00021 0.00067 -0.00047
O10 -0.00006 -0.00008 -0.00101
O11 -0.00002 -0.00017 -0.00117
O12 -0.00051 0.00662 0.00495

N4 moved by -0.00466 -0.01426 0.00000
H1 -0.05835 -0.33174 -0.28089
H2 0.00260 0.00174 0.00015
H3 0.00267 0.00225 0.00001
H4 -0.00073 0.00100 0.00218
H5 -0.00152 -0.00071 -0.00140
H6 0.00041 -0.00060 0.00176
H7 -0.33659 -0.11068 0.05466
H8 0.00108 -0.00122 0.00123
H9 -0.00076 0.00152 0.00270
H10 -0.00026 -0.00017 0.00224
H11 -0.00171 0.00180 0.00000
H12 0.00014 0.00204 0.00099
Li1 0.00068 0.00077 0.00024
Li2 -0.00636 -0.01133 0.00517
Li3 0.00126 0.00152 -0.00067
Li4 -0.00001 0.00006 -0.00086
Li5 0.00036 0.00520 0.00089
Li6 0.00047 -0.00081 -0.00152
Li7 0.00005 -0.00001 -0.00025
Li8 0.00012 -0.00027 0.00008
Li9 0.00002 -0.00022 -0.00053
Li10 -0.00005 -0.00014 -0.00048
Li11 -0.00036 -0.00048 0.00007
Li12 -0.00039 -0.01275 0.00357
Li13 -0.00057 -0.00055 -0.00115
Li14 0.00000 -0.00015 -0.00055
Li15 -0.00148 -0.00903 -0.00267
Li16 0.00129 -0.00049 0.00180
Li17 -0.00008 -0.00007 -0.00063
Li18 0.00039 -0.00041 -0.00078
Li19 0.00005 -0.00018 -0.00011
Li20 -0.00005 -0.00024 -0.00018
Li21 -0.00030 -0.00028 -0.00033
Li22 -0.00043 0.00540 -0.00017
Li23 -0.00063 -0.00098 0.00074
Li24 0.00000 -0.00001 -0.00075
Li25 -0.00110 -0.01323 -0.00367
Li26 -0.00112 0.00161 -0.00016
Li27 -0.00009 0.00004 -0.00044
Li28 -0.00047 0.00068 -0.00043
Li29 -0.00001 0.00026 -0.00024
Li30 0.00000 0.00026 -0.00041
N1 0.00032 -0.00049 -0.00133
N2 -0.00219 -0.01379 -0.00241
N3 0.00088 0.00246 -0.00195
N4 0.39981 0.49906 0.20688
N5 -0.00212 -0.00512 0.00502
N6 0.00704 -0.00432 -0.00034
O1 0.00001 -0.00091 0.00118
O2 -0.00008 0.00037 0.00065
O3 0.00023 -0.00041 0.00076
O4 0.00073 -0.00726 0.00928
O5 -0.00014 0.00113 0.00098
O6 0.00019 -0.00001 0.00071
O7 -0.00020 0.00058 0.00073
O8 -0.00310 0.00591 0.00336
O9 -0.00003 -0.00050 0.00065
O10 -0.00006 -0.00015 0.00106
O11 -0.00009 -0.00050 0.00107
O12 0.00060 -0.00543 -0.00552

N4 moved by 0.00233 0.00235 0.01463
H1 0.03324 0.34508 0.31469
H2 0.00245 0.00270 0.00225
H3 0.00152 -0.00093 -0.00112
H4 0.00016 0.00001 0.00285
H5 -0.00244 -0.00056 0.00193
H6 0.00175 -0.00204 0.00303
H7 0.03232 0.03759 0.03059
H8 0.00171 0.00116 0.00011
H9 -0.00246 -0.00023 -0.00030
H10 -0.00042 -0.00379 0.00148
H11 0.00003 0.00270 -0.00048
H12 0.00011 0.00045 0.00235
Li1 -0.00004 -0.00002 -0.00122
Li2 0.00138 -0.00260 0.01273
Li3 0.00015 0.00014 -0.00198
Li4 -0.00002 0.00002 -0.00269
Li5 -0.00002 -0.00122 0.00334
Li6 0.00023 0.00088 -0.00275
Li7 0.00002 -0.00012 -0.00228
Li8 0.00046 -0.00120 -0.00257
Li9 0.00006 -0.00001 -0.00235
Li10 -0.00009 0.00006 -0.00228
Li11 -0.00046 -0.00113 -0.00234
Li12 0.00703 -0.00526 0.01617
Li13 -0.00024 0.00115 -0.00314
Li14 0.00003 -0.00027 -0.00258
Li15 0.00362 -0.00211 0.01388
Li16 -0.00034 -0.00165 -0.00356
Li17 -0.00006 0.00009 -0.00255
Li18 -0.00036 0.00130 -0.00282
Li19 -0.00002 -0.00022 -0.00218
Li20 0.00001 -0.00029 -0.00226
Li21 0.00025 0.00136 -0.00243
Li22 0.00002 0.00006 0.00248
Li23 0.00022 -0.00121 -0.00280
Li24 -0.00002 0.00016 -0.00267
Li25 -0.00412 0.00684 0.01540
Li26 -0.00011 0.00024 -0.00145
Li27 -0.00008 -0.00001 -0.00227
Li28 0.00011 0.00004 -0.00166
Li29 0.00002 0.00010 -0.00209
Li30 -0.00002 0.00011 -0.00223
N1 -0.00164 0.00312 -0.00078
N2 0.00160 0.00002 -0.00544
N3 0.00160 0.00135 0.00488
N4 -0.07593 -0.37106 -0.41158
N5 -0.00212 -0.00689 0.00265
N6 0.00120 -0.00103 -0.00841
O1 0.00002 -0.00066 0.00450
O2 -0.00008 0.00040 0.00455
O3 0.00019 0.00043 0.00451
O4 -0.00045 -0.00779 0.00330
O5 -0.00004 0.00021 0.00544
O6 0.00019 0.00006 0.00468
O7 -0.00018 0.00023 0.00512
O8 0.00067 -0.00063 0.00607
O9 -0.00013 0.00027 0.00464
O10 -0.00006 -0.00024 0.00473
O11 -0.00006 -0.00082 0.00452
O12 -0.00034 0.00567 0.00234

N4 moved by -0.00233 -0.00235 -0.01463
H1 -0.02870 -0.31544 -0.30271
H2 -0.00142 -0.00245 0.00026
H3 -0.00026 0.00043 -0.00150
H4 -0.00139 -0.00035 0.00029
H5 -0.00028 -0.00018 -0.00493
H6 -0.00043 0.00242 -0.00050
H7 -0.02051 -0.03313 -0.03471
H8 -0.00284 -0.00067 0.00228
H9 0.00059 0.00053 -0.00206
H10 0.00143 0.00266 0.00008
H11 -0.00076 -0.00096 -0.00174
H12 -0.00025 0.00056 -0.00049
Li1 0.00006 0.00009 0.00236
Li2 -0.00030 0.00380 -0.01336
Li3 -0.00004 -0.00011 0.00136
Li4 -0.00002 -0.00004 0.00192
Li5 0.00007 0.00051 -0.00249
Li6 -0.00011 -0.00074 0.00278
Li7 0.00007 0.00017 0.00253
Li8 -0.00041 0.00138 0.00315
Li9 0.00000 -0.00024 0.00244
Li10 -0.00002 -0.00014 0.00248
Li11 0.00000 0.00079 0.00266
Li12 -0.00657 0.00432 -0.01954
Li13 0.00001 -0.00057 0.00316
Li14 -0.00003 0.00005 0.00223
Li15 -0.00540 0.00320 -0.01417
Li16 0.00066 0.00167 0.00339
Li17 -0.00011 -0.00017 0.00225
Li18 0.00009 -0.00092 0.00323
Li19 0.00003 0.00009 0.00260
Li20 -0.00004 0.00001 0.00254
Li21 0.00017 -0.00103 0.00383
Li22 -0.00001 -0.00041 -0.00354
Li23 0.00006 0.00070 0.00276
Li24 0.00003 -0.00011 0.00213
Li25 0.00526 -0.00806 -0.01630
Li26 0.00017 -0.00001 0.00184
Li27 -0.00008 -0.00006 0.00232
Li28 0.00049 -0.00039 0.00203
Li29 0.00002 0.00004 0.00250
Li30 -0.00003 0.00003 0.00235
N1 0.00123 -0.00331 -0.00006
N2 -0.00092 -0.00085 0.00659
N3 0.00031 0.00001 -0.00566
N4 0.05930 0.33577 0.40005
N5 -0.00041 0.00540 -0.00251
N6 0.00056 0.00261 0.01080
O1 0.00006 0.00003 -0.00461
O2 -0.00007 0.00026 -0.00496
O3 0.00020 -0.00039 -0.00459
O4 0.00142 0.00696 -0.00354
O5 -0.00007 0.00007 -0.00500
O6 0.00019 -0.00005 -0.00486
O7 -0.00007 -0.00001 -0.00539
O8 -0.00109 0.00070 -0.00557
O9 -0.00011 -0.00012 -0.00440
O10 -0.00006 0.00001 -0.00464
O11 -0.00006 0.00013 -0.00457
O12 0.00042 -0.00449 -0.00282

N5 moved by 0.01500 0.00000 0.00000
H1 0.00046 -0.00070 -0.00151
H2 0.35967 -0.07715 0.26413
H3 -0.00010 -0.00031 -0.00166
H4 -0.00129 -0.00121 -0.00296
H5 0.00005 -0.00032 -0.00239
H6 0.00125 0.00271 0.00052
H7 0.00205 0.00067 -0.00133
H8 -0.00053 0.00131 -0.00093
H9 -0.00069 -0.00005 -0.00146
H10 0.00088 -0.00137 0.00004
H11 -0.00157 0.00209 -0.00109
H12 0.14423 -0.19446 -0.14738
Li1 0.00987 0.00176 -0.00289
Li2 0.00016 0.00021 -0.00009
Li3 0.00006 0.00003 -0.00018
Li4 0.00023 -0.00007 0.00009
Li5 0.00008 -0.00016 0.00049
Li6 0.00006 0.00005 0.00015
Li7 0.00037 0.00030 0.00024
Li8 0.00073 -0.00059 0.00003
Li9 0.00002 -0.00014 0.00018
Li10 -0.00004 -0.00005 0.00022
Li11 -0.00087 0.00109 0.00017
Li12 0.00399 -0.00268 0.00115
Li13 -0.00012 0.00026 0.00014
Li14 -0.00037 0.00019 -0.00007
Li15 -0.00032 -0.00003 0.00033
Li16 0.00016 0.00002 0.00009
Li17 -0.00021 -0.00028 0.00062
Li18 0.00389 -0.00275 -0.00596
Li19 0.00001 -0.00003 0.00037
Li20 -0.00003 -0.00010 0.00030
Li21 0.01678 0.00454 0.00651
Li22 -0.00002 -0.00015 -0.00044
Li23 0.00014 -0.00024 0.00013
Li24 0.00019 -0.00024 -0.00057
Li25 0.00006 -0.00007 0.00033
Li26 0.00002 0.00013 0.00032
Li27 -0.00027 -0.00011 -0.00068
Li28 0.01015 -0.00412 0.00730
Li29 0.00002 0.00004 0.00036
Li30 -0.00003 0.00005 0.00024
N1 0.01085 -0.00132 0.00514
N2 0.00036 -0.00017 0.00135
N3 0.01048 0.00667 0.00375
N4 -0.00266 0.00033 -0.00008
N5 -0.58228 0.26995 -0.11882
N6 0.00393 -0.00008 0.00092
O1 0.00004 -0.00030 -0.00033
O2 -0.00010 0.00014 -0.00047
O3 -0.00170 -0.00172 0.00127
O4 0.00044 -0.00032 -0.00037
O5 -0.00006 0.00014 -0.00006
O6 0.00016 -0.00012 -0.00043
O7 -0.00192 -0.00194 -0.00298
O8 -0.00017 0.00013 -0.00009
O9 -0.00012 0.00007 -0.00019
O10 0.00018 0.00013 -0.00016
O11 0.01329 -0.00010 -0.00080
O12 0.00016 0.00044 -0.00055

N5 moved by -0.01500 0.00000 0.00000
H1 0.00016 -0.00044 -0.00154
H2 -0.38158 0.08703 -0.28799
H3 0.00131 -0.00009 -0.00097
H4 -0.00002 0.00101 0.00614
H5 -0.00272 -0.00042 -0.00060
H6 0.00000 -0.00230 0.00203
H7 0.00194 0.00092 -0.00148
H8 -0.00076 -0.00099 0.00339
H9 -0.00118 0.00037 -0.00100
H10 0.00016 0.00038 0.00153
H11 0.00085 -0.00032 -0.00114
H12 -0.14710 0.18861 0.14393
Li1 -0.01035 -0.00194 0.00433
Li2 0.00045 0.00057 -0.00052
Li3 0.00005 0.00001 -0.00040
Li4 -0.00029 0.00006 -0.00080
Li5 -0.00004 -0.00054 0.00035
Li6 0.00006 0.00009 -0.00007
Li7 -0.00028 -0.00025 0.00007
Li8 -0.00068 0.00079 0.00058
Li9 0.00004 -0.00011 -0.00004
Li10 -0.00007 -0.00003 0.00004
Li11 0.00042 -0.00141 0.00015
Li12 -0.00371 0.00219 -0.00536
Li13 -0.00012 0.00031 -0.00008
Li14 0.00038 -0.00041 -0.00022
Li15 -0.00058 0.00042 0.00003
Li16 0.00015 -0.00001 -0.00022
Li17 0.00002 0.00018 -0.00088
Li18 -0.00470 0.00356 0.00681
Li19 0.00000 -0.00010 0.00010
Li20 0.00000 -0.00017 0.00003
Li21 -0.01581 -0.00369 -0.00452
Li22 0.00004 -0.00020 -0.00063
Li23 0.00014 -0.00027 -0.00013
Li24 -0.00016 0.00028 0.00009
Li25 0.00029 -0.00045 -0.00072
Li26 0.00003 0.00010 0.00012
Li27 0.00014 0.00006 0.00078
Li28 -0.00887 0.00317 -0.00634
Li29 0.00002 0.00010 0.00009
Li30 -0.00002 0.00010 -0.00008
N1 -0.01131 0.00071 -0.00601
N2 0.00014 -0.00085 -0.00002
N3 -0.00868 -0.00499 -0.00468
N4 -0.00130 -0.00190 0.00181
N5 0.60532 -0.27446 0.14880
N6 -0.00206 0.00159 0.00149
O1 0.00003 -0.00032 0.00013
O2 -0.00005 0.00049 -0.00005
O3 0.00208 0.00190 -0.00155
O4 0.00052 -0.00048 0.00003
O5 -0.00005 0.00014 0.00041
O6 0.00022 0.00014 0.00015
O7 0.00170 0.00207 0.00256
O8 -0.00018 -0.00005 0.00051
O9 -0.00012 0.00008 0.00033
O10 -0.00032 -0.00036 0.00016
O11 -0.01348 -0.00058 0.00097
O12 -0.00009 0.00070 0.00001

N5 moved by 0.00466 0.01426 0.00000
H1 0.00067 -0.00228 -0.00107
H2 0.01374 0.02292 0.03065
H3 -0.00126 -0.00082 -0.00230
H4 -0.00253 -0.00063 -0.00585
H5 -0.00053 0.00084 -0.00163
H6 0.00391 -0.00054 -0.00029
H7 0.00327 0.00004 0.00005
H8 -0.00055 -0.00005 0.00352
H9 -0.00042 -0.00143 -0.00199
H10 -0.00131 -0.00337 0.00030
H11 -0.00175 0.00128 -0.00149
H12 -0.10483 0.20594 0.17276
Li1 0.00341 0.01324 -0.00077
Li2 -0.00080 -0.00068 0.00014
Li3 0.00004 0.00006 -0.00010
Li4 -0.00055 0.00092 0.00116
Li5 -0.00028 0.00023 0.00023
Li6 0.00004 0.00000 0.00033
Li7 -0.00118 -0.00162 0.00040
Li8 0.00003 -0.00656 -0.00018
Li9 0.00001 -0.00002 0.00047
Li10 -0.00004 0.00007 0.00053
Li11 -0.00025 -0.00573 0.00058
Li12 -0.00191 0.00434 0.00236
Li13 -0.00010 0.00021 0.00032
Li14 0.00122 -0.00175 0.00005
Li15 0.00061 -0.00086 0.00049
Li16 0.00018 0.00008 0.00034
Li17 0.00058 0.00072 -0.00104
Li18 -0.00276 0.01036 0.00348
Li19 0.00002 -0.00025 0.00053
Li20 -0.00002 -0.00034 0.00047
Li21 0.00947 0.01846 0.00670
Li22 0.00038 0.00033 -0.00054
Li23 0.00014 -0.00022 0.00033
Li24 -0.00069 0.00079 -0.00120
Li25 -0.00033 0.00038 0.00094
Li26 0.00005 0.00016 0.00041
Li27 0.00044 0.00090 0.00118
Li28 0.00276 0.00677 -0.00011
Li29 0.00003 0.00017 0.00039
Li30 -0.00004 0.00017 0.00024
N1 0.00458 0.01045 0.00541
N2 0.00104 0.00212 0.00371
N3 0.00949 0.01328 0.00016
N4 -0.00244 0.00406 -0.00613
N5 0.06468 -0.29733 -0.20570
N6 0.00401 -0.00193 0.00038
O1 0.00004 -0.00037 -0.00062
O2 -0.00008 0.00089 -0.00129
O3 -0.00086 0.00683 -0.00892
O4 0.00048 0.00004 -0.00068
O5 -0.00005 0.00017 -0.00053
O6 0.00018 0.00064 -0.00027
O7 -0.00021 0.00662 0.00668
O8 -0.00009 0.00042 -0.00052
O9 -0.00012 0.00011 -0.00040
O10 -0.00007 -0.00119 -0.00044
O11 0.00042 -0.00711 -0.00096
O12 0.00008 0.00004 -0.00076

N5 moved by -0.00466 -0.01426 0.00000
H1 -0.00006 0.00113 -0.00197
H2 -0.00625 -0.02291 -0.02367
H3 0.00250 0.00041 -0.00031
H4 0.00135 0.00029 0.00908
H5 -0.00215 -0.00158 -0.00137
H6 -0.00275 0.00098 0.00286
H7 0.00072 0.00156 -0.00286
H8 -0.00070 0.00051 -0.00110
H9 -0.00146 0.00175 -0.00044
H10 0.00232 0.00235 0.00128
H11 0.00105 0.00041 -0.00075
H12 0.11455 -0.20644 -0.17899
Li1 -0.00393 -0.01385 0.00257
Li2 0.00141 0.00147 -0.00076
Li3 0.00007 -0.00003 -0.00050
Li4 0.00053 -0.00097 -0.00188
Li5 0.00033 -0.00094 0.00061
Li6 0.00008 0.00014 -0.00025
Li7 0.00128 0.00169 -0.00010
Li8 0.00002 0.00683 0.00078
Li9 0.00004 -0.00024 -0.00033
Li10 -0.00007 -0.00016 -0.00028
Li11 -0.00021 0.00547 -0.00025
Li12 0.00225 -0.00455 -0.00685
Li13 -0.00014 0.00036 -0.00026
Li14 -0.00122 0.00155 -0.00037
Li15 -0.00151 0.00126 -0.00013
Li16 0.00013 -0.00006 -0.00048
Li17 -0.00075 -0.00080 0.00078
Li18 0.00212 -0.00974 -0.00265
Li19 -0.00001 0.00012 -0.00007
Li20 -0.00001 0.00006 -0.00014
Li21 -0.00806 -0.01744 -0.00407
Li22 -0.00037 -0.00068 -0.00053
Li23 0.00014 -0.00028 -0.00033
Li24 0.00069 -0.00074 0.00070
Li25 0.00067 -0.00089 -0.00135
Li26 0.00000 0.00007 0.00003
Li27 -0.00061 -0.00098 -0.00110
Li28 -0.00193 -0.00724 0.00057
Li29 0.00001 -0.00002 0.00006
Li30 -0.00001 -0.00002 -0.00008
N1 -0.00517 -0.01104 -0.00633
N2 -0.00055 -0.00313 -0.00243
N3 -0.00756 -0.01194 -0.00112
N4 -0.00150 -0.00563 0.00781
N5 -0.08404 0.29724 0.20757
N6 -0.00220 0.00349 0.00214
O1 0.00004 -0.00025 0.00043
O2 -0.00006 -0.00023 0.00080
O3 0.00124 -0.00679 0.00887
O4 0.00049 -0.00084 0.00034
O5 -0.00006 0.00011 0.00088
O6 0.00019 -0.00064 0.00001
O7 -0.00004 -0.00643 -0.00704
O8 -0.00026 -0.00036 0.00095
O9 -0.00012 0.00004 0.00055
O10 -0.00006 0.00096 0.00045
O11 -0.00040 0.00647 0.00071
O12 -0.00001 0.00110 0.00024

N5 moved by 0.00233 0.00235 0.01463
H1 0.00019 -0.00125 -0.00033
H2 0.25801 -0.03100 0.25462
H3 -0.00112 -0.00248 -0.00044
H4 -0.00159 -0.00089 0.00097
H5 0.00010 0.00148 -0.00189
H6 0.00093 0.00032 0.00112
H7 0.00134 0.00216 -0.00179
H8 -0.00139 0.00032 0.00368
H9 -0.00123 -0.00110 -0.00045
H10 0.00025 0.00087 0.00176
H11 -0.00019 -0.00125 -0.00072
H12 -0.09769 0.20703 0.22553
Li1 -0.00298 -0.00101 0.01430
Li2 0.00010 0.00022 -0.00225
Li3 0.00005 -0.00001 -0.00262
Li4 -0.00006 0.00099 -0.00314
Li5 0.00019 -0.00082 -0.00234
Li6 0.00009 0.00002 -0.00219
Li7 0.00003 -0.00007 -0.00154
Li8 0.00000 -0.00052 0.00336
Li9 -0.00002 0.00000 -0.00226
Li10 -0.00001 0.00008 -0.00219
Li11 -0.00058 -0.00084 0.00335
Li12 0.00490 0.00386 0.00532
Li13 -0.00013 0.00022 -0.00222
Li14 0.00001 -0.00020 -0.00178
Li15 -0.00010 -0.00019 -0.00183
Li16 0.00017 0.00014 -0.00241
Li17 -0.00014 -0.00095 -0.00291
Li18 -0.00648 0.00447 0.01245
Li19 0.00001 -0.00006 -0.00202
Li20 -0.00002 -0.00014 -0.00209
Li21 0.01455 0.01264 0.02127
Li22 -0.00023 -0.00097 -0.00333
Li23 0.00015 -0.00016 -0.00224
Li24 0.00003 -0.00093 -0.00315
Li25 -0.00012 0.00078 -0.00301
Li26 0.00002 0.00007 -0.00210
Li27 -0.00004 0.00097 -0.00270
Li28 0.00699 -0.00504 0.01159
Li29 0.00006 -0.00006 -0.00212
Li30 -0.00006 -0.00005 -0.00227
N1 0.00418 -0.00242 -0.00503
N2 0.00170 0.00501 0.00344
N3 -0.00076 0.00411 -0.00862
N4 -0.00207 -0.00486 0.00298
N5 -0.17602 -0.18804 -0.55164
N6 -0.00070 -0.00049 0.00586
O1 0.00003 -0.00027 0.00456
O2 -0.00008 0.00000 0.00409
O3 0.00025 -0.00662 0.00243
O4 0.00048 -0.00003 0.00449
O5 -0.00005 0.00007 0.00473
O6 0.00019 0.00035 0.00431
O7 -0.00043 0.00691 0.00304
O8 -0.00027 0.00012 0.00464
O9 -0.00012 0.00011 0.00472
O10 -0.00008 -0.00015 0.00511
O11 -0.00054 -0.00088 0.00721
O12 0.00028 0.00040 0.00465

N5 moved by -0.00233 -0.00235 -0.01463
H1 0.00043 0.00012 -0.00274
H2 -0.27673 0.03671 -0.25922
H3 0.00237 0.00211 -0.00221
H4 0.00037 0.00061 0.00205
H5 -0.00275 -0.00226 -0.00110
H6 0.00036 0.00014 0.00138
H7 0.00266 -0.00059 -0.00101
H8 0.00016 0.00008 -0.00130
H9 -0.00064 0.00142 -0.00200
H10 0.00080 -0.00191 -0.00024
H11 -0.00054 0.00299 -0.00155
H12 0.10651 -0.21840 -0.22725
Li1 0.00267 0.00081 -0.01292
Li2 0.00051 0.00056 0.00163
Li3 0.00006 0.00005 0.00204
Li4 0.00003 -0.00101 0.00242
Li5 -0.00014 0.00013 0.00320
Li6 0.00003 0.00012 0.00228
Li7 0.00006 0.00012 0.00185
Li8 0.00004 0.00071 -0.00268
Li9 0.00008 -0.00026 0.00241
Li10 -0.00011 -0.00016 0.00245
Li11 0.00012 0.00051 -0.00294
Li12 -0.00489 -0.00441 -0.00955
Li13 -0.00011 0.00035 0.00228
Li14 -0.00001 -0.00002 0.00148
Li15 -0.00080 0.00059 0.00220
Li16 0.00015 -0.00013 0.00229
Li17 -0.00003 0.00086 0.00265
Li18 0.00550 -0.00346 -0.01152
Li19 0.00000 -0.00007 0.00249
Li20 -0.00001 -0.00014 0.00242
Li21 -0.01295 -0.01121 -0.01898
Li22 0.00024 0.00063 0.00228
Li23 0.00013 -0.00035 0.00224
Li24 -0.00002 0.00097 0.00265
Li25 0.00046 -0.00130 0.00263
Li26 0.00004 0.00016 0.00254
Li27 -0.00013 -0.00103 0.00279
Li28 -0.00568 0.00402 -0.01071
Li29 -0.00002 0.00021 0.00258
Li30 0.00002 0.00020 0.00243
N1 -0.00458 0.00212 0.00420
N2 -0.00122 -0.00611 -0.00213
N3 0.00260 -0.00275 0.00768
N4 -0.00187 0.00339 -0.00129
N5 0.18341 0.19263 0.56075
N6 0.00257 0.00208 -0.00338
O1 0.00004 -0.00036 -0.00476
O2 -0.00007 0.00064 -0.00461
O3 0.00012 0.00661 -0.00264
O4 0.00049 -0.00077 -0.00484
O5 -0.00006 0.00021 -0.00439
O6 0.00018 -0.00034 -0.00458
O7 0.00018 -0.00661 -0.00339
O8 -0.00008 -0.00005 -0.00423
O9 -0.00012 0.00003 -0.00458
O10 -0.00005 -0.00009 -0.00510
O11 0.00041 0.00018 -0.00730
O12 -0.00022 0.00074 -0.00520

N6 moved by 0.01500 0.00000 0.00000
H1 0.00113 -0.00136 -0.00222
H2 0.00002 -0.00114 0.00084
H3 0.00195 0.00221 -0.00499
H4 -0.00120 0.00015 0.00077
H5 0.55042 0.14347 0.12576
H6 0.00075 0.00025 0.00120
H7 0.00155 0.00109 -0.00162
H8 -0.00096 0.00009 0.00104
H9 0.00019 -0.00414 -0.00078
H10 0.00073 -0.00020 0.00086
H11 0.06020 0.08550 -0.05638
H12 -0.00121 -0.00198 0.00186
Li1 -0.00012 -0.00025 0.00055
Li2 0.00061 0.00110 -0.00087
Li3 -0.00018 -0.00007 0.00043
Li4 -0.00001 -0.00005 -0.00020
Li5 0.00637 -0.00514 -0.00515
Li6 0.00012 0.00003 0.00023
Li7 0.00004 0.00005 0.00027
Li8 -0.00009 0.00024 0.00047
Li9 0.00004 -0.00014 0.00025
Li10 -0.00006 -0.00006 0.00030
Li11 -0.00012 0.00002 0.00024
Li12 0.01460 -0.00784 -0.00942
Li13 -0.00024 0.00020 0.00023
Li14 0.00000 -0.00008 -0.00003
Li15 -0.00088 -0.00038 -0.00016
Li16 -0.00046 -0.00013 0.00098
Li17 -0.00008 -0.00003 0.00004
Li18 -0.00024 0.00040 0.00052
Li19 -0.00002 -0.00002 0.00035
Li20 0.00000 -0.00010 0.00030
Li21 0.00031 0.00021 0.00127
Li22 0.01359 0.00679 0.00662
Li23 0.00053 0.00002 0.00000
Li24 0.00000 0.00004 -0.00009
Li25 0.01326 -0.00220 0.00286
Li26 0.00032 -0.00006 -0.00008
Li27 -0.00009 -0.00008 0.00019
Li28 0.00048 -0.00039 0.00046
Li29 0.00003 0.00005 0.00035
Li30 -0.00004 0.00005 0.00019
N1 -0.00027 -0.00038 0.00024
N2 0.01144 0.00322 0.00543
N3 0.00028 0.00040 -0.00055
N4 0.00142 -0.00826 0.00187
N5 0.00174 0.00159 -0.00237
N6 -0.68063 -0.21406 -0.07014
O1 0.00002 -0.00005 -0.00042
O2 -0.00008 0.00033 -0.00054
O3 0.00014 0.00013 -0.00030
O4 -0.00113 -0.00102 -0.00048
O5 -0.00008 -0.00004 -0.00018
O6 0.00019 -0.00002 -0.00040
O7 -0.00014 -0.00011 -0.00049
O8 -0.00111 0.00164 -0.00124
O9 0.00000 0.00001 -0.00021
O10 -0.00006 -0.00010 -0.00031
O11 0.00012 -0.00025 -0.00050
O12 0.00687 0.00088 0.00311

N6 moved by -0.01500 0.00000 0.00000
H1 -0.00047 0.00024 -0.00081
H2 0.00104 0.00135 0.00155
H3 -0.00067 -0.00253 0.00231
H4 -0.00003 -0.00046 0.00234
H5 -0.50482 -0.12400 -0.11614
H6 0.00052 0.00020 0.00132
H7 0.00243 0.00034 -0.00125
H8 -0.00025 0.00034 0.00135
H9 -0.00205 0.00438 -0.00166
H10 0.00032 -0.00084 0.00070
H11 -0.05719 -0.07850 0.05002
H12 0.00103 0.00305 -0.00005
Li1 0.00015 0.00034 0.00061
Li2 0.00001 -0.00036 0.00024
Li3 0.00030 0.00011 -0.00102
Li4 -0.00002 0.00003 -0.00053
Li5 -0.00583 0.00423 0.00549
Li6 0.00002 0.00009 -0.00016
Li7 0.00005 0.00000 0.00002
Li8 0.00014 -0.00002 0.00019
Li9 0.00002 -0.00011 -0.00011
Li10 -0.00005 -0.00003 -0.00005
Li11 -0.00034 -0.00032 0.00014
Li12 -0.01497 0.00786 0.00610
Li13 -0.00002 0.00036 -0.00018
Li14 0.00000 -0.00013 -0.00027
Li15 -0.00004 0.00070 0.00053
Li16 0.00077 0.00014 -0.00107
Li17 -0.00009 -0.00006 -0.00031
Li18 -0.00002 -0.00007 -0.00005
Li19 0.00003 -0.00011 0.00011
Li20 -0.00003 -0.00018 0.00003
Li21 0.00010 0.00007 0.00020
Li22 -0.01396 -0.00770 -0.00840
Li23 -0.00025 -0.00051 -0.00001
Li24 0.00001 0.00000 -0.00042
Li25 -0.01299 0.00216 -0.00375
Li26 -0.00028 0.00030 0.00049
Li27 -0.00008 0.00001 -0.00011
Li28 0.00011 0.00006 -0.00007
Li29 0.00001 0.00009 0.00010
Li30 -0.00001 0.00010 -0.00004
N1 -0.00011 0.00004 -0.00111
N2 -0.01081 -0.00441 -0.00409
N3 0.00164 0.00093 -0.00044
N4 -0.00522 0.00691 -0.00016
N5 -0.00426 -0.00298 0.00268
N6 0.63024 0.18991 0.06522
O1 0.00005 -0.00058 0.00024
O2 -0.00007 0.00032 0.00005
O3 0.00024 -0.00011 0.00014
O4 0.00209 0.00035 0.00030
O5 -0.00003 0.00033 0.00054
O6 0.00019 0.00002 0.00015
O7 -0.00011 0.00035 0.00011
O8 0.00071 -0.00149 0.00159
O9 -0.00023 0.00012 0.00036
O10 -0.00007 -0.00013 0.00033
O11 -0.00024 -0.00043 0.00038
O12 -0.00664 0.00021 -0.00372

N6 moved by 0.00466 0.01426 0.00000
H1 0.00166 -0.00154 -0.00042
H2 -0.00120 0.00153 0.00123
H3 0.00040 -0.00152 0.00266
H4 -0.00038 0.00059 0.00209
H5 0.34001 0.11386 0.05327
H6 0.00075 -0.00095 0.00186
H7 0.00218 0.00109 -0.00132
H8 -0.00274 -0.00141 0.00011
H9 -0.00300 -0.00229 0.00015
H10 0.00032 -0.00200 0.00085
H11 0.05514 0.32984 -0.28049
H12 0.00070 0.00014 0.00240
Li1 0.00014 0.00036 0.00046
Li2 0.00074 -0.00519 0.00005
Li3 0.00050 0.00085 -0.00147
Li4 -0.00002 -0.00001 -0.00077
Li5 0.00110 0.00883 -0.00251
Li6 0.00121 -0.00143 -0.00034
Li7 0.00005 -0.00004 -0.00031
Li8 0.00079 -0.00073 -0.00030
Li9 0.00006 -0.00032 -0.00039
Li10 -0.00009 -0.00024 -0.00035
Li11 -0.00090 -0.00088 -0.00015
Li12 0.00043 0.01211 0.00348
Li13 -0.00133 -0.00122 -0.00034
Li14 0.00000 -0.00018 -0.00063
Li15 -0.00079 -0.00537 0.00065
Li16 -0.00097 0.00050 0.00179
Li17 -0.00010 0.00002 -0.00064
Li18 -0.00066 0.00076 -0.00078
Li19 -0.00004 0.00003 -0.00012
Li20 0.00001 -0.00005 -0.00019
Li21 0.00072 0.00058 -0.00033
Li22 0.00675 0.01164 0.00491
Li23 0.00091 0.00046 0.00075
Li24 0.00002 0.00009 -0.00076
Li25 0.00146 0.01263 -0.00364
Li26 -0.00038 0.00100 -0.00134
Li27 -0.00008 -0.00003 -0.00036
Li28 0.00021 0.00020 -0.00005
Li29 0.00002 0.00018 -0.00038
Li30 -0.00003 0.00018 -0.00052
N1 -0.00072 0.00023 -0.00138
N2 0.00274 0.01280 -0.00247
N3 0.00182 0.00506 0.00446
N4 -0.00813 0.00434 -0.00069
N5 -0.00113 -0.00244 -0.00141
N6 -0.40060 -0.49954 0.20869
O1 0.00006 0.00027 0.00117
O2 -0.00008 0.00039 0.00057
O3 0.00015 0.00046 0.00074
O4 0.00023 0.00646 0.00931
O5 -0.00014 0.00073 0.00075
O6 0.00019 -0.00005 0.00085
O7 -0.00009 0.00026 0.00093
O8 -0.00073 0.00606 -0.00504
O9 -0.00004 -0.00091 0.00088
O10 -0.00006 -0.00012 0.00100
O11 0.00002 -0.00080 0.00087
O12 0.00289 -0.00530 0.00287

N6 moved by -0.00466 -0.01426 0.00000
H1 -0.00099 0.00041 -0.00264
H2 0.00223 -0.00128 0.00120
H3 0.00076 0.00111 -0.00533
H4 -0.00088 -0.00093 0.00099
H5 -0.32653 -0.11763 -0.05313
H6 0.00052 0.00143 0.00066
H7 0.00181 0.00046 -0.00148
H8 0.00148 0.00183 0.00227
H9 0.00117 0.00266 -0.00266
H10 0.00074 0.00095 0.00069
H11 -0.05826 -0.34609 0.30488
H12 -0.00083 0.00089 -0.00061
Li1 -0.00012 -0.00028 0.00069
Li2 -0.00014 0.00600 -0.00061
Li3 -0.00040 -0.00085 0.00085
Li4 -0.00001 -0.00002 0.00002
Li5 -0.00101 -0.00961 0.00344
Li6 -0.00109 0.00157 0.00041
Li7 0.00004 0.00009 0.00060
Li8 -0.00074 0.00095 0.00094
Li9 0.00000 0.00007 0.00052
Li10 -0.00003 0.00015 0.00059
Li11 0.00044 0.00058 0.00051
Li12 -0.00063 -0.01268 -0.00720
Li13 0.00109 0.00180 0.00039
Li14 0.00000 -0.00004 0.00031
Li15 -0.00010 0.00578 -0.00022
Li16 0.00129 -0.00045 -0.00195
Li17 -0.00007 -0.00011 0.00036
Li18 0.00039 -0.00042 0.00123
Li19 0.00005 -0.00016 0.00056
Li20 -0.00005 -0.00022 0.00050
Li21 -0.00030 -0.00029 0.00179
Li22 -0.00748 -0.01277 -0.00673
Li23 -0.00063 -0.00094 -0.00079
Li24 -0.00001 -0.00005 0.00025
Li25 -0.00134 -0.01292 0.00302
Li26 0.00044 -0.00081 0.00175
Li27 -0.00009 -0.00004 0.00043
Li28 0.00039 -0.00054 0.00043
Li29 0.00002 -0.00005 0.00081
Li30 -0.00002 -0.00004 0.00066
N1 0.00035 -0.00056 0.00054
N2 -0.00231 -0.01400 0.00378
N3 0.00010 -0.00368 -0.00535
N4 0.00430 -0.00592 0.00233
N5 -0.00139 0.00104 0.00163
N6 0.38960 0.52278 -0.23513
O1 0.00001 -0.00089 -0.00133
O2 -0.00007 0.00026 -0.00104
O3 0.00023 -0.00043 -0.00088
O4 0.00075 -0.00719 -0.00978
O5 0.00003 -0.00047 -0.00037
O6 0.00019 0.00005 -0.00107
O7 -0.00016 -0.00003 -0.00128
O8 0.00035 -0.00603 0.00542
O9 -0.00020 0.00106 -0.00069
O10 -0.00007 -0.00011 -0.00096
O11 -0.00013 0.00013 -0.00097
O12 -0.00273 0.00647 -0.00329

N6 moved by 0.00233 0.00235 0.01463
H1 0.00052 -0.00288 -0.00067
H2 -0.00251 -0.00055 -0.00004
H3 0.00237 0.00020 0.00022
H4 -0.00167 0.00239 0.00332
H5 0.18945 0.02880 0.07029
H6 -0.00008 -0.00041 0.00275
H7 0.00310 0.00110 0.00203
H8 -0.00338 -0.00299 0.00181
H9 -0.00231 -0.00081 -0.00048
H10 0.00033 -0.00087 0.00225
H11 0.00141 -0.20607 0.20173
H12 0.00086 0.00316 0.00237
Li1 0.00027 0.00107 -0.00197
Li2 0.00049 -0.00154 0.00272
Li3 0.00027 -0.00058 -0.00369
Li4 -0.00005 0.00012 -0.00287
Li5 -0.00229 0.00397 0.01193
Li6 0.00059 -0.00056 -0.00170
Li7 0.00005 0.00001 -0.00230
Li8 0.00047 -0.00038 -0.00173
Li9 0.00004 -0.00019 -0.00236
Li10 -0.00006 -0.00012 -0.00230
Li11 -0.00040 -0.00033 -0.00171
Li12 -0.00381 0.00705 0.01623
Li13 -0.00063 -0.00035 -0.00172
Li14 0.00000 -0.00013 -0.00260
Li15 -0.00060 -0.00088 0.00318
Li16 0.00016 0.00181 -0.00273
Li17 -0.00011 -0.00015 -0.00270
Li18 -0.00011 -0.00070 -0.00311
Li19 0.00002 0.00012 -0.00225
Li20 -0.00004 0.00003 -0.00232
Li21 0.00038 -0.00090 -0.00268
Li22 0.00381 0.00795 0.01562
Li23 0.00040 0.00099 -0.00255
Li24 0.00003 -0.00009 -0.00282
Li25 0.00767 -0.00349 0.01496
Li26 -0.00021 -0.00045 -0.00314
Li27 -0.00005 0.00009 -0.00246
Li28 -0.00013 0.00124 -0.00271
Li29 -0.00001 -0.00003 -0.00237
Li30 0.00001 -0.00001 -0.00251
N1 0.00095 -0.00326 -0.00100
N2 0.00199 0.00416 -0.00551
N3 0.00197 0.00833 0.00380
N4 -0.00359 0.00121 -0.00912
N5 -0.00115 -0.00155 0.00445
N6 -0.19683 0.15069 -0.34279
O1 0.00006 0.00028 0.00485
O2 -0.00008 0.00023 0.00465
O3 0.00017 -0.00022 0.00471
O4 0.00099 0.00910 0.00633
O5 -0.00008 0.00009 0.00483
O6 0.00019 0.00003 0.00494
O7 -0.00012 0.00060 0.00471
O8 -0.00017 -0.00276 0.00079
O9 -0.00008 -0.00032 0.00554
O10 -0.00006 -0.00005 0.00508
O11 0.00006 -0.00059 0.00546
O12 0.00151 -0.00063 0.00733

N6 moved by -0.00233 -0.00235 -0.01463
H1 0.00010 0.00171 -0.00234
H2 0.00339 0.00074 0.00243
H3 -0.00114 -0.00062 -0.00275
H4 0.00040 -0.00264 -0.00018
H5 -0.19029 -0.03035 -0.07912
H6 0.00132 0.00086 -0.00020
H7 0.00092 0.00047 -0.00482
H8 0.00211 0.00335 0.00062
H9 0.00040 0.00118 -0.00195
H10 0.00072 -0.00016 -0.00065
H11 -0.00474 0.19624 -0.20410
H12 -0.00099 -0.00208 -0.00052
Li1 -0.00024 -0.00096 0.00308
Li2 0.00012 0.00230 -0.00334
Li3 -0.00017 0.00061 0.00306
Li4 0.00001 -0.00014 0.00210
Li5 0.00316 -0.00523 -0.01169
Li6 -0.00047 0.00069 0.00175
Li7 0.00004 0.00004 0.00256
Li8 -0.00041 0.00058 0.00236
Li9 0.00002 -0.00006 0.00246
Li10 -0.00005 0.00003 0.00251
Li11 -0.00006 0.00002 0.00207
Li12 0.00327 -0.00727 -0.01961
Li13 0.00039 0.00092 0.00174
Li14 0.00000 -0.00009 0.00225
Li15 -0.00030 0.00126 -0.00282
Li16 0.00016 -0.00178 0.00255
Li17 -0.00006 0.00006 0.00240
Li18 -0.00015 0.00100 0.00352
Li19 -0.00001 -0.00025 0.00268
Li20 0.00001 -0.00031 0.00261
Li21 0.00005 0.00115 0.00409
Li22 -0.00493 -0.00946 -0.01763
Li23 -0.00012 -0.00148 0.00251
Li24 -0.00002 0.00013 0.00228
Li25 -0.00801 0.00378 -0.01584
Li26 0.00027 0.00067 0.00353
Li27 -0.00011 -0.00015 0.00250
Li28 0.00072 -0.00154 0.00304
Li29 0.00005 0.00017 0.00278
Li30 -0.00005 0.00016 0.00262
N1 -0.00129 0.00282 0.00012
N2 -0.00164 -0.00523 0.00668
N3 -0.00005 -0.00679 -0.00472
N4 -0.00029 -0.00274 0.01069
N5 -0.00126 0.00017 -0.00412
N6 0.20105 -0.13621 0.35263
O1 0.00002 -0.00090 -0.00496
O2 -0.00007 0.00041 -0.00507
O3 0.00021 0.00023 -0.00480
O4 -0.00003 -0.00989 -0.00660
O5 -0.00003 0.00018 -0.00440
O6 0.00019 -0.00003 -0.00511
O7 -0.00013 -0.00035 -0.00502
O8 -0.00019 0.00281 -0.00033
O9 -0.00015 0.00046 -0.00530
O10 -0.00007 -0.00019 -0.00499
O11 -0.00017 -0.00008 -0.00549
O12 -0.00144 0.00176 -0.00779

O1 moved by 0.01500 0.00000 0.00000
H1 0.00030 -0.00057 -0.00152
H2 0.00051 0.00011 0.00123
H3 0.00062 -0.00020 -0.00140
H4 -0.00063 -0.00016 0.00156
H5 -0.00134 -0.00038 -0.00152
H6 0.00063 0.00023 0.00126
H7 0.00200 0.00079 -0.00138
H8 -0.00062 0.00021 0.00120
H9 -0.00091 0.00016 -0.00115
H10 0.00053 -0.00052 0.00078
H11 -0.00037 0.00087 -0.00112
H12 -0.00007 0.00053 0.00091
Li1 0.00001 0.00004 0.00056
Li2 0.00034 0.00036 0.00038
Li3 0.01134 -0.00035 -0.00038
Li4 0.00004 0.00013 0.00058
Li5 0.00001 -0.00027 0.00111
Li6 0.00693 -0.00331 0.00365
Li7 -0.00002 0.00010 0.00014
Li8 0.00003 0.00011 0.00033
Li9 0.01342 0.00248 0.00241
Li10 0.01274 -0.00204 -0.00155
Li11 -0.00023 -0.00015 0.00019
Li12 -0.00002 -0.00030 -0.00198
Li13 0.01137 -0.00024 0.00029
Li14 -0.00005 -0.00016 -0.00016
Li15 -0.00044 0.00028 -0.00050
Li16 0.00014 0.00090 -0.00008
Li17 -0.00002 -0.00019 0.00079
Li18 -0.00013 0.00017 0.00022
Li19 0.00018 0.00154 0.00024
Li20 0.00009 -0.00152 0.00017
Li21 0.00021 0.00014 0.00075
Li22 0.00006 -0.00022 -0.00122
Li23 0.00018 -0.00134 -0.00001
Li24 0.00003 0.00010 -0.00108
Li25 0.00008 -0.00031 -0.00020
Li26 0.00739 -0.00291 -0.00299
Li27 -0.00006 -0.00016 -0.00089
Li28 0.00030 -0.00016 0.00022
Li29 0.01411 0.00333 -0.00273
Li30 0.01113 -0.00029 0.00029
N1 -0.00018 -0.00017 -0.00044
N2 0.00050 -0.00062 0.00067
N3 0.00096 0.00069 -0.00048
N4 -0.00199 -0.00074 0.00083
N5 -0.00127 -0.00070 0.00009
N6 0.00091 0.00081 0.00127
O1 -0.13771 0.00249 0.00137
O2 -0.00257 0.00032 -0.00026
O3 0.00015 -0.00001 -0.00008
O4 0.01418 -0.00004 -0.00003
O5 0.01463 0.00005 0.00000
O6 -0.00229 -0.00007 -0.00004
O7 -0.00017 0.00012 -0.00018
O8 -0.00276 0.00039 -0.00010
O9 0.01456 0.00021 0.00024
O10 0.01550 -0.00009 -0.00017
O11 0.00025 -0.00033 -0.00006
O12 -0.00256 0.00086 -0.00001

O1 moved by -0.01500 0.00000 0.00000
H1 0.00031 -0.00058 -0.00153
H2 0.00051 0.00011 0.00123
H3 0.00059 -0.00021 -0.00124
H4 -0.00062 -0.00016 0.00156
H5 -0.00134 -0.00036 -0.00149
H6 0.00063 0.00023 0.00127
H7 0.00199 0.00080 -0.00142
H8 -0.00061 0.00021 0.00120
H9 -0.00095 0.00015 -0.00131
H10 0.00053 -0.00052 0.00078
H11 -0.00036 0.00086 -0.00112
H12 -0.00007 0.00052 0.00091
Li1 0.00001 0.00005 0.00060
Li2 0.00025 0.00043 -0.00100
Li3 -0.01178 0.00094 0.00034
Li4 -0.00005 -0.00014 -0.00131
Li5 0.00001 -0.00044 -0.00027
Li6 -0.00737 0.00303 -0.00314
Li7 0.00011 -0.00005 0.00015
Li8 0.00002 0.00011 0.00032
Li9 -0.01405 -0.00346 -0.00293
Li10 -0.01216 0.00128 0.00119
Li11 -0.00023 -0.00016 0.00019
Li12 -0.00002 -0.00029 -0.00198
Li13 -0.01107 0.00028 0.00030
Li14 0.00005 -0.00006 -0.00016
Li15 -0.00044 0.00012 0.00086
Li16 0.00017 -0.00089 -0.00009
Li17 -0.00012 0.00009 -0.00105
Li18 -0.00013 0.00016 0.00025
Li19 -0.00017 -0.00167 0.00025
Li20 -0.00012 0.00124 0.00018
Li21 0.00021 0.00014 0.00072
Li22 -0.00002 -0.00014 0.00015
Li23 0.00010 0.00084 -0.00002
Li24 -0.00004 -0.00007 0.00057
Li25 0.00027 -0.00020 -0.00020
Li26 -0.00678 0.00356 0.00386
Li27 -0.00013 0.00011 0.00096
Li28 0.00030 -0.00017 0.00018
Li29 -0.01337 -0.00247 0.00252
Li30 -0.01184 0.00106 -0.00071
N1 -0.00019 -0.00016 -0.00044
N2 -0.00001 -0.00040 0.00067
N3 0.00096 0.00069 -0.00048
N4 -0.00196 -0.00080 0.00087
N5 -0.00127 -0.00070 0.00009
N6 0.00094 0.00075 0.00123
O1 0.13776 -0.00309 -0.00094
O2 0.00242 0.00041 -0.00016
O3 0.00023 0.00001 -0.00007
O4 -0.01321 -0.00076 -0.00005
O5 -0.01474 -0.00002 0.00036
O6 0.00266 0.00000 -0.00015
O7 -0.00009 0.00012 -0.00019
O8 0.00242 -0.00024 0.00047
O9 -0.01480 0.00019 -0.00008
O10 -0.01563 -0.00015 -0.00009
O11 -0.00037 -0.00034 -0.00006
O12 0.00262 0.00021 -0.00057

O1 moved by 0.00466 0.01426 0.00000
H1 0.00019 -0.00045 -0.00157
H2 0.00049 0.00009 0.00119
H3 0.00060 -0.00017 -0.00145
H4 -0.00065 -0.00011 0.00157
H5 -0.00115 -0.00066 -0.00162
H6 0.00062 0.00022 0.00130
H7 0.00219 0.00050 -0.00128
H8 -0.00064 0.00021 0.00123
H9 -0.00094 0.00017 -0.00111
H10 0.00053 -0.00052 0.00076
H11 -0.00047 0.00099 -0.00107
H12 -0.00006 0.00057 0.00088
Li1 0.00004 0.00022 0.00034
Li2 -0.00061 0.00162 0.00143
Li3 0.00264 0.01526 -0.00127
Li4 0.00093 0.00126 -0.00194
Li5 0.00101 0.00085 -0.00115
Li6 -0.00084 0.01040 0.00604
Li7 0.00170 -0.00247 0.00016
Li8 0.00008 -0.00023 0.00035
Li9 0.00698 0.01779 0.00138
Li10 0.00196 0.01562 -0.00067
Li11 -0.00029 -0.00050 0.00018
Li12 -0.00004 -0.00051 -0.00197
Li13 0.00298 0.01503 0.00150
Li14 -0.00167 -0.00259 -0.00015
Li15 0.00053 0.00137 0.00175
Li16 0.00040 -0.00708 -0.00008
Li17 -0.00101 0.00115 0.00201
Li18 -0.00015 0.00031 0.00044
Li19 0.00059 -0.00889 0.00026
Li20 -0.00046 -0.00953 0.00019
Li21 0.00021 0.00027 0.00091
Li22 -0.00091 0.00109 -0.00228
Li23 0.00002 -0.00906 -0.00002
Li24 0.00093 0.00127 0.00123
Li25 -0.00143 -0.00282 -0.00021
Li26 -0.00027 0.01110 -0.00521
Li27 -0.00100 0.00116 -0.00209
Li28 0.00028 0.00001 -0.00001
Li29 0.00814 0.01905 -0.00219
Li30 0.00235 0.01536 0.00120
N1 -0.00016 -0.00018 -0.00037
N2 0.00049 -0.00186 0.00067
N3 0.00096 0.00076 -0.00059
N4 -0.00172 -0.00025 0.00038
N5 -0.00126 -0.00076 0.00014
N6 0.00118 0.00127 0.00171
O1 -0.04013 -0.14217 -0.00034
O2 -0.00083 0.01014 0.01102
O3 0.00017 0.00091 0.00054
O4 0.00446 -0.00911 -0.00020
O5 0.00446 0.01757 -0.00021
O6 -0.00057 0.00972 -0.01149
O7 -0.00015 0.00096 -0.00082
O8 -0.00011 0.00934 -0.01166
O9 0.00452 0.01756 0.00045
O10 0.00477 -0.00929 0.00006
O11 0.00004 -0.00187 -0.00005
O12 0.00007 0.00988 0.01176

O1 moved by -0.00466 -0.01426 0.00000
H1 0.00042 -0.00069 -0.00148
H2 0.00054 0.00013 0.00127
H3 0.00062 -0.00023 -0.00119
H4 -0.00060 -0.00021 0.00154
H5 -0.00153 -0.00008 -0.00139
H6 0.00064 0.00024 0.00123
H7 0.00181 0.00108 -0.00152
H8 -0.00059 0.00022 0.00116
H9 -0.00092 0.00014 -0.00135
H10 0.00052 -0.00053 0.00080
H11 -0.00025 0.00073 -0.00116
H12 -0.00008 0.00049 0.00094
Li1 -0.00002 -0.00014 0.00082
Li2 0.00123 -0.00087 -0.00205
Li3 -0.00280 -0.01497 0.00092
Li4 -0.00097 -0.00131 0.00120
Li5 -0.00095 -0.00152 0.00199
Li6 0.00029 -0.01099 -0.00531
Li7 -0.00161 0.00252 0.00015
Li8 -0.00003 0.00044 0.00031
Li9 -0.00809 -0.01917 -0.00236
Li10 -0.00179 -0.01597 0.00069
Li11 -0.00017 0.00019 0.00021
Li12 0.00001 -0.00008 -0.00199
Li13 -0.00296 -0.01472 -0.00120
Li14 0.00167 0.00237 -0.00015
Li15 -0.00143 -0.00100 -0.00138
Li16 -0.00008 0.00709 -0.00009
Li17 0.00083 -0.00121 -0.00227
Li18 -0.00012 0.00002 0.00002
Li19 -0.00058 0.00876 0.00024
Li20 0.00043 0.00925 0.00018
Li21 0.00020 0.00002 0.00055
Li22 0.00092 -0.00141 0.00121
Li23 0.00026 0.00855 -0.00003
Li24 -0.00091 -0.00119 -0.00175
Li25 0.00178 0.00231 -0.00020
Li26 0.00100 -0.01014 0.00628
Li27 0.00084 -0.00125 0.00217
Li28 0.00032 -0.00035 0.00039
Li29 -0.00693 -0.01778 0.00153
Li30 -0.00267 -0.01495 -0.00128
N1 -0.00021 -0.00015 -0.00052
N2 0.00000 0.00084 0.00066
N3 0.00095 0.00062 -0.00037
N4 -0.00222 -0.00128 0.00131
N5 -0.00128 -0.00064 0.00004
N6 0.00068 0.00026 0.00079
O1 0.04019 0.14152 0.00104
O2 0.00071 -0.00947 -0.01164
O3 0.00021 -0.00087 -0.00071
O4 -0.00349 0.00831 -0.00023
O5 -0.00472 -0.01731 0.00057
O6 0.00092 -0.00973 0.01111
O7 -0.00010 -0.00075 0.00043
O8 -0.00023 -0.00924 0.01223
O9 -0.00460 -0.01738 -0.00028
O10 -0.00490 0.00905 0.00008
O11 -0.00016 0.00120 -0.00006
O12 -0.00002 -0.00876 -0.01215

O1 moved by 0.00233 0.00235 0.01463
H1 0.00019 0.00032 -0.00215
H2 0.00067 0.00025 0.00040
H3 -0.00008 -0.00006 -0.00133
H4 -0.00101 -0.00048 0.00113
H5 -0.00085 -0.00051 -0.00241
H6 0.00100 0.00057 0.00086
H7 0.00156 0.00085 -0.00226
H8 -0.00078 0.00011 0.00040
H9 -0.00025 0.00002 -0.00117
H10 0.00054 -0.00087 0.00006
H11 -0.00028 0.00000 -0.00172
H12 -0.00011 0.00083 0.00018
Li1 -0.00015 -0.00046 -0.00291
Li2 0.00036 0.00223 -0.00428
Li3 0.00043 0.00214 0.01915
Li4 0.00052 -0.00188 -0.00515
Li5 0.00029 -0.00167 -0.00402
Li6 0.00345 0.00593 0.01663
Li7 0.00030 -0.00036 -0.00170
Li8 0.00015 -0.00004 -0.00288
Li9 0.00539 0.00381 0.02181
Li10 -0.00024 0.00204 0.02022
Li11 -0.00002 0.00004 -0.00305
Li12 -0.00002 -0.00031 -0.00531
Li13 0.00247 0.00339 0.01949
Li14 -0.00027 -0.00052 -0.00209
Li15 -0.00038 0.00192 -0.00388
Li16 0.00020 -0.00107 0.00515
Li17 0.00014 0.00222 -0.00430
Li18 -0.00007 0.00044 -0.00336
Li19 0.00013 -0.00134 0.00644
Li20 -0.00009 -0.00181 0.00626
Li21 0.00013 0.00039 -0.00260
Li22 -0.00035 -0.00162 -0.00523
Li23 0.00011 -0.00182 0.00591
Li24 -0.00012 0.00221 -0.00460
Li25 -0.00010 -0.00068 -0.00272
Li26 -0.00186 -0.00269 0.01444
Li27 -0.00060 -0.00195 -0.00503
Li28 0.00010 -0.00029 -0.00325
Li29 -0.00039 0.00244 0.02117
Li30 0.00254 0.00374 0.01977
N1 -0.00015 -0.00007 0.00405
N2 0.00031 -0.00074 0.00480
N3 0.00121 0.00108 0.00417
N4 -0.00162 -0.00207 0.00549
N5 -0.00149 -0.00118 0.00487
N6 0.00065 0.00225 0.00606
O1 -0.01962 -0.02438 -0.14919
O2 -0.00047 0.01360 0.00460
O3 0.00018 0.00080 0.00638
O4 0.00261 -0.00180 0.01008
O5 0.00235 0.00284 -0.01777
O6 -0.00019 -0.01004 0.00103
O7 -0.00011 -0.00044 0.00602
O8 -0.00098 -0.01029 0.00182
O9 0.00210 0.00308 -0.01773
O10 0.00225 -0.00161 0.01015
O11 -0.00004 -0.00056 0.00770
O12 0.00030 0.01410 0.00537

O1 moved by -0.00233 -0.00235 -0.01463
H1 0.00042 -0.00146 -0.00090
H2 0.00035 -0.00002 0.00205
H3 0.00129 -0.00035 -0.00130
H4 -0.00023 0.00017 0.00199
H5 -0.00183 -0.00023 -0.00060
H6 0.00026 -0.00011 0.00167
H7 0.00243 0.00074 -0.00054
H8 -0.00044 0.00032 0.00200
H9 -0.00161 0.00029 -0.00128
H10 0.00052 -0.00018 0.00150
H11 -0.00045 0.00172 -0.00051
H12 -0.00003 0.00022 0.00163
Li1 0.00017 0.00054 0.00407
Li2 0.00025 -0.00144 0.00365
Li3 -0.00091 -0.00150 -0.01915
Li4 -0.00057 0.00188 0.00444
Li5 -0.00023 0.00096 0.00483
Li6 -0.00355 -0.00599 -0.01628
Li7 -0.00022 0.00042 0.00199
Li8 -0.00010 0.00025 0.00353
Li9 -0.00641 -0.00516 -0.02262
Li10 0.00070 -0.00267 -0.02046
Li11 -0.00044 -0.00035 0.00343
Li12 -0.00002 -0.00028 0.00135
Li13 -0.00216 -0.00340 -0.01887
Li14 0.00027 0.00030 0.00177
Li15 -0.00053 -0.00150 0.00422
Li16 0.00012 0.00107 -0.00523
Li17 -0.00033 -0.00233 0.00405
Li18 -0.00020 -0.00011 0.00383
Li19 -0.00012 0.00122 -0.00604
Li20 0.00006 0.00155 -0.00599
Li21 0.00029 -0.00011 0.00406
Li22 0.00035 0.00126 0.00414
Li23 0.00016 0.00130 -0.00586
Li24 0.00014 -0.00220 0.00412
Li25 0.00044 0.00017 0.00232
Li26 0.00264 0.00363 -0.01320
Li27 0.00045 0.00191 0.00515
Li28 0.00050 -0.00005 0.00365
Li29 0.00067 -0.00206 -0.02090
Li30 -0.00311 -0.00306 -0.02011
N1 -0.00022 -0.00026 -0.00494
N2 0.00018 -0.00029 -0.00346
N3 0.00070 0.00030 -0.00513
N4 -0.00232 0.00053 -0.00380
N5 -0.00104 -0.00022 -0.00470
N6 0.00121 -0.00070 -0.00357
O1 0.02004 0.02409 0.14884
O2 0.00034 -0.01313 -0.00510
O3 0.00020 -0.00079 -0.00654
O4 -0.00157 0.00098 -0.01039
O5 -0.00247 -0.00243 0.01816
O6 0.00058 0.01013 -0.00120
O7 -0.00015 0.00067 -0.00639
O8 0.00063 0.01028 -0.00146
O9 -0.00232 -0.00305 0.01787
O10 -0.00247 0.00141 -0.01015
O11 -0.00008 -0.00011 -0.00784
O12 -0.00025 -0.01278 -0.00587

O2 moved by 0.01500 0.00000 0.00000
H1 0.00031 -0.00057 -0.00152
H2 0.00051 0.00011 0.00122
H3 0.00061 -0.00020 -0.00132
H4 -0.00061 -0.00018 0.00150
H5 -0.00134 -0.00037 -0.00150
H6 0.00064 0.00021 0.00132
H7 0.00200 0.00079 -0.00140
H8 -0.00061 0.00021 0.00121
H9 -0.00093 0.00016 -0.00123
H10 0.00053 -0.00053 0.00077
H11 -0.00036 0.00086 -0.00112
H12 -0.00007 0.00052 0.00092
Li1 0.00005 -0.00010 0.00156
Li2 0.00031 0.00039 -0.00032
Li3 0.00000 0.00006 -0.00030
Li4 0.01331 0.00248 -0.00264
Li5 0.00002 -0.00035 0.00042
Li6 0.00010 0.00008 0.00070
Li7 0.01408 -0.00351 -0.00316
Li8 0.00006 0.00019 0.00122
Li9 0.00881 0.00189 0.00204
Li10 0.00975 -0.00104 -0.00095
Li11 -0.00020 -0.00030 -0.00078
Li12 -0.00002 -0.00030 -0.00198
Li13 -0.00007 0.00024 -0.00071
Li14 0.01320 0.00229 0.00198
Li15 -0.00045 0.00020 0.00020
Li16 0.00017 -0.00009 -0.00030
Li17 0.00011 -0.00149 -0.00013
Li18 -0.00018 0.00012 0.00024
Li19 0.00539 0.00499 -0.00508
Li20 0.00888 -0.00221 0.00235
Li21 0.00015 0.00018 0.00073
Li22 0.00001 -0.00017 -0.00053
Li23 0.00017 -0.00026 0.00068
Li24 0.00005 0.00139 -0.00026
Li25 0.00018 -0.00025 -0.00021
Li26 0.00000 0.00010 0.00022
Li27 0.01171 -0.00101 0.00101
Li28 0.00035 -0.00010 -0.00065
Li29 0.00010 -0.00114 0.00021
Li30 -0.00005 0.00129 0.00007
N1 0.00008 -0.00005 -0.00045
N2 0.00025 -0.00051 0.00067
N3 0.00093 0.00069 -0.00049
N4 -0.00197 -0.00077 0.00084
N5 -0.00129 -0.00070 0.00009
N6 0.00093 0.00077 0.00124
O1 -0.00246 -0.00035 -0.00014
O2 -0.13614 -0.00420 0.00397
O3 0.01598 -0.00008 -0.00008
O4 0.00045 -0.00041 -0.00017
O5 0.01506 0.00005 0.00029
O6 0.01433 0.00042 -0.00021
O7 -0.00239 0.00007 -0.00027
O8 0.00015 0.00004 0.00024
O9 -0.00242 0.00006 0.00016
O10 0.01414 0.00021 0.00002
O11 -0.00232 -0.00040 0.00001
O12 -0.00001 0.00057 -0.00026

O2 moved by -0.01500 0.00000 0.00000
H1 0.00030 -0.00057 -0.00153
H2 0.00051 0.00012 0.00123
H3 0.00061 -0.00020 -0.00132
H4 -0.00063 -0.00015 0.00162
H5 -0.00134 -0.00037 -0.00150
H6 0.00061 0.00025 0.00121
H7 0.00200 0.00079 -0.00140
H8 -0.00062 0.00021 0.00119
H9 -0.00093 0.00016 -0.00123
H10 0.00053 -0.00052 0.00079
H11 -0.00036 0.00086 -0.00112
H12 -0.00007 0.00053 0.00090
Li1 0.00001 0.00017 -0.00040
Li2 0.00030 0.00039 -0.00030
Li3 0.00011 -0.00003 -0.00029
Li4 -0.01266 -0.00182 0.00128
Li5 0.00002 -0.00035 0.00041
Li6 0.00000 0.00004 -0.00062
Li7 -0.01326 0.00282 0.00279
Li8 0.00001 0.00003 -0.00057
Li9 -0.00930 -0.00167 -0.00142
Li10 -0.00930 0.00145 0.00170
Li11 -0.00029 0.00000 0.00116
Li12 -0.00002 -0.00030 -0.00198
Li13 -0.00015 0.00032 0.00077
Li14 -0.01388 -0.00321 -0.00294
Li15 -0.00045 0.00019 0.00015
Li16 0.00016 0.00012 0.00016
Li17 -0.00028 0.00140 -0.00011
Li18 -0.00009 0.00022 0.00023
Li19 -0.00493 -0.00541 0.00587
Li20 -0.00943 0.00147 -0.00155
Li21 0.00027 0.00011 0.00072
Li22 0.00001 -0.00017 -0.00054
Li23 0.00009 -0.00023 -0.00069
Li24 -0.00004 -0.00134 -0.00022
Li25 0.00017 -0.00025 -0.00020
Li26 0.00005 0.00014 0.00021
Li27 -0.01254 0.00159 -0.00153
Li28 0.00023 -0.00025 0.00104
Li29 -0.00006 0.00128 0.00021
Li30 0.00000 -0.00114 0.00006
N1 -0.00045 -0.00029 -0.00044
N2 0.00024 -0.00051 0.00067
N3 0.00099 0.00068 -0.00047
N4 -0.00197 -0.00077 0.00085
N5 -0.00125 -0.00069 0.00009
N6 0.00093 0.00077 0.00125
O1 0.00253 -0.00036 -0.00010
O2 0.13599 0.00476 -0.00364
O3 -0.01559 0.00010 -0.00037
O4 0.00052 -0.00037 -0.00016
O5 -0.01518 0.00024 0.00034
O6 -0.01395 -0.00066 -0.00006
O7 0.00213 0.00024 -0.00005
O8 -0.00050 0.00003 0.00020
O9 0.00218 0.00016 -0.00006
O10 -0.01427 -0.00020 -0.00001
O11 0.00221 -0.00035 -0.00008
O12 0.00007 0.00055 -0.00026

O2 moved by 0.00466 0.01426 0.00000
H1 0.00030 -0.00053 -0.00156
H2 0.00042 -0.00009 0.00130
H3 0.00061 -0.00020 -0.00130
H4 -0.00060 -0.00014 0.00171
H5 -0.00135 -0.00037 -0.00148
H6 0.00066 0.00025 0.00111
H7 0.00199 0.00079 -0.00141
H8 -0.00071 0.00002 0.00113
H9 -0.00092 0.00019 -0.00122
H10 0.00075 -0.00029 0.00074
H11 -0.00037 0.00089 -0.00114
H12 0.00014 0.00076 0.00095
Li1 -0.00084 0.00131 0.00277
Li2 0.00032 0.00052 -0.00049
Li3 0.00184 -0.00239 -0.00034
Li4 0.00718 0.01796 -0.00179
Li5 0.00005 -0.00063 0.00049
Li6 0.00101 0.00124 -0.00136
Li7 0.00087 0.01651 0.00028
Li8 0.00098 0.00121 -0.00118
Li9 0.00409 0.01348 -0.00250
Li10 0.00238 0.01341 -0.00274
Li11 -0.00107 0.00109 -0.00203
Li12 -0.00003 -0.00047 -0.00197
Li13 -0.00104 0.00152 -0.00189
Li14 0.00686 0.01758 0.00081
Li15 -0.00046 0.00034 0.00002
Li16 0.00091 0.00103 0.00106
Li17 -0.00041 -0.00935 -0.00011
Li18 -0.00170 -0.00217 0.00023
Li19 0.00621 0.01038 0.00538
Li20 0.00124 0.01160 0.00452
Li21 0.00184 -0.00199 0.00073
Li22 0.00000 -0.00044 -0.00051
Li23 -0.00076 0.00094 0.00187
Li24 0.00037 -0.00819 -0.00025
Li25 0.00018 -0.00012 -0.00004
Li26 -0.00182 -0.00228 0.00014
Li27 0.00177 0.01562 0.00069
Li28 0.00127 0.00095 0.00166
Li29 -0.00027 -0.00872 0.00024
Li30 0.00029 -0.00801 0.00009
N1 -0.00034 -0.00139 -0.00043
N2 0.00023 -0.00051 0.00071
N3 0.00079 0.00131 -0.00009
N4 -0.00196 -0.00082 0.00092
N5 -0.00144 -0.00009 -0.00030
N6 0.00093 0.00083 0.00114
O1 -0.00079 0.00950 0.01143
O2 -0.04660 -0.13751 -0.00494
O3 0.00513 -0.00930 0.00005
O4 0.00051 0.00046 0.00041
O5 0.00470 -0.00899 0.00019
O6 0.00502 0.01785 0.00015
O7 -0.00101 0.00944 0.01038
O8 -0.00008 -0.00151 0.00033
O9 -0.00105 0.00960 -0.01076
O10 0.00460 0.01749 -0.00025
O11 -0.00094 0.00890 -0.01075
O12 0.00012 0.00156 -0.00083

O2 moved by -0.00466 -0.01426 0.00000
H1 0.00031 -0.00061 -0.00149
H2 0.00060 0.00031 0.00115
H3 0.00061 -0.00020 -0.00134
H4 -0.00065 -0.00017 0.00141
H5 -0.00133 -0.00036 -0.00153
H6 0.00060 0.00021 0.00142
H7 0.00200 0.00080 -0.00139
H8 -0.00052 0.00041 0.00127
H9 -0.00095 0.00013 -0.00124
H10 0.00031 -0.00077 0.00082
H11 -0.00036 0.00084 -0.00110
H12 -0.00029 0.00029 0.00087
Li1 0.00086 -0.00120 -0.00161
Li2 0.00029 0.00026 -0.00013
Li3 -0.00174 0.00242 -0.00026
Li4 -0.00612 -0.01691 0.00002
Li5 -0.00001 -0.00007 0.00034
Li6 -0.00088 -0.00107 0.00145
Li7 -0.00046 -0.01671 -0.00023
Li8 -0.00094 -0.00103 0.00182
Li9 -0.00425 -0.01348 0.00285
Li10 -0.00169 -0.01265 0.00380
Li11 0.00062 -0.00143 0.00241
Li12 0.00000 -0.00012 -0.00198
Li13 0.00079 -0.00092 0.00195
Li14 -0.00800 -0.01893 -0.00221
Li15 -0.00043 0.00006 0.00034
Li16 -0.00060 -0.00104 -0.00119
Li17 0.00024 0.00926 -0.00010
Li18 0.00144 0.00250 0.00025
Li19 -0.00605 -0.01076 -0.00475
Li20 -0.00203 -0.01270 -0.00342
Li21 -0.00143 0.00228 0.00074
Li22 0.00002 0.00009 -0.00056
Li23 0.00105 -0.00148 -0.00187
Li24 -0.00036 0.00823 -0.00022
Li25 0.00017 -0.00039 -0.00036
Li26 0.00187 0.00252 0.00028
Li27 -0.00221 -0.01543 -0.00084
Li28 -0.00066 -0.00126 -0.00129
Li29 0.00031 0.00886 0.00015
Li30 -0.00033 0.00816 0.00002
N1 -0.00003 0.00105 -0.00045
N2 0.00026 -0.00051 0.00063
N3 0.00113 0.00008 -0.00087
N4 -0.00198 -0.00072 0.00077
N5 -0.00110 -0.00132 0.00047
N6 0.00092 0.00071 0.00135
O1 0.00084 -0.01015 -0.01147
O2 0.04649 0.13820 0.00512
O3 -0.00474 0.00932 -0.00009
O4 0.00046 -0.00127 -0.00073
O5 -0.00481 0.00927 0.00005
O6 -0.00480 -0.01788 -0.00041
O7 0.00078 -0.00919 -0.01088
O8 -0.00027 0.00157 0.00010
O9 0.00084 -0.00943 0.01104
O10 -0.00457 -0.01770 0.00026
O11 0.00080 -0.00960 0.01050
O12 -0.00006 -0.00040 0.00032

O2 moved by 0.00233 0.00235 0.01463
H1 0.00023 0.00022 -0.00197
H2 0.00065 0.00016 0.00043
H3 -0.00001 0.00010 -0.00143
H4 -0.00108 -0.00020 0.00138
H5 -0.00087 -0.00045 -0.00242
H6 0.00110 0.00028 0.00105
H7 0.00148 0.00093 -0.00234
H8 -0.00078 0.00011 0.00038
H9 -0.00031 -0.00013 -0.00135
H10 0.00054 -0.00097 -0.00013
H11 -0.00026 0.00005 -0.00157
H12 -0.00001 0.00102 0.00002
Li1 0.00007 0.00211 -0.00378
Li2 0.00047 0.00018 -0.00382
Li3 0.00036 -0.00036 -0.00241
Li4 -0.00014 0.00295 0.02028
Li5 -0.00007 -0.00021 -0.00294
Li6 0.00036 -0.00165 -0.00441
Li7 -0.00137 0.00301 0.02139
Li8 0.00065 -0.00190 -0.00431
Li9 0.00255 -0.00084 0.01709
Li10 0.00106 -0.00042 0.01745
Li11 -0.00056 -0.00189 -0.00510
Li12 -0.00002 -0.00030 -0.00530
Li13 -0.00045 -0.00153 -0.00491
Li14 0.00526 0.00339 0.02147
Li15 -0.00045 -0.00021 -0.00346
Li16 0.00044 0.00161 -0.00401
Li17 -0.00014 -0.00169 0.00576
Li18 -0.00038 -0.00021 -0.00180
Li19 -0.00321 0.00943 0.01220
Li20 0.00215 0.00499 0.01786
Li21 0.00046 -0.00019 -0.00137
Li22 -0.00005 -0.00025 -0.00379
Li23 0.00012 0.00191 -0.00399
Li24 0.00010 -0.00115 0.00559
Li25 0.00026 0.00004 -0.00388
Li26 -0.00035 -0.00029 -0.00195
Li27 0.00312 0.00318 0.02042
Li28 0.00003 0.00215 -0.00413
Li29 -0.00008 -0.00153 0.00602
Li30 0.00008 -0.00117 0.00594
N1 -0.00018 -0.00035 0.00459
N2 0.00023 -0.00039 0.00460
N3 0.00114 0.00178 0.00413
N4 -0.00172 -0.00177 0.00573
N5 -0.00150 -0.00160 0.00457
N6 0.00064 0.00170 0.00599
O1 -0.00041 0.01303 0.00478
O2 -0.01805 -0.02928 -0.14496
O3 0.00273 -0.00152 0.01017
O4 0.00050 0.00043 0.00644
O5 0.00233 -0.00110 0.01043
O6 0.00257 0.00291 -0.01776
O7 -0.00055 0.01254 0.00450
O8 -0.00032 0.00010 0.00811
O9 -0.00041 -0.00941 0.00106
O10 0.00218 0.00252 -0.01774
O11 -0.00040 -0.00978 0.00130
O12 0.00022 -0.00010 0.00588

O2 moved by -0.00233 -0.00235 -0.01463
H1 0.00038 -0.00136 -0.00108
H2 0.00038 0.00007 0.00203
H3 0.00123 -0.00050 -0.00120
H4 -0.00016 -0.00012 0.00173
H5 -0.00181 -0.00028 -0.00059
H6 0.00016 0.00018 0.00147
H7 0.00251 0.00066 -0.00046
H8 -0.00045 0.00032 0.00202
H9 -0.00155 0.00044 -0.00110
H10 0.00052 -0.00008 0.00169
H11 -0.00046 0.00167 -0.00067
H12 -0.00013 0.00002 0.00180
Li1 -0.00005 -0.00206 0.00496
Li2 0.00014 0.00060 0.00320
Li3 -0.00025 0.00039 0.00182
Li4 0.00034 -0.00274 -0.02121
Li5 0.00011 -0.00048 0.00377
Li6 -0.00022 0.00178 0.00447
Li7 0.00204 -0.00350 -0.02155
Li8 -0.00062 0.00214 0.00499
Li9 -0.00298 0.00107 -0.01641
Li10 -0.00031 0.00119 -0.01629
Li11 0.00012 0.00160 0.00552
Li12 -0.00002 -0.00029 0.00134
Li13 0.00019 0.00209 0.00493
Li14 -0.00633 -0.00469 -0.02273
Li15 -0.00045 0.00061 0.00382
Li16 -0.00013 -0.00158 0.00386
Li17 -0.00002 0.00162 -0.00608
Li18 0.00013 0.00055 0.00226
Li19 0.00359 -0.00988 -0.01123
Li20 -0.00242 -0.00551 -0.01725
Li21 -0.00005 0.00048 0.00283
Li22 0.00006 -0.00009 0.00272
Li23 0.00016 -0.00239 0.00397
Li24 -0.00010 0.00121 -0.00616
Li25 0.00009 -0.00055 0.00348
Li26 0.00040 0.00052 0.00238
Li27 -0.00383 -0.00270 -0.02084
Li28 0.00057 -0.00251 0.00454
Li29 0.00011 0.00166 -0.00552
Li30 -0.00012 0.00131 -0.00573
N1 -0.00019 0.00002 -0.00548
N2 0.00026 -0.00063 -0.00327
N3 0.00077 -0.00041 -0.00508
N4 -0.00222 0.00023 -0.00404
N5 -0.00103 0.00021 -0.00439
N6 0.00122 -0.00016 -0.00350
O1 0.00047 -0.01350 -0.00496
O2 0.01819 0.02999 0.14429
O3 -0.00244 0.00157 -0.01035
O4 0.00047 -0.00122 -0.00677
O5 -0.00236 0.00135 -0.01006
O6 -0.00220 -0.00278 0.01755
O7 0.00031 -0.01248 -0.00488
O8 -0.00003 -0.00004 -0.00766
O9 0.00016 0.00949 -0.00098
O10 -0.00230 -0.00287 0.01776
O11 0.00029 0.00918 -0.00134
O12 -0.00016 0.00124 -0.00641

O3 moved by 0.01500 0.00000 0.00000
H1 0.00036 -0.00055 -0.00151
H2 0.00049 0.00029 0.00092
H3 0.00061 -0.00027 -0.00128
H4 -0.00019 -0.00119 -0.00087
H5 -0.00136 -0.00038 -0.00149
H6 0.00109 -0.00079 0.00362
H7 0.00198 0.00078 -0.00142
H8 -0.00063 0.00040 0.00152
H9 -0.00093 0.00010 -0.00126
H10 0.00068 -0.00058 0.00030
H11 -0.00031 0.00087 -0.00114
H12 0.00008 0.00047 0.00137
Li1 0.01085 -0.00158 0.00130
Li2 0.00031 0.00039 -0.00031
Li3 0.00005 0.00002 -0.00030
Li4 0.00847 0.00216 0.00173
Li5 0.00002 -0.00034 0.00042
Li6 0.00006 0.00007 0.00005
Li7 0.00772 -0.00319 0.00335
Li8 0.01417 0.00191 0.00326
Li9 0.00010 -0.00016 -0.00058
Li10 -0.00006 -0.00005 0.00083
Li11 0.01154 -0.00266 -0.00137
Li12 0.00005 -0.00026 -0.00198
Li13 -0.00012 0.00028 0.00001
Li14 0.00879 0.00200 -0.00216
Li15 -0.00045 0.00020 0.00018
Li16 0.00016 0.00001 -0.00008
Li17 -0.00020 0.00118 -0.00015
Li18 -0.00011 0.00154 0.00024
Li19 0.00002 -0.00001 0.00069
Li20 0.00003 -0.00013 -0.00049
Li21 0.00047 -0.00126 0.00074
Li22 0.00001 -0.00018 -0.00054
Li23 0.00014 -0.00025 0.00001
Li24 0.00017 -0.00124 -0.00026
Li25 0.00018 -0.00026 -0.00020
Li26 0.00003 0.00012 0.00022
Li27 0.00987 -0.00117 -0.00101
Li28 0.01420 0.00128 -0.00242
Li29 -0.00004 0.00012 0.00023
Li30 -0.00003 0.00006 0.00009
N1 0.01383 0.00513 -0.00050
N2 0.00032 -0.00043 0.00067
N3 -0.00094 0.00022 -0.00090
N4 -0.00203 -0.00079 0.00086
N5 -0.00315 -0.00122 0.00056
N6 0.00088 0.00075 0.00124
O1 0.00000 -0.00031 -0.00010
O2 0.01571 0.00036 0.00003
O3 -0.13631 -0.00270 -0.00184
O4 0.00049 -0.00040 -0.00016
O5 0.00026 0.00016 0.00018
O6 -0.00227 -0.00006 -0.00003
O7 0.01386 0.00067 -0.00044
O8 -0.00017 0.00004 0.00022
O9 -0.00016 0.00004 0.00008
O10 -0.00261 -0.00027 -0.00018
O11 0.01398 0.00049 0.00026
O12 0.00003 0.00057 -0.00026

O3 moved by -0.01500 0.00000 0.00000
H1 0.00025 -0.00058 -0.00154
H2 0.00052 -0.00008 0.00155
H3 0.00060 -0.00014 -0.00135
H4 -0.00107 0.00087 0.00393
H5 -0.00132 -0.00036 -0.00152
H6 0.00019 0.00125 -0.00115
H7 0.00201 0.00080 -0.00138
H8 -0.00059 0.00004 0.00089
H9 -0.00093 0.00022 -0.00119
H10 0.00036 -0.00047 0.00125
H11 -0.00041 0.00084 -0.00110
H12 -0.00021 0.00058 0.00044
Li1 -0.01158 0.00232 -0.00077
Li2 0.00030 0.00039 -0.00031
Li3 0.00005 0.00001 -0.00029
Li4 -0.00907 -0.00171 -0.00199
Li5 0.00002 -0.00035 0.00042
Li6 0.00006 0.00007 0.00003
Li7 -0.00814 0.00284 -0.00263
Li8 -0.01474 -0.00238 -0.00324
Li9 -0.00001 -0.00011 0.00072
Li10 -0.00008 -0.00005 -0.00058
Li11 -0.01124 0.00167 0.00111
Li12 -0.00009 -0.00034 -0.00198
Li13 -0.00012 0.00029 0.00004
Li14 -0.00824 -0.00267 0.00232
Li15 -0.00045 0.00019 0.00018
Li16 0.00016 0.00001 -0.00006
Li17 0.00003 -0.00126 -0.00014
Li18 -0.00015 -0.00121 0.00025
Li19 -0.00003 -0.00011 -0.00023
Li20 -0.00004 -0.00013 0.00081
Li21 -0.00005 0.00155 0.00074
Li22 0.00001 -0.00017 -0.00053
Li23 0.00014 -0.00025 -0.00001
Li24 -0.00016 0.00128 -0.00027
Li25 0.00017 -0.00025 -0.00020
Li26 0.00003 0.00011 0.00022
Li27 -0.00948 0.00160 0.00159
Li28 -0.01300 -0.00098 0.00221
Li29 0.00008 0.00003 0.00023
Li30 -0.00001 0.00008 0.00007
N1 -0.01420 -0.00547 -0.00058
N2 0.00017 -0.00059 0.00067
N3 0.00284 0.00123 0.00000
N4 -0.00192 -0.00075 0.00084
N5 0.00063 -0.00025 -0.00033
N6 0.00098 0.00080 0.00126
O1 0.00008 -0.00030 -0.00009
O2 -0.01586 0.00029 -0.00024
O3 0.13668 0.00267 0.00236
O4 0.00047 -0.00039 -0.00017
O5 -0.00037 0.00012 0.00018
O6 0.00265 0.00015 -0.00029
O7 -0.01411 -0.00067 0.00006
O8 -0.00018 0.00003 0.00022
O9 -0.00008 0.00009 0.00007
O10 0.00248 -0.00004 0.00013
O11 -0.01410 -0.00092 -0.00039
O12 0.00004 0.00057 -0.00026

O3 moved by 0.00466 0.01426 0.00000
H1 0.00025 -0.00023 -0.00166
H2 0.00145 0.00002 -0.00020
H3 0.00075 0.00009 -0.00128
H4 -0.00032 -0.00001 0.00193
H5 -0.00129 -0.00064 -0.00137
H6 0.00097 0.00034 0.00087
H7 0.00204 0.00053 -0.00153
H8 0.00033 0.00014 0.00263
H9 -0.00079 0.00046 -0.00126
H10 0.00021 -0.00012 -0.00015
H11 -0.00041 0.00120 -0.00100
H12 -0.00036 0.00096 0.00176
Li1 0.00265 0.01626 0.00107
Li2 0.00033 0.00049 -0.00042
Li3 0.00004 -0.00028 -0.00028
Li4 0.00416 0.01344 -0.00303
Li5 -0.00002 -0.00030 0.00050
Li6 0.00006 0.00022 -0.00015
Li7 -0.00034 0.01024 0.00580
Li8 0.00756 0.01756 0.00209
Li9 -0.00089 0.00111 -0.00175
Li10 0.00088 0.00122 -0.00128
Li11 0.00252 0.01599 -0.00041
Li12 -0.00138 -0.00205 -0.00198
Li13 -0.00011 0.00044 -0.00016
Li14 0.00457 0.01279 0.00290
Li15 -0.00048 0.00030 0.00008
Li16 0.00017 0.00009 0.00003
Li17 0.00024 -0.00803 -0.00013
Li18 0.00016 -0.00833 0.00026
Li19 -0.00086 0.00110 0.00182
Li20 0.00091 0.00106 0.00158
Li21 0.00024 -0.00842 0.00076
Li22 0.00005 -0.00013 -0.00045
Li23 0.00014 -0.00012 0.00017
Li24 -0.00030 -0.00896 -0.00025
Li25 0.00023 -0.00042 -0.00019
Li26 0.00003 -0.00017 0.00020
Li27 0.00235 0.01329 -0.00273
Li28 0.00767 0.01715 -0.00149
Li29 0.00186 -0.00235 0.00020
Li30 -0.00190 -0.00241 0.00006
N1 0.00417 -0.00607 -0.00035
N2 0.00008 -0.00131 0.00068
N3 -0.00136 0.00800 0.00676
N4 -0.00187 -0.00039 0.00117
N5 -0.00359 0.00651 -0.00717
N6 0.00103 0.00117 0.00093
O1 0.00002 0.00057 0.00054
O2 0.00474 -0.00895 -0.00026
O3 -0.04481 -0.13788 -0.00337
O4 0.00049 -0.00042 -0.00004
O5 0.00006 -0.00140 0.00021
O6 -0.00065 0.00975 -0.01139
O7 0.00463 0.01797 0.00024
O8 -0.00018 -0.00005 0.00029
O9 -0.00015 0.00099 -0.00053
O10 -0.00092 0.00982 0.01159
O11 0.00491 0.01751 -0.00048
O12 0.00002 0.00065 -0.00044

O3 moved by -0.00466 -0.01426 0.00000
H1 0.00036 -0.00091 -0.00140
H2 -0.00042 0.00020 0.00263
H3 0.00047 -0.00050 -0.00135
H4 -0.00094 -0.00028 0.00120
H5 -0.00139 -0.00010 -0.00163
H6 0.00031 0.00008 0.00167
H7 0.00195 0.00106 -0.00127
H8 -0.00156 0.00028 -0.00025
H9 -0.00107 -0.00015 -0.00119
H10 0.00084 -0.00094 0.00169
H11 -0.00031 0.00052 -0.00124
H12 0.00023 0.00010 0.00005
Li1 -0.00288 -0.01595 -0.00011
Li2 0.00028 0.00029 -0.00020
Li3 0.00007 0.00031 -0.00032
Li4 -0.00441 -0.01322 0.00250
Li5 0.00007 -0.00039 0.00033
Li6 0.00007 -0.00008 0.00023
Li7 -0.00023 -0.01094 -0.00481
Li8 -0.00865 -0.01853 -0.00259
Li9 0.00094 -0.00134 0.00189
Li10 -0.00099 -0.00127 0.00155
Li11 -0.00272 -0.01653 0.00058
Li12 0.00134 0.00146 -0.00197
Li13 -0.00013 0.00013 0.00022
Li14 -0.00436 -0.01326 -0.00301
Li15 -0.00042 0.00009 0.00028
Li16 0.00014 -0.00008 -0.00017
Li17 -0.00041 0.00794 -0.00017
Li18 -0.00043 0.00866 0.00025
Li19 0.00088 -0.00125 -0.00136
Li20 -0.00095 -0.00137 -0.00124
Li21 0.00018 0.00870 0.00075
Li22 -0.00003 -0.00022 -0.00062
Li23 0.00014 -0.00039 -0.00018
Li24 0.00032 0.00901 -0.00031
Li25 0.00012 -0.00009 -0.00021
Li26 0.00002 0.00040 0.00022
Li27 -0.00171 -0.01250 0.00362
Li28 -0.00602 -0.01637 0.00080
Li29 -0.00182 0.00249 0.00024
Li30 0.00185 0.00255 0.00009
N1 -0.00454 0.00574 -0.00046
N2 0.00041 0.00029 0.00066
N3 0.00330 -0.00660 -0.00779
N4 -0.00208 -0.00114 0.00052
N5 0.00103 -0.00793 0.00727
N6 0.00083 0.00037 0.00155
O1 0.00006 -0.00121 -0.00072
O2 -0.00489 0.00960 -0.00035
O3 0.04514 0.13787 0.00395
O4 0.00048 -0.00038 -0.00029
O5 -0.00017 0.00168 0.00013
O6 0.00105 -0.00972 0.01127
O7 -0.00504 -0.01777 -0.00062
O8 -0.00016 0.00012 0.00014
O9 -0.00009 -0.00083 0.00069
O10 0.00077 -0.01007 -0.01143
O11 -0.00487 -0.01815 0.00035
O12 0.00004 0.00049 -0.00008

O3 moved by 0.00233 0.00235 0.01463
H1 0.00024 0.00011 -0.00202
H2 0.00026 -0.00086 0.00053
H3 -0.00002 0.00026 -0.00156
H4 -0.00348 0.00217 0.00022
H5 -0.00088 -0.00053 -0.00237
H6 0.00368 -0.00225 0.00036
H7 0.00153 0.00087 -0.00231
H8 -0.00006 0.00121 0.00103
H9 -0.00026 -0.00020 -0.00148
H10 -0.00016 -0.00213 -0.00298
H11 -0.00029 0.00029 -0.00157
H12 0.00051 0.00223 -0.00242
Li1 0.00238 0.00239 0.02110
Li2 0.00035 0.00032 -0.00379
Li3 0.00006 0.00005 -0.00353
Li4 0.00263 -0.00090 0.01641
Li5 -0.00011 -0.00008 -0.00311
Li6 -0.00001 -0.00023 -0.00340
Li7 0.00307 0.00604 0.01662
Li8 0.00586 0.00335 0.02252
Li9 -0.00023 -0.00178 -0.00475
Li10 0.00023 -0.00173 -0.00450
Li11 0.00048 0.00257 0.02049
Li12 -0.00023 -0.00057 -0.00468
Li13 -0.00003 -0.00003 -0.00345
Li14 0.00028 0.00596 0.01667
Li15 -0.00033 -0.00008 -0.00342
Li16 0.00026 0.00024 -0.00358
Li17 -0.00001 -0.00123 0.00575
Li18 -0.00007 -0.00107 0.00644
Li19 -0.00016 0.00182 -0.00377
Li20 0.00004 0.00189 -0.00412
Li21 0.00023 -0.00140 0.00630
Li22 -0.00002 -0.00012 -0.00394
Li23 0.00004 0.00003 -0.00332
Li24 -0.00006 -0.00159 0.00567
Li25 0.00019 -0.00025 -0.00386
Li26 0.00000 0.00013 -0.00300
Li27 0.00104 -0.00052 0.01723
Li28 0.00022 0.00309 0.02076
Li29 0.00032 -0.00034 -0.00204
Li30 -0.00034 -0.00033 -0.00212
N1 0.00200 -0.00057 0.00687
N2 0.00022 -0.00063 0.00476
N3 -0.00096 0.01136 0.00450
N4 -0.00176 -0.00162 0.00556
N5 -0.00046 -0.00910 0.00282
N6 0.00072 0.00174 0.00584
O1 0.00002 0.00048 0.00636
O2 0.00255 -0.00119 0.01001
O3 -0.02336 -0.02606 -0.14890
O4 0.00049 -0.00026 0.00680
O5 -0.00001 -0.00005 0.00808
O6 -0.00010 -0.00983 0.00093
O7 0.00203 0.00328 -0.01775
O8 -0.00034 0.00031 0.00715
O9 -0.00012 -0.00044 0.00634
O10 -0.00054 0.01326 0.00486
O11 0.00222 0.00233 -0.01773
O12 0.00020 0.00018 0.00644

O3 moved by -0.00233 -0.00235 -0.01463
H1 0.00037 -0.00125 -0.00102
H2 0.00075 0.00109 0.00193
H3 0.00124 -0.00066 -0.00108
H4 0.00227 -0.00251 0.00293
H5 -0.00180 -0.00020 -0.00064
H6 -0.00247 0.00274 0.00218
H7 0.00246 0.00071 -0.00049
H8 -0.00117 -0.00080 0.00136
H9 -0.00161 0.00051 -0.00097
H10 0.00122 0.00110 0.00458
H11 -0.00044 0.00142 -0.00066
H12 -0.00066 -0.00120 0.00427
Li1 -0.00289 -0.00179 -0.02041
Li2 0.00026 0.00046 0.00317
Li3 0.00005 -0.00002 0.00294
Li4 -0.00315 0.00136 -0.01661
Li5 0.00015 -0.00062 0.00394
Li6 0.00013 0.00037 0.00348
Li7 -0.00321 -0.00621 -0.01603
Li8 -0.00689 -0.00427 -0.02286
Li9 0.00028 0.00151 0.00487
Li10 -0.00033 0.00163 0.00473
Li11 -0.00039 -0.00339 -0.02057
Li12 0.00020 -0.00002 0.00072
Li13 -0.00021 0.00060 0.00350
Li14 0.00020 -0.00664 -0.01646
Li15 -0.00057 0.00048 0.00378
Li16 0.00006 -0.00022 0.00345
Li17 -0.00015 0.00114 -0.00595
Li18 -0.00020 0.00142 -0.00604
Li19 0.00018 -0.00193 0.00422
Li20 -0.00008 -0.00215 0.00443
Li21 0.00019 0.00170 -0.00490
Li22 0.00003 -0.00023 0.00287
Li23 0.00024 -0.00053 0.00332
Li24 0.00006 0.00162 -0.00612
Li25 0.00016 -0.00026 0.00346
Li26 0.00006 0.00010 0.00344
Li27 -0.00035 0.00133 -0.01625
Li28 0.00063 -0.00317 -0.02059
Li29 -0.00028 0.00047 0.00249
Li30 0.00028 0.00047 0.00228
N1 -0.00245 0.00024 -0.00779
N2 0.00027 -0.00039 -0.00343
N3 0.00289 -0.01011 -0.00549
N4 -0.00219 0.00008 -0.00387
N5 -0.00206 0.00776 -0.00261
N6 0.00113 -0.00019 -0.00335
O1 0.00005 -0.00110 -0.00655
O2 -0.00261 0.00181 -0.01049
O3 0.02396 0.02627 0.14862
O4 0.00048 -0.00054 -0.00713
O5 -0.00010 0.00032 -0.00771
O6 0.00047 0.00977 -0.00126
O7 -0.00229 -0.00295 0.01742
O8 -0.00001 -0.00024 -0.00671
O9 -0.00011 0.00058 -0.00619
O10 0.00040 -0.01333 -0.00483
O11 -0.00234 -0.00312 0.01760
O12 -0.00014 0.00096 -0.00696

O4 moved by 0.01500 0.00000 0.00000
H1 0.00039 -0.00050 -0.00166
H2 0.00049 0.00012 0.00124
H3 0.00072 0.00028 -0.00453
H4 -0.00069 -0.00007 0.00161
H5 -0.00151 -0.00067 -0.00215
H6 0.00056 0.00032 0.00122
H7 0.00183 0.00050 -0.00077
H8 -0.00064 0.00022 0.00119
H9 -0.00084 0.00064 0.00198
H10 0.00058 -0.00054 0.00081
H11 -0.00029 0.00093 -0.00098
H12 -0.00002 0.00051 0.00087
Li1 0.00001 0.00004 0.00058
Li2 0.01437 -0.00245 0.00241
Li3 0.00709 -0.00271 0.00279
Li4 -0.00002 0.00000 -0.00036
Li5 0.00513 -0.00414 -0.00402
Li6 0.01329 -0.00187 -0.00146
Li7 0.00004 0.00002 0.00015
Li8 0.00003 0.00011 0.00033
Li9 0.00011 0.00003 0.00084
Li10 -0.00006 -0.00009 -0.00071
Li11 -0.00023 -0.00016 0.00019
Li12 0.00002 -0.00031 -0.00198
Li13 0.00675 -0.00252 -0.00311
Li14 0.00000 -0.00012 -0.00016
Li15 0.00392 -0.00421 0.00513
Li16 0.00006 -0.00187 -0.00006
Li17 -0.00008 -0.00004 -0.00011
Li18 -0.00013 0.00016 0.00023
Li19 -0.00014 -0.00022 0.00023
Li20 0.00002 -0.00017 0.00016
Li21 0.00021 0.00014 0.00073
Li22 0.01343 -0.00233 -0.00262
Li23 0.00056 0.00079 0.00001
Li24 0.00000 0.00003 -0.00026
Li25 0.00052 0.00089 -0.00022
Li26 0.01266 -0.00118 0.00111
Li27 -0.00008 -0.00003 0.00002
Li28 0.00030 -0.00017 0.00019
Li29 0.00008 0.00021 -0.00055
Li30 -0.00001 0.00003 0.00086
N1 -0.00001 -0.00028 -0.00044
N2 0.01445 -0.00421 0.00078
N3 0.00092 0.00070 -0.00048
N4 -0.00359 -0.00048 0.00008
N5 -0.00131 -0.00068 0.00008
N6 -0.00068 0.00099 0.00196
O1 0.01373 -0.00061 -0.00020
O2 -0.00011 0.00035 -0.00023
O3 0.00020 0.00001 -0.00007
O4 -0.12939 0.02708 -0.00062
O5 -0.00237 0.00042 0.00063
O6 0.00015 0.00004 -0.00014
O7 -0.00013 0.00012 -0.00019
O8 0.01585 -0.00180 -0.00011
O9 -0.00242 0.00027 -0.00032
O10 0.00022 -0.00017 0.00001
O11 -0.00005 -0.00034 -0.00006
O12 0.01608 -0.00099 0.00008

O4 moved by -0.01500 0.00000 0.00000
H1 0.00023 -0.00064 -0.00138
H2 0.00054 0.00010 0.00122
H3 0.00051 -0.00068 0.00195
H4 -0.00056 -0.00025 0.00151
H5 -0.00117 -0.00007 -0.00087
H6 0.00070 0.00014 0.00131
H7 0.00216 0.00109 -0.00204
H8 -0.00059 0.00020 0.00121
H9 -0.00103 -0.00033 -0.00438
H10 0.00048 -0.00051 0.00075
H11 -0.00044 0.00079 -0.00125
H12 -0.00012 0.00054 0.00094
Li1 0.00001 0.00004 0.00058
Li2 -0.01312 0.00257 -0.00240
Li3 -0.00642 0.00317 -0.00381
Li4 -0.00002 -0.00002 -0.00037
Li5 -0.00459 0.00384 0.00516
Li6 -0.01258 0.00140 0.00095
Li7 0.00005 0.00004 0.00015
Li8 0.00002 0.00011 0.00032
Li9 -0.00003 -0.00027 -0.00070
Li10 -0.00007 0.00002 0.00095
Li11 -0.00023 -0.00015 0.00019
Li12 -0.00006 -0.00028 -0.00198
Li13 -0.00756 0.00264 0.00272
Li14 0.00000 -0.00010 -0.00016
Li15 -0.00531 0.00422 -0.00447
Li16 0.00025 0.00189 -0.00006
Li17 -0.00009 -0.00005 -0.00015
Li18 -0.00013 0.00017 0.00023
Li19 0.00016 0.00009 0.00023
Li20 -0.00005 -0.00011 0.00016
Li21 0.00021 0.00014 0.00073
Li22 -0.01405 0.00265 0.00219
Li23 -0.00028 -0.00129 0.00001
Li24 0.00001 0.00001 -0.00024
Li25 -0.00017 -0.00139 -0.00021
Li26 -0.01319 0.00201 -0.00127
Li27 -0.00008 -0.00003 0.00006
Li28 0.00030 -0.00017 0.00020
Li29 -0.00006 -0.00008 0.00099
Li30 -0.00002 0.00011 -0.00071
N1 -0.00036 -0.00005 -0.00044
N2 -0.01396 0.00319 0.00070
N3 0.00100 0.00067 -0.00048
N4 -0.00037 -0.00099 0.00156
N5 -0.00123 -0.00071 0.00009
N6 0.00254 0.00049 0.00048
O1 -0.01366 -0.00002 -0.00022
O2 -0.00004 0.00028 -0.00026
O3 0.00018 0.00001 -0.00008
O4 0.13037 -0.02787 0.00044
O5 0.00225 -0.00006 -0.00021
O6 0.00023 -0.00002 -0.00011
O7 -0.00012 0.00011 -0.00018
O8 -0.01621 0.00159 0.00053
O9 0.00218 -0.00020 0.00054
O10 -0.00035 -0.00006 0.00001
O11 -0.00006 -0.00033 -0.00006
O12 -0.01600 0.00241 -0.00060

O4 moved by 0.00466 0.01426 0.00000
H1 0.00045 -0.00027 -0.00145
H2 -0.00004 -0.00019 0.00084
H3 0.00056 0.00050 -0.00319
H4 -0.00089 0.00021 0.00149
H5 -0.00128 -0.00167 -0.00172
H6 0.00036 0.00058 0.00135
H7 0.00205 -0.00049 -0.00121
H8 -0.00116 -0.00010 0.00158
H9 -0.00100 0.00080 0.00058
H10 0.00071 -0.00024 0.00094
H11 -0.00022 0.00117 -0.00114
H12 0.00012 0.00082 0.00074
Li1 0.00003 0.00016 0.00048
Li2 0.00223 0.01702 0.00034
Li3 0.00002 0.01106 0.00545
Li4 -0.00004 0.00017 -0.00058
Li5 -0.00284 0.00766 -0.00730
Li6 0.00234 0.01620 -0.00106
Li7 -0.00001 -0.00033 0.00016
Li8 0.00000 0.00015 0.00044
Li9 0.00094 0.00117 -0.00144
Li10 -0.00094 0.00116 -0.00189
Li11 -0.00020 -0.00011 0.00027
Li12 0.00106 -0.00203 -0.00198
Li13 -0.00039 0.01107 -0.00591
Li14 0.00005 -0.00045 -0.00014
Li15 -0.00426 0.00705 0.00870
Li16 -0.00051 -0.01126 -0.00004
Li17 -0.00007 0.00011 0.00008
Li18 -0.00008 -0.00002 0.00025
Li19 -0.00165 -0.00277 0.00024
Li20 0.00162 -0.00266 0.00016
Li21 0.00019 -0.00006 0.00075
Li22 0.00167 0.01669 -0.00096
Li23 0.00052 -0.00873 0.00002
Li24 0.00000 0.00017 -0.00006
Li25 0.00040 -0.00862 -0.00023
Li26 0.00203 0.01649 0.00105
Li27 -0.00006 0.00015 -0.00018
Li28 0.00029 -0.00005 0.00006
Li29 0.00094 0.00139 0.00172
Li30 -0.00090 0.00130 0.00202
N1 0.00018 -0.00103 -0.00044
N2 0.00534 -0.00871 0.00068
N3 0.00102 0.00115 -0.00076
N4 -0.00309 0.00636 -0.00756
N5 -0.00120 -0.00029 0.00037
N6 -0.00024 0.00788 0.00974
O1 0.00463 -0.00922 -0.00003
O2 -0.00011 0.00121 0.00042
O3 0.00019 -0.00001 0.00006
O4 -0.01376 -0.12351 -0.00070
O5 -0.00113 0.00951 0.01155
O6 0.00015 0.00088 -0.00081
O7 -0.00012 0.00020 -0.00039
O8 0.00349 0.01727 0.00088
O9 -0.00121 0.00938 -0.01140
O10 0.00004 -0.00169 0.00003
O11 -0.00005 -0.00042 0.00001
O12 0.00383 0.01781 -0.00093

O4 moved by -0.00466 -0.01426 0.00000
H1 0.00016 -0.00088 -0.00157
H2 0.00106 0.00042 0.00161
H3 0.00067 -0.00087 0.00054
H4 -0.00036 -0.00052 0.00163
H5 -0.00140 0.00093 -0.00130
H6 0.00090 -0.00013 0.00118
H7 0.00194 0.00209 -0.00161
H8 -0.00007 0.00052 0.00082
H9 -0.00088 -0.00052 -0.00304
H10 0.00035 -0.00081 0.00062
H11 -0.00050 0.00056 -0.00107
H12 -0.00025 0.00024 0.00108
Li1 0.00000 -0.00008 0.00068
Li2 -0.00134 -0.01649 -0.00072
Li3 0.00078 -0.01028 -0.00669
Li4 0.00001 -0.00020 -0.00015
Li5 0.00355 -0.00752 0.00867
Li6 -0.00194 -0.01631 0.00088
Li7 0.00010 0.00039 0.00014
Li8 0.00005 0.00006 0.00021
Li9 -0.00089 -0.00146 0.00156
Li10 0.00083 -0.00128 0.00213
Li11 -0.00026 -0.00020 0.00011
Li12 -0.00109 0.00143 -0.00198
Li13 -0.00057 -0.01127 0.00530
Li14 -0.00005 0.00023 -0.00016
Li15 0.00271 -0.00747 -0.00781
Li16 0.00082 0.01128 -0.00004
Li17 -0.00010 -0.00019 -0.00035
Li18 -0.00018 0.00036 0.00021
Li19 0.00166 0.00264 0.00023
Li20 -0.00165 0.00238 0.00016
Li21 0.00022 0.00034 0.00071
Li22 -0.00193 -0.01680 0.00014
Li23 -0.00024 0.00822 0.00001
Li24 0.00001 -0.00012 -0.00044
Li25 -0.00005 0.00811 -0.00022
Li26 -0.00226 -0.01600 -0.00087
Li27 -0.00010 -0.00022 0.00026
Li28 0.00031 -0.00029 0.00033
Li29 -0.00089 -0.00122 -0.00129
Li30 0.00085 -0.00113 -0.00188
N1 -0.00055 0.00069 -0.00045
N2 -0.00486 0.00769 0.00061
N3 0.00090 0.00024 -0.00019
N4 -0.00083 -0.00788 0.00933
N5 -0.00134 -0.00112 -0.00019
N6 0.00207 -0.00635 -0.00717
O1 -0.00456 0.00860 -0.00004
O2 -0.00004 -0.00055 -0.00092
O3 0.00019 0.00003 -0.00022
O4 0.01474 0.12273 0.00062
O5 0.00105 -0.00920 -0.01131
O6 0.00022 -0.00089 0.00055
O7 -0.00013 0.00002 0.00002
O8 -0.00398 -0.01720 -0.00044
O9 0.00094 -0.00926 0.01143
O10 -0.00017 0.00146 0.00001
O11 -0.00006 -0.00025 -0.00013
O12 -0.00362 -0.01668 0.00041

O4 moved by 0.00233 0.00235 0.01463
H1 0.00011 0.00090 -0.00533
H2 0.00059 0.00023 0.00038
H3 -0.00191 -0.00182 -0.00322
H4 -0.00102 -0.00057 0.00104
H5 -0.00126 -0.00037 -0.00117
H6 0.00091 0.00081 0.00077
H7 0.00190 0.00031 -0.00089
H8 -0.00089 0.00000 0.00049
H9 0.00160 0.00206 -0.00183
H10 0.00063 -0.00068 0.00005
H11 -0.00010 -0.00050 -0.00490
H12 -0.00010 0.00076 0.00012
Li1 -0.00022 -0.00029 -0.00294
Li2 0.00525 0.00152 0.02166
Li3 0.00342 0.00623 0.01616
Li4 -0.00008 -0.00023 -0.00393
Li5 -0.00377 -0.00438 0.01413
Li6 0.00000 0.00259 0.01966
Li7 0.00003 -0.00002 -0.00318
Li8 0.00014 0.00006 -0.00308
Li9 0.00047 -0.00179 -0.00461
Li10 -0.00046 -0.00173 -0.00480
Li11 0.00002 0.00016 -0.00327
Li12 0.00017 -0.00058 -0.00446
Li13 -0.00198 -0.00279 0.01413
Li14 0.00002 -0.00016 -0.00349
Li15 0.00360 0.00625 0.01710
Li16 0.00004 -0.00204 0.00621
Li17 -0.00014 0.00021 -0.00360
Li18 -0.00012 0.00017 -0.00342
Li19 -0.00028 -0.00052 -0.00168
Li20 0.00025 -0.00055 -0.00189
Li21 0.00020 0.00014 -0.00265
Li22 -0.00149 0.00367 0.02075
Li23 0.00025 -0.00153 0.00547
Li24 0.00007 0.00028 -0.00371
Li25 0.00025 -0.00152 0.00618
Li26 0.00350 0.00265 0.02040
Li27 -0.00002 -0.00025 -0.00352
Li28 0.00018 -0.00012 -0.00329
Li29 -0.00010 0.00218 -0.00411
Li30 0.00006 0.00211 -0.00400
N1 -0.00009 -0.00033 0.00421
N2 0.00256 -0.00223 0.00688
N3 0.00117 0.00122 0.00422
N4 -0.00196 -0.00949 0.00431
N5 -0.00146 -0.00109 0.00490
N6 0.00018 0.01196 0.00767
O1 0.00219 -0.00179 0.01013
O2 -0.00009 0.00106 0.00638
O3 0.00019 0.00013 0.00689
O4 -0.01581 -0.01834 -0.13620
O5 -0.00085 0.01294 0.00570
O6 0.00018 -0.00045 0.00626
O7 -0.00010 -0.00006 0.00662
O8 0.00242 0.00270 -0.01783
O9 -0.00015 -0.00960 0.00179
O10 -0.00002 -0.00037 0.00782
O11 -0.00009 -0.00028 0.00695
O12 0.00201 0.00319 -0.01848

O4 moved by -0.00233 -0.00235 -0.01463
H1 0.00050 -0.00203 0.00224
H2 0.00043 0.00000 0.00207
H3 0.00310 0.00139 0.00054
H4 -0.00023 0.00025 0.00207
H5 -0.00142 -0.00037 -0.00184
H6 0.00035 -0.00034 0.00176
H7 0.00209 0.00127 -0.00190
H8 -0.00034 0.00042 0.00191
H9 -0.00343 -0.00172 -0.00063
H10 0.00043 -0.00036 0.00150
H11 -0.00062 0.00221 0.00262
H12 -0.00004 0.00029 0.00170
Li1 0.00025 0.00037 0.00411
Li2 -0.00404 -0.00137 -0.02171
Li3 -0.00311 -0.00601 -0.01703
Li4 0.00005 0.00020 0.00320
Li5 0.00433 0.00426 -0.01270
Li6 0.00075 -0.00306 -0.02020
Li7 0.00006 0.00007 0.00348
Li8 -0.00009 0.00015 0.00374
Li9 -0.00042 0.00155 0.00477
Li10 0.00036 0.00167 0.00508
Li11 -0.00048 -0.00047 0.00365
Li12 -0.00020 -0.00002 0.00051
Li13 0.00101 0.00266 -0.01488
Li14 -0.00002 -0.00006 0.00318
Li15 -0.00464 -0.00600 -0.01653
Li16 0.00028 0.00207 -0.00641
Li17 -0.00003 -0.00030 0.00334
Li18 -0.00014 0.00017 0.00388
Li19 0.00030 0.00039 0.00213
Li20 -0.00029 0.00028 0.00220
Li21 0.00021 0.00014 0.00411
Li22 0.00087 -0.00340 -0.02125
Li23 0.00003 0.00104 -0.00554
Li24 -0.00006 -0.00023 0.00321
Li25 0.00010 0.00100 -0.00651
Li26 -0.00402 -0.00180 -0.02055
Li27 -0.00015 0.00019 0.00360
Li28 0.00042 -0.00021 0.00368
Li29 0.00015 -0.00207 0.00458
Li30 -0.00012 -0.00198 0.00416
N1 -0.00028 -0.00001 -0.00510
N2 -0.00199 0.00118 -0.00550
N3 0.00074 0.00016 -0.00518
N4 -0.00199 0.00789 -0.00265
N5 -0.00108 -0.00031 -0.00472
N6 0.00166 -0.01028 -0.00513
O1 -0.00220 0.00119 -0.01033
O2 -0.00006 -0.00042 -0.00687
O3 0.00019 -0.00011 -0.00704
O4 0.01693 0.01766 0.13618
O5 0.00076 -0.01283 -0.00535
O6 0.00019 0.00045 -0.00651
O7 -0.00015 0.00029 -0.00700
O8 -0.00280 -0.00250 0.01831
O9 -0.00008 0.00983 -0.00155
O10 -0.00011 0.00014 -0.00781
O11 -0.00003 -0.00039 -0.00707
O12 -0.00192 -0.00219 0.01796

O5 moved by 0.01500 0.00000 0.00000
H1 0.00035 -0.00057 -0.00151
H2 0.00051 0.00011 0.00123
H3 0.00062 -0.00019 -0.00130
H4 -0.00062 -0.00016 0.00156
H5 -0.00135 -0.00035 -0.00153
H6 0.00063 0.00023 0.00127
H7 0.00201 0.00082 -0.00152
H8 -0.00062 0.00021 0.00120
H9 -0.00094 0.00014 -0.00124
H10 0.00053 -0.00053 0.00078
H11 -0.00036 0.00084 -0.00110
H12 -0.00007 0.00053 0.00091
Li1 0.00001 0.00003 0.00060
Li2 0.00054 0.00023 -0.00093
Li3 0.00019 -0.00119 -0.00029
Li4 0.00002 0.00007 -0.00128
Li5 0.00004 -0.00037 0.00051
Li6 0.01298 0.00124 0.00156
Li7 0.00009 -0.00011 -0.00076
Li8 0.00003 0.00011 0.00035
Li9 0.01275 0.00179 -0.00199
Li10 0.01211 -0.00138 0.00111
Li11 -0.00023 -0.00016 0.00018
Li12 -0.00001 -0.00029 -0.00198
Li13 0.00841 0.00152 0.00166
Li14 0.00004 0.00002 0.00075
Li15 -0.00054 0.00030 0.00126
Li16 0.00235 -0.00699 0.00826
Li17 -0.00016 0.00003 -0.00015
Li18 -0.00013 0.00017 0.00023
Li19 0.01665 0.00654 0.00583
Li20 0.01077 -0.00039 -0.00025
Li21 0.00021 0.00015 0.00073
Li22 -0.00010 -0.00009 -0.00048
Li23 0.00935 0.00160 -0.00175
Li24 -0.00002 0.00001 -0.00026
Li25 0.00034 -0.00019 -0.00075
Li26 -0.00003 0.00142 0.00024
Li27 -0.00002 -0.00017 0.00092
Li28 0.00030 -0.00017 0.00018
Li29 0.00006 0.00154 0.00015
Li30 0.00018 -0.00126 0.00000
N1 -0.00018 -0.00017 -0.00044
N2 0.00020 -0.00044 0.00067
N3 0.00096 0.00069 -0.00048
N4 -0.00186 -0.00072 0.00084
N5 -0.00127 -0.00070 0.00009
N6 0.00090 0.00068 0.00124
O1 0.01472 -0.00016 0.00003
O2 0.01505 0.00039 -0.00040
O3 0.00050 0.00003 -0.00008
O4 -0.00183 -0.00082 -0.00059
O5 -0.13634 -0.00429 -0.01581
O6 -0.00209 -0.00023 -0.00024
O7 -0.00016 0.00009 -0.00019
O8 0.01601 0.00027 0.00234
O9 0.01316 0.00042 0.00061
O10 -0.00243 -0.00012 0.00020
O11 -0.00010 -0.00034 -0.00005
O12 -0.00212 0.00034 -0.00014

O5 moved by -0.01500 0.00000 0.00000
H1 0.00026 -0.00057 -0.00154
H2 0.00051 0.00011 0.00123
H3 0.00060 -0.00022 -0.00133
H4 -0.00062 -0.00016 0.00156
H5 -0.00133 -0.00038 -0.00148
H6 0.00063 0.00023 0.00126
H7 0.00198 0.00077 -0.00128
H8 -0.00061 0.00021 0.00120
H9 -0.00092 0.00017 -0.00121
H10 0.00053 -0.00052 0.00078
H11 -0.00036 0.00088 -0.00114
H12 -0.00007 0.00053 0.00091
Li1 0.00001 0.00005 0.00057
Li2 0.00009 0.00053 0.00032
Li3 -0.00008 0.00123 -0.00033
Li4 -0.00008 -0.00011 0.00054
Li5 0.00000 -0.00032 0.00032
Li6 -0.01230 -0.00052 -0.00089
Li7 -0.00002 0.00018 0.00105
Li8 0.00002 0.00011 0.00031
Li9 -0.01202 -0.00140 0.00151
Li10 -0.01290 0.00193 -0.00148
Li11 -0.00023 -0.00015 0.00021
Li12 -0.00003 -0.00030 -0.00198
Li13 -0.00928 -0.00040 -0.00108
Li14 -0.00001 -0.00022 -0.00106
Li15 -0.00039 0.00008 -0.00090
Li16 -0.00235 0.00686 -0.00822
Li17 -0.00001 -0.00012 -0.00012
Li18 -0.00013 0.00016 0.00023
Li19 -0.01740 -0.00759 -0.00613
Li20 -0.01017 -0.00047 0.00003
Li21 0.00021 0.00014 0.00073
Li22 0.00011 -0.00025 -0.00059
Li23 -0.00851 -0.00258 0.00221
Li24 0.00003 0.00004 -0.00025
Li25 0.00003 -0.00030 0.00035
Li26 0.00009 -0.00118 0.00017
Li27 -0.00012 0.00009 -0.00084
Li28 0.00030 -0.00017 0.00022
Li29 -0.00003 -0.00139 0.00032
Li30 -0.00022 0.00141 0.00018
N1 -0.00019 -0.00017 -0.00045
N2 0.00029 -0.00057 0.00067
N3 0.00095 0.00069 -0.00048
N4 -0.00209 -0.00082 0.00086
N5 -0.00127 -0.00070 0.00009
N6 0.00095 0.00085 0.00125
O1 -0.01465 -0.00021 -0.00021
O2 -0.01519 0.00026 -0.00037
O3 -0.00012 -0.00001 -0.00008
O4 0.00279 -0.00004 0.00020
O5 0.13622 0.00425 0.01698
O6 0.00246 0.00031 0.00004
O7 -0.00009 0.00012 -0.00018
O8 -0.01638 -0.00019 -0.00162
O9 -0.01339 -0.00050 -0.00046
O10 0.00230 -0.00019 -0.00011
O11 -0.00002 -0.00031 -0.00007
O12 0.00218 0.00088 -0.00043

O5 moved by 0.00466 0.01426 0.00000
H1 0.00036 -0.00058 -0.00178
H2 0.00052 0.00010 0.00124
H3 0.00044 -0.00039 -0.00128
H4 -0.00061 -0.00019 0.00156
H5 -0.00147 -0.00021 -0.00132
H6 0.00063 0.00025 0.00124
H7 0.00196 0.00090 -0.00136
H8 -0.00061 0.00020 0.00120
H9 -0.00074 0.00035 -0.00131
H10 0.00054 -0.00050 0.00078
H11 -0.00031 0.00077 -0.00144
H12 -0.00007 0.00051 0.00089
Li1 0.00004 0.00021 0.00077
Li2 -0.00056 0.00154 -0.00204
Li3 -0.00025 -0.00891 -0.00039
Li4 0.00091 0.00128 0.00112
Li5 -0.00171 -0.00265 0.00074
Li6 0.00599 0.01671 0.00059
Li7 -0.00084 0.00112 -0.00204
Li8 0.00000 0.00026 0.00010
Li9 0.00643 0.01731 -0.00084
Li10 0.00173 0.01586 0.00066
Li11 -0.00020 0.00001 -0.00004
Li12 -0.00001 -0.00022 -0.00186
Li13 0.00333 0.01407 -0.00260
Li14 0.00089 0.00107 -0.00173
Li15 0.00039 0.00149 -0.00097
Li16 -0.00551 0.00314 0.01218
Li17 0.00150 -0.00238 -0.00014
Li18 -0.00008 -0.00015 0.00023
Li19 0.01174 0.02257 0.00589
Li20 0.00292 0.01432 -0.00160
Li21 0.00019 -0.00013 0.00073
Li22 0.00176 -0.00239 -0.00046
Li23 0.00423 0.01256 0.00282
Li24 -0.00164 -0.00230 -0.00026
Li25 0.00104 0.00094 0.00129
Li26 0.00031 -0.00788 -0.00005
Li27 -0.00098 0.00118 0.00206
Li28 0.00028 -0.00001 0.00037
Li29 0.00042 -0.00821 0.00029
Li30 -0.00031 -0.00904 0.00012
N1 -0.00019 -0.00023 -0.00041
N2 0.00013 0.00018 0.00086
N3 0.00094 0.00071 -0.00039
N4 -0.00199 -0.00173 0.00107
N5 -0.00127 -0.00067 0.00001
N6 0.00074 0.00141 0.00112
O1 0.00471 0.01714 -0.00029
O2 0.00453 -0.00876 0.00009
O3 0.00031 -0.00153 -0.00001
O4 -0.00002 0.00875 0.01080
O5 -0.04660 -0.13714 -0.01642
O6 -0.00057 0.00937 0.01043
O7 -0.00014 0.00102 0.00043
O8 0.00471 -0.00926 0.00092
O9 0.00436 0.01807 0.00063
O10 -0.00084 0.00903 -0.01094
O11 -0.00006 0.00049 -0.00063
O12 -0.00139 0.01053 -0.01067

O5 moved by -0.00466 -0.01426 0.00000
H1 0.00025 -0.00056 -0.00127
H2 0.00050 0.00012 0.00121
H3 0.00077 -0.00002 -0.00135
H4 -0.00064 -0.00013 0.00156
H5 -0.00120 -0.00052 -0.00169
H6 0.00063 0.00021 0.00129
H7 0.00203 0.00069 -0.00144
H8 -0.00062 0.00023 0.00120
H9 -0.00112 -0.00004 -0.00115
H10 0.00052 -0.00055 0.00078
H11 -0.00041 0.00095 -0.00080
H12 -0.00007 0.00054 0.00092
Li1 -0.00001 -0.00012 0.00040
Li2 0.00116 -0.00073 0.00142
Li3 0.00036 0.00895 -0.00025
Li4 -0.00094 -0.00127 -0.00186
Li5 0.00175 0.00195 0.00008
Li6 -0.00491 -0.01558 0.00050
Li7 0.00094 -0.00110 0.00233
Li8 0.00005 -0.00005 0.00055
Li9 -0.00534 -0.01655 -0.00003
Li10 -0.00211 -0.01570 -0.00064
Li11 -0.00026 -0.00033 0.00042
Li12 -0.00003 -0.00037 -0.00209
Li13 -0.00378 -0.01328 0.00283
Li14 -0.00089 -0.00132 0.00141
Li15 -0.00128 -0.00107 0.00135
Li16 0.00559 -0.00351 -0.01207
Li17 -0.00167 0.00229 -0.00012
Li18 -0.00018 0.00048 0.00025
Li19 -0.01323 -0.02413 -0.00678
Li20 -0.00268 -0.01488 0.00170
Li21 0.00023 0.00041 0.00074
Li22 -0.00174 0.00204 -0.00062
Li23 -0.00372 -0.01333 -0.00262
Li24 0.00165 0.00235 -0.00023
Li25 -0.00070 -0.00148 -0.00168
Li26 -0.00025 0.00811 0.00044
Li27 0.00081 -0.00122 -0.00198
Li28 0.00032 -0.00032 0.00002
Li29 -0.00038 0.00835 0.00020
Li30 0.00027 0.00918 0.00008
N1 -0.00018 -0.00010 -0.00048
N2 0.00036 -0.00121 0.00048
N3 0.00098 0.00067 -0.00057
N4 -0.00196 0.00019 0.00061
N5 -0.00127 -0.00074 0.00016
N6 0.00111 0.00015 0.00138
O1 -0.00448 -0.01774 0.00011
O2 -0.00468 0.00940 -0.00046
O3 0.00008 0.00155 -0.00014
O4 0.00097 -0.00957 -0.01100
O5 0.04622 0.13736 0.01797
O6 0.00097 -0.00935 -0.01081
O7 -0.00011 -0.00077 -0.00081
O8 -0.00507 0.00931 -0.00060
O9 -0.00475 -0.01795 -0.00049
O10 0.00069 -0.00929 0.01084
O11 -0.00006 -0.00118 0.00050
O12 0.00148 -0.00937 0.01028

O5 moved by 0.00233 0.00235 0.01463
H1 0.00024 0.00011 -0.00178
H2 0.00069 0.00025 0.00043
H3 -0.00002 0.00006 -0.00140
H4 -0.00104 -0.00043 0.00118
H5 -0.00095 -0.00029 -0.00238
H6 0.00108 0.00047 0.00086
H7 0.00142 0.00109 -0.00243
H8 -0.00074 0.00012 0.00035
H9 -0.00030 -0.00016 -0.00141
H10 0.00051 -0.00093 0.00001
H11 -0.00021 -0.00004 -0.00162
H12 -0.00007 0.00088 0.00016
Li1 -0.00029 0.00005 -0.00286
Li2 0.00009 -0.00120 -0.00531
Li3 -0.00006 -0.00170 0.00563
Li4 -0.00024 0.00224 -0.00486
Li5 -0.00040 -0.00068 -0.00171
Li6 0.00468 0.00283 0.02125
Li7 -0.00050 -0.00201 -0.00491
Li8 0.00008 -0.00025 -0.00314
Li9 0.00011 0.00299 0.02039
Li10 0.00328 0.00292 0.02077
Li11 0.00007 -0.00014 -0.00333
Li12 -0.00004 -0.00012 -0.00538
Li13 0.00159 -0.00001 0.01780
Li14 0.00050 -0.00201 -0.00488
Li15 0.00018 -0.00171 -0.00508
Li16 0.00717 0.01064 0.00773
Li17 0.00013 -0.00037 -0.00205
Li18 -0.00013 0.00014 -0.00320
Li19 0.00906 0.00780 0.02545
Li20 0.00126 0.00016 0.01880
Li21 0.00021 0.00013 -0.00246
Li22 0.00033 -0.00074 -0.00273
Li23 0.00090 0.00560 0.01760
Li24 -0.00024 -0.00031 -0.00228
Li25 0.00021 0.00192 -0.00471
Li26 0.00020 -0.00130 0.00604
Li27 0.00013 0.00217 -0.00416
Li28 0.00025 0.00021 -0.00320
Li29 0.00011 -0.00102 0.00612
Li30 -0.00009 -0.00147 0.00588
N1 -0.00020 -0.00012 0.00414
N2 0.00019 0.00020 0.00449
N3 0.00119 0.00129 0.00430
N4 -0.00169 -0.00181 0.00621
N5 -0.00150 -0.00134 0.00478
N6 0.00055 0.00155 0.00578
O1 0.00215 0.00216 -0.01800
O2 0.00219 -0.00107 0.01002
O3 0.00024 -0.00020 0.00781
O4 0.00057 0.01275 0.00519
O5 -0.03783 -0.03543 -0.14594
O6 -0.00029 0.01251 0.00440
O7 -0.00011 0.00080 0.00624
O8 0.00423 -0.00055 0.01101
O9 0.00149 0.00279 -0.01743
O10 -0.00036 -0.00999 0.00157
O11 -0.00009 -0.00080 0.00619
O12 0.00011 -0.00861 0.00001

O5 moved by -0.00233 -0.00235 -0.01463
H1 0.00037 -0.00125 -0.00126
H2 0.00034 -0.00003 0.00203
H3 0.00124 -0.00046 -0.00123
H4 -0.00020 0.00011 0.00194
H5 -0.00173 -0.00045 -0.00063
H6 0.00018 -0.00001 0.00166
H7 0.00257 0.00050 -0.00037
H8 -0.00048 0.00031 0.00205
H9 -0.00156 0.00047 -0.00104
H10 0.00054 -0.00012 0.00155
H11 -0.00051 0.00176 -0.00062
H12 -0.00007 0.00017 0.00165
Li1 0.00031 0.00003 0.00402
Li2 0.00050 0.00196 0.00466
Li3 0.00016 0.00172 -0.00617
Li4 0.00022 -0.00229 0.00415
Li5 0.00044 -0.00002 0.00255
Li6 -0.00351 -0.00161 -0.02011
Li7 0.00061 0.00209 0.00525
Li8 -0.00003 0.00047 0.00380
Li9 0.00020 -0.00301 -0.02048
Li10 -0.00397 -0.00243 -0.02106
Li11 -0.00053 -0.00016 0.00371
Li12 0.00001 -0.00047 0.00142
Li13 -0.00232 0.00102 -0.01727
Li14 -0.00052 0.00181 0.00460
Li15 -0.00106 0.00209 0.00541
Li16 -0.00698 -0.01074 -0.00755
Li17 -0.00031 0.00028 0.00178
Li18 -0.00013 0.00019 0.00366
Li19 -0.01023 -0.00916 -0.02586
Li20 -0.00078 -0.00093 -0.01896
Li21 0.00021 0.00016 0.00392
Li22 -0.00031 0.00039 0.00167
Li23 -0.00017 -0.00655 -0.01711
Li24 0.00025 0.00036 0.00177
Li25 0.00013 -0.00241 0.00430
Li26 -0.00014 0.00153 -0.00555
Li27 -0.00031 -0.00226 0.00425
Li28 0.00035 -0.00055 0.00359
Li29 -0.00008 0.00117 -0.00573
Li30 0.00005 0.00164 -0.00579
N1 -0.00017 -0.00021 -0.00502
N2 0.00030 -0.00122 -0.00316
N3 0.00073 0.00009 -0.00525
N4 -0.00225 0.00027 -0.00451
N5 -0.00104 -0.00006 -0.00460
N6 0.00131 -0.00001 -0.00329
O1 -0.00207 -0.00291 0.01781
O2 -0.00243 0.00175 -0.01054
O3 0.00014 0.00023 -0.00799
O4 0.00039 -0.01338 -0.00551
O5 0.03781 0.03567 0.14601
O6 0.00068 -0.01268 -0.00466
O7 -0.00014 -0.00058 -0.00661
O8 -0.00445 0.00060 -0.01055
O9 -0.00174 -0.00253 0.01762
O10 0.00024 0.00984 -0.00147
O11 -0.00003 0.00012 -0.00631
O12 -0.00005 0.00970 -0.00061

O6 moved by 0.01500 0.00000 0.00000
H1 0.00030 -0.00057 -0.00153
H2 0.00051 0.00011 0.00122
H3 0.00061 -0.00020 -0.00132
H4 -0.00063 -0.00015 0.00156
H5 -0.00134 -0.00037 -0.00150
H6 0.00064 0.00023 0.00126
H7 0.00200 0.00079 -0.00140
H8 -0.00060 0.00022 0.00113
H9 -0.00093 0.00016 -0.00123
H10 0.00054 -0.00051 0.00082
H11 -0.00036 0.00086 -0.00112
H12 -0.00007 0.00052 0.00091
Li1 -0.00005 0.00010 0.00058
Li2 0.00030 0.00039 -0.00031
Li3 0.00008 -0.00001 0.00046
Li4 0.00007 0.00144 -0.00034
Li5 0.00002 -0.00034 0.00039
Li6 0.00003 0.00005 0.00004
Li7 0.01360 -0.00327 0.00316
Li8 0.00002 0.00025 -0.00062
Li9 0.00011 -0.00133 0.00005
Li10 -0.00007 0.00115 0.00010
Li11 -0.00017 -0.00029 0.00116
Li12 -0.00002 -0.00030 -0.00197
Li13 -0.00017 0.00033 0.00004
Li14 0.01422 0.00347 -0.00327
Li15 -0.00045 0.00020 0.00018
Li16 0.00015 -0.00011 0.00015
Li17 0.01289 -0.00230 -0.00221
Li18 -0.00007 0.00032 0.00113
Li19 0.00487 0.00538 0.00600
Li20 0.00923 -0.00197 -0.00177
Li21 0.00025 0.00010 0.00006
Li22 0.00001 -0.00017 -0.00053
Li23 0.00021 -0.00028 -0.00068
Li24 0.01054 -0.00032 -0.00058
Li25 0.00018 -0.00026 -0.00020
Li26 0.00010 0.00015 -0.00044
Li27 0.00009 -0.00145 0.00006
Li28 0.00026 -0.00021 0.00019
Li29 0.00944 0.00161 -0.00128
Li30 0.00975 -0.00084 0.00102
N1 -0.00021 -0.00017 -0.00044
N2 0.00024 -0.00051 0.00067
N3 0.00120 0.00060 -0.00044
N4 -0.00197 -0.00077 0.00085
N5 -0.00129 -0.00070 0.00010
N6 0.00093 0.00077 0.00125
O1 -0.00244 -0.00025 -0.00013
O2 0.01406 0.00099 -0.00015
O3 -0.00227 -0.00012 0.00007
O4 0.00045 -0.00043 -0.00016
O5 -0.00233 0.00004 0.00003
O6 -0.13436 -0.00227 -0.00093
O7 0.01490 0.00011 -0.00034
O8 -0.00021 0.00006 0.00022
O9 0.01499 -0.00001 0.00032
O10 0.01426 -0.00015 -0.00003
O11 -0.00240 -0.00031 -0.00002
O12 0.00036 0.00058 -0.00028

O6 moved by -0.01500 0.00000 0.00000
H1 0.00031 -0.00057 -0.00153
H2 0.00052 0.00012 0.00124
H3 0.00061 -0.00020 -0.00132
H4 -0.00062 -0.00017 0.00156
H5 -0.00134 -0.00037 -0.00151
H6 0.00063 0.00023 0.00128
H7 0.00199 0.00079 -0.00140
H8 -0.00062 0.00020 0.00127
H9 -0.00093 0.00016 -0.00123
H10 0.00052 -0.00054 0.00074
H11 -0.00036 0.00086 -0.00112
H12 -0.00007 0.00053 0.00091
Li1 0.00008 -0.00002 0.00058
Li2 0.00030 0.00039 -0.00031
Li3 0.00001 0.00006 -0.00105
Li4 -0.00011 -0.00146 -0.00036
Li5 0.00002 -0.00035 0.00044
Li6 0.00009 0.00009 0.00004
Li7 -0.01425 0.00410 -0.00354
Li8 0.00001 -0.00005 0.00127
Li9 -0.00005 0.00108 0.00006
Li10 -0.00004 -0.00124 0.00012
Li11 -0.00026 -0.00003 -0.00079
Li12 -0.00002 -0.00029 -0.00199
Li13 -0.00007 0.00024 0.00002
Li14 -0.01354 -0.00296 0.00230
Li15 -0.00045 0.00020 0.00018
Li16 0.00015 0.00011 -0.00029
Li17 -0.01239 0.00155 0.00133
Li18 -0.00017 0.00003 -0.00067
Li19 -0.00530 -0.00522 -0.00522
Li20 -0.00874 0.00214 0.00256
Li21 0.00015 0.00020 0.00140
Li22 0.00000 -0.00017 -0.00055
Li23 0.00010 -0.00024 0.00068
Li24 -0.01115 -0.00019 -0.00047
Li25 0.00017 -0.00025 -0.00021
Li26 -0.00002 0.00010 0.00088
Li27 -0.00026 0.00138 0.00004
Li28 0.00034 -0.00013 0.00020
Li29 -0.00885 -0.00194 0.00221
Li30 -0.01038 0.00045 -0.00033
N1 -0.00016 -0.00015 -0.00045
N2 0.00025 -0.00051 0.00066
N3 0.00071 0.00078 -0.00052
N4 -0.00198 -0.00077 0.00085
N5 -0.00124 -0.00071 0.00008
N6 0.00093 0.00077 0.00124
O1 0.00251 -0.00030 -0.00012
O2 -0.01421 -0.00009 -0.00035
O3 0.00265 0.00007 -0.00017
O4 0.00052 -0.00038 -0.00017
O5 0.00222 0.00017 0.00027
O6 0.13469 0.00229 0.00142
O7 -0.01515 0.00012 -0.00031
O8 -0.00014 0.00003 0.00022
O9 -0.01522 0.00016 0.00011
O10 -0.01439 -0.00034 0.00005
O11 0.00228 -0.00029 -0.00004
O12 -0.00029 0.00057 -0.00023

O6 moved by 0.00466 0.01426 0.00000
H1 0.00030 -0.00058 -0.00148
H2 0.00064 0.00034 0.00109
H3 0.00061 -0.00022 -0.00131
H4 -0.00041 -0.00046 0.00142
H5 -0.00134 -0.00035 -0.00152
H6 0.00039 0.00052 0.00131
H7 0.00199 0.00082 -0.00141
H8 -0.00063 0.00021 0.00112
H9 -0.00095 0.00015 -0.00123
H10 0.00050 -0.00051 0.00106
H11 -0.00035 0.00081 -0.00111
H12 -0.00025 0.00029 0.00117
Li1 0.00166 -0.00236 0.00065
Li2 0.00029 0.00012 -0.00032
Li3 -0.00085 0.00122 0.00163
Li4 0.00042 -0.00839 -0.00040
Li5 0.00002 -0.00023 0.00057
Li6 -0.00177 -0.00231 0.00011
Li7 0.00037 0.01702 -0.00048
Li8 0.00092 0.00150 0.00187
Li9 -0.00023 -0.00890 0.00002
Li10 0.00023 -0.00802 0.00009
Li11 -0.00122 0.00095 0.00241
Li12 -0.00002 -0.00019 -0.00209
Li13 0.00165 -0.00209 0.00008
Li14 0.00835 0.01936 -0.00278
Li15 -0.00042 -0.00008 0.00013
Li16 0.00091 0.00104 -0.00118
Li17 0.00161 0.01573 -0.00063
Li18 0.00077 0.00137 -0.00141
Li19 0.00610 0.01056 -0.00478
Li20 0.00177 0.01211 -0.00369
Li21 -0.00063 0.00122 -0.00104
Li22 0.00001 -0.00007 -0.00037
Li23 -0.00075 0.00096 -0.00185
Li24 0.00332 0.01421 -0.00229
Li25 0.00017 -0.00009 -0.00036
Li26 0.00096 0.00125 0.00162
Li27 -0.00042 -0.00935 0.00001
Li28 -0.00138 -0.00255 0.00026
Li29 0.00427 0.01346 0.00301
Li30 0.00237 0.01342 0.00295
N1 -0.00004 0.00055 -0.00081
N2 0.00025 -0.00043 0.00061
N3 0.00126 -0.00047 -0.00057
N4 -0.00197 -0.00075 0.00090
N5 -0.00140 -0.00001 0.00033
N6 0.00091 0.00073 0.00129
O1 -0.00075 0.00944 -0.01142
O2 0.00491 0.01820 -0.00037
O3 -0.00068 0.00974 -0.01122
O4 0.00050 0.00048 -0.00074
O5 -0.00103 0.00955 0.01100
O6 -0.04389 -0.13738 0.00894
O7 0.00451 -0.00891 -0.00010
O8 -0.00008 0.00099 0.00077
O9 0.00463 -0.00902 0.00000
O10 0.00438 0.01751 0.00013
O11 -0.00065 0.00886 0.01074
O12 0.00013 -0.00096 -0.00038

O6 moved by -0.00466 -0.01426 0.00000
H1 0.00031 -0.00057 -0.00157
H2 0.00039 -0.00011 0.00137
H3 0.00060 -0.00019 -0.00133
H4 -0.00083 0.00014 0.00170
H5 -0.00134 -0.00039 -0.00149
H6 0.00087 -0.00006 0.00122
H7 0.00201 0.00077 -0.00139
H8 -0.00060 0.00021 0.00128
H9 -0.00092 0.00017 -0.00123
H10 0.00056 -0.00053 0.00050
H11 -0.00037 0.00091 -0.00113
H12 0.00011 0.00076 0.00065
Li1 -0.00163 0.00244 0.00052
Li2 0.00032 0.00066 -0.00031
Li3 0.00097 -0.00122 -0.00222
Li4 -0.00045 0.00837 -0.00029
Li5 0.00002 -0.00047 0.00026
Li6 0.00189 0.00245 -0.00005
Li7 -0.00060 -0.01672 0.00053
Li8 -0.00086 -0.00126 -0.00123
Li9 0.00029 0.00864 0.00007
Li10 -0.00034 0.00793 0.00012
Li11 0.00075 -0.00123 -0.00204
Li12 -0.00002 -0.00041 -0.00187
Li13 -0.00189 0.00266 -0.00003
Li14 -0.00718 -0.01841 0.00134
Li15 -0.00048 0.00048 0.00023
Li16 -0.00058 -0.00101 0.00105
Li17 -0.00149 -0.01608 0.00013
Li18 -0.00104 -0.00106 0.00186
Li19 -0.00623 -0.01045 0.00541
Li20 -0.00106 -0.01158 0.00477
Li21 0.00106 -0.00097 0.00249
Li22 0.00000 -0.00028 -0.00071
Li23 0.00102 -0.00143 0.00185
Li24 -0.00422 -0.01510 0.00089
Li25 0.00018 -0.00042 -0.00004
Li26 -0.00092 -0.00105 -0.00117
Li27 0.00026 0.00929 0.00012
Li28 0.00198 0.00221 0.00014
Li29 -0.00402 -0.01357 -0.00236
Li30 -0.00328 -0.01415 -0.00195
N1 -0.00033 -0.00090 -0.00008
N2 0.00024 -0.00059 0.00073
N3 0.00066 0.00185 -0.00038
N4 -0.00198 -0.00079 0.00080
N5 -0.00114 -0.00138 -0.00017
N6 0.00095 0.00082 0.00121
O1 0.00085 -0.01005 0.01137
O2 -0.00490 -0.01752 -0.00013
O3 0.00104 -0.00973 0.01093
O4 0.00046 -0.00126 0.00042
O5 0.00090 -0.00929 -0.01052
O6 0.04407 0.13723 -0.00864
O7 -0.00477 0.00914 -0.00016
O8 -0.00026 -0.00093 -0.00033
O9 -0.00487 0.00917 0.00005
O10 -0.00467 -0.01777 -0.00011
O11 0.00056 -0.00951 -0.01099
O12 -0.00006 0.00210 -0.00016

O6 moved by 0.00233 0.00235 0.01463
H1 0.00019 0.00032 -0.00198
H2 0.00067 0.00017 0.00035
H3 -0.00001 0.00009 -0.00143
H4 -0.00096 -0.00057 0.00113
H5 -0.00083 -0.00052 -0.00246
H6 0.00094 0.00074 0.00073
H7 0.00150 0.00087 -0.00236
H8 -0.00076 -0.00006 0.00045
H9 -0.00030 -0.00007 -0.00131
H10 0.00059 -0.00065 0.00031
H11 -0.00026 0.00005 -0.00153
H12 -0.00005 0.00091 0.00025
Li1 0.00007 -0.00059 -0.00126
Li2 0.00037 0.00040 -0.00358
Li3 0.00010 0.00225 -0.00444
Li4 0.00000 -0.00130 0.00554
Li5 0.00002 0.00010 -0.00317
Li6 -0.00018 -0.00032 -0.00210
Li7 0.00473 0.00140 0.02221
Li8 -0.00009 0.00234 -0.00418
Li9 0.00006 -0.00169 0.00585
Li10 -0.00007 -0.00121 0.00594
Li11 0.00024 0.00245 -0.00390
Li12 -0.00008 -0.00046 -0.00546
Li13 0.00015 -0.00012 -0.00208
Li14 -0.00045 0.00221 0.02106
Li15 -0.00036 -0.00001 -0.00319
Li16 0.00012 -0.00128 -0.00433
Li17 -0.00061 0.00226 0.02026
Li18 0.00039 -0.00165 -0.00479
Li19 0.00642 -0.00508 0.01151
Li20 0.00033 -0.00163 0.01614
Li21 -0.00008 -0.00143 -0.00400
Li22 -0.00015 0.00006 -0.00397
Li23 -0.00012 -0.00202 -0.00475
Li24 0.00184 0.00030 0.01801
Li25 0.00009 -0.00052 -0.00394
Li26 0.00006 0.00223 -0.00391
Li27 -0.00006 -0.00178 0.00598
Li28 -0.00013 -0.00052 -0.00174
Li29 0.00079 0.00564 0.01776
Li30 0.00144 0.00446 0.01891
N1 -0.00016 -0.00058 0.00376
N2 0.00024 -0.00069 0.00455
N3 0.00120 0.00091 0.00470
N4 -0.00166 -0.00172 0.00573
N5 -0.00158 -0.00064 0.00463
N6 0.00065 0.00184 0.00615
O1 -0.00030 -0.01035 0.00096
O2 0.00214 0.00357 -0.01796
O3 -0.00008 -0.01002 0.00110
O4 0.00047 -0.00095 0.00624
O5 -0.00060 0.01271 0.00473
O6 -0.02223 -0.01343 -0.14291
O7 0.00224 -0.00125 0.01002
O8 -0.00035 0.00103 0.00655
O9 0.00235 -0.00173 0.01034
O10 0.00219 0.00304 -0.01767
O11 -0.00041 0.01252 0.00490
O12 0.00028 0.00000 0.00759

O6 moved by -0.00233 -0.00235 -0.01463
H1 0.00042 -0.00146 -0.00107
H2 0.00035 0.00006 0.00211
H3 0.00123 -0.00050 -0.00121
H4 -0.00029 0.00025 0.00198
H5 -0.00185 -0.00021 -0.00055
H6 0.00032 -0.00028 0.00180
H7 0.00249 0.00072 -0.00044
H8 -0.00047 0.00049 0.00195
H9 -0.00157 0.00039 -0.00114
H10 0.00046 -0.00040 0.00125
H11 -0.00047 0.00167 -0.00071
H12 -0.00009 0.00014 0.00156
Li1 -0.00005 0.00067 0.00242
Li2 0.00024 0.00037 0.00296
Li3 0.00002 -0.00219 0.00384
Li4 -0.00004 0.00129 -0.00633
Li5 0.00002 -0.00079 0.00400
Li6 0.00030 0.00046 0.00218
Li7 -0.00520 -0.00077 -0.02236
Li8 0.00016 -0.00216 0.00486
Li9 -0.00001 0.00142 -0.00565
Li10 -0.00003 0.00112 -0.00564
Li11 -0.00071 -0.00278 0.00429
Li12 0.00004 -0.00013 0.00150
Li13 -0.00039 0.00069 0.00214
Li14 0.00069 -0.00219 -0.02154
Li15 -0.00054 0.00040 0.00356
Li16 0.00020 0.00129 0.00418
Li17 0.00102 -0.00291 -0.02102
Li18 -0.00067 0.00200 0.00528
Li19 -0.00675 0.00531 -0.01054
Li20 0.00045 0.00218 -0.01492
Li21 0.00051 0.00173 0.00549
Li22 0.00017 -0.00040 0.00290
Li23 0.00039 0.00150 0.00471
Li24 -0.00276 -0.00118 -0.01944
Li25 0.00025 0.00000 0.00354
Li26 -0.00001 -0.00197 0.00433
Li27 -0.00010 0.00173 -0.00596
Li28 0.00073 0.00019 0.00213
Li29 -0.00026 -0.00598 -0.01678
Li30 -0.00174 -0.00455 -0.01850
N1 -0.00021 0.00025 -0.00464
N2 0.00025 -0.00033 -0.00322
N3 0.00072 0.00048 -0.00567
N4 -0.00229 0.00018 -0.00404
N5 -0.00096 -0.00077 -0.00445
N6 0.00120 -0.00029 -0.00366
O1 0.00037 0.00965 -0.00123
O2 -0.00228 -0.00304 0.01745
O3 0.00047 0.01012 -0.00118
O4 0.00050 0.00015 -0.00657
O5 0.00047 -0.01228 -0.00437
O6 0.02256 0.01366 0.14248
O7 -0.00258 0.00151 -0.01042
O8 0.00000 -0.00095 -0.00612
O9 -0.00250 0.00184 -0.01017
O10 -0.00233 -0.00315 0.01773
O11 0.00030 -0.01336 -0.00503
O12 -0.00021 0.00113 -0.00809

O7 moved by 0.01500 0.00000 0.00000
H1 0.00022 -0.00054 -0.00151
H2 0.00039 -0.00024 0.00073
H3 0.00060 -0.00017 -0.00132
H4 -0.00072 -0.00022 0.00177
H5 -0.00134 -0.00037 -0.00150
H6 0.00071 0.00042 0.00065
H7 0.00210 0.00080 -0.00132
H8 -0.00064 0.00068 -0.00191
H9 -0.00091 0.00018 -0.00122
H10 0.00095 0.00059 0.00287
H11 -0.00036 0.00086 -0.00110
H12 -0.00013 0.00052 0.00109
Li1 0.00015 -0.00139 0.00070
Li2 0.00029 0.00038 -0.00034
Li3 0.00005 0.00002 -0.00030
Li4 0.00002 -0.00116 -0.00049
Li5 0.00001 -0.00034 0.00040
Li6 0.00006 0.00007 0.00003
Li7 0.00747 -0.00359 -0.00376
Li8 0.01298 0.00401 -0.00240
Li9 -0.00001 -0.00010 0.00005
Li10 -0.00008 -0.00006 0.00011
Li11 0.01456 -0.00267 0.00376
Li12 -0.00010 -0.00046 -0.00167
Li13 -0.00012 0.00029 0.00001
Li14 0.00620 0.00423 0.00417
Li15 -0.00044 0.00019 0.00016
Li16 0.00016 0.00000 -0.00008
Li17 0.00805 -0.00264 0.00247
Li18 0.01334 0.00320 0.00243
Li19 0.00004 -0.00002 -0.00021
Li20 0.00000 -0.00015 0.00075
Li21 0.01033 0.00110 0.00149
Li22 0.00002 -0.00017 -0.00055
Li23 0.00014 -0.00025 -0.00003
Li24 0.01080 0.00001 -0.00038
Li25 0.00017 -0.00025 -0.00023
Li26 0.00003 0.00012 0.00019
Li27 -0.00005 0.00114 -0.00006
Li28 0.00044 0.00131 0.00031
Li29 0.00004 0.00007 0.00084
Li30 0.00002 0.00009 -0.00062
N1 -0.00232 -0.00016 -0.00065
N2 0.00021 -0.00058 0.00072
N3 0.01432 -0.00323 0.00140
N4 -0.00180 -0.00075 0.00076
N5 -0.00310 -0.00017 0.00000
N6 0.00091 0.00081 0.00125
O1 0.00000 -0.00033 -0.00006
O2 -0.00233 0.00008 -0.00032
O3 0.01417 0.00064 -0.00017
O4 0.00048 -0.00039 -0.00014
O5 -0.00009 0.00014 0.00020
O6 0.01521 -0.00002 0.00009
O7 -0.13370 -0.00136 -0.00758
O8 -0.00017 0.00004 0.00025
O9 0.00018 0.00008 0.00011
O10 -0.00250 0.00000 0.00004
O11 0.01501 -0.00085 0.00030
O12 0.00004 0.00057 -0.00023

O7 moved by -0.01500 0.00000 0.00000
H1 0.00039 -0.00061 -0.00154
H2 0.00064 0.00047 0.00173
H3 0.00061 -0.00024 -0.00132
H4 -0.00050 -0.00012 0.00136
H5 -0.00134 -0.00036 -0.00151
H6 0.00054 0.00005 0.00188
H7 0.00189 0.00079 -0.00147
H8 -0.00061 -0.00025 0.00425
H9 -0.00096 0.00013 -0.00123
H10 0.00012 -0.00164 -0.00135
H11 -0.00036 0.00086 -0.00114
H12 0.00000 0.00054 0.00074
Li1 -0.00013 0.00147 0.00048
Li2 0.00032 0.00039 -0.00029
Li3 0.00005 0.00002 -0.00030
Li4 -0.00005 0.00113 -0.00027
Li5 0.00003 -0.00035 0.00043
Li6 0.00006 0.00007 0.00005
Li7 -0.00691 0.00401 0.00444
Li8 -0.01217 -0.00307 0.00239
Li9 0.00007 -0.00016 0.00009
Li10 -0.00003 -0.00002 0.00015
Li11 -0.01571 0.00312 -0.00404
Li12 0.00007 -0.00012 -0.00229
Li13 -0.00012 0.00028 0.00004
Li14 -0.00670 -0.00408 -0.00410
Li15 -0.00046 0.00020 0.00020
Li16 0.00016 0.00001 -0.00006
Li17 -0.00877 0.00211 -0.00227
Li18 -0.01433 -0.00360 -0.00265
Li19 -0.00001 -0.00012 0.00067
Li20 -0.00006 -0.00014 -0.00042
Li21 -0.00933 -0.00130 -0.00053
Li22 0.00000 -0.00018 -0.00052
Li23 0.00014 -0.00025 0.00002
Li24 -0.01020 -0.00051 0.00042
Li25 0.00018 -0.00026 -0.00018
Li26 0.00003 0.00012 0.00024
Li27 -0.00011 -0.00121 0.00011
Li28 0.00016 -0.00165 0.00010
Li29 -0.00002 0.00009 -0.00039
Li30 -0.00005 0.00007 0.00077
N1 0.00191 -0.00025 -0.00019
N2 0.00028 -0.00043 0.00062
N3 -0.01239 0.00462 -0.00253
N4 -0.00215 -0.00079 0.00093
N5 0.00052 -0.00117 0.00021
N6 0.00094 0.00073 0.00124
O1 0.00008 -0.00031 -0.00012
O2 0.00219 0.00049 -0.00023
O3 -0.01379 -0.00038 0.00001
O4 0.00049 -0.00040 -0.00019
O5 -0.00002 0.00015 0.00015
O6 -0.01483 0.00003 -0.00008
O7 0.13356 0.00160 0.00796
O8 -0.00018 0.00003 0.00019
O9 -0.00042 0.00007 0.00005
O10 0.00237 -0.00015 -0.00009
O11 -0.01512 -0.00009 -0.00042
O12 0.00003 0.00058 -0.00029

O7 moved by 0.00466 0.01426 0.00000
H1 0.00020 -0.00044 -0.00134
H2 0.00023 0.00060 0.00157
H3 0.00038 -0.00054 -0.00117
H4 -0.00191 -0.00034 -0.00091
H5 -0.00130 -0.00026 -0.00171
H6 0.00088 0.00069 0.00091
H7 0.00196 0.00093 -0.00147
H8 -0.00073 0.00074 -0.00018
H9 -0.00086 0.00018 -0.00107
H10 0.00034 0.00006 0.00302
H11 -0.00017 0.00043 -0.00103
H12 0.00119 0.00014 0.00353
Li1 -0.00021 -0.00944 0.00035
Li2 0.00032 0.00040 -0.00025
Li3 0.00006 0.00015 -0.00010
Li4 -0.00025 -0.00871 -0.00031
Li5 0.00006 -0.00044 0.00043
Li6 0.00007 -0.00022 0.00009
Li7 -0.00060 0.00968 -0.00607
Li8 0.00655 0.01999 -0.00199
Li9 0.00181 -0.00249 0.00012
Li10 -0.00185 -0.00243 0.00017
Li11 -0.00028 0.01706 -0.00058
Li12 0.00056 0.00051 -0.00299
Li13 -0.00013 0.00000 0.00005
Li14 0.00542 0.01151 -0.00427
Li15 -0.00046 0.00020 0.00024
Li16 0.00017 0.00013 -0.00016
Li17 0.00035 0.01130 0.00502
Li18 0.00731 0.01823 0.00116
Li19 -0.00081 0.00105 -0.00130
Li20 0.00086 0.00102 -0.00118
Li21 0.00433 0.01426 -0.00165
Li22 -0.00002 -0.00028 -0.00053
Li23 0.00015 -0.00010 -0.00016
Li24 0.00322 0.01440 0.00167
Li25 0.00016 -0.00015 -0.00026
Li26 0.00003 0.00025 0.00040
Li27 0.00017 -0.00797 0.00012
Li28 0.00056 -0.00841 0.00029
Li29 -0.00087 0.00130 0.00198
Li30 0.00090 0.00133 0.00147
N1 0.00156 0.00831 -0.00770
N2 0.00033 -0.00006 0.00063
N3 0.00533 -0.00738 -0.00040
N4 -0.00183 -0.00125 0.00100
N5 -0.00373 0.00661 0.00576
N6 0.00070 0.00100 0.00171
O1 0.00002 0.00055 -0.00076
O2 -0.00087 0.00959 0.01050
O3 0.00526 0.01785 -0.00001
O4 0.00048 -0.00031 -0.00034
O5 -0.00008 0.00103 0.00072
O6 0.00485 -0.00903 -0.00005
O7 -0.04296 -0.13706 0.00830
O8 -0.00017 0.00007 0.00029
O9 -0.00001 -0.00142 0.00003
O10 -0.00086 0.00939 -0.01126
O11 0.00419 0.01730 -0.00013
O12 0.00004 0.00049 -0.00027

O7 moved by -0.00466 -0.01426 0.00000
H1 0.00041 -0.00070 -0.00171
H2 0.00080 -0.00038 0.00087
H3 0.00084 0.00014 -0.00146
H4 0.00067 0.00002 0.00400
H5 -0.00138 -0.00048 -0.00130
H6 0.00038 -0.00021 0.00159
H7 0.00204 0.00066 -0.00133
H8 -0.00051 -0.00035 0.00256
H9 -0.00100 0.00014 -0.00138
H10 0.00073 -0.00108 -0.00144
H11 -0.00055 0.00129 -0.00120
H12 -0.00132 0.00091 -0.00174
Li1 0.00024 0.00952 0.00086
Li2 0.00029 0.00038 -0.00038
Li3 0.00005 -0.00012 -0.00049
Li4 0.00021 0.00869 -0.00047
Li5 -0.00002 -0.00026 0.00040
Li6 0.00006 0.00035 -0.00001
Li7 0.00129 -0.00894 0.00699
Li8 -0.00534 -0.01865 0.00157
Li9 -0.00175 0.00223 0.00001
Li10 0.00174 0.00235 0.00007
Li11 -0.00053 -0.01705 0.00068
Li12 -0.00061 -0.00113 -0.00098
Li13 -0.00011 0.00058 0.00000
Li14 -0.00559 -0.01148 0.00414
Li15 -0.00044 0.00019 0.00011
Li16 0.00014 -0.00011 0.00002
Li17 -0.00123 -0.01215 -0.00456
Li18 -0.00875 -0.01902 -0.00181
Li19 0.00082 -0.00116 0.00176
Li20 -0.00088 -0.00127 0.00152
Li21 -0.00370 -0.01424 0.00291
Li22 0.00004 -0.00007 -0.00054
Li23 0.00013 -0.00040 0.00016
Li24 -0.00297 -0.01458 -0.00196
Li25 0.00019 -0.00036 -0.00014
Li26 0.00003 -0.00002 0.00003
Li27 -0.00034 0.00790 -0.00008
Li28 0.00003 0.00808 0.00014
Li29 0.00092 -0.00118 -0.00152
Li30 -0.00095 -0.00121 -0.00130
N1 -0.00194 -0.00866 0.00673
N2 0.00015 -0.00097 0.00070
N3 -0.00340 0.00877 -0.00048
N4 -0.00211 -0.00028 0.00070
N5 0.00120 -0.00800 -0.00566
N6 0.00115 0.00055 0.00078
O1 0.00005 -0.00116 0.00058
O2 0.00070 -0.00897 -0.01088
O3 -0.00471 -0.01780 -0.00015
O4 0.00048 -0.00049 0.00002
O5 -0.00003 -0.00077 -0.00035
O6 -0.00447 0.00904 -0.00032
O7 0.04292 0.13726 -0.00772
O8 -0.00018 0.00000 0.00015
O9 -0.00023 0.00157 0.00011
O10 0.00075 -0.00960 0.01141
O11 -0.00446 -0.01800 0.00000
O12 0.00002 0.00066 -0.00025

O7 moved by 0.00233 0.00235 0.01463
H1 0.00010 0.00068 -0.00209
H2 0.00043 -0.00065 0.00007
H3 -0.00003 0.00006 -0.00134
H4 0.00001 -0.00191 0.00116
H5 -0.00085 -0.00058 -0.00244
H6 0.00022 0.00239 -0.00121
H7 0.00146 0.00082 -0.00245
H8 -0.00221 -0.00196 -0.00234
H9 -0.00023 0.00009 -0.00123
H10 0.00276 0.00143 0.00092
H11 -0.00023 0.00005 -0.00148
H12 0.00138 0.00210 0.00139
Li1 0.00042 -0.00111 0.00660
Li2 0.00042 0.00052 -0.00373
Li3 -0.00003 0.00037 -0.00367
Li4 0.00005 -0.00163 0.00537
Li5 -0.00007 -0.00014 -0.00306
Li6 0.00009 -0.00002 -0.00315
Li7 -0.00221 -0.00407 0.01288
Li8 0.00060 0.00210 0.02156
Li9 0.00031 -0.00049 -0.00215
Li10 -0.00035 -0.00043 -0.00208
Li11 0.00521 0.00158 0.02280
Li12 0.00005 -0.00138 -0.00628
Li13 -0.00013 0.00018 -0.00319
Li14 0.00472 -0.00330 0.01368
Li15 -0.00041 0.00011 -0.00334
Li16 0.00007 -0.00020 -0.00360
Li17 0.00247 0.00558 0.01716
Li18 0.00582 0.00458 0.02151
Li19 -0.00007 -0.00152 -0.00431
Li20 0.00020 -0.00174 -0.00435
Li21 0.00328 -0.00030 0.01789
Li22 -0.00006 -0.00017 -0.00389
Li23 0.00023 -0.00050 -0.00336
Li24 0.00213 0.00418 0.01879
Li25 0.00022 -0.00040 -0.00391
Li26 0.00009 0.00045 -0.00313
Li27 -0.00015 -0.00123 0.00575
Li28 0.00055 -0.00200 0.00614
Li29 -0.00003 0.00207 -0.00380
Li30 0.00000 0.00217 -0.00419
N1 -0.00234 -0.00907 0.00109
N2 0.00020 -0.00078 0.00449
N3 0.00397 -0.00047 0.00718
N4 -0.00151 -0.00191 0.00622
N5 -0.00455 0.00842 0.00338
N6 0.00060 0.00205 0.00603
O1 0.00003 -0.00082 0.00610
O2 -0.00055 0.01285 0.00446
O3 0.00224 0.00347 -0.01771
O4 0.00048 -0.00059 0.00665
O5 -0.00007 0.00093 0.00659
O6 0.00255 -0.00147 0.01013
O7 -0.02851 -0.01180 -0.14330
O8 -0.00036 0.00040 0.00696
O9 -0.00007 -0.00022 0.00788
O10 -0.00044 -0.01004 0.00122
O11 0.00189 0.00295 -0.01788
O12 0.00019 0.00035 0.00657

O7 moved by -0.00233 -0.00235 -0.01463
H1 0.00052 -0.00183 -0.00095
H2 0.00060 0.00089 0.00239
H3 0.00125 -0.00047 -0.00130
H4 -0.00125 0.00161 0.00197
H5 -0.00183 -0.00015 -0.00057
H6 0.00105 -0.00196 0.00377
H7 0.00253 0.00076 -0.00035
H8 0.00101 0.00241 0.00479
H9 -0.00163 0.00022 -0.00122
H10 -0.00175 -0.00250 0.00062
H11 -0.00049 0.00167 -0.00076
H12 -0.00154 -0.00108 0.00041
Li1 -0.00039 0.00121 -0.00550
Li2 0.00019 0.00026 0.00311
Li3 0.00013 -0.00033 0.00307
Li4 -0.00010 0.00159 -0.00604
Li5 0.00011 -0.00056 0.00389
Li6 0.00003 0.00016 0.00323
Li7 0.00298 0.00482 -0.01174
Li8 -0.00033 -0.00169 -0.02107
Li9 -0.00025 0.00023 0.00229
Li10 0.00023 0.00034 0.00233
Li11 -0.00621 -0.00130 -0.02285
Li12 -0.00009 0.00080 0.00234
Li13 -0.00011 0.00039 0.00324
Li14 -0.00511 0.00348 -0.01347
Li15 -0.00048 0.00028 0.00370
Li16 0.00025 0.00022 0.00346
Li17 -0.00289 -0.00590 -0.01713
Li18 -0.00718 -0.00534 -0.02198
Li19 0.00008 0.00138 0.00475
Li20 -0.00022 0.00145 0.00466
Li21 -0.00238 0.00008 -0.01700
Li22 0.00008 -0.00017 0.00282
Li23 0.00005 -0.00001 0.00336
Li24 -0.00159 -0.00466 -0.01875
Li25 0.00013 -0.00011 0.00351
Li26 -0.00003 -0.00022 0.00356
Li27 -0.00001 0.00116 -0.00561
Li28 0.00003 0.00168 -0.00581
Li29 0.00008 -0.00191 0.00423
Li30 -0.00005 -0.00200 0.00433
N1 0.00197 0.00880 -0.00193
N2 0.00029 -0.00024 -0.00315
N3 -0.00213 0.00188 -0.00818
N4 -0.00244 0.00038 -0.00453
N5 0.00205 -0.00995 -0.00322
N6 0.00126 -0.00050 -0.00354
O1 0.00004 0.00019 -0.00629
O2 0.00039 -0.01205 -0.00495
O3 -0.00183 -0.00356 0.01754
O4 0.00049 -0.00021 -0.00698
O5 -0.00004 -0.00064 -0.00624
O6 -0.00209 0.00145 -0.01037
O7 0.02861 0.01248 0.14285
O8 0.00001 -0.00033 -0.00652
O9 -0.00017 0.00036 -0.00771
O10 0.00030 0.00974 -0.00127
O11 -0.00202 -0.00351 0.01780
O12 -0.00013 0.00079 -0.00709

O8 moved by 0.01500 0.00000 0.00000
H1 0.00160 -0.00118 -0.00146
H2 0.00049 0.00006 0.00125
H3 0.00073 0.00028 -0.00079
H4 -0.00061 -0.00016 0.00155
H5 -0.00168 -0.00002 -0.00226
H6 0.00060 0.00028 0.00129
H7 0.00304 0.00138 -0.00588
H8 -0.00065 0.00017 0.00134
H9 -0.00107 -0.00023 -0.00176
H10 0.00050 -0.00051 0.00079
H11 -0.00058 0.00093 -0.00099
H12 -0.00008 0.00052 0.00091
Li1 0.00002 0.00005 0.00066
Li2 0.01421 -0.00216 -0.00345
Li3 -0.00005 0.00134 -0.00060
Li4 -0.00003 0.00000 -0.00031
Li5 -0.00019 0.00101 0.00028
Li6 0.01700 -0.00582 0.00552
Li7 0.00003 0.00001 0.00021
Li8 0.00001 0.00013 0.00042
Li9 0.00028 0.00003 -0.00069
Li10 -0.00018 -0.00010 0.00121
Li11 -0.00022 -0.00014 0.00028
Li12 0.00013 -0.00044 -0.00143
Li13 0.01228 0.00121 -0.00095
Li14 0.00001 -0.00011 -0.00006
Li15 0.02019 0.00985 0.01006
Li16 0.01786 -0.00854 -0.00691
Li17 -0.00008 -0.00005 -0.00003
Li18 -0.00012 0.00015 0.00034
Li19 -0.00019 0.00013 0.00139
Li20 0.00021 -0.00027 -0.00058
Li21 0.00020 0.00012 0.00082
Li22 0.00030 -0.00168 -0.00048
Li23 0.01381 0.00234 0.00168
Li24 0.00000 0.00002 -0.00015
Li25 0.01000 -0.00189 0.00145
Li26 0.00032 -0.00141 -0.00022
Li27 -0.00007 -0.00002 0.00014
Li28 0.00030 -0.00017 0.00027
Li29 -0.00001 0.00000 0.00030
Li30 -0.00010 0.00010 0.00015
N1 -0.00019 -0.00023 -0.00054
N2 -0.00218 -0.00011 0.00088
N3 0.00108 0.00070 -0.00071
N4 0.00488 0.00005 0.00061
N5 -0.00126 -0.00062 -0.00002
N6 0.00003 0.00052 0.00144
O1 -0.00256 0.00055 -0.00061
O2 0.00025 0.00032 -0.00045
O3 0.00020 0.00000 -0.00025
O4 0.01652 -0.00156 0.00017
O5 0.01615 0.00000 0.00192
O6 0.00015 0.00010 -0.00031
O7 -0.00012 0.00012 -0.00037
O8 -0.15023 0.00127 -0.00446
O9 -0.00226 -0.00069 -0.00045
O10 -0.00011 -0.00021 -0.00019
O11 -0.00006 -0.00033 -0.00024
O12 0.01147 0.00494 0.00023

O8 moved by -0.01500 0.00000 0.00000
H1 -0.00100 0.00003 -0.00155
H2 0.00054 0.00016 0.00121
H3 0.00048 -0.00070 -0.00186
H4 -0.00063 -0.00016 0.00157
H5 -0.00100 -0.00071 -0.00075
H6 0.00067 0.00018 0.00124
H7 0.00096 0.00020 0.00308
H8 -0.00057 0.00026 0.00105
H9 -0.00079 0.00055 -0.00071
H10 0.00055 -0.00054 0.00077
H11 -0.00015 0.00080 -0.00126
H12 -0.00006 0.00053 0.00091
Li1 0.00001 0.00003 0.00050
Li2 -0.01423 0.00358 0.00350
Li3 0.00015 -0.00130 0.00003
Li4 -0.00001 -0.00003 -0.00042
Li5 0.00023 -0.00170 0.00054
Li6 -0.01758 0.00678 -0.00625
Li7 0.00006 0.00004 0.00009
Li8 0.00004 0.00008 0.00023
Li9 -0.00024 -0.00030 0.00082
Li10 0.00009 0.00000 -0.00097
Li11 -0.00024 -0.00017 0.00009
Li12 -0.00018 -0.00014 -0.00252
Li13 -0.01175 0.00001 0.00034
Li14 -0.00001 -0.00010 -0.00025
Li15 -0.02007 -0.00850 -0.00858
Li16 -0.01646 0.00738 0.00603
Li17 -0.00009 -0.00004 -0.00024
Li18 -0.00014 0.00019 0.00013
Li19 0.00022 -0.00024 -0.00093
Li20 -0.00026 0.00000 0.00090
Li21 0.00022 0.00016 0.00064
Li22 -0.00028 0.00133 -0.00061
Li23 -0.01404 -0.00348 -0.00225
Li24 0.00001 0.00003 -0.00036
Li25 -0.01006 0.00095 -0.00144
Li26 -0.00026 0.00163 0.00067
Li27 -0.00009 -0.00004 -0.00006
Li28 0.00029 -0.00016 0.00012
Li29 0.00005 0.00014 0.00014
Li30 0.00005 0.00005 0.00000
N1 -0.00019 -0.00010 -0.00035
N2 0.00269 -0.00097 0.00041
N3 0.00084 0.00068 -0.00024
N4 -0.00878 -0.00155 0.00123
N5 -0.00128 -0.00079 0.00020
N6 0.00185 0.00106 0.00104
O1 0.00262 -0.00126 0.00051
O2 -0.00040 0.00033 -0.00005
O3 0.00019 0.00002 0.00009
O4 -0.01553 0.00106 -0.00049
O5 -0.01623 0.00029 -0.00187
O6 0.00023 -0.00011 0.00006
O7 -0.00013 0.00011 0.00000
O8 0.14913 -0.00209 0.00558
O9 0.00202 0.00091 0.00066
O10 -0.00002 0.00000 0.00022
O11 -0.00006 -0.00035 0.00012
O12 -0.01138 -0.00399 -0.00076

O8 moved by 0.00466 0.01426 0.00000
H1 0.00086 -0.00066 -0.00325
H2 0.00076 0.00007 0.00147
H3 0.00115 0.00020 0.00104
H4 -0.00026 -0.00055 0.00144
H5 -0.00136 -0.00054 -0.00050
H6 0.00048 0.00043 0.00112
H7 0.00235 0.00177 -0.00184
H8 -0.00054 0.00039 0.00127
H9 -0.00089 0.00047 -0.00040
H10 0.00066 -0.00030 0.00058
H11 -0.00122 0.00097 -0.00370
H12 -0.00039 0.00011 0.00073
Li1 0.00000 -0.00005 0.00049
Li2 0.00225 0.01821 0.00034
Li3 0.00046 -0.00834 0.00010
Li4 -0.00004 0.00017 -0.00027
Li5 0.00018 -0.00878 0.00128
Li6 -0.00106 0.01897 -0.00217
Li7 0.00007 0.00018 -0.00017
Li8 0.00003 0.00019 0.00018
Li9 0.00108 0.00131 0.00148
Li10 -0.00106 0.00131 0.00202
Li11 -0.00022 -0.00007 0.00003
Li12 -0.00039 0.00018 -0.00072
Li13 0.00558 0.01715 0.00012
Li14 -0.00002 0.00004 -0.00045
Li15 0.01412 0.02436 0.00912
Li16 -0.00304 0.01882 0.00233
Li17 -0.00014 -0.00037 -0.00019
Li18 -0.00014 0.00017 0.00020
Li19 0.00090 0.00104 -0.00154
Li20 -0.00082 0.00084 -0.00218
Li21 0.00021 0.00015 0.00072
Li22 0.00014 -0.00892 -0.00062
Li23 0.00662 0.01733 0.00077
Li24 0.00004 -0.00028 -0.00031
Li25 0.00340 0.01153 0.00430
Li26 -0.00029 -0.00910 0.00060
Li27 -0.00006 0.00014 0.00015
Li28 0.00030 -0.00026 0.00014
Li29 -0.00166 -0.00232 0.00015
Li30 0.00164 -0.00225 0.00002
N1 -0.00028 0.00007 -0.00022
N2 -0.00200 0.00570 0.00711
N3 0.00087 0.00021 -0.00047
N4 0.00047 -0.00651 0.00099
N5 -0.00118 -0.00031 0.00007
N6 0.00213 0.00626 -0.00252
O1 -0.00048 0.00914 -0.01188
O2 0.00003 -0.00122 0.00002
O3 0.00020 -0.00008 0.00015
O4 0.00393 0.01695 -0.00012
O5 0.00520 -0.00926 0.00174
O6 0.00019 0.00100 0.00062
O7 -0.00012 0.00015 0.00010
O8 -0.04520 -0.14703 -0.01930
O9 -0.00103 0.00981 0.01031
O10 -0.00007 0.00064 -0.00042
O11 -0.00006 -0.00027 -0.00006
O12 0.00773 0.02099 -0.00003

O8 moved by -0.00466 -0.01426 0.00000
H1 -0.00026 -0.00047 0.00018
H2 0.00026 0.00015 0.00098
H3 0.00006 -0.00059 -0.00365
H4 -0.00098 0.00023 0.00167
H5 -0.00131 -0.00021 -0.00251
H6 0.00078 0.00004 0.00141
H7 0.00165 -0.00021 -0.00095
H8 -0.00069 0.00003 0.00114
H9 -0.00097 -0.00015 -0.00204
H10 0.00040 -0.00074 0.00098
H11 0.00050 0.00075 0.00148
H12 0.00024 0.00094 0.00109
Li1 0.00003 0.00013 0.00067
Li2 -0.00192 -0.01722 -0.00070
Li3 -0.00034 0.00836 -0.00065
Li4 0.00001 -0.00019 -0.00047
Li5 -0.00014 0.00809 -0.00049
Li6 0.00087 -0.01864 0.00198
Li7 0.00002 -0.00013 0.00046
Li8 0.00002 0.00002 0.00047
Li9 -0.00101 -0.00154 -0.00136
Li10 0.00094 -0.00136 -0.00178
Li11 -0.00024 -0.00024 0.00035
Li12 0.00036 -0.00079 -0.00323
Li13 -0.00482 -0.01566 -0.00103
Li14 0.00002 -0.00026 0.00014
Li15 -0.01375 -0.02314 -0.00748
Li16 0.00383 -0.01910 -0.00270
Li17 -0.00003 0.00028 -0.00007
Li18 -0.00012 0.00016 0.00027
Li19 -0.00090 -0.00121 0.00199
Li20 0.00080 -0.00115 0.00250
Li21 0.00021 0.00013 0.00074
Li22 -0.00013 0.00858 -0.00050
Li23 -0.00746 -0.01912 -0.00197
Li24 -0.00003 0.00033 -0.00019
Li25 -0.00383 -0.01297 -0.00384
Li26 0.00034 0.00933 -0.00011
Li27 -0.00011 -0.00021 -0.00007
Li28 0.00029 -0.00008 0.00025
Li29 0.00169 0.00246 0.00030
Li30 -0.00169 0.00239 0.00014
N1 -0.00008 -0.00042 -0.00066
N2 0.00247 -0.00675 -0.00570
N3 0.00104 0.00117 -0.00049
N4 -0.00438 0.00497 0.00066
N5 -0.00136 -0.00109 0.00011
N6 -0.00028 -0.00469 0.00505
O1 0.00053 -0.00980 0.01157
O2 -0.00018 0.00187 -0.00049
O3 0.00019 0.00010 -0.00030
O4 -0.00281 -0.01776 -0.00020
O5 -0.00530 0.00954 -0.00126
O6 0.00019 -0.00098 -0.00088
O7 -0.00013 0.00008 -0.00048
O8 0.04464 0.14762 0.02003
O9 0.00082 -0.00965 -0.01026
O10 -0.00006 -0.00088 0.00044
O11 -0.00005 -0.00041 -0.00006
O12 -0.00786 -0.01994 -0.00050

O8 moved by 0.00233 0.00235 0.01463
H1 0.00123 -0.00030 -0.00157
H2 0.00092 0.00035 0.00063
H3 0.00093 0.00112 -0.00059
H4 -0.00089 -0.00058 0.00120
H5 -0.00168 0.00126 -0.00226
H6 0.00113 0.00035 0.00083
H7 0.00057 0.00342 -0.00391
H8 -0.00066 0.00027 0.00012
H9 -0.00092 -0.00116 -0.00229
H10 0.00047 -0.00114 -0.00011
H11 0.00017 -0.00069 -0.00174
H12 -0.00020 0.00069 0.00018
Li1 -0.00023 -0.00023 -0.00279
Li2 -0.00019 0.00519 0.02233
Li3 0.00005 -0.00096 0.00564
Li4 0.00005 0.00025 -0.00381
Li5 0.00042 -0.00181 0.00619
Li6 0.00802 -0.00135 0.02508
Li7 0.00011 -0.00023 -0.00334
Li8 0.00017 -0.00011 -0.00312
Li9 -0.00017 0.00214 -0.00464
Li10 0.00014 0.00211 -0.00410
Li11 -0.00003 -0.00001 -0.00327
Li12 0.00012 0.00113 -0.00601
Li13 0.00016 0.00366 0.02044
Li14 -0.00006 -0.00037 -0.00363
Li15 0.01477 0.01309 0.03109
Li16 -0.00356 0.00509 0.02180
Li17 -0.00009 -0.00005 -0.00335
Li18 -0.00017 0.00030 -0.00333
Li19 0.00065 -0.00233 -0.00449
Li20 -0.00042 -0.00225 -0.00490
Li21 0.00023 0.00028 -0.00257
Li22 -0.00023 -0.00189 0.00483
Li23 0.00523 0.00353 0.02156
Li24 0.00001 0.00002 -0.00346
Li25 0.00102 0.00465 0.01783
Li26 0.00012 -0.00143 0.00619
Li27 -0.00015 0.00022 -0.00338
Li28 0.00019 -0.00008 -0.00312
Li29 -0.00018 -0.00014 -0.00168
Li30 0.00015 -0.00011 -0.00191
N1 -0.00031 0.00022 0.00402
N2 -0.00194 0.01093 0.00514
N3 0.00124 0.00105 0.00453
N4 -0.00423 -0.00373 0.00754
N5 -0.00155 -0.00128 0.00466
N6 -0.00035 -0.00328 0.00219
O1 -0.00059 -0.01078 0.00160
O2 0.00000 0.00019 0.00763
O3 0.00020 0.00007 0.00686
O4 0.00242 0.00304 -0.01829
O5 0.00436 -0.00126 0.01105
O6 0.00018 0.00074 0.00622
O7 -0.00010 0.00018 0.00657
O8 -0.02784 -0.04344 -0.15595
O9 -0.00063 0.01226 0.00375
O10 -0.00008 -0.00072 0.00629
O11 -0.00009 -0.00045 0.00659
O12 0.00206 0.00440 -0.01703

O8 moved by -0.00233 -0.00235 -0.01463
H1 -0.00059 -0.00084 -0.00149
H2 0.00011 -0.00012 0.00183
H3 0.00029 -0.00151 -0.00204
H4 -0.00035 0.00026 0.00192
H5 -0.00101 -0.00198 -0.00075
H6 0.00013 0.00011 0.00169
H7 0.00341 -0.00179 0.00108
H8 -0.00057 0.00016 0.00227
H9 -0.00096 0.00145 -0.00018
H10 0.00058 0.00009 0.00166
H11 -0.00089 0.00240 -0.00051
H12 0.00006 0.00036 0.00163
Li1 0.00025 0.00031 0.00395
Li2 0.00009 -0.00370 -0.02222
Li3 0.00005 0.00100 -0.00629
Li4 -0.00008 -0.00028 0.00307
Li5 -0.00036 0.00110 -0.00529
Li6 -0.00864 0.00227 -0.02562
Li7 -0.00002 0.00029 0.00363
Li8 -0.00012 0.00032 0.00377
Li9 0.00024 -0.00242 0.00479
Li10 -0.00026 -0.00222 0.00436
Li11 -0.00043 -0.00030 0.00365
Li12 -0.00015 -0.00171 0.00205
Li13 -0.00012 -0.00284 -0.02064
Li14 0.00006 0.00016 0.00332
Li15 -0.01393 -0.01129 -0.02931
Li16 0.00425 -0.00540 -0.02204
Li17 -0.00008 -0.00004 0.00309
Li18 -0.00009 0.00004 0.00379
Li19 -0.00066 0.00223 0.00497
Li20 0.00041 0.00199 0.00526
Li21 0.00019 0.00001 0.00403
Li22 0.00023 0.00154 -0.00583
Li23 -0.00599 -0.00523 -0.02257
Li24 0.00000 0.00003 0.00296
Li25 -0.00093 -0.00543 -0.01792
Li26 -0.00006 0.00168 -0.00582
Li27 -0.00002 -0.00029 0.00346
Li28 0.00041 -0.00026 0.00351
Li29 0.00022 0.00029 0.00212
Li30 -0.00020 0.00026 0.00205
N1 -0.00006 -0.00055 -0.00490
N2 0.00240 -0.01178 -0.00377
N3 0.00068 0.00033 -0.00548
N4 0.00026 0.00216 -0.00583
N5 -0.00099 -0.00011 -0.00448
N6 0.00220 0.00480 0.00026
O1 0.00067 0.01023 -0.00170
O2 -0.00014 0.00047 -0.00814
O3 0.00019 -0.00005 -0.00701
O4 -0.00142 -0.00397 0.01792
O5 -0.00461 0.00158 -0.01072
O6 0.00019 -0.00074 -0.00647
O7 -0.00015 0.00005 -0.00694
O8 0.02794 0.04209 0.15581
O9 0.00040 -0.01226 -0.00358
O10 -0.00005 0.00049 -0.00626
O11 -0.00003 -0.00022 -0.00671
O12 -0.00197 -0.00316 0.01654

O9 moved by 0.01500 0.00000 0.00000
H1 0.00031 -0.00059 -0.00154
H2 0.00051 0.00011 0.00123
H3 0.00060 -0.00022 -0.00130
H4 -0.00062 -0.00016 0.00156
H5 -0.00132 -0.00035 -0.00139
H6 0.00063 0.00023 0.00126
H7 0.00198 0.00081 -0.00138
H8 -0.00061 0.00021 0.00120
H9 -0.00092 0.00017 -0.00124
H10 0.00053 -0.00053 0.00078
H11 -0.00032 0.00086 -0.00113
H12 -0.00007 0.00052 0.00091
Li1 0.00001 0.00004 0.00058
Li2 0.00020 0.00047 -0.00036
Li3 0.00956 0.00036 -0.00106
Li4 -0.00005 -0.00004 -0.00035
Li5 -0.00004 -0.00023 -0.00067
Li6 0.00001 0.00137 -0.00002
Li7 0.00010 -0.00013 0.00107
Li8 0.00003 0.00011 0.00031
Li9 0.00008 0.00134 0.00017
Li10 0.00015 -0.00141 0.00023
Li11 -0.00023 -0.00016 0.00021
Li12 -0.00001 -0.00030 -0.00198
Li13 0.00001 -0.00091 -0.00001
Li14 0.00002 0.00002 -0.00106
Li15 -0.00043 0.00017 0.00009
Li16 0.00262 -0.00688 -0.00828
Li17 -0.00004 -0.00018 -0.00102
Li18 -0.00013 0.00017 0.00025
Li19 0.01757 0.00767 -0.00628
Li20 0.01034 0.00000 0.00021
Li21 0.00021 0.00014 0.00072
Li22 0.00022 -0.00032 0.00009
Li23 0.00869 0.00219 0.00232
Li24 0.00005 0.00008 0.00054
Li25 0.00032 -0.00021 0.00035
Li26 0.01236 0.00067 -0.00069
Li27 -0.00016 0.00004 0.00006
Li28 0.00030 -0.00017 0.00019
Li29 0.01215 0.00142 0.00175
Li30 0.01201 -0.00105 -0.00073
N1 -0.00019 -0.00017 -0.00044
N2 0.00020 -0.00045 0.00067
N3 0.00096 0.00069 -0.00048
N4 -0.00200 -0.00085 0.00085
N5 -0.00127 -0.00070 0.00009
N6 0.00105 0.00082 0.00126
O1 0.01472 -0.00044 -0.00017
O2 -0.00237 0.00004 -0.00010
O3 0.00015 0.00000 -0.00007
O4 -0.00182 -0.00074 0.00020
O5 0.01322 0.00071 -0.00036
O6 0.01529 0.00007 -0.00020
O7 0.00017 0.00013 -0.00019
O8 -0.00231 -0.00027 0.00005
O9 -0.13615 -0.00462 0.01555
O10 -0.00243 -0.00002 -0.00011
O11 -0.00010 -0.00036 -0.00007
O12 0.01622 0.00079 -0.00209

O9 moved by -0.01500 0.00000 0.00000
H1 0.00031 -0.00055 -0.00151
H2 0.00052 0.00011 0.00123
H3 0.00062 -0.00019 -0.00134
H4 -0.00062 -0.00016 0.00156
H5 -0.00136 -0.00039 -0.00163
H6 0.00063 0.00023 0.00126
H7 0.00201 0.00078 -0.00142
H8 -0.00062 0.00021 0.00120
H9 -0.00094 0.00014 -0.00121
H10 0.00053 -0.00053 0.00078
H11 -0.00040 0.00086 -0.00111
H12 -0.00007 0.00053 0.00091
Li1 0.00001 0.00003 0.00058
Li2 0.00041 0.00031 -0.00025
Li3 -0.00880 -0.00089 0.00100
Li4 0.00002 0.00002 -0.00038
Li5 0.00011 -0.00045 0.00151
Li6 0.00012 -0.00123 0.00007
Li7 0.00001 0.00017 -0.00077
Li8 0.00003 0.00010 0.00035
Li9 -0.00002 -0.00159 0.00000
Li10 -0.00027 0.00132 0.00004
Li11 -0.00023 -0.00015 0.00018
Li12 -0.00003 -0.00030 -0.00198
Li13 -0.00025 0.00149 0.00004
Li14 -0.00004 -0.00025 0.00075
Li15 -0.00047 0.00022 0.00028
Li16 -0.00200 0.00704 0.00832
Li17 -0.00015 0.00011 0.00075
Li18 -0.00013 0.00017 0.00022
Li19 -0.01678 -0.00687 0.00597
Li20 -0.01101 0.00031 -0.00044
Li21 0.00021 0.00015 0.00074
Li22 -0.00022 -0.00001 -0.00116
Li23 -0.00896 -0.00221 -0.00186
Li24 -0.00002 -0.00002 -0.00105
Li25 0.00001 -0.00032 -0.00075
Li26 -0.01287 -0.00102 0.00171
Li27 -0.00001 -0.00011 0.00002
Li28 0.00030 -0.00017 0.00019
Li29 -0.01278 -0.00193 -0.00193
Li30 -0.01141 0.00060 0.00030
N1 -0.00018 -0.00016 -0.00044
N2 0.00029 -0.00059 0.00067
N3 0.00096 0.00069 -0.00048
N4 -0.00195 -0.00068 0.00084
N5 -0.00127 -0.00070 0.00009
N6 0.00081 0.00073 0.00124
O1 -0.01464 -0.00044 -0.00002
O2 0.00222 0.00053 -0.00033
O3 0.00023 0.00004 -0.00008
O4 0.00279 0.00002 -0.00059
O5 -0.01333 -0.00020 0.00072
O6 -0.01492 -0.00006 -0.00034
O7 -0.00043 0.00010 -0.00019
O8 0.00197 0.00027 0.00034
O9 0.13592 0.00506 -0.01461
O10 0.00230 -0.00014 0.00019
O11 -0.00002 -0.00034 -0.00005
O12 -0.01613 0.00034 0.00186

O9 moved by 0.00466 0.01426 0.00000
H1 0.00036 -0.00067 -0.00120
H2 0.00052 0.00013 0.00124
H3 0.00079 -0.00001 -0.00123
H4 -0.00061 -0.00018 0.00155
H5 -0.00137 -0.00025 -0.00155
H6 0.00064 0.00022 0.00126
H7 0.00186 0.00095 -0.00158
H8 -0.00060 0.00023 0.00117
H9 -0.00110 -0.00003 -0.00126
H10 0.00051 -0.00056 0.00080
H11 -0.00031 0.00084 -0.00087
H12 -0.00008 0.00050 0.00095
Li1 -0.00004 -0.00030 0.00062
Li2 0.00204 -0.00182 -0.00039
Li3 0.00349 0.01378 0.00231
Li4 -0.00164 -0.00240 -0.00034
Li5 0.00085 0.00092 0.00159
Li6 0.00033 -0.00791 0.00026
Li7 -0.00086 0.00117 0.00234
Li8 0.00001 0.00026 0.00053
Li9 0.00044 -0.00841 0.00004
Li10 -0.00037 -0.00924 0.00013
Li11 -0.00021 0.00000 0.00043
Li12 0.00000 -0.00018 -0.00210
Li13 -0.00041 -0.00859 0.00008
Li14 0.00090 0.00111 0.00141
Li15 -0.00218 -0.00209 -0.00015
Li16 -0.00530 0.00345 -0.01214
Li17 -0.00097 0.00114 -0.00216
Li18 -0.00016 0.00034 0.00005
Li19 0.01345 0.02422 -0.00695
Li20 0.00254 0.01475 0.00157
Li21 0.00022 0.00029 0.00057
Li22 -0.00084 0.00095 0.00119
Li23 0.00406 0.01274 -0.00269
Li24 0.00090 0.00125 -0.00167
Li25 0.00105 0.00097 -0.00168
Li26 0.00497 0.01574 0.00070
Li27 0.00152 -0.00238 0.00006
Li28 0.00035 -0.00049 0.00020
Li29 0.00551 0.01658 0.00024
Li30 0.00256 0.01521 -0.00115
N1 -0.00019 -0.00010 -0.00055
N2 0.00014 0.00020 0.00048
N3 0.00097 0.00061 -0.00048
N4 -0.00216 -0.00016 0.00097
N5 -0.00127 -0.00067 0.00012
N6 0.00091 -0.00018 0.00103
O1 0.00453 0.01714 0.00006
O2 -0.00085 0.00977 -0.01101
O3 0.00016 0.00091 -0.00073
O4 0.00001 0.00874 -0.01097
O5 0.00458 0.01817 -0.00034
O6 0.00480 -0.00905 -0.00032
O7 -0.00003 -0.00138 -0.00023
O8 -0.00161 0.00992 0.01070
O9 -0.04686 -0.13705 0.01876
O10 -0.00081 0.00908 0.01086
O11 -0.00008 0.00046 0.00049
O12 0.00493 -0.00870 -0.00106

O9 moved by -0.00466 -0.01426 0.00000
H1 0.00025 -0.00048 -0.00185
H2 0.00050 0.00009 0.00121
H3 0.00042 -0.00039 -0.00140
H4 -0.00063 -0.00014 0.00157
H5 -0.00131 -0.00048 -0.00145
H6 0.00063 0.00024 0.00127
H7 0.00213 0.00064 -0.00122
H8 -0.00062 0.00020 0.00122
H9 -0.00076 0.00034 -0.00120
H10 0.00054 -0.00049 0.00076
H11 -0.00041 0.00088 -0.00138
H12 -0.00006 0.00055 0.00087
Li1 0.00007 0.00038 0.00055
Li2 -0.00144 0.00260 -0.00024
Li3 -0.00317 -0.01397 -0.00273
Li4 0.00160 0.00238 -0.00038
Li5 -0.00082 -0.00164 -0.00074
Li6 -0.00021 0.00805 -0.00023
Li7 0.00094 -0.00109 -0.00204
Li8 0.00004 -0.00005 0.00012
Li9 -0.00038 0.00816 0.00014
Li10 0.00025 0.00916 0.00017
Li11 -0.00025 -0.00030 -0.00005
Li12 -0.00004 -0.00041 -0.00185
Li13 0.00018 0.00916 -0.00008
Li14 -0.00089 -0.00130 -0.00174
Li15 0.00128 0.00248 0.00050
Li16 0.00586 -0.00305 0.01225
Li17 0.00081 -0.00126 0.00190
Li18 -0.00010 -0.00001 0.00042
Li19 -0.01193 -0.02291 0.00605
Li20 -0.00284 -0.01475 -0.00147
Li21 0.00020 -0.00001 0.00089
Li22 0.00087 -0.00132 -0.00225
Li23 -0.00401 -0.01298 0.00289
Li24 -0.00090 -0.00123 0.00116
Li25 -0.00069 -0.00145 0.00129
Li26 -0.00587 -0.01649 0.00074
Li27 -0.00168 0.00232 0.00003
Li28 0.00025 0.00015 0.00019
Li29 -0.00652 -0.01746 -0.00080
Li30 -0.00236 -0.01532 0.00108
N1 -0.00018 -0.00024 -0.00034
N2 0.00035 -0.00121 0.00086
N3 0.00094 0.00077 -0.00048
N4 -0.00179 -0.00139 0.00073
N5 -0.00127 -0.00073 0.00005
N6 0.00094 0.00173 0.00146
O1 -0.00461 -0.01779 -0.00025
O2 0.00068 -0.00914 0.01039
O3 0.00023 -0.00091 0.00056
O4 0.00098 -0.00951 0.01077
O5 -0.00454 -0.01785 0.00069
O6 -0.00442 0.00906 0.00018
O7 -0.00022 0.00161 -0.00013
O8 0.00124 -0.00986 -0.01014
O9 0.04691 0.13726 -0.01741
O10 0.00070 -0.00929 -0.01097
O11 -0.00003 -0.00112 -0.00063
O12 -0.00485 0.00986 0.00043

O9 moved by 0.00233 0.00235 0.01463
H1 0.00018 0.00031 -0.00193
H2 0.00064 0.00021 0.00036
H3 0.00004 0.00019 -0.00148
H4 -0.00105 -0.00043 0.00116
H5 -0.00077 -0.00062 -0.00253
H6 0.00101 0.00056 0.00084
H7 0.00155 0.00077 -0.00233
H8 -0.00081 0.00004 0.00039
H9 -0.00036 -0.00014 -0.00131
H10 0.00055 -0.00085 0.00009
H11 -0.00026 0.00017 -0.00128
H12 -0.00005 0.00092 0.00019
Li1 -0.00021 -0.00026 -0.00267
Li2 0.00054 0.00023 -0.00255
Li3 0.00167 0.00472 0.01845
Li4 -0.00032 -0.00046 -0.00229
Li5 -0.00036 0.00202 -0.00470
Li6 -0.00004 -0.00088 0.00592
Li7 0.00032 0.00243 -0.00406
Li8 0.00021 0.00028 -0.00306
Li9 0.00006 -0.00146 0.00598
Li10 -0.00003 -0.00178 0.00598
Li11 -0.00006 0.00039 -0.00322
Li12 0.00001 -0.00046 -0.00544
Li13 -0.00008 -0.00119 0.00595
Li14 -0.00019 0.00220 -0.00456
Li15 -0.00060 -0.00023 -0.00208
Li16 -0.00817 -0.01096 0.00201
Li17 -0.00058 -0.00190 -0.00519
Li18 -0.00020 -0.00006 -0.00345
Li19 -0.00195 0.00068 0.02258
Li20 0.00198 0.00422 0.01958
Li21 0.00029 -0.00007 -0.00268
Li22 -0.00002 0.00175 -0.00482
Li23 0.00263 -0.00149 0.01700
Li24 0.00042 -0.00170 -0.00493
Li25 0.00046 -0.00202 -0.00509
Li26 0.00024 0.00330 0.02075
Li27 0.00021 -0.00047 -0.00189
Li28 0.00019 -0.00012 -0.00304
Li29 0.00417 0.00258 0.02079
Li30 0.00065 0.00123 0.01942
N1 -0.00017 -0.00033 0.00401
N2 0.00025 -0.00099 0.00443
N3 0.00121 0.00122 0.00430
N4 -0.00166 -0.00136 0.00544
N5 -0.00153 -0.00110 0.00485
N6 0.00066 0.00152 0.00654
O1 0.00247 0.00296 -0.01793
O2 -0.00033 -0.00932 0.00084
O3 0.00019 -0.00046 0.00618
O4 -0.00026 -0.01054 0.00165
O5 0.00262 0.00351 -0.01764
O6 0.00258 -0.00153 0.01008
O7 -0.00005 -0.00017 0.00759
O8 -0.00118 0.01243 0.00394
O9 -0.00691 -0.00891 -0.13648
O10 -0.00047 0.01281 0.00506
O11 -0.00010 0.00050 0.00639
O12 0.00072 -0.00188 0.00985

O9 moved by -0.00233 -0.00235 -0.01463
H1 0.00043 -0.00145 -0.00112
H2 0.00039 0.00002 0.00209
H3 0.00118 -0.00059 -0.00115
H4 -0.00020 0.00011 0.00196
H5 -0.00190 -0.00011 -0.00048
H6 0.00025 -0.00011 0.00168
H7 0.00244 0.00082 -0.00047
H8 -0.00042 0.00038 0.00200
H9 -0.00150 0.00046 -0.00114
H10 0.00050 -0.00020 0.00147
H11 -0.00046 0.00155 -0.00095
H12 -0.00009 0.00013 0.00163
Li1 0.00024 0.00034 0.00383
Li2 0.00007 0.00054 0.00193
Li3 -0.00106 -0.00516 -0.01855
Li4 0.00029 0.00044 0.00156
Li5 0.00038 -0.00269 0.00551
Li6 0.00016 0.00101 -0.00579
Li7 -0.00024 -0.00240 0.00437
Li8 -0.00016 -0.00007 0.00372
Li9 -0.00001 0.00121 -0.00590
Li10 -0.00008 0.00171 -0.00579
Li11 -0.00040 -0.00070 0.00360
Li12 -0.00005 -0.00014 0.00148
Li13 -0.00017 0.00174 -0.00585
Li14 0.00020 -0.00245 0.00427
Li15 -0.00031 0.00061 0.00244
Li16 0.00876 0.01125 -0.00160
Li17 0.00043 0.00183 0.00497
Li18 -0.00007 0.00040 0.00392
Li19 0.00216 -0.00062 -0.02218
Li20 -0.00250 -0.00400 -0.01973
Li21 0.00013 0.00035 0.00415
Li22 0.00004 -0.00208 0.00374
Li23 -0.00281 0.00145 -0.01650
Li24 -0.00043 0.00176 0.00446
Li25 -0.00009 0.00149 0.00466
Li26 -0.00047 -0.00336 -0.02004
Li27 -0.00038 0.00041 0.00196
Li28 0.00041 -0.00022 0.00343
Li29 -0.00518 -0.00347 -0.02132
Li30 -0.00011 -0.00163 -0.01982
N1 -0.00020 0.00000 -0.00490
N2 0.00024 -0.00003 -0.00310
N3 0.00070 0.00016 -0.00526
N4 -0.00229 -0.00017 -0.00375
N5 -0.00101 -0.00030 -0.00467
N6 0.00120 0.00003 -0.00404
O1 -0.00241 -0.00346 0.01778
O2 0.00019 0.01005 -0.00126
O3 0.00020 0.00049 -0.00634
O4 0.00122 0.00967 -0.00204
O5 -0.00271 -0.00333 0.01799
O6 -0.00229 0.00156 -0.01035
O7 -0.00020 0.00041 -0.00798
O8 0.00081 -0.01223 -0.00351
O9 0.00743 0.00997 0.13687
O10 0.00036 -0.01321 -0.00505
O11 -0.00002 -0.00118 -0.00651
O12 -0.00060 0.00299 -0.01037

O10 moved by 0.01500 0.00000 0.00000
H1 0.00031 -0.00057 -0.00153
H2 0.00052 0.00012 0.00130
H3 0.00061 -0.00020 -0.00132
H4 -0.00062 -0.00016 0.00157
H5 -0.00134 -0.00037 -0.00151
H6 0.00063 0.00023 0.00126
H7 0.00200 0.00079 -0.00140
H8 -0.00062 0.00021 0.00121
H9 -0.00093 0.00016 -0.00123
H10 0.00053 -0.00052 0.00078
H11 -0.00036 0.00086 -0.00112
H12 -0.00006 0.00054 0.00086
Li1 0.00003 -0.00008 -0.00041
Li2 0.00030 0.00039 -0.00030
Li3 0.00009 -0.00003 -0.00099
Li4 0.01341 0.00281 0.00208
Li5 0.00002 -0.00035 0.00043
Li6 0.00008 0.00007 -0.00059
Li7 0.00021 -0.00146 0.00017
Li8 -0.00002 0.00006 0.00032
Li9 0.00832 0.00239 -0.00253
Li10 0.00855 -0.00238 0.00258
Li11 -0.00029 -0.00009 0.00018
Li12 -0.00002 -0.00030 -0.00199
Li13 -0.00009 0.00025 0.00070
Li14 0.00011 0.00135 -0.00013
Li15 -0.00045 0.00020 0.00016
Li16 0.00015 0.00003 -0.00007
Li17 0.01279 -0.00227 0.00189
Li18 -0.00011 0.00031 -0.00070
Li19 0.00002 -0.00113 0.00022
Li20 0.00001 0.00102 0.00015
Li21 0.00028 0.00007 0.00141
Li22 0.00001 -0.00018 -0.00055
Li23 0.00009 -0.00023 0.00000
Li24 0.01164 0.00080 -0.00102
Li25 0.00017 -0.00025 -0.00020
Li26 0.00004 0.00011 0.00084
Li27 0.01321 -0.00281 -0.00248
Li28 0.00034 -0.00002 0.00111
Li29 0.00791 0.00293 0.00320
Li30 0.00983 -0.00100 -0.00103
N1 -0.00022 -0.00019 -0.00044
N2 0.00025 -0.00051 0.00067
N3 0.00093 0.00071 -0.00048
N4 -0.00197 -0.00077 0.00085
N5 -0.00102 -0.00079 0.00005
N6 0.00093 0.00077 0.00125
O1 0.01560 -0.00031 -0.00001
O2 0.01413 0.00038 -0.00025
O3 -0.00235 0.00000 -0.00011
O4 0.00077 -0.00038 -0.00016
O5 -0.00242 0.00014 0.00022
O6 0.01452 0.00021 -0.00010
O7 -0.00256 0.00002 -0.00014
O8 -0.00022 0.00004 0.00021
O9 -0.00248 0.00002 0.00000
O10 -0.13635 -0.00089 -0.00232
O11 0.01514 -0.00034 -0.00036
O12 -0.00001 0.00058 -0.00025

O10 moved by -0.01500 0.00000 0.00000
H1 0.00031 -0.00057 -0.00153
H2 0.00050 0.00010 0.00116
H3 0.00061 -0.00020 -0.00132
H4 -0.00063 -0.00016 0.00155
H5 -0.00134 -0.00037 -0.00150
H6 0.00064 0.00022 0.00127
H7 0.00200 0.00079 -0.00140
H8 -0.00061 0.00022 0.00119
H9 -0.00093 0.00016 -0.00123
H10 0.00053 -0.00052 0.00078
H11 -0.00036 0.00086 -0.00112
H12 -0.00008 0.00051 0.00095
Li1 -0.00003 0.00017 0.00157
Li2 0.00030 0.00039 -0.00033
Li3 0.00004 0.00005 0.00040
Li4 -0.01414 -0.00356 -0.00347
Li5 0.00002 -0.00035 0.00040
Li6 0.00006 0.00008 0.00067
Li7 -0.00012 0.00151 0.00016
Li8 0.00007 0.00016 0.00032
Li9 -0.00773 -0.00308 0.00311
Li10 -0.00919 0.00184 -0.00187
Li11 -0.00017 -0.00022 0.00019
Li12 -0.00002 -0.00030 -0.00197
Li13 -0.00017 0.00033 -0.00065
Li14 -0.00011 -0.00157 -0.00015
Li15 -0.00045 0.00020 0.00019
Li16 0.00016 -0.00001 -0.00006
Li17 -0.01365 0.00289 -0.00279
Li18 -0.00018 0.00001 0.00116
Li19 -0.00001 0.00100 0.00021
Li20 -0.00004 -0.00130 0.00015
Li21 0.00016 0.00019 0.00005
Li22 0.00001 -0.00017 -0.00052
Li23 0.00019 -0.00028 0.00000
Li24 -0.01100 -0.00016 -0.00005
Li25 0.00018 -0.00026 -0.00020
Li26 -0.00001 0.00011 -0.00041
Li27 -0.01268 0.00205 0.00191
Li28 0.00029 -0.00031 -0.00072
Li29 -0.00840 -0.00236 -0.00230
Li30 -0.00932 0.00165 0.00168
N1 -0.00016 -0.00016 -0.00044
N2 0.00024 -0.00051 0.00067
N3 0.00099 0.00069 -0.00047
N4 -0.00197 -0.00077 0.00085
N5 -0.00152 -0.00061 0.00013
N6 0.00092 0.00077 0.00124
O1 -0.01553 -0.00031 0.00011
O2 -0.01428 0.00002 -0.00025
O3 0.00274 0.00011 0.00002
O4 0.00020 -0.00041 -0.00016
O5 0.00231 0.00022 0.00008
O6 -0.01414 0.00005 -0.00015
O7 0.00230 0.00013 -0.00017
O8 -0.00013 0.00002 0.00022
O9 0.00224 0.00005 0.00009
O10 0.13624 0.00073 0.00303
O11 -0.01526 -0.00033 -0.00005
O12 0.00008 0.00058 -0.00027

O10 moved by 0.00466 0.01426 0.00000
H1 0.00031 -0.00060 -0.00154
H2 0.00049 0.00011 0.00130
H3 0.00060 -0.00019 -0.00134
H4 -0.00087 0.00014 0.00151
H5 -0.00133 -0.00039 -0.00151
H6 0.00084 -0.00007 0.00142
H7 0.00202 0.00078 -0.00138
H8 -0.00049 0.00044 0.00135
H9 -0.00094 0.00013 -0.00124
H10 0.00034 -0.00077 0.00051
H11 -0.00037 0.00089 -0.00111
H12 -0.00010 0.00054 0.00063
Li1 -0.00099 0.00113 -0.00167
Li2 0.00030 0.00053 -0.00012
Li3 -0.00085 0.00126 -0.00210
Li4 0.00701 0.01819 0.00109
Li5 0.00000 -0.00017 0.00018
Li6 0.00095 0.00133 0.00140
Li7 -0.00038 -0.00959 0.00024
Li8 -0.00169 -0.00235 0.00029
Li9 0.00482 0.01247 0.00348
Li10 0.00071 0.01141 0.00483
Li11 0.00145 -0.00261 0.00014
Li12 -0.00001 -0.00023 -0.00187
Li13 -0.00101 0.00149 0.00181
Li14 0.00050 -0.00857 -0.00006
Li15 -0.00046 0.00034 0.00040
Li16 -0.00151 -0.00216 -0.00008
Li17 0.00095 0.01643 -0.00021
Li18 0.00080 0.00142 0.00188
Li19 -0.00019 -0.00840 0.00020
Li20 0.00021 -0.00803 0.00013
Li21 -0.00066 0.00127 0.00253
Li22 0.00001 0.00000 -0.00073
Li23 0.00194 -0.00271 -0.00001
Li24 0.00488 0.01588 0.00023
Li25 0.00018 -0.00057 -0.00020
Li26 0.00094 0.00142 -0.00115
Li27 0.00150 0.01607 -0.00028
Li28 0.00120 0.00120 -0.00137
Li29 0.00456 0.01300 -0.00300
Li30 0.00251 0.01341 -0.00277
N1 -0.00004 0.00057 -0.00009
N2 0.00026 -0.00059 0.00069
N3 0.00083 0.00139 -0.00075
N4 -0.00198 -0.00073 0.00072
N5 -0.00096 -0.00188 0.00020
N6 0.00094 0.00077 0.00132
O1 0.00490 -0.00949 -0.00017
O2 0.00445 0.01790 -0.00047
O3 -0.00070 0.00999 0.01120
O4 0.00052 -0.00195 -0.00016
O5 -0.00074 0.00929 -0.01088
O6 0.00481 0.01765 0.00005
O7 -0.00082 0.00956 -0.01142
O8 -0.00029 0.00084 -0.00048
O9 -0.00080 0.00923 0.01132
O10 -0.04312 -0.13831 -0.00329
O11 0.00464 -0.00944 -0.00009
O12 -0.00008 0.00134 0.00047

O10 moved by -0.00466 -0.01426 0.00000
H1 0.00030 -0.00054 -0.00151
H2 0.00054 0.00012 0.00116
H3 0.00061 -0.00022 -0.00129
H4 -0.00038 -0.00046 0.00161
H5 -0.00135 -0.00035 -0.00149
H6 0.00042 0.00054 0.00111
H7 0.00198 0.00081 -0.00142
H8 -0.00074 -0.00001 0.00105
H9 -0.00093 0.00018 -0.00122
H10 0.00071 -0.00028 0.00105
H11 -0.00035 0.00083 -0.00113
H12 -0.00004 0.00051 0.00119
Li1 0.00102 -0.00108 0.00283
Li2 0.00031 0.00024 -0.00050
Li3 0.00095 -0.00120 0.00151
Li4 -0.00823 -0.01937 -0.00294
Li5 0.00004 -0.00052 0.00065
Li6 -0.00084 -0.00122 -0.00131
Li7 0.00047 0.00965 0.00011
Li8 0.00174 0.00257 0.00037
Li9 -0.00456 -0.01297 -0.00315
Li10 -0.00156 -0.01230 -0.00383
Li11 -0.00191 0.00230 0.00025
Li12 -0.00003 -0.00036 -0.00209
Li13 0.00078 -0.00094 -0.00176
Li14 -0.00050 0.00835 -0.00021
Li15 -0.00044 0.00004 -0.00004
Li16 0.00182 0.00217 -0.00007
Li17 -0.00142 -0.01627 -0.00030
Li18 -0.00105 -0.00105 -0.00143
Li19 0.00020 0.00827 0.00022
Li20 -0.00024 0.00775 0.00015
Li21 0.00107 -0.00096 -0.00107
Li22 0.00001 -0.00034 -0.00034
Li23 -0.00166 0.00221 0.00000
Li24 -0.00391 -0.01485 -0.00167
Li25 0.00017 0.00006 -0.00020
Li26 -0.00088 -0.00116 0.00159
Li27 -0.00138 -0.01639 0.00012
Li28 -0.00061 -0.00157 0.00175
Li29 -0.00472 -0.01261 0.00364
Li30 -0.00175 -0.01241 0.00374
N1 -0.00033 -0.00089 -0.00080
N2 0.00023 -0.00043 0.00064
N3 0.00109 -0.00002 -0.00022
N4 -0.00196 -0.00081 0.00097
N5 -0.00158 0.00048 -0.00001
N6 0.00091 0.00078 0.00118
O1 -0.00482 0.00886 -0.00012
O2 -0.00476 -0.01728 -0.00003
O3 0.00111 -0.00995 -0.01149
O4 0.00045 0.00116 -0.00018
O5 0.00065 -0.00898 0.01136
O6 -0.00428 -0.01762 -0.00030
O7 0.00054 -0.00935 0.01092
O8 -0.00006 -0.00075 0.00093
O9 0.00055 -0.00910 -0.01104
O10 0.04314 0.13820 0.00393
O11 -0.00476 0.00877 0.00008
O12 0.00015 -0.00022 -0.00098

O10 moved by 0.00233 0.00235 0.01463
H1 0.00021 0.00024 -0.00200
H2 0.00064 0.00038 0.00050
H3 -0.00006 0.00001 -0.00141
H4 -0.00102 -0.00056 0.00102
H5 -0.00085 -0.00046 -0.00245
H6 0.00102 0.00056 0.00088
H7 0.00150 0.00092 -0.00232
H8 -0.00075 0.00023 0.00039
H9 -0.00029 -0.00010 -0.00131
H10 0.00045 -0.00099 0.00004
H11 -0.00024 -0.00002 -0.00161
H12 -0.00014 0.00065 0.00033
Li1 -0.00078 -0.00222 -0.00444
Li2 0.00028 0.00065 -0.00371
Li3 -0.00025 -0.00150 -0.00502
Li4 0.00537 0.00413 0.02162
Li5 -0.00014 -0.00036 -0.00316
Li6 0.00012 0.00198 -0.00425
Li7 -0.00003 -0.00166 0.00625
Li8 -0.00011 -0.00035 -0.00159
Li9 -0.00017 0.00641 0.01626
Li10 0.00231 0.00526 0.01764
Li11 0.00025 -0.00032 -0.00166
Li12 0.00004 -0.00013 -0.00539
Li13 -0.00012 0.00217 -0.00395
Li14 0.00012 -0.00130 0.00585
Li15 -0.00029 0.00025 -0.00331
Li16 -0.00012 -0.00034 -0.00283
Li17 0.00405 0.00196 0.02125
Li18 -0.00035 0.00242 -0.00444
Li19 -0.00004 -0.00155 0.00588
Li20 0.00004 -0.00131 0.00590
Li21 0.00024 0.00209 -0.00329
Li22 0.00002 -0.00040 -0.00402
Li23 0.00044 -0.00065 -0.00209
Li24 0.00103 0.00387 0.01926
Li25 0.00017 -0.00029 -0.00373
Li26 0.00027 -0.00138 -0.00439
Li27 -0.00076 0.00262 0.02071
Li28 0.00069 -0.00187 -0.00462
Li29 0.00335 -0.00161 0.01602
Li30 0.00112 -0.00043 0.01725
N1 -0.00014 0.00045 0.00387
N2 0.00026 -0.00046 0.00461
N3 0.00122 0.00086 0.00395
N4 -0.00169 -0.00192 0.00565
N5 -0.00135 -0.00130 0.00529
N6 0.00062 0.00188 0.00616
O1 0.00246 -0.00184 0.01006
O2 0.00218 0.00304 -0.01797
O3 -0.00036 0.01342 0.00475
O4 0.00052 -0.00064 0.00766
O5 -0.00027 -0.00961 0.00161
O6 0.00240 0.00300 -0.01782
O7 -0.00043 -0.00994 0.00112
O8 -0.00040 -0.00021 0.00647
O9 -0.00063 0.01291 0.00520
O10 -0.02387 -0.02581 -0.14701
O11 0.00202 -0.00191 0.01008
O12 0.00021 0.00107 0.00624

O10 moved by -0.00233 -0.00235 -0.01463
H1 0.00040 -0.00138 -0.00105
H2 0.00038 -0.00016 0.00195
H3 0.00127 -0.00042 -0.00122
H4 -0.00022 0.00024 0.00210
H5 -0.00183 -0.00028 -0.00056
H6 0.00024 -0.00010 0.00165
H7 0.00249 0.00067 -0.00048
H8 -0.00048 0.00019 0.00201
H9 -0.00157 0.00041 -0.00114
H10 0.00060 -0.00006 0.00152
H11 -0.00048 0.00174 -0.00063
H12 0.00000 0.00040 0.00148
Li1 0.00082 0.00233 0.00564
Li2 0.00032 0.00013 0.00309
Li3 0.00034 0.00152 0.00440
Li4 -0.00649 -0.00526 -0.02329
Li5 0.00018 -0.00033 0.00399
Li6 -0.00001 -0.00181 0.00431
Li7 0.00013 0.00173 -0.00602
Li8 0.00017 0.00057 0.00223
Li9 0.00069 -0.00710 -0.01560
Li10 -0.00266 -0.00558 -0.01711
Li11 -0.00072 0.00002 0.00204
Li12 -0.00008 -0.00047 0.00144
Li13 -0.00011 -0.00158 0.00400
Li14 -0.00012 0.00109 -0.00622
Li15 -0.00061 0.00015 0.00367
Li16 0.00043 0.00035 0.00270
Li17 -0.00478 -0.00147 -0.02199
Li18 0.00010 -0.00212 0.00493
Li19 0.00005 0.00140 -0.00537
Li20 -0.00006 0.00102 -0.00552
Li21 0.00017 -0.00183 0.00477
Li22 0.00000 0.00006 0.00295
Li23 -0.00015 0.00014 0.00209
Li24 -0.00078 -0.00360 -0.01999
Li25 0.00018 -0.00022 0.00333
Li26 -0.00020 0.00159 0.00480
Li27 0.00118 -0.00324 -0.02112
Li28 -0.00011 0.00156 0.00504
Li29 -0.00377 0.00221 -0.01504
Li30 -0.00031 0.00144 -0.01619
N1 -0.00023 -0.00079 -0.00476
N2 0.00023 -0.00056 -0.00328
N3 0.00069 0.00053 -0.00491
N4 -0.00226 0.00038 -0.00396
N5 -0.00119 -0.00009 -0.00512
N6 0.00124 -0.00034 -0.00367
O1 -0.00230 0.00118 -0.01023
O2 -0.00233 -0.00227 0.01752
O3 0.00076 -0.01358 -0.00491
O4 0.00045 -0.00016 -0.00797
O5 0.00015 0.00982 -0.00133
O6 -0.00201 -0.00311 0.01755
O7 0.00018 0.01025 -0.00142
O8 0.00005 0.00028 -0.00604
O9 0.00038 -0.01260 -0.00503
O10 0.02393 0.02577 0.14691
O11 -0.00223 0.00127 -0.01022
O12 -0.00014 0.00008 -0.00676

O11 moved by 0.01500 0.00000 0.00000
H1 0.00031 -0.00057 -0.00155
H2 0.00051 0.00056 0.00432
H3 0.00064 -0.00018 -0.00132
H4 -0.00054 0.00003 0.00218
H5 -0.00124 -0.00037 -0.00158
H6 0.00051 0.00019 0.00107
H7 0.00199 0.00079 -0.00141
H8 -0.00074 -0.00015 0.00171
H9 -0.00094 0.00019 -0.00123
H10 0.00045 -0.00054 0.00061
H11 -0.00045 0.00089 -0.00113
H12 0.00036 0.00166 -0.00121
Li1 0.01552 -0.00326 -0.00363
Li2 0.00031 0.00039 -0.00029
Li3 0.00006 0.00001 -0.00030
Li4 0.00676 0.00386 -0.00423
Li5 0.00003 -0.00035 0.00044
Li6 0.00006 0.00007 0.00004
Li7 0.00006 0.00114 0.00022
Li8 0.00017 0.00162 0.00023
Li9 0.00007 -0.00012 0.00068
Li10 -0.00003 -0.00004 -0.00048
Li11 -0.00009 -0.00160 0.00009
Li12 -0.00011 -0.00047 -0.00230
Li13 -0.00012 0.00029 0.00005
Li14 0.00004 -0.00123 -0.00005
Li15 -0.00046 0.00020 0.00020
Li16 0.00016 0.00001 -0.00006
Li17 0.00798 -0.00273 -0.00287
Li18 0.01436 0.00431 -0.00290
Li19 -0.00002 -0.00006 0.00025
Li20 -0.00005 -0.00016 0.00018
Li21 0.00983 0.00143 -0.00034
Li22 0.00000 -0.00018 -0.00051
Li23 0.00014 -0.00025 0.00001
Li24 0.01004 0.00087 0.00071
Li25 0.00017 -0.00025 -0.00018
Li26 0.00003 0.00012 0.00024
Li27 0.00811 -0.00289 0.00315
Li28 0.01181 0.00225 0.00159
Li29 0.00004 0.00008 -0.00037
Li30 0.00002 0.00008 0.00074
N1 -0.00229 -0.00011 -0.00020
N2 0.00021 -0.00060 0.00061
N3 -0.00086 0.00116 -0.00035
N4 -0.00199 -0.00072 0.00084
N5 0.01211 -0.00465 -0.00198
N6 0.00111 0.00080 0.00133
O1 0.00035 -0.00031 -0.00012
O2 -0.00234 0.00018 -0.00024
O3 0.01424 0.00045 -0.00007
O4 0.00049 -0.00039 -0.00019
O5 -0.00009 0.00014 0.00015
O6 -0.00215 0.00009 -0.00017
O7 0.01494 -0.00013 -0.00053
O8 -0.00018 0.00003 0.00019
O9 -0.00016 0.00006 0.00005
O10 0.01514 -0.00014 -0.00009
O11 -0.13431 -0.00208 0.01025
O12 0.00004 0.00057 -0.00029

O11 moved by -0.01500 0.00000 0.00000
H1 0.00030 -0.00057 -0.00150
H2 0.00053 -0.00033 -0.00192
H3 0.00059 -0.00022 -0.00131
H4 -0.00069 -0.00036 0.00094
H5 -0.00144 -0.00037 -0.00143
H6 0.00073 0.00029 0.00148
H7 0.00200 0.00080 -0.00139
H8 -0.00049 0.00057 0.00070
H9 -0.00093 0.00012 -0.00123
H10 0.00059 -0.00052 0.00097
H11 -0.00028 0.00083 -0.00111
H12 -0.00052 -0.00061 0.00298
Li1 -0.01479 0.00258 0.00413
Li2 0.00030 0.00038 -0.00033
Li3 0.00005 0.00002 -0.00030
Li4 -0.00630 -0.00426 0.00388
Li5 0.00001 -0.00034 0.00040
Li6 0.00006 0.00007 0.00004
Li7 0.00003 -0.00109 0.00004
Li8 -0.00012 -0.00140 0.00044
Li9 -0.00003 -0.00012 -0.00054
Li10 -0.00006 -0.00003 0.00073
Li11 -0.00037 0.00128 0.00031
Li12 0.00006 -0.00014 -0.00166
Li13 -0.00012 0.00029 0.00000
Li14 -0.00004 0.00102 -0.00028
Li15 -0.00044 0.00019 0.00016
Li16 0.00016 0.00001 -0.00008
Li17 -0.00762 0.00306 0.00305
Li18 -0.01388 -0.00322 0.00267
Li19 0.00003 -0.00007 0.00022
Li20 0.00002 -0.00012 0.00015
Li21 -0.01000 -0.00065 0.00129
Li22 0.00002 -0.00016 -0.00056
Li23 0.00014 -0.00025 -0.00001
Li24 -0.01061 -0.00030 -0.00068
Li25 0.00018 -0.00026 -0.00023
Li26 0.00003 0.00011 0.00019
Li27 -0.00877 0.00241 -0.00264
Li28 -0.01194 -0.00328 -0.00183
Li29 0.00002 0.00005 0.00082
Li30 -0.00008 0.00005 -0.00058
N1 0.00196 -0.00015 -0.00064
N2 0.00028 -0.00044 0.00072
N3 0.00281 0.00016 -0.00057
N4 -0.00196 -0.00081 0.00085
N5 -0.01466 0.00324 0.00199
N6 0.00075 0.00075 0.00115
O1 -0.00027 -0.00032 -0.00006
O2 0.00219 0.00054 -0.00031
O3 -0.01385 -0.00067 -0.00008
O4 0.00048 -0.00040 -0.00013
O5 -0.00002 0.00012 0.00020
O6 0.00253 -0.00017 -0.00015
O7 -0.01519 0.00061 0.00016
O8 -0.00017 0.00004 0.00025
O9 -0.00008 0.00010 0.00011
O10 -0.01526 -0.00009 0.00038
O11 0.13408 0.00144 -0.00966
O12 0.00003 0.00057 -0.00023

O11 moved by 0.00466 0.01426 0.00000
H1 0.00050 -0.00099 -0.00161
H2 0.00041 0.00068 0.00261
H3 0.00067 -0.00017 -0.00147
H4 -0.00038 0.00029 0.00194
H5 -0.00138 -0.00024 -0.00144
H6 -0.00070 0.00004 0.00374
H7 0.00204 0.00089 -0.00120
H8 -0.00091 0.00072 0.00082
H9 -0.00117 -0.00018 -0.00138
H10 0.00180 -0.00091 -0.00192
H11 -0.00046 0.00099 -0.00130
H12 -0.00026 0.00107 -0.00128
Li1 0.00033 0.01693 0.00105
Li2 0.00027 0.00029 -0.00028
Li3 0.00006 0.00019 -0.00050
Li4 0.00555 0.01145 0.00392
Li5 0.00003 -0.00029 0.00033
Li6 0.00006 0.00020 0.00018
Li7 0.00026 -0.00775 0.00002
Li8 0.00033 -0.00826 0.00027
Li9 -0.00082 0.00101 0.00179
Li10 0.00081 0.00110 0.00148
Li11 -0.00049 -0.00969 0.00046
Li12 0.00058 0.00053 -0.00097
Li13 -0.00011 0.00042 0.00019
Li14 -0.00019 -0.00875 -0.00028
Li15 -0.00041 0.00011 0.00020
Li16 0.00012 -0.00021 -0.00009
Li17 0.00039 0.01131 -0.00533
Li18 0.00888 0.01982 -0.00215
Li19 0.00177 -0.00233 0.00019
Li20 -0.00178 -0.00250 0.00013
Li21 0.00402 0.01464 0.00283
Li22 0.00000 -0.00010 -0.00062
Li23 0.00014 -0.00055 -0.00002
Li24 0.00315 0.01442 -0.00214
Li25 0.00015 -0.00022 -0.00016
Li26 0.00003 0.00028 0.00004
Li27 0.00011 0.01059 0.00538
Li28 0.00473 0.01770 0.00057
Li29 -0.00087 0.00133 -0.00150
Li30 0.00090 0.00135 -0.00129
N1 0.00156 0.00839 0.00670
N2 0.00034 -0.00010 0.00069
N3 -0.00152 0.00812 -0.00629
N4 -0.00220 -0.00052 0.00038
N5 0.00311 -0.00879 0.00006
N6 0.00107 0.00028 0.00110
O1 0.00014 -0.00185 -0.00008
O2 -0.00078 0.00954 -0.01090
O3 0.00515 0.01778 -0.00035
O4 0.00048 -0.00048 -0.00011
O5 -0.00008 0.00099 -0.00041
O6 -0.00056 0.00922 0.01106
O7 0.00427 0.01778 0.00006
O8 -0.00017 0.00010 0.00008
O9 -0.00014 0.00086 0.00076
O10 0.00465 -0.00923 -0.00021
O11 -0.04352 -0.13791 -0.00373
O12 0.00003 0.00059 -0.00008

O11 moved by -0.00466 -0.01426 0.00000
H1 0.00011 -0.00015 -0.00144
H2 0.00063 -0.00042 -0.00016
H3 0.00055 -0.00024 -0.00116
H4 -0.00086 -0.00063 0.00115
H5 -0.00130 -0.00049 -0.00157
H6 0.00195 0.00042 -0.00124
H7 0.00195 0.00070 -0.00160
H8 -0.00032 -0.00029 0.00157
H9 -0.00070 0.00049 -0.00108
H10 -0.00075 -0.00014 0.00346
H11 -0.00026 0.00072 -0.00095
H12 0.00010 -0.00005 0.00312
Li1 0.00005 -0.01716 -0.00017
Li2 0.00034 0.00049 -0.00034
Li3 0.00005 -0.00015 -0.00009
Li4 -0.00541 -0.01173 -0.00448
Li5 0.00002 -0.00041 0.00050
Li6 0.00006 -0.00007 -0.00010
Li7 -0.00016 0.00781 0.00023
Li8 -0.00028 0.00847 0.00042
Li9 0.00089 -0.00129 -0.00165
Li10 -0.00093 -0.00121 -0.00121
Li11 0.00002 0.00938 -0.00004
Li12 -0.00061 -0.00110 -0.00300
Li13 -0.00012 0.00015 -0.00014
Li14 0.00019 0.00853 -0.00008
Li15 -0.00049 0.00029 0.00016
Li16 0.00019 0.00023 -0.00005
Li17 0.00012 -0.01067 0.00575
Li18 -0.00793 -0.01833 0.00148
Li19 -0.00175 0.00219 0.00026
Li20 0.00175 0.00222 0.00019
Li21 -0.00382 -0.01409 -0.00157
Li22 0.00001 -0.00024 -0.00046
Li23 0.00015 0.00005 0.00002
Li24 -0.00337 -0.01414 0.00185
Li25 0.00020 -0.00029 -0.00025
Li26 0.00002 -0.00005 0.00039
Li27 -0.00097 -0.01143 -0.00458
Li28 -0.00523 -0.01911 -0.00120
Li29 0.00090 -0.00116 0.00195
Li30 -0.00094 -0.00117 0.00146
N1 -0.00191 -0.00872 -0.00768
N2 0.00016 -0.00091 0.00064
N3 0.00343 -0.00674 0.00526
N4 -0.00174 -0.00102 0.00131
N5 -0.00566 0.00739 0.00020
N6 0.00079 0.00126 0.00141
O1 -0.00006 0.00122 -0.00012
O2 0.00066 -0.00887 0.01052
O3 -0.00492 -0.01779 0.00019
O4 0.00049 -0.00031 -0.00022
O5 -0.00003 -0.00070 0.00077
O6 0.00092 -0.00924 -0.01120
O7 -0.00437 -0.01753 -0.00043
O8 -0.00018 -0.00003 0.00035
O9 -0.00010 -0.00073 -0.00060
O10 -0.00478 0.00899 0.00011
O11 0.04324 0.13726 0.00450
O12 0.00003 0.00056 -0.00044

O11 moved by 0.00233 0.00235 0.01463
H1 0.00025 0.00010 -0.00193
H2 0.00203 0.00258 -0.00126
H3 -0.00008 -0.00012 -0.00139
H4 -0.00015 -0.00211 -0.00060
H5 -0.00080 -0.00035 -0.00254
H6 -0.00047 0.00192 0.00162
H7 0.00151 0.00104 -0.00226
H8 -0.00066 0.00107 0.00002
H9 -0.00037 -0.00020 -0.00128
H10 -0.00054 -0.00224 0.00040
H11 -0.00019 -0.00035 -0.00175
H12 -0.00228 -0.00102 -0.00013
Li1 -0.00221 0.00337 0.02255
Li2 0.00035 0.00041 -0.00366
Li3 0.00015 -0.00013 -0.00375
Li4 -0.00148 0.00779 0.01409
Li5 -0.00001 -0.00028 -0.00316
Li6 0.00019 0.00026 -0.00332
Li7 0.00016 -0.00113 0.00575
Li8 -0.00013 -0.00049 0.00628
Li9 -0.00003 0.00185 -0.00394
Li10 0.00000 0.00193 -0.00404
Li11 -0.00066 -0.00243 0.00631
Li12 0.00009 0.00103 -0.00601
Li13 -0.00022 0.00047 -0.00334
Li14 -0.00011 -0.00160 0.00553
Li15 -0.00034 0.00002 -0.00328
Li16 0.00015 -0.00001 -0.00342
Li17 -0.00104 -0.00277 0.01447
Li18 -0.00111 0.00201 0.02103
Li19 0.00030 -0.00044 -0.00219
Li20 -0.00032 -0.00054 -0.00210
Li21 0.00062 0.00537 0.01866
Li22 -0.00011 -0.00032 -0.00400
Li23 0.00014 -0.00029 -0.00315
Li24 0.00131 0.00040 0.01794
Li25 0.00012 -0.00012 -0.00385
Li26 -0.00010 -0.00004 -0.00321
Li27 0.00268 0.00566 0.01693
Li28 0.00308 0.00377 0.02133
Li29 -0.00022 -0.00150 -0.00449
Li30 0.00027 -0.00154 -0.00447
N1 0.00217 0.01147 0.00339
N2 0.00031 -0.00013 0.00449
N3 0.00309 -0.00604 0.00091
N4 -0.00172 -0.00197 0.00547
N5 -0.00005 -0.00300 0.00734
N6 0.00054 0.00178 0.00660
O1 0.00008 -0.00057 0.00769
O2 -0.00039 -0.00912 0.00102
O3 0.00280 0.00253 -0.01774
O4 0.00048 -0.00034 0.00684
O5 -0.00006 -0.00030 0.00642
O6 -0.00018 0.01276 0.00488
O7 0.00252 0.00274 -0.01806
O8 -0.00035 0.00010 0.00686
O9 -0.00014 0.00078 0.00654
O10 0.00218 -0.00167 0.01014
O11 -0.01134 -0.03055 -0.14375
O12 0.00022 0.00048 0.00652

O11 moved by -0.00233 -0.00235 -0.01463
H1 0.00036 -0.00124 -0.00112
H2 -0.00104 -0.00238 0.00374
H3 0.00129 -0.00028 -0.00125
H4 -0.00111 0.00181 0.00374
H5 -0.00188 -0.00039 -0.00046
H6 0.00174 -0.00148 0.00090
H7 0.00248 0.00054 -0.00054
H8 -0.00057 -0.00066 0.00238
H9 -0.00149 0.00051 -0.00117
H10 0.00160 0.00121 0.00117
H11 -0.00053 0.00208 -0.00048
H12 0.00218 0.00209 0.00197
Li1 0.00283 -0.00388 -0.02184
Li2 0.00026 0.00037 0.00303
Li3 -0.00005 0.00017 0.00315
Li4 0.00185 -0.00819 -0.01430
Li5 0.00005 -0.00041 0.00399
Li6 -0.00007 -0.00012 0.00340
Li7 -0.00007 0.00118 -0.00540
Li8 0.00018 0.00070 -0.00569
Li9 0.00009 -0.00209 0.00407
Li10 -0.00012 -0.00199 0.00427
Li11 0.00021 0.00214 -0.00600
Li12 -0.00013 -0.00164 0.00207
Li13 -0.00002 0.00010 0.00340
Li14 0.00011 0.00136 -0.00578
Li15 -0.00056 0.00038 0.00364
Li16 0.00016 0.00002 0.00329
Li17 0.00163 0.00343 -0.01386
Li18 0.00108 -0.00145 -0.02072
Li19 -0.00028 0.00031 0.00266
Li20 0.00028 0.00025 0.00243
Li21 -0.00070 -0.00460 -0.01774
Li22 0.00012 -0.00002 0.00293
Li23 0.00014 -0.00022 0.00315
Li24 -0.00183 0.00017 -0.01789
Li25 0.00023 -0.00039 0.00345
Li26 0.00015 0.00027 0.00364
Li27 -0.00308 -0.00595 -0.01655
Li28 -0.00348 -0.00512 -0.02183
Li29 0.00024 0.00163 0.00491
Li30 -0.00030 0.00167 0.00460
N1 -0.00254 -0.01196 -0.00429
N2 0.00017 -0.00090 -0.00316
N3 -0.00118 0.00748 -0.00184
N4 -0.00222 0.00043 -0.00378
N5 -0.00255 0.00165 -0.00719
N6 0.00131 -0.00023 -0.00411
O1 -0.00001 -0.00007 -0.00786
O2 0.00023 0.00971 -0.00159
O3 -0.00243 -0.00239 0.01761
O4 0.00048 -0.00046 -0.00717
O5 -0.00005 0.00058 -0.00606
O6 0.00054 -0.01260 -0.00513
O7 -0.00276 -0.00263 0.01767
O8 0.00000 -0.00003 -0.00642
O9 -0.00010 -0.00063 -0.00639
O10 -0.00223 0.00141 -0.01011
O11 0.01149 0.03011 0.14347
O12 -0.00015 0.00066 -0.00704

O12 moved by 0.01500 0.00000 0.00000
H1 0.00011 -0.00050 -0.00167
H2 0.00047 0.00007 0.00108
H3 0.00046 -0.00059 -0.00078
H4 -0.00066 -0.00011 0.00153
H5 -0.00029 0.00025 0.00297
H6 0.00064 0.00023 0.00128
H7 0.00166 0.00114 -0.00065
H8 -0.00064 0.00016 0.00118
H9 -0.00080 0.00066 -0.00176
H10 0.00052 -0.00053 0.00079
H11 0.00097 0.00027 -0.00111
H12 -0.00010 0.00054 0.00090
Li1 0.00002 0.00005 0.00049
Li2 0.00059 -0.00111 -0.00039
Li3 0.01144 0.00005 -0.00021
Li4 -0.00002 -0.00001 -0.00047
Li5 0.01979 0.00849 -0.00846
Li6 0.00035 -0.00145 0.00050
Li7 0.00003 0.00001 0.00009
Li8 0.00003 0.00010 0.00025
Li9 0.00000 -0.00020 -0.00002
Li10 -0.00013 -0.00001 0.00005
Li11 -0.00022 -0.00015 0.00011
Li12 0.00014 -0.00045 -0.00252
Li13 -0.00021 0.00162 0.00035
Li14 0.00001 -0.00012 -0.00025
Li15 -0.00066 0.00154 0.00030
Li16 0.01684 -0.00745 0.00606
Li17 -0.00007 -0.00004 -0.00023
Li18 -0.00012 0.00015 0.00013
Li19 -0.00021 0.00012 -0.00094
Li20 0.00023 -0.00028 0.00090
Li21 0.00020 0.00012 0.00064
Li22 0.01450 -0.00329 0.00323
Li23 0.01434 0.00301 -0.00228
Li24 0.00000 0.00004 -0.00031
Li25 0.01046 -0.00142 -0.00141
Li26 0.01775 -0.00668 -0.00614
Li27 -0.00008 -0.00003 -0.00006
Li28 0.00029 -0.00014 0.00010
Li29 0.00029 0.00024 0.00098
Li30 -0.00016 0.00004 -0.00096
N1 -0.00018 -0.00024 -0.00035
N2 -0.00219 -0.00005 0.00039
N3 0.00097 0.00078 -0.00037
N4 -0.00292 -0.00107 0.00064
N5 -0.00115 -0.00069 0.00032
N6 0.00766 0.00150 0.00164
O1 -0.00255 0.00063 0.00050
O2 -0.00011 0.00044 -0.00006
O3 0.00019 0.00000 0.00010
O4 0.01651 -0.00187 -0.00050
O5 -0.00220 -0.00070 0.00076
O6 0.00051 0.00000 0.00007
O7 -0.00012 0.00012 -0.00002
O8 0.01124 0.00460 -0.00026
O9 0.01605 -0.00007 -0.00195
O10 -0.00011 -0.00023 0.00022
O11 -0.00005 -0.00034 0.00013
O12 -0.14929 0.00285 0.00541

O12 moved by -0.01500 0.00000 0.00000
H1 0.00051 -0.00064 -0.00139
H2 0.00055 0.00015 0.00137
H3 0.00075 0.00019 -0.00186
H4 -0.00059 -0.00021 0.00158
H5 -0.00240 -0.00099 -0.00597
H6 0.00062 0.00023 0.00125
H7 0.00232 0.00045 -0.00214
H8 -0.00059 0.00026 0.00122
H9 -0.00105 -0.00033 -0.00071
H10 0.00053 -0.00052 0.00078
H11 -0.00168 0.00146 -0.00108
H12 -0.00004 0.00051 0.00092
Li1 0.00001 0.00003 0.00068
Li2 0.00001 0.00189 -0.00026
Li3 -0.01209 -0.00065 -0.00104
Li4 -0.00002 -0.00001 -0.00026
Li5 -0.02078 -0.01015 0.01041
Li6 -0.00023 0.00159 -0.00039
Li7 0.00006 0.00004 0.00020
Li8 0.00002 0.00011 0.00040
Li9 0.00006 -0.00006 0.00015
Li10 0.00002 -0.00008 0.00019
Li11 -0.00024 -0.00016 0.00026
Li12 -0.00017 -0.00015 -0.00144
Li13 -0.00002 -0.00106 -0.00027
Li14 -0.00001 -0.00010 -0.00006
Li15 -0.00023 -0.00115 0.00004
Li16 -0.01761 0.00865 -0.00695
Li17 -0.00009 -0.00005 -0.00003
Li18 -0.00014 0.00018 0.00033
Li19 0.00020 -0.00026 0.00139
Li20 -0.00024 -0.00001 -0.00059
Li21 0.00022 0.00016 0.00082
Li22 -0.01386 0.00231 -0.00363
Li23 -0.01355 -0.00288 0.00170
Li24 0.00001 0.00001 -0.00019
Li25 -0.00970 0.00134 0.00142
Li26 -0.01698 0.00609 0.00577
Li27 -0.00008 -0.00003 0.00014
Li28 0.00031 -0.00019 0.00029
Li29 -0.00023 -0.00009 -0.00055
Li30 0.00009 0.00012 0.00111
N1 -0.00019 -0.00011 -0.00054
N2 0.00266 -0.00090 0.00090
N3 0.00095 0.00061 -0.00059
N4 -0.00105 -0.00050 0.00104
N5 -0.00139 -0.00071 -0.00014
N6 -0.00585 0.00001 0.00100
O1 0.00263 -0.00117 -0.00060
O2 -0.00004 0.00023 -0.00043
O3 0.00020 0.00002 -0.00026
O4 -0.01557 0.00078 0.00017
O5 0.00210 0.00091 -0.00035
O6 -0.00014 0.00001 -0.00032
O7 -0.00013 0.00011 -0.00035
O8 -0.01161 -0.00433 0.00069
O9 -0.01631 0.00021 0.00180
O10 -0.00002 -0.00002 -0.00019
O11 -0.00006 -0.00034 -0.00025
O12 0.15013 -0.00082 -0.00526

O12 moved by 0.00466 0.01426 0.00000
H1 -0.00056 -0.00046 0.00107
H2 0.00059 0.00030 0.00117
H3 0.00065 0.00007 -0.00207
H4 -0.00077 0.00002 0.00171
H5 -0.00100 0.00065 -0.00108
H6 0.00099 -0.00017 0.00136
H7 0.00195 0.00065 -0.00237
H8 -0.00037 0.00018 0.00095
H9 -0.00037 0.00057 -0.00355
H10 0.00022 -0.00094 0.00095
H11 0.00021 0.00076 0.00059
H12 0.00006 0.00074 0.00112
Li1 0.00003 0.00006 0.00072
Li2 0.00045 -0.00835 -0.00028
Li3 0.00445 0.01569 -0.00161
Li4 0.00004 -0.00033 -0.00029
Li5 0.01353 0.02310 -0.00736
Li6 -0.00026 -0.00915 -0.00029
Li7 0.00007 0.00016 0.00046
Li8 0.00003 0.00002 0.00042
Li9 -0.00165 -0.00252 0.00015
Li10 0.00160 -0.00238 0.00019
Li11 -0.00025 -0.00025 0.00031
Li12 -0.00039 0.00021 -0.00323
Li13 0.00029 -0.00810 -0.00034
Li14 -0.00002 0.00002 0.00013
Li15 -0.00030 -0.00821 -0.00072
Li16 -0.00357 0.01917 -0.00275
Li17 -0.00006 0.00015 -0.00025
Li18 -0.00013 0.00024 0.00025
Li19 0.00091 0.00108 0.00199
Li20 -0.00083 0.00087 0.00250
Li21 0.00019 0.00021 0.00073
Li22 0.00227 0.01741 -0.00091
Li23 0.00777 0.01867 -0.00201
Li24 -0.00002 0.00021 -0.00035
Li25 0.00422 0.01252 -0.00379
Li26 -0.00084 0.01887 0.00219
Li27 -0.00013 -0.00035 0.00011
Li28 0.00029 -0.00014 0.00032
Li29 0.00106 0.00148 -0.00121
Li30 -0.00101 0.00139 -0.00178
N1 -0.00029 0.00012 -0.00066
N2 -0.00203 0.00574 -0.00573
N3 0.00105 0.00104 -0.00046
N4 -0.00075 0.00467 0.00463
N5 -0.00135 -0.00119 0.00009
N6 0.00332 -0.00498 0.00107
O1 -0.00045 0.00920 0.01157
O2 -0.00008 0.00132 -0.00100
O3 0.00019 0.00009 -0.00042
O4 0.00378 0.01697 -0.00024
O5 -0.00099 0.00991 -0.01020
O6 0.00029 -0.00153 -0.00036
O7 -0.00013 0.00003 -0.00033
O8 0.00772 0.02055 0.00001
O9 0.00511 -0.00932 -0.00135
O10 -0.00008 0.00064 0.00043
O11 -0.00005 -0.00032 -0.00010
O12 -0.04465 -0.14704 0.01984

O12 moved by -0.00466 -0.01426 0.00000
H1 0.00117 -0.00068 -0.00410
H2 0.00044 -0.00007 0.00130
H3 0.00056 -0.00048 -0.00055
H4 -0.00047 -0.00034 0.00141
H5 -0.00169 -0.00136 -0.00192
H6 0.00027 0.00063 0.00116
H7 0.00204 0.00095 -0.00044
H8 -0.00086 0.00025 0.00144
H9 -0.00149 -0.00027 0.00112
H10 0.00084 -0.00011 0.00060
H11 -0.00092 0.00095 -0.00285
H12 -0.00020 0.00030 0.00070
Li1 -0.00001 0.00001 0.00044
Li2 0.00016 0.00913 -0.00039
Li3 -0.00532 -0.01655 0.00008
Li4 -0.00007 0.00031 -0.00043
Li5 -0.01477 -0.02462 0.00948
Li6 0.00039 0.00929 0.00042
Li7 0.00002 -0.00010 -0.00016
Li8 0.00002 0.00020 0.00023
Li9 0.00171 0.00227 0.00000
Li10 -0.00172 0.00230 0.00006
Li11 -0.00021 -0.00006 0.00006
Li12 0.00035 -0.00078 -0.00072
Li13 -0.00054 0.00868 0.00043
Li14 0.00002 -0.00024 -0.00045
Li15 -0.00060 0.00860 0.00104
Li16 0.00340 -0.01885 0.00237
Li17 -0.00011 -0.00024 -0.00002
Li18 -0.00014 0.00010 0.00021
Li19 -0.00089 -0.00118 -0.00155
Li20 0.00080 -0.00112 -0.00218
Li21 0.00022 0.00007 0.00073
Li22 -0.00198 -0.01797 0.00010
Li23 -0.00636 -0.01788 0.00081
Li24 0.00003 -0.00017 -0.00016
Li25 -0.00309 -0.01210 0.00425
Li26 0.00122 -0.01882 -0.00203
Li27 -0.00003 0.00029 -0.00003
Li28 0.00031 -0.00020 0.00007
Li29 -0.00103 -0.00137 0.00163
Li30 0.00097 -0.00127 0.00192
N1 -0.00008 -0.00045 -0.00022
N2 0.00253 -0.00674 0.00714
N3 0.00086 0.00033 -0.00049
N4 -0.00319 -0.00623 -0.00289
N5 -0.00119 -0.00021 0.00008
N6 -0.00150 0.00653 0.00138
O1 0.00054 -0.00979 -0.01189
O2 -0.00007 -0.00069 0.00051
O3 0.00019 -0.00007 0.00026
O4 -0.00296 -0.01775 -0.00008
O5 0.00086 -0.00965 0.01044
O6 0.00008 0.00154 0.00013
O7 -0.00012 0.00020 -0.00004
O8 -0.00788 -0.02039 0.00041
O9 -0.00536 0.00946 0.00163
O10 -0.00005 -0.00085 -0.00041
O11 -0.00006 -0.00035 -0.00003
O12 0.04493 0.14765 -0.02010

O12 moved by 0.00233 0.00235 0.01463
H1 -0.00056 0.00103 -0.00130
H2 0.00056 0.00011 0.00009
H3 0.00060 0.00119 -0.00258
H4 -0.00119 -0.00020 0.00118
H5 0.00043 -0.00255 -0.00292
H6 0.00101 0.00054 0.00093
H7 0.00222 -0.00079 -0.00232
H8 -0.00095 -0.00005 0.00052
H9 -0.00104 -0.00091 -0.00142
H10 0.00056 -0.00083 0.00013
H11 -0.00078 0.00042 -0.00057
H12 0.00002 0.00121 0.00009
Li1 -0.00018 -0.00013 -0.00281
Li2 0.00064 -0.00110 0.00505
Li3 0.00329 0.00153 0.01938
Li4 -0.00002 -0.00009 -0.00360
Li5 -0.00585 -0.00299 0.02607
Li6 -0.00007 -0.00172 0.00599
Li7 -0.00003 0.00035 -0.00324
Li8 0.00014 0.00005 -0.00298
Li9 -0.00033 -0.00072 -0.00184
Li10 0.00030 -0.00062 -0.00181
Li11 0.00000 0.00015 -0.00316
Li12 -0.00024 -0.00159 -0.00655
Li13 -0.00002 -0.00121 0.00591
Li14 0.00008 0.00019 -0.00354
Li15 -0.00084 -0.00084 0.00567
Li16 0.00636 -0.00050 0.02234
Li17 -0.00001 -0.00027 -0.00362
Li18 -0.00009 0.00002 -0.00338
Li19 -0.00038 0.00263 -0.00417
Li20 0.00018 0.00228 -0.00399
Li21 0.00019 0.00000 -0.00262
Li22 0.00409 0.00033 0.02261
Li23 -0.00012 0.00212 0.02112
Li24 -0.00008 -0.00019 -0.00371
Li25 0.00295 -0.00101 0.01657
Li26 -0.00471 0.00651 0.02477
Li27 -0.00008 -0.00012 -0.00319
Li28 0.00014 0.00002 -0.00319
Li29 0.00061 -0.00171 -0.00479
Li30 -0.00053 -0.00162 -0.00494
N1 -0.00007 -0.00051 0.00394
N2 0.00115 -0.00979 0.00298
N3 0.00128 0.00141 0.00413
N4 -0.00046 0.00505 0.00301
N5 -0.00154 -0.00120 0.00515
N6 0.00541 0.00199 0.00796
O1 -0.00004 0.01343 0.00551
O2 -0.00008 -0.00009 0.00589
O3 0.00019 -0.00016 0.00661
O4 0.00303 0.00161 -0.01835
O5 -0.00028 -0.00909 0.00060
O6 0.00021 -0.00035 0.00771
O7 -0.00010 0.00008 0.00664
O8 0.00278 0.00391 -0.01675
O9 0.00048 -0.00161 0.01008
O10 -0.00006 0.00073 0.00648
O11 -0.00009 -0.00014 0.00670
O12 -0.01810 -0.00416 -0.14852

O12 moved by -0.00233 -0.00235 -0.01463
H1 0.00116 -0.00215 -0.00174
H2 0.00046 0.00011 0.00236
H3 0.00063 -0.00157 -0.00008
H4 -0.00006 -0.00012 0.00193
H5 -0.00308 0.00179 -0.00008
H6 0.00026 -0.00009 0.00159
H7 0.00178 0.00236 -0.00048
H8 -0.00028 0.00048 0.00187
H9 -0.00082 0.00123 -0.00105
H10 0.00050 -0.00022 0.00143
H11 0.00004 0.00129 -0.00166
H12 -0.00016 -0.00016 0.00172
Li1 0.00020 0.00021 0.00397
Li2 -0.00004 0.00186 -0.00561
Li3 -0.00424 -0.00248 -0.02097
Li4 -0.00002 0.00007 0.00287
Li5 0.00543 0.00193 -0.02498
Li6 0.00020 0.00188 -0.00598
Li7 0.00012 -0.00029 0.00353
Li8 -0.00009 0.00016 0.00364
Li9 0.00040 0.00047 0.00197
Li10 -0.00042 0.00054 0.00205
Li11 -0.00046 -0.00046 0.00354
Li12 0.00020 0.00098 0.00257
Li13 -0.00023 0.00179 -0.00593
Li14 -0.00008 -0.00041 0.00323
Li15 -0.00006 0.00123 -0.00525
Li16 -0.00638 0.00089 -0.02257
Li17 -0.00016 0.00018 0.00335
Li18 -0.00017 0.00031 0.00385
Li19 0.00041 -0.00279 0.00465
Li20 -0.00022 -0.00258 0.00432
Li21 0.00023 0.00028 0.00408
Li22 -0.00339 -0.00139 -0.02296
Li23 0.00066 -0.00235 -0.02132
Li24 0.00009 0.00024 0.00321
Li25 -0.00176 0.00143 -0.01600
Li26 0.00556 -0.00701 -0.02495
Li27 -0.00008 0.00005 0.00327
Li28 0.00045 -0.00036 0.00358
Li29 -0.00060 0.00187 0.00526
Li30 0.00050 0.00179 0.00513
N1 -0.00030 0.00017 -0.00483
N2 -0.00067 0.00867 -0.00168
N3 0.00064 -0.00002 -0.00508
N4 -0.00347 -0.00652 -0.00133
N5 -0.00099 -0.00020 -0.00497
N6 -0.00345 -0.00043 -0.00544
O1 0.00012 -0.01424 -0.00571
O2 -0.00007 0.00074 -0.00638
O3 0.00019 0.00018 -0.00677
O4 -0.00209 -0.00226 0.01804
O5 0.00018 0.00944 -0.00015
O6 0.00016 0.00036 -0.00797
O7 -0.00015 0.00015 -0.00701
O8 -0.00314 -0.00393 0.01716
O9 -0.00077 0.00179 -0.00992
O10 -0.00007 -0.00097 -0.00645
O11 -0.00003 -0.00054 -0.00682
O12 0.01741 0.00661 0.14789
```

### The stretched cell

Its vectors, as rows in Å, are:

```
 4.6342   0.0019   0.0010
 2.2841   6.9816  -0.0009
 2.3033   2.3245  14.5059
```

It returned this stress in GPa, positive in tension:

```
0.6881  0.0000  0.0006
0.0000  0.6873  0.0003
0.0006  0.0003  0.6845
```

So its pressure is -0.6870 GPa from the relaxed cell's 0.0003, at a volume +1.20% from it. The largest force left on an atom is 2.6 meV/Å. Its displaced cells returned these forces in eV/Å, with the shifts in Å:

```
at rest
H1 0.00031 -0.00083 -0.00134
H2 0.00055 0.00004 0.00125
H3 0.00052 -0.00016 -0.00123
H4 -0.00048 -0.00019 0.00144
H5 -0.00152 -0.00032 -0.00149
H6 0.00054 0.00028 0.00126
H7 0.00208 0.00077 -0.00134
H8 -0.00064 0.00028 0.00120
H9 -0.00089 0.00012 -0.00115
H10 0.00053 -0.00044 0.00067
H11 -0.00038 0.00096 -0.00093
H12 -0.00009 0.00045 0.00080
Li1 -0.00001 0.00003 0.00058
Li2 0.00031 0.00041 -0.00032
Li3 0.00010 0.00002 -0.00029
Li4 -0.00003 0.00002 -0.00034
Li5 0.00006 -0.00026 0.00034
Li6 0.00004 0.00006 0.00003
Li7 0.00007 0.00002 0.00018
Li8 0.00004 0.00010 0.00035
Li9 0.00006 -0.00014 0.00011
Li10 -0.00006 -0.00005 0.00014
Li11 -0.00023 -0.00014 0.00017
Li12 -0.00002 -0.00032 -0.00198
Li13 -0.00018 0.00030 0.00001
Li14 -0.00002 -0.00007 -0.00013
Li15 -0.00048 0.00013 0.00014
Li16 0.00016 0.00001 0.00003
Li17 -0.00011 -0.00003 -0.00012
Li18 -0.00016 0.00020 0.00025
Li19 0.00000 -0.00006 0.00029
Li20 -0.00001 -0.00015 0.00017
Li21 0.00023 0.00010 0.00072
Li22 -0.00001 -0.00017 -0.00053
Li23 0.00017 -0.00028 0.00006
Li24 0.00002 0.00002 -0.00022
Li25 0.00015 -0.00025 -0.00023
Li26 0.00000 0.00017 0.00019
Li27 -0.00007 -0.00005 0.00007
Li28 0.00030 -0.00018 0.00021
Li29 0.00004 0.00004 0.00028
Li30 -0.00004 0.00009 0.00007
N1 -0.00021 -0.00019 -0.00056
N2 0.00025 -0.00048 0.00078
N3 0.00095 0.00056 -0.00056
N4 -0.00206 -0.00054 0.00079
N5 -0.00128 -0.00055 -0.00002
N6 0.00114 0.00069 0.00119
O1 0.00000 -0.00029 -0.00017
O2 -0.00007 0.00032 -0.00028
O3 0.00017 0.00004 -0.00013
O4 0.00045 -0.00038 -0.00017
O5 -0.00004 0.00012 0.00016
O6 0.00022 -0.00001 -0.00013
O7 -0.00014 0.00010 -0.00024
O8 -0.00014 0.00005 0.00025
O9 -0.00011 0.00006 0.00004
O10 -0.00007 -0.00013 -0.00003
O11 -0.00004 -0.00033 -0.00011
O12 -0.00002 0.00056 -0.00024

H1 moved by 0.01500 0.00001 0.00000
H1 -0.07844 -0.08568 -0.05483
H2 0.00054 -0.00004 0.00124
H3 0.00073 0.00332 -0.00138
H4 -0.00090 0.00018 0.00146
H5 -0.00012 -0.00128 -0.00141
H6 0.00147 -0.00057 -0.00073
H7 0.01487 0.04306 0.03557
H8 -0.00024 0.00150 0.00070
H9 0.00168 -0.00179 -0.00198
H10 0.00235 0.00033 0.00282
H11 -0.00006 0.00110 -0.00058
H12 -0.00006 0.00043 0.00084
Li1 -0.00017 -0.00012 0.00054
Li2 -0.00121 0.00046 -0.00421
Li3 0.00013 0.00007 -0.00023
Li4 -0.00003 0.00001 -0.00033
Li5 0.00001 -0.00003 0.00012
Li6 -0.00006 0.00011 0.00006
Li7 0.00007 0.00005 0.00021
Li8 -0.00014 0.00031 0.00057
Li9 0.00006 -0.00013 0.00014
Li10 -0.00006 -0.00004 0.00016
Li11 -0.00005 0.00007 0.00005
Li12 -0.00060 -0.00530 -0.00192
Li13 -0.00006 0.00036 0.00000
Li14 -0.00002 -0.00005 -0.00009
Li15 0.00193 0.00134 0.00218
Li16 0.00037 -0.00011 0.00006
Li17 -0.00012 -0.00004 -0.00006
Li18 -0.00007 0.00005 0.00042
Li19 0.00001 -0.00008 0.00033
Li20 -0.00001 -0.00016 0.00021
Li21 0.00016 0.00002 0.00091
Li22 0.00014 0.00001 -0.00072
Li23 0.00002 -0.00040 0.00028
Li24 0.00003 0.00001 -0.00017
Li25 -0.00162 -0.00119 -0.00024
Li26 -0.00003 0.00022 0.00023
Li27 -0.00007 -0.00007 0.00009
Li28 0.00045 -0.00027 0.00025
Li29 0.00004 0.00005 0.00034
Li30 -0.00004 0.00010 0.00012
N1 0.00008 -0.00048 -0.00012
N2 -0.00266 -0.00321 0.00341
N3 -0.00009 -0.00045 -0.00125
N4 0.05953 0.04731 0.01801
N5 -0.00114 -0.00023 -0.00022
N6 0.00194 0.00177 0.00110
O1 -0.00001 -0.00040 -0.00024
O2 -0.00007 0.00031 -0.00034
O3 0.00022 -0.00003 -0.00017
O4 0.00053 -0.00025 -0.00043
O5 0.00000 0.00015 0.00011
O6 0.00021 -0.00001 -0.00023
O7 -0.00022 0.00001 -0.00040
O8 0.00108 0.00022 0.00096
O9 -0.00011 0.00012 -0.00008
O10 -0.00007 -0.00012 -0.00011
O11 -0.00004 -0.00013 -0.00019
O12 -0.00021 -0.00024 -0.00091

H1 moved by -0.01500 -0.00001 0.00000
H1 0.07612 0.08039 0.04873
H2 0.00057 0.00012 0.00127
H3 0.00031 -0.00363 -0.00109
H4 -0.00008 -0.00059 0.00141
H5 -0.00291 0.00065 -0.00159
H6 -0.00027 0.00112 0.00324
H7 -0.01098 -0.04259 -0.03829
H8 -0.00100 -0.00095 0.00173
H9 -0.00346 0.00214 -0.00030
H10 -0.00131 -0.00121 -0.00144
H11 -0.00071 0.00082 -0.00127
H12 -0.00011 0.00047 0.00077
Li1 0.00014 0.00018 0.00062
Li2 0.00174 0.00041 0.00358
Li3 0.00006 -0.00004 -0.00034
Li4 -0.00002 0.00003 -0.00037
Li5 0.00010 -0.00048 0.00056
Li6 0.00013 0.00001 -0.00002
Li7 0.00007 0.00000 0.00013
Li8 0.00019 -0.00010 0.00012
Li9 0.00006 -0.00015 0.00008
Li10 -0.00006 -0.00006 0.00010
Li11 -0.00040 -0.00033 0.00027
Li12 0.00048 0.00469 -0.00195
Li13 -0.00030 0.00024 0.00000
Li14 -0.00002 -0.00010 -0.00019
Li15 -0.00284 -0.00106 -0.00197
Li16 -0.00005 0.00013 0.00000
Li17 -0.00011 -0.00001 -0.00019
Li18 -0.00025 0.00035 0.00008
Li19 0.00000 -0.00004 0.00024
Li20 -0.00001 -0.00013 0.00013
Li21 0.00030 0.00018 0.00052
Li22 -0.00015 -0.00036 -0.00034
Li23 0.00031 -0.00016 -0.00018
Li24 0.00002 0.00003 -0.00029
Li25 0.00191 0.00061 -0.00029
Li26 0.00003 0.00012 0.00014
Li27 -0.00007 -0.00004 0.00004
Li28 0.00017 -0.00010 0.00016
Li29 0.00004 0.00004 0.00022
Li30 -0.00004 0.00008 0.00000
N1 -0.00054 0.00018 -0.00091
N2 0.00316 0.00218 -0.00182
N3 0.00201 0.00155 0.00011
N4 -0.06037 -0.04382 -0.01311
N5 -0.00141 -0.00087 0.00017
N6 0.00032 -0.00034 0.00126
O1 0.00000 -0.00017 -0.00007
O2 -0.00007 0.00032 -0.00020
O3 0.00012 0.00011 -0.00007
O4 0.00037 -0.00050 0.00009
O5 -0.00008 0.00008 0.00024
O6 0.00022 -0.00001 -0.00002
O7 -0.00006 0.00018 -0.00006
O8 -0.00140 -0.00011 -0.00041
O9 -0.00011 0.00000 0.00017
O10 -0.00007 -0.00014 0.00007
O11 -0.00005 -0.00052 -0.00002
O12 0.00020 0.00135 0.00043

H1 moved by 0.00466 0.01426 0.00000
H1 -0.10068 -0.36334 -0.27421
H2 0.00069 0.00061 0.00170
H3 0.00233 0.00263 -0.00106
H4 -0.00022 0.00056 0.00214
H5 -0.00146 -0.00063 -0.00078
H6 0.00061 -0.00105 0.00243
H7 0.00273 0.02907 0.02339
H8 0.00065 0.00164 0.00079
H9 -0.00249 -0.00068 -0.00107
H10 -0.00003 -0.00229 0.00075
H11 -0.00016 0.00164 -0.00019
H12 -0.00006 0.00024 0.00126
Li1 0.00001 0.00010 0.00050
Li2 0.00077 -0.00082 -0.00251
Li3 0.00005 0.00000 -0.00069
Li4 -0.00003 0.00003 -0.00069
Li5 0.00003 -0.00025 -0.00021
Li6 -0.00001 -0.00008 -0.00028
Li7 0.00005 -0.00005 -0.00024
Li8 0.00023 -0.00058 -0.00040
Li9 0.00005 -0.00016 -0.00028
Li10 -0.00005 -0.00007 -0.00025
Li11 -0.00040 -0.00080 -0.00043
Li12 -0.00261 0.00722 0.00038
Li13 -0.00014 0.00014 -0.00025
Li14 0.00000 -0.00015 -0.00055
Li15 -0.00095 -0.00030 -0.00092
Li16 0.00024 0.00030 -0.00010
Li17 -0.00010 0.00005 -0.00055
Li18 -0.00036 0.00084 -0.00040
Li19 0.00001 -0.00004 -0.00012
Li20 -0.00002 -0.00013 -0.00023
Li21 0.00035 0.00075 0.00000
Li22 0.00001 -0.00004 -0.00108
Li23 0.00015 -0.00010 -0.00024
Li24 0.00000 0.00009 -0.00065
Li25 0.00182 0.00001 -0.00232
Li26 0.00004 0.00014 -0.00022
Li27 -0.00006 -0.00005 -0.00028
Li28 0.00026 -0.00004 0.00013
Li29 0.00004 0.00005 -0.00014
Li30 -0.00004 0.00010 -0.00036
N1 -0.00068 0.00219 -0.00003
N2 0.00013 0.00117 0.00036
N3 0.00173 0.00026 0.00134
N4 0.09801 0.32308 0.24837
N5 -0.00134 -0.00191 -0.00046
N6 0.00055 0.00033 -0.00079
O1 0.00000 -0.00021 0.00067
O2 -0.00007 0.00035 0.00050
O3 0.00020 0.00033 0.00051
O4 0.00053 -0.00009 0.00108
O5 -0.00003 0.00011 0.00084
O6 0.00022 -0.00002 0.00072
O7 -0.00014 0.00016 0.00088
O8 -0.00033 0.00018 0.00085
O9 -0.00013 0.00000 0.00089
O10 -0.00007 -0.00016 0.00076
O11 -0.00004 -0.00063 0.00061
O12 -0.00001 0.00043 0.00105

H1 moved by -0.00466 -0.01426 0.00000
H1 0.10484 0.38105 0.29785
H2 0.00041 -0.00055 0.00079
H3 -0.00126 -0.00289 -0.00144
H4 -0.00077 -0.00094 0.00073
H5 -0.00157 0.00001 -0.00223
H6 0.00051 0.00160 0.00004
H7 0.00071 -0.02793 -0.02688
H8 -0.00195 -0.00109 0.00162
H9 0.00075 0.00088 -0.00125
H10 0.00107 0.00142 0.00055
H11 -0.00062 0.00025 -0.00167
H12 -0.00011 0.00066 0.00033
Li1 -0.00004 -0.00004 0.00067
Li2 -0.00023 0.00163 0.00205
Li3 0.00013 0.00002 0.00013
Li4 -0.00002 0.00001 0.00001
Li5 0.00008 -0.00028 0.00091
Li6 0.00008 0.00021 0.00034
Li7 0.00009 0.00010 0.00060
Li8 -0.00016 0.00078 0.00111
Li9 0.00007 -0.00012 0.00051
Li10 -0.00007 -0.00003 0.00053
Li11 -0.00006 0.00054 0.00076
Li12 0.00269 -0.00792 -0.00435
Li13 -0.00022 0.00046 0.00027
Li14 -0.00005 0.00000 0.00029
Li15 0.00006 0.00058 0.00132
Li16 0.00006 -0.00028 0.00015
Li17 -0.00013 -0.00010 0.00031
Li18 0.00004 -0.00044 0.00092
Li19 -0.00001 -0.00008 0.00069
Li20 0.00000 -0.00016 0.00058
Li21 0.00012 -0.00055 0.00145
Li22 -0.00002 -0.00033 0.00003
Li23 0.00019 -0.00046 0.00035
Li24 0.00004 -0.00005 0.00021
Li25 -0.00149 -0.00052 0.00186
Li26 -0.00004 0.00020 0.00060
Li27 -0.00007 -0.00006 0.00042
Li28 0.00036 -0.00033 0.00030
Li29 0.00004 0.00004 0.00071
Li30 -0.00004 0.00008 0.00049
N1 0.00025 -0.00255 -0.00102
N2 0.00039 -0.00202 0.00123
N3 0.00017 0.00084 -0.00248
N4 -0.10514 -0.34322 -0.27250
N5 -0.00121 0.00085 0.00041
N6 0.00170 0.00107 0.00319
O1 0.00000 -0.00036 -0.00101
O2 -0.00007 0.00028 -0.00106
O3 0.00014 -0.00025 -0.00078
O4 0.00036 -0.00065 -0.00148
O5 -0.00005 0.00011 -0.00052
O6 0.00022 0.00000 -0.00099
O7 -0.00015 0.00003 -0.00137
O8 0.00004 -0.00009 -0.00038
O9 -0.00010 0.00013 -0.00082
O10 -0.00007 -0.00010 -0.00083
O11 -0.00005 -0.00002 -0.00084
O12 -0.00002 0.00071 -0.00154

H1 moved by 0.00232 0.00234 0.01463
H1 -0.07295 -0.33323 -0.30499
H2 0.00069 -0.00013 0.00083
H3 -0.00053 -0.00114 -0.00325
H4 -0.00088 0.00040 0.00107
H5 -0.00071 0.00005 -0.00148
H6 -0.00160 0.00280 0.00227
H7 -0.00432 0.00111 0.00478
H8 -0.00153 0.00011 0.00098
H9 0.00092 -0.00059 -0.00350
H10 0.00258 -0.00029 0.00139
H11 -0.00064 0.00044 -0.00196
H12 -0.00025 0.00063 0.00021
Li1 0.00028 0.00031 0.00080
Li2 -0.00289 0.00356 0.00873
Li3 -0.00024 -0.00037 0.00004
Li4 -0.00002 0.00005 -0.00020
Li5 -0.00002 -0.00167 0.00177
Li6 -0.00018 0.00069 0.00025
Li7 0.00007 0.00002 0.00033
Li8 0.00024 0.00007 0.00086
Li9 0.00007 -0.00006 0.00028
Li10 -0.00007 0.00003 0.00030
Li11 -0.00043 -0.00021 0.00055
Li12 0.00069 -0.00245 -0.00309
Li13 0.00004 0.00089 0.00018
Li14 -0.00003 -0.00008 0.00002
Li15 0.00149 0.00473 0.00567
Li16 -0.00012 -0.00040 -0.00061
Li17 -0.00012 -0.00005 0.00001
Li18 -0.00009 -0.00002 0.00032
Li19 -0.00001 -0.00009 0.00039
Li20 0.00000 -0.00018 0.00028
Li21 0.00020 -0.00012 0.00085
Li22 0.00023 -0.00158 0.00094
Li23 0.00028 -0.00049 -0.00025
Li24 0.00002 -0.00001 -0.00009
Li25 0.00337 -0.00280 -0.00007
Li26 0.00032 -0.00022 0.00051
Li27 -0.00007 -0.00002 0.00021
Li28 0.00004 0.00007 0.00032
Li29 0.00005 -0.00001 0.00047
Li30 -0.00005 0.00004 0.00026
N1 0.00080 -0.00123 0.00049
N2 0.00215 0.00303 0.00190
N3 0.00090 0.00079 0.00001
N4 0.07283 0.32475 0.28549
N5 -0.00126 -0.00031 0.00091
N6 0.00053 0.00219 0.00152
O1 0.00000 -0.00033 -0.00062
O2 -0.00007 0.00029 -0.00056
O3 0.00020 -0.00005 -0.00048
O4 0.00032 -0.00025 -0.00369
O5 -0.00003 -0.00015 0.00008
O6 0.00022 0.00003 -0.00043
O7 -0.00014 0.00027 -0.00062
O8 -0.00002 -0.00167 0.00070
O9 -0.00013 0.00039 -0.00026
O10 -0.00007 -0.00015 -0.00035
O11 -0.00006 -0.00043 -0.00036
O12 -0.00017 0.00316 -0.00025

H1 moved by -0.00232 -0.00234 -0.01463
H1 0.07769 0.36063 0.31634
H2 0.00042 0.00021 0.00167
H3 0.00158 0.00074 0.00078
H4 -0.00010 -0.00077 0.00181
H5 -0.00234 -0.00070 -0.00151
H6 0.00264 -0.00222 0.00024
H7 0.00865 0.00064 -0.00727
H8 0.00027 0.00048 0.00141
H9 -0.00269 0.00080 0.00126
H10 -0.00151 -0.00064 -0.00008
H11 -0.00012 0.00147 0.00010
H12 0.00007 0.00027 0.00139
Li1 -0.00029 -0.00024 0.00037
Li2 0.00370 -0.00271 -0.00949
Li3 0.00044 0.00042 -0.00062
Li4 -0.00003 -0.00001 -0.00049
Li5 0.00015 0.00116 -0.00106
Li6 0.00026 -0.00057 -0.00021
Li7 0.00006 0.00003 0.00001
Li8 -0.00015 0.00011 -0.00018
Li9 0.00006 -0.00022 -0.00006
Li10 -0.00005 -0.00013 -0.00004
Li11 -0.00004 -0.00008 -0.00023
Li12 -0.00080 0.00203 -0.00088
Li13 -0.00041 -0.00030 -0.00018
Li14 -0.00002 -0.00007 -0.00030
Li15 -0.00261 -0.00447 -0.00550
Li16 0.00043 0.00041 0.00066
Li17 -0.00011 0.00000 -0.00027
Li18 -0.00024 0.00044 0.00017
Li19 0.00002 -0.00003 0.00017
Li20 -0.00003 -0.00012 0.00005
Li21 0.00027 0.00034 0.00056
Li22 -0.00027 0.00126 -0.00198
Li23 0.00006 -0.00007 0.00036
Li24 0.00002 0.00005 -0.00037
Li25 -0.00303 0.00224 -0.00038
Li26 -0.00033 0.00058 -0.00014
Li27 -0.00007 -0.00009 -0.00009
Li28 0.00056 -0.00043 0.00010
Li29 0.00003 0.00009 0.00008
Li30 -0.00003 0.00014 -0.00014
N1 -0.00120 0.00090 -0.00154
N2 -0.00162 -0.00396 -0.00045
N3 0.00105 0.00031 -0.00103
N4 -0.08133 -0.35523 -0.29803
N5 -0.00129 -0.00082 -0.00095
N6 0.00176 -0.00081 0.00082
O1 0.00000 -0.00024 0.00031
O2 -0.00007 0.00034 0.00003
O3 0.00014 0.00014 0.00023
O4 0.00057 -0.00057 0.00342
O5 -0.00006 0.00038 0.00027
O6 0.00022 -0.00005 0.00019
O7 -0.00014 -0.00007 0.00018
O8 -0.00028 0.00180 -0.00019
O9 -0.00009 -0.00027 0.00036
O10 -0.00007 -0.00011 0.00031
O11 -0.00003 -0.00024 0.00016
O12 0.00015 -0.00204 -0.00025

H2 moved by 0.01500 0.00001 0.00000
H1 0.00029 -0.00067 -0.00122
H2 -0.41489 0.11920 -0.26590
H3 -0.00001 -0.00061 -0.00115
H4 -0.00079 0.00205 0.00161
H5 -0.00245 0.00048 -0.00044
H6 0.00049 0.00048 0.00136
H7 0.00127 0.00125 -0.00193
H8 -0.00157 -0.00120 0.00033
H9 -0.00088 0.00009 -0.00103
H10 0.00160 -0.00011 0.00085
H11 -0.00001 0.00223 0.00029
H12 0.02839 -0.00766 0.02431
Li1 -0.00155 0.00107 -0.00106
Li2 0.00045 0.00059 -0.00071
Li3 0.00009 0.00005 -0.00036
Li4 -0.00026 0.00014 -0.00039
Li5 -0.00045 -0.00001 0.00021
Li6 0.00003 0.00009 -0.00014
Li7 0.00003 0.00000 0.00011
Li8 0.00005 0.00009 0.00007
Li9 0.00007 -0.00012 -0.00002
Li10 -0.00007 -0.00003 0.00000
Li11 -0.00018 0.00003 -0.00011
Li12 0.00882 0.00062 -0.00203
Li13 -0.00017 0.00032 -0.00016
Li14 0.00001 -0.00009 -0.00020
Li15 -0.00060 0.00020 -0.00024
Li16 0.00013 -0.00009 -0.00007
Li17 -0.00030 -0.00012 -0.00024
Li18 -0.00299 -0.00059 0.00054
Li19 0.00000 -0.00007 0.00017
Li20 -0.00001 -0.00016 0.00006
Li21 0.00253 -0.00168 -0.00018
Li22 0.00050 0.00016 -0.00057
Li23 0.00017 -0.00034 -0.00005
Li24 0.00021 -0.00006 -0.00033
Li25 0.00068 -0.00075 -0.00051
Li26 0.00000 0.00021 0.00011
Li27 0.00016 0.00005 0.00007
Li28 0.00086 0.00264 -0.00397
Li29 0.00004 0.00004 0.00015
Li30 -0.00003 0.00008 -0.00006
N1 0.00084 -0.00268 0.00017
N2 0.00042 0.00019 0.00130
N3 0.00103 0.00071 0.00020
N4 -0.00238 -0.00247 0.00300
N5 0.37971 -0.11320 0.24662
N6 0.00057 -0.00075 -0.00120
O1 0.00000 -0.00031 0.00009
O2 -0.00007 0.00022 -0.00004
O3 0.00016 0.00096 -0.00047
O4 0.00042 -0.00087 0.00009
O5 -0.00004 0.00012 0.00042
O6 0.00021 0.00013 0.00009
O7 -0.00026 -0.00010 -0.00020
O8 -0.00017 0.00028 0.00067
O9 -0.00011 0.00007 0.00025
O10 -0.00007 -0.00016 0.00020
O11 -0.00006 -0.00044 0.00162
O12 -0.00004 0.00064 -0.00009

H2 moved by -0.01500 -0.00001 0.00000
H1 0.00032 -0.00098 -0.00145
H2 0.39289 -0.10938 0.24292
H3 0.00106 0.00028 -0.00131
H4 -0.00017 -0.00237 0.00131
H5 -0.00059 -0.00115 -0.00251
H6 0.00059 0.00007 0.00117
H7 0.00288 0.00029 -0.00075
H8 0.00033 0.00171 0.00209
H9 -0.00090 0.00016 -0.00127
H10 -0.00056 -0.00074 0.00048
H11 -0.00073 -0.00035 -0.00217
H12 -0.02818 0.00774 -0.02226
Li1 0.00151 -0.00086 0.00207
Li2 0.00018 0.00023 0.00006
Li3 0.00010 -0.00002 -0.00022
Li4 0.00020 -0.00009 -0.00030
Li5 0.00059 -0.00052 0.00047
Li6 0.00005 0.00004 0.00018
Li7 0.00011 0.00004 0.00024
Li8 0.00001 0.00012 0.00064
Li9 0.00005 -0.00015 0.00024
Li10 -0.00005 -0.00006 0.00026
Li11 -0.00027 -0.00030 0.00044
Li12 -0.00873 -0.00116 -0.00197
Li13 -0.00019 0.00027 0.00016
Li14 -0.00006 -0.00006 -0.00007
Li15 -0.00037 0.00006 0.00052
Li16 0.00018 0.00011 0.00011
Li17 0.00007 0.00007 -0.00002
Li18 0.00267 0.00086 -0.00018
Li19 0.00001 -0.00005 0.00039
Li20 -0.00002 -0.00014 0.00028
Li21 -0.00204 0.00188 0.00166
Li22 -0.00055 -0.00053 -0.00050
Li23 0.00017 -0.00022 0.00015
Li24 -0.00016 0.00009 -0.00012
Li25 -0.00038 0.00026 0.00004
Li26 0.00000 0.00014 0.00025
Li27 -0.00029 -0.00015 0.00006
Li28 -0.00021 -0.00300 0.00435
Li29 0.00005 0.00005 0.00040
Li30 -0.00005 0.00009 0.00018
N1 -0.00128 0.00218 -0.00133
N2 0.00007 -0.00113 0.00025
N3 0.00083 0.00046 -0.00137
N4 -0.00174 0.00136 -0.00140
N5 -0.35965 0.10312 -0.22147
N6 0.00169 0.00217 0.00362
O1 0.00000 -0.00026 -0.00040
O2 -0.00007 0.00041 -0.00049
O3 0.00018 -0.00088 0.00021
O4 0.00047 0.00013 -0.00041
O5 -0.00004 0.00011 -0.00008
O6 0.00022 -0.00014 -0.00034
O7 -0.00002 0.00031 -0.00027
O8 -0.00012 -0.00018 -0.00017
O9 -0.00011 0.00005 -0.00016
O10 -0.00008 -0.00010 -0.00024
O11 -0.00007 -0.00022 -0.00175
O12 0.00002 0.00049 -0.00037

H2 moved by 0.00466 0.01426 0.00000
H1 0.00023 -0.00016 -0.00156
H2 -0.01309 -0.03275 -0.03000
H3 0.00104 0.00059 -0.00087
H4 0.00056 0.00500 0.00253
H5 -0.00207 -0.00196 -0.00135
H6 0.00044 -0.00015 0.00137
H7 0.00102 0.00144 -0.00259
H8 -0.00237 0.00642 -0.00007
H9 -0.00092 0.00060 -0.00100
H10 0.00143 -0.00007 0.00004
H11 0.00093 0.00237 -0.00002
H12 -0.02739 0.00793 -0.01307
Li1 -0.00158 0.00324 -0.00444
Li2 0.00079 0.00088 -0.00069
Li3 0.00011 0.00004 -0.00033
Li4 -0.00030 0.00036 -0.00052
Li5 -0.00005 -0.00016 0.00059
Li6 0.00005 0.00011 -0.00010
Li7 0.00001 0.00006 0.00026
Li8 -0.00061 0.00078 0.00092
Li9 0.00006 -0.00009 0.00000
Li10 -0.00006 0.00000 0.00002
Li11 0.00041 0.00069 0.00039
Li12 0.00594 -0.00138 -0.00348
Li13 -0.00019 0.00035 -0.00012
Li14 0.00004 -0.00004 -0.00005
Li15 -0.00095 0.00056 -0.00015
Li16 0.00013 -0.00010 -0.00008
Li17 -0.00033 -0.00040 -0.00023
Li18 -0.00180 -0.00248 0.00584
Li19 0.00000 -0.00007 0.00022
Li20 0.00000 -0.00015 0.00012
Li21 0.00336 -0.00227 0.00215
Li22 0.00006 -0.00002 -0.00040
Li23 0.00017 -0.00035 -0.00003
Li24 0.00023 -0.00036 -0.00048
Li25 0.00066 -0.00093 -0.00056
Li26 -0.00001 0.00019 0.00015
Li27 0.00021 0.00029 -0.00002
Li28 0.00167 0.00349 -0.00044
Li29 0.00005 0.00000 0.00018
Li30 -0.00005 0.00004 -0.00004
N1 -0.00268 -0.00286 -0.00139
N2 -0.00002 -0.00176 0.00019
N3 0.00210 -0.00008 -0.00034
N4 -0.00225 -0.00261 0.00417
N5 0.03470 0.01304 0.04390
N6 -0.00012 0.00188 -0.00030
O1 0.00000 -0.00031 0.00004
O2 -0.00007 0.00009 -0.00014
O3 0.00034 0.00020 -0.00119
O4 0.00045 -0.00083 0.00005
O5 -0.00004 0.00011 0.00037
O6 0.00021 0.00026 -0.00006
O7 -0.00052 0.00062 -0.00102
O8 -0.00020 0.00009 0.00060
O9 -0.00011 0.00009 0.00018
O10 -0.00006 -0.00015 0.00029
O11 0.00037 0.00004 0.00267
O12 -0.00006 0.00078 -0.00023

H2 moved by -0.00466 -0.01426 0.00000
H1 0.00039 -0.00147 -0.00113
H2 0.02086 0.03208 0.03683
H3 0.00001 -0.00091 -0.00161
H4 -0.00161 -0.00548 0.00033
H5 -0.00101 0.00129 -0.00154
H6 0.00065 0.00072 0.00114
H7 0.00312 0.00008 -0.00011
H8 0.00099 -0.00581 0.00243
H9 -0.00085 -0.00035 -0.00130
H10 -0.00034 -0.00078 0.00128
H11 -0.00169 -0.00044 -0.00184
H12 0.02752 -0.00654 0.01417
Li1 0.00153 -0.00308 0.00563
Li2 -0.00016 -0.00006 0.00005
Li3 0.00008 0.00000 -0.00024
Li4 0.00024 -0.00031 -0.00016
Li5 0.00016 -0.00034 0.00012
Li6 0.00003 0.00001 0.00016
Li7 0.00013 -0.00001 0.00011
Li8 0.00069 -0.00058 -0.00020
Li9 0.00006 -0.00019 0.00023
Li10 -0.00006 -0.00010 0.00025
Li11 -0.00087 -0.00096 -0.00005
Li12 -0.00590 0.00067 -0.00058
Li13 -0.00017 0.00025 0.00014
Li14 -0.00008 -0.00011 -0.00020
Li15 -0.00002 -0.00030 0.00043
Li16 0.00018 0.00012 0.00014
Li17 0.00009 0.00034 -0.00001
Li18 0.00139 0.00275 -0.00537
Li19 0.00001 -0.00005 0.00035
Li20 -0.00002 -0.00014 0.00024
Li21 -0.00280 0.00243 -0.00060
Li22 -0.00008 -0.00031 -0.00065
Li23 0.00017 -0.00021 0.00015
Li24 -0.00018 0.00039 0.00003
Li25 -0.00034 0.00040 0.00012
Li26 0.00002 0.00015 0.00023
Li27 -0.00034 -0.00038 0.00015
Li28 -0.00097 -0.00383 0.00093
Li29 0.00004 0.00009 0.00039
Li30 -0.00004 0.00013 0.00018
N1 0.00225 0.00240 0.00027
N2 0.00051 0.00076 0.00138
N3 -0.00031 0.00128 -0.00076
N4 -0.00188 0.00154 -0.00255
N5 -0.04405 -0.01374 -0.04783
N6 0.00238 -0.00050 0.00256
O1 0.00000 -0.00026 -0.00038
O2 -0.00006 0.00054 -0.00043
O3 -0.00001 -0.00014 0.00089
O4 0.00044 0.00006 -0.00040
O5 -0.00004 0.00012 -0.00005
O6 0.00022 -0.00027 -0.00022
O7 0.00024 -0.00042 0.00049
O8 -0.00009 0.00002 -0.00012
O9 -0.00011 0.00003 -0.00012
O10 -0.00008 -0.00011 -0.00036
O11 -0.00044 -0.00070 -0.00284
O12 0.00003 0.00035 -0.00027

H2 moved by 0.00232 0.00234 0.01463
H1 0.00028 -0.00024 -0.00185
H2 -0.30225 0.05652 -0.26191
H3 0.00046 0.00068 -0.00158
H4 -0.00026 -0.00072 -0.00067
H5 -0.00183 -0.00094 0.00290
H6 0.00092 0.00083 0.00053
H7 0.00205 0.00007 -0.00137
H8 -0.00018 0.00207 -0.00161
H9 -0.00054 0.00019 -0.00147
H10 0.00073 -0.00159 -0.00036
H11 0.00043 0.00160 -0.00072
H12 -0.02799 0.01383 -0.01251
Li1 0.00205 -0.00340 0.00590
Li2 0.00036 0.00049 -0.00029
Li3 0.00011 0.00007 0.00009
Li4 0.00021 0.00005 -0.00010
Li5 -0.00035 0.00029 0.00103
Li6 0.00002 0.00009 0.00031
Li7 0.00013 0.00010 0.00052
Li8 -0.00004 0.00021 0.00133
Li9 0.00004 -0.00013 0.00046
Li10 -0.00004 -0.00004 0.00048
Li11 -0.00030 0.00024 0.00114
Li12 -0.00043 -0.00173 -0.00484
Li13 -0.00017 0.00033 0.00030
Li14 -0.00010 0.00001 0.00021
Li15 -0.00055 0.00018 0.00018
Li16 0.00015 -0.00011 0.00041
Li17 0.00005 -0.00013 0.00028
Li18 0.00112 0.00493 0.01128
Li19 0.00000 -0.00007 0.00065
Li20 -0.00001 -0.00015 0.00053
Li21 -0.00125 -0.00291 0.00245
Li22 0.00042 0.00051 0.00016
Li23 0.00015 -0.00037 0.00042
Li24 -0.00015 -0.00008 -0.00010
Li25 0.00051 -0.00105 0.00028
Li26 -0.00001 0.00023 0.00057
Li27 -0.00029 -0.00005 0.00013
Li28 -0.00249 0.00319 0.00141
Li29 0.00006 0.00004 0.00065
Li30 -0.00006 0.00008 0.00044
N1 0.00009 0.00221 0.00004
N2 0.00004 -0.00179 0.00132
N3 0.00328 -0.00249 0.00171
N4 -0.00199 -0.00007 0.00218
N5 0.32449 -0.07143 0.26096
N6 0.00052 0.00086 -0.00048
O1 0.00000 -0.00032 -0.00086
O2 -0.00007 0.00034 -0.00097
O3 -0.00011 -0.00123 -0.00073
O4 0.00045 -0.00084 -0.00083
O5 -0.00004 0.00012 -0.00052
O6 0.00021 -0.00009 -0.00088
O7 -0.00071 0.00075 -0.00147
O8 -0.00014 0.00029 -0.00025
O9 -0.00011 0.00008 -0.00071
O10 0.00000 -0.00008 -0.00062
O11 0.00310 0.00013 -0.00243
O12 -0.00015 0.00059 -0.00122

H2 moved by -0.00232 -0.00234 -0.01463
H1 0.00033 -0.00143 -0.00081
H2 0.28306 -0.05014 0.25745
H3 0.00060 -0.00102 -0.00088
H4 -0.00069 0.00039 0.00355
H5 -0.00117 0.00032 -0.00599
H6 0.00016 -0.00028 0.00200
H7 0.00212 0.00147 -0.00130
H8 -0.00109 -0.00161 0.00399
H9 -0.00125 0.00005 -0.00083
H10 0.00033 0.00071 0.00171
H11 -0.00121 0.00029 -0.00116
H12 0.02679 -0.01256 0.01390
Li1 -0.00208 0.00336 -0.00471
Li2 0.00026 0.00033 -0.00034
Li3 0.00009 -0.00004 -0.00067
Li4 -0.00025 -0.00001 -0.00059
Li5 0.00049 -0.00082 -0.00035
Li6 0.00005 0.00004 -0.00026
Li7 0.00001 -0.00005 -0.00017
Li8 0.00012 -0.00002 -0.00065
Li9 0.00008 -0.00015 -0.00024
Li10 -0.00008 -0.00006 -0.00021
Li11 -0.00016 -0.00050 -0.00083
Li12 0.00030 0.00107 0.00098
Li13 -0.00019 0.00027 -0.00028
Li14 0.00005 -0.00016 -0.00048
Li15 -0.00041 0.00007 0.00011
Li16 0.00016 0.00014 -0.00036
Li17 -0.00028 0.00008 -0.00053
Li18 -0.00150 -0.00433 -0.01056
Li19 0.00001 -0.00005 -0.00008
Li20 -0.00001 -0.00014 -0.00019
Li21 0.00178 0.00313 -0.00102
Li22 -0.00046 -0.00089 -0.00123
Li23 0.00019 -0.00019 -0.00031
Li24 0.00019 0.00012 -0.00035
Li25 -0.00022 0.00057 -0.00074
Li26 0.00001 0.00011 -0.00020
Li27 0.00014 -0.00006 0.00000
Li28 0.00315 -0.00357 -0.00096
Li29 0.00002 0.00005 -0.00009
Li30 -0.00002 0.00010 -0.00031
N1 -0.00054 -0.00258 -0.00118
N2 0.00045 0.00084 0.00021
N3 -0.00137 0.00364 -0.00279
N4 -0.00214 -0.00097 -0.00069
N5 -0.30575 0.06361 -0.25400
N6 0.00173 0.00051 0.00286
O1 0.00000 -0.00024 0.00053
O2 -0.00006 0.00029 0.00043
O3 0.00044 0.00131 0.00049
O4 0.00044 0.00010 0.00049
O5 -0.00004 0.00011 0.00085
O6 0.00023 0.00007 0.00063
O7 0.00040 -0.00057 0.00100
O8 -0.00015 -0.00019 0.00074
O9 -0.00011 0.00004 0.00079
O10 -0.00015 -0.00017 0.00057
O11 -0.00311 -0.00079 0.00219
O12 0.00012 0.00054 0.00076

H3 moved by 0.01500 0.00001 0.00000
H1 0.00054 0.00099 -0.00277
H2 0.00002 0.00075 0.00115
H3 -0.37014 0.15101 0.26254
H4 -0.00174 -0.00040 -0.00009
H5 -0.00117 0.00068 -0.00152
H6 0.00148 -0.00001 0.00084
H7 0.00201 0.00099 -0.00153
H8 -0.00064 0.00025 0.00083
H9 0.03680 -0.01606 -0.03384
H10 0.00006 -0.00113 0.00054
H11 0.00222 -0.00165 -0.00280
H12 0.00163 0.00119 0.00184
Li1 -0.00030 -0.00011 0.00106
Li2 -0.00115 0.00196 0.00140
Li3 -0.00015 -0.00022 0.00004
Li4 -0.00003 0.00000 0.00000
Li5 -0.00237 -0.00175 0.00022
Li6 -0.00023 0.00032 0.00034
Li7 0.00007 0.00002 0.00049
Li8 -0.00008 0.00001 0.00064
Li9 0.00005 -0.00011 0.00046
Li10 -0.00005 -0.00002 0.00048
Li11 -0.00010 -0.00019 0.00041
Li12 0.00040 0.00040 -0.00315
Li13 0.00008 0.00051 0.00024
Li14 -0.00002 -0.00008 0.00017
Li15 0.00018 0.00330 0.00336
Li16 0.00017 0.00000 0.00024
Li17 -0.00011 -0.00001 0.00022
Li18 -0.00039 0.00046 0.00065
Li19 0.00001 -0.00006 0.00058
Li20 -0.00001 -0.00015 0.00047
Li21 0.00043 0.00031 0.00100
Li22 0.00226 -0.00254 -0.00005
Li23 0.00016 -0.00028 0.00026
Li24 0.00002 0.00004 0.00012
Li25 0.00024 -0.00012 0.00003
Li26 0.00024 -0.00005 0.00054
Li27 -0.00007 -0.00007 0.00041
Li28 0.00063 -0.00033 0.00074
Li29 0.00005 0.00001 0.00063
Li30 -0.00005 0.00006 0.00041
N1 0.00031 0.00025 -0.00098
N2 0.32774 -0.13460 -0.23065
N3 0.00119 0.00097 -0.00015
N4 -0.00100 -0.00312 0.00195
N5 -0.00193 -0.00212 -0.00130
N6 0.00223 0.00020 0.00282
O1 0.00002 -0.00030 -0.00088
O2 -0.00007 0.00031 -0.00092
O3 0.00017 0.00018 -0.00082
O4 0.00056 -0.00046 -0.00280
O5 -0.00003 -0.00007 -0.00046
O6 0.00022 0.00000 -0.00078
O7 -0.00015 -0.00011 -0.00086
O8 -0.00001 0.00057 0.00047
O9 -0.00012 0.00026 -0.00058
O10 -0.00007 -0.00014 -0.00072
O11 -0.00002 -0.00029 -0.00083
O12 -0.00016 0.00068 -0.00024

H3 moved by -0.01500 -0.00001 0.00000
H1 0.00011 -0.00265 0.00005
H2 0.00109 -0.00068 0.00135
H3 0.35591 -0.13966 -0.24285
H4 0.00082 0.00000 0.00291
H5 -0.00188 -0.00135 -0.00145
H6 -0.00037 0.00056 0.00167
H7 0.00214 0.00053 -0.00117
H8 -0.00063 0.00031 0.00156
H9 -0.03751 0.01525 0.03123
H10 0.00099 0.00026 0.00078
H11 -0.00300 0.00360 0.00099
H12 -0.00180 -0.00028 -0.00022
Li1 0.00027 0.00017 0.00011
Li2 0.00176 -0.00102 -0.00188
Li3 0.00033 0.00025 -0.00061
Li4 -0.00002 0.00003 -0.00068
Li5 0.00249 0.00112 0.00059
Li6 0.00030 -0.00020 -0.00029
Li7 0.00007 0.00003 -0.00013
Li8 0.00015 0.00019 0.00005
Li9 0.00007 -0.00017 -0.00023
Li10 -0.00007 -0.00008 -0.00021
Li11 -0.00036 -0.00008 -0.00009
Li12 -0.00044 -0.00100 -0.00079
Li13 -0.00044 0.00009 -0.00022
Li14 -0.00002 -0.00007 -0.00044
Li15 -0.00110 -0.00306 -0.00304
Li16 0.00015 0.00002 -0.00019
Li17 -0.00011 -0.00005 -0.00047
Li18 0.00007 -0.00005 -0.00014
Li19 0.00000 -0.00006 -0.00001
Li20 -0.00001 -0.00015 -0.00013
Li21 0.00003 -0.00010 0.00044
Li22 -0.00224 0.00220 -0.00105
Li23 0.00018 -0.00028 -0.00015
Li24 0.00002 0.00000 -0.00056
Li25 0.00006 -0.00037 -0.00049
Li26 -0.00024 0.00039 -0.00017
Li27 -0.00007 -0.00004 -0.00027
Li28 -0.00001 -0.00004 -0.00032
Li29 0.00004 0.00007 -0.00006
Li30 -0.00004 0.00012 -0.00028
N1 -0.00080 -0.00060 -0.00008
N2 -0.31300 0.12302 0.21012
N3 0.00071 0.00014 -0.00097
N4 -0.00317 0.00196 -0.00035
N5 -0.00062 0.00102 0.00124
N6 -0.00001 0.00124 -0.00046
O1 -0.00002 -0.00027 0.00055
O2 -0.00007 0.00032 0.00037
O3 0.00016 -0.00010 0.00055
O4 0.00031 -0.00029 0.00240
O5 -0.00005 0.00030 0.00079
O6 0.00022 -0.00002 0.00051
O7 -0.00014 0.00030 0.00038
O8 -0.00027 -0.00045 0.00003
O9 -0.00010 -0.00014 0.00066
O10 -0.00008 -0.00012 0.00066
O11 -0.00007 -0.00037 0.00060
O12 0.00014 0.00044 -0.00024

H3 moved by 0.00466 0.01426 0.00000
H1 0.00364 0.00140 -0.00347
H2 -0.00004 0.00114 0.00198
H3 0.02863 -0.02155 -0.02324
H4 -0.00065 -0.00286 0.00100
H5 -0.00192 0.00393 -0.00097
H6 0.00140 0.00010 0.00087
H7 0.00158 -0.00031 -0.00122
H8 -0.00066 0.00076 0.00110
H9 -0.00395 -0.00184 0.00083
H10 0.00055 0.00022 -0.00068
H11 -0.00147 -0.00002 -0.00115
H12 0.00130 0.00036 0.00272
Li1 -0.00043 -0.00056 0.00069
Li2 -0.00174 0.00371 0.00566
Li3 -0.00014 -0.00038 -0.00034
Li4 -0.00002 -0.00005 -0.00035
Li5 -0.00233 -0.00247 -0.00541
Li6 -0.00023 0.00040 0.00012
Li7 0.00007 0.00004 0.00010
Li8 0.00006 0.00015 -0.00009
Li9 0.00006 -0.00010 0.00011
Li10 -0.00006 -0.00001 0.00013
Li11 -0.00021 -0.00005 -0.00019
Li12 0.00033 0.00211 -0.00147
Li13 0.00009 0.00063 -0.00004
Li14 -0.00003 -0.00006 -0.00022
Li15 0.00143 0.00227 0.00042
Li16 0.00021 0.00011 -0.00018
Li17 -0.00011 0.00003 -0.00013
Li18 -0.00065 0.00084 0.00040
Li19 0.00001 -0.00005 0.00020
Li20 -0.00002 -0.00014 0.00009
Li21 0.00067 0.00064 0.00085
Li22 0.00403 -0.00200 -0.00330
Li23 0.00015 -0.00020 -0.00010
Li24 0.00002 0.00007 -0.00022
Li25 -0.00034 0.00084 -0.00062
Li26 0.00023 -0.00024 0.00034
Li27 -0.00007 -0.00012 0.00005
Li28 0.00073 -0.00079 0.00051
Li29 0.00004 -0.00001 0.00027
Li30 -0.00004 0.00004 0.00005
N1 -0.00161 0.00169 0.00099
N2 -0.02676 0.01712 0.02285
N3 0.00081 -0.00068 0.00036
N4 -0.00562 -0.00249 0.00130
N5 -0.00154 -0.00150 -0.00239
N6 0.00362 -0.00147 0.00206
O1 0.00001 -0.00026 -0.00025
O2 -0.00007 0.00031 -0.00018
O3 0.00012 0.00037 0.00006
O4 0.00096 0.00012 -0.00273
O5 -0.00003 -0.00014 0.00026
O6 0.00022 -0.00002 -0.00004
O7 -0.00011 -0.00029 -0.00012
O8 0.00035 0.00048 0.00153
O9 -0.00013 0.00032 0.00021
O10 -0.00007 -0.00012 -0.00003
O11 -0.00001 -0.00029 -0.00024
O12 -0.00042 0.00099 0.00113

H3 moved by -0.00466 -0.01426 0.00000
H1 -0.00310 -0.00310 0.00082
H2 0.00114 -0.00108 0.00054
H3 -0.02152 0.01770 0.01548
H4 -0.00027 0.00244 0.00179
H5 -0.00118 -0.00457 -0.00201
H6 -0.00033 0.00048 0.00165
H7 0.00258 0.00183 -0.00145
H8 -0.00061 -0.00020 0.00131
H9 0.00216 0.00223 -0.00291
H10 0.00052 -0.00107 0.00204
H11 0.00079 0.00191 -0.00073
H12 -0.00150 0.00052 -0.00110
Li1 0.00040 0.00062 0.00046
Li2 0.00230 -0.00281 -0.00637
Li3 0.00033 0.00040 -0.00024
Li4 -0.00003 0.00008 -0.00035
Li5 0.00235 0.00186 0.00616
Li6 0.00030 -0.00027 -0.00008
Li7 0.00006 0.00001 0.00025
Li8 0.00001 0.00006 0.00078
Li9 0.00006 -0.00017 0.00011
Li10 -0.00006 -0.00008 0.00013
Li11 -0.00024 -0.00021 0.00050
Li12 -0.00036 -0.00276 -0.00244
Li13 -0.00045 -0.00003 0.00005
Li14 -0.00002 -0.00009 -0.00006
Li15 -0.00227 -0.00201 -0.00022
Li16 0.00010 -0.00009 0.00022
Li17 -0.00011 -0.00008 -0.00013
Li18 0.00034 -0.00043 0.00010
Li19 0.00000 -0.00007 0.00036
Li20 -0.00001 -0.00016 0.00025
Li21 -0.00021 -0.00043 0.00058
Li22 -0.00398 0.00161 0.00218
Li23 0.00019 -0.00036 0.00020
Li24 0.00002 -0.00004 -0.00023
Li25 0.00066 -0.00135 0.00016
Li26 -0.00022 0.00058 0.00003
Li27 -0.00007 0.00001 0.00007
Li28 -0.00012 0.00041 -0.00011
Li29 0.00004 0.00009 0.00029
Li30 -0.00004 0.00013 0.00007
N1 0.00117 -0.00207 -0.00207
N2 0.02126 -0.01467 -0.01611
N3 0.00109 0.00177 -0.00152
N4 0.00152 0.00141 0.00025
N5 -0.00098 0.00046 0.00234
N6 -0.00148 0.00297 0.00029
O1 -0.00001 -0.00031 -0.00007
O2 -0.00007 0.00032 -0.00035
O3 0.00022 -0.00029 -0.00030
O4 -0.00004 -0.00088 0.00235
O5 -0.00006 0.00036 0.00009
O6 0.00022 0.00000 -0.00021
O7 -0.00017 0.00048 -0.00034
O8 -0.00065 -0.00037 -0.00098
O9 -0.00009 -0.00020 -0.00011
O10 -0.00007 -0.00014 -0.00001
O11 -0.00007 -0.00036 0.00003
O12 0.00040 0.00013 -0.00155

H3 moved by 0.00232 0.00234 0.01463
H1 0.00076 -0.00001 -0.00385
H2 0.00048 0.00064 0.00093
H3 0.20668 -0.08718 -0.24791
H4 -0.00266 0.00047 0.00307
H5 -0.00178 -0.00107 -0.00230
H6 0.00104 0.00007 0.00057
H7 0.00196 0.00011 -0.00137
H8 -0.00076 0.00023 0.00079
H9 0.03427 -0.01438 -0.01882
H10 0.00037 -0.00107 0.00026
H11 0.00053 0.00017 -0.00351
H12 0.00097 0.00158 0.00126
Li1 -0.00005 0.00017 0.00092
Li2 -0.00312 0.00406 0.00611
Li3 -0.00008 0.00020 -0.00020
Li4 -0.00003 0.00004 -0.00027
Li5 -0.00169 -0.00449 0.00990
Li6 -0.00030 0.00006 -0.00011
Li7 0.00006 -0.00001 0.00024
Li8 0.00014 -0.00017 0.00040
Li9 0.00004 -0.00013 0.00017
Li10 -0.00004 -0.00004 0.00020
Li11 -0.00035 -0.00044 0.00030
Li12 0.00018 -0.00002 -0.00333
Li13 0.00014 0.00030 -0.00040
Li14 -0.00002 -0.00011 -0.00007
Li15 0.00349 -0.00358 0.00125
Li16 0.00031 -0.00021 0.00025
Li17 -0.00012 -0.00001 -0.00008
Li18 -0.00030 0.00037 0.00023
Li19 0.00001 -0.00009 0.00035
Li20 -0.00002 -0.00018 0.00024
Li21 0.00036 0.00024 0.00067
Li22 0.00265 0.00335 0.00114
Li23 0.00005 -0.00044 0.00014
Li24 0.00002 0.00004 -0.00018
Li25 0.00006 -0.00043 0.00115
Li26 0.00017 0.00033 0.00006
Li27 -0.00006 -0.00003 0.00014
Li28 0.00035 -0.00001 0.00042
Li29 0.00006 0.00006 0.00037
Li30 -0.00005 0.00011 0.00015
N1 -0.00071 -0.00019 0.00073
N2 -0.23602 0.09859 0.24936
N3 0.00118 0.00105 0.00046
N4 -0.00291 -0.00229 0.00140
N5 -0.00174 -0.00175 0.00041
N6 -0.00188 0.00543 0.00268
O1 -0.00008 -0.00039 -0.00020
O2 -0.00007 0.00033 -0.00041
O3 0.00019 0.00013 -0.00036
O4 -0.00255 -0.00119 -0.00203
O5 -0.00002 0.00009 0.00006
O6 0.00022 -0.00001 -0.00026
O7 -0.00014 0.00014 -0.00030
O8 0.00046 0.00244 0.00079
O9 -0.00010 0.00020 -0.00014
O10 -0.00008 -0.00015 -0.00016
O11 -0.00004 -0.00046 -0.00023
O12 0.00042 -0.00033 -0.00118

H3 moved by -0.00232 -0.00234 -0.01463
H1 -0.00011 -0.00161 0.00121
H2 0.00064 -0.00058 0.00156
H3 -0.21910 0.09017 0.24873
H4 0.00167 -0.00085 -0.00024
H5 -0.00128 0.00035 -0.00067
H6 0.00006 0.00050 0.00194
H7 0.00220 0.00141 -0.00132
H8 -0.00051 0.00032 0.00161
H9 -0.03702 0.01481 0.01676
H10 0.00070 0.00020 0.00107
H11 -0.00122 0.00174 0.00163
H12 -0.00115 -0.00065 0.00034
Li1 0.00003 -0.00010 0.00024
Li2 0.00371 -0.00342 -0.00683
Li3 0.00028 -0.00016 -0.00039
Li4 -0.00002 0.00000 -0.00043
Li5 0.00179 0.00421 -0.00932
Li6 0.00038 0.00005 0.00015
Li7 0.00007 0.00006 0.00010
Li8 -0.00007 0.00037 0.00029
Li9 0.00008 -0.00015 0.00004
Li10 -0.00008 -0.00006 0.00006
Li11 -0.00011 0.00017 0.00002
Li12 -0.00022 -0.00063 -0.00062
Li13 -0.00051 0.00030 0.00040
Li14 -0.00003 -0.00004 -0.00020
Li15 -0.00439 0.00377 -0.00101
Li16 0.00001 0.00023 -0.00020
Li17 -0.00011 -0.00004 -0.00018
Li18 -0.00002 0.00004 0.00027
Li19 0.00000 -0.00003 0.00021
Li20 -0.00001 -0.00012 0.00010
Li21 0.00010 -0.00004 0.00076
Li22 -0.00263 -0.00364 -0.00218
Li23 0.00029 -0.00012 -0.00004
Li24 0.00002 0.00000 -0.00028
Li25 0.00026 -0.00009 -0.00157
Li26 -0.00017 0.00002 0.00031
Li27 -0.00008 -0.00007 -0.00002
Li28 0.00026 -0.00034 -0.00001
Li29 0.00003 0.00002 0.00018
Li30 -0.00003 0.00007 -0.00003
N1 0.00023 -0.00021 -0.00175
N2 0.25088 -0.10318 -0.25117
N3 0.00072 0.00005 -0.00158
N4 -0.00123 0.00129 0.00014
N5 -0.00080 0.00068 -0.00041
N6 0.00410 -0.00400 -0.00037
O1 0.00008 -0.00018 -0.00011
O2 -0.00007 0.00030 -0.00012
O3 0.00015 -0.00006 0.00012
O4 0.00352 0.00043 0.00175
O5 -0.00006 0.00015 0.00029
O6 0.00022 -0.00001 0.00002
O7 -0.00015 0.00005 -0.00015
O8 -0.00076 -0.00230 -0.00029
O9 -0.00012 -0.00008 0.00024
O10 -0.00007 -0.00011 0.00012
O11 -0.00004 -0.00020 0.00002
O12 -0.00046 0.00143 0.00069

H4 moved by 0.01500 0.00001 0.00000
H1 -0.00010 -0.00040 -0.00173
H2 0.00025 0.00127 0.00131
H3 -0.00079 0.00005 -0.00326
H4 -0.24680 -0.19425 0.20221
H5 -0.00163 -0.00029 -0.00168
H6 0.02418 0.02129 -0.02479
H7 0.00199 0.00058 -0.00151
H8 -0.00069 0.00017 0.00077
H9 0.00011 0.00071 -0.00142
H10 0.00043 -0.00222 -0.00034
H11 0.00050 0.00066 0.00122
H12 0.00436 0.00241 -0.00029
Li1 -0.00431 0.00250 0.00317
Li2 0.00014 0.00039 -0.00026
Li3 0.00010 0.00006 -0.00006
Li4 -0.00031 0.00028 -0.00010
Li5 -0.00037 0.00015 0.00065
Li6 0.00004 0.00006 0.00020
Li7 -0.00025 -0.00026 0.00033
Li8 -0.00183 -0.00256 0.00308
Li9 0.00007 -0.00011 0.00035
Li10 -0.00007 -0.00001 0.00037
Li11 0.00153 -0.00356 0.00378
Li12 0.00054 -0.00120 -0.00309
Li13 -0.00018 0.00030 0.00018
Li14 0.00031 -0.00034 0.00003
Li15 -0.00032 -0.00003 0.00015
Li16 0.00014 -0.00006 0.00031
Li17 -0.00009 -0.00001 -0.00001
Li18 -0.00031 0.00019 0.00076
Li19 0.00000 -0.00010 0.00052
Li20 0.00000 -0.00019 0.00041
Li21 0.00045 -0.00001 0.00114
Li22 0.00043 0.00026 -0.00011
Li23 0.00017 -0.00033 0.00030
Li24 -0.00001 0.00004 -0.00010
Li25 0.00051 -0.00062 0.00012
Li26 0.00000 0.00022 0.00041
Li27 0.00021 0.00020 0.00033
Li28 0.00439 0.00163 -0.00149
Li29 0.00005 0.00005 0.00047
Li30 -0.00004 0.00010 0.00025
N1 0.21793 0.17323 -0.17857
N2 0.00035 -0.00116 0.00170
N3 0.00160 0.00386 -0.00022
N4 -0.00192 -0.00050 0.00151
N5 -0.00201 -0.00249 -0.00064
N6 0.00057 0.00103 0.00016
O1 0.00000 -0.00031 -0.00057
O2 -0.00005 0.00034 -0.00077
O3 0.00063 0.00021 -0.00318
O4 0.00039 -0.00062 -0.00055
O5 -0.00004 0.00013 -0.00028
O6 0.00021 0.00022 -0.00052
O7 -0.00026 -0.00118 0.00062
O8 -0.00014 0.00038 -0.00011
O9 -0.00011 0.00007 -0.00041
O10 -0.00007 -0.00039 -0.00041
O11 0.00002 -0.00012 0.00035
O12 -0.00005 0.00044 -0.00079

H4 moved by -0.01500 -0.00001 0.00000
H1 0.00072 -0.00124 -0.00093
H2 0.00087 -0.00122 0.00117
H3 0.00177 -0.00039 0.00084
H4 0.24942 0.20574 -0.21279
H5 -0.00142 -0.00037 -0.00130
H6 -0.02327 -0.02190 0.02750
H7 0.00216 0.00095 -0.00118
H8 -0.00058 0.00039 0.00163
H9 -0.00188 -0.00050 -0.00088
H10 0.00063 0.00135 0.00169
H11 -0.00121 0.00125 -0.00310
H12 -0.00452 -0.00145 0.00184
Li1 0.00425 -0.00251 -0.00213
Li2 0.00048 0.00042 -0.00038
Li3 0.00010 -0.00003 -0.00050
Li4 0.00026 -0.00025 -0.00059
Li5 0.00048 -0.00067 0.00005
Li6 0.00004 0.00006 -0.00014
Li7 0.00039 0.00031 0.00003
Li8 0.00191 0.00288 -0.00250
Li9 0.00006 -0.00017 -0.00012
Li10 -0.00006 -0.00008 -0.00010
Li11 -0.00206 0.00326 -0.00344
Li12 -0.00057 0.00060 -0.00089
Li13 -0.00018 0.00029 -0.00016
Li14 -0.00036 0.00020 -0.00029
Li15 -0.00064 0.00028 0.00014
Li16 0.00018 0.00008 -0.00025
Li17 -0.00014 -0.00004 -0.00024
Li18 -0.00004 0.00023 -0.00025
Li19 0.00001 -0.00002 0.00005
Li20 -0.00002 -0.00011 -0.00006
Li21 0.00004 0.00024 0.00031
Li22 -0.00046 -0.00060 -0.00095
Li23 0.00017 -0.00023 -0.00018
Li24 0.00005 0.00000 -0.00034
Li25 -0.00020 0.00011 -0.00057
Li26 0.00000 0.00013 -0.00003
Li27 -0.00035 -0.00031 -0.00019
Li28 -0.00381 -0.00201 0.00200
Li29 0.00004 0.00003 0.00010
Li30 -0.00004 0.00008 -0.00012
N1 -0.22170 -0.18434 0.19086
N2 0.00019 0.00023 -0.00017
N3 0.00028 -0.00281 -0.00091
N4 -0.00221 -0.00058 0.00006
N5 -0.00048 0.00139 0.00059
N6 0.00169 0.00037 0.00222
O1 0.00000 -0.00026 0.00024
O2 -0.00008 0.00029 0.00022
O3 -0.00030 -0.00012 0.00296
O4 0.00051 -0.00013 0.00020
O5 -0.00004 0.00010 0.00060
O6 0.00022 -0.00024 0.00025
O7 -0.00002 0.00138 -0.00112
O8 -0.00015 -0.00027 0.00059
O9 -0.00011 0.00005 0.00048
O10 -0.00008 0.00014 0.00034
O11 -0.00012 -0.00054 -0.00060
O12 0.00002 0.00069 0.00030

H4 moved by 0.00466 0.01426 0.00000
H1 0.00054 -0.00006 -0.00106
H2 0.00259 0.00505 -0.00035
H3 -0.00007 -0.00267 -0.00075
H4 -0.26030 -0.23167 0.22215
H5 -0.00113 0.00005 -0.00211
H6 0.02843 0.02222 -0.02795
H7 0.00199 0.00093 -0.00171
H8 -0.00045 -0.00025 0.00047
H9 -0.00090 0.00016 -0.00107
H10 -0.00080 0.00133 0.00101
H11 -0.00094 -0.00014 -0.00293
H12 0.00094 0.00040 0.00034
Li1 0.00091 -0.00373 0.00557
Li2 0.00031 0.00061 0.00024
Li3 0.00009 -0.00005 -0.00008
Li4 0.00009 -0.00040 -0.00017
Li5 0.00037 -0.00079 0.00047
Li6 0.00003 0.00008 0.00027
Li7 0.00018 0.00035 0.00024
Li8 0.00103 0.00300 -0.00224
Li9 0.00008 -0.00019 0.00032
Li10 -0.00008 -0.00010 0.00034
Li11 -0.00261 0.00090 0.00336
Li12 0.00003 0.00111 -0.00350
Li13 -0.00018 0.00032 0.00026
Li14 -0.00014 0.00028 -0.00010
Li15 -0.00049 0.00036 0.00060
Li16 0.00017 0.00008 0.00019
Li17 -0.00013 0.00005 0.00024
Li18 -0.00068 0.00127 0.00106
Li19 -0.00001 -0.00001 0.00048
Li20 0.00000 -0.00010 0.00037
Li21 0.00071 0.00101 0.00162
Li22 -0.00030 -0.00079 -0.00040
Li23 0.00017 -0.00023 0.00023
Li24 0.00003 0.00010 0.00014
Li25 -0.00015 0.00016 -0.00021
Li26 0.00001 0.00011 0.00040
Li27 -0.00018 -0.00049 0.00012
Li28 -0.00122 -0.00206 0.00274
Li29 0.00004 0.00004 0.00053
Li30 -0.00004 0.00009 0.00032
N1 0.23101 0.20342 -0.19573
N2 0.00110 0.00109 -0.00037
N3 0.00346 0.00007 -0.00037
N4 -0.00196 -0.00157 0.00135
N5 -0.00255 -0.00127 -0.00074
N6 0.00119 0.00140 0.00313
O1 0.00000 -0.00025 -0.00063
O2 -0.00008 0.00034 -0.00048
O3 -0.00064 0.00052 0.00124
O4 0.00050 -0.00014 -0.00075
O5 -0.00004 0.00010 -0.00025
O6 0.00022 -0.00024 -0.00062
O7 -0.00022 -0.00043 -0.00167
O8 -0.00014 -0.00020 -0.00022
O9 -0.00011 0.00004 -0.00037
O10 -0.00007 0.00009 -0.00059
O11 0.00015 0.00012 -0.00195
O12 0.00002 0.00068 -0.00052

H4 moved by -0.00466 -0.01426 0.00000
H1 0.00007 -0.00158 -0.00163
H2 -0.00142 -0.00483 0.00281
H3 0.00110 0.00236 -0.00166
H4 0.27423 0.23571 -0.23710
H5 -0.00191 -0.00071 -0.00089
H6 -0.02869 -0.02186 0.03076
H7 0.00216 0.00061 -0.00098
H8 -0.00083 0.00083 0.00192
H9 -0.00089 0.00010 -0.00122
H10 0.00191 -0.00221 0.00031
H11 0.00021 0.00203 0.00111
H12 -0.00106 0.00052 0.00124
Li1 -0.00100 0.00371 -0.00446
Li2 0.00032 0.00022 -0.00088
Li3 0.00010 0.00008 -0.00049
Li4 -0.00014 0.00043 -0.00052
Li5 -0.00026 0.00027 0.00022
Li6 0.00005 0.00005 -0.00022
Li7 -0.00005 -0.00030 0.00012
Li8 -0.00096 -0.00277 0.00297
Li9 0.00005 -0.00008 -0.00009
Li10 -0.00005 0.00001 -0.00007
Li11 0.00211 -0.00121 -0.00302
Li12 -0.00005 -0.00175 -0.00049
Li13 -0.00019 0.00028 -0.00024
Li14 0.00010 -0.00043 -0.00017
Li15 -0.00049 -0.00009 -0.00032
Li16 0.00014 -0.00006 -0.00014
Li17 -0.00010 -0.00010 -0.00049
Li18 0.00034 -0.00085 -0.00052
Li19 0.00002 -0.00011 0.00010
Li20 -0.00002 -0.00020 -0.00002
Li21 -0.00023 -0.00080 -0.00016
Li22 0.00027 0.00043 -0.00064
Li23 0.00017 -0.00033 -0.00012
Li24 0.00001 -0.00006 -0.00059
Li25 0.00047 -0.00068 -0.00025
Li26 -0.00001 0.00024 -0.00002
Li27 0.00004 0.00038 0.00002
Li28 0.00194 0.00164 -0.00242
Li29 0.00005 0.00004 0.00004
Li30 -0.00005 0.00009 -0.00019
N1 -0.24507 -0.20802 0.21227
N2 -0.00062 -0.00208 0.00192
N3 -0.00162 0.00098 -0.00074
N4 -0.00217 0.00048 0.00025
N5 -0.00003 0.00017 0.00064
N6 0.00108 0.00003 -0.00078
O1 0.00000 -0.00032 0.00029
O2 -0.00006 0.00029 -0.00007
O3 0.00100 -0.00044 -0.00150
O4 0.00039 -0.00062 0.00040
O5 -0.00004 0.00013 0.00057
O6 0.00021 0.00022 0.00035
O7 -0.00006 0.00060 0.00120
O8 -0.00015 0.00030 0.00071
O9 -0.00011 0.00008 0.00045
O10 -0.00008 -0.00035 0.00053
O11 -0.00025 -0.00077 0.00173
O12 -0.00005 0.00045 0.00003

H4 moved by 0.00232 0.00234 0.01463
H1 0.00033 0.00005 -0.00183
H2 0.00100 0.00202 -0.00131
H3 -0.00115 -0.00048 0.00051
H4 0.13520 0.11251 -0.22142
H5 -0.00148 -0.00059 -0.00186
H6 0.03341 0.02779 -0.02216
H7 0.00184 0.00075 -0.00175
H8 -0.00071 0.00010 0.00026
H9 -0.00039 0.00046 -0.00174
H10 0.00005 -0.00090 -0.00055
H11 0.00143 -0.00108 -0.00011
H12 0.00095 0.00107 -0.00093
Li1 0.00051 0.00172 0.01691
Li2 0.00046 0.00074 -0.00004
Li3 0.00009 -0.00001 -0.00003
Li4 -0.00007 -0.00041 0.00002
Li5 0.00008 -0.00048 0.00083
Li6 0.00003 0.00009 0.00026
Li7 -0.00018 0.00016 0.00007
Li8 -0.00284 -0.00130 0.00365
Li9 0.00009 -0.00019 0.00038
Li10 -0.00009 -0.00010 0.00039
Li11 0.00333 0.00323 0.00233
Li12 0.00033 -0.00004 -0.00417
Li13 -0.00018 0.00033 0.00025
Li14 0.00023 0.00007 -0.00039
Li15 -0.00067 0.00051 0.00043
Li16 0.00015 -0.00001 0.00023
Li17 0.00012 0.00026 0.00021
Li18 -0.00017 0.00142 0.00172
Li19 -0.00002 -0.00004 0.00051
Li20 0.00001 -0.00013 0.00040
Li21 0.00024 0.00090 0.00214
Li22 -0.00004 -0.00043 -0.00013
Li23 0.00017 -0.00029 0.00027
Li24 -0.00020 0.00031 0.00012
Li25 0.00030 -0.00040 -0.00007
Li26 0.00001 0.00015 0.00045
Li27 -0.00003 -0.00048 0.00017
Li28 0.00050 -0.00367 0.00345
Li29 0.00004 0.00007 0.00056
Li30 -0.00004 0.00012 0.00034
N1 -0.16595 -0.13762 0.22347
N2 -0.00006 -0.00045 0.00168
N3 0.00212 0.00219 -0.00037
N4 -0.00194 -0.00130 0.00224
N5 -0.00590 -0.00691 0.00096
N6 0.00033 0.00167 0.00282
O1 0.00000 -0.00027 -0.00069
O2 -0.00012 0.00049 -0.00052
O3 -0.00226 0.00128 -0.00134
O4 0.00049 -0.00044 -0.00077
O5 -0.00004 0.00011 -0.00030
O6 0.00022 -0.00017 -0.00063
O7 0.00003 -0.00273 -0.00037
O8 -0.00015 -0.00005 -0.00018
O9 -0.00011 0.00004 -0.00044
O10 -0.00006 -0.00018 -0.00067
O11 0.00060 -0.00005 -0.00267
O12 -0.00004 0.00071 -0.00072

H4 moved by -0.00232 -0.00234 -0.01463
H1 0.00029 -0.00171 -0.00086
H2 0.00011 -0.00203 0.00381
H3 0.00223 0.00017 -0.00295
H4 -0.13006 -0.10769 0.22407
H5 -0.00157 -0.00007 -0.00111
H6 -0.03178 -0.02674 0.02441
H7 0.00231 0.00078 -0.00094
H8 -0.00056 0.00044 0.00213
H9 -0.00141 -0.00020 -0.00056
H10 0.00099 0.00004 0.00188
H11 -0.00221 0.00303 -0.00171
H12 -0.00117 -0.00018 0.00253
Li1 -0.00039 -0.00144 -0.01524
Li2 0.00016 0.00008 -0.00060
Li3 0.00010 0.00004 -0.00054
Li4 0.00002 0.00045 -0.00070
Li5 0.00004 -0.00003 -0.00014
Li6 0.00004 0.00003 -0.00021
Li7 0.00032 -0.00012 0.00029
Li8 0.00293 0.00142 -0.00295
Li9 0.00003 -0.00008 -0.00015
Li10 -0.00003 0.00000 -0.00012
Li11 -0.00385 -0.00357 -0.00194
Li12 -0.00037 -0.00061 0.00022
Li13 -0.00019 0.00027 -0.00023
Li14 -0.00027 -0.00022 0.00012
Li15 -0.00030 -0.00025 -0.00015
Li16 0.00016 0.00002 -0.00018
Li17 -0.00034 -0.00031 -0.00046
Li18 -0.00014 -0.00101 -0.00123
Li19 0.00003 -0.00008 0.00007
Li20 -0.00004 -0.00017 -0.00005
Li21 0.00021 -0.00070 -0.00073
Li22 0.00001 0.00009 -0.00092
Li23 0.00017 -0.00027 -0.00015
Li24 0.00024 -0.00026 -0.00056
Li25 0.00001 -0.00011 -0.00038
Li26 -0.00001 0.00020 -0.00006
Li27 -0.00011 0.00037 -0.00003
Li28 0.00004 0.00334 -0.00304
Li29 0.00004 0.00001 0.00002
Li30 -0.00004 0.00006 -0.00020
N1 0.15886 0.13145 -0.22460
N2 0.00059 -0.00054 -0.00020
N3 -0.00018 -0.00102 -0.00075
N4 -0.00219 0.00023 -0.00067
N5 0.00336 0.00583 -0.00091
N6 0.00195 -0.00026 -0.00053
O1 0.00000 -0.00030 0.00035
O2 -0.00001 0.00014 -0.00004
O3 0.00254 -0.00118 0.00106
O4 0.00040 -0.00031 0.00042
O5 -0.00004 0.00012 0.00062
O6 0.00021 0.00015 0.00036
O7 -0.00031 0.00292 -0.00008
O8 -0.00013 0.00016 0.00066
O9 -0.00011 0.00008 0.00051
O10 -0.00008 -0.00009 0.00060
O11 -0.00068 -0.00066 0.00241
O12 0.00001 0.00042 0.00022

H5 moved by 0.01500 0.00001 0.00000
H1 0.00172 -0.00123 -0.00064
H2 -0.00037 -0.00022 0.00107
H3 0.00090 -0.00065 -0.00148
H4 -0.00058 0.00026 0.00143
H5 -0.52330 -0.16601 -0.09088
H6 0.00045 0.00022 0.00147
H7 0.00157 0.00234 -0.00188
H8 -0.00144 -0.00056 0.00096
H9 -0.00095 -0.00039 -0.00110
H10 0.00057 -0.00051 0.00087
H11 0.01230 -0.00227 0.00709
H12 -0.00012 0.00010 0.00117
Li1 0.00000 0.00012 0.00034
Li2 0.00039 0.00032 -0.00049
Li3 -0.00005 -0.00016 -0.00054
Li4 -0.00003 0.00003 -0.00059
Li5 -0.00140 -0.00096 -0.00060
Li6 0.00008 -0.00001 -0.00013
Li7 0.00007 0.00002 -0.00008
Li8 0.00019 -0.00003 0.00012
Li9 0.00006 -0.00015 -0.00012
Li10 -0.00006 -0.00006 -0.00010
Li11 -0.00035 -0.00022 -0.00003
Li12 0.00643 0.00088 -0.00013
Li13 -0.00024 0.00022 -0.00014
Li14 -0.00002 -0.00008 -0.00039
Li15 -0.00062 -0.00035 0.00015
Li16 -0.00007 0.00028 -0.00007
Li17 -0.00012 -0.00003 -0.00039
Li18 -0.00026 0.00023 -0.00015
Li19 0.00000 -0.00002 0.00001
Li20 -0.00001 -0.00011 -0.00009
Li21 0.00036 0.00004 0.00041
Li22 -0.00009 -0.00377 -0.00407
Li23 0.00035 0.00000 -0.00025
Li24 0.00003 0.00001 -0.00050
Li25 0.00313 0.00235 -0.00107
Li26 0.00016 -0.00002 -0.00013
Li27 -0.00007 -0.00004 -0.00019
Li28 0.00030 -0.00001 -0.00003
Li29 0.00005 0.00001 0.00000
Li30 -0.00004 0.00006 -0.00022
N1 -0.00015 -0.00047 -0.00073
N2 0.00165 0.00131 0.00123
N3 0.00101 0.00180 0.00035
N4 -0.00262 -0.00034 -0.00030
N5 -0.00015 -0.00017 0.00091
N6 0.50034 0.16798 0.08470
O1 0.00000 -0.00009 0.00033
O2 -0.00007 0.00030 0.00022
O3 0.00015 0.00009 0.00035
O4 0.00029 -0.00023 -0.00005
O5 -0.00006 -0.00002 0.00060
O6 0.00022 -0.00001 0.00041
O7 -0.00015 0.00014 0.00028
O8 -0.00047 0.00011 0.00000
O9 -0.00009 0.00002 0.00064
O10 -0.00007 -0.00012 0.00049
O11 0.00005 -0.00040 0.00044
O12 0.00101 0.00057 0.00139

H5 moved by -0.01500 -0.00001 0.00000
H1 -0.00108 -0.00042 -0.00199
H2 0.00149 0.00028 0.00137
H3 0.00018 0.00036 -0.00102
H4 -0.00038 -0.00063 0.00144
H5 0.56711 0.18540 0.10004
H6 0.00063 0.00035 0.00104
H7 0.00255 -0.00089 -0.00085
H8 0.00018 0.00112 0.00143
H9 -0.00083 0.00062 -0.00119
H10 0.00050 -0.00036 0.00046
H11 -0.01292 0.00421 -0.00907
H12 -0.00007 0.00081 0.00042
Li1 -0.00002 -0.00005 0.00083
Li2 0.00024 0.00051 -0.00018
Li3 0.00024 0.00020 -0.00002
Li4 -0.00002 0.00001 -0.00009
Li5 0.00147 0.00061 0.00144
Li6 -0.00001 0.00013 0.00018
Li7 0.00007 0.00003 0.00044
Li8 -0.00012 0.00023 0.00059
Li9 0.00006 -0.00013 0.00035
Li10 -0.00006 -0.00004 0.00037
Li11 -0.00011 -0.00005 0.00036
Li12 -0.00657 -0.00150 -0.00376
Li13 -0.00012 0.00037 0.00016
Li14 -0.00002 -0.00007 0.00013
Li15 -0.00035 0.00059 0.00012
Li16 0.00038 -0.00027 0.00014
Li17 -0.00011 -0.00002 0.00015
Li18 -0.00005 0.00017 0.00066
Li19 0.00001 -0.00010 0.00056
Li20 -0.00001 -0.00019 0.00045
Li21 0.00010 0.00016 0.00103
Li22 0.00008 0.00346 0.00301
Li23 -0.00001 -0.00056 0.00037
Li24 0.00002 0.00003 0.00005
Li25 -0.00283 -0.00289 0.00055
Li26 -0.00016 0.00037 0.00051
Li27 -0.00007 -0.00006 0.00033
Li28 0.00030 -0.00034 0.00045
Li29 0.00004 0.00007 0.00057
Li30 -0.00004 0.00012 0.00035
N1 -0.00027 0.00008 -0.00040
N2 -0.00112 -0.00235 0.00036
N3 0.00088 -0.00072 -0.00151
N4 -0.00152 -0.00069 0.00186
N5 -0.00239 -0.00092 -0.00089
N6 -0.54503 -0.18672 -0.09440
O1 0.00000 -0.00048 -0.00066
O2 -0.00007 0.00033 -0.00078
O3 0.00018 -0.00002 -0.00063
O4 0.00059 -0.00055 -0.00029
O5 -0.00003 0.00025 -0.00029
O6 0.00022 -0.00001 -0.00068
O7 -0.00014 0.00006 -0.00076
O8 0.00017 0.00002 0.00050
O9 -0.00013 0.00010 -0.00057
O10 -0.00008 -0.00014 -0.00056
O11 -0.00013 -0.00026 -0.00068
O12 -0.00099 0.00055 -0.00193

H5 moved by 0.00466 0.01426 0.00000
H1 -0.00017 -0.00097 -0.00058
H2 0.00103 -0.00191 0.00072
H3 0.00160 0.00359 -0.00275
H4 -0.00047 0.00032 0.00112
H5 -0.32937 -0.15854 -0.04327
H6 0.00033 0.00048 0.00136
H7 0.00344 0.01071 -0.00115
H8 -0.00045 0.00053 0.00197
H9 -0.00070 -0.00115 -0.00063
H10 0.00061 -0.00001 0.00085
H11 0.04358 0.01517 0.01030
H12 -0.00074 0.00084 0.00024
Li1 0.00008 0.00021 0.00038
Li2 0.00086 0.00148 -0.00114
Li3 0.00019 0.00020 -0.00005
Li4 -0.00003 0.00005 -0.00040
Li5 -0.00013 0.00440 0.00885
Li6 -0.00003 0.00024 -0.00014
Li7 0.00007 0.00004 0.00017
Li8 -0.00010 0.00029 0.00052
Li9 0.00006 -0.00011 0.00005
Li10 -0.00006 -0.00002 0.00007
Li11 -0.00011 0.00005 0.00025
Li12 -0.00153 -0.00199 -0.00070
Li13 -0.00011 0.00047 -0.00016
Li14 -0.00002 -0.00006 -0.00014
Li15 -0.00101 0.00153 -0.00062
Li16 0.00029 -0.00048 -0.00016
Li17 -0.00012 -0.00007 -0.00016
Li18 0.00010 -0.00020 0.00029
Li19 0.00001 -0.00012 0.00026
Li20 -0.00001 -0.00020 0.00015
Li21 0.00001 -0.00032 0.00077
Li22 -0.00067 0.00102 -0.00188
Li23 0.00002 -0.00065 -0.00001
Li24 0.00003 -0.00002 -0.00026
Li25 -0.00086 -0.00213 -0.00123
Li26 -0.00009 0.00035 0.00025
Li27 -0.00007 -0.00003 0.00000
Li28 0.00019 0.00003 0.00002
Li29 0.00004 0.00006 0.00028
Li30 -0.00004 0.00011 0.00006
N1 -0.00003 -0.00090 -0.00064
N2 0.00391 -0.00392 0.00155
N3 0.00083 0.00033 -0.00166
N4 -0.00173 -0.00019 0.00017
N5 -0.00086 0.00068 0.00173
N6 0.28107 0.13146 0.02571
O1 -0.00001 -0.00050 -0.00009
O2 -0.00007 0.00031 -0.00019
O3 0.00016 -0.00019 -0.00008
O4 0.00013 -0.00144 0.00013
O5 -0.00003 0.00022 0.00036
O6 0.00022 0.00001 -0.00010
O7 -0.00015 0.00021 -0.00028
O8 0.00006 -0.00018 0.00166
O9 -0.00008 0.00014 -0.00002
O10 -0.00007 -0.00014 0.00006
O11 -0.00001 -0.00023 0.00006
O12 0.00084 0.00130 -0.00198

H5 moved by -0.00466 -0.01426 0.00000
H1 0.00080 -0.00069 -0.00203
H2 0.00007 0.00201 0.00169
H3 -0.00054 -0.00396 0.00034
H4 -0.00049 -0.00069 0.00176
H5 0.34253 0.15526 0.04336
H6 0.00075 0.00009 0.00116
H7 0.00068 -0.00894 -0.00153
H8 -0.00085 0.00001 0.00043
H9 -0.00110 0.00143 -0.00166
H10 0.00046 -0.00086 0.00049
H11 -0.04566 -0.01353 -0.01152
H12 0.00057 0.00008 0.00135
Li1 -0.00010 -0.00013 0.00078
Li2 -0.00022 -0.00066 0.00047
Li3 0.00001 -0.00016 -0.00053
Li4 -0.00002 -0.00001 -0.00029
Li5 0.00031 -0.00480 -0.00826
Li6 0.00011 -0.00012 0.00018
Li7 0.00007 0.00001 0.00018
Li8 0.00018 -0.00010 0.00019
Li9 0.00006 -0.00017 0.00018
Li10 -0.00006 -0.00008 0.00019
Li11 -0.00036 -0.00033 0.00008
Li12 0.00160 0.00126 -0.00326
Li13 -0.00026 0.00012 0.00016
Li14 -0.00002 -0.00009 -0.00013
Li15 0.00004 -0.00127 0.00087
Li16 0.00002 0.00049 0.00021
Li17 -0.00011 0.00002 -0.00010
Li18 -0.00041 0.00060 0.00020
Li19 0.00000 0.00000 0.00031
Li20 -0.00001 -0.00010 0.00020
Li21 0.00045 0.00051 0.00066
Li22 0.00058 -0.00138 0.00080
Li23 0.00032 0.00009 0.00012
Li24 0.00002 0.00006 -0.00019
Li25 0.00124 0.00158 0.00079
Li26 0.00009 0.00000 0.00012
Li27 -0.00007 -0.00008 0.00012
Li28 0.00041 -0.00037 0.00039
Li29 0.00004 0.00002 0.00028
Li30 -0.00004 0.00007 0.00007
N1 -0.00038 0.00050 -0.00050
N2 -0.00349 0.00292 -0.00003
N3 0.00107 0.00083 0.00055
N4 -0.00225 -0.00076 0.00129
N5 -0.00168 -0.00180 -0.00171
N6 -0.29392 -0.12747 -0.02686
O1 0.00001 -0.00007 -0.00023
O2 -0.00007 0.00032 -0.00035
O3 0.00018 0.00027 -0.00017
O4 0.00076 0.00068 -0.00044
O5 -0.00006 0.00001 -0.00002
O6 0.00022 -0.00003 -0.00015
O7 -0.00014 -0.00001 -0.00018
O8 -0.00036 0.00031 -0.00116
O9 -0.00014 -0.00003 0.00011
O10 -0.00007 -0.00012 -0.00011
O11 -0.00008 -0.00043 -0.00027
O12 -0.00086 -0.00019 0.00147

H5 moved by 0.00232 0.00234 0.01463
H1 0.00047 -0.00016 -0.00127
H2 0.00156 -0.00055 0.00550
H3 0.00072 0.00097 -0.00242
H4 -0.00067 -0.00062 0.00113
H5 -0.20491 -0.05835 -0.08379
H6 0.00066 0.00063 0.00097
H7 0.00275 0.00222 -0.00483
H8 -0.00012 0.00133 0.00154
H9 -0.00069 -0.00032 -0.00108
H10 0.00056 -0.00035 0.00043
H11 -0.02759 -0.01130 -0.00024
H12 0.00030 0.00058 0.00012
Li1 -0.00021 -0.00024 0.00098
Li2 0.00068 0.00070 -0.00081
Li3 0.00035 0.00031 0.00027
Li4 -0.00002 -0.00001 0.00007
Li5 -0.00016 0.01059 0.00962
Li6 0.00014 -0.00003 0.00026
Li7 0.00007 0.00003 0.00058
Li8 -0.00013 0.00027 0.00067
Li9 0.00007 -0.00015 0.00050
Li10 -0.00007 -0.00006 0.00052
Li11 -0.00010 -0.00001 0.00042
Li12 -0.00235 0.00035 -0.00180
Li13 -0.00032 0.00020 0.00025
Li14 -0.00002 -0.00006 0.00027
Li15 -0.00087 -0.00043 -0.00019
Li16 0.00020 -0.00037 0.00130
Li17 -0.00011 0.00000 0.00030
Li18 -0.00020 0.00034 0.00094
Li19 0.00000 -0.00009 0.00072
Li20 -0.00001 -0.00018 0.00061
Li21 0.00025 0.00028 0.00125
Li22 0.00014 -0.00125 -0.00198
Li23 0.00009 -0.00045 0.00039
Li24 0.00002 0.00004 0.00021
Li25 0.00087 0.00084 -0.00104
Li26 -0.00020 0.00042 0.00027
Li27 -0.00007 -0.00008 0.00048
Li28 0.00055 -0.00053 0.00064
Li29 0.00004 0.00008 0.00071
Li30 -0.00004 0.00012 0.00048
N1 -0.00009 -0.00014 0.00004
N2 0.00224 -0.00265 0.00147
N3 0.00087 -0.00072 -0.00129
N4 -0.00178 -0.00044 0.00386
N5 -0.00181 -0.00018 0.00010
N6 0.22544 0.05920 0.07345
O1 -0.00002 -0.00039 -0.00094
O2 -0.00007 0.00033 -0.00109
O3 0.00018 0.00012 -0.00091
O4 -0.00023 -0.00043 0.00029
O5 -0.00006 0.00029 -0.00062
O6 0.00022 -0.00002 -0.00098
O7 -0.00014 -0.00007 -0.00105
O8 -0.00085 0.00117 -0.00043
O9 0.00001 -0.00002 -0.00087
O10 -0.00008 -0.00014 -0.00086
O11 -0.00010 -0.00023 -0.00102
O12 0.00446 -0.00026 -0.00217

H5 moved by -0.00232 -0.00234 -0.01463
H1 0.00016 -0.00146 -0.00143
H2 -0.00042 0.00061 -0.00296
H3 0.00035 -0.00126 -0.00006
H4 -0.00028 0.00025 0.00174
H5 0.20416 0.05775 0.07600
H6 0.00043 -0.00007 0.00155
H7 0.00144 -0.00086 0.00212
H8 -0.00117 -0.00077 0.00085
H9 -0.00110 0.00055 -0.00123
H10 0.00050 -0.00054 0.00090
H11 0.02735 0.01305 -0.00202
H12 -0.00050 0.00032 0.00146
Li1 0.00019 0.00031 0.00019
Li2 -0.00005 0.00010 0.00022
Li3 -0.00016 -0.00029 -0.00087
Li4 -0.00003 0.00005 -0.00076
Li5 0.00046 -0.01145 -0.00907
Li6 -0.00006 0.00015 -0.00021
Li7 0.00007 0.00001 -0.00023
Li8 0.00020 -0.00008 0.00002
Li9 0.00005 -0.00012 -0.00029
Li10 -0.00005 -0.00004 -0.00026
Li11 -0.00036 -0.00027 -0.00010
Li12 0.00236 -0.00099 -0.00226
Li13 -0.00005 0.00039 -0.00024
Li14 -0.00003 -0.00009 -0.00054
Li15 -0.00010 0.00068 0.00053
Li16 0.00012 0.00042 -0.00128
Li17 -0.00012 -0.00005 -0.00056
Li18 -0.00012 0.00007 -0.00045
Li19 0.00001 -0.00003 -0.00016
Li20 -0.00001 -0.00012 -0.00028
Li21 0.00021 -0.00007 0.00018
Li22 -0.00034 0.00079 0.00093
Li23 0.00025 -0.00009 -0.00029
Li24 0.00003 0.00000 -0.00066
Li25 -0.00067 -0.00125 0.00067
Li26 0.00020 -0.00008 0.00009
Li27 -0.00007 -0.00002 -0.00035
Li28 0.00006 0.00017 -0.00022
Li29 0.00005 0.00000 -0.00016
Li30 -0.00004 0.00005 -0.00036
N1 -0.00034 -0.00023 -0.00117
N2 -0.00176 0.00164 0.00004
N3 0.00104 0.00185 0.00021
N4 -0.00232 -0.00050 -0.00229
N5 -0.00066 -0.00092 -0.00002
N6 -0.22608 -0.05731 -0.06578
O1 0.00002 -0.00017 0.00063
O2 -0.00007 0.00030 0.00056
O3 0.00016 -0.00004 0.00067
O4 0.00113 -0.00024 -0.00062
O5 -0.00002 -0.00007 0.00097
O6 0.00021 0.00000 0.00074
O7 -0.00015 0.00026 0.00059
O8 0.00057 -0.00111 0.00090
O9 -0.00023 0.00014 0.00098
O10 -0.00007 -0.00012 0.00082
O11 0.00001 -0.00043 0.00081
O12 -0.00454 0.00139 0.00171

H6 moved by 0.01500 0.00001 0.00000
H1 0.00114 -0.00106 -0.00362
H2 0.00051 -0.00006 0.00166
H3 0.00145 0.00046 -0.00098
H4 0.02332 0.02270 0.02761
H5 -0.00161 -0.00051 -0.00133
H6 -0.24508 -0.20798 -0.20875
H7 0.00197 0.00082 -0.00116
H8 -0.00094 0.00172 0.00115
H9 -0.00207 0.00030 0.00094
H10 0.00514 0.00146 0.00171
H11 -0.00077 0.00135 -0.00053
H12 -0.00023 -0.00123 0.00182
Li1 0.00188 -0.00335 -0.00294
Li2 0.00076 0.00085 -0.00074
Li3 0.00010 0.00002 -0.00044
Li4 0.00031 -0.00026 -0.00050
Li5 0.00021 -0.00041 0.00035
Li6 0.00004 0.00010 -0.00019
Li7 0.00034 0.00028 -0.00009
Li8 0.00408 0.00191 0.00210
Li9 0.00006 -0.00017 -0.00011
Li10 -0.00006 -0.00008 -0.00009
Li11 -0.00448 0.00240 -0.00269
Li12 0.00055 -0.00126 -0.00092
Li13 -0.00018 0.00034 -0.00021
Li14 -0.00031 0.00019 -0.00038
Li15 -0.00091 0.00055 -0.00015
Li16 0.00014 -0.00006 -0.00025
Li17 -0.00008 -0.00001 -0.00023
Li18 -0.00030 0.00018 -0.00025
Li19 0.00001 -0.00004 0.00006
Li20 -0.00002 -0.00012 -0.00006
Li21 0.00045 -0.00003 0.00031
Li22 -0.00018 -0.00019 -0.00057
Li23 0.00017 -0.00032 -0.00018
Li24 -0.00001 0.00004 -0.00033
Li25 0.00052 -0.00063 -0.00057
Li26 0.00000 0.00017 0.00003
Li27 -0.00041 -0.00034 -0.00006
Li28 -0.00157 -0.00304 -0.00266
Li29 0.00004 0.00004 0.00011
Li30 -0.00004 0.00009 -0.00011
N1 0.21700 0.18556 0.18682
N2 0.00029 -0.00119 -0.00014
N3 0.00000 -0.00149 0.00011
N4 -0.00262 -0.00023 0.00191
N5 -0.00062 0.00277 -0.00037
N6 0.00127 0.00075 0.00047
O1 0.00000 -0.00029 0.00023
O2 -0.00005 0.00034 0.00021
O3 0.00065 0.00022 0.00296
O4 0.00039 -0.00062 0.00018
O5 -0.00004 0.00012 0.00063
O6 0.00022 -0.00027 0.00023
O7 -0.00006 0.00031 -0.00074
O8 -0.00018 -0.00007 0.00079
O9 -0.00011 0.00006 0.00044
O10 -0.00008 0.00010 0.00034
O11 -0.00017 -0.00165 -0.00101
O12 -0.00001 0.00089 0.00009

H6 moved by -0.01500 -0.00001 0.00000
H1 -0.00060 -0.00059 0.00092
H2 0.00061 0.00013 0.00084
H3 -0.00041 -0.00076 -0.00150
H4 -0.02411 -0.02189 -0.02456
H5 -0.00143 -0.00013 -0.00166
H6 0.24296 0.19674 0.19830
H7 0.00218 0.00073 -0.00152
H8 -0.00034 -0.00114 0.00123
H9 0.00035 -0.00004 -0.00319
H10 -0.00409 -0.00239 -0.00042
H11 -0.00001 0.00055 -0.00131
H12 0.00005 0.00212 -0.00021
Li1 -0.00183 0.00345 0.00412
Li2 -0.00013 -0.00003 0.00010
Li3 0.00009 0.00002 -0.00012
Li4 -0.00036 0.00029 -0.00019
Li5 -0.00009 -0.00010 0.00034
Li6 0.00004 0.00002 0.00024
Li7 -0.00020 -0.00023 0.00045
Li8 -0.00399 -0.00170 -0.00131
Li9 0.00007 -0.00011 0.00035
Li10 -0.00007 -0.00002 0.00036
Li11 0.00407 -0.00259 0.00289
Li12 -0.00061 0.00059 -0.00307
Li13 -0.00018 0.00026 0.00023
Li14 0.00026 -0.00034 0.00012
Li15 -0.00005 -0.00029 0.00044
Li16 0.00017 0.00007 0.00030
Li17 -0.00014 -0.00004 -0.00001
Li18 0.00001 0.00020 0.00077
Li19 0.00000 -0.00008 0.00052
Li20 -0.00001 -0.00018 0.00041
Li21 -0.00001 0.00022 0.00114
Li22 0.00016 -0.00016 -0.00048
Li23 0.00017 -0.00024 0.00029
Li24 0.00005 0.00000 -0.00011
Li25 -0.00021 0.00012 0.00012
Li26 0.00001 0.00018 0.00035
Li27 0.00027 0.00023 0.00020
Li28 0.00218 0.00256 0.00296
Li29 0.00004 0.00004 0.00046
Li30 -0.00004 0.00009 0.00024
N1 -0.21446 -0.17529 -0.17498
N2 0.00016 0.00020 0.00168
N3 0.00184 0.00261 -0.00124
N4 -0.00147 -0.00086 -0.00033
N5 -0.00190 -0.00380 0.00032
N6 0.00102 0.00064 0.00191
O1 0.00000 -0.00028 -0.00056
O2 -0.00008 0.00029 -0.00077
O3 -0.00030 -0.00015 -0.00319
O4 0.00050 -0.00013 -0.00053
O5 -0.00004 0.00011 -0.00031
O6 0.00021 0.00024 -0.00050
O7 -0.00022 -0.00012 0.00025
O8 -0.00011 0.00017 -0.00030
O9 -0.00011 0.00006 -0.00037
O10 -0.00007 -0.00036 -0.00041
O11 0.00007 0.00099 0.00076
O12 -0.00002 0.00023 -0.00058

H6 moved by 0.00466 0.01426 0.00000
H1 -0.00024 -0.00195 0.00072
H2 0.00074 -0.00050 0.00196
H3 0.00054 -0.00008 -0.00130
H4 0.02807 0.02219 0.03055
H5 -0.00161 -0.00017 -0.00112
H6 -0.27520 -0.24320 -0.24008
H7 0.00248 0.00114 -0.00071
H8 0.00146 0.00524 0.00280
H9 -0.00150 -0.00233 -0.00165
H10 0.00144 -0.00057 0.00108
H11 -0.00015 0.00172 -0.00115
H12 -0.00136 0.00212 0.00043
Li1 -0.00238 0.00104 -0.00264
Li2 0.00003 -0.00021 -0.00045
Li3 0.00010 0.00004 -0.00054
Li4 -0.00014 0.00037 -0.00038
Li5 0.00005 -0.00001 -0.00012
Li6 0.00005 0.00000 -0.00018
Li7 -0.00005 -0.00039 0.00012
Li8 -0.00154 -0.00177 -0.00220
Li9 0.00005 -0.00010 -0.00008
Li10 -0.00005 -0.00001 -0.00006
Li11 0.00077 -0.00388 -0.00470
Li12 0.00000 0.00109 -0.00046
Li13 -0.00019 0.00024 -0.00020
Li14 0.00009 -0.00049 -0.00031
Li15 -0.00017 -0.00041 0.00001
Li16 0.00017 0.00007 -0.00015
Li17 -0.00012 0.00005 -0.00049
Li18 -0.00064 0.00127 -0.00054
Li19 0.00002 -0.00011 0.00008
Li20 -0.00003 -0.00020 -0.00003
Li21 0.00068 0.00101 -0.00016
Li22 -0.00001 0.00004 -0.00108
Li23 0.00017 -0.00025 -0.00012
Li24 0.00003 0.00010 -0.00059
Li25 -0.00015 0.00016 -0.00025
Li26 0.00000 0.00020 -0.00007
Li27 0.00004 0.00028 0.00001
Li28 0.00130 0.00278 0.00288
Li29 0.00004 0.00006 0.00002
Li30 -0.00004 0.00010 -0.00020
N1 0.24621 0.21495 0.21527
N2 0.00105 0.00103 0.00189
N3 -0.00021 -0.00002 0.00007
N4 -0.00204 0.00020 -0.00119
N5 0.00123 -0.00098 -0.00020
N6 0.00124 -0.00033 0.00059
O1 0.00000 -0.00030 0.00030
O2 -0.00008 0.00035 -0.00006
O3 -0.00065 0.00052 -0.00149
O4 0.00050 -0.00015 0.00042
O5 -0.00004 0.00013 0.00055
O6 0.00022 0.00020 0.00044
O7 0.00006 0.00053 0.00162
O8 -0.00011 0.00018 0.00052
O9 -0.00011 0.00006 0.00050
O10 -0.00007 -0.00036 0.00047
O11 -0.00013 -0.00085 0.00132
O12 -0.00001 0.00031 0.00024

H6 moved by -0.00466 -0.01426 0.00000
H1 0.00082 0.00032 -0.00335
H2 0.00038 0.00056 0.00053
H3 0.00051 -0.00026 -0.00116
H4 -0.02771 -0.02235 -0.02738
H5 -0.00143 -0.00048 -0.00186
H6 0.26099 0.23863 0.22421
H7 0.00167 0.00041 -0.00198
H8 -0.00279 -0.00483 -0.00045
H9 -0.00027 0.00255 -0.00059
H10 -0.00043 -0.00033 0.00024
H11 -0.00062 0.00018 -0.00072
H12 0.00114 -0.00122 0.00115
Li1 0.00239 -0.00093 0.00381
Li2 0.00060 0.00103 -0.00018
Li3 0.00009 -0.00001 -0.00003
Li4 0.00009 -0.00033 -0.00031
Li5 0.00008 -0.00052 0.00081
Li6 0.00003 0.00012 0.00023
Li7 0.00019 0.00044 0.00024
Li8 0.00149 0.00201 0.00281
Li9 0.00007 -0.00018 0.00031
Li10 -0.00007 -0.00009 0.00033
Li11 -0.00116 0.00370 0.00496
Li12 -0.00006 -0.00171 -0.00352
Li13 -0.00017 0.00036 0.00021
Li14 -0.00014 0.00034 0.00004
Li15 -0.00080 0.00067 0.00029
Li16 0.00014 -0.00005 0.00020
Li17 -0.00010 -0.00010 0.00025
Li18 0.00034 -0.00087 0.00107
Li19 -0.00001 -0.00001 0.00049
Li20 0.00000 -0.00010 0.00038
Li21 -0.00023 -0.00082 0.00163
Li22 -0.00003 -0.00040 0.00003
Li23 0.00017 -0.00031 0.00024
Li24 0.00001 -0.00006 0.00015
Li25 0.00044 -0.00066 -0.00021
Li26 0.00001 0.00015 0.00044
Li27 -0.00018 -0.00039 0.00012
Li28 -0.00069 -0.00317 -0.00243
Li29 0.00005 0.00003 0.00054
Li30 -0.00004 0.00007 0.00033
N1 -0.23257 -0.21040 -0.19816
N2 -0.00055 -0.00196 -0.00034
N3 0.00214 0.00113 -0.00125
N4 -0.00206 -0.00132 0.00273
N5 -0.00372 -0.00006 0.00016
N6 0.00105 0.00173 0.00180
O1 0.00000 -0.00027 -0.00063
O2 -0.00006 0.00028 -0.00049
O3 0.00097 -0.00044 0.00123
O4 0.00039 -0.00060 -0.00076
O5 -0.00004 0.00010 -0.00022
O6 0.00021 -0.00022 -0.00070
O7 -0.00033 -0.00035 -0.00209
O8 -0.00018 -0.00008 -0.00003
O9 -0.00011 0.00006 -0.00042
O10 -0.00008 0.00010 -0.00053
O11 0.00003 0.00021 -0.00155
O12 -0.00002 0.00082 -0.00072

H6 moved by 0.00232 0.00234 0.01463
H1 -0.00161 0.00082 -0.00019
H2 0.00067 0.00004 0.00064
H3 0.00022 -0.00036 -0.00179
H4 -0.01938 -0.01639 -0.00698
H5 -0.00134 -0.00028 -0.00174
H6 -0.27922 -0.24385 -0.34617
H7 0.00215 0.00118 -0.00147
H8 -0.00049 0.00020 -0.00091
H9 0.00037 -0.00047 0.00079
H10 0.00077 -0.00067 -0.00069
H11 -0.00041 0.00044 -0.00143
H12 -0.00004 0.00107 -0.00028
Li1 -0.00393 -0.00372 0.00100
Li2 0.00032 0.00053 -0.00005
Li3 0.00010 -0.00002 -0.00016
Li4 -0.00025 -0.00007 -0.00066
Li5 0.00026 -0.00057 0.00048
Li6 0.00004 0.00007 0.00017
Li7 0.00007 0.00035 0.00023
Li8 0.00028 0.00341 0.00311
Li9 0.00008 -0.00016 0.00023
Li10 -0.00008 -0.00006 0.00025
Li11 -0.00151 -0.00228 0.01422
Li12 -0.00025 -0.00032 -0.00347
Li13 -0.00018 0.00031 0.00014
Li14 -0.00001 0.00028 0.00013
Li15 -0.00047 0.00024 0.00053
Li16 0.00017 0.00004 0.00013
Li17 -0.00035 -0.00029 0.00007
Li18 -0.00035 -0.00071 0.00135
Li19 -0.00002 -0.00001 0.00043
Li20 0.00001 -0.00010 0.00032
Li21 0.00043 -0.00046 0.00177
Li22 -0.00019 -0.00043 -0.00044
Li23 0.00017 -0.00026 0.00017
Li24 0.00025 -0.00024 -0.00003
Li25 -0.00003 -0.00003 -0.00013
Li26 0.00000 0.00014 0.00031
Li27 0.00017 -0.00015 -0.00011
Li28 0.00307 0.00162 0.00376
Li29 0.00004 0.00001 0.00044
Li30 -0.00004 0.00005 0.00022
N1 0.29455 0.25525 0.33498
N2 0.00080 -0.00009 0.00185
N3 0.00505 0.00627 0.00079
N4 -0.00132 -0.00121 0.00201
N5 -0.00151 -0.00160 0.00004
N6 0.00110 0.00110 0.00231
O1 0.00000 -0.00025 -0.00043
O2 -0.00002 0.00015 -0.00035
O3 0.00240 -0.00103 -0.00108
O4 0.00041 -0.00027 -0.00050
O5 -0.00004 0.00009 -0.00009
O6 0.00021 0.00005 -0.00051
O7 -0.00070 0.00004 -0.00234
O8 -0.00012 -0.00008 -0.00004
O9 -0.00011 0.00005 -0.00023
O10 -0.00008 0.00002 -0.00029
O11 -0.00026 0.00209 0.00003
O12 0.00000 0.00064 -0.00045

H6 moved by -0.00232 -0.00234 -0.01463
H1 0.00225 -0.00247 -0.00244
H2 0.00043 0.00006 0.00185
H3 0.00083 0.00002 -0.00067
H4 0.01752 0.01525 0.00956
H5 -0.00171 -0.00036 -0.00124
H6 0.25683 0.22436 0.33222
H7 0.00200 0.00035 -0.00122
H8 -0.00077 0.00043 0.00334
H9 -0.00214 0.00072 -0.00306
H10 0.00032 -0.00020 0.00203
H11 -0.00036 0.00147 -0.00043
H12 -0.00011 -0.00019 0.00186
Li1 0.00395 0.00384 0.00024
Li2 0.00030 0.00029 -0.00059
Li3 0.00010 0.00005 -0.00041
Li4 0.00020 0.00011 -0.00003
Li5 -0.00015 0.00006 0.00021
Li6 0.00004 0.00005 -0.00011
Li7 0.00007 -0.00030 0.00013
Li8 -0.00014 -0.00324 -0.00241
Li9 0.00004 -0.00012 0.00000
Li10 -0.00004 -0.00003 0.00002
Li11 0.00092 0.00185 -0.01367
Li12 0.00022 -0.00030 -0.00047
Li13 -0.00018 0.00029 -0.00013
Li14 -0.00003 -0.00043 -0.00039
Li15 -0.00050 0.00002 -0.00025
Li16 0.00015 -0.00002 -0.00007
Li17 0.00012 0.00024 -0.00032
Li18 0.00002 0.00111 -0.00086
Li19 0.00003 -0.00011 0.00014
Li20 -0.00003 -0.00020 0.00003
Li21 0.00004 0.00067 -0.00035
Li22 0.00017 0.00008 -0.00060
Li23 0.00017 -0.00030 -0.00005
Li24 -0.00020 0.00028 -0.00042
Li25 0.00034 -0.00048 -0.00032
Li26 0.00000 0.00021 0.00007
Li27 -0.00030 0.00005 0.00024
Li28 -0.00248 -0.00190 -0.00332
Li29 0.00004 0.00008 0.00013
Li30 -0.00004 0.00012 -0.00009
N1 -0.27057 -0.23474 -0.31962
N2 -0.00038 -0.00085 -0.00039
N3 -0.00320 -0.00521 -0.00186
N4 -0.00282 0.00009 -0.00052
N5 -0.00107 0.00043 -0.00008
N6 0.00119 0.00028 0.00007
O1 0.00000 -0.00032 0.00010
O2 -0.00012 0.00048 -0.00020
O3 -0.00202 0.00109 0.00080
O4 0.00048 -0.00048 0.00015
O5 -0.00004 0.00014 0.00041
O6 0.00022 -0.00006 0.00024
O7 0.00041 0.00018 0.00185
O8 -0.00017 0.00019 0.00052
O9 -0.00011 0.00007 0.00031
O10 -0.00007 -0.00028 0.00022
O11 0.00017 -0.00275 -0.00025
O12 -0.00003 0.00049 -0.00004

H7 moved by 0.01500 0.00001 0.00000
H1 0.01319 -0.00400 -0.00959
H2 -0.00026 -0.00080 0.00147
H3 0.00046 -0.00066 -0.00126
H4 -0.00057 -0.00025 0.00122
H5 -0.00199 0.00134 -0.00103
H6 0.00043 0.00075 0.00127
H7 -0.56659 -0.18295 0.10333
H8 -0.00162 0.00002 0.00128
H9 -0.00054 -0.00039 -0.00093
H10 0.00052 -0.00079 0.00029
H11 0.00097 0.00055 -0.00159
H12 -0.00005 0.00037 0.00059
Li1 -0.00013 -0.00005 0.00079
Li2 0.00020 -0.00322 0.00323
Li3 0.00004 -0.00006 -0.00013
Li4 -0.00003 0.00000 -0.00007
Li5 -0.00007 -0.00071 0.00032
Li6 0.00019 -0.00014 0.00035
Li7 0.00007 0.00004 0.00045
Li8 0.00003 0.00027 0.00060
Li9 0.00006 -0.00017 0.00040
Li10 -0.00006 -0.00008 0.00042
Li11 -0.00022 -0.00005 0.00042
Li12 0.00656 0.00083 -0.00378
Li13 -0.00033 0.00012 0.00027
Li14 -0.00002 -0.00005 0.00013
Li15 -0.00189 -0.00078 0.00128
Li16 -0.00006 0.00029 0.00015
Li17 -0.00012 -0.00003 0.00015
Li18 -0.00027 0.00023 0.00066
Li19 0.00000 -0.00001 0.00057
Li20 -0.00001 -0.00011 0.00045
Li21 0.00036 0.00004 0.00104
Li22 0.00006 -0.00027 -0.00039
Li23 0.00035 0.00000 0.00037
Li24 0.00003 0.00001 0.00005
Li25 0.00307 0.00238 0.00057
Li26 0.00004 0.00011 0.00035
Li27 -0.00007 -0.00007 0.00034
Li28 0.00046 -0.00031 0.00045
Li29 0.00004 0.00003 0.00052
Li30 -0.00004 0.00008 0.00031
N1 -0.00014 -0.00048 -0.00040
N2 0.00163 0.00139 0.00036
N3 0.00207 0.00093 -0.00143
N4 0.54386 0.18484 -0.09785
N5 -0.00121 0.00075 -0.00097
N6 0.00062 0.00083 0.00230
O1 0.00000 -0.00009 -0.00067
O2 -0.00007 0.00031 -0.00082
O3 0.00015 0.00010 -0.00064
O4 0.00030 -0.00021 -0.00029
O5 -0.00003 0.00008 -0.00046
O6 0.00022 -0.00002 -0.00066
O7 -0.00005 0.00002 -0.00081
O8 0.00082 0.00007 -0.00145
O9 -0.00012 -0.00007 -0.00042
O10 -0.00007 -0.00011 -0.00057
O11 -0.00005 -0.00029 -0.00065
O12 -0.00032 0.00058 -0.00002

H7 moved by -0.01500 -0.00001 0.00000
H1 -0.01272 0.00233 0.00680
H2 0.00136 0.00088 0.00102
H3 0.00058 0.00035 -0.00120
H4 -0.00040 -0.00013 0.00165
H5 -0.00101 -0.00190 -0.00201
H6 0.00065 -0.00018 0.00124
H7 0.52389 0.16469 -0.09349
H8 0.00033 0.00056 0.00105
H9 -0.00126 0.00059 -0.00140
H10 0.00056 -0.00010 0.00103
H11 -0.00177 0.00136 -0.00022
H12 -0.00012 0.00053 0.00101
Li1 0.00010 0.00011 0.00039
Li2 0.00040 0.00401 -0.00388
Li3 0.00015 0.00009 -0.00044
Li4 -0.00002 0.00003 -0.00061
Li5 0.00019 0.00020 0.00034
Li6 -0.00012 0.00026 -0.00030
Li7 0.00007 0.00000 -0.00009
Li8 0.00004 -0.00007 0.00010
Li9 0.00006 -0.00011 -0.00017
Li10 -0.00006 -0.00002 -0.00015
Li11 -0.00024 -0.00023 -0.00008
Li12 -0.00650 -0.00149 -0.00011
Li13 -0.00003 0.00048 -0.00025
Li14 -0.00002 -0.00010 -0.00039
Li15 0.00097 0.00088 -0.00084
Li16 0.00037 -0.00026 -0.00008
Li17 -0.00011 -0.00002 -0.00039
Li18 -0.00006 0.00018 -0.00015
Li19 0.00001 -0.00011 0.00001
Li20 -0.00002 -0.00019 -0.00010
Li21 0.00011 0.00017 0.00040
Li22 -0.00009 -0.00009 -0.00069
Li23 -0.00001 -0.00055 -0.00026
Li24 0.00002 0.00003 -0.00050
Li25 -0.00276 -0.00287 -0.00109
Li26 -0.00004 0.00024 0.00003
Li27 -0.00007 -0.00004 -0.00019
Li28 0.00015 -0.00005 -0.00002
Li29 0.00004 0.00005 0.00005
Li30 -0.00004 0.00010 -0.00017
N1 -0.00028 0.00009 -0.00073
N2 -0.00118 -0.00228 0.00124
N3 -0.00019 0.00017 0.00037
N4 -0.50102 -0.16603 0.08697
N5 -0.00134 -0.00182 0.00089
N6 0.00168 0.00052 0.00006
O1 0.00000 -0.00048 0.00033
O2 -0.00007 0.00032 0.00026
O3 0.00019 -0.00002 0.00037
O4 0.00060 -0.00052 -0.00005
O5 -0.00006 0.00015 0.00077
O6 0.00021 0.00000 0.00039
O7 -0.00024 0.00017 0.00033
O8 -0.00116 0.00004 0.00188
O9 -0.00010 0.00019 0.00049
O10 -0.00007 -0.00015 0.00049
O11 -0.00004 -0.00038 0.00041
O12 0.00030 0.00053 -0.00046

H7 moved by 0.00466 0.01426 0.00000
H1 0.04568 0.01350 -0.01223
H2 0.00077 0.00032 0.00048
H3 0.00073 -0.00148 -0.00172
H4 -0.00068 0.00001 0.00135
H5 -0.00013 0.00938 -0.00157
H6 0.00055 0.00078 0.00161
H7 -0.34009 -0.15279 0.04512
H8 -0.00017 -0.00172 0.00159
H9 0.00015 0.00389 0.00042
H10 -0.00012 -0.00008 0.00121
H11 -0.00089 0.00081 -0.00161
H12 -0.00001 0.00089 0.00062
Li1 0.00012 0.00024 0.00051
Li2 -0.00028 0.00161 0.00100
Li3 0.00017 0.00019 -0.00013
Li4 -0.00002 0.00005 -0.00034
Li5 -0.00046 0.00112 0.00107
Li6 -0.00005 0.00023 -0.00004
Li7 0.00007 0.00004 0.00023
Li8 -0.00006 0.00028 0.00054
Li9 0.00006 -0.00011 0.00011
Li10 -0.00006 -0.00002 0.00013
Li11 -0.00015 0.00002 0.00036
Li12 -0.00164 -0.00189 -0.00325
Li13 -0.00010 0.00048 -0.00024
Li14 -0.00003 -0.00006 -0.00008
Li15 -0.00075 0.00461 -0.00849
Li16 0.00029 -0.00047 0.00021
Li17 -0.00012 -0.00007 -0.00009
Li18 0.00009 -0.00019 0.00020
Li19 0.00001 -0.00011 0.00032
Li20 -0.00001 -0.00020 0.00020
Li21 0.00001 -0.00030 0.00065
Li22 0.00052 0.00089 0.00026
Li23 0.00002 -0.00064 0.00012
Li24 0.00003 -0.00002 -0.00019
Li25 -0.00095 -0.00207 0.00078
Li26 -0.00007 0.00035 0.00034
Li27 -0.00007 -0.00003 0.00007
Li28 0.00015 0.00002 0.00004
Li29 0.00005 0.00006 0.00034
Li30 -0.00004 0.00011 0.00012
N1 -0.00004 -0.00088 -0.00053
N2 0.00403 -0.00383 -0.00004
N3 0.00137 0.00183 -0.00222
N4 0.29105 0.12584 -0.02860
N5 -0.00140 -0.00085 0.00111
N6 0.00133 0.00090 0.00164
O1 -0.00001 -0.00050 -0.00022
O2 -0.00007 0.00031 -0.00032
O3 0.00015 -0.00019 -0.00017
O4 0.00013 -0.00143 -0.00044
O5 -0.00002 0.00020 0.00023
O6 0.00022 0.00001 -0.00023
O7 -0.00011 0.00021 -0.00040
O8 0.00067 0.00080 0.00195
O9 -0.00010 0.00017 -0.00015
O10 -0.00007 -0.00014 -0.00007
O11 -0.00005 -0.00023 -0.00006
O12 0.00020 0.00031 -0.00164

H7 moved by -0.00466 -0.01426 0.00000
H1 -0.04375 -0.01489 0.01019
H2 0.00036 -0.00022 0.00203
H3 0.00033 0.00112 -0.00073
H4 -0.00028 -0.00039 0.00153
H5 -0.00289 -0.01027 -0.00142
H6 0.00053 -0.00022 0.00091
H7 0.32833 0.15708 -0.04467
H8 -0.00109 0.00226 0.00071
H9 -0.00194 -0.00361 -0.00266
H10 0.00118 -0.00082 0.00012
H11 0.00011 0.00110 -0.00018
H12 -0.00016 0.00002 0.00098
Li1 -0.00014 -0.00016 0.00066
Li2 0.00096 -0.00078 -0.00167
Li3 0.00002 -0.00015 -0.00045
Li4 -0.00003 -0.00001 -0.00035
Li5 0.00059 -0.00164 -0.00041
Li6 0.00013 -0.00011 0.00009
Li7 0.00006 0.00001 0.00012
Li8 0.00014 -0.00010 0.00016
Li9 0.00006 -0.00017 0.00011
Li10 -0.00006 -0.00008 0.00013
Li11 -0.00032 -0.00030 -0.00004
Li12 0.00149 0.00135 -0.00071
Li13 -0.00027 0.00011 0.00024
Li14 -0.00002 -0.00009 -0.00019
Li15 -0.00028 -0.00448 0.00867
Li16 0.00002 0.00049 -0.00016
Li17 -0.00011 0.00002 -0.00016
Li18 -0.00041 0.00061 0.00030
Li19 0.00000 0.00000 0.00025
Li20 -0.00001 -0.00010 0.00014
Li21 0.00045 0.00052 0.00077
Li22 -0.00056 -0.00124 -0.00135
Li23 0.00032 0.00009 -0.00001
Li24 0.00002 0.00006 -0.00027
Li25 0.00119 0.00161 -0.00122
Li26 0.00007 0.00000 0.00003
Li27 -0.00007 -0.00008 0.00006
Li28 0.00045 -0.00038 0.00037
Li29 0.00004 0.00002 0.00022
Li30 -0.00004 0.00007 0.00000
N1 -0.00039 0.00051 -0.00062
N2 -0.00347 0.00291 0.00155
N3 0.00052 -0.00070 0.00116
N4 -0.28033 -0.12962 0.02660
N5 -0.00116 -0.00030 -0.00113
N6 0.00081 0.00037 0.00062
O1 0.00001 -0.00007 -0.00009
O2 -0.00007 0.00033 -0.00023
O3 0.00018 0.00027 -0.00008
O4 0.00075 0.00068 0.00013
O5 -0.00007 0.00004 0.00011
O6 0.00022 -0.00003 -0.00002
O7 -0.00018 -0.00001 -0.00006
O8 -0.00098 -0.00068 -0.00148
O9 -0.00012 -0.00005 0.00024
O10 -0.00007 -0.00012 0.00002
O11 -0.00004 -0.00044 -0.00016
O12 -0.00022 0.00080 0.00116

H7 moved by 0.00232 0.00234 0.01463
H1 0.04503 0.01555 -0.00621
H2 -0.00007 -0.00110 0.00137
H3 0.00037 -0.00025 -0.00135
H4 -0.00069 -0.00048 0.00107
H5 -0.00187 0.00189 -0.00488
H6 0.00070 0.00101 0.00107
H7 -0.00999 -0.02703 -0.04848
H8 -0.00175 0.00010 0.00561
H9 -0.00067 0.00011 -0.00178
H10 -0.00005 -0.00051 0.00008
H11 -0.00044 0.00014 -0.00128
H12 -0.00009 0.00049 0.00045
Li1 -0.00011 -0.00004 0.00085
Li2 -0.00006 0.00116 -0.00054
Li3 0.00024 0.00015 0.00005
Li4 -0.00003 0.00001 0.00011
Li5 0.00024 0.00064 0.00028
Li6 0.00024 -0.00016 0.00015
Li7 0.00007 0.00007 0.00067
Li8 -0.00024 0.00055 0.00090
Li9 0.00007 -0.00017 0.00060
Li10 -0.00007 -0.00008 0.00060
Li11 0.00000 0.00021 0.00068
Li12 0.00322 -0.00130 -0.00264
Li13 -0.00044 0.00003 0.00055
Li14 -0.00003 -0.00003 0.00035
Li15 -0.00061 -0.00944 0.00698
Li16 0.00011 0.00028 0.00137
Li17 -0.00012 -0.00006 0.00037
Li18 -0.00005 -0.00007 0.00101
Li19 0.00000 -0.00004 0.00079
Li20 -0.00001 -0.00013 0.00068
Li21 0.00016 -0.00023 0.00129
Li22 -0.00018 -0.00014 -0.00069
Li23 0.00024 -0.00017 0.00047
Li24 0.00003 -0.00001 0.00027
Li25 -0.00029 -0.00144 -0.00051
Li26 -0.00012 0.00030 0.00051
Li27 -0.00006 -0.00006 0.00052
Li28 0.00045 -0.00031 0.00052
Li29 0.00004 0.00005 0.00075
Li30 -0.00004 0.00010 0.00052
N1 -0.00023 -0.00057 0.00009
N2 -0.00024 0.00102 0.00110
N3 0.00184 0.00071 -0.00115
N4 -0.03170 0.01804 0.04480
N5 -0.00122 0.00092 -0.00056
N6 0.00086 0.00070 0.00466
O1 0.00001 -0.00020 -0.00107
O2 -0.00007 0.00030 -0.00123
O3 0.00015 -0.00011 -0.00103
O4 0.00099 -0.00064 0.00013
O5 -0.00015 0.00021 -0.00085
O6 0.00022 -0.00002 -0.00111
O7 -0.00006 0.00002 -0.00132
O8 -0.00416 0.00110 -0.00147
O9 -0.00009 -0.00011 -0.00091
O10 -0.00007 -0.00011 -0.00097
O11 -0.00005 -0.00012 -0.00101
O12 0.00069 -0.00059 -0.00133

H7 moved by -0.00232 -0.00234 -0.01463
H1 -0.04439 -0.01647 0.00305
H2 0.00118 0.00117 0.00112
H3 0.00067 -0.00007 -0.00114
H4 -0.00028 0.00011 0.00180
H5 -0.00122 -0.00239 0.00195
H6 0.00037 -0.00043 0.00144
H7 0.02136 0.03052 0.04458
H8 0.00042 0.00044 -0.00317
H9 -0.00113 0.00009 -0.00055
H10 0.00113 -0.00036 0.00123
H11 -0.00035 0.00174 -0.00062
H12 -0.00009 0.00043 0.00114
Li1 0.00010 0.00012 0.00031
Li2 0.00081 -0.00025 -0.00005
Li3 -0.00005 -0.00012 -0.00062
Li4 -0.00002 0.00003 -0.00080
Li5 -0.00012 -0.00116 0.00046
Li6 -0.00017 0.00029 -0.00011
Li7 0.00007 -0.00002 -0.00032
Li8 0.00032 -0.00035 -0.00020
Li9 0.00005 -0.00010 -0.00038
Li10 -0.00005 -0.00002 -0.00034
Li11 -0.00046 -0.00048 -0.00035
Li12 -0.00321 0.00065 -0.00141
Li13 0.00008 0.00057 -0.00054
Li14 -0.00002 -0.00012 -0.00062
Li15 -0.00046 0.00996 -0.00671
Li16 0.00020 -0.00029 -0.00135
Li17 -0.00011 0.00001 -0.00062
Li18 -0.00026 0.00047 -0.00051
Li19 0.00001 -0.00008 -0.00022
Li20 -0.00001 -0.00017 -0.00034
Li21 0.00030 0.00043 0.00014
Li22 0.00016 -0.00020 -0.00031
Li23 0.00010 -0.00040 -0.00037
Li24 0.00001 0.00005 -0.00073
Li25 0.00067 0.00085 0.00013
Li26 0.00012 0.00005 -0.00013
Li27 -0.00007 -0.00004 -0.00039
Li28 0.00016 -0.00004 -0.00011
Li29 0.00005 0.00003 -0.00018
Li30 -0.00004 0.00008 -0.00040
N1 -0.00017 0.00016 -0.00121
N2 0.00073 -0.00188 0.00043
N3 0.00003 0.00042 0.00011
N4 0.02041 -0.02208 -0.04162
N5 -0.00134 -0.00202 0.00056
N6 0.00140 0.00058 -0.00231
O1 -0.00002 -0.00037 0.00075
O2 -0.00007 0.00033 0.00069
O3 0.00019 0.00018 0.00078
O4 -0.00010 -0.00017 -0.00049
O5 0.00007 0.00002 0.00119
O6 0.00021 0.00000 0.00086
O7 -0.00023 0.00018 0.00085
O8 0.00388 -0.00101 0.00198
O9 -0.00013 0.00023 0.00099
O10 -0.00007 -0.00015 0.00092
O11 -0.00004 -0.00054 0.00080
O12 -0.00073 0.00177 0.00083

H8 moved by 0.01500 0.00001 0.00000
H1 0.00067 0.00043 -0.00254
H2 -0.00041 -0.00140 0.00212
H3 0.00053 -0.00019 -0.00136
H4 -0.00053 0.00003 0.00134
H5 -0.00233 0.00015 -0.00090
H6 0.00024 0.00259 0.00110
H7 0.00110 0.00158 -0.00241
H8 -0.38916 0.10846 0.24467
H9 -0.00141 -0.00033 -0.00123
H10 0.02838 -0.00749 -0.02265
H11 -0.00040 0.00111 -0.00103
H12 0.00099 0.00076 0.00060
Li1 0.00004 0.00020 0.00087
Li2 0.00084 0.00076 -0.00029
Li3 0.00011 0.00004 -0.00013
Li4 0.00001 0.00000 -0.00027
Li5 -0.00006 -0.00019 0.00073
Li6 0.00004 0.00010 0.00009
Li7 0.00028 0.00012 0.00018
Li8 0.00062 0.00284 0.00445
Li9 0.00006 -0.00014 0.00022
Li10 -0.00006 -0.00005 0.00024
Li11 -0.00176 0.00079 0.00172
Li12 0.00878 0.00059 -0.00193
Li13 -0.00019 0.00034 0.00008
Li14 -0.00025 0.00004 -0.00009
Li15 -0.00101 0.00038 0.00028
Li16 0.00013 -0.00009 0.00012
Li17 -0.00030 -0.00012 -0.00002
Li18 -0.00300 -0.00048 -0.00012
Li19 0.00001 -0.00006 0.00041
Li20 -0.00002 -0.00015 0.00030
Li21 0.00251 -0.00169 0.00164
Li22 0.00012 0.00001 -0.00014
Li23 0.00017 -0.00034 0.00016
Li24 0.00021 -0.00005 -0.00012
Li25 0.00068 -0.00076 0.00005
Li26 -0.00001 0.00020 0.00035
Li27 -0.00011 -0.00007 0.00014
Li28 0.00033 -0.00020 0.00050
Li29 0.00004 0.00004 0.00042
Li30 -0.00003 0.00008 0.00020
N1 0.00093 -0.00266 -0.00130
N2 0.00041 0.00017 0.00027
N3 0.35563 -0.10214 -0.22360
N4 -0.00264 -0.00199 0.00322
N5 -0.00118 -0.00043 -0.00079
N6 0.00082 -0.00123 -0.00103
O1 0.00000 -0.00031 -0.00040
O2 -0.00007 0.00022 -0.00049
O3 0.00016 0.00097 0.00020
O4 0.00042 -0.00087 -0.00042
O5 -0.00005 0.00012 -0.00004
O6 0.00023 -0.00003 -0.00035
O7 -0.00013 -0.00001 -0.00191
O8 -0.00018 0.00013 0.00011
O9 -0.00011 0.00007 -0.00022
O10 -0.00008 0.00000 -0.00025
O11 -0.00017 -0.00055 -0.00016
O12 -0.00004 0.00079 -0.00066

H8 moved by -0.01500 -0.00001 0.00000
H1 -0.00008 -0.00206 -0.00017
H2 0.00149 0.00152 0.00042
H3 0.00053 -0.00014 -0.00111
H4 -0.00043 -0.00039 0.00155
H5 -0.00071 -0.00080 -0.00208
H6 0.00084 -0.00208 0.00147
H7 0.00304 -0.00002 -0.00024
H8 0.41039 -0.11745 -0.26771
H9 -0.00037 0.00057 -0.00105
H10 -0.02770 0.00743 0.02444
H11 -0.00037 0.00080 -0.00082
H12 -0.00114 0.00012 0.00099
Li1 -0.00007 -0.00014 0.00030
Li2 -0.00020 0.00008 -0.00037
Li3 0.00008 -0.00001 -0.00045
Li4 -0.00006 0.00004 -0.00042
Li5 0.00018 -0.00033 -0.00004
Li6 0.00003 0.00003 -0.00005
Li7 -0.00015 -0.00008 0.00016
Li8 -0.00059 -0.00264 -0.00379
Li9 0.00006 -0.00014 0.00000
Li10 -0.00006 -0.00005 0.00002
Li11 0.00131 -0.00120 -0.00156
Li12 -0.00895 -0.00133 -0.00207
Li13 -0.00018 0.00026 -0.00007
Li14 0.00021 -0.00019 -0.00019
Li15 0.00003 -0.00011 0.00000
Li16 0.00018 0.00011 -0.00008
Li17 0.00007 0.00007 -0.00024
Li18 0.00268 0.00101 0.00048
Li19 0.00000 -0.00006 0.00015
Li20 -0.00001 -0.00015 0.00004
Li21 -0.00209 0.00190 -0.00017
Li22 -0.00015 -0.00036 -0.00091
Li23 0.00017 -0.00022 -0.00006
Li24 -0.00017 0.00009 -0.00033
Li25 -0.00037 0.00024 -0.00052
Li26 0.00001 0.00015 0.00002
Li27 -0.00003 -0.00003 -0.00001
Li28 0.00029 -0.00017 -0.00007
Li29 0.00005 0.00005 0.00014
Li30 -0.00005 0.00010 -0.00008
N1 -0.00132 0.00238 0.00014
N2 0.00007 -0.00115 0.00128
N3 -0.37574 0.11204 0.24760
N4 -0.00145 0.00088 -0.00160
N5 -0.00133 -0.00072 0.00071
N6 0.00146 0.00266 0.00343
O1 0.00000 -0.00026 0.00009
O2 -0.00007 0.00042 -0.00004
O3 0.00018 -0.00090 -0.00047
O4 0.00047 0.00011 0.00010
O5 -0.00004 0.00011 0.00038
O6 0.00021 0.00001 0.00011
O7 -0.00013 0.00021 0.00154
O8 -0.00011 -0.00003 0.00040
O9 -0.00011 0.00005 0.00032
O10 -0.00007 -0.00027 0.00021
O11 0.00007 -0.00012 -0.00006
O12 0.00001 0.00034 0.00020

H8 moved by 0.00466 0.01426 0.00000
H1 0.00159 0.00054 -0.00223
H2 -0.00107 0.00613 0.00246
H3 0.00049 0.00032 -0.00139
H4 -0.00061 -0.00063 0.00133
H5 -0.00257 0.00035 -0.00025
H6 0.00184 0.00565 0.00014
H7 0.00154 -0.00088 -0.00145
H8 -0.02099 -0.03216 0.03710
H9 -0.00038 0.00088 -0.00151
H10 -0.02716 0.00667 0.01460
H11 -0.00047 0.00161 -0.00071
H12 0.00080 0.00079 0.00141
Li1 0.00064 0.00086 0.00038
Li2 0.00038 0.00055 -0.00044
Li3 0.00009 0.00005 -0.00015
Li4 0.00004 0.00005 -0.00041
Li5 -0.00041 0.00017 0.00063
Li6 0.00003 0.00009 0.00007
Li7 0.00034 0.00035 0.00027
Li8 0.00139 0.00367 0.00098
Li9 0.00006 -0.00013 0.00017
Li10 -0.00006 -0.00004 0.00020
Li11 -0.00175 0.00295 0.00519
Li12 0.00591 -0.00131 -0.00054
Li13 -0.00017 0.00033 0.00005
Li14 -0.00029 0.00025 0.00004
Li15 -0.00058 0.00021 -0.00009
Li16 0.00013 -0.00010 0.00014
Li17 -0.00032 -0.00039 -0.00001
Li18 -0.00170 -0.00234 -0.00533
Li19 0.00000 -0.00003 0.00040
Li20 -0.00001 -0.00012 0.00029
Li21 0.00326 -0.00221 -0.00067
Li22 0.00046 0.00030 -0.00016
Li23 0.00017 -0.00035 0.00016
Li24 0.00022 -0.00035 0.00004
Li25 0.00065 -0.00091 0.00012
Li26 0.00001 0.00021 0.00032
Li27 -0.00013 -0.00002 0.00000
Li28 -0.00034 0.00051 -0.00035
Li29 0.00005 0.00000 0.00041
Li30 -0.00005 0.00005 0.00019
N1 -0.00275 -0.00270 0.00027
N2 -0.00002 -0.00174 0.00138
N3 0.04368 0.01399 -0.04918
N4 -0.00330 0.00067 0.00219
N5 -0.00006 -0.00128 -0.00017
N6 0.00095 -0.00140 -0.00219
O1 0.00000 -0.00030 -0.00034
O2 -0.00007 0.00010 -0.00042
O3 0.00034 0.00024 0.00090
O4 0.00045 -0.00082 -0.00040
O5 -0.00004 0.00011 0.00000
O6 0.00023 -0.00002 -0.00047
O7 0.00027 0.00045 -0.00295
O8 -0.00019 0.00026 0.00021
O9 -0.00011 0.00008 -0.00021
O10 -0.00008 0.00013 -0.00013
O11 -0.00043 0.00021 0.00061
O12 -0.00007 0.00060 -0.00061

H8 moved by -0.00466 -0.01426 0.00000
H1 -0.00098 -0.00221 -0.00044
H2 0.00229 -0.00611 0.00001
H3 0.00055 -0.00065 -0.00108
H4 -0.00037 0.00026 0.00153
H5 -0.00047 -0.00099 -0.00275
H6 -0.00068 -0.00498 0.00237
H7 0.00265 0.00243 -0.00114
H8 0.01310 0.03343 -0.03034
H9 -0.00140 -0.00065 -0.00080
H10 0.02790 -0.00803 -0.01377
H11 -0.00030 0.00028 -0.00116
H12 -0.00099 0.00009 0.00018
Li1 -0.00065 -0.00080 0.00081
Li2 0.00024 0.00026 -0.00018
Li3 0.00010 -0.00002 -0.00041
Li4 -0.00008 -0.00001 -0.00027
Li5 0.00053 -0.00069 0.00005
Li6 0.00005 0.00003 -0.00001
Li7 -0.00020 -0.00031 0.00008
Li8 -0.00141 -0.00350 -0.00022
Li9 0.00007 -0.00015 0.00006
Li10 -0.00007 -0.00006 0.00008
Li11 0.00132 -0.00331 -0.00484
Li12 -0.00603 0.00075 -0.00352
Li13 -0.00019 0.00027 -0.00003
Li14 0.00025 -0.00041 -0.00030
Li15 -0.00037 0.00003 0.00039
Li16 0.00018 0.00012 -0.00009
Li17 0.00010 0.00035 -0.00024
Li18 0.00147 0.00288 0.00581
Li19 0.00001 -0.00009 0.00018
Li20 -0.00001 -0.00018 0.00006
Li21 -0.00290 0.00246 0.00222
Li22 -0.00049 -0.00065 -0.00090
Li23 0.00017 -0.00021 -0.00004
Li24 -0.00018 0.00040 -0.00048
Li25 -0.00035 0.00042 -0.00057
Li26 0.00000 0.00014 0.00006
Li27 -0.00001 -0.00009 0.00014
Li28 0.00095 -0.00087 0.00079
Li29 0.00004 0.00009 0.00017
Li30 -0.00003 0.00014 -0.00005
N1 0.00234 0.00238 -0.00139
N2 0.00051 0.00082 0.00019
N3 -0.03500 -0.01325 0.04413
N4 -0.00080 -0.00174 -0.00074
N5 -0.00238 0.00010 0.00016
N6 0.00133 0.00278 0.00461
O1 0.00000 -0.00027 0.00000
O2 -0.00007 0.00054 -0.00014
O3 0.00000 -0.00015 -0.00120
O4 0.00044 0.00008 0.00005
O5 -0.00004 0.00013 0.00031
O6 0.00020 0.00000 0.00020
O7 -0.00058 -0.00025 0.00253
O8 -0.00010 -0.00016 0.00026
O9 -0.00011 0.00004 0.00028
O10 -0.00007 -0.00040 0.00005
O11 0.00033 -0.00087 -0.00090
O12 0.00004 0.00052 0.00013

H8 moved by 0.00232 0.00234 0.01463
H1 0.00004 -0.00074 -0.00170
H2 -0.00068 -0.00005 -0.00095
H3 0.00016 -0.00008 -0.00163
H4 -0.00093 -0.00084 0.00064
H5 -0.00201 0.00069 -0.00098
H6 0.00067 0.00307 -0.00136
H7 0.00200 0.00100 0.00280
H8 0.20964 -0.04058 -0.19806
H9 -0.00076 -0.00056 -0.00164
H10 0.02448 -0.01250 -0.01278
H11 -0.00038 0.00062 -0.00139
H12 0.00023 0.00180 -0.00007
Li1 0.00028 -0.00001 0.00156
Li2 0.00001 -0.00016 0.00033
Li3 0.00009 0.00001 0.00008
Li4 0.00007 -0.00006 -0.00001
Li5 -0.00005 -0.00016 0.00056
Li6 0.00004 0.00002 0.00044
Li7 0.00041 0.00016 0.00030
Li8 0.00343 -0.00155 0.00249
Li9 0.00006 -0.00015 0.00051
Li10 -0.00006 -0.00006 0.00053
Li11 -0.00311 0.00450 0.00753
Li12 0.00418 0.00096 -0.00434
Li13 -0.00019 0.00025 0.00041
Li14 -0.00039 0.00003 0.00017
Li15 -0.00021 -0.00034 0.00077
Li16 0.00015 0.00008 0.00046
Li17 -0.00039 -0.00006 0.00033
Li18 -0.00261 -0.00551 0.00929
Li19 0.00002 -0.00005 0.00070
Li20 -0.00003 -0.00013 0.00059
Li21 0.00328 0.00199 0.00219
Li22 0.00013 -0.00006 -0.00030
Li23 0.00018 -0.00023 0.00046
Li24 0.00030 -0.00001 -0.00001
Li25 0.00007 0.00022 0.00045
Li26 0.00001 0.00017 0.00055
Li27 -0.00016 -0.00012 0.00040
Li28 0.00018 -0.00005 0.00107
Li29 0.00003 0.00004 0.00070
Li30 -0.00002 0.00008 0.00049
N1 -0.00112 -0.00402 0.00020
N2 0.00039 0.00054 0.00142
N3 -0.23134 0.05032 0.19654
N4 -0.00203 -0.00061 0.00015
N5 -0.00316 0.00228 0.00203
N6 0.00094 -0.00085 0.00101
O1 0.00000 -0.00026 -0.00096
O2 -0.00006 0.00020 -0.00107
O3 0.00051 0.00157 -0.00033
O4 0.00044 -0.00017 -0.00095
O5 -0.00004 0.00011 -0.00066
O6 0.00015 -0.00007 -0.00087
O7 -0.00312 -0.00026 -0.00379
O8 -0.00003 0.00011 -0.00077
O9 -0.00011 0.00004 -0.00077
O10 -0.00007 0.00007 -0.00084
O11 0.00037 -0.00089 -0.00109
O12 -0.00005 0.00039 -0.00094

H8 moved by -0.00232 -0.00234 -0.01463
H1 0.00055 -0.00093 -0.00097
H2 0.00179 0.00025 0.00348
H3 0.00089 -0.00025 -0.00084
H4 -0.00004 0.00047 0.00224
H5 -0.00105 -0.00135 -0.00200
H6 0.00040 -0.00253 0.00383
H7 0.00216 0.00054 -0.00554
H8 -0.20112 0.04089 0.20079
H9 -0.00103 0.00080 -0.00066
H10 -0.02259 0.01165 0.01404
H11 -0.00039 0.00131 -0.00046
H12 -0.00038 -0.00090 0.00169
Li1 -0.00030 0.00009 -0.00041
Li2 0.00062 0.00099 -0.00098
Li3 0.00011 0.00002 -0.00064
Li4 -0.00013 0.00010 -0.00067
Li5 0.00017 -0.00036 0.00014
Li6 0.00003 0.00011 -0.00038
Li7 -0.00027 -0.00011 0.00006
Li8 -0.00344 0.00178 -0.00175
Li9 0.00006 -0.00012 -0.00028
Li10 -0.00006 -0.00004 -0.00026
Li11 0.00269 -0.00460 -0.00709
Li12 -0.00419 -0.00160 0.00045
Li13 -0.00017 0.00034 -0.00039
Li14 0.00034 -0.00017 -0.00043
Li15 -0.00076 0.00060 -0.00049
Li16 0.00016 -0.00006 -0.00041
Li17 0.00016 0.00000 -0.00057
Li18 0.00228 0.00568 -0.00869
Li19 -0.00001 -0.00007 -0.00013
Li20 0.00001 -0.00016 -0.00024
Li21 -0.00284 -0.00181 -0.00079
Li22 -0.00015 -0.00029 -0.00075
Li23 0.00016 -0.00033 -0.00035
Li24 -0.00025 0.00004 -0.00044
Li25 0.00024 -0.00074 -0.00090
Li26 -0.00001 0.00018 -0.00017
Li27 0.00002 0.00002 -0.00026
Li28 0.00043 -0.00029 -0.00068
Li29 0.00006 0.00004 -0.00013
Li30 -0.00006 0.00009 -0.00035
N1 0.00068 0.00358 -0.00131
N2 0.00010 -0.00151 0.00013
N3 0.22270 -0.04889 -0.19803
N4 -0.00202 -0.00044 0.00136
N5 0.00063 -0.00345 -0.00205
N6 0.00135 0.00222 0.00130
O1 0.00000 -0.00031 0.00062
O2 -0.00008 0.00043 0.00051
O3 -0.00015 -0.00152 0.00007
O4 0.00045 -0.00059 0.00060
O5 -0.00004 0.00012 0.00098
O6 0.00028 0.00005 0.00060
O7 0.00273 0.00046 0.00328
O8 -0.00026 -0.00001 0.00125
O9 -0.00011 0.00008 0.00084
O10 -0.00008 -0.00033 0.00077
O11 -0.00045 0.00024 0.00089
O12 0.00002 0.00074 0.00045

H9 moved by 0.01500 0.00001 0.00000
H1 0.00288 -0.00339 0.00053
H2 0.00056 0.00000 0.00162
H3 0.03713 -0.01500 0.03170
H4 0.00050 -0.00051 0.00185
H5 -0.00158 -0.00009 -0.00131
H6 -0.00069 0.00005 0.00275
H7 0.00244 0.00176 -0.00132
H8 -0.00115 0.00099 0.00131
H9 -0.35294 0.13611 -0.24505
H10 0.00220 0.00027 -0.00034
H11 -0.00017 0.00279 0.00047
H12 -0.00058 -0.00028 0.00092
Li1 0.00012 -0.00001 0.00033
Li2 0.00250 -0.00195 -0.00087
Li3 0.00035 0.00023 -0.00051
Li4 -0.00002 0.00001 -0.00065
Li5 0.00071 0.00286 -0.00285
Li6 0.00028 -0.00015 -0.00033
Li7 0.00007 0.00001 -0.00016
Li8 0.00035 -0.00004 -0.00017
Li9 0.00007 -0.00017 -0.00023
Li10 -0.00007 -0.00008 -0.00021
Li11 -0.00051 -0.00027 -0.00031
Li12 0.00039 0.00036 -0.00079
Li13 -0.00042 0.00006 -0.00032
Li14 -0.00003 -0.00009 -0.00047
Li15 -0.00289 -0.00124 0.00037
Li16 0.00017 -0.00001 -0.00019
Li17 -0.00012 0.00000 -0.00047
Li18 -0.00038 0.00044 -0.00014
Li19 0.00001 -0.00006 -0.00001
Li20 -0.00001 -0.00015 -0.00013
Li21 0.00042 0.00030 0.00044
Li22 -0.00147 0.00127 -0.00214
Li23 0.00016 -0.00028 -0.00015
Li24 0.00003 0.00005 -0.00056
Li25 0.00024 -0.00014 -0.00049
Li26 -0.00026 0.00043 -0.00012
Li27 -0.00007 -0.00006 -0.00024
Li28 0.00018 -0.00027 -0.00010
Li29 0.00003 0.00008 -0.00006
Li30 -0.00003 0.00013 -0.00028
N1 0.00035 0.00024 -0.00011
N2 0.31020 -0.12076 0.21196
N3 0.00031 -0.00098 0.00066
N4 -0.00097 -0.00102 -0.00084
N5 -0.00103 -0.00009 -0.00041
N6 0.00227 -0.00182 0.00003
O1 0.00002 -0.00030 0.00054
O2 -0.00007 0.00033 0.00037
O3 0.00017 0.00018 0.00055
O4 0.00058 -0.00047 0.00241
O5 -0.00005 0.00032 0.00078
O6 0.00022 -0.00002 0.00053
O7 -0.00012 0.00014 0.00047
O8 -0.00029 0.00017 0.00026
O9 -0.00010 -0.00012 0.00066
O10 -0.00007 -0.00013 0.00064
O11 -0.00005 -0.00054 0.00051
O12 0.00011 0.00108 -0.00046

H9 moved by -0.01500 -0.00001 0.00000
H1 -0.00226 0.00170 -0.00317
H2 0.00054 0.00008 0.00088
H3 -0.03715 0.01573 -0.03450
H4 -0.00149 0.00015 0.00101
H5 -0.00146 -0.00054 -0.00168
H6 0.00173 0.00055 -0.00029
H7 0.00172 -0.00021 -0.00136
H8 -0.00012 -0.00043 0.00109
H9 0.36596 -0.14712 0.26490
H10 -0.00114 -0.00115 0.00170
H11 -0.00064 -0.00086 -0.00237
H12 0.00042 0.00118 0.00066
Li1 -0.00014 0.00008 0.00084
Li2 -0.00192 0.00276 0.00018
Li3 -0.00017 -0.00020 -0.00006
Li4 -0.00003 0.00003 -0.00003
Li5 -0.00065 -0.00337 0.00357
Li6 -0.00020 0.00028 0.00038
Li7 0.00006 0.00004 0.00051
Li8 -0.00028 0.00024 0.00087
Li9 0.00005 -0.00011 0.00046
Li10 -0.00005 -0.00002 0.00048
Li11 0.00006 0.00000 0.00063
Li12 -0.00042 -0.00103 -0.00315
Li13 0.00006 0.00053 0.00033
Li14 -0.00002 -0.00006 0.00020
Li15 0.00192 0.00161 0.00004
Li16 0.00014 0.00002 0.00024
Li17 -0.00011 -0.00005 0.00022
Li18 0.00006 -0.00004 0.00065
Li19 0.00000 -0.00006 0.00059
Li20 -0.00001 -0.00015 0.00048
Li21 0.00004 -0.00010 0.00100
Li22 0.00145 -0.00174 0.00125
Li23 0.00018 -0.00028 0.00026
Li24 0.00002 -0.00001 0.00012
Li25 0.00008 -0.00039 0.00003
Li26 0.00027 -0.00009 0.00049
Li27 -0.00007 -0.00004 0.00038
Li28 0.00043 -0.00009 0.00051
Li29 0.00005 0.00001 0.00063
Li30 -0.00005 0.00005 0.00041
N1 -0.00069 -0.00066 -0.00094
N2 -0.32348 0.13000 -0.23245
N3 0.00159 0.00209 -0.00181
N4 -0.00309 -0.00010 0.00239
N5 -0.00153 -0.00100 0.00038
N6 0.00006 0.00330 0.00236
O1 -0.00002 -0.00027 -0.00087
O2 -0.00007 0.00030 -0.00092
O3 0.00017 -0.00010 -0.00081
O4 0.00035 -0.00029 -0.00281
O5 -0.00003 -0.00009 -0.00046
O6 0.00022 0.00001 -0.00079
O7 -0.00017 0.00006 -0.00095
O8 -0.00001 -0.00006 0.00023
O9 -0.00012 0.00024 -0.00058
O10 -0.00007 -0.00013 -0.00070
O11 -0.00004 -0.00012 -0.00073
O12 -0.00015 0.00003 -0.00001

H9 moved by 0.00466 0.01426 0.00000
H1 -0.00080 -0.00178 -0.00113
H2 0.00052 0.00052 0.00137
H3 -0.00279 -0.00219 -0.00314
H4 0.00040 -0.00046 0.00182
H5 -0.00203 -0.00137 -0.00160
H6 0.00030 -0.00226 0.00149
H7 0.00175 0.00497 -0.00188
H8 -0.00122 0.00141 0.00050
H9 0.01878 -0.01677 0.01357
H10 0.00193 -0.00052 -0.00119
H11 0.00305 0.00318 0.00120
H12 -0.00009 0.00113 0.00224
Li1 -0.00001 0.00008 0.00091
Li2 0.00421 -0.00134 0.00239
Li3 0.00036 0.00034 -0.00024
Li4 -0.00003 0.00002 -0.00027
Li5 0.00186 0.00184 -0.00001
Li6 0.00026 -0.00033 -0.00014
Li7 0.00006 -0.00004 0.00019
Li8 0.00045 -0.00047 0.00004
Li9 0.00006 -0.00019 0.00012
Li10 -0.00006 -0.00010 0.00014
Li11 -0.00064 -0.00070 0.00003
Li12 0.00033 0.00214 -0.00243
Li13 -0.00041 -0.00008 0.00005
Li14 -0.00002 -0.00014 -0.00013
Li15 -0.00272 -0.00196 0.00593
Li16 0.00022 0.00010 0.00021
Li17 -0.00012 0.00004 -0.00013
Li18 -0.00066 0.00084 0.00011
Li19 0.00001 -0.00006 0.00035
Li20 -0.00002 -0.00015 0.00024
Li21 0.00068 0.00064 0.00059
Li22 -0.00197 0.00299 -0.00657
Li23 0.00014 -0.00020 0.00020
Li24 0.00003 0.00009 -0.00024
Li25 -0.00035 0.00083 0.00015
Li26 -0.00026 0.00050 0.00008
Li27 -0.00006 -0.00005 0.00013
Li28 0.00034 -0.00016 0.00065
Li29 0.00003 0.00009 0.00028
Li30 -0.00003 0.00014 0.00006
N1 -0.00163 0.00172 -0.00205
N2 -0.01812 0.01263 -0.01393
N3 0.00065 -0.00048 0.00178
N4 0.00053 -0.00282 -0.00012
N5 -0.00140 -0.00176 -0.00102
N6 -0.00246 -0.00124 0.00067
O1 0.00001 -0.00027 -0.00007
O2 -0.00007 0.00035 -0.00035
O3 0.00012 0.00038 -0.00029
O4 0.00093 0.00010 0.00232
O5 -0.00006 0.00038 0.00002
O6 0.00022 -0.00002 -0.00014
O7 -0.00012 0.00012 -0.00009
O8 -0.00056 0.00052 -0.00101
O9 -0.00010 -0.00018 -0.00002
O10 -0.00007 -0.00015 -0.00006
O11 -0.00001 -0.00071 -0.00021
O12 0.00050 0.00101 -0.00146

H9 moved by -0.00466 -0.01426 0.00000
H1 0.00133 0.00015 -0.00157
H2 0.00058 -0.00044 0.00114
H3 0.00384 0.00172 0.00089
H4 -0.00136 0.00006 0.00105
H5 -0.00102 0.00074 -0.00138
H6 0.00074 0.00287 0.00095
H7 0.00246 -0.00344 -0.00081
H8 -0.00004 -0.00084 0.00191
H9 -0.02665 0.02039 -0.02126
H10 -0.00085 -0.00034 0.00256
H11 -0.00374 -0.00122 -0.00303
H12 -0.00009 -0.00026 -0.00061
Li1 -0.00002 -0.00003 0.00024
Li2 -0.00367 0.00220 -0.00310
Li3 -0.00017 -0.00032 -0.00033
Li4 -0.00002 0.00002 -0.00042
Li5 -0.00185 -0.00237 0.00061
Li6 -0.00019 0.00047 0.00019
Li7 0.00007 0.00009 0.00016
Li8 -0.00038 0.00068 0.00065
Li9 0.00006 -0.00008 0.00010
Li10 -0.00006 0.00000 0.00012
Li11 0.00019 0.00044 0.00028
Li12 -0.00038 -0.00276 -0.00148
Li13 0.00005 0.00069 -0.00004
Li14 -0.00003 -0.00001 -0.00014
Li15 0.00185 0.00231 -0.00559
Li16 0.00009 -0.00008 -0.00017
Li17 -0.00011 -0.00009 -0.00012
Li18 0.00034 -0.00044 0.00039
Li19 0.00000 -0.00006 0.00021
Li20 0.00000 -0.00015 0.00010
Li21 -0.00021 -0.00044 0.00084
Li22 0.00201 -0.00342 0.00546
Li23 0.00020 -0.00035 -0.00010
Li24 0.00002 -0.00005 -0.00022
Li25 0.00065 -0.00134 -0.00061
Li26 0.00026 -0.00016 0.00028
Li27 -0.00008 -0.00005 -0.00001
Li28 0.00027 -0.00022 -0.00024
Li29 0.00005 -0.00001 0.00028
Li30 -0.00005 0.00004 0.00006
N1 0.00124 -0.00211 0.00098
N2 0.02463 -0.01687 0.02078
N3 0.00123 0.00154 -0.00291
N4 -0.00451 0.00164 0.00166
N5 -0.00114 0.00069 0.00095
N6 0.00472 0.00263 0.00168
O1 -0.00001 -0.00030 -0.00024
O2 -0.00007 0.00028 -0.00018
O3 0.00022 -0.00030 0.00005
O4 -0.00007 -0.00085 -0.00270
O5 -0.00002 -0.00016 0.00032
O6 0.00022 0.00001 -0.00010
O7 -0.00017 0.00007 -0.00036
O8 0.00026 -0.00040 0.00156
O9 -0.00013 0.00031 0.00012
O10 -0.00007 -0.00011 0.00002
O11 -0.00007 0.00006 0.00000
O12 -0.00052 0.00011 0.00104

H9 moved by 0.00232 0.00234 0.01463
H1 -0.00046 -0.00088 -0.00343
H2 0.00067 0.00023 0.00095
H3 -0.02742 0.00995 -0.01272
H4 -0.00050 -0.00011 0.00097
H5 -0.00157 0.00006 -0.00151
H6 0.00240 -0.00139 0.00325
H7 0.00229 0.00307 -0.00231
H8 -0.00088 0.00021 0.00067
H9 -0.27286 0.10565 -0.29647
H10 0.00033 -0.00141 0.00027
H11 0.00027 0.00124 -0.00250
H12 -0.00002 0.00119 0.00087
Li1 0.00014 0.00036 0.00078
Li2 -0.00072 -0.00420 0.00210
Li3 -0.00008 0.00017 -0.00071
Li4 -0.00003 0.00005 -0.00033
Li5 -0.00317 0.00479 0.00067
Li6 -0.00001 -0.00027 -0.00024
Li7 0.00006 -0.00002 0.00019
Li8 0.00021 -0.00029 0.00035
Li9 0.00005 -0.00017 0.00014
Li10 -0.00005 -0.00008 0.00015
Li11 -0.00039 -0.00050 0.00036
Li12 -0.00001 0.00032 -0.00323
Li13 -0.00012 -0.00006 0.00003
Li14 -0.00001 -0.00012 -0.00013
Li15 0.00011 0.00331 0.01145
Li16 0.00003 0.00024 0.00027
Li17 -0.00011 -0.00001 -0.00016
Li18 -0.00023 0.00030 0.00009
Li19 0.00000 -0.00004 0.00031
Li20 -0.00001 -0.00013 0.00019
Li21 0.00029 0.00018 0.00056
Li22 0.00246 -0.00243 0.00370
Li23 0.00028 -0.00010 0.00015
Li24 0.00002 0.00003 -0.00026
Li25 0.00010 0.00028 0.00123
Li26 0.00020 0.00034 -0.00005
Li27 -0.00006 -0.00002 0.00008
Li28 0.00018 0.00010 0.00035
Li29 0.00006 0.00006 0.00026
Li30 -0.00006 0.00011 0.00005
N1 -0.00012 0.00053 0.00027
N2 0.29344 -0.11543 0.29146
N3 0.00118 0.00109 0.00090
N4 0.00196 -0.00603 0.00160
N5 -0.00150 -0.00136 0.00063
N6 0.00112 0.00132 0.00140
O1 0.00008 -0.00018 -0.00001
O2 -0.00007 0.00033 -0.00031
O3 0.00013 0.00009 -0.00028
O4 0.00359 0.00053 -0.00067
O5 -0.00006 0.00011 0.00007
O6 0.00022 -0.00001 -0.00012
O7 -0.00013 0.00025 -0.00015
O8 -0.00073 0.00117 -0.00107
O9 -0.00012 -0.00003 0.00004
O10 -0.00007 -0.00014 -0.00001
O11 -0.00004 -0.00055 -0.00007
O12 -0.00042 -0.00154 -0.00019

H9 moved by -0.00232 -0.00234 -0.01463
H1 0.00100 -0.00076 0.00073
H2 0.00044 -0.00015 0.00155
H3 0.02945 -0.01084 0.01052
H4 -0.00047 -0.00027 0.00190
H5 -0.00147 -0.00067 -0.00148
H6 -0.00130 0.00192 -0.00075
H7 0.00187 -0.00152 -0.00035
H8 -0.00040 0.00037 0.00172
H9 0.29155 -0.11617 0.30459
H10 0.00076 0.00052 0.00105
H11 -0.00109 0.00064 0.00063
H12 -0.00016 -0.00029 0.00072
Li1 -0.00016 -0.00029 0.00038
Li2 0.00122 0.00496 -0.00279
Li3 0.00027 -0.00013 0.00014
Li4 -0.00002 -0.00001 -0.00037
Li5 0.00326 -0.00526 -0.00001
Li6 0.00009 0.00039 0.00028
Li7 0.00008 0.00006 0.00016
Li8 -0.00013 0.00048 0.00034
Li9 0.00007 -0.00010 0.00008
Li10 -0.00007 -0.00001 0.00011
Li11 -0.00007 0.00022 -0.00004
Li12 -0.00003 -0.00095 -0.00071
Li13 -0.00024 0.00066 -0.00003
Li14 -0.00003 -0.00003 -0.00015
Li15 -0.00097 -0.00325 -0.01139
Li16 0.00028 -0.00023 -0.00022
Li17 -0.00012 -0.00004 -0.00010
Li18 -0.00009 0.00010 0.00041
Li19 0.00001 -0.00008 0.00026
Li20 -0.00001 -0.00017 0.00014
Li21 0.00018 0.00003 0.00087
Li22 -0.00246 0.00218 -0.00473
Li23 0.00006 -0.00046 -0.00004
Li24 0.00002 0.00001 -0.00020
Li25 0.00020 -0.00080 -0.00167
Li26 -0.00020 0.00001 0.00042
Li27 -0.00008 -0.00008 0.00004
Li28 0.00042 -0.00046 0.00006
Li29 0.00003 0.00002 0.00029
Li30 -0.00003 0.00007 0.00007
N1 -0.00023 -0.00089 -0.00129
N2 -0.31441 0.12591 -0.30037
N3 0.00070 0.00000 -0.00199
N4 -0.00606 0.00496 -0.00010
N5 -0.00105 0.00027 -0.00065
N6 0.00124 0.00004 0.00096
O1 -0.00008 -0.00039 -0.00030
O2 -0.00007 0.00030 -0.00022
O3 0.00021 -0.00001 0.00003
O4 -0.00275 -0.00131 0.00035
O5 -0.00002 0.00013 0.00028
O6 0.00022 0.00000 -0.00013
O7 -0.00016 -0.00005 -0.00031
O8 0.00046 -0.00102 0.00160
O9 -0.00010 0.00015 0.00005
O10 -0.00008 -0.00012 -0.00003
O11 -0.00005 -0.00012 -0.00014
O12 0.00040 0.00267 -0.00030

H10 moved by 0.01500 0.00001 0.00000
H1 0.00216 -0.00200 0.00064
H2 0.00164 0.00063 0.00119
H3 0.00006 -0.00001 -0.00136
H4 -0.00059 -0.00158 0.00119
H5 -0.00149 -0.00025 -0.00148
H6 0.00516 -0.00021 0.00082
H7 0.00204 0.00009 -0.00184
H8 0.02765 -0.03853 0.02688
H9 0.00077 0.00103 -0.00179
H10 -0.18075 0.20500 -0.12776
H11 -0.00036 0.00097 -0.00076
H12 -0.00024 0.00009 0.00124
Li1 -0.00033 -0.00034 0.00015
Li2 -0.00007 0.00006 -0.00030
Li3 0.00009 0.00004 -0.00033
Li4 0.00001 -0.00003 -0.00029
Li5 -0.00019 0.00001 0.00018
Li6 0.00003 0.00002 0.00002
Li7 -0.00016 -0.00020 0.00011
Li8 -0.00339 -0.00195 -0.00464
Li9 0.00006 -0.00015 0.00013
Li10 -0.00006 -0.00006 0.00015
Li11 0.00389 -0.00121 0.00258
Li12 -0.00167 0.00336 0.00033
Li13 -0.00018 0.00026 0.00000
Li14 0.00022 -0.00028 -0.00018
Li15 -0.00012 -0.00024 -0.00002
Li16 0.00016 0.00005 0.00007
Li17 0.00017 0.00024 -0.00010
Li18 0.00250 0.00270 -0.00146
Li19 0.00000 -0.00008 0.00026
Li20 -0.00001 -0.00017 0.00015
Li21 -0.00204 0.00284 -0.00126
Li22 0.00022 -0.00002 -0.00061
Li23 0.00018 -0.00026 0.00007
Li24 -0.00027 0.00029 -0.00014
Li25 -0.00003 -0.00011 -0.00008
Li26 0.00001 0.00019 0.00015
Li27 -0.00010 -0.00010 0.00011
Li28 0.00049 -0.00020 -0.00012
Li29 0.00005 0.00008 0.00026
Li30 -0.00005 0.00013 0.00004
N1 -0.00361 0.00326 0.00235
N2 0.00001 -0.00163 0.00231
N3 0.14987 -0.17068 0.10279
N4 -0.00301 0.00057 -0.00029
N5 -0.00093 -0.00260 -0.00001
N6 0.00133 0.00043 0.00099
O1 0.00000 -0.00028 -0.00014
O2 -0.00007 0.00055 -0.00029
O3 0.00032 -0.00034 -0.00083
O4 0.00049 -0.00022 -0.00009
O5 -0.00004 0.00013 0.00016
O6 0.00023 -0.00004 -0.00004
O7 0.00025 -0.00021 0.00210
O8 -0.00017 0.00019 0.00020
O9 -0.00011 0.00005 0.00008
O10 -0.00008 -0.00033 -0.00006
O11 -0.00011 0.00097 -0.00139
O12 -0.00002 0.00026 -0.00015

H10 moved by -0.01500 -0.00001 0.00000
H1 -0.00151 0.00035 -0.00335
H2 -0.00052 -0.00053 0.00131
H3 0.00100 -0.00035 -0.00111
H4 -0.00039 0.00120 0.00167
H5 -0.00156 -0.00039 -0.00150
H6 -0.00407 0.00084 0.00166
H7 0.00208 0.00144 -0.00086
H8 -0.02843 0.03774 -0.02467
H9 -0.00257 -0.00079 -0.00051
H10 0.18320 -0.19759 0.12375
H11 -0.00041 0.00094 -0.00111
H12 0.00006 0.00081 0.00035
Li1 0.00034 0.00042 0.00104
Li2 0.00070 0.00076 -0.00033
Li3 0.00010 0.00000 -0.00024
Li4 -0.00006 0.00007 -0.00039
Li5 0.00031 -0.00053 0.00051
Li6 0.00004 0.00010 0.00004
Li7 0.00030 0.00024 0.00025
Li8 0.00356 0.00211 0.00527
Li9 0.00006 -0.00013 0.00010
Li10 -0.00006 -0.00004 0.00012
Li11 -0.00437 0.00090 -0.00216
Li12 0.00168 -0.00387 -0.00425
Li13 -0.00018 0.00034 0.00001
Li14 -0.00026 0.00013 -0.00008
Li15 -0.00086 0.00050 0.00031
Li16 0.00015 -0.00003 -0.00002
Li17 -0.00040 -0.00029 -0.00015
Li18 -0.00277 -0.00230 0.00196
Li19 0.00001 -0.00004 0.00031
Li20 -0.00001 -0.00012 0.00021
Li21 0.00251 -0.00254 0.00263
Li22 -0.00025 -0.00033 -0.00044
Li23 0.00017 -0.00030 0.00004
Li24 0.00032 -0.00025 -0.00030
Li25 0.00034 -0.00040 -0.00036
Li26 -0.00001 0.00015 0.00023
Li27 -0.00003 0.00000 0.00003
Li28 0.00009 -0.00014 0.00056
Li29 0.00004 0.00001 0.00031
Li30 -0.00004 0.00005 0.00010
N1 0.00318 -0.00373 -0.00353
N2 0.00050 0.00072 -0.00079
N3 -0.15005 0.16475 -0.09820
N4 -0.00118 -0.00164 0.00186
N5 -0.00158 0.00144 -0.00002
N6 0.00096 0.00095 0.00138
O1 0.00000 -0.00029 -0.00020
O2 -0.00007 0.00009 -0.00027
O3 0.00003 0.00043 0.00055
O4 0.00041 -0.00054 -0.00026
O5 -0.00004 0.00010 0.00016
O6 0.00021 0.00002 -0.00023
O7 -0.00052 0.00042 -0.00256
O8 -0.00012 -0.00009 0.00029
O9 -0.00011 0.00007 -0.00001
O10 -0.00007 0.00007 -0.00001
O11 0.00001 -0.00165 0.00114
O12 -0.00001 0.00087 -0.00034

H10 moved by 0.00466 0.01426 0.00000
H1 0.00162 -0.00328 -0.00032
H2 0.00119 0.00048 0.00003
H3 -0.00028 0.00074 -0.00192
H4 -0.00222 0.00170 0.00080
H5 -0.00158 0.00014 -0.00146
H6 0.00382 -0.00060 0.00073
H7 0.00174 0.00104 -0.00159
H8 0.00094 -0.00177 -0.00304
H9 0.00030 0.00009 -0.00235
H10 0.13082 -0.22736 0.15668
H11 -0.00039 0.00074 -0.00109
H12 -0.00046 0.00077 0.00020
Li1 0.00003 0.00053 0.00127
Li2 -0.00017 -0.00040 0.00009
Li3 0.00009 0.00004 -0.00016
Li4 0.00002 0.00002 0.00002
Li5 -0.00021 0.00010 0.00025
Li6 0.00005 -0.00003 0.00023
Li7 -0.00015 -0.00043 0.00028
Li8 -0.00294 -0.00470 0.00008
Li9 0.00006 -0.00015 0.00036
Li10 -0.00006 -0.00006 0.00038
Li11 0.00286 -0.00272 0.00306
Li12 0.00173 0.01091 0.00198
Li13 -0.00019 0.00021 0.00022
Li14 0.00020 -0.00054 -0.00011
Li15 -0.00003 -0.00071 0.00043
Li16 0.00015 0.00010 0.00031
Li17 0.00014 0.00044 -0.00010
Li18 0.00397 0.00223 0.00245
Li19 0.00002 -0.00011 0.00047
Li20 -0.00002 -0.00020 0.00035
Li21 -0.00231 0.00452 -0.00208
Li22 0.00028 0.00014 -0.00058
Li23 0.00019 -0.00022 0.00028
Li24 -0.00024 0.00048 -0.00011
Li25 -0.00007 0.00028 0.00047
Li26 0.00001 0.00020 0.00031
Li27 -0.00011 -0.00004 0.00043
Li28 0.00015 0.00042 0.00076
Li29 0.00004 0.00011 0.00045
Li30 -0.00004 0.00015 0.00023
N1 -0.00054 0.00272 -0.00027
N2 0.00019 -0.00005 0.00251
N3 -0.13505 0.21779 -0.15568
N4 -0.00451 0.00021 -0.00227
N5 -0.00201 -0.00372 0.00193
N6 0.00149 -0.00079 0.00102
O1 0.00000 -0.00028 -0.00054
O2 -0.00007 0.00063 -0.00079
O3 0.00017 0.00031 -0.00198
O4 0.00045 -0.00005 -0.00042
O5 -0.00004 0.00014 -0.00028
O6 0.00023 -0.00002 -0.00028
O7 0.00099 0.00021 0.00213
O8 -0.00014 0.00027 -0.00042
O9 -0.00011 0.00003 -0.00030
O10 -0.00008 -0.00043 -0.00050
O11 -0.00007 -0.00023 -0.00216
O12 -0.00002 0.00012 -0.00050

H10 moved by -0.00466 -0.01426 0.00000
H1 -0.00098 0.00164 -0.00234
H2 -0.00008 -0.00039 0.00248
H3 0.00133 -0.00109 -0.00055
H4 0.00124 -0.00209 0.00208
H5 -0.00146 -0.00079 -0.00153
H6 -0.00270 0.00117 0.00180
H7 0.00241 0.00051 -0.00110
H8 -0.00235 0.00262 0.00531
H9 -0.00210 0.00014 0.00004
H10 -0.13884 0.22814 -0.16277
H11 -0.00037 0.00116 -0.00077
H12 0.00030 0.00012 0.00139
Li1 -0.00006 -0.00049 -0.00010
Li2 0.00080 0.00122 -0.00072
Li3 0.00011 -0.00001 -0.00041
Li4 -0.00007 0.00001 -0.00070
Li5 0.00033 -0.00062 0.00044
Li6 0.00003 0.00015 -0.00018
Li7 0.00029 0.00048 0.00007
Li8 0.00310 0.00493 0.00041
Li9 0.00007 -0.00013 -0.00013
Li10 -0.00007 -0.00004 -0.00011
Li11 -0.00343 0.00246 -0.00281
Li12 -0.00185 -0.01175 -0.00616
Li13 -0.00017 0.00039 -0.00020
Li14 -0.00025 0.00040 -0.00016
Li15 -0.00094 0.00096 -0.00014
Li16 0.00016 -0.00008 -0.00026
Li17 -0.00037 -0.00050 -0.00015
Li18 -0.00427 -0.00190 -0.00189
Li19 -0.00001 -0.00001 0.00010
Li20 0.00000 -0.00009 -0.00001
Li21 0.00277 -0.00436 0.00367
Li22 -0.00032 -0.00049 -0.00048
Li23 0.00015 -0.00034 -0.00017
Li24 0.00028 -0.00045 -0.00033
Li25 0.00038 -0.00078 -0.00093
Li26 -0.00001 0.00014 0.00007
Li27 -0.00003 -0.00007 -0.00030
Li28 0.00047 -0.00080 -0.00034
Li29 0.00005 -0.00002 0.00012
Li30 -0.00005 0.00002 -0.00010
N1 0.00003 -0.00298 -0.00085
N2 0.00032 -0.00086 -0.00098
N3 0.14620 -0.21852 0.16233
N4 0.00041 -0.00131 0.00389
N5 -0.00046 0.00269 -0.00201
N6 0.00079 0.00222 0.00140
O1 0.00000 -0.00029 0.00021
O2 -0.00006 0.00000 0.00024
O3 0.00018 -0.00021 0.00175
O4 0.00044 -0.00069 0.00007
O5 -0.00004 0.00009 0.00061
O6 0.00020 0.00000 0.00002
O7 -0.00129 -0.00003 -0.00264
O8 -0.00015 -0.00017 0.00091
O9 -0.00011 0.00009 0.00038
O10 -0.00007 0.00017 0.00044
O11 -0.00002 -0.00043 0.00194
O12 -0.00001 0.00101 0.00002

H10 moved by 0.00232 0.00234 0.01463
H1 0.00277 -0.00193 -0.00047
H2 0.00095 -0.00053 0.00009
H3 0.00023 -0.00135 -0.00152
H4 -0.00177 0.00063 0.00014
H5 -0.00133 -0.00012 -0.00178
H6 0.00261 0.00016 -0.00042
H7 0.00165 0.00142 -0.00206
H8 -0.02056 0.01844 -0.01014
H9 -0.00152 -0.00138 -0.00138
H10 -0.12068 0.19190 -0.19455
H11 -0.00041 0.00046 -0.00160
H12 -0.00061 0.00121 -0.00040
Li1 -0.00027 0.00160 0.00186
Li2 0.00038 0.00022 0.00054
Li3 0.00010 -0.00001 0.00005
Li4 -0.00036 0.00043 0.00014
Li5 0.00038 -0.00051 0.00062
Li6 0.00005 0.00005 0.00041
Li7 -0.00014 -0.00057 0.00073
Li8 -0.00541 -0.00121 0.01532
Li9 0.00006 -0.00009 0.00053
Li10 -0.00006 0.00000 0.00055
Li11 0.00344 -0.00405 0.00522
Li12 0.00170 0.00614 -0.00254
Li13 -0.00020 0.00029 0.00040
Li14 0.00019 -0.00067 0.00022
Li15 -0.00055 -0.00002 0.00084
Li16 0.00016 0.00007 0.00039
Li17 -0.00023 0.00016 -0.00030
Li18 -0.00202 0.00369 0.00147
Li19 0.00003 -0.00013 0.00067
Li20 -0.00003 -0.00022 0.00057
Li21 0.00185 0.00018 0.00190
Li22 -0.00031 -0.00042 -0.00027
Li23 0.00018 -0.00024 0.00040
Li24 0.00016 0.00022 -0.00028
Li25 -0.00005 0.00019 0.00022
Li26 0.00000 0.00015 0.00052
Li27 0.00026 0.00036 0.00055
Li28 0.00057 0.00108 0.00135
Li29 0.00002 0.00007 0.00061
Li30 -0.00002 0.00012 0.00039
N1 0.00322 -0.00389 0.00058
N2 0.00116 0.00247 -0.00005
N3 0.13659 -0.21008 0.18740
N4 -0.00355 -0.00135 0.00090
N5 -0.00208 -0.00163 0.00135
N6 0.00128 0.00043 0.00243
O1 0.00000 -0.00030 -0.00090
O2 -0.00008 0.00035 -0.00122
O3 -0.00029 -0.00078 -0.00406
O4 0.00048 -0.00015 -0.00091
O5 -0.00005 0.00013 -0.00063
O6 0.00026 0.00026 -0.00062
O7 0.00221 0.00172 0.00001
O8 -0.00014 -0.00008 -0.00067
O9 -0.00011 0.00007 -0.00066
O10 -0.00008 -0.00048 -0.00076
O11 -0.00024 -0.00293 -0.00042
O12 -0.00001 0.00061 -0.00091

H10 moved by -0.00232 -0.00234 -0.01463
H1 -0.00219 0.00027 -0.00221
H2 0.00016 0.00060 0.00241
H3 0.00083 0.00103 -0.00094
H4 0.00081 -0.00106 0.00274
H5 -0.00172 -0.00053 -0.00121
H6 -0.00149 0.00038 0.00292
H7 0.00250 0.00011 -0.00062
H8 0.01901 -0.01708 0.01249
H9 -0.00028 0.00164 -0.00090
H10 0.11818 -0.18308 0.19593
H11 -0.00036 0.00145 -0.00026
H12 0.00043 -0.00031 0.00200
Li1 0.00022 -0.00152 -0.00072
Li2 0.00024 0.00060 -0.00119
Li3 0.00009 0.00004 -0.00062
Li4 0.00030 -0.00038 -0.00083
Li5 -0.00026 0.00000 0.00007
Li6 0.00003 0.00007 -0.00036
Li7 0.00027 0.00061 -0.00036
Li8 0.00518 0.00145 -0.01431
Li9 0.00006 -0.00018 -0.00030
Li10 -0.00006 -0.00010 -0.00028
Li11 -0.00373 0.00381 -0.00484
Li12 -0.00176 -0.00675 -0.00134
Li13 -0.00017 0.00031 -0.00039
Li14 -0.00023 0.00051 -0.00048
Li15 -0.00042 0.00027 -0.00055
Li16 0.00015 -0.00005 -0.00033
Li17 0.00000 -0.00022 0.00005
Li18 0.00176 -0.00338 -0.00093
Li19 -0.00002 0.00001 -0.00010
Li20 0.00001 -0.00008 -0.00022
Li21 -0.00140 -0.00001 -0.00052
Li22 0.00029 0.00007 -0.00079
Li23 0.00016 -0.00032 -0.00029
Li24 -0.00011 -0.00019 -0.00017
Li25 0.00036 -0.00070 -0.00066
Li26 0.00000 0.00020 -0.00015
Li27 -0.00039 -0.00045 -0.00042
Li28 0.00006 -0.00142 -0.00095
Li29 0.00006 0.00001 -0.00004
Li30 -0.00006 0.00006 -0.00026
N1 -0.00372 0.00358 -0.00159
N2 -0.00068 -0.00345 0.00161
N3 -0.13063 0.20076 -0.18898
N4 -0.00059 0.00029 0.00061
N5 -0.00047 0.00051 -0.00137
N6 0.00101 0.00096 -0.00005
O1 0.00000 -0.00027 0.00056
O2 -0.00006 0.00028 0.00066
O3 0.00062 0.00078 0.00374
O4 0.00041 -0.00060 0.00056
O5 -0.00004 0.00010 0.00095
O6 0.00017 -0.00027 0.00035
O7 -0.00248 -0.00149 -0.00048
O8 -0.00015 0.00019 0.00115
O9 -0.00011 0.00005 0.00073
O10 -0.00007 0.00021 0.00069
O11 0.00014 0.00225 0.00024
O12 -0.00002 0.00052 0.00042

H11 moved by 0.01500 0.00001 0.00000
H1 0.00063 -0.00069 -0.00167
H2 0.00090 0.00130 0.00184
H3 0.00313 -0.00226 -0.00042
H4 0.00032 -0.00106 0.00330
H5 0.01121 0.04302 -0.03853
H6 0.00017 0.00068 0.00123
H7 0.00344 -0.00021 -0.00146
H8 -0.00065 0.00020 0.00122
H9 -0.00065 0.00361 -0.00105
H10 0.00056 -0.00046 0.00065
H11 -0.07521 -0.07720 0.04706
H12 0.00185 0.00123 -0.00131
Li1 0.00015 0.00022 0.00068
Li2 0.00044 0.00060 -0.00014
Li3 0.00021 0.00007 -0.00029
Li4 -0.00003 0.00005 -0.00040
Li5 0.00236 0.00091 -0.00175
Li6 0.00001 0.00011 -0.00003
Li7 0.00007 0.00001 0.00014
Li8 0.00017 0.00003 0.00030
Li9 0.00006 -0.00013 0.00005
Li10 -0.00006 -0.00004 0.00007
Li11 -0.00037 -0.00027 0.00019
Li12 -0.00046 -0.00533 -0.00191
Li13 -0.00015 0.00035 -0.00005
Li14 -0.00003 -0.00009 -0.00017
Li15 -0.00052 0.00034 0.00036
Li16 0.00036 -0.00011 0.00000
Li17 -0.00012 -0.00004 -0.00019
Li18 -0.00008 0.00005 0.00008
Li19 0.00001 -0.00008 0.00023
Li20 -0.00002 -0.00017 0.00013
Li21 0.00016 0.00002 0.00052
Li22 -0.00139 -0.00021 0.00337
Li23 0.00003 -0.00040 -0.00019
Li24 0.00003 0.00001 -0.00029
Li25 -0.00160 -0.00108 -0.00032
Li26 -0.00009 0.00022 0.00014
Li27 -0.00007 -0.00002 0.00002
Li28 0.00015 0.00001 -0.00004
Li29 0.00004 0.00005 0.00025
Li30 -0.00004 0.00010 0.00002
N1 0.00013 -0.00056 -0.00084
N2 -0.00263 -0.00313 -0.00176
N3 0.00108 0.00087 -0.00038
N4 -0.00121 0.00048 0.00086
N5 -0.00236 -0.00156 0.00060
N6 0.05857 0.04105 -0.01048
O1 -0.00001 -0.00040 -0.00006
O2 -0.00007 0.00031 -0.00017
O3 0.00022 -0.00003 -0.00006
O4 0.00052 -0.00025 0.00009
O5 -0.00004 0.00017 0.00030
O6 0.00022 0.00000 -0.00003
O7 -0.00014 0.00028 -0.00014
O8 -0.00036 -0.00073 0.00092
O9 -0.00007 0.00010 0.00012
O10 -0.00008 -0.00014 0.00009
O11 -0.00012 -0.00041 0.00008
O12 0.00126 0.00072 -0.00086

H11 moved by -0.01500 -0.00001 0.00000
H1 -0.00001 -0.00097 -0.00099
H2 0.00018 -0.00122 0.00069
H3 -0.00209 0.00183 -0.00204
H4 -0.00139 0.00070 -0.00044
H5 -0.01400 -0.04262 0.03552
H6 0.00093 -0.00007 0.00128
H7 0.00070 0.00173 -0.00124
H8 -0.00062 0.00036 0.00118
H9 -0.00112 -0.00338 -0.00126
H10 0.00051 -0.00042 0.00070
H11 0.07727 0.08290 -0.05245
H12 -0.00200 -0.00033 0.00296
Li1 -0.00018 -0.00017 0.00047
Li2 0.00017 0.00022 -0.00051
Li3 -0.00002 -0.00004 -0.00029
Li4 -0.00002 -0.00001 -0.00029
Li5 -0.00229 -0.00145 0.00237
Li6 0.00007 0.00001 0.00007
Li7 0.00006 0.00004 0.00021
Li8 -0.00011 0.00018 0.00040
Li9 0.00006 -0.00015 0.00017
Li10 -0.00006 -0.00006 0.00019
Li11 -0.00007 0.00001 0.00012
Li12 0.00050 0.00467 -0.00195
Li13 -0.00021 0.00024 0.00006
Li14 -0.00002 -0.00006 -0.00011
Li15 -0.00044 -0.00010 -0.00008
Li16 -0.00005 0.00013 0.00006
Li17 -0.00011 -0.00001 -0.00006
Li18 -0.00025 0.00035 0.00042
Li19 0.00000 -0.00004 0.00033
Li20 -0.00001 -0.00013 0.00021
Li21 0.00030 0.00018 0.00091
Li22 0.00146 -0.00019 -0.00441
Li23 0.00032 -0.00016 0.00029
Li24 0.00002 0.00003 -0.00017
Li25 0.00192 0.00064 -0.00021
Li26 0.00010 0.00012 0.00023
Li27 -0.00007 -0.00008 0.00011
Li28 0.00047 -0.00038 0.00044
Li29 0.00005 0.00003 0.00031
Li30 -0.00004 0.00008 0.00010
N1 -0.00051 0.00008 -0.00019
N2 0.00312 0.00223 0.00335
N3 0.00081 0.00024 -0.00076
N4 -0.00288 -0.00159 0.00069
N5 -0.00021 0.00047 -0.00066
N6 -0.05946 -0.04434 0.01629
O1 0.00000 -0.00017 -0.00025
O2 -0.00007 0.00032 -0.00036
O3 0.00012 0.00011 -0.00019
O4 0.00037 -0.00050 -0.00043
O5 -0.00004 0.00006 0.00004
O6 0.00022 -0.00002 -0.00022
O7 -0.00015 -0.00010 -0.00032
O8 0.00006 0.00085 -0.00042
O9 -0.00015 0.00002 -0.00003
O10 -0.00007 -0.00012 -0.00013
O11 0.00004 -0.00025 -0.00029
O12 -0.00126 0.00040 0.00044

H11 moved by 0.00466 0.01426 0.00000
H1 0.00055 -0.00012 -0.00208
H2 0.00190 0.00144 0.00172
H3 -0.00118 -0.00093 -0.00134
H4 -0.00052 -0.00145 0.00019
H5 -0.00032 0.02854 -0.02725
H6 0.00081 0.00104 0.00059
H7 0.00211 0.00043 -0.00210
H8 -0.00048 0.00088 0.00074
H9 0.00090 0.00281 -0.00137
H10 0.00055 -0.00066 0.00020
H11 -0.10173 -0.37940 0.29822
H12 -0.00061 -0.00142 0.00064
Li1 -0.00019 -0.00066 0.00118
Li2 0.00031 0.00056 0.00023
Li3 0.00014 -0.00014 -0.00002
Li4 0.00000 -0.00006 0.00009
Li5 -0.00049 -0.00070 0.00153
Li6 0.00008 0.00003 0.00044
Li7 0.00007 0.00004 0.00053
Li8 -0.00003 0.00025 0.00044
Li9 0.00007 -0.00015 0.00054
Li10 -0.00007 -0.00006 0.00056
Li11 -0.00019 -0.00005 0.00025
Li12 -0.00274 0.00723 -0.00439
Li13 -0.00022 0.00029 0.00042
Li14 -0.00003 -0.00006 0.00022
Li15 -0.00050 0.00014 0.00070
Li16 0.00025 0.00030 0.00015
Li17 -0.00009 0.00004 0.00031
Li18 -0.00035 0.00084 0.00093
Li19 0.00001 -0.00003 0.00069
Li20 -0.00002 -0.00012 0.00058
Li21 0.00034 0.00076 0.00146
Li22 0.00054 -0.00138 0.00186
Li23 0.00015 -0.00010 0.00034
Li24 0.00000 0.00009 0.00021
Li25 0.00180 0.00001 0.00189
Li26 -0.00004 0.00003 0.00050
Li27 -0.00009 -0.00013 0.00049
Li28 0.00050 -0.00089 0.00098
Li29 0.00003 0.00003 0.00069
Li30 -0.00003 0.00008 0.00047
N1 -0.00061 0.00209 -0.00090
N2 0.00010 0.00105 0.00127
N3 0.00089 -0.00087 -0.00015
N4 -0.00262 -0.00089 0.00281
N5 -0.00052 -0.00084 -0.00195
N6 0.10125 0.34181 -0.27199
O1 0.00000 -0.00020 -0.00102
O2 -0.00007 0.00034 -0.00107
O3 0.00020 0.00033 -0.00078
O4 0.00053 -0.00010 -0.00148
O5 -0.00006 0.00005 -0.00069
O6 0.00022 -0.00005 -0.00092
O7 -0.00014 -0.00022 -0.00096
O8 -0.00014 -0.00008 -0.00106
O9 -0.00010 0.00005 -0.00065
O10 -0.00007 -0.00011 -0.00089
O11 -0.00004 -0.00026 -0.00126
O12 -0.00018 0.00070 -0.00087

H11 moved by -0.00466 -0.01426 0.00000
H1 0.00008 -0.00151 -0.00061
H2 -0.00077 -0.00136 0.00080
H3 0.00218 0.00064 -0.00115
H4 -0.00049 0.00109 0.00263
H5 -0.00201 -0.02879 0.02346
H6 0.00029 -0.00047 0.00193
H7 0.00202 0.00108 -0.00060
H8 -0.00078 -0.00030 0.00165
H9 -0.00271 -0.00263 -0.00095
H10 0.00051 -0.00022 0.00112
H11 0.09772 0.36218 -0.27388
H12 0.00046 0.00232 0.00092
Li1 0.00016 0.00072 -0.00001
Li2 0.00030 0.00027 -0.00087
Li3 0.00005 0.00017 -0.00054
Li4 -0.00005 0.00010 -0.00077
Li5 0.00053 0.00017 -0.00073
Li6 0.00000 0.00010 -0.00038
Li7 0.00006 0.00001 -0.00017
Li8 0.00009 -0.00005 0.00027
Li9 0.00006 -0.00012 -0.00031
Li10 -0.00006 -0.00004 -0.00029
Li11 -0.00026 -0.00021 0.00008
Li12 0.00259 -0.00780 0.00041
Li13 -0.00014 0.00032 -0.00040
Li14 -0.00002 -0.00009 -0.00048
Li15 -0.00046 0.00013 -0.00041
Li16 0.00007 -0.00028 -0.00010
Li17 -0.00013 -0.00009 -0.00055
Li18 0.00004 -0.00043 -0.00042
Li19 0.00000 -0.00009 -0.00011
Li20 0.00000 -0.00018 -0.00022
Li21 0.00012 -0.00055 -0.00001
Li22 -0.00048 0.00104 -0.00273
Li23 0.00019 -0.00046 -0.00023
Li24 0.00004 -0.00005 -0.00065
Li25 -0.00152 -0.00051 -0.00234
Li26 0.00005 0.00032 -0.00012
Li27 -0.00005 0.00003 -0.00035
Li28 0.00012 0.00052 -0.00056
Li29 0.00006 0.00005 -0.00012
Li30 -0.00005 0.00010 -0.00033
N1 0.00019 -0.00251 -0.00015
N2 0.00037 -0.00213 0.00032
N3 0.00100 0.00194 -0.00098
N4 -0.00148 -0.00019 -0.00121
N5 -0.00203 -0.00025 0.00188
N6 -0.09627 -0.32159 0.24879
O1 0.00000 -0.00037 0.00068
O2 -0.00007 0.00030 0.00051
O3 0.00014 -0.00025 0.00051
O4 0.00036 -0.00066 0.00108
O5 -0.00003 0.00018 0.00101
O6 0.00022 0.00003 0.00065
O7 -0.00015 0.00041 0.00048
O8 -0.00015 0.00017 0.00154
O9 -0.00012 0.00007 0.00072
O10 -0.00007 -0.00015 0.00082
O11 -0.00005 -0.00040 0.00102
O12 0.00016 0.00045 0.00037

H11 moved by 0.00232 0.00234 0.01463
H1 0.00071 -0.00005 -0.00268
H2 0.00202 0.00093 0.00134
H3 -0.00133 -0.00009 -0.00349
H4 0.00171 -0.00327 0.00233
H5 0.00775 0.01713 -0.01125
H6 0.00093 0.00012 0.00063
H7 0.00156 0.00011 -0.00162
H8 -0.00072 0.00063 0.00064
H9 0.00082 0.00267 -0.00322
H10 0.00071 -0.00069 -0.00007
H11 0.02268 0.20407 -0.20815
H12 -0.00194 -0.00017 0.00100
Li1 0.00016 -0.00009 0.00118
Li2 0.00011 0.00191 0.00138
Li3 -0.00009 -0.00062 -0.00003
Li4 -0.00001 0.00000 -0.00005
Li5 -0.00157 -0.00476 0.00585
Li6 -0.00027 0.00046 0.00047
Li7 0.00007 0.00001 0.00042
Li8 0.00029 -0.00010 0.00049
Li9 0.00005 -0.00009 0.00043
Li10 -0.00005 0.00000 0.00045
Li11 -0.00053 -0.00040 0.00041
Li12 -0.00173 0.00327 -0.00386
Li13 0.00014 0.00070 0.00046
Li14 -0.00003 -0.00009 0.00011
Li15 -0.00043 0.00159 0.00181
Li16 0.00050 0.00050 -0.00057
Li17 -0.00010 0.00001 0.00013
Li18 -0.00027 0.00059 0.00051
Li19 0.00002 -0.00002 0.00051
Li20 -0.00003 -0.00012 0.00040
Li21 0.00028 0.00052 0.00106
Li22 0.00303 -0.00377 0.00994
Li23 0.00003 -0.00003 -0.00021
Li24 0.00001 0.00005 0.00003
Li25 -0.00289 0.00226 0.00059
Li26 0.00019 -0.00049 0.00049
Li27 -0.00008 -0.00007 0.00036
Li28 0.00012 -0.00036 0.00094
Li29 0.00003 -0.00004 0.00057
Li30 -0.00003 0.00001 0.00035
N1 -0.00123 0.00156 0.00022
N2 -0.00223 -0.00398 0.00153
N3 0.00094 -0.00011 0.00052
N4 -0.00148 -0.00196 0.00181
N5 -0.00118 -0.00107 0.00006
N6 -0.02740 -0.21565 0.20567
O1 0.00000 -0.00024 -0.00087
O2 -0.00007 0.00030 -0.00081
O3 0.00016 0.00020 -0.00067
O4 0.00061 -0.00037 -0.00406
O5 -0.00003 -0.00022 -0.00038
O6 0.00022 -0.00001 -0.00063
O7 -0.00012 0.00013 -0.00069
O8 -0.00003 -0.00276 -0.00007
O9 -0.00011 0.00032 -0.00024
O10 -0.00007 -0.00011 -0.00062
O11 -0.00006 -0.00048 -0.00084
O12 0.00009 0.00235 -0.00010

H11 moved by -0.00232 -0.00234 -0.01463
H1 -0.00011 -0.00160 0.00001
H2 -0.00089 -0.00088 0.00118
H3 0.00237 -0.00018 0.00105
H4 -0.00268 0.00286 0.00052
H5 -0.01089 -0.01843 0.00825
H6 0.00016 0.00048 0.00187
H7 0.00259 0.00144 -0.00107
H8 -0.00055 -0.00007 0.00177
H9 -0.00260 -0.00238 0.00094
H10 0.00035 -0.00018 0.00141
H11 -0.02575 -0.21212 0.20635
H12 0.00177 0.00110 0.00057
Li1 -0.00018 0.00016 -0.00003
Li2 0.00054 -0.00111 -0.00200
Li3 0.00028 0.00065 -0.00056
Li4 -0.00004 0.00004 -0.00065
Li5 0.00184 0.00423 -0.00521
Li6 0.00036 -0.00034 -0.00043
Li7 0.00007 0.00004 -0.00008
Li8 -0.00022 0.00030 0.00021
Li9 0.00007 -0.00019 -0.00022
Li10 -0.00007 -0.00010 -0.00020
Li11 0.00007 0.00013 -0.00009
Li12 0.00173 -0.00407 -0.00010
Li13 -0.00052 -0.00011 -0.00045
Li14 -0.00002 -0.00006 -0.00039
Li15 -0.00056 -0.00135 -0.00150
Li16 -0.00019 -0.00047 0.00062
Li17 -0.00013 -0.00006 -0.00039
Li18 -0.00004 -0.00021 -0.00002
Li19 -0.00002 -0.00009 0.00005
Li20 0.00001 -0.00018 -0.00007
Li21 0.00018 -0.00033 0.00036
Li22 -0.00326 0.00336 -0.01122
Li23 0.00032 -0.00052 0.00031
Li24 0.00003 -0.00002 -0.00049
Li25 0.00317 -0.00266 -0.00106
Li26 -0.00019 0.00084 -0.00014
Li27 -0.00005 -0.00004 -0.00024
Li28 0.00048 0.00000 -0.00054
Li29 0.00005 0.00012 -0.00002
Li30 -0.00005 0.00017 -0.00024
N1 0.00082 -0.00202 -0.00124
N2 0.00274 0.00300 -0.00007
N3 0.00095 0.00122 -0.00166
N4 -0.00264 0.00088 -0.00027
N5 -0.00140 -0.00001 -0.00003
N6 0.03213 0.22772 -0.20314
O1 0.00000 -0.00033 0.00057
O2 -0.00007 0.00033 0.00029
O3 0.00018 -0.00013 0.00043
O4 0.00028 -0.00030 0.00380
O5 -0.00006 0.00046 0.00073
O6 0.00022 -0.00001 0.00039
O7 -0.00016 0.00007 0.00024
O8 -0.00026 0.00288 0.00053
O9 -0.00011 -0.00021 0.00035
O10 -0.00007 -0.00015 0.00059
O11 -0.00003 -0.00017 0.00064
O12 -0.00010 -0.00126 -0.00034

H12 moved by 0.01500 0.00001 0.00000
H1 0.00033 -0.00081 -0.00152
H2 0.02861 -0.03745 -0.02529
H3 0.00225 0.00075 -0.00057
H4 0.00395 -0.00062 0.00186
H5 -0.00154 -0.00100 -0.00097
H6 0.00040 -0.00098 0.00151
H7 0.00211 0.00083 -0.00136
H8 0.00042 0.00086 0.00125
H9 -0.00140 0.00030 -0.00102
H10 0.00038 -0.00079 0.00021
H11 0.00153 -0.00024 -0.00297
H12 -0.18226 0.19509 0.12594
Li1 0.00403 -0.00101 -0.00170
Li2 0.00056 0.00057 -0.00023
Li3 0.00010 -0.00002 -0.00028
Li4 0.00021 -0.00018 -0.00029
Li5 0.00044 -0.00064 0.00051
Li6 0.00005 0.00007 0.00007
Li7 0.00003 -0.00003 0.00013
Li8 0.00022 0.00005 0.00071
Li9 0.00006 -0.00016 0.00015
Li10 -0.00006 -0.00007 0.00017
Li11 -0.00055 -0.00051 0.00059
Li12 -0.00170 0.00331 -0.00427
Li13 -0.00019 0.00031 0.00006
Li14 0.00002 -0.00012 -0.00018
Li15 -0.00074 0.00041 0.00031
Li16 0.00016 0.00005 -0.00002
Li17 0.00017 0.00023 -0.00015
Li18 0.00244 0.00272 0.00202
Li19 0.00000 -0.00006 0.00028
Li20 -0.00001 -0.00015 0.00016
Li21 -0.00204 0.00271 0.00266
Li22 -0.00041 -0.00053 -0.00054
Li23 0.00017 -0.00025 0.00004
Li24 -0.00027 0.00028 -0.00030
Li25 -0.00003 -0.00011 -0.00037
Li26 0.00000 0.00014 0.00020
Li27 -0.00030 -0.00027 0.00013
Li28 -0.00319 -0.00225 0.00525
Li29 0.00004 0.00007 0.00031
Li30 -0.00004 0.00012 0.00009
N1 -0.00342 0.00322 -0.00347
N2 0.00000 -0.00169 -0.00084
N3 0.00125 -0.00146 -0.00057
N4 -0.00187 -0.00081 0.00099
N5 0.14900 -0.16230 -0.09925
N6 0.00020 0.00181 0.00224
O1 0.00000 -0.00028 -0.00023
O2 -0.00006 0.00054 -0.00028
O3 0.00030 -0.00032 0.00051
O4 0.00049 -0.00021 -0.00026
O5 -0.00004 0.00011 0.00014
O6 0.00021 -0.00020 -0.00011
O7 -0.00020 0.00140 0.00101
O8 -0.00015 -0.00025 0.00015
O9 -0.00011 0.00005 0.00004
O10 -0.00006 -0.00016 -0.00013
O11 0.00036 -0.00065 -0.00243
O12 -0.00004 0.00070 -0.00020

H12 moved by -0.01500 -0.00001 0.00000
H1 0.00028 -0.00084 -0.00117
H2 -0.02801 0.03888 0.02762
H3 -0.00119 -0.00107 -0.00191
H4 -0.00493 0.00018 0.00097
H5 -0.00148 0.00036 -0.00202
H6 0.00068 0.00156 0.00099
H7 0.00204 0.00070 -0.00133
H8 -0.00171 -0.00033 0.00115
H9 -0.00039 -0.00003 -0.00127
H10 0.00069 -0.00008 0.00111
H11 -0.00233 0.00215 0.00107
H12 0.18064 -0.20228 -0.12974
Li1 -0.00403 0.00111 0.00296
Li2 0.00007 0.00026 -0.00040
Li3 0.00009 0.00005 -0.00029
Li4 -0.00026 0.00023 -0.00039
Li5 -0.00031 0.00012 0.00018
Li6 0.00003 0.00005 -0.00002
Li7 0.00011 0.00007 0.00024
Li8 -0.00012 0.00013 0.00002
Li9 0.00006 -0.00011 0.00008
Li10 -0.00006 -0.00002 0.00010
Li11 0.00006 0.00022 -0.00025
Li12 0.00161 -0.00406 0.00035
Li13 -0.00018 0.00029 -0.00004
Li14 -0.00006 -0.00003 -0.00008
Li15 -0.00023 -0.00015 -0.00002
Li16 0.00015 -0.00003 0.00007
Li17 -0.00040 -0.00029 -0.00009
Li18 -0.00281 -0.00230 -0.00151
Li19 0.00000 -0.00006 0.00030
Li20 -0.00001 -0.00015 0.00019
Li21 0.00249 -0.00259 -0.00129
Li22 0.00037 0.00018 -0.00050
Li23 0.00017 -0.00030 0.00007
Li24 0.00032 -0.00025 -0.00014
Li25 0.00034 -0.00040 -0.00008
Li26 0.00000 0.00021 0.00018
Li27 0.00017 0.00017 0.00000
Li28 0.00370 0.00192 -0.00491
Li29 0.00004 0.00001 0.00026
Li30 -0.00004 0.00006 0.00004
N1 0.00302 -0.00353 0.00230
N2 0.00047 0.00068 0.00236
N3 0.00061 0.00263 -0.00055
N4 -0.00226 -0.00026 0.00057
N5 -0.14940 0.16805 0.10495
N6 0.00215 -0.00042 0.00013
O1 0.00000 -0.00029 -0.00011
O2 -0.00007 0.00009 -0.00028
O3 0.00003 0.00039 -0.00079
O4 0.00040 -0.00054 -0.00009
O5 -0.00004 0.00012 0.00018
O6 0.00022 0.00018 -0.00016
O7 -0.00008 -0.00118 -0.00150
O8 -0.00014 0.00035 0.00034
O9 -0.00011 0.00007 0.00003
O10 -0.00009 -0.00010 0.00006
O11 -0.00047 -0.00003 0.00222
O12 0.00001 0.00043 -0.00029

H12 moved by 0.00466 0.01426 0.00000
H1 0.00029 -0.00102 -0.00118
H2 0.00210 -0.00234 0.00543
H3 0.00177 -0.00019 0.00000
H4 0.00271 -0.00097 0.00200
H5 -0.00187 -0.00005 -0.00123
H6 -0.00110 0.00210 0.00186
H7 0.00201 0.00125 -0.00139
H8 0.00000 0.00071 0.00244
H9 -0.00174 0.00110 -0.00043
H10 0.00014 -0.00011 0.00125
H11 0.00095 -0.00154 -0.00195
H12 0.13684 -0.22314 -0.16334
Li1 0.00320 -0.00255 -0.00244
Li2 0.00063 0.00074 -0.00026
Li3 0.00008 -0.00007 -0.00048
Li4 0.00020 -0.00046 -0.00036
Li5 0.00053 -0.00111 0.00007
Li6 0.00005 0.00008 -0.00009
Li7 0.00003 0.00003 -0.00019
Li8 -0.00014 0.00068 -0.00019
Li9 0.00007 -0.00020 -0.00005
Li10 -0.00007 -0.00011 -0.00003
Li11 -0.00017 0.00035 -0.00052
Li12 0.00191 0.01127 -0.00614
Li13 -0.00019 0.00031 -0.00011
Li14 0.00002 -0.00007 -0.00049
Li15 -0.00077 0.00050 0.00025
Li16 0.00015 0.00011 -0.00026
Li17 0.00015 0.00044 -0.00015
Li18 0.00390 0.00236 -0.00188
Li19 0.00000 -0.00005 0.00005
Li20 -0.00001 -0.00014 -0.00007
Li21 -0.00229 0.00449 0.00364
Li22 -0.00051 -0.00100 -0.00093
Li23 0.00019 -0.00021 -0.00018
Li24 -0.00024 0.00049 -0.00033
Li25 -0.00007 0.00028 -0.00094
Li26 0.00001 0.00009 0.00000
Li27 -0.00029 -0.00052 -0.00003
Li28 -0.00282 -0.00507 0.00016
Li29 0.00003 0.00009 0.00011
Li30 -0.00003 0.00014 -0.00010
N1 -0.00038 0.00244 -0.00084
N2 0.00018 -0.00012 -0.00105
N3 0.00010 -0.00263 -0.00256
N4 -0.00170 -0.00210 0.00102
N5 -0.14400 0.21364 0.16365
N6 -0.00138 0.00146 0.00431
O1 0.00000 -0.00025 0.00015
O2 -0.00007 0.00062 0.00022
O3 0.00015 0.00032 0.00171
O4 0.00045 -0.00005 0.00006
O5 -0.00004 0.00011 0.00055
O6 0.00021 -0.00031 0.00034
O7 -0.00016 0.00019 0.00181
O8 -0.00015 -0.00041 0.00050
O9 -0.00011 0.00003 0.00047
O10 -0.00005 -0.00013 0.00011
O11 0.00114 -0.00021 -0.00252
O12 -0.00001 0.00079 0.00042

H12 moved by -0.00466 -0.01426 0.00000
H1 0.00032 -0.00062 -0.00150
H2 -0.00086 0.00212 -0.00306
H3 -0.00070 -0.00013 -0.00247
H4 -0.00372 0.00059 0.00088
H5 -0.00117 -0.00061 -0.00176
H6 0.00218 -0.00150 0.00067
H7 0.00214 0.00029 -0.00131
H8 -0.00127 -0.00016 -0.00004
H9 -0.00004 -0.00084 -0.00187
H10 0.00092 -0.00076 0.00009
H11 -0.00174 0.00343 0.00010
H12 -0.12824 0.22275 0.15767
Li1 -0.00311 0.00260 0.00353
Li2 0.00000 0.00009 -0.00038
Li3 0.00011 0.00010 -0.00009
Li4 -0.00025 0.00049 -0.00033
Li5 -0.00040 0.00059 0.00063
Li6 0.00003 0.00005 0.00014
Li7 0.00011 0.00002 0.00054
Li8 0.00020 -0.00046 0.00090
Li9 0.00005 -0.00008 0.00027
Li10 -0.00005 0.00001 0.00030
Li11 -0.00029 -0.00061 0.00085
Li12 -0.00186 -0.01169 0.00195
Li13 -0.00018 0.00029 0.00013
Li14 -0.00007 -0.00008 0.00022
Li15 -0.00020 -0.00024 0.00004
Li16 0.00016 -0.00009 0.00031
Li17 -0.00037 -0.00049 -0.00010
Li18 -0.00424 -0.00189 0.00245
Li19 0.00001 -0.00007 0.00052
Li20 -0.00001 -0.00016 0.00042
Li21 0.00276 -0.00424 -0.00205
Li22 0.00048 0.00065 -0.00012
Li23 0.00015 -0.00035 0.00029
Li24 0.00028 -0.00045 -0.00011
Li25 0.00038 -0.00080 0.00048
Li26 -0.00001 0.00026 0.00038
Li27 0.00015 0.00041 0.00016
Li28 0.00335 0.00467 0.00004
Li29 0.00005 -0.00001 0.00046
Li30 -0.00005 0.00004 0.00023
N1 0.00005 -0.00295 -0.00028
N2 0.00029 -0.00090 0.00257
N3 0.00172 0.00367 0.00140
N4 -0.00241 0.00100 0.00059
N5 0.13252 -0.21327 -0.15606
N6 0.00364 -0.00003 -0.00189
O1 0.00000 -0.00032 -0.00048
O2 -0.00006 0.00001 -0.00077
O3 0.00017 -0.00026 -0.00194
O4 0.00045 -0.00071 -0.00040
O5 -0.00004 0.00012 -0.00022
O6 0.00022 0.00028 -0.00060
O7 -0.00012 0.00001 -0.00227
O8 -0.00014 0.00051 -0.00001
O9 -0.00011 0.00009 -0.00040
O10 -0.00009 -0.00013 -0.00017
O11 -0.00121 -0.00043 0.00226
O12 -0.00002 0.00034 -0.00090

H12 moved by 0.00232 0.00234 0.01463
H1 0.00034 -0.00039 -0.00200
H2 0.02676 -0.02613 -0.01426
H3 0.00190 0.00154 -0.00093
H4 -0.00053 -0.00048 0.00004
H5 -0.00122 -0.00104 -0.00202
H6 0.00124 -0.00022 0.00027
H7 0.00186 0.00073 -0.00165
H8 -0.00060 0.00111 0.00045
H9 -0.00096 0.00171 -0.00119
H10 0.00089 -0.00118 -0.00043
H11 -0.00204 0.00098 -0.00084
H12 0.13253 -0.22716 -0.22807
Li1 -0.00167 0.00289 0.00417
Li2 0.00076 0.00080 -0.00002
Li3 0.00010 -0.00001 0.00004
Li4 -0.00010 0.00041 0.00000
Li5 0.00036 -0.00047 0.00098
Li6 0.00005 0.00011 0.00034
Li7 -0.00027 -0.00038 0.00053
Li8 -0.00022 -0.00093 0.00140
Li9 0.00005 -0.00008 0.00045
Li10 -0.00005 0.00001 0.00047
Li11 -0.00005 -0.00158 0.00132
Li12 -0.00152 -0.00225 -0.00445
Li13 -0.00019 0.00035 0.00032
Li14 0.00033 -0.00048 0.00022
Li15 -0.00095 0.00056 0.00049
Li16 0.00014 -0.00002 0.00028
Li17 0.00014 0.00000 -0.00030
Li18 0.00364 -0.00216 0.00110
Li19 0.00001 -0.00011 0.00061
Li20 -0.00001 -0.00020 0.00050
Li21 -0.00270 0.00200 0.00331
Li22 -0.00033 -0.00032 0.00021
Li23 0.00018 -0.00030 0.00033
Li24 -0.00026 0.00002 -0.00032
Li25 0.00025 -0.00050 -0.00005
Li26 -0.00001 0.00015 0.00051
Li27 0.00001 0.00035 0.00060
Li28 0.00395 -0.00098 0.01641
Li29 0.00006 0.00004 0.00057
Li30 -0.00006 0.00008 0.00034
N1 -0.00436 0.00511 -0.00026
N2 -0.00075 -0.00359 -0.00094
N3 0.00157 0.00013 0.00015
N4 -0.00205 -0.00083 0.00214
N5 -0.15687 0.24879 0.22671
N6 0.00161 0.00203 0.00259
O1 0.00000 -0.00031 -0.00078
O2 -0.00006 0.00043 -0.00104
O3 0.00065 0.00078 -0.00325
O4 0.00042 -0.00047 -0.00085
O5 -0.00004 0.00010 -0.00047
O6 0.00022 0.00019 -0.00070
O7 0.00002 0.00294 0.00035
O8 -0.00015 -0.00020 -0.00036
O9 -0.00011 0.00010 -0.00057
O10 -0.00011 -0.00041 -0.00049
O11 -0.00192 -0.00195 -0.00117
O12 -0.00002 0.00081 -0.00092

H12 moved by -0.00232 -0.00234 -0.01463
H1 0.00027 -0.00127 -0.00067
H2 -0.02504 0.02536 0.01660
H3 -0.00087 -0.00191 -0.00155
H4 -0.00043 0.00012 0.00285
H5 -0.00183 0.00039 -0.00097
H6 -0.00018 0.00084 0.00226
H7 0.00229 0.00080 -0.00104
H8 -0.00065 -0.00054 0.00195
H9 -0.00083 -0.00149 -0.00110
H10 0.00017 0.00030 0.00177
H11 0.00128 0.00096 -0.00100
H12 -0.12319 0.21625 0.22632
Li1 0.00158 -0.00285 -0.00301
Li2 -0.00015 0.00001 -0.00063
Li3 0.00009 0.00004 -0.00061
Li4 0.00005 -0.00037 -0.00069
Li5 -0.00025 -0.00003 -0.00030
Li6 0.00003 0.00002 -0.00029
Li7 0.00040 0.00042 -0.00018
Li8 0.00029 0.00113 -0.00072
Li9 0.00007 -0.00020 -0.00022
Li10 -0.00007 -0.00011 -0.00020
Li11 -0.00040 0.00130 -0.00102
Li12 0.00145 0.00149 0.00057
Li13 -0.00017 0.00025 -0.00031
Li14 -0.00037 0.00033 -0.00049
Li15 0.00000 -0.00032 -0.00021
Li16 0.00017 0.00004 -0.00023
Li17 -0.00036 -0.00004 0.00005
Li18 -0.00399 0.00263 -0.00056
Li19 0.00000 -0.00001 -0.00004
Li20 -0.00001 -0.00010 -0.00016
Li21 0.00318 -0.00169 -0.00188
Li22 0.00032 -0.00001 -0.00127
Li23 0.00017 -0.00026 -0.00022
Li24 0.00030 0.00002 -0.00013
Li25 0.00006 -0.00002 -0.00040
Li26 0.00001 0.00020 -0.00013
Li27 -0.00014 -0.00046 -0.00046
Li28 -0.00315 0.00044 -0.01559
Li29 0.00003 0.00005 0.00000
Li30 -0.00002 0.00010 -0.00021
N1 0.00398 -0.00553 -0.00079
N2 0.00127 0.00269 0.00254
N3 0.00033 0.00096 -0.00126
N4 -0.00208 -0.00023 -0.00058
N5 0.14407 -0.23716 -0.22379
N6 0.00072 -0.00066 -0.00028
O1 0.00000 -0.00026 0.00046
O2 -0.00007 0.00021 0.00049
O3 -0.00030 -0.00066 0.00297
O4 0.00047 -0.00029 0.00051
O5 -0.00004 0.00013 0.00080
O6 0.00022 -0.00021 0.00044
O7 -0.00031 -0.00273 -0.00078
O8 -0.00014 0.00032 0.00086
O9 -0.00011 0.00002 0.00065
O10 -0.00003 0.00014 0.00043
O11 0.00178 0.00126 0.00093
O12 -0.00001 0.00032 0.00044

Li1 moved by 0.01500 0.00001 0.00000
H1 0.00015 -0.00075 -0.00103
H2 -0.00098 -0.00113 0.00385
H3 0.00024 -0.00051 -0.00118
H4 -0.00473 0.00224 0.00228
H5 -0.00151 -0.00023 -0.00172
H6 0.00240 -0.00286 -0.00261
H7 0.00196 0.00094 -0.00146
H8 -0.00058 0.00094 0.00138
H9 -0.00076 0.00008 -0.00101
H10 0.00020 -0.00029 0.00044
H11 -0.00022 0.00072 -0.00074
H12 0.00396 0.00246 -0.00187
Li1 -0.09229 -0.00267 0.00034
Li2 0.00030 0.00044 -0.00016
Li3 0.00010 0.00000 -0.00017
Li4 -0.00768 0.00070 0.00024
Li5 0.00007 -0.00035 0.00043
Li6 0.00005 0.00008 0.00014
Li7 -0.00147 -0.00072 0.00079
Li8 -0.00616 -0.00173 -0.00028
Li9 0.00026 -0.00007 0.00024
Li10 -0.00027 0.00002 0.00027
Li11 0.00417 0.00035 -0.00140
Li12 0.00074 0.00012 -0.00226
Li13 -0.00020 0.00031 0.00012
Li14 0.00138 -0.00071 0.00028
Li15 -0.00047 0.00015 0.00030
Li16 0.00015 0.00001 0.00014
Li17 -0.00148 -0.00050 -0.00058
Li18 -0.00611 0.00123 0.00061
Li19 -0.00009 -0.00009 0.00049
Li20 0.00010 -0.00019 0.00041
Li21 0.00405 0.00011 0.00120
Li22 -0.00002 -0.00027 -0.00045
Li23 0.00018 -0.00028 0.00016
Li24 0.00129 -0.00047 -0.00062
Li25 0.00014 -0.00018 -0.00017
Li26 0.00000 0.00016 0.00030
Li27 0.00470 0.00110 0.00001
Li28 0.05493 -0.00013 -0.00057
Li29 -0.00006 0.00002 0.00026
Li30 0.00006 0.00006 0.00005
N1 0.01005 0.00647 0.01011
N2 0.00036 -0.00004 0.00068
N3 0.00031 0.00072 -0.00029
N4 -0.00194 -0.00121 0.00084
N5 0.00838 -0.00053 -0.00410
N6 0.00099 0.00085 0.00143
O1 0.00000 -0.00026 -0.00032
O2 -0.00005 -0.00058 -0.00008
O3 0.01101 -0.00022 0.00046
O4 0.00044 -0.00036 -0.00041
O5 -0.00004 0.00014 -0.00014
O6 0.00015 0.00174 -0.00033
O7 -0.00002 -0.00018 0.00021
O8 -0.00014 0.00003 0.00001
O9 -0.00011 0.00000 -0.00018
O10 -0.00005 -0.00120 -0.00067
O11 0.01400 -0.00398 -0.00333
O12 -0.00001 0.00058 -0.00043

Li1 moved by -0.01500 -0.00001 0.00000
H1 0.00046 -0.00090 -0.00164
H2 0.00208 0.00115 -0.00124
H3 0.00081 0.00018 -0.00129
H4 0.00383 -0.00257 0.00076
H5 -0.00153 -0.00041 -0.00127
H6 -0.00131 0.00338 0.00506
H7 0.00219 0.00059 -0.00123
H8 -0.00069 -0.00038 0.00101
H9 -0.00102 0.00016 -0.00129
H10 0.00087 -0.00060 0.00089
H11 -0.00055 0.00119 -0.00112
H12 -0.00411 -0.00153 0.00337
Li1 0.09234 0.00282 0.00084
Li2 0.00032 0.00038 -0.00048
Li3 0.00009 0.00003 -0.00039
Li4 0.00761 -0.00067 -0.00116
Li5 0.00004 -0.00017 0.00026
Li6 0.00002 0.00005 -0.00009
Li7 0.00161 0.00077 -0.00044
Li8 0.00621 0.00211 0.00098
Li9 -0.00014 -0.00021 -0.00001
Li10 0.00015 -0.00012 0.00001
Li11 -0.00463 -0.00070 0.00172
Li12 -0.00079 -0.00077 -0.00170
Li13 -0.00017 0.00028 -0.00010
Li14 -0.00142 0.00055 -0.00054
Li15 -0.00049 0.00011 -0.00002
Li16 0.00016 0.00001 -0.00009
Li17 0.00125 0.00045 0.00033
Li18 0.00578 -0.00100 -0.00011
Li19 0.00010 -0.00003 0.00008
Li20 -0.00012 -0.00011 -0.00006
Li21 -0.00359 0.00017 0.00022
Li22 -0.00001 -0.00008 -0.00060
Li23 0.00016 -0.00028 -0.00005
Li24 -0.00125 0.00053 0.00019
Li25 0.00017 -0.00033 -0.00028
Li26 0.00001 0.00019 0.00008
Li27 -0.00484 -0.00121 0.00022
Li28 -0.05432 -0.00019 0.00093
Li29 0.00014 0.00007 0.00031
Li30 -0.00014 0.00012 0.00008
N1 -0.01110 -0.00739 -0.01179
N2 0.00013 -0.00093 0.00088
N3 0.00158 0.00040 -0.00081
N4 -0.00219 0.00014 0.00073
N5 -0.01044 -0.00020 0.00363
N6 0.00130 0.00054 0.00094
O1 0.00000 -0.00031 -0.00001
O2 -0.00008 0.00122 -0.00048
O3 -0.00987 -0.00027 -0.00020
O4 0.00045 -0.00039 0.00006
O5 -0.00004 0.00009 0.00046
O6 0.00028 -0.00176 0.00007
O7 -0.00027 0.00037 -0.00068
O8 -0.00015 0.00007 0.00047
O9 -0.00011 0.00012 0.00025
O10 -0.00010 0.00094 0.00060
O11 -0.01484 0.00396 0.00365
O12 -0.00002 0.00054 -0.00006

Li1 moved by 0.00466 0.01426 0.00000
H1 0.00011 -0.00068 -0.00097
H2 0.00099 0.00254 -0.00187
H3 0.00030 -0.00082 -0.00098
H4 0.00059 -0.00388 0.00363
H5 -0.00144 -0.00015 -0.00187
H6 -0.00211 0.00134 -0.00346
H7 0.00196 0.00105 -0.00148
H8 -0.00046 0.00127 0.00105
H9 -0.00089 0.00018 -0.00079
H10 0.00007 0.00023 0.00207
H11 -0.00015 0.00013 -0.00090
H12 0.00016 -0.00117 0.00332
Li1 -0.03109 -0.09049 -0.00326
Li2 0.00034 0.00050 -0.00005
Li3 0.00008 0.00003 -0.00009
Li4 -0.00175 -0.00854 0.00029
Li5 0.00019 -0.00053 0.00046
Li6 0.00002 -0.00001 0.00020
Li7 0.00002 0.00252 -0.00213
Li8 -0.00331 0.02552 -0.00015
Li9 0.00032 -0.00079 0.00029
Li10 -0.00032 -0.00070 0.00031
Li11 0.00162 0.00473 -0.00091
Li12 0.00056 0.00120 -0.00295
Li13 -0.00017 0.00022 0.00018
Li14 -0.00001 0.00160 -0.00127
Li15 -0.00051 0.00022 0.00043
Li16 0.00017 0.00007 0.00014
Li17 0.00014 0.00290 0.00244
Li18 -0.00165 0.02691 -0.00092
Li19 -0.00013 0.00023 0.00018
Li20 0.00012 0.00016 0.00005
Li21 0.00109 0.00519 0.00004
Li22 -0.00013 -0.00045 -0.00044
Li23 0.00017 -0.00022 0.00015
Li24 -0.00023 0.00205 0.00102
Li25 0.00008 -0.00005 -0.00020
Li26 0.00001 0.00018 0.00038
Li27 0.00031 -0.00398 0.00025
Li28 0.01721 -0.01414 -0.00017
Li29 -0.00009 0.00038 0.00071
Li30 0.00009 0.00044 0.00049
N1 0.00988 0.01544 0.01148
N2 0.00039 0.00029 0.00027
N3 0.00189 -0.00537 -0.00062
N4 -0.00185 -0.00147 0.00085
N5 0.00307 0.01197 -0.00425
N6 0.00081 0.00110 0.00218
O1 0.00000 -0.00010 -0.00072
O2 -0.00019 0.00131 0.00162
O3 0.00244 0.01585 0.00038
O4 0.00044 -0.00026 -0.00057
O5 -0.00005 0.00029 0.00006
O6 0.00025 -0.00187 -0.00042
O7 -0.00143 -0.00890 0.00041
O8 -0.00014 -0.00004 -0.00006
O9 -0.00011 -0.00029 -0.00026
O10 -0.00018 0.00068 -0.00258
O11 0.00229 0.01574 -0.00068
O12 0.00000 0.00059 -0.00047

Li1 moved by -0.00466 -0.01426 0.00000
H1 0.00049 -0.00097 -0.00170
H2 0.00011 -0.00248 0.00434
H3 0.00074 0.00049 -0.00149
H4 -0.00151 0.00362 -0.00059
H5 -0.00161 -0.00050 -0.00112
H6 0.00320 -0.00080 0.00591
H7 0.00219 0.00049 -0.00121
H8 -0.00081 -0.00070 0.00134
H9 -0.00089 0.00006 -0.00150
H10 0.00100 -0.00112 -0.00075
H11 -0.00062 0.00178 -0.00095
H12 -0.00034 0.00208 -0.00167
Li1 0.03147 0.09071 0.00614
Li2 0.00028 0.00032 -0.00059
Li3 0.00011 0.00001 -0.00048
Li4 0.00169 0.00857 -0.00121
Li5 -0.00007 0.00001 0.00023
Li6 0.00005 0.00014 -0.00015
Li7 0.00014 -0.00247 0.00253
Li8 0.00353 -0.02598 0.00081
Li9 -0.00020 0.00052 -0.00006
Li10 0.00020 0.00060 -0.00004
Li11 -0.00214 -0.00501 0.00121
Li12 -0.00061 -0.00184 -0.00100
Li13 -0.00019 0.00037 -0.00016
Li14 -0.00005 -0.00174 0.00102
Li15 -0.00045 0.00003 -0.00014
Li16 0.00014 -0.00006 -0.00008
Li17 -0.00040 -0.00295 -0.00263
Li18 0.00123 -0.02583 0.00137
Li19 0.00014 -0.00035 0.00040
Li20 -0.00015 -0.00046 0.00030
Li21 -0.00058 -0.00498 0.00136
Li22 0.00010 0.00010 -0.00061
Li23 0.00017 -0.00034 -0.00004
Li24 0.00030 -0.00202 -0.00144
Li25 0.00023 -0.00046 -0.00025
Li26 -0.00001 0.00016 0.00000
Li27 -0.00045 0.00388 -0.00013
Li28 -0.01657 0.01375 0.00053
Li29 0.00017 -0.00029 -0.00014
Li30 -0.00017 -0.00026 -0.00036
N1 -0.01134 -0.01684 -0.01366
N2 0.00010 -0.00125 0.00129
N3 0.00002 0.00647 -0.00046
N4 -0.00227 0.00040 0.00071
N5 -0.00498 -0.01236 0.00342
N6 0.00148 0.00029 0.00018
O1 0.00000 -0.00047 0.00038
O2 0.00005 -0.00070 -0.00218
O3 -0.00192 -0.01601 -0.00050
O4 0.00045 -0.00050 0.00022
O5 -0.00004 -0.00006 0.00025
O6 0.00018 0.00185 0.00015
O7 0.00114 0.00909 -0.00094
O8 -0.00015 0.00014 0.00055
O9 -0.00012 0.00041 0.00033
O10 0.00003 -0.00092 0.00251
O11 -0.00266 -0.01606 0.00066
O12 -0.00003 0.00054 -0.00002

Li1 moved by 0.00232 0.00234 0.01463
H1 0.00022 -0.00087 -0.00101
H2 -0.00106 -0.00430 0.00728
H3 0.00092 -0.00034 -0.00092
H4 0.00175 0.00365 0.01663
H5 -0.00174 -0.00041 -0.00112
H6 -0.00313 -0.00206 0.00131
H7 0.00224 0.00069 -0.00111
H8 -0.00032 0.00020 0.00219
H9 -0.00113 0.00055 -0.00091
H10 -0.00001 0.00053 0.00209
H11 -0.00023 0.00137 -0.00041
H12 -0.00188 -0.00192 0.00524
Li1 -0.01444 -0.01944 -0.08766
Li2 0.00036 0.00055 0.00136
Li3 0.00009 0.00002 0.00141
Li4 -0.00052 -0.00094 0.02973
Li5 0.00011 -0.00041 0.00217
Li6 0.00002 0.00010 0.00174
Li7 -0.00030 -0.00240 0.00125
Li8 -0.00157 0.00375 -0.00985
Li9 0.00011 -0.00021 0.00195
Li10 -0.00011 -0.00011 0.00214
Li11 0.00205 0.00127 -0.00729
Li12 -0.00007 -0.00080 -0.00111
Li13 -0.00018 0.00035 0.00173
Li14 0.00037 -0.00127 0.00013
Li15 -0.00061 0.00037 0.00190
Li16 0.00014 -0.00004 0.00175
Li17 0.00003 0.00312 0.00157
Li18 -0.00050 0.00417 -0.00983
Li19 0.00020 -0.00038 0.00179
Li20 -0.00020 -0.00049 0.00163
Li21 -0.00018 0.00077 -0.00560
Li22 0.00000 -0.00022 0.00123
Li23 0.00017 -0.00033 0.00168
Li24 -0.00018 0.00168 0.00035
Li25 0.00021 -0.00036 0.00152
Li26 0.00002 0.00019 0.00187
Li27 0.00025 -0.00043 0.00331
Li28 0.00801 -0.00257 -0.01623
Li29 -0.00020 0.00045 0.00180
Li30 0.00019 0.00050 0.00154
N1 0.01241 0.01048 0.01621
N2 0.00014 -0.00076 -0.00136
N3 0.00102 -0.00079 0.00251
N4 -0.00206 -0.00037 -0.00104
N5 -0.00220 0.00178 0.01219
N6 0.00107 0.00063 -0.00109
O1 -0.00002 -0.00049 -0.00364
O2 0.00086 0.00231 -0.00468
O3 0.00210 0.00339 0.02005
O4 0.00045 -0.00045 -0.00369
O5 -0.00003 0.00033 -0.00328
O6 0.00022 -0.00007 -0.00199
O7 -0.00024 -0.00172 0.00597
O8 -0.00007 -0.00008 -0.00312
O9 -0.00011 0.00003 -0.00321
O10 -0.00106 -0.00209 -0.00501
O11 -0.00147 0.00329 0.02147
O12 -0.00010 0.00074 -0.00362

Li1 moved by -0.00232 -0.00234 -0.01463
H1 0.00039 -0.00078 -0.00167
H2 0.00217 0.00445 -0.00482
H3 0.00012 0.00002 -0.00156
H4 -0.00288 -0.00423 -0.01417
H5 -0.00130 -0.00023 -0.00186
H6 0.00424 0.00260 0.00110
H7 0.00191 0.00085 -0.00157
H8 -0.00095 0.00036 0.00021
H9 -0.00065 -0.00031 -0.00139
H10 0.00108 -0.00142 -0.00077
H11 -0.00055 0.00054 -0.00145
H12 0.00175 0.00284 -0.00368
Li1 0.01546 0.02046 0.08869
Li2 0.00027 0.00027 -0.00200
Li3 0.00010 0.00001 -0.00198
Li4 0.00041 0.00091 -0.02958
Li5 0.00001 -0.00011 -0.00148
Li6 0.00006 0.00002 -0.00169
Li7 0.00045 0.00242 -0.00091
Li8 0.00164 -0.00335 0.01061
Li9 0.00002 -0.00007 -0.00171
Li10 -0.00002 0.00001 -0.00186
Li11 -0.00252 -0.00152 0.00766
Li12 0.00002 0.00016 -0.00283
Li13 -0.00019 0.00025 -0.00172
Li14 -0.00042 0.00112 -0.00042
Li15 -0.00036 -0.00012 -0.00161
Li16 0.00017 0.00006 -0.00169
Li17 -0.00028 -0.00312 -0.00181
Li18 0.00016 -0.00394 0.01030
Li19 -0.00019 0.00025 -0.00122
Li20 0.00017 0.00018 -0.00129
Li21 0.00065 -0.00059 0.00704
Li22 -0.00003 -0.00013 -0.00229
Li23 0.00017 -0.00023 -0.00157
Li24 0.00023 -0.00162 -0.00082
Li25 0.00009 -0.00014 -0.00197
Li26 -0.00002 0.00016 -0.00149
Li27 -0.00036 0.00032 -0.00318
Li28 -0.00739 0.00219 0.01667
Li29 0.00028 -0.00036 -0.00124
Li30 -0.00026 -0.00031 -0.00142
N1 -0.01391 -0.01191 -0.01825
N2 0.00035 -0.00020 0.00292
N3 0.00087 0.00191 -0.00364
N4 -0.00206 -0.00070 0.00259
N5 -0.00009 -0.00263 -0.01246
N6 0.00122 0.00076 0.00346
O1 0.00002 -0.00009 0.00331
O2 -0.00096 -0.00164 0.00412
O3 -0.00125 -0.00381 -0.01977
O4 0.00044 -0.00030 0.00334
O5 -0.00006 -0.00009 0.00360
O6 0.00022 0.00004 0.00176
O7 -0.00005 0.00190 -0.00643
O8 -0.00022 0.00019 0.00360
O9 -0.00011 0.00008 0.00328
O10 0.00087 0.00179 0.00490
O11 0.00082 -0.00339 -0.02117
O12 0.00008 0.00039 0.00313

Li2 moved by 0.01500 0.00001 0.00000
H1 -0.00114 0.00019 -0.00465
H2 0.00069 0.00049 0.00120
H3 -0.00094 -0.00185 -0.00429
H4 -0.00066 -0.00014 0.00161
H5 -0.00144 0.00023 -0.00122
H6 0.00099 -0.00016 0.00126
H7 0.00196 0.00010 -0.00159
H8 -0.00011 0.00018 0.00082
H9 0.00135 0.00360 -0.00298
H10 0.00015 -0.00082 0.00086
H11 -0.00025 0.00092 -0.00116
H12 0.00016 0.00070 0.00119
Li1 -0.00002 0.00007 0.00063
Li2 -0.09926 -0.00331 -0.00413
Li3 -0.00137 -0.00050 0.00010
Li4 -0.00001 0.00004 -0.00038
Li5 -0.00485 0.00045 -0.00052
Li6 -0.00731 0.00085 0.00057
Li7 0.00007 0.00000 0.00014
Li8 0.00004 -0.00003 0.00026
Li9 -0.00014 0.00004 0.00004
Li10 0.00013 0.00012 0.00008
Li11 -0.00024 -0.00026 0.00012
Li12 -0.00095 0.00010 -0.00190
Li13 0.00432 0.00147 -0.00012
Li14 -0.00003 -0.00010 -0.00017
Li15 0.05383 0.00015 0.00016
Li16 0.00182 -0.00058 -0.00013
Li17 -0.00010 -0.00002 -0.00016
Li18 -0.00018 0.00029 0.00013
Li19 0.00013 -0.00019 0.00002
Li20 -0.00012 -0.00026 -0.00009
Li21 0.00023 0.00020 0.00057
Li22 0.00430 -0.00072 -0.00131
Li23 -0.00113 -0.00099 -0.00040
Li24 0.00001 0.00002 -0.00026
Li25 -0.00597 -0.00089 0.00018
Li26 0.00136 -0.00045 0.00061
Li27 -0.00008 -0.00003 0.00003
Li28 0.00031 -0.00013 0.00024
Li29 0.00014 -0.00003 0.00042
Li30 -0.00013 0.00002 0.00021
N1 -0.00041 0.00028 -0.00067
N2 0.01598 0.00283 0.01284
N3 0.00096 0.00092 -0.00024
N4 0.01049 0.00136 -0.00005
N5 -0.00142 -0.00158 0.00001
N6 0.00146 0.00102 0.00126
O1 0.00004 -0.00126 0.00005
O2 -0.00006 0.00033 -0.00010
O3 0.00017 0.00006 -0.00008
O4 0.01333 -0.00217 0.00203
O5 0.00017 -0.00086 0.00009
O6 0.00022 -0.00002 -0.00005
O7 -0.00015 0.00012 -0.00011
O8 0.01361 -0.00179 -0.00110
O9 -0.00021 0.00192 0.00001
O10 -0.00007 -0.00014 -0.00004
O11 -0.00004 -0.00037 -0.00005
O12 0.00026 0.00064 0.00006

Li2 moved by -0.01500 -0.00001 0.00000
H1 0.00181 -0.00183 0.00195
H2 0.00042 -0.00041 0.00130
H3 0.00197 0.00145 0.00172
H4 -0.00031 -0.00024 0.00126
H5 -0.00160 -0.00087 -0.00177
H6 0.00010 0.00073 0.00125
H7 0.00216 0.00133 -0.00093
H8 -0.00116 0.00037 0.00157
H9 -0.00307 -0.00324 0.00080
H10 0.00092 -0.00006 0.00047
H11 -0.00052 0.00099 -0.00069
H12 -0.00033 0.00020 0.00040
Li1 0.00000 0.00000 0.00054
Li2 0.09956 0.00398 0.00338
Li3 0.00155 0.00052 -0.00067
Li4 -0.00004 0.00000 -0.00031
Li5 0.00496 -0.00108 0.00122
Li6 0.00740 -0.00072 -0.00030
Li7 0.00006 0.00005 0.00022
Li8 0.00003 0.00023 0.00044
Li9 0.00026 -0.00032 0.00018
Li10 -0.00025 -0.00022 0.00018
Li11 -0.00022 -0.00001 0.00021
Li12 0.00090 -0.00073 -0.00206
Li13 -0.00469 -0.00087 0.00004
Li14 -0.00002 -0.00005 -0.00009
Li15 -0.05471 -0.00006 0.00013
Li16 -0.00150 0.00057 0.00015
Li17 -0.00012 -0.00003 -0.00009
Li18 -0.00014 0.00011 0.00037
Li19 -0.00012 0.00007 0.00055
Li20 0.00009 -0.00004 0.00043
Li21 0.00023 0.00001 0.00086
Li22 -0.00433 0.00045 0.00026
Li23 0.00148 0.00043 0.00052
Li24 0.00003 0.00002 -0.00019
Li25 0.00626 0.00055 -0.00063
Li26 -0.00136 0.00081 -0.00025
Li27 -0.00005 -0.00008 0.00010
Li28 0.00030 -0.00024 0.00017
Li29 -0.00005 0.00011 0.00015
Li30 0.00005 0.00016 -0.00008
N1 0.00000 -0.00067 -0.00045
N2 -0.01479 -0.00330 -0.01065
N3 0.00093 0.00020 -0.00088
N4 -0.01509 -0.00274 0.00189
N5 -0.00113 0.00048 -0.00004
N6 0.00083 0.00037 0.00110
O1 -0.00004 0.00069 -0.00037
O2 -0.00007 0.00030 -0.00045
O3 0.00017 0.00002 -0.00018
O4 -0.01312 0.00195 -0.00291
O5 -0.00026 0.00109 0.00024
O6 0.00022 0.00000 -0.00021
O7 -0.00013 0.00008 -0.00036
O8 -0.01321 0.00137 0.00104
O9 -0.00001 -0.00180 0.00007
O10 -0.00007 -0.00012 -0.00002
O11 -0.00005 -0.00029 -0.00018
O12 -0.00029 0.00049 -0.00055

Li2 moved by 0.00466 0.01426 0.00000
H1 -0.00010 -0.00173 0.00081
H2 0.00077 0.00060 0.00122
H3 0.00147 0.00210 0.00082
H4 -0.00055 0.00003 0.00178
H5 -0.00159 0.00096 -0.00127
H6 0.00110 -0.00061 0.00143
H7 -0.00139 0.00286 -0.00052
H8 -0.00015 0.00029 0.00046
H9 -0.00243 0.00021 -0.00568
H10 0.00008 -0.00126 0.00070
H11 -0.00017 0.00103 0.00043
H12 0.00013 0.00081 0.00123
Li1 0.00001 0.00013 0.00072
Li2 -0.03416 -0.08751 -0.00912
Li3 0.00026 0.00253 -0.00285
Li4 -0.00003 -0.00004 -0.00035
Li5 -0.00035 0.02025 -0.00016
Li6 -0.00156 -0.00799 0.00029
Li7 0.00006 0.00004 0.00018
Li8 0.00012 -0.00019 0.00024
Li9 -0.00008 -0.00070 0.00011
Li10 0.00008 -0.00060 0.00012
Li11 -0.00032 -0.00042 0.00015
Li12 -0.00070 0.00171 -0.00367
Li13 0.00005 -0.00322 -0.00015
Li14 -0.00001 -0.00007 -0.00013
Li15 0.01612 -0.01335 0.00024
Li16 0.00026 0.00230 0.00159
Li17 -0.00011 0.00003 -0.00021
Li18 -0.00023 0.00041 0.00008
Li19 0.00007 0.00028 0.00052
Li20 -0.00009 0.00016 0.00039
Li21 0.00027 0.00032 0.00052
Li22 0.00079 0.00458 -0.00063
Li23 0.00020 0.00236 0.00232
Li24 0.00002 0.00007 -0.00031
Li25 -0.00229 0.02493 -0.00075
Li26 -0.00018 0.00181 -0.00104
Li27 -0.00006 -0.00011 0.00006
Li28 0.00028 -0.00007 0.00032
Li29 0.00010 0.00029 -0.00001
Li30 -0.00010 0.00033 -0.00023
N1 -0.00058 0.00061 -0.00102
N2 0.01249 0.01719 0.01448
N3 0.00102 0.00108 0.00035
N4 0.00740 0.00874 -0.00416
N5 -0.00149 -0.00182 0.00003
N6 0.00196 -0.00492 0.00011
O1 -0.00002 0.00067 0.00150
O2 -0.00007 0.00045 -0.00043
O3 0.00017 0.00014 -0.00018
O4 0.00265 0.01605 0.00004
O5 -0.00011 0.00098 -0.00154
O6 0.00022 -0.00028 -0.00004
O7 -0.00015 0.00011 -0.00007
O8 0.00221 0.01717 0.00073
O9 -0.00007 -0.00158 0.00024
O10 -0.00008 0.00001 0.00020
O11 -0.00004 -0.00044 -0.00005
O12 -0.00132 -0.00756 0.00001

Li2 moved by -0.00466 -0.01426 0.00000
H1 0.00077 0.00011 -0.00363
H2 0.00034 -0.00052 0.00128
H3 -0.00045 -0.00246 -0.00325
H4 -0.00042 -0.00041 0.00109
H5 -0.00146 -0.00158 -0.00170
H6 -0.00001 0.00118 0.00108
H7 0.00555 -0.00140 -0.00204
H8 -0.00112 0.00027 0.00193
H9 0.00067 0.00016 0.00337
H10 0.00098 0.00037 0.00063
H11 -0.00061 0.00088 -0.00229
H12 -0.00031 0.00009 0.00036
Li1 -0.00004 -0.00006 0.00045
Li2 0.03453 0.08827 0.00683
Li3 -0.00010 -0.00250 0.00223
Li4 -0.00002 0.00008 -0.00034
Li5 0.00040 -0.02024 0.00086
Li6 0.00164 0.00812 -0.00001
Li7 0.00008 0.00001 0.00017
Li8 -0.00005 0.00039 0.00046
Li9 0.00020 0.00042 0.00012
Li10 -0.00020 0.00051 0.00015
Li11 -0.00014 0.00015 0.00018
Li12 0.00065 -0.00234 -0.00026
Li13 -0.00042 0.00382 0.00017
Li14 -0.00003 -0.00008 -0.00014
Li15 -0.01721 0.01365 0.00011
Li16 0.00003 -0.00228 -0.00158
Li17 -0.00012 -0.00008 -0.00004
Li18 -0.00009 -0.00001 0.00042
Li19 -0.00006 -0.00040 0.00005
Li20 0.00007 -0.00046 -0.00005
Li21 0.00019 -0.00011 0.00091
Li22 -0.00077 -0.00492 -0.00041
Li23 0.00018 -0.00292 -0.00226
Li24 0.00002 -0.00003 -0.00014
Li25 0.00273 -0.02608 0.00036
Li26 0.00020 -0.00148 0.00140
Li27 -0.00008 0.00001 0.00007
Li28 0.00033 -0.00029 0.00010
Li29 -0.00002 -0.00021 0.00058
Li30 0.00002 -0.00016 0.00036
N1 0.00016 -0.00100 -0.00010
N2 -0.01101 -0.01746 -0.01188
N3 0.00088 0.00003 -0.00146
N4 -0.01230 -0.01049 0.00644
N5 -0.00106 0.00071 -0.00006
N6 0.00034 0.00629 0.00222
O1 0.00001 -0.00122 -0.00182
O2 -0.00007 0.00018 -0.00011
O3 0.00017 -0.00006 -0.00008
O4 -0.00198 -0.01653 -0.00057
O5 0.00003 -0.00077 0.00187
O6 0.00022 0.00026 -0.00022
O7 -0.00014 0.00008 -0.00040
O8 -0.00227 -0.01732 -0.00045
O9 -0.00015 0.00170 -0.00015
O10 -0.00007 -0.00027 -0.00026
O11 -0.00005 -0.00023 -0.00018
O12 0.00128 0.00870 -0.00043

Li2 moved by 0.00232 0.00234 0.01463
H1 -0.00378 -0.00196 0.00864
H2 0.00023 -0.00008 0.00137
H3 0.00212 0.00575 0.00414
H4 -0.00045 0.00041 0.00169
H5 -0.00167 -0.00084 -0.00179
H6 0.00027 0.00009 0.00162
H7 0.00497 0.00129 -0.00205
H8 -0.00046 0.00012 0.00170
H9 -0.00139 0.00355 0.00000
H10 0.00044 -0.00020 0.00149
H11 -0.00016 0.00147 0.00085
H12 0.00006 0.00057 0.00119
Li1 0.00015 0.00028 0.00223
Li2 -0.01983 -0.02190 -0.09097
Li3 -0.00039 -0.00222 0.00099
Li4 -0.00003 0.00002 0.00136
Li5 -0.00149 0.00305 -0.00896
Li6 -0.00069 -0.00102 0.02865
Li7 0.00007 0.00007 0.00185
Li8 -0.00005 0.00015 0.00207
Li9 0.00000 -0.00024 0.00203
Li10 0.00000 -0.00014 0.00190
Li11 -0.00032 -0.00025 0.00190
Li12 0.00010 -0.00189 -0.00017
Li13 0.00024 -0.00019 0.00334
Li14 -0.00003 -0.00002 0.00154
Li15 0.00892 -0.00189 -0.01655
Li16 0.00012 0.00183 0.00039
Li17 -0.00012 -0.00008 0.00152
Li18 -0.00008 0.00005 0.00195
Li19 0.00015 0.00033 0.00174
Li20 -0.00018 0.00023 0.00167
Li21 0.00017 -0.00003 0.00227
Li22 0.00133 0.00038 -0.00732
Li23 0.00031 0.00262 0.00192
Li24 0.00002 -0.00003 0.00141
Li25 -0.00035 0.00323 -0.01093
Li26 0.00044 -0.00088 0.00077
Li27 -0.00007 -0.00004 0.00176
Li28 0.00032 -0.00010 0.00179
Li29 -0.00006 -0.00022 0.00167
Li30 0.00007 -0.00018 0.00149
N1 -0.00002 -0.00062 -0.00285
N2 0.01325 0.00568 0.02280
N3 0.00084 0.00069 -0.00311
N4 -0.00558 -0.00163 0.01359
N5 -0.00112 -0.00044 -0.00201
N6 0.00075 0.00030 0.00396
O1 0.00065 0.00129 -0.00411
O2 -0.00007 0.00016 -0.00369
O3 0.00017 -0.00005 -0.00352
O4 0.00374 0.00266 0.02058
O5 -0.00061 -0.00138 -0.00466
O6 0.00022 -0.00006 -0.00331
O7 -0.00017 0.00017 -0.00355
O8 -0.00056 0.00320 0.02140
O9 -0.00017 -0.00008 -0.00212
O10 -0.00006 0.00007 -0.00336
O11 -0.00002 -0.00033 -0.00338
O12 -0.00026 -0.00068 0.00509

Li2 moved by -0.00232 -0.00234 -0.01463
H1 0.00427 0.00033 -0.01119
H2 0.00088 0.00015 0.00113
H3 -0.00108 -0.00597 -0.00652
H4 -0.00052 -0.00078 0.00118
H5 -0.00137 0.00019 -0.00119
H6 0.00081 0.00048 0.00089
H7 -0.00080 0.00024 -0.00056
H8 -0.00080 0.00043 0.00068
H9 -0.00032 -0.00314 -0.00221
H10 0.00063 -0.00068 -0.00015
H11 -0.00062 0.00044 -0.00271
H12 -0.00023 0.00033 0.00040
Li1 -0.00017 -0.00021 -0.00106
Li2 0.01938 0.02177 0.09099
Li3 0.00057 0.00228 -0.00155
Li4 -0.00002 0.00002 -0.00205
Li5 0.00160 -0.00369 0.00961
Li6 0.00083 0.00122 -0.02944
Li7 0.00007 -0.00003 -0.00150
Li8 0.00012 0.00005 -0.00137
Li9 0.00012 -0.00003 -0.00182
Li10 -0.00012 0.00005 -0.00163
Li11 -0.00014 -0.00002 -0.00157
Li12 -0.00015 0.00122 -0.00378
Li13 -0.00063 0.00080 -0.00334
Li14 -0.00002 -0.00013 -0.00181
Li15 -0.00992 0.00220 0.01685
Li16 0.00018 -0.00184 -0.00033
Li17 -0.00011 0.00003 -0.00177
Li18 -0.00023 0.00035 -0.00145
Li19 -0.00015 -0.00046 -0.00117
Li20 0.00017 -0.00054 -0.00133
Li21 0.00029 0.00023 -0.00084
Li22 -0.00136 -0.00076 0.00625
Li23 0.00005 -0.00324 -0.00182
Li24 0.00002 0.00007 -0.00186
Li25 0.00067 -0.00357 0.01051
Li26 -0.00044 0.00123 -0.00038
Li27 -0.00007 -0.00006 -0.00163
Li28 0.00029 -0.00025 -0.00138
Li29 0.00015 0.00031 -0.00109
Li30 -0.00016 0.00036 -0.00136
N1 -0.00039 0.00022 0.00173
N2 -0.01153 -0.00572 -0.02028
N3 0.00105 0.00042 0.00199
N4 0.00121 0.00023 -0.01187
N5 -0.00143 -0.00066 0.00199
N6 0.00154 0.00110 -0.00158
O1 -0.00067 -0.00189 0.00379
O2 -0.00006 0.00047 0.00314
O3 0.00017 0.00012 0.00326
O4 -0.00335 -0.00289 -0.02153
O5 0.00056 0.00164 0.00502
O6 0.00022 0.00004 0.00305
O7 -0.00012 0.00002 0.00308
O8 0.00090 -0.00372 -0.02164
O9 -0.00005 0.00020 0.00217
O10 -0.00009 -0.00034 0.00330
O11 -0.00006 -0.00033 0.00316
O12 0.00023 0.00183 -0.00560

Li3 moved by 0.01500 0.00001 0.00000
H1 0.00034 -0.00088 -0.00168
H2 0.00055 0.00005 0.00126
H3 0.00028 -0.00033 -0.00135
H4 -0.00048 -0.00020 0.00143
H5 -0.00167 -0.00018 -0.00123
H6 0.00054 0.00029 0.00126
H7 0.00202 0.00086 -0.00120
H8 -0.00062 0.00027 0.00119
H9 -0.00063 0.00032 -0.00140
H10 0.00052 -0.00045 0.00067
H11 -0.00027 0.00096 -0.00114
H12 -0.00009 0.00044 0.00081
Li1 -0.00001 0.00002 0.00058
Li2 -0.00115 0.00109 -0.00069
Li3 -0.08106 0.00228 -0.00269
Li4 0.00008 -0.00007 -0.00054
Li5 -0.00746 -0.00097 -0.00028
Li6 -0.00642 0.00140 0.00072
Li7 -0.00005 -0.00008 0.00040
Li8 0.00003 0.00009 0.00035
Li9 -0.00136 -0.00067 -0.00014
Li10 0.00124 -0.00067 -0.00021
Li11 -0.00022 -0.00015 0.00016
Li12 0.00003 -0.00025 -0.00183
Li13 0.00395 -0.00036 0.00112
Li14 0.00008 -0.00016 0.00006
Li15 0.00070 0.00078 -0.00011
Li16 -0.00582 -0.00143 -0.00096
Li17 0.00009 0.00016 -0.00013
Li18 -0.00015 0.00023 0.00025
Li19 -0.00163 -0.00063 0.00050
Li20 0.00130 -0.00066 0.00040
Li21 0.00022 0.00013 0.00071
Li22 0.00443 -0.00142 -0.00040
Li23 0.00426 0.00007 -0.00112
Li24 -0.00016 0.00018 -0.00022
Li25 0.00131 0.00040 0.00019
Li26 0.05468 0.00012 0.00026
Li27 -0.00017 -0.00015 -0.00014
Li28 0.00030 -0.00019 0.00020
Li29 0.00490 0.00120 -0.00016
Li30 -0.00743 0.00081 0.00109
N1 -0.00021 -0.00018 -0.00056
N2 0.00011 0.00028 0.00079
N3 0.00095 0.00057 -0.00055
N4 -0.00217 -0.00176 0.00110
N5 -0.00127 -0.00057 -0.00002
N6 0.00090 0.00123 0.00135
O1 0.01137 -0.00088 -0.00085
O2 -0.00012 0.00221 -0.00026
O3 0.00017 0.00003 -0.00012
O4 0.00613 -0.00381 0.00333
O5 0.00007 -0.00023 0.00008
O6 0.00024 -0.00098 0.00005
O7 -0.00014 0.00010 -0.00032
O8 -0.00025 0.00047 0.00019
O9 0.00789 0.00155 -0.00107
O10 -0.00005 -0.00108 -0.00017
O11 -0.00004 -0.00033 -0.00001
O12 0.01124 0.00127 0.00094

Li3 moved by -0.01500 -0.00001 0.00000
H1 0.00027 -0.00077 -0.00100
H2 0.00056 0.00002 0.00124
H3 0.00076 0.00001 -0.00112
H4 -0.00048 -0.00018 0.00144
H5 -0.00137 -0.00046 -0.00176
H6 0.00054 0.00028 0.00126
H7 0.00213 0.00067 -0.00149
H8 -0.00065 0.00029 0.00121
H9 -0.00115 -0.00007 -0.00090
H10 0.00054 -0.00043 0.00066
H11 -0.00050 0.00095 -0.00072
H12 -0.00009 0.00047 0.00079
Li1 -0.00002 0.00005 0.00059
Li2 0.00177 -0.00026 0.00004
Li3 0.08105 -0.00241 0.00213
Li4 -0.00013 0.00011 -0.00014
Li5 0.00759 0.00044 0.00073
Li6 0.00652 -0.00108 -0.00067
Li7 0.00019 0.00013 -0.00004
Li8 0.00004 0.00011 0.00036
Li9 0.00149 0.00040 0.00037
Li10 -0.00136 0.00056 0.00047
Li11 -0.00024 -0.00012 0.00017
Li12 -0.00007 -0.00038 -0.00212
Li13 -0.00432 0.00087 -0.00110
Li14 -0.00013 0.00002 -0.00033
Li15 -0.00167 -0.00053 0.00040
Li16 0.00616 0.00127 0.00099
Li17 -0.00032 -0.00021 -0.00012
Li18 -0.00017 0.00018 0.00026
Li19 0.00163 0.00049 0.00008
Li20 -0.00133 0.00037 -0.00007
Li21 0.00025 0.00008 0.00072
Li22 -0.00445 0.00107 -0.00058
Li23 -0.00392 -0.00055 0.00123
Li24 0.00021 -0.00015 -0.00022
Li25 -0.00100 -0.00090 -0.00063
Li26 -0.05465 0.00022 0.00015
Li27 0.00004 0.00004 0.00028
Li28 0.00031 -0.00017 0.00021
Li29 -0.00482 -0.00111 0.00064
Li30 0.00737 -0.00063 -0.00074
N1 -0.00021 -0.00021 -0.00057
N2 0.00038 -0.00124 0.00077
N3 0.00095 0.00054 -0.00057
N4 -0.00196 0.00069 0.00047
N5 -0.00128 -0.00053 -0.00002
N6 0.00139 0.00016 0.00102
O1 -0.01075 -0.00016 0.00006
O2 -0.00002 -0.00158 -0.00029
O3 0.00017 0.00005 -0.00014
O4 -0.00586 0.00272 -0.00335
O5 -0.00016 0.00046 0.00025
O6 0.00019 0.00096 -0.00032
O7 -0.00014 0.00010 -0.00015
O8 -0.00004 -0.00037 0.00029
O9 -0.00883 -0.00097 0.00070
O10 -0.00010 0.00083 0.00012
O11 -0.00005 -0.00033 -0.00021
O12 -0.01048 0.00039 -0.00087

Li3 moved by 0.00466 0.01426 0.00000
H1 0.00037 -0.00087 -0.00183
H2 0.00059 0.00005 0.00130
H3 0.00022 -0.00053 -0.00101
H4 -0.00044 -0.00027 0.00141
H5 -0.00174 -0.00004 -0.00113
H6 0.00054 0.00031 0.00122
H7 0.00199 0.00099 -0.00119
H8 -0.00061 0.00031 0.00118
H9 -0.00061 0.00044 -0.00115
H10 0.00055 -0.00042 0.00064
H11 -0.00029 0.00078 -0.00159
H12 -0.00012 0.00038 0.00079
Li1 -0.00002 0.00005 0.00059
Li2 -0.00063 0.00329 -0.00296
Li3 -0.02298 -0.07641 -0.01216
Li4 0.00004 0.00031 -0.00009
Li5 -0.00288 -0.00889 0.00271
Li6 -0.00068 0.02684 -0.00002
Li7 -0.00001 0.00035 -0.00015
Li8 0.00004 0.00015 0.00025
Li9 0.00022 0.00264 0.00271
Li10 -0.00025 0.00169 0.00130
Li11 -0.00023 -0.00008 0.00007
Li12 -0.00003 -0.00010 -0.00177
Li13 0.00050 0.00509 0.00051
Li14 0.00006 0.00025 -0.00044
Li15 0.00037 0.00218 -0.00102
Li16 -0.00237 0.02483 0.00428
Li17 0.00003 -0.00064 -0.00016
Li18 -0.00017 0.00014 0.00022
Li19 -0.00019 0.00342 -0.00291
Li20 -0.00007 0.00178 -0.00112
Li21 0.00025 0.00005 0.00069
Li22 0.00249 -0.00442 -0.00048
Li23 0.00173 0.00508 -0.00004
Li24 -0.00014 -0.00057 -0.00026
Li25 0.00110 0.00193 0.00123
Li26 0.01678 -0.01420 0.00032
Li27 -0.00013 0.00024 0.00032
Li28 0.00031 -0.00017 0.00022
Li29 0.00050 -0.00383 0.00003
Li30 -0.00164 -0.00824 0.00031
N1 -0.00024 -0.00015 -0.00048
N2 0.00011 0.00077 0.00146
N3 0.00093 0.00050 -0.00048
N4 -0.00216 -0.00237 0.00126
N5 -0.00126 -0.00052 -0.00005
N6 0.00098 0.00172 0.00056
O1 0.00346 0.01417 -0.00154
O2 -0.00004 -0.00149 -0.00025
O3 0.00017 -0.00026 -0.00005
O4 -0.00142 0.00910 0.00624
O5 -0.00112 -0.00842 0.00006
O6 0.00019 0.00092 0.00188
O7 -0.00015 0.00023 0.00005
O8 0.00104 -0.00844 0.00046
O9 0.00371 0.01351 0.00284
O10 -0.00010 0.00079 -0.00172
O11 -0.00004 -0.00016 -0.00025
O12 0.00332 0.01635 -0.00094

Li3 moved by -0.00466 -0.01426 0.00000
H1 0.00025 -0.00078 -0.00084
H2 0.00052 0.00002 0.00120
H3 0.00082 0.00020 -0.00146
H4 -0.00053 -0.00011 0.00146
H5 -0.00130 -0.00061 -0.00185
H6 0.00054 0.00025 0.00129
H7 0.00216 0.00054 -0.00150
H8 -0.00066 0.00025 0.00122
H9 -0.00117 -0.00020 -0.00114
H10 0.00052 -0.00046 0.00070
H11 -0.00048 0.00113 -0.00026
H12 -0.00005 0.00053 0.00080
Li1 0.00000 0.00002 0.00058
Li2 0.00125 -0.00248 0.00235
Li3 0.02290 0.07647 0.01031
Li4 -0.00009 -0.00027 -0.00060
Li5 0.00299 0.00833 -0.00226
Li6 0.00084 -0.02742 0.00011
Li7 0.00015 -0.00031 0.00050
Li8 0.00003 0.00005 0.00045
Li9 -0.00007 -0.00293 -0.00253
Li10 0.00011 -0.00178 -0.00105
Li11 -0.00023 -0.00019 0.00026
Li12 -0.00001 -0.00054 -0.00218
Li13 -0.00090 -0.00449 -0.00048
Li14 -0.00010 -0.00040 0.00018
Li15 -0.00133 -0.00191 0.00132
Li16 0.00255 -0.02424 -0.00406
Li17 -0.00026 0.00059 -0.00009
Li18 -0.00015 0.00026 0.00029
Li19 0.00016 -0.00353 0.00342
Li20 0.00006 -0.00209 0.00144
Li21 0.00021 0.00015 0.00075
Li22 -0.00251 0.00408 -0.00060
Li23 -0.00133 -0.00563 0.00017
Li24 0.00018 0.00061 -0.00019
Li25 -0.00079 -0.00245 -0.00167
Li26 -0.01679 0.01455 0.00010
Li27 0.00000 -0.00034 -0.00019
Li28 0.00030 -0.00019 0.00020
Li29 -0.00042 0.00391 0.00055
Li30 0.00157 0.00842 0.00005
N1 -0.00018 -0.00023 -0.00065
N2 0.00038 -0.00174 0.00010
N3 0.00097 0.00062 -0.00064
N4 -0.00196 0.00130 0.00031
N5 -0.00129 -0.00058 0.00002
N6 0.00131 -0.00032 0.00182
O1 -0.00326 -0.01504 0.00100
O2 -0.00009 0.00212 -0.00029
O3 0.00017 0.00034 -0.00021
O4 0.00168 -0.01064 -0.00603
O5 0.00104 0.00865 0.00033
O6 0.00024 -0.00092 -0.00214
O7 -0.00014 -0.00004 -0.00053
O8 -0.00133 0.00856 -0.00002
O9 -0.00410 -0.01312 -0.00290
O10 -0.00005 -0.00107 0.00166
O11 -0.00004 -0.00050 0.00003
O12 -0.00244 -0.01430 0.00132

Li3 moved by 0.00232 0.00234 0.01463
H1 0.00037 -0.00128 -0.00106
H2 0.00049 0.00002 0.00165
H3 0.00077 -0.00040 -0.00114
H4 -0.00026 -0.00006 0.00163
H5 -0.00182 0.00007 -0.00084
H6 0.00039 0.00007 0.00144
H7 0.00221 0.00093 -0.00101
H8 -0.00047 0.00037 0.00151
H9 -0.00104 0.00032 -0.00159
H10 0.00049 -0.00030 0.00098
H11 -0.00036 0.00119 -0.00084
H12 -0.00009 0.00023 0.00115
Li1 0.00009 0.00020 0.00223
Li2 0.00038 -0.00180 0.00085
Li3 -0.01488 -0.02348 -0.09637
Li4 0.00012 0.00038 0.00110
Li5 -0.00092 0.00063 0.03050
Li6 -0.00003 0.00426 -0.01018
Li7 0.00020 -0.00029 0.00158
Li8 -0.00002 0.00010 0.00195
Li9 0.00040 0.00307 0.00194
Li10 -0.00037 0.00154 0.00079
Li11 -0.00034 -0.00031 0.00179
Li12 -0.00009 -0.00007 -0.00037
Li13 -0.00071 0.00084 -0.00633
Li14 -0.00014 -0.00037 0.00125
Li15 -0.00060 -0.00072 0.00046
Li16 -0.00159 0.00856 -0.00849
Li17 -0.00009 -0.00009 0.00163
Li18 -0.00017 0.00022 0.00202
Li19 -0.00045 -0.00280 0.00124
Li20 0.00039 -0.00124 0.00040
Li21 0.00023 0.00012 0.00235
Li22 0.00096 -0.00086 0.00286
Li23 0.00183 0.00063 -0.00638
Li24 0.00000 -0.00005 0.00167
Li25 0.00081 0.00147 0.00077
Li26 0.00823 -0.00207 -0.01649
Li27 -0.00023 0.00032 0.00153
Li28 0.00037 -0.00019 0.00185
Li29 0.00016 -0.00047 0.00351
Li30 -0.00007 -0.00110 0.02871
N1 -0.00025 -0.00010 -0.00269
N2 -0.00062 0.00106 -0.00138
N3 0.00081 0.00029 -0.00280
N4 -0.00230 -0.00052 -0.00079
N5 -0.00114 -0.00036 -0.00234
N6 0.00181 -0.00049 -0.00209
O1 0.00214 0.00026 0.01799
O2 -0.00007 0.00017 -0.00234
O3 0.00017 0.00001 -0.00328
O4 0.00457 0.00659 0.01583
O5 -0.00020 -0.00139 0.00598
O6 0.00092 0.00173 -0.00422
O7 -0.00014 0.00031 -0.00352
O8 -0.00026 -0.00081 0.00618
O9 -0.00057 0.00614 0.01756
O10 -0.00072 -0.00167 -0.00455
O11 -0.00004 -0.00051 -0.00346
O12 0.00160 0.00183 0.01955

Li3 moved by -0.00232 -0.00234 -0.01463
H1 0.00024 -0.00037 -0.00161
H2 0.00062 0.00006 0.00084
H3 0.00028 0.00007 -0.00133
H4 -0.00071 -0.00031 0.00124
H5 -0.00122 -0.00071 -0.00213
H6 0.00070 0.00049 0.00108
H7 0.00194 0.00061 -0.00168
H8 -0.00080 0.00019 0.00088
H9 -0.00074 -0.00007 -0.00072
H10 0.00058 -0.00059 0.00035
H11 -0.00041 0.00071 -0.00102
H12 -0.00009 0.00067 0.00044
Li1 -0.00012 -0.00013 -0.00106
Li2 0.00023 0.00259 -0.00150
Li3 0.01414 0.02274 0.09569
Li4 -0.00018 -0.00035 -0.00178
Li5 0.00098 -0.00112 -0.02897
Li6 0.00013 -0.00395 0.01028
Li7 -0.00007 0.00035 -0.00122
Li8 0.00009 0.00010 -0.00125
Li9 -0.00026 -0.00340 -0.00172
Li10 0.00024 -0.00166 -0.00051
Li11 -0.00012 0.00004 -0.00145
Li12 0.00005 -0.00056 -0.00358
Li13 0.00034 -0.00022 0.00635
Li14 0.00010 0.00022 -0.00151
Li15 -0.00035 0.00097 -0.00019
Li16 0.00190 -0.00863 0.00843
Li17 -0.00014 0.00005 -0.00188
Li18 -0.00015 0.00019 -0.00152
Li19 0.00045 0.00271 -0.00065
Li20 -0.00041 0.00095 -0.00004
Li21 0.00023 0.00009 -0.00092
Li22 -0.00096 0.00051 -0.00391
Li23 -0.00149 -0.00122 0.00648
Li24 0.00005 0.00009 -0.00213
Li25 -0.00049 -0.00197 -0.00124
Li26 -0.00823 0.00244 0.01685
Li27 0.00010 -0.00043 -0.00139
Li28 0.00024 -0.00017 -0.00143
Li29 -0.00010 0.00057 -0.00294
Li30 0.00004 0.00136 -0.02941
N1 -0.00017 -0.00029 0.00157
N2 0.00109 -0.00199 0.00293
N3 0.00108 0.00082 0.00168
N4 -0.00182 -0.00056 0.00238
N5 -0.00141 -0.00074 0.00230
N6 0.00051 0.00186 0.00445
O1 -0.00164 -0.00137 -0.01896
O2 -0.00006 0.00046 0.00176
O3 0.00017 0.00007 0.00301
O4 -0.00383 -0.00748 -0.01587
O5 0.00011 0.00164 -0.00568
O6 -0.00052 -0.00178 0.00396
O7 -0.00014 -0.00012 0.00305
O8 -0.00002 0.00091 -0.00566
O9 -0.00009 -0.00563 -0.01803
O10 0.00060 0.00144 0.00452
O11 -0.00005 -0.00015 0.00323
O12 -0.00067 0.00019 -0.01901

Li4 moved by 0.01500 0.00001 0.00000
H1 0.00030 -0.00083 -0.00133
H2 0.00033 -0.00017 0.00155
H3 0.00052 -0.00016 -0.00124
H4 -0.00077 0.00003 0.00140
H5 -0.00153 -0.00033 -0.00149
H6 0.00088 0.00005 0.00101
H7 0.00207 0.00077 -0.00135
H8 -0.00060 0.00033 0.00128
H9 -0.00089 0.00011 -0.00116
H10 0.00057 -0.00041 0.00031
H11 -0.00038 0.00098 -0.00092
H12 0.00015 0.00061 0.00065
Li1 -0.00765 0.00072 0.00133
Li2 0.00033 0.00040 -0.00032
Li3 0.00020 0.00005 -0.00016
Li4 -0.08348 -0.01096 0.00057
Li5 0.00006 -0.00025 0.00035
Li6 0.00023 -0.00001 0.00004
Li7 -0.00632 -0.00017 0.00090
Li8 -0.00131 -0.00065 0.00002
Li9 0.00469 -0.00126 0.00018
Li10 -0.00763 -0.00074 0.00008
Li11 0.00119 -0.00057 -0.00009
Li12 0.00001 -0.00036 -0.00189
Li13 -0.00039 0.00022 -0.00001
Li14 0.00413 -0.00016 0.00095
Li15 -0.00050 0.00012 0.00014
Li16 0.00009 0.00002 -0.00002
Li17 -0.00647 -0.00041 -0.00086
Li18 -0.00157 -0.00040 0.00057
Li19 -0.00133 0.00058 -0.00031
Li20 0.00126 0.00042 -0.00021
Li21 0.00144 -0.00046 0.00101
Li22 -0.00002 -0.00016 -0.00053
Li23 0.00027 -0.00023 -0.00008
Li24 0.00412 -0.00002 -0.00134
Li25 0.00016 -0.00025 -0.00022
Li26 -0.00010 0.00021 0.00033
Li27 0.05494 0.00029 0.00003
Li28 0.00483 0.00107 -0.00012
Li29 -0.00138 0.00061 0.00076
Li30 0.00127 0.00067 0.00048
N1 -0.00040 -0.00096 -0.00051
N2 0.00025 -0.00047 0.00079
N3 0.00058 0.00197 -0.00039
N4 -0.00206 -0.00054 0.00079
N5 -0.00102 -0.00120 0.00000
N6 0.00115 0.00069 0.00116
O1 0.00004 0.00070 0.00022
O2 0.01170 0.00187 -0.00192
O3 0.00866 0.00207 0.00156
O4 0.00044 -0.00040 -0.00024
O5 0.00000 0.00107 -0.00023
O6 0.00031 0.00040 -0.00020
O7 -0.00012 -0.00014 -0.00012
O8 -0.00015 0.00003 0.00032
O9 -0.00015 -0.00164 0.00000
O10 0.01327 0.00281 0.00276
O11 0.00566 0.00393 -0.00411
O12 -0.00002 0.00062 -0.00025

Li4 moved by -0.01500 -0.00001 0.00000
H1 0.00031 -0.00082 -0.00134
H2 0.00078 0.00025 0.00094
H3 0.00053 -0.00017 -0.00123
H4 -0.00020 -0.00040 0.00147
H5 -0.00152 -0.00032 -0.00149
H6 0.00021 0.00052 0.00150
H7 0.00208 0.00076 -0.00134
H8 -0.00067 0.00023 0.00111
H9 -0.00089 0.00013 -0.00114
H10 0.00050 -0.00047 0.00102
H11 -0.00038 0.00093 -0.00094
H12 -0.00032 0.00029 0.00094
Li1 0.00764 -0.00065 0.00007
Li2 0.00030 0.00042 -0.00032
Li3 -0.00001 -0.00001 -0.00042
Li4 0.08334 0.01101 -0.00163
Li5 0.00006 -0.00027 0.00034
Li6 -0.00016 0.00014 0.00001
Li7 0.00645 0.00041 -0.00055
Li8 0.00139 0.00085 0.00069
Li9 -0.00457 0.00098 0.00014
Li10 0.00751 0.00064 -0.00004
Li11 -0.00165 0.00028 0.00040
Li12 -0.00005 -0.00027 -0.00207
Li13 0.00002 0.00038 0.00003
Li14 -0.00417 -0.00007 -0.00121
Li15 -0.00047 0.00014 0.00014
Li16 0.00022 -0.00001 0.00007
Li17 0.00624 0.00017 0.00061
Li18 0.00125 0.00080 -0.00005
Li19 0.00133 -0.00070 0.00087
Li20 -0.00128 -0.00072 0.00057
Li21 -0.00098 0.00067 0.00042
Li22 -0.00001 -0.00018 -0.00053
Li23 0.00007 -0.00033 0.00019
Li24 -0.00408 0.00013 0.00089
Li25 0.00015 -0.00026 -0.00023
Li26 0.00011 0.00014 0.00004
Li27 -0.05506 -0.00039 0.00010
Li28 -0.00422 -0.00143 0.00045
Li29 0.00148 -0.00053 -0.00020
Li30 -0.00135 -0.00048 -0.00034
N1 -0.00002 0.00057 -0.00061
N2 0.00024 -0.00049 0.00077
N3 0.00132 -0.00085 -0.00073
N4 -0.00206 -0.00053 0.00078
N5 -0.00153 0.00010 -0.00004
N6 0.00114 0.00070 0.00122
O1 -0.00004 -0.00127 -0.00055
O2 -0.01258 -0.00183 0.00191
O3 -0.00770 -0.00237 -0.00221
O4 0.00045 -0.00035 -0.00011
O5 -0.00008 -0.00084 0.00055
O6 0.00013 -0.00042 -0.00006
O7 -0.00016 0.00033 -0.00035
O8 -0.00013 0.00008 0.00017
O9 -0.00007 0.00176 0.00008
O10 -0.01266 -0.00245 -0.00226
O11 -0.00629 -0.00433 0.00360
O12 -0.00001 0.00051 -0.00023

Li4 moved by 0.00466 0.01426 0.00000
H1 0.00029 -0.00082 -0.00130
H2 0.00059 0.00027 0.00131
H3 0.00051 -0.00022 -0.00121
H4 -0.00032 -0.00062 0.00105
H5 -0.00151 -0.00030 -0.00153
H6 0.00039 0.00065 0.00106
H7 0.00206 0.00080 -0.00136
H8 -0.00064 0.00033 0.00115
H9 -0.00090 0.00012 -0.00112
H10 0.00050 -0.00041 0.00096
H11 -0.00036 0.00087 -0.00093
H12 -0.00021 0.00009 0.00123
Li1 -0.00173 -0.00852 0.00130
Li2 0.00034 0.00034 -0.00031
Li3 0.00004 0.00034 0.00007
Li4 -0.03644 -0.08364 -0.00376
Li5 0.00008 -0.00025 0.00038
Li6 -0.00009 -0.00062 0.00006
Li7 -0.00189 0.02635 -0.00013
Li8 0.00011 0.00290 0.00285
Li9 0.00266 -0.00470 0.00014
Li10 -0.00310 -0.00899 0.00006
Li11 -0.00039 0.00162 0.00145
Li12 0.00005 -0.00013 -0.00215
Li13 -0.00007 -0.00039 0.00000
Li14 0.00119 0.00510 0.00016
Li15 -0.00051 0.00005 0.00014
Li16 0.00024 0.00029 -0.00022
Li17 -0.00206 0.02678 -0.00040
Li18 -0.00005 0.00289 -0.00242
Li19 -0.00104 0.00273 -0.00225
Li20 0.00095 0.00202 -0.00124
Li21 0.00004 0.00172 -0.00042
Li22 -0.00003 -0.00017 -0.00049
Li23 0.00011 0.00008 -0.00029
Li24 0.00127 0.00513 -0.00062
Li25 0.00016 -0.00019 -0.00027
Li26 0.00006 0.00049 0.00056
Li27 0.01685 -0.01456 0.00007
Li28 0.00058 -0.00396 0.00013
Li29 -0.00097 0.00313 0.00309
Li30 0.00092 0.00226 0.00152
N1 -0.00015 0.00053 -0.00152
N2 0.00026 -0.00039 0.00073
N3 0.00112 -0.00075 -0.00067
N4 -0.00205 -0.00061 0.00082
N5 -0.00126 0.00020 0.00079
N6 0.00110 0.00071 0.00130
O1 0.00014 0.00126 -0.00208
O2 0.00440 0.01623 0.00010
O3 0.00517 0.01268 -0.00357
O4 0.00045 -0.00020 -0.00043
O5 0.00005 0.00165 0.00202
O6 0.00159 -0.00859 -0.00024
O7 -0.00119 -0.00818 -0.00023
O8 -0.00013 0.00022 0.00050
O9 -0.00015 -0.00283 -0.00003
O10 0.00670 0.01820 0.00174
O11 0.00609 0.01083 0.00460
O12 -0.00002 0.00026 -0.00027

Li4 moved by -0.00466 -0.01426 0.00000
H1 0.00032 -0.00084 -0.00137
H2 0.00051 -0.00020 0.00119
H3 0.00054 -0.00011 -0.00126
H4 -0.00065 0.00024 0.00183
H5 -0.00154 -0.00034 -0.00146
H6 0.00070 -0.00008 0.00145
H7 0.00209 0.00074 -0.00133
H8 -0.00063 0.00022 0.00125
H9 -0.00088 0.00012 -0.00117
H10 0.00057 -0.00047 0.00037
H11 -0.00041 0.00104 -0.00093
H12 0.00003 0.00081 0.00037
Li1 0.00172 0.00859 0.00011
Li2 0.00029 0.00048 -0.00033
Li3 0.00015 -0.00031 -0.00064
Li4 0.03627 0.08356 0.00129
Li5 0.00004 -0.00027 0.00031
Li6 0.00016 0.00074 -0.00001
Li7 0.00214 -0.02697 0.00053
Li8 -0.00001 -0.00270 -0.00220
Li9 -0.00254 0.00442 0.00007
Li10 0.00298 0.00889 -0.00003
Li11 -0.00009 -0.00189 -0.00115
Li12 -0.00009 -0.00050 -0.00180
Li13 -0.00029 0.00099 0.00002
Li14 -0.00128 -0.00526 -0.00041
Li15 -0.00046 0.00020 0.00014
Li16 0.00007 -0.00027 0.00027
Li17 0.00172 -0.02616 0.00017
Li18 -0.00030 -0.00248 0.00288
Li19 0.00104 -0.00285 0.00285
Li20 -0.00097 -0.00230 0.00161
Li21 0.00044 -0.00153 0.00184
Li22 0.00001 -0.00018 -0.00056
Li23 0.00023 -0.00064 0.00040
Li24 -0.00118 -0.00508 0.00018
Li25 0.00015 -0.00032 -0.00018
Li26 -0.00006 -0.00014 -0.00019
Li27 -0.01698 0.01446 0.00010
Li28 0.00003 0.00360 0.00030
Li29 0.00106 -0.00304 -0.00248
Li30 -0.00101 -0.00210 -0.00137
N1 -0.00028 -0.00093 0.00039
N2 0.00023 -0.00057 0.00083
N3 0.00078 0.00186 -0.00045
N4 -0.00208 -0.00047 0.00075
N5 -0.00129 -0.00128 -0.00083
N6 0.00118 0.00069 0.00108
O1 -0.00013 -0.00182 0.00176
O2 -0.00555 -0.01670 0.00029
O3 -0.00469 -0.01289 0.00316
O4 0.00044 -0.00055 0.00009
O5 -0.00014 -0.00143 -0.00169
O6 -0.00115 0.00857 -0.00007
O7 0.00090 0.00838 -0.00018
O8 -0.00016 -0.00011 0.00000
O9 -0.00007 0.00295 0.00010
O10 -0.00575 -0.01728 -0.00079
O11 -0.00628 -0.01122 -0.00494
O12 -0.00001 0.00086 -0.00021

Li4 moved by 0.00232 0.00234 0.01463
H1 0.00033 -0.00119 -0.00113
H2 0.00049 -0.00011 0.00157
H3 0.00085 -0.00028 -0.00119
H4 -0.00025 -0.00014 0.00167
H5 -0.00177 -0.00030 -0.00105
H6 0.00040 0.00033 0.00092
H7 0.00233 0.00069 -0.00092
H8 -0.00056 0.00020 0.00153
H9 -0.00119 0.00029 -0.00110
H10 0.00058 -0.00008 0.00110
H11 -0.00043 0.00140 -0.00069
H12 -0.00003 0.00038 0.00120
Li1 -0.00038 -0.00071 0.02979
Li2 0.00029 0.00040 0.00139
Li3 -0.00010 0.00040 0.00120
Li4 -0.01401 -0.01824 -0.09403
Li5 0.00010 -0.00030 0.00207
Li6 0.00002 0.00000 0.00180
Li7 -0.00022 0.00383 -0.00982
Li8 0.00032 0.00309 0.00210
Li9 0.00097 -0.00099 0.00335
Li10 -0.00136 -0.00156 0.02992
Li11 -0.00051 0.00141 0.00076
Li12 -0.00013 -0.00052 -0.00037
Li13 -0.00018 0.00022 0.00195
Li14 -0.00042 0.00078 -0.00622
Li15 -0.00054 0.00022 0.00190
Li16 -0.00003 -0.00025 0.00154
Li17 -0.00179 0.00416 -0.01031
Li18 -0.00078 -0.00209 0.00127
Li19 -0.00003 -0.00197 0.00116
Li20 -0.00001 -0.00108 0.00038
Li21 0.00074 -0.00091 0.00119
Li22 0.00002 -0.00011 0.00115
Li23 0.00037 -0.00059 0.00136
Li24 0.00172 0.00074 -0.00672
Li25 0.00016 -0.00031 0.00156
Li26 0.00022 0.00056 0.00171
Li27 0.00844 -0.00242 -0.01661
Li28 0.00071 -0.00071 0.00335
Li29 -0.00053 0.00335 0.00220
Li30 0.00053 0.00188 0.00079
N1 -0.00102 -0.00163 -0.00334
N2 0.00023 -0.00057 -0.00113
N3 0.00085 0.00029 -0.00220
N4 -0.00219 0.00000 -0.00154
N5 -0.00082 0.00091 -0.00288
N6 0.00131 0.00022 -0.00120
O1 0.00095 -0.00184 -0.00499
O2 0.00082 0.00362 0.01990
O3 0.00443 -0.00181 0.01531
O4 0.00046 -0.00057 -0.00367
O5 -0.00091 0.00228 -0.00415
O6 0.00047 -0.00144 0.00576
O7 -0.00042 -0.00117 0.00541
O8 -0.00009 0.00016 -0.00309
O9 -0.00011 -0.00058 -0.00183
O10 0.00471 0.00399 0.02198
O11 -0.00306 0.00815 0.01324
O12 -0.00011 0.00062 -0.00340

Li4 moved by -0.00232 -0.00234 -0.01463
H1 0.00029 -0.00046 -0.00154
H2 0.00062 0.00019 0.00093
H3 0.00019 -0.00004 -0.00128
H4 -0.00072 -0.00024 0.00119
H5 -0.00128 -0.00035 -0.00194
H6 0.00068 0.00023 0.00161
H7 0.00182 0.00084 -0.00177
H8 -0.00071 0.00036 0.00086
H9 -0.00059 -0.00005 -0.00119
H10 0.00048 -0.00080 0.00023
H11 -0.00033 0.00051 -0.00116
H12 -0.00014 0.00053 0.00040
Li1 0.00042 0.00085 -0.02945
Li2 0.00034 0.00042 -0.00203
Li3 0.00028 -0.00036 -0.00178
Li4 0.01307 0.01746 0.09329
Li5 0.00002 -0.00022 -0.00138
Li6 0.00005 0.00013 -0.00174
Li7 0.00038 -0.00360 0.01022
Li8 -0.00023 -0.00294 -0.00140
Li9 -0.00083 0.00071 -0.00313
Li10 0.00118 0.00141 -0.02882
Li11 0.00003 -0.00170 -0.00042
Li12 0.00009 -0.00012 -0.00358
Li13 -0.00018 0.00038 -0.00193
Li14 0.00037 -0.00091 0.00596
Li15 -0.00043 0.00003 -0.00162
Li16 0.00034 0.00027 -0.00149
Li17 0.00156 -0.00439 0.01001
Li18 0.00045 0.00251 -0.00074
Li19 0.00002 0.00182 -0.00061
Li20 0.00000 0.00078 -0.00006
Li21 -0.00028 0.00112 0.00026
Li22 -0.00004 -0.00024 -0.00221
Li23 -0.00002 0.00002 -0.00126
Li24 -0.00167 -0.00073 0.00628
Li25 0.00015 -0.00020 -0.00201
Li26 -0.00022 -0.00020 -0.00134
Li27 -0.00858 0.00234 0.01675
Li28 -0.00012 0.00036 -0.00294
Li29 0.00062 -0.00321 -0.00163
Li30 -0.00061 -0.00168 -0.00068
N1 0.00063 0.00128 0.00222
N2 0.00026 -0.00039 0.00269
N3 0.00105 0.00082 0.00106
N4 -0.00194 -0.00107 0.00311
N5 -0.00176 -0.00203 0.00285
N6 0.00098 0.00116 0.00357
O1 -0.00091 0.00123 0.00463
O2 -0.00115 -0.00318 -0.02020
O3 -0.00369 0.00146 -0.01616
O4 0.00044 -0.00018 0.00332
O5 0.00080 -0.00200 0.00445
O6 -0.00002 0.00141 -0.00599
O7 0.00014 0.00138 -0.00591
O8 -0.00020 -0.00005 0.00357
O9 -0.00011 0.00069 0.00194
O10 -0.00386 -0.00321 -0.02106
O11 0.00265 -0.00853 -0.01399
O12 0.00009 0.00050 0.00292

Li5 moved by 0.01500 0.00001 0.00000
H1 0.00026 -0.00084 -0.00142
H2 0.00003 0.00010 0.00089
H3 -0.00191 -0.00179 -0.00244
H4 -0.00091 0.00028 0.00145
H5 -0.00295 -0.00014 -0.00171
H6 0.00069 0.00022 0.00146
H7 0.00195 0.00026 -0.00106
H8 -0.00075 -0.00017 0.00117
H9 -0.00021 0.00180 -0.00479
H10 0.00028 -0.00064 0.00107
H11 0.00194 -0.00033 -0.00281
H12 0.00029 0.00082 0.00099
Li1 0.00000 0.00017 0.00061
Li2 -0.00458 0.00169 -0.00132
Li3 -0.00743 -0.00061 0.00016
Li4 -0.00002 0.00004 -0.00031
Li5 -0.08558 -0.00359 0.02073
Li6 -0.00132 0.00074 0.00062
Li7 0.00006 0.00003 0.00022
Li8 0.00003 0.00006 0.00046
Li9 -0.00003 -0.00007 0.00031
Li10 0.00003 0.00002 0.00033
Li11 -0.00022 -0.00017 0.00028
Li12 0.00077 -0.00069 -0.00174
Li13 0.00101 0.00079 0.00039
Li14 -0.00001 -0.00007 -0.00009
Li15 0.00232 -0.00016 -0.00146
Li16 -0.00225 -0.00010 0.00060
Li17 -0.00010 -0.00005 -0.00009
Li18 -0.00014 0.00010 0.00021
Li19 -0.00016 0.00004 0.00008
Li20 0.00012 -0.00007 0.00001
Li21 0.00023 -0.00001 0.00064
Li22 0.05428 -0.00044 -0.00153
Li23 0.00166 0.00031 -0.00039
Li24 0.00001 -0.00001 -0.00019
Li25 0.00558 0.00018 0.00017
Li26 0.00484 -0.00093 0.00045
Li27 -0.00007 -0.00003 0.00010
Li28 0.00030 -0.00004 0.00019
Li29 0.00026 -0.00010 0.00027
Li30 -0.00025 -0.00004 0.00006
N1 -0.00001 -0.00069 -0.00077
N2 0.00506 0.00139 0.00483
N3 0.00109 0.00153 -0.00066
N4 -0.00250 -0.00073 0.00081
N5 -0.00127 -0.00085 0.00020
N6 0.00597 0.00076 -0.00105
O1 0.00000 0.00074 -0.00006
O2 -0.00007 0.00035 -0.00035
O3 0.00017 -0.00001 -0.00024
O4 0.00416 -0.00628 -0.00502
O5 -0.00003 -0.00171 0.00003
O6 0.00021 -0.00001 -0.00011
O7 -0.00015 0.00014 -0.00032
O8 -0.00037 0.00028 0.00064
O9 -0.00019 0.00095 -0.00044
O10 -0.00007 -0.00015 -0.00017
O11 -0.00003 -0.00033 -0.00013
O12 0.01977 0.00828 -0.00998

Li5 moved by -0.01500 -0.00001 0.00000
H1 0.00035 -0.00082 -0.00126
H2 0.00107 -0.00002 0.00161
H3 0.00295 0.00154 -0.00017
H4 -0.00006 -0.00066 0.00143
H5 -0.00009 -0.00063 -0.00147
H6 0.00039 0.00035 0.00106
H7 0.00220 0.00128 -0.00163
H8 -0.00052 0.00073 0.00122
H9 -0.00157 -0.00166 0.00256
H10 0.00078 -0.00024 0.00026
H11 -0.00272 0.00226 0.00100
H12 -0.00046 0.00009 0.00060
Li1 -0.00003 -0.00010 0.00055
Li2 0.00522 -0.00074 0.00068
Li3 0.00762 0.00065 -0.00050
Li4 -0.00003 0.00000 -0.00038
Li5 0.08517 0.00257 -0.01968
Li6 0.00140 -0.00061 -0.00056
Li7 0.00008 0.00002 0.00013
Li8 0.00004 0.00014 0.00024
Li9 0.00015 -0.00021 -0.00009
Li10 -0.00015 -0.00012 -0.00006
Li11 -0.00024 -0.00010 0.00004
Li12 -0.00081 0.00005 -0.00220
Li13 -0.00138 -0.00021 -0.00038
Li14 -0.00003 -0.00008 -0.00018
Li15 -0.00329 0.00038 0.00175
Li16 0.00258 0.00008 -0.00051
Li17 -0.00013 0.00000 -0.00016
Li18 -0.00018 0.00030 0.00029
Li19 0.00016 -0.00016 0.00049
Li20 -0.00014 -0.00023 0.00034
Li21 0.00023 0.00021 0.00079
Li22 -0.05423 -0.00010 0.00054
Li23 -0.00132 -0.00085 0.00047
Li24 0.00004 0.00005 -0.00026
Li25 -0.00527 -0.00058 -0.00061
Li26 -0.00484 0.00126 -0.00017
Li27 -0.00007 -0.00007 0.00003
Li28 0.00031 -0.00032 0.00022
Li29 -0.00018 0.00019 0.00030
Li30 0.00017 0.00022 0.00006
N1 -0.00040 0.00031 -0.00035
N2 -0.00409 -0.00258 -0.00302
N3 0.00081 -0.00042 -0.00045
N4 -0.00162 -0.00034 0.00075
N5 -0.00129 -0.00025 -0.00024
N6 -0.00422 0.00093 0.00397
O1 0.00000 -0.00131 -0.00026
O2 -0.00007 0.00029 -0.00019
O3 0.00017 0.00008 -0.00002
O4 -0.00380 0.00526 0.00449
O5 -0.00006 0.00194 0.00029
O6 0.00022 -0.00001 -0.00015
O7 -0.00014 0.00005 -0.00015
O8 0.00007 -0.00018 -0.00016
O9 -0.00003 -0.00084 0.00052
O10 -0.00007 -0.00011 0.00011
O11 -0.00006 -0.00033 -0.00009
O12 -0.01873 -0.00634 0.00853

Li5 moved by 0.00466 0.01426 0.00000
H1 0.00051 -0.00089 -0.00276
H2 0.00063 0.00007 0.00164
H3 -0.00157 -0.00234 -0.00535
H4 -0.00023 -0.00070 0.00127
H5 -0.00275 0.00456 0.00861
H6 0.00044 0.00056 0.00098
H7 0.00160 0.00214 -0.00054
H8 -0.00061 0.00055 0.00121
H9 0.00227 0.00175 0.00197
H10 0.00072 -0.00023 0.00046
H11 0.00148 -0.00025 -0.00596
H12 -0.00033 -0.00017 0.00082
Li1 -0.00009 -0.00017 0.00050
Li2 -0.00047 0.02054 -0.00067
Li3 -0.00291 -0.00854 0.00223
Li4 -0.00002 0.00003 -0.00037
Li5 -0.02975 -0.05615 0.01459
Li6 -0.00104 0.00299 0.00249
Li7 0.00006 0.00008 0.00005
Li8 0.00003 0.00019 0.00019
Li9 0.00007 0.00017 0.00042
Li10 -0.00008 0.00025 0.00044
Li11 -0.00021 -0.00004 -0.00002
Li12 0.00023 0.00090 -0.00091
Li13 0.00081 0.00232 0.00134
Li14 -0.00002 -0.00002 -0.00026
Li15 0.00013 0.00493 0.00004
Li16 -0.00055 0.00573 -0.00600
Li17 -0.00010 -0.00010 -0.00019
Li18 -0.00022 0.00032 0.00026
Li19 0.00000 0.00034 -0.00022
Li20 -0.00004 0.00022 -0.00026
Li21 0.00028 0.00022 0.00074
Li22 0.01691 -0.01373 -0.00103
Li23 0.00115 0.00186 -0.00165
Li24 0.00000 -0.00005 -0.00029
Li25 0.00243 0.00543 0.00051
Li26 0.00247 -0.00404 0.00065
Li27 -0.00008 -0.00004 0.00003
Li28 0.00037 -0.00038 0.00019
Li29 0.00001 -0.00063 0.00018
Li30 0.00001 -0.00055 -0.00002
N1 -0.00029 0.00017 -0.00012
N2 0.00019 0.00804 -0.00118
N3 0.00079 -0.00004 -0.00043
N4 -0.00271 -0.00591 0.00089
N5 -0.00107 -0.00017 -0.00050
N6 -0.00098 0.01073 0.00303
O1 0.00007 0.00117 -0.00160
O2 -0.00007 0.00005 -0.00013
O3 0.00017 0.00006 0.00008
O4 -0.00321 0.00514 -0.00765
O5 -0.00005 -0.00272 0.00017
O6 0.00022 0.00011 0.00028
O7 -0.00014 0.00002 -0.00005
O8 0.00106 -0.00864 0.00023
O9 -0.00004 0.00158 0.00192
O10 -0.00007 0.00003 -0.00012
O11 -0.00004 -0.00027 -0.00006
O12 0.01447 0.02354 -0.01008

Li5 moved by -0.00466 -0.01426 0.00000
H1 0.00011 -0.00078 0.00010
H2 0.00047 0.00001 0.00086
H3 0.00266 0.00213 0.00286
H4 -0.00074 0.00033 0.00160
H5 -0.00036 -0.00527 -0.01147
H6 0.00064 0.00001 0.00153
H7 0.00255 -0.00059 -0.00213
H8 -0.00067 0.00001 0.00118
H9 -0.00408 -0.00159 -0.00423
H10 0.00035 -0.00065 0.00087
H11 -0.00221 0.00216 0.00408
H12 0.00016 0.00107 0.00078
Li1 0.00007 0.00024 0.00067
Li2 0.00114 -0.02023 0.00002
Li3 0.00310 0.00863 -0.00256
Li4 -0.00004 0.00001 -0.00031
Li5 0.02916 0.05608 -0.01253
Li6 0.00110 -0.00287 -0.00247
Li7 0.00007 -0.00004 0.00031
Li8 0.00005 0.00001 0.00051
Li9 0.00005 -0.00044 -0.00019
Li10 -0.00004 -0.00035 -0.00017
Li11 -0.00025 -0.00023 0.00036
Li12 -0.00026 -0.00154 -0.00302
Li13 -0.00116 -0.00171 -0.00134
Li14 -0.00003 -0.00013 0.00000
Li15 -0.00112 -0.00466 0.00023
Li16 0.00086 -0.00569 0.00593
Li17 -0.00013 0.00005 -0.00005
Li18 -0.00010 0.00008 0.00025
Li19 0.00001 -0.00047 0.00079
Li20 0.00001 -0.00052 0.00061
Li21 0.00018 -0.00002 0.00069
Li22 -0.01705 0.01344 -0.00007
Li23 -0.00080 -0.00244 0.00173
Li24 0.00004 0.00009 -0.00015
Li25 -0.00204 -0.00592 -0.00097
Li26 -0.00247 0.00440 -0.00025
Li27 -0.00006 -0.00007 0.00010
Li28 0.00024 0.00002 0.00023
Li29 0.00008 0.00072 0.00039
Li30 -0.00010 0.00073 0.00015
N1 -0.00013 -0.00057 -0.00101
N2 0.00048 -0.00918 0.00288
N3 0.00111 0.00116 -0.00069
N4 -0.00143 0.00483 0.00063
N5 -0.00148 -0.00092 0.00046
N6 0.00314 -0.00926 -0.00059
O1 -0.00007 -0.00175 0.00127
O2 -0.00007 0.00059 -0.00042
O3 0.00017 0.00001 -0.00034
O4 0.00351 -0.00673 0.00686
O5 -0.00003 0.00295 0.00017
O6 0.00021 -0.00012 -0.00055
O7 -0.00015 0.00017 -0.00043
O8 -0.00135 0.00873 0.00032
O9 -0.00018 -0.00145 -0.00186
O10 -0.00008 -0.00029 0.00006
O11 -0.00005 -0.00039 -0.00017
O12 -0.01324 -0.02155 0.00834

Li5 moved by 0.00232 0.00234 0.01463
H1 0.00012 -0.00134 -0.00005
H2 0.00038 0.00034 0.00194
H3 -0.00026 -0.00665 0.00863
H4 -0.00019 -0.00019 0.00184
H5 -0.00294 0.00975 0.00827
H6 0.00055 -0.00016 0.00144
H7 0.00197 0.00170 -0.00140
H8 -0.00027 0.00045 0.00131
H9 -0.00344 0.00124 -0.00025
H10 0.00038 -0.00047 0.00098
H11 -0.00188 0.00244 0.00364
H12 0.00007 0.00005 0.00149
Li1 0.00006 0.00010 0.00237
Li2 -0.00117 0.00371 -0.00958
Li3 -0.00164 0.00124 0.02911
Li4 -0.00002 0.00006 0.00138
Li5 0.00625 -0.00240 -0.08410
Li6 -0.00056 0.00288 0.00167
Li7 0.00006 -0.00004 0.00188
Li8 0.00001 0.00005 0.00196
Li9 0.00019 0.00021 0.00163
Li10 -0.00018 0.00029 0.00164
Li11 -0.00038 -0.00036 0.00183
Li12 0.00010 0.00091 -0.00034
Li13 0.00035 0.00181 0.00080
Li14 -0.00002 -0.00013 0.00157
Li15 0.00148 0.00046 -0.00686
Li16 -0.00011 -0.00461 0.00155
Li17 -0.00011 -0.00001 0.00163
Li18 -0.00025 0.00038 0.00205
Li19 -0.00019 -0.00044 0.00174
Li20 0.00017 -0.00049 0.00160
Li21 0.00030 0.00027 0.00236
Li22 0.00841 -0.00249 -0.01743
Li23 0.00013 -0.00144 0.00057
Li24 0.00002 0.00004 0.00152
Li25 0.00053 0.00092 -0.00784
Li26 0.00108 -0.00015 0.00368
Li27 -0.00007 -0.00001 0.00178
Li28 0.00042 -0.00029 0.00200
Li29 0.00011 0.00004 0.00208
Li30 -0.00011 0.00009 0.00204
N1 -0.00043 0.00030 -0.00275
N2 0.00526 0.00207 0.00974
N3 0.00079 0.00025 -0.00260
N4 -0.00186 -0.00202 0.00366
N5 -0.00114 -0.00068 -0.00276
N6 -0.00298 0.00030 0.01301
O1 0.00065 -0.00172 -0.00451
O2 -0.00006 0.00035 -0.00355
O3 0.00017 0.00012 -0.00357
O4 -0.00503 -0.00769 0.01220
O5 0.00005 -0.00023 -0.00202
O6 0.00019 0.00017 -0.00359
O7 -0.00016 0.00011 -0.00362
O8 -0.00010 -0.00035 0.00583
O9 -0.00112 0.00188 -0.00477
O10 -0.00006 -0.00034 -0.00352
O11 -0.00002 -0.00041 -0.00359
O12 -0.00369 0.00034 0.02409

Li5 moved by -0.00232 -0.00234 -0.01463
H1 0.00050 -0.00031 -0.00263
H2 0.00072 -0.00025 0.00056
H3 0.00130 0.00618 -0.01095
H4 -0.00078 -0.00019 0.00103
H5 -0.00024 -0.01014 -0.01109
H6 0.00054 0.00073 0.00107
H7 0.00218 -0.00016 -0.00129
H8 -0.00101 0.00011 0.00108
H9 0.00163 -0.00107 -0.00196
H10 0.00069 -0.00041 0.00035
H11 0.00106 -0.00053 -0.00543
H12 -0.00024 0.00085 0.00011
Li1 -0.00008 -0.00004 -0.00121
Li2 0.00180 -0.00275 0.00896
Li3 0.00191 -0.00124 -0.03051
Li4 -0.00003 -0.00002 -0.00206
Li5 -0.00580 0.00181 0.08525
Li6 0.00063 -0.00280 -0.00162
Li7 0.00007 0.00009 -0.00153
Li8 0.00007 0.00015 -0.00127
Li9 -0.00007 -0.00049 -0.00140
Li10 0.00006 -0.00039 -0.00136
Li11 -0.00008 0.00009 -0.00150
Li12 -0.00013 -0.00153 -0.00361
Li13 -0.00071 -0.00122 -0.00077
Li14 -0.00002 -0.00002 -0.00184
Li15 -0.00245 -0.00019 0.00713
Li16 0.00044 0.00468 -0.00147
Li17 -0.00012 -0.00004 -0.00188
Li18 -0.00007 0.00003 -0.00154
Li19 0.00021 0.00033 -0.00117
Li20 -0.00020 0.00020 -0.00125
Li21 0.00017 -0.00006 -0.00093
Li22 -0.00846 0.00215 0.01635
Li23 0.00020 0.00090 -0.00044
Li24 0.00003 0.00000 -0.00197
Li25 -0.00021 -0.00145 0.00735
Li26 -0.00111 0.00049 -0.00331
Li27 -0.00007 -0.00010 -0.00165
Li28 0.00019 -0.00007 -0.00158
Li29 -0.00003 0.00004 -0.00152
Li30 0.00003 0.00009 -0.00192
N1 0.00001 -0.00069 0.00163
N2 -0.00436 -0.00331 -0.00791
N3 0.00111 0.00086 0.00149
N4 -0.00227 0.00093 -0.00209
N5 -0.00141 -0.00042 0.00272
N6 0.00478 0.00145 -0.01012
O1 -0.00068 0.00118 0.00421
O2 -0.00007 0.00028 0.00301
O3 0.00017 -0.00004 0.00331
O4 0.00549 0.00644 -0.01317
O5 -0.00013 0.00046 0.00231
O6 0.00024 -0.00019 0.00333
O7 -0.00013 0.00009 0.00315
O8 -0.00019 0.00048 -0.00536
O9 0.00094 -0.00180 0.00488
O10 -0.00009 0.00009 0.00347
O11 -0.00007 -0.00025 0.00337
O12 0.00404 0.00108 -0.02485

Li6 moved by 0.01500 0.00001 0.00000
H1 0.00021 -0.00084 -0.00155
H2 0.00055 0.00005 0.00123
H3 0.00026 -0.00035 -0.00151
H4 -0.00049 -0.00020 0.00143
H5 -0.00148 -0.00041 -0.00138
H6 0.00054 0.00029 0.00125
H7 0.00223 0.00062 -0.00113
H8 -0.00063 0.00026 0.00120
H9 -0.00065 0.00028 -0.00127
H10 0.00053 -0.00043 0.00068
H11 -0.00041 0.00101 -0.00126
H12 -0.00008 0.00046 0.00081
Li1 0.00000 0.00001 0.00057
Li2 -0.00705 0.00113 -0.00015
Li3 -0.00639 0.00125 0.00045
Li4 0.00017 -0.00018 -0.00036
Li5 -0.00130 -0.00094 0.00006
Li6 -0.09152 0.00996 -0.00923
Li7 0.00017 0.00013 0.00037
Li8 0.00004 0.00011 0.00034
Li9 -0.00734 -0.00091 -0.00056
Li10 0.00450 -0.00127 0.00036
Li11 -0.00024 -0.00012 0.00015
Li12 -0.00007 -0.00038 -0.00184
Li13 0.05452 0.00006 0.00023
Li14 -0.00012 0.00003 0.00006
Li15 0.00431 0.00115 0.00003
Li16 0.00404 0.00046 -0.00103
Li17 -0.00001 0.00007 -0.00034
Li18 -0.00015 0.00021 0.00023
Li19 0.00138 0.00057 0.00060
Li20 -0.00140 0.00041 0.00041
Li21 0.00022 0.00011 0.00069
Li22 0.00135 -0.00080 -0.00085
Li23 -0.00591 -0.00089 -0.00074
Li24 -0.00007 0.00011 -0.00043
Li25 -0.00099 -0.00096 0.00026
Li26 0.00426 -0.00022 0.00132
Li27 -0.00026 -0.00025 0.00005
Li28 0.00029 -0.00020 0.00019
Li29 0.00136 0.00062 0.00000
Li30 -0.00151 0.00074 -0.00029
N1 -0.00021 -0.00019 -0.00055
N2 0.00042 -0.00125 0.00078
N3 0.00095 0.00057 -0.00055
N4 -0.00177 -0.00105 0.00099
N5 -0.00128 -0.00057 0.00001
N6 0.00119 0.00188 0.00154
O1 0.00661 -0.00378 0.00334
O2 -0.00002 0.00129 -0.00015
O3 0.00017 0.00003 -0.00020
O4 0.01244 -0.00140 -0.00137
O5 0.01167 0.00080 0.00117
O6 0.00019 -0.00193 -0.00007
O7 -0.00014 0.00010 -0.00021
O8 0.01677 -0.00611 0.00664
O9 -0.00016 0.00034 -0.00010
O10 -0.00007 0.00081 -0.00011
O11 -0.00004 -0.00033 0.00002
O12 0.00026 0.00016 -0.00034

Li6 moved by -0.01500 -0.00001 0.00000
H1 0.00040 -0.00081 -0.00113
H2 0.00056 0.00002 0.00126
H3 0.00078 0.00003 -0.00096
H4 -0.00048 -0.00018 0.00144
H5 -0.00157 -0.00023 -0.00161
H6 0.00054 0.00027 0.00126
H7 0.00192 0.00091 -0.00156
H8 -0.00064 0.00029 0.00119
H9 -0.00113 -0.00003 -0.00103
H10 0.00054 -0.00045 0.00065
H11 -0.00035 0.00090 -0.00060
H12 -0.00009 0.00045 0.00079
Li1 -0.00003 0.00006 0.00060
Li2 0.00766 -0.00031 -0.00071
Li3 0.00656 -0.00141 -0.00102
Li4 -0.00022 0.00021 -0.00033
Li5 0.00141 0.00042 0.00062
Li6 0.09155 -0.00944 0.00891
Li7 -0.00003 -0.00009 -0.00002
Li8 0.00003 0.00008 0.00036
Li9 0.00745 0.00063 0.00101
Li10 -0.00462 0.00117 -0.00018
Li11 -0.00022 -0.00015 0.00018
Li12 0.00003 -0.00026 -0.00212
Li13 -0.05485 0.00053 -0.00024
Li14 0.00007 -0.00018 -0.00033
Li15 -0.00528 -0.00090 0.00036
Li16 -0.00374 -0.00052 0.00109
Li17 -0.00022 -0.00012 0.00010
Li18 -0.00017 0.00020 0.00028
Li19 -0.00137 -0.00071 -0.00005
Li20 0.00137 -0.00070 -0.00005
Li21 0.00024 0.00010 0.00074
Li22 -0.00138 0.00047 -0.00019
Li23 0.00624 0.00051 0.00086
Li24 0.00012 -0.00007 -0.00002
Li25 0.00131 0.00046 -0.00072
Li26 -0.00426 0.00065 -0.00094
Li27 0.00012 0.00014 0.00009
Li28 0.00032 -0.00016 0.00023
Li29 -0.00127 -0.00053 0.00055
Li30 0.00143 -0.00057 0.00043
N1 -0.00021 -0.00020 -0.00057
N2 0.00007 0.00029 0.00078
N3 0.00095 0.00055 -0.00057
N4 -0.00236 -0.00002 0.00059
N5 -0.00128 -0.00053 -0.00005
N6 0.00110 -0.00049 0.00084
O1 -0.00598 0.00352 -0.00400
O2 -0.00012 -0.00065 -0.00040
O3 0.00017 0.00005 -0.00006
O4 -0.01220 0.00116 0.00153
O5 -0.01239 -0.00106 -0.00135
O6 0.00024 0.00190 -0.00020
O7 -0.00014 0.00009 -0.00027
O8 -0.01626 0.00547 -0.00541
O9 -0.00006 -0.00022 0.00018
O10 -0.00008 -0.00107 0.00005
O11 -0.00004 -0.00033 -0.00024
O12 -0.00029 0.00096 -0.00015

Li6 moved by 0.00466 0.01426 0.00000
H1 0.00032 -0.00099 -0.00077
H2 0.00058 0.00008 0.00126
H3 0.00069 0.00003 -0.00140
H4 -0.00048 -0.00018 0.00146
H5 -0.00157 -0.00015 -0.00156
H6 0.00058 0.00021 0.00127
H7 0.00194 0.00096 -0.00151
H8 -0.00060 0.00029 0.00115
H9 -0.00102 -0.00016 -0.00142
H10 0.00049 -0.00051 0.00068
H11 -0.00034 0.00092 -0.00064
H12 -0.00007 0.00046 0.00084
Li1 0.00001 -0.00005 0.00063
Li2 -0.00123 -0.00767 -0.00023
Li3 -0.00079 0.02753 -0.00055
Li4 -0.00003 -0.00070 -0.00030
Li5 0.00026 0.00226 0.00251
Li6 -0.01906 -0.08365 -0.00194
Li7 0.00007 0.00042 0.00062
Li8 0.00005 0.00013 0.00041
Li9 -0.00291 -0.00889 0.00014
Li10 0.00246 -0.00456 0.00030
Li11 -0.00025 -0.00011 0.00024
Li12 -0.00005 -0.00012 -0.00212
Li13 0.01682 -0.01413 -0.00005
Li14 -0.00002 0.00030 0.00029
Li15 -0.00005 -0.00341 -0.00038
Li16 0.00185 0.00533 -0.00093
Li17 -0.00012 0.00031 -0.00051
Li18 -0.00016 0.00026 0.00023
Li19 0.00103 0.00236 0.00176
Li20 -0.00106 0.00304 0.00283
Li21 0.00022 0.00016 0.00069
Li22 -0.00017 0.00146 0.00061
Li23 -0.00253 0.02508 -0.00036
Li24 0.00004 0.00034 -0.00058
Li25 0.00025 0.00234 -0.00254
Li26 0.00093 0.00496 0.00059
Li27 -0.00005 -0.00076 0.00011
Li28 0.00029 -0.00026 0.00025
Li29 0.00093 0.00208 -0.00111
Li30 -0.00101 0.00301 -0.00265
N1 -0.00023 -0.00011 -0.00065
N2 0.00013 0.00032 0.00010
N3 0.00097 0.00055 -0.00053
N4 -0.00215 0.00023 0.00148
N5 -0.00130 -0.00062 -0.00005
N6 0.00113 -0.00040 0.00093
O1 -0.00146 0.00982 0.00578
O2 -0.00004 0.00175 -0.00208
O3 0.00017 0.00019 -0.00047
O4 0.00326 0.01544 -0.00083
O5 0.00349 0.01508 -0.00102
O6 0.00019 -0.00295 -0.00010
O7 -0.00014 -0.00018 -0.00027
O8 -0.00004 0.01805 -0.00114
O9 0.00108 -0.00811 0.00024
O10 -0.00008 0.00143 0.00156
O11 -0.00004 -0.00019 0.00009
O12 -0.00133 -0.00817 -0.00042

Li6 moved by -0.00466 -0.01426 0.00000
H1 0.00029 -0.00066 -0.00190
H2 0.00053 -0.00001 0.00124
H3 0.00036 -0.00036 -0.00107
H4 -0.00048 -0.00020 0.00141
H5 -0.00147 -0.00049 -0.00142
H6 0.00050 0.00035 0.00124
H7 0.00221 0.00058 -0.00118
H8 -0.00067 0.00027 0.00125
H9 -0.00076 0.00041 -0.00088
H10 0.00057 -0.00037 0.00065
H11 -0.00042 0.00099 -0.00122
H12 -0.00010 0.00044 0.00075
Li1 -0.00003 0.00012 0.00054
Li2 0.00185 0.00849 -0.00064
Li3 0.00090 -0.02679 -0.00006
Li4 -0.00002 0.00074 -0.00039
Li5 -0.00017 -0.00277 -0.00177
Li6 0.01937 0.08396 0.00320
Li7 0.00007 -0.00037 -0.00026
Li8 0.00002 0.00007 0.00029
Li9 0.00303 0.00861 0.00033
Li10 -0.00258 0.00446 -0.00001
Li11 -0.00021 -0.00016 0.00009
Li12 0.00001 -0.00051 -0.00183
Li13 -0.01719 0.01473 0.00003
Li14 -0.00003 -0.00045 -0.00056
Li15 -0.00092 0.00367 0.00066
Li16 -0.00161 -0.00533 0.00099
Li17 -0.00011 -0.00037 0.00026
Li18 -0.00016 0.00014 0.00028
Li19 -0.00103 -0.00248 -0.00121
Li20 0.00103 -0.00334 -0.00252
Li21 0.00024 0.00004 0.00074
Li22 0.00016 -0.00182 -0.00164
Li23 0.00301 -0.02630 0.00045
Li24 0.00001 -0.00030 0.00013
Li25 0.00008 -0.00285 0.00213
Li26 -0.00089 -0.00461 -0.00022
Li27 -0.00008 0.00066 0.00003
Li28 0.00032 -0.00010 0.00017
Li29 -0.00085 -0.00201 0.00166
Li30 0.00093 -0.00283 0.00274
N1 -0.00019 -0.00028 -0.00047
N2 0.00036 -0.00127 0.00146
N3 0.00093 0.00056 -0.00059
N4 -0.00198 -0.00131 0.00009
N5 -0.00125 -0.00048 0.00001
N6 0.00115 0.00180 0.00144
O1 0.00207 -0.00963 -0.00667
O2 -0.00010 -0.00113 0.00152
O3 0.00017 -0.00011 0.00021
O4 -0.00259 -0.01589 0.00069
O5 -0.00445 -0.01588 0.00043
O6 0.00024 0.00294 -0.00016
O7 -0.00014 0.00038 -0.00020
O8 0.00002 -0.01820 0.00185
O9 -0.00130 0.00822 -0.00011
O10 -0.00006 -0.00168 -0.00163
O11 -0.00004 -0.00047 -0.00032
O12 0.00129 0.00930 -0.00013

Li6 moved by 0.00232 0.00234 0.01463
H1 0.00033 -0.00119 -0.00099
H2 0.00040 -0.00004 0.00157
H3 0.00083 -0.00015 -0.00147
H4 -0.00032 0.00001 0.00162
H5 -0.00168 -0.00041 -0.00122
H6 0.00034 0.00013 0.00145
H7 0.00239 0.00061 -0.00124
H8 -0.00056 0.00030 0.00158
H9 -0.00123 0.00003 -0.00141
H10 0.00052 -0.00024 0.00102
H11 -0.00043 0.00139 -0.00053
H12 -0.00004 0.00032 0.00113
Li1 0.00010 0.00016 0.00226
Li2 -0.00032 -0.00086 0.02914
Li3 -0.00005 0.00424 -0.01057
Li4 0.00001 -0.00009 0.00143
Li5 0.00052 0.00247 0.00184
Li6 -0.02109 -0.01193 -0.10223
Li7 -0.00003 0.00041 0.00167
Li8 -0.00003 0.00020 0.00199
Li9 -0.00185 -0.00128 0.02841
Li10 0.00106 -0.00073 0.00343
Li11 -0.00034 -0.00020 0.00182
Li12 0.00005 -0.00051 -0.00043
Li13 0.00827 -0.00221 -0.01667
Li14 0.00009 0.00031 0.00139
Li15 -0.00017 -0.00072 0.00342
Li16 0.00175 0.00032 -0.00616
Li17 0.00002 -0.00029 0.00121
Li18 -0.00015 0.00015 0.00196
Li19 0.00072 0.00175 0.00091
Li20 -0.00077 0.00305 0.00196
Li21 0.00023 0.00005 0.00230
Li22 -0.00032 0.00143 0.00034
Li23 -0.00165 0.00402 -0.00985
Li24 -0.00013 -0.00024 0.00115
Li25 -0.00022 -0.00242 0.00096
Li26 -0.00050 0.00084 -0.00618
Li27 -0.00010 -0.00016 0.00198
Li28 0.00036 -0.00023 0.00186
Li29 -0.00004 -0.00096 0.00053
Li30 0.00008 -0.00205 0.00104
N1 -0.00019 -0.00027 -0.00273
N2 -0.00031 -0.00152 -0.00165
N3 0.00083 0.00036 -0.00284
N4 -0.00178 0.00103 -0.00207
N5 -0.00115 -0.00028 -0.00226
N6 0.00135 0.00018 -0.00048
O1 0.00448 0.00644 0.01535
O2 0.00056 -0.00096 -0.00474
O3 0.00018 -0.00013 -0.00353
O4 0.00141 0.00111 0.01937
O5 0.00195 0.00130 0.01944
O6 0.00021 -0.00061 -0.00224
O7 -0.00016 0.00010 -0.00336
O8 0.00681 -0.00111 0.02518
O9 0.00004 -0.00098 0.00581
O10 -0.00066 0.00177 -0.00410
O11 -0.00004 -0.00017 -0.00337
O12 0.00023 -0.00143 0.00569

Li6 moved by -0.00232 -0.00234 -0.01463
H1 0.00028 -0.00046 -0.00168
H2 0.00071 0.00011 0.00093
H3 0.00022 -0.00018 -0.00100
H4 -0.00065 -0.00038 0.00125
H5 -0.00137 -0.00023 -0.00177
H6 0.00075 0.00044 0.00106
H7 0.00177 0.00092 -0.00146
H8 -0.00071 0.00026 0.00081
H9 -0.00055 0.00020 -0.00090
H10 0.00055 -0.00064 0.00031
H11 -0.00034 0.00052 -0.00132
H12 -0.00014 0.00058 0.00046
Li1 -0.00013 -0.00009 -0.00109
Li2 0.00087 0.00161 -0.02894
Li3 0.00021 -0.00439 0.00994
Li4 -0.00006 0.00013 -0.00211
Li5 -0.00042 -0.00294 -0.00115
Li6 0.02188 0.01314 0.10238
Li7 0.00017 -0.00037 -0.00130
Li8 0.00010 -0.00001 -0.00128
Li9 0.00205 0.00105 -0.02899
Li10 -0.00121 0.00063 -0.00318
Li11 -0.00012 -0.00007 -0.00148
Li12 -0.00009 -0.00013 -0.00352
Li13 -0.00864 0.00278 0.01669
Li14 -0.00014 -0.00047 -0.00165
Li15 -0.00077 0.00095 -0.00313
Li16 -0.00144 -0.00028 0.00622
Li17 -0.00025 0.00024 -0.00145
Li18 -0.00017 0.00026 -0.00145
Li19 -0.00071 -0.00189 -0.00033
Li20 0.00073 -0.00340 -0.00162
Li21 0.00023 0.00016 -0.00087
Li22 0.00030 -0.00176 -0.00141
Li23 0.00198 -0.00441 0.01002
Li24 0.00018 0.00029 -0.00159
Li25 0.00053 0.00189 -0.00143
Li26 0.00051 -0.00051 0.00655
Li27 -0.00004 0.00005 -0.00185
Li28 0.00025 -0.00013 -0.00144
Li29 0.00011 0.00105 0.00005
Li30 -0.00015 0.00226 -0.00089
N1 -0.00023 -0.00012 0.00160
N2 0.00077 0.00054 0.00319
N3 0.00107 0.00076 0.00172
N4 -0.00233 -0.00208 0.00364
N5 -0.00140 -0.00082 0.00222
N6 0.00093 0.00120 0.00287
O1 -0.00434 -0.00688 -0.01599
O2 -0.00072 0.00161 0.00421
O3 0.00016 0.00021 0.00326
O4 -0.00104 -0.00132 -0.01907
O5 -0.00297 -0.00206 -0.02022
O6 0.00022 0.00059 0.00194
O7 -0.00013 0.00009 0.00289
O8 -0.00641 0.00050 -0.02401
O9 -0.00027 0.00112 -0.00576
O10 0.00054 -0.00206 0.00406
O11 -0.00005 -0.00050 0.00314
O12 -0.00026 0.00253 -0.00615

Li7 moved by 0.01500 0.00001 0.00000
H1 0.00031 -0.00085 -0.00133
H2 0.00052 -0.00001 0.00133
H3 0.00052 -0.00016 -0.00124
H4 -0.00081 0.00004 0.00120
H5 -0.00152 -0.00032 -0.00150
H6 0.00082 0.00007 0.00125
H7 0.00208 0.00077 -0.00134
H8 -0.00042 0.00049 0.00147
H9 -0.00089 0.00012 -0.00116
H10 0.00030 -0.00060 0.00052
H11 -0.00038 0.00096 -0.00093
H12 -0.00013 0.00042 0.00046
Li1 -0.00155 0.00047 0.00037
Li2 0.00032 0.00040 -0.00032
Li3 -0.00002 -0.00003 -0.00012
Li4 -0.00641 -0.00009 0.00037
Li5 0.00005 -0.00026 0.00034
Li6 0.00014 0.00003 -0.00009
Li7 -0.08613 0.01452 0.00075
Li8 -0.00683 -0.00074 -0.00012
Li9 0.00138 -0.00069 -0.00026
Li10 -0.00156 -0.00061 -0.00031
Li11 0.00427 -0.00136 0.00037
Li12 -0.00005 -0.00027 -0.00188
Li13 -0.00030 0.00025 -0.00015
Li14 0.05504 -0.00044 -0.00015
Li15 -0.00049 0.00012 0.00015
Li16 0.00002 0.00003 0.00003
Li17 0.00403 0.00013 -0.00119
Li18 0.00106 0.00078 0.00058
Li19 -0.00637 0.00078 0.00020
Li20 0.00489 0.00096 0.00021
Li21 -0.00106 0.00074 0.00108
Li22 0.00000 -0.00018 -0.00053
Li23 0.00038 -0.00020 0.00006
Li24 -0.00640 0.00001 -0.00096
Li25 0.00017 -0.00024 -0.00022
Li26 0.00010 0.00014 0.00031
Li27 0.00402 0.00014 0.00115
Li28 0.00147 0.00053 -0.00013
Li29 0.00137 -0.00052 0.00068
Li30 -0.00158 -0.00044 0.00047
N1 0.00003 0.00058 -0.00050
N2 0.00024 -0.00047 0.00079
N3 0.00074 0.00117 -0.00057
N4 -0.00207 -0.00054 0.00076
N5 -0.00096 -0.00194 0.00014
N6 0.00114 0.00069 0.00119
O1 -0.00006 0.00148 -0.00017
O2 0.01259 -0.00246 -0.00269
O3 0.00757 -0.00321 0.00288
O4 0.00044 -0.00043 -0.00017
O5 0.00001 -0.00084 -0.00027
O6 0.01396 -0.00374 0.00309
O7 0.00601 -0.00406 -0.00440
O8 -0.00016 0.00008 0.00031
O9 -0.00007 -0.00090 0.00047
O10 0.00007 -0.00061 -0.00006
O11 -0.00003 -0.00013 -0.00003
O12 -0.00003 0.00059 -0.00032

Li7 moved by -0.01500 -0.00001 0.00000
H1 0.00030 -0.00080 -0.00135
H2 0.00059 0.00009 0.00117
H3 0.00053 -0.00017 -0.00123
H4 -0.00016 -0.00042 0.00168
H5 -0.00152 -0.00032 -0.00149
H6 0.00027 0.00050 0.00127
H7 0.00208 0.00076 -0.00135
H8 -0.00085 0.00007 0.00092
H9 -0.00089 0.00013 -0.00114
H10 0.00076 -0.00028 0.00081
H11 -0.00039 0.00095 -0.00093
H12 -0.00005 0.00048 0.00113
Li1 0.00153 -0.00041 0.00080
Li2 0.00031 0.00042 -0.00033
Li3 0.00021 0.00006 -0.00045
Li4 0.00636 -0.00006 -0.00105
Li5 0.00007 -0.00026 0.00035
Li6 -0.00006 0.00010 0.00014
Li7 0.08619 -0.01450 -0.00094
Li8 0.00690 0.00093 0.00103
Li9 -0.00126 0.00043 0.00050
Li10 0.00143 0.00050 0.00057
Li11 -0.00473 0.00108 -0.00013
Li12 0.00001 -0.00037 -0.00207
Li13 -0.00007 0.00035 0.00016
Li14 -0.05507 0.00030 -0.00016
Li15 -0.00048 0.00014 0.00014
Li16 0.00029 -0.00001 0.00002
Li17 -0.00426 -0.00026 0.00094
Li18 -0.00138 -0.00039 -0.00008
Li19 0.00638 -0.00090 0.00019
Li20 -0.00491 -0.00126 0.00023
Li21 0.00152 -0.00052 0.00036
Li22 -0.00002 -0.00017 -0.00052
Li23 -0.00004 -0.00036 0.00005
Li24 0.00644 0.00022 0.00052
Li25 0.00014 -0.00027 -0.00023
Li26 -0.00010 0.00020 0.00007
Li27 -0.00416 -0.00017 -0.00101
Li28 -0.00085 -0.00088 0.00054
Li29 -0.00129 0.00059 -0.00011
Li30 0.00151 0.00063 -0.00035
N1 -0.00044 -0.00097 -0.00062
N2 0.00025 -0.00049 0.00077
N3 0.00115 -0.00005 -0.00055
N4 -0.00205 -0.00053 0.00081
N5 -0.00160 0.00084 -0.00018
N6 0.00114 0.00070 0.00119
O1 0.00006 -0.00205 -0.00015
O2 -0.01352 0.00375 0.00271
O3 -0.00667 0.00358 -0.00347
O4 0.00045 -0.00032 -0.00017
O5 -0.00009 0.00107 0.00059
O6 -0.01272 0.00306 -0.00278
O7 -0.00683 0.00400 0.00364
O8 -0.00013 0.00002 0.00018
O9 -0.00015 0.00102 -0.00040
O10 -0.00022 0.00035 0.00000
O11 -0.00006 -0.00053 -0.00020
O12 0.00000 0.00054 -0.00017

Li7 moved by 0.00466 0.01426 0.00000
H1 0.00033 -0.00092 -0.00133
H2 0.00052 0.00006 0.00135
H3 0.00052 -0.00015 -0.00127
H4 -0.00085 0.00030 0.00147
H5 -0.00153 -0.00031 -0.00149
H6 0.00087 -0.00028 0.00161
H7 0.00209 0.00078 -0.00131
H8 -0.00047 0.00064 0.00135
H9 -0.00090 0.00006 -0.00118
H10 0.00025 -0.00088 0.00014
H11 -0.00040 0.00098 -0.00094
H12 -0.00015 0.00047 0.00031
Li1 -0.00120 0.00290 -0.00217
Li2 0.00029 0.00043 -0.00027
Li3 -0.00004 0.00037 -0.00059
Li4 -0.00236 0.02710 -0.00077
Li5 0.00006 -0.00020 0.00027
Li6 0.00018 0.00041 0.00029
Li7 -0.01295 -0.07795 0.00169
Li8 -0.00289 -0.00814 0.00046
Li9 -0.00007 0.00174 0.00131
Li10 -0.00001 0.00294 0.00282
Li11 0.00230 -0.00473 0.00013
Li12 0.00002 -0.00012 -0.00176
Li13 -0.00031 0.00064 0.00030
Li14 0.01749 -0.01484 -0.00012
Li15 -0.00046 0.00014 0.00020
Li16 -0.00011 -0.00056 0.00002
Li17 0.00133 0.00519 -0.00041
Li18 0.00076 0.00228 0.00175
Li19 -0.00112 -0.00737 0.00020
Li20 0.00042 -0.00415 0.00017
Li21 -0.00085 0.00265 0.00301
Li22 -0.00002 -0.00012 -0.00059
Li23 0.00044 -0.00098 0.00005
Li24 -0.00227 0.02641 0.00093
Li25 0.00013 -0.00033 -0.00022
Li26 0.00014 0.00053 -0.00009
Li27 0.00137 0.00521 0.00032
Li28 0.00119 0.00209 -0.00118
Li29 -0.00009 0.00192 -0.00091
Li30 0.00000 0.00317 -0.00269
N1 -0.00001 0.00103 0.00038
N2 0.00026 -0.00045 0.00082
N3 0.00078 0.00167 -0.00136
N4 -0.00210 -0.00049 0.00064
N5 -0.00092 -0.00271 0.00019
N6 0.00116 0.00063 0.00118
O1 0.00005 -0.00224 -0.00016
O2 0.00149 0.01644 -0.00074
O3 -0.00089 0.01004 0.00585
O4 0.00043 -0.00075 -0.00016
O5 -0.00016 0.00097 -0.00213
O6 0.00159 0.01618 0.00011
O7 -0.00265 0.00815 -0.00790
O8 -0.00016 0.00022 -0.00001
O9 -0.00024 0.00091 0.00235
O10 -0.00141 -0.00932 -0.00003
O11 0.00098 -0.00825 -0.00005
O12 -0.00004 0.00071 0.00003

Li7 moved by -0.00466 -0.01426 0.00000
H1 0.00028 -0.00074 -0.00134
H2 0.00059 0.00002 0.00115
H3 0.00053 -0.00018 -0.00120
H4 -0.00011 -0.00068 0.00140
H5 -0.00152 -0.00034 -0.00150
H6 0.00021 0.00085 0.00090
H7 0.00206 0.00076 -0.00138
H8 -0.00080 -0.00008 0.00104
H9 -0.00088 0.00018 -0.00112
H10 0.00081 0.00000 0.00119
H11 -0.00037 0.00094 -0.00091
H12 -0.00003 0.00044 0.00129
Li1 0.00118 -0.00283 0.00330
Li2 0.00034 0.00039 -0.00037
Li3 0.00023 -0.00033 0.00002
Li4 0.00219 -0.02639 0.00004
Li5 0.00006 -0.00032 0.00042
Li6 -0.00010 -0.00029 -0.00024
Li7 0.01299 0.07791 -0.00045
Li8 0.00295 0.00834 0.00046
Li9 0.00021 -0.00203 -0.00106
Li10 -0.00014 -0.00303 -0.00250
Li11 -0.00276 0.00445 0.00023
Li12 -0.00007 -0.00051 -0.00219
Li13 -0.00005 -0.00004 -0.00028
Li14 -0.01753 0.01469 -0.00017
Li15 -0.00050 0.00011 0.00009
Li16 0.00042 0.00058 0.00003
Li17 -0.00162 -0.00525 0.00014
Li18 -0.00108 -0.00187 -0.00127
Li19 0.00113 0.00725 0.00018
Li20 -0.00045 0.00385 0.00016
Li21 0.00130 -0.00244 -0.00160
Li22 -0.00001 -0.00023 -0.00046
Li23 -0.00010 0.00042 0.00006
Li24 0.00244 -0.02704 -0.00145
Li25 0.00018 -0.00018 -0.00023
Li26 -0.00014 -0.00018 0.00047
Li27 -0.00145 -0.00530 -0.00020
Li28 -0.00058 -0.00246 0.00158
Li29 0.00015 -0.00182 0.00149
Li30 -0.00005 -0.00300 0.00288
N1 -0.00040 -0.00141 -0.00151
N2 0.00023 -0.00051 0.00074
N3 0.00111 -0.00056 0.00023
N4 -0.00202 -0.00058 0.00093
N5 -0.00163 0.00161 -0.00022
N6 0.00112 0.00076 0.00119
O1 -0.00005 0.00167 -0.00018
O2 -0.00187 -0.01552 0.00038
O3 0.00181 -0.00918 -0.00669
O4 0.00046 0.00000 -0.00019
O5 0.00008 -0.00072 0.00245
O6 -0.00090 -0.01649 -0.00019
O7 0.00185 -0.00868 0.00690
O8 -0.00013 -0.00011 0.00050
O9 0.00002 -0.00081 -0.00228
O10 0.00126 0.00906 -0.00009
O11 -0.00107 0.00759 -0.00013
O12 0.00001 0.00042 -0.00051

Li7 moved by 0.00232 0.00234 0.01463
H1 0.00035 -0.00129 -0.00111
H2 0.00048 0.00013 0.00161
H3 0.00082 -0.00034 -0.00119
H4 -0.00043 -0.00007 0.00129
H5 -0.00178 -0.00025 -0.00106
H6 0.00036 0.00019 0.00141
H7 0.00234 0.00074 -0.00088
H8 -0.00057 0.00045 0.00136
H9 -0.00122 0.00023 -0.00111
H10 0.00039 -0.00040 0.00109
H11 -0.00042 0.00133 -0.00073
H12 -0.00016 0.00010 0.00111
Li1 0.00024 -0.00202 0.00152
Li2 0.00027 0.00043 0.00137
Li3 0.00028 -0.00034 0.00111
Li4 -0.00036 0.00375 -0.01040
Li5 0.00010 -0.00040 0.00205
Li6 0.00027 0.00051 0.00145
Li7 -0.00993 -0.01021 -0.08407
Li8 -0.00171 -0.00114 0.02644
Li9 -0.00009 0.00148 0.00068
Li10 0.00000 0.00332 0.00193
Li11 0.00072 -0.00123 0.00335
Li12 0.00008 -0.00010 -0.00030
Li13 -0.00043 0.00075 0.00147
Li14 0.00862 -0.00256 -0.01683
Li15 -0.00052 0.00026 0.00189
Li16 0.00010 -0.00008 0.00193
Li17 0.00162 0.00096 -0.00659
Li18 0.00055 0.00191 0.00108
Li19 -0.00086 -0.00116 0.02525
Li20 0.00057 -0.00068 0.00348
Li21 -0.00066 0.00279 0.00256
Li22 0.00002 -0.00020 0.00113
Li23 0.00023 -0.00038 0.00178
Li24 -0.00177 0.00582 -0.01015
Li25 0.00015 -0.00025 0.00161
Li26 -0.00016 -0.00017 0.00155
Li27 -0.00047 0.00070 -0.00602
Li28 0.00014 -0.00098 0.00049
Li29 0.00042 -0.00109 0.00055
Li30 -0.00039 -0.00249 0.00108
N1 -0.00047 0.00128 -0.00310
N2 0.00026 -0.00041 -0.00111
N3 0.00148 -0.00054 -0.00347
N4 -0.00223 -0.00007 -0.00165
N5 -0.00108 -0.00081 -0.00169
N6 0.00128 0.00017 -0.00114
O1 0.00000 -0.00042 -0.00193
O2 -0.00101 0.00353 0.02075
O3 0.00444 0.00659 0.01522
O4 0.00044 -0.00043 -0.00343
O5 -0.00095 -0.00181 -0.00482
O6 0.00474 0.00102 0.02189
O7 -0.00486 -0.00534 0.01050
O8 -0.00009 -0.00026 -0.00315
O9 0.00078 0.00206 -0.00412
O10 -0.00028 -0.00163 0.00608
O11 0.00021 -0.00173 0.00542
O12 -0.00007 0.00093 -0.00356

Li7 moved by -0.00232 -0.00234 -0.01463
H1 0.00026 -0.00037 -0.00157
H2 0.00063 -0.00006 0.00089
H3 0.00022 0.00001 -0.00128
H4 -0.00053 -0.00031 0.00159
H5 -0.00127 -0.00040 -0.00192
H6 0.00072 0.00038 0.00111
H7 0.00181 0.00079 -0.00180
H8 -0.00069 0.00011 0.00105
H9 -0.00056 0.00001 -0.00119
H10 0.00067 -0.00048 0.00023
H11 -0.00035 0.00058 -0.00112
H12 -0.00002 0.00081 0.00049
Li1 -0.00024 0.00212 -0.00034
Li2 0.00035 0.00039 -0.00201
Li3 -0.00008 0.00037 -0.00169
Li4 0.00030 -0.00390 0.00967
Li5 0.00001 -0.00012 -0.00137
Li6 -0.00018 -0.00037 -0.00140
Li7 0.01053 0.01079 0.08470
Li8 0.00185 0.00138 -0.02648
Li9 0.00022 -0.00174 -0.00048
Li10 -0.00014 -0.00335 -0.00166
Li11 -0.00121 0.00097 -0.00303
Li12 -0.00012 -0.00054 -0.00365
Li13 0.00006 -0.00015 -0.00146
Li14 -0.00867 0.00240 0.01657
Li15 -0.00045 0.00000 -0.00160
Li16 0.00021 0.00009 -0.00187
Li17 -0.00185 -0.00098 0.00635
Li18 -0.00087 -0.00152 -0.00056
Li19 0.00080 0.00098 -0.02399
Li20 -0.00056 0.00037 -0.00313
Li21 0.00111 -0.00262 -0.00114
Li22 -0.00004 -0.00015 -0.00218
Li23 0.00011 -0.00018 -0.00167
Li24 0.00182 -0.00562 0.00978
Li25 0.00016 -0.00026 -0.00206
Li26 0.00016 0.00051 -0.00117
Li27 0.00034 -0.00083 0.00615
Li28 0.00046 0.00062 -0.00006
Li29 -0.00034 0.00117 -0.00001
Li30 0.00032 0.00264 -0.00098
N1 0.00007 -0.00169 0.00198
N2 0.00023 -0.00056 0.00267
N3 0.00039 0.00167 0.00235
N4 -0.00190 -0.00100 0.00322
N5 -0.00147 -0.00029 0.00163
N6 0.00100 0.00122 0.00351
O1 0.00000 -0.00016 0.00164
O2 0.00034 -0.00239 -0.02080
O3 -0.00395 -0.00636 -0.01581
O4 0.00045 -0.00032 0.00308
O5 0.00083 0.00200 0.00509
O6 -0.00380 -0.00157 -0.02167
O7 0.00400 0.00494 -0.01184
O8 -0.00020 0.00036 0.00363
O9 -0.00097 -0.00190 0.00419
O10 0.00013 0.00135 -0.00611
O11 -0.00030 0.00109 -0.00567
O12 0.00004 0.00021 0.00307

Li8 moved by 0.01500 0.00001 0.00000
H1 0.00014 -0.00057 -0.00115
H2 0.00057 -0.00065 0.00127
H3 0.00041 -0.00010 -0.00112
H4 -0.00236 0.00145 -0.00146
H5 -0.00137 -0.00052 -0.00165
H6 0.00456 -0.00261 0.00125
H7 0.00207 0.00066 -0.00161
H8 -0.00004 0.00151 0.00437
H9 -0.00058 0.00046 -0.00108
H10 -0.00299 -0.00249 -0.00382
H11 -0.00025 0.00085 -0.00067
H12 0.00009 0.00021 0.00055
Li1 -0.00619 -0.00162 0.00017
Li2 0.00032 0.00050 -0.00042
Li3 0.00009 0.00002 -0.00034
Li4 -0.00137 0.00053 0.00007
Li5 0.00005 -0.00027 0.00032
Li6 0.00005 0.00007 -0.00004
Li7 -0.00679 -0.00081 -0.00052
Li8 -0.09370 0.00007 -0.00350
Li9 0.00016 -0.00010 0.00017
Li10 -0.00016 -0.00001 0.00021
Li11 0.05443 -0.00010 0.00097
Li12 -0.00114 -0.00096 -0.00246
Li13 -0.00019 0.00031 -0.00006
Li14 0.00462 -0.00124 0.00004
Li15 -0.00049 0.00021 0.00004
Li16 0.00014 -0.00001 -0.00004
Li17 0.00129 0.00058 -0.00055
Li18 0.00418 -0.00017 0.00172
Li19 -0.00016 -0.00012 0.00022
Li20 0.00018 -0.00022 0.00011
Li21 -0.00643 0.00110 0.00132
Li22 -0.00001 -0.00020 -0.00055
Li23 0.00019 -0.00030 -0.00001
Li24 -0.00163 0.00065 -0.00072
Li25 0.00016 -0.00033 -0.00037
Li26 0.00001 0.00018 0.00013
Li27 0.00115 0.00051 0.00049
Li28 0.00392 0.00052 -0.00038
Li29 0.00015 0.00008 0.00010
Li30 -0.00016 0.00013 -0.00014
N1 0.01315 -0.00247 0.00763
N2 0.00011 -0.00096 0.00087
N3 0.00900 0.00113 -0.00427
N4 -0.00185 -0.00069 0.00123
N5 -0.00058 -0.00074 -0.00013
N6 0.00103 0.00147 0.00152
O1 0.00000 -0.00023 -0.00004
O2 -0.00005 0.00132 0.00021
O3 0.01435 0.00349 0.00314
O4 0.00045 -0.00040 -0.00005
O5 -0.00004 0.00009 0.00022
O6 0.00021 0.00093 -0.00041
O7 0.01141 0.00131 -0.00124
O8 -0.00016 0.00006 0.00040
O9 -0.00011 0.00004 0.00024
O10 -0.00012 -0.00193 0.00012
O11 0.00010 -0.00007 -0.00033
O12 -0.00001 0.00057 -0.00012

Li8 moved by -0.01500 -0.00001 0.00000
H1 0.00047 -0.00108 -0.00152
H2 0.00053 0.00073 0.00123
H3 0.00064 -0.00023 -0.00135
H4 0.00138 -0.00186 0.00439
H5 -0.00168 -0.00012 -0.00133
H6 -0.00352 0.00323 0.00116
H7 0.00208 0.00087 -0.00107
H8 -0.00124 -0.00104 -0.00208
H9 -0.00120 -0.00021 -0.00122
H10 0.00397 0.00161 0.00526
H11 -0.00052 0.00106 -0.00119
H12 -0.00026 0.00069 0.00105
Li1 0.00619 0.00150 0.00100
Li2 0.00031 0.00032 -0.00022
Li3 0.00010 0.00001 -0.00023
Li4 0.00133 -0.00049 -0.00076
Li5 0.00007 -0.00025 0.00037
Li6 0.00003 0.00005 0.00009
Li7 0.00694 0.00085 0.00067
Li8 0.09399 -0.00003 0.00417
Li9 -0.00004 -0.00018 0.00006
Li10 0.00004 -0.00009 0.00006
Li11 -0.05490 -0.00012 -0.00066
Li12 0.00110 0.00032 -0.00150
Li13 -0.00017 0.00029 0.00008
Li14 -0.00467 0.00109 -0.00022
Li15 -0.00048 0.00005 0.00024
Li16 0.00017 0.00003 0.00009
Li17 -0.00152 -0.00065 0.00031
Li18 -0.00450 0.00050 -0.00122
Li19 0.00017 0.00000 0.00036
Li20 -0.00020 -0.00008 0.00024
Li21 0.00691 -0.00071 0.00013
Li22 -0.00001 -0.00014 -0.00050
Li23 0.00016 -0.00026 0.00012
Li24 0.00166 -0.00061 0.00027
Li25 0.00015 -0.00018 -0.00008
Li26 -0.00001 0.00017 0.00025
Li27 -0.00129 -0.00060 -0.00035
Li28 -0.00331 -0.00081 0.00079
Li29 -0.00006 0.00000 0.00047
Li30 0.00007 0.00004 0.00028
N1 -0.01416 0.00256 -0.00931
N2 0.00038 0.00000 0.00069
N3 -0.00651 -0.00027 0.00280
N4 -0.00227 -0.00038 0.00033
N5 -0.00197 -0.00035 0.00009
N6 0.00126 -0.00008 0.00085
O1 0.00000 -0.00034 -0.00029
O2 -0.00009 -0.00069 -0.00077
O3 -0.01333 -0.00283 -0.00287
O4 0.00044 -0.00035 -0.00030
O5 -0.00004 0.00014 0.00010
O6 0.00022 -0.00094 0.00014
O7 -0.01250 -0.00173 0.00131
O8 -0.00013 0.00005 0.00009
O9 -0.00011 0.00008 -0.00017
O10 -0.00003 0.00167 -0.00018
O11 -0.00019 -0.00059 0.00010
O12 -0.00002 0.00056 -0.00037

Li8 moved by 0.00466 0.01426 0.00000
H1 0.00045 -0.00149 -0.00121
H2 0.00054 0.00051 0.00126
H3 0.00040 -0.00007 -0.00146
H4 -0.00366 0.00406 -0.00103
H5 -0.00160 -0.00015 -0.00139
H6 0.00353 -0.00307 0.00464
H7 0.00223 0.00087 -0.00104
H8 0.00215 0.00337 -0.00030
H9 -0.00093 -0.00031 -0.00140
H10 -0.00250 -0.00524 -0.00098
H11 -0.00041 0.00109 -0.00106
H12 -0.00006 0.00097 -0.00038
Li1 -0.00385 0.02622 0.00000
Li2 0.00019 0.00019 -0.00024
Li3 0.00008 0.00007 -0.00031
Li4 -0.00115 0.00321 0.00237
Li5 0.00001 -0.00016 0.00028
Li6 0.00005 0.00009 0.00010
Li7 -0.00286 -0.00822 0.00006
Li8 -0.02899 -0.09091 0.00187
Li9 0.00000 0.00022 0.00049
Li10 0.00000 0.00031 0.00053
Li11 0.01676 -0.01411 0.00050
Li12 0.00030 0.00112 -0.00053
Li13 -0.00020 0.00032 0.00008
Li14 0.00260 -0.00466 -0.00005
Li15 -0.00036 -0.00008 0.00021
Li16 0.00013 -0.00004 0.00008
Li17 0.00075 0.00203 -0.00157
Li18 0.00071 0.00511 0.00070
Li19 0.00017 -0.00069 0.00033
Li20 -0.00014 -0.00084 0.00023
Li21 -0.00110 0.02677 0.00259
Li22 0.00004 -0.00008 -0.00059
Li23 0.00020 -0.00036 0.00010
Li24 -0.00087 0.00327 -0.00324
Li25 0.00009 -0.00012 -0.00010
Li26 0.00001 0.00023 0.00016
Li27 0.00097 0.00225 0.00145
Li28 0.00209 0.00515 -0.00037
Li29 -0.00002 0.00038 -0.00003
Li30 0.00002 0.00043 -0.00028
N1 0.00086 0.01478 -0.00445
N2 0.00037 -0.00003 0.00115
N3 0.00155 0.00761 0.00211
N4 -0.00224 -0.00019 -0.00029
N5 -0.00172 -0.00701 0.00054
N6 0.00123 0.00013 0.00096
O1 0.00000 -0.00060 -0.00021
O2 0.00002 0.00173 -0.00228
O3 0.00644 0.01831 0.00129
O4 0.00045 -0.00034 -0.00019
O5 -0.00004 0.00026 -0.00019
O6 0.00035 0.00160 0.00174
O7 0.00577 0.01756 -0.00120
O8 -0.00013 0.00013 0.00008
O9 -0.00011 0.00021 0.00025
O10 -0.00013 -0.00313 -0.00003
O11 0.00140 -0.00899 0.00037
O12 -0.00002 0.00049 -0.00024

Li8 moved by -0.00466 -0.01426 0.00000
H1 0.00017 -0.00016 -0.00147
H2 0.00056 -0.00043 0.00124
H3 0.00064 -0.00026 -0.00101
H4 0.00268 -0.00443 0.00382
H5 -0.00145 -0.00049 -0.00160
H6 -0.00241 0.00363 -0.00211
H7 0.00192 0.00066 -0.00165
H8 -0.00343 -0.00288 0.00265
H9 -0.00085 0.00055 -0.00090
H10 0.00353 0.00441 0.00249
H11 -0.00035 0.00081 -0.00079
H12 -0.00009 -0.00006 0.00196
Li1 0.00367 -0.02550 0.00120
Li2 0.00044 0.00063 -0.00040
Li3 0.00011 -0.00004 -0.00026
Li4 0.00111 -0.00317 -0.00302
Li5 0.00010 -0.00036 0.00041
Li6 0.00002 0.00003 -0.00005
Li7 0.00299 0.00826 0.00008
Li8 0.02922 0.09101 -0.00301
Li9 0.00012 -0.00050 -0.00026
Li10 -0.00012 -0.00041 -0.00026
Li11 -0.01720 0.01381 -0.00013
Li12 -0.00032 -0.00175 -0.00345
Li13 -0.00017 0.00027 -0.00007
Li14 -0.00264 0.00451 -0.00024
Li15 -0.00061 0.00034 0.00008
Li16 0.00018 0.00006 -0.00003
Li17 -0.00097 -0.00207 0.00134
Li18 -0.00107 -0.00471 -0.00018
Li19 -0.00016 0.00057 0.00024
Li20 0.00012 0.00054 0.00012
Li21 0.00166 -0.02725 -0.00120
Li22 -0.00006 -0.00027 -0.00047
Li23 0.00014 -0.00020 0.00001
Li24 0.00090 -0.00324 0.00284
Li25 0.00022 -0.00039 -0.00036
Li26 -0.00001 0.00012 0.00021
Li27 -0.00112 -0.00236 -0.00130
Li28 -0.00143 -0.00550 0.00081
Li29 0.00011 -0.00029 0.00060
Li30 -0.00010 -0.00025 0.00041
N1 -0.00148 -0.01499 0.00320
N2 0.00012 -0.00092 0.00042
N3 0.00047 -0.00657 -0.00332
N4 -0.00189 -0.00089 0.00187
N5 -0.00085 0.00589 -0.00053
N6 0.00106 0.00126 0.00141
O1 0.00000 0.00003 -0.00012
O2 -0.00015 -0.00109 0.00173
O3 -0.00501 -0.01700 -0.00051
O4 0.00044 -0.00041 -0.00015
O5 -0.00005 -0.00003 0.00052
O6 0.00008 -0.00162 -0.00200
O7 -0.00718 -0.01853 0.00172
O8 -0.00016 -0.00002 0.00041
O9 -0.00011 -0.00009 -0.00017
O10 -0.00001 0.00287 -0.00003
O11 -0.00149 0.00833 -0.00066
O12 -0.00001 0.00064 -0.00024

Li8 moved by 0.00232 0.00234 0.01463
H1 0.00053 -0.00175 -0.00068
H2 0.00028 0.00071 0.00218
H3 0.00078 -0.00068 -0.00116
H4 0.00151 -0.00285 0.00416
H5 -0.00175 -0.00007 -0.00117
H6 0.00307 -0.00365 0.00478
H7 0.00234 0.00089 -0.00082
H8 0.00387 0.00021 0.00283
H9 -0.00137 -0.00006 -0.00107
H10 -0.00503 -0.00005 0.01510
H11 -0.00042 0.00107 -0.00079
H12 0.00027 -0.00016 0.00170
Li1 -0.00188 0.00374 -0.00966
Li2 0.00021 0.00030 0.00143
Li3 0.00009 -0.00007 0.00132
Li4 -0.00068 0.00333 0.00151
Li5 0.00016 -0.00044 0.00196
Li6 0.00003 0.00013 0.00166
Li7 -0.00173 -0.00125 0.02701
Li8 -0.01864 -0.01170 -0.08122
Li9 -0.00013 0.00027 0.00161
Li10 0.00014 0.00037 0.00166
Li11 0.00897 -0.00232 -0.01603
Li12 0.00054 0.00169 0.00013
Li13 -0.00018 0.00038 0.00165
Li14 0.00120 -0.00094 0.00311
Li15 -0.00045 0.00013 0.00194
Li16 0.00015 0.00003 0.00174
Li17 -0.00004 -0.00097 0.00003
Li18 -0.00078 0.00139 -0.00654
Li19 0.00000 -0.00015 0.00219
Li20 0.00000 -0.00025 0.00196
Li21 0.00000 0.00672 -0.00930
Li22 -0.00003 -0.00026 0.00103
Li23 0.00018 -0.00027 0.00169
Li24 -0.00013 -0.00237 0.00070
Li25 0.00004 -0.00004 0.00154
Li26 0.00002 0.00009 0.00179
Li27 0.00056 0.00174 0.00081
Li28 0.00154 0.00106 -0.00594
Li29 0.00025 -0.00026 0.00164
Li30 -0.00026 -0.00023 0.00142
N1 0.00547 -0.00018 0.01689
N2 0.00044 0.00030 -0.00113
N3 -0.00299 0.00292 0.00837
N4 -0.00232 -0.00015 -0.00216
N5 -0.00155 -0.00201 0.00312
N6 0.00128 0.00001 -0.00076
O1 0.00000 -0.00031 -0.00330
O2 0.00084 -0.00118 -0.00499
O3 0.00562 0.00455 0.02216
O4 0.00045 -0.00027 -0.00352
O5 -0.00002 -0.00010 -0.00325
O6 -0.00069 0.00225 -0.00446
O7 0.00032 0.00262 0.02077
O8 -0.00005 -0.00011 -0.00312
O9 -0.00013 0.00030 -0.00326
O10 -0.00009 -0.00086 -0.00184
O11 0.00011 -0.00178 0.00594
O12 -0.00009 0.00067 -0.00348

Li8 moved by -0.00232 -0.00234 -0.01463
H1 0.00008 0.00011 -0.00200
H2 0.00083 -0.00064 0.00032
H3 0.00027 0.00036 -0.00131
H4 -0.00250 0.00253 -0.00132
H5 -0.00130 -0.00058 -0.00182
H6 -0.00208 0.00428 -0.00233
H7 0.00181 0.00065 -0.00186
H8 -0.00521 0.00031 -0.00054
H9 -0.00041 0.00031 -0.00122
H10 0.00637 -0.00088 -0.01409
H11 -0.00035 0.00084 -0.00106
H12 -0.00044 0.00106 -0.00010
Li1 0.00187 -0.00385 0.01079
Li2 0.00042 0.00052 -0.00207
Li3 0.00010 0.00010 -0.00189
Li4 0.00064 -0.00323 -0.00220
Li5 -0.00004 -0.00008 -0.00127
Li6 0.00005 -0.00001 -0.00160
Li7 0.00180 0.00125 -0.02591
Li8 0.01785 0.01079 0.08125
Li9 0.00025 -0.00054 -0.00138
Li10 -0.00026 -0.00046 -0.00139
Li11 -0.00944 0.00207 0.01636
Li12 -0.00058 -0.00236 -0.00410
Li13 -0.00018 0.00022 -0.00164
Li14 -0.00121 0.00079 -0.00337
Li15 -0.00052 0.00013 -0.00165
Li16 0.00016 -0.00001 -0.00168
Li17 -0.00018 0.00090 -0.00030
Li18 0.00046 -0.00098 0.00709
Li19 0.00001 0.00004 -0.00161
Li20 -0.00003 -0.00005 -0.00161
Li21 0.00049 -0.00635 0.01084
Li22 0.00001 -0.00008 -0.00208
Li23 0.00016 -0.00029 -0.00158
Li24 0.00016 0.00237 -0.00117
Li25 0.00027 -0.00047 -0.00200
Li26 -0.00002 0.00025 -0.00141
Li27 -0.00070 -0.00183 -0.00070
Li28 -0.00093 -0.00145 0.00636
Li29 -0.00016 0.00034 -0.00107
Li30 0.00018 0.00040 -0.00130
N1 -0.00642 0.00035 -0.01848
N2 0.00004 -0.00127 0.00269
N3 0.00533 -0.00216 -0.00985
N4 -0.00180 -0.00092 0.00373
N5 -0.00100 0.00095 -0.00318
N6 0.00101 0.00138 0.00312
O1 0.00000 -0.00026 0.00296
O2 -0.00094 0.00177 0.00441
O3 -0.00425 -0.00338 -0.02139
O4 0.00044 -0.00049 0.00317
O5 -0.00006 0.00033 0.00357
O6 0.00109 -0.00223 0.00417
O7 -0.00080 -0.00260 -0.02104
O8 -0.00024 0.00021 0.00361
O9 -0.00009 -0.00017 0.00333
O10 -0.00006 0.00060 0.00181
O11 -0.00019 0.00111 -0.00615
O12 0.00006 0.00046 0.00299

Li9 moved by 0.01500 0.00001 0.00000
H1 0.00030 -0.00084 -0.00133
H2 0.00056 0.00004 0.00123
H3 0.00052 -0.00016 -0.00125
H4 -0.00048 -0.00017 0.00146
H5 -0.00152 -0.00032 -0.00148
H6 0.00054 0.00027 0.00128
H7 0.00208 0.00076 -0.00134
H8 -0.00064 0.00027 0.00119
H9 -0.00088 0.00012 -0.00116
H10 0.00053 -0.00045 0.00067
H11 -0.00038 0.00096 -0.00094
H12 -0.00009 0.00047 0.00078
Li1 0.00019 0.00024 0.00057
Li2 0.00011 0.00033 -0.00034
Li3 -0.00133 0.00064 0.00018
Li4 0.00460 0.00124 -0.00040
Li5 -0.00003 -0.00021 0.00048
Li6 -0.00735 -0.00065 -0.00079
Li7 0.00139 -0.00056 -0.00010
Li8 0.00013 0.00000 0.00016
Li9 -0.08522 -0.00918 0.00052
Li10 0.05482 0.00021 0.00011
Li11 -0.00034 -0.00025 -0.00007
Li12 -0.00003 -0.00032 -0.00197
Li13 0.00460 -0.00082 0.00050
Li14 -0.00144 -0.00067 -0.00041
Li15 -0.00027 0.00002 0.00009
Li16 0.00120 0.00062 -0.00056
Li17 0.00117 -0.00060 0.00013
Li18 -0.00006 0.00010 0.00046
Li19 0.00409 -0.00016 0.00140
Li20 -0.00638 -0.00024 0.00090
Li21 0.00015 0.00003 0.00088
Li22 0.00008 -0.00014 -0.00040
Li23 -0.00128 0.00032 -0.00037
Li24 -0.00138 -0.00062 0.00012
Li25 0.00006 -0.00021 -0.00037
Li26 0.00131 0.00068 0.00056
Li27 -0.00739 0.00071 0.00021
Li28 0.00012 0.00001 0.00023
Li29 0.00417 0.00005 -0.00081
Li30 -0.00640 -0.00029 -0.00067
N1 -0.00020 -0.00019 -0.00051
N2 0.00025 -0.00050 0.00077
N3 0.00096 0.00056 -0.00056
N4 -0.00205 -0.00053 0.00082
N5 -0.00129 -0.00056 -0.00007
N6 0.00115 0.00073 0.00119
O1 0.01338 0.00267 0.00268
O2 0.00871 0.00216 0.00131
O3 0.00022 -0.00094 -0.00023
O4 0.00051 0.00056 0.00011
O5 0.01124 0.00123 -0.00120
O6 0.00028 -0.00029 -0.00005
O7 -0.00018 0.00198 -0.00025
O8 0.00011 0.00106 -0.00016
O9 -0.00006 0.00045 0.00000
O10 0.00695 0.00301 -0.00298
O11 0.00000 -0.00124 -0.00005
O12 -0.00004 -0.00119 -0.00032

Li9 moved by -0.01500 -0.00001 0.00000
H1 0.00031 -0.00082 -0.00135
H2 0.00055 0.00004 0.00127
H3 0.00053 -0.00016 -0.00122
H4 -0.00049 -0.00020 0.00141
H5 -0.00152 -0.00032 -0.00150
H6 0.00055 0.00030 0.00123
H7 0.00207 0.00077 -0.00135
H8 -0.00064 0.00029 0.00120
H9 -0.00090 0.00012 -0.00113
H10 0.00053 -0.00044 0.00066
H11 -0.00038 0.00095 -0.00092
H12 -0.00009 0.00044 0.00081
Li1 -0.00021 -0.00018 0.00060
Li2 0.00051 0.00049 -0.00030
Li3 0.00153 -0.00061 -0.00076
Li4 -0.00465 -0.00120 -0.00038
Li5 0.00015 -0.00030 0.00020
Li6 0.00744 0.00077 0.00062
Li7 -0.00125 0.00060 0.00044
Li8 -0.00006 0.00019 0.00055
Li9 0.08525 0.00890 -0.00065
Li10 -0.05494 -0.00031 0.00015
Li11 -0.00012 -0.00003 0.00040
Li12 -0.00001 -0.00031 -0.00199
Li13 -0.00496 0.00142 -0.00039
Li14 0.00141 0.00053 0.00016
Li15 -0.00070 0.00024 0.00020
Li16 -0.00088 -0.00060 0.00061
Li17 -0.00140 0.00056 -0.00039
Li18 -0.00026 0.00030 0.00005
Li19 -0.00408 -0.00004 -0.00083
Li20 0.00635 0.00013 -0.00056
Li21 0.00031 0.00018 0.00055
Li22 -0.00011 -0.00021 -0.00066
Li23 0.00161 -0.00087 0.00047
Li24 0.00141 0.00065 -0.00056
Li25 0.00025 -0.00030 -0.00008
Li26 -0.00131 -0.00033 -0.00018
Li27 0.00725 -0.00081 0.00015
Li28 0.00049 -0.00037 0.00019
Li29 -0.00409 0.00011 0.00137
Li30 0.00632 0.00028 0.00080
N1 -0.00021 -0.00020 -0.00061
N2 0.00024 -0.00046 0.00080
N3 0.00094 0.00056 -0.00056
N4 -0.00208 -0.00054 0.00075
N5 -0.00126 -0.00054 0.00003
N6 0.00114 0.00066 0.00119
O1 -0.01261 -0.00262 -0.00245
O2 -0.00823 -0.00190 -0.00225
O3 0.00012 0.00102 -0.00003
O4 0.00038 -0.00131 -0.00046
O5 -0.01206 -0.00156 0.00207
O6 0.00015 0.00028 -0.00021
O7 -0.00010 -0.00179 -0.00023
O8 -0.00040 -0.00096 0.00065
O9 -0.00016 -0.00033 0.00008
O10 -0.00770 -0.00293 0.00256
O11 -0.00009 0.00057 -0.00018
O12 0.00002 0.00232 -0.00015

Li9 moved by 0.00466 0.01426 0.00000
H1 0.00031 -0.00085 -0.00125
H2 0.00057 0.00008 0.00124
H3 0.00055 -0.00014 -0.00124
H4 -0.00045 -0.00025 0.00140
H5 -0.00153 -0.00029 -0.00151
H6 0.00051 0.00033 0.00124
H7 0.00205 0.00081 -0.00138
H8 -0.00063 0.00029 0.00118
H9 -0.00092 0.00008 -0.00118
H10 0.00052 -0.00045 0.00071
H11 -0.00037 0.00094 -0.00089
H12 -0.00011 0.00040 0.00086
Li1 0.00012 -0.00058 0.00061
Li2 0.00042 -0.00023 -0.00036
Li3 -0.00085 0.00317 0.00264
Li4 0.00035 -0.00381 -0.00032
Li5 0.00010 0.00004 0.00067
Li6 -0.00299 -0.00867 0.00002
Li7 -0.00006 0.00191 0.00141
Li8 0.00010 0.00042 0.00062
Li9 -0.03510 -0.08485 -0.00269
Li10 0.01686 -0.01449 0.00016
Li11 -0.00031 0.00016 0.00046
Li12 -0.00002 -0.00026 -0.00202
Li13 0.00242 -0.00425 0.00015
Li14 0.00009 0.00271 0.00241
Li15 -0.00055 -0.00053 0.00001
Li16 0.00104 0.00193 -0.00129
Li17 -0.00023 0.00175 -0.00137
Li18 -0.00010 0.00049 -0.00005
Li19 0.00114 0.00508 0.00037
Li20 -0.00197 0.02615 0.00030
Li21 0.00015 0.00036 0.00047
Li22 -0.00005 0.00011 -0.00020
Li23 -0.00086 0.00289 -0.00267
Li24 0.00016 0.00255 -0.00264
Li25 0.00020 0.00011 -0.00058
Li26 0.00095 0.00219 0.00167
Li27 -0.00166 -0.00829 0.00018
Li28 0.00017 -0.00077 0.00021
Li29 0.00133 0.00512 -0.00004
Li30 -0.00213 0.02682 -0.00064
N1 -0.00020 -0.00007 -0.00069
N2 0.00024 -0.00033 0.00069
N3 0.00099 0.00034 -0.00057
N4 -0.00208 -0.00043 0.00089
N5 -0.00129 -0.00044 0.00008
N6 0.00113 0.00052 0.00115
O1 0.00667 0.01790 0.00157
O2 0.00490 0.01307 -0.00362
O3 0.00017 0.00094 -0.00194
O4 0.00060 0.00118 -0.00192
O5 0.00391 0.01571 0.00080
O6 -0.00088 -0.00835 -0.00005
O7 -0.00013 -0.00166 -0.00022
O8 0.00008 0.00172 0.00208
O9 0.00126 -0.00844 -0.00013
O10 0.00535 0.01208 0.00390
O11 -0.00002 0.00054 0.00162
O12 -0.00008 -0.00234 -0.00046

Li9 moved by -0.00466 -0.01426 0.00000
H1 0.00030 -0.00080 -0.00142
H2 0.00054 -0.00001 0.00125
H3 0.00050 -0.00019 -0.00123
H4 -0.00052 -0.00013 0.00147
H5 -0.00151 -0.00035 -0.00148
H6 0.00057 0.00024 0.00127
H7 0.00210 0.00073 -0.00131
H8 -0.00064 0.00027 0.00121
H9 -0.00086 0.00017 -0.00112
H10 0.00054 -0.00043 0.00062
H11 -0.00039 0.00097 -0.00097
H12 -0.00006 0.00050 0.00073
Li1 -0.00014 0.00064 0.00056
Li2 0.00021 0.00105 -0.00029
Li3 0.00106 -0.00313 -0.00317
Li4 -0.00040 0.00385 -0.00035
Li5 0.00002 -0.00055 0.00002
Li6 0.00307 0.00879 -0.00021
Li7 0.00018 -0.00185 -0.00107
Li8 -0.00003 -0.00022 0.00008
Li9 0.03504 0.08448 0.00117
Li10 -0.01698 0.01439 0.00015
Li11 -0.00015 -0.00042 -0.00013
Li12 -0.00002 -0.00037 -0.00193
Li13 -0.00279 0.00484 -0.00016
Li14 -0.00010 -0.00287 -0.00273
Li15 -0.00041 0.00078 0.00027
Li16 -0.00072 -0.00189 0.00134
Li17 0.00002 -0.00181 0.00110
Li18 -0.00022 -0.00009 0.00056
Li19 -0.00118 -0.00520 0.00023
Li20 0.00207 -0.02712 0.00007
Li21 0.00031 -0.00016 0.00096
Li22 0.00003 -0.00045 -0.00086
Li23 0.00119 -0.00345 0.00282
Li24 -0.00014 -0.00251 0.00215
Li25 0.00011 -0.00062 0.00012
Li26 -0.00095 -0.00186 -0.00129
Li27 0.00152 0.00818 0.00019
Li28 0.00044 0.00041 0.00021
Li29 -0.00119 -0.00503 0.00063
Li30 0.00193 -0.02597 0.00077
N1 -0.00022 -0.00032 -0.00044
N2 0.00025 -0.00063 0.00087
N3 0.00091 0.00077 -0.00055
N4 -0.00204 -0.00064 0.00068
N5 -0.00126 -0.00066 -0.00011
N6 0.00116 0.00087 0.00122
O1 -0.00558 -0.01731 -0.00089
O2 -0.00489 -0.01273 0.00293
O3 0.00017 -0.00088 0.00168
O4 0.00029 -0.00193 0.00158
O5 -0.00497 -0.01653 0.00045
O6 0.00131 0.00833 -0.00015
O7 -0.00016 0.00186 -0.00025
O8 -0.00037 -0.00163 -0.00158
O9 -0.00148 0.00855 0.00015
O10 -0.00564 -0.01205 -0.00411
O11 -0.00006 -0.00119 -0.00184
O12 0.00005 0.00347 -0.00003

Li9 moved by 0.00232 0.00234 0.01463
H1 0.00033 -0.00124 -0.00109
H2 0.00043 -0.00003 0.00163
H3 0.00087 -0.00027 -0.00121
H4 -0.00025 -0.00006 0.00164
H5 -0.00175 -0.00031 -0.00106
H6 0.00031 0.00016 0.00143
H7 0.00235 0.00068 -0.00089
H8 -0.00053 0.00031 0.00157
H9 -0.00123 0.00024 -0.00109
H10 0.00054 -0.00019 0.00104
H11 -0.00044 0.00141 -0.00066
H12 -0.00006 0.00027 0.00116
Li1 0.00015 0.00010 0.00238
Li2 0.00024 0.00032 0.00161
Li3 -0.00045 0.00340 0.00167
Li4 0.00052 -0.00045 0.00289
Li5 0.00025 0.00005 0.00185
Li6 -0.00204 -0.00132 0.02917
Li7 -0.00019 0.00160 0.00078
Li8 0.00011 0.00051 0.00181
Li9 -0.01440 -0.01759 -0.09345
Li10 0.00847 -0.00243 -0.01653
Li11 -0.00049 0.00011 0.00166
Li12 -0.00003 -0.00037 -0.00026
Li13 0.00113 -0.00042 0.00338
Li14 0.00027 0.00301 0.00167
Li15 -0.00046 0.00012 0.00193
Li16 0.00018 -0.00081 0.00036
Li17 0.00039 -0.00111 0.00018
Li18 -0.00025 -0.00007 0.00176
Li19 -0.00040 0.00058 -0.00584
Li20 -0.00030 0.00407 -0.00978
Li21 0.00035 -0.00015 0.00216
Li22 -0.00015 0.00023 0.00096
Li23 0.00015 -0.00247 0.00092
Li24 -0.00057 -0.00218 0.00083
Li25 -0.00004 -0.00058 0.00129
Li26 0.00055 0.00190 0.00095
Li27 -0.00103 -0.00125 0.02805
Li28 0.00033 -0.00032 0.00213
Li29 0.00174 0.00085 -0.00615
Li30 -0.00175 0.00392 -0.01017
N1 -0.00024 -0.00032 -0.00278
N2 0.00028 -0.00066 -0.00114
N3 0.00081 0.00025 -0.00281
N4 -0.00219 0.00013 -0.00163
N5 -0.00115 -0.00014 -0.00236
N6 0.00133 0.00014 -0.00113
O1 0.00475 0.00378 0.02171
O2 0.00410 -0.00143 0.01538
O3 -0.00043 -0.00153 -0.00476
O4 0.00124 -0.00181 -0.00487
O5 0.00080 0.00364 0.02008
O6 0.00003 -0.00142 0.00558
O7 -0.00017 0.00007 -0.00243
O8 -0.00082 0.00213 -0.00428
O9 0.00020 -0.00139 0.00593
O10 -0.00204 0.00728 0.01489
O11 0.00053 0.00124 -0.00407
O12 -0.00011 0.00001 -0.00212

Li9 moved by -0.00232 -0.00234 -0.01463
H1 0.00028 -0.00041 -0.00159
H2 0.00068 0.00011 0.00087
H3 0.00018 -0.00006 -0.00126
H4 -0.00072 -0.00032 0.00123
H5 -0.00129 -0.00034 -0.00192
H6 0.00077 0.00041 0.00109
H7 0.00180 0.00085 -0.00180
H8 -0.00074 0.00026 0.00082
H9 -0.00055 0.00001 -0.00120
H10 0.00052 -0.00069 0.00029
H11 -0.00032 0.00050 -0.00119
H12 -0.00012 0.00063 0.00043
Li1 -0.00018 -0.00003 -0.00121
Li2 0.00038 0.00050 -0.00224
Li3 0.00066 -0.00331 -0.00223
Li4 -0.00060 0.00050 -0.00358
Li5 -0.00013 -0.00056 -0.00117
Li6 0.00203 0.00139 -0.02832
Li7 0.00032 -0.00157 -0.00041
Li8 -0.00004 -0.00032 -0.00110
Li9 0.01364 0.01652 0.09357
Li10 -0.00860 0.00236 0.01681
Li11 0.00003 -0.00039 -0.00133
Li12 -0.00001 -0.00027 -0.00369
Li13 -0.00145 0.00101 -0.00336
Li14 -0.00030 -0.00322 -0.00194
Li15 -0.00051 0.00014 -0.00165
Li16 0.00014 0.00082 -0.00034
Li17 -0.00062 0.00107 -0.00041
Li18 -0.00007 0.00047 -0.00124
Li19 0.00041 -0.00068 0.00642
Li20 0.00030 -0.00419 0.01018
Li21 0.00011 0.00036 -0.00072
Li22 0.00011 -0.00057 -0.00202
Li23 0.00018 0.00188 -0.00083
Li24 0.00060 0.00224 -0.00126
Li25 0.00034 0.00006 -0.00175
Li26 -0.00056 -0.00154 -0.00060
Li27 0.00097 0.00123 -0.02872
Li28 0.00028 -0.00003 -0.00171
Li29 -0.00165 -0.00080 0.00672
Li30 0.00167 -0.00393 0.01025
N1 -0.00018 -0.00007 0.00165
N2 0.00021 -0.00031 0.00270
N3 0.00109 0.00087 0.00168
N4 -0.00193 -0.00120 0.00320
N5 -0.00140 -0.00096 0.00232
N6 0.00096 0.00125 0.00350
O1 -0.00374 -0.00332 -0.02104
O2 -0.00383 0.00163 -0.01651
O3 0.00080 0.00164 0.00453
O4 -0.00031 0.00102 0.00450
O5 -0.00109 -0.00361 -0.01949
O6 0.00040 0.00142 -0.00587
O7 -0.00012 0.00013 0.00192
O8 0.00050 -0.00198 0.00474
O9 -0.00041 0.00150 -0.00583
O10 0.00150 -0.00718 -0.01553
O11 -0.00064 -0.00193 0.00385
O12 0.00008 0.00112 0.00167

Li10 moved by 0.01500 0.00001 0.00000
H1 0.00031 -0.00082 -0.00135
H2 0.00055 0.00004 0.00127
H3 0.00053 -0.00016 -0.00122
H4 -0.00049 -0.00020 0.00141
H5 -0.00152 -0.00032 -0.00150
H6 0.00055 0.00030 0.00123
H7 0.00207 0.00077 -0.00135
H8 -0.00064 0.00029 0.00120
H9 -0.00090 0.00012 -0.00113
H10 0.00053 -0.00044 0.00066
H11 -0.00038 0.00095 -0.00092
H12 -0.00009 0.00044 0.00081
Li1 -0.00022 -0.00017 0.00061
Li2 0.00051 0.00050 -0.00030
Li3 0.00139 -0.00059 -0.00070
Li4 -0.00759 -0.00070 -0.00020
Li5 0.00015 -0.00030 0.00022
Li6 0.00460 0.00122 0.00032
Li7 -0.00144 0.00059 0.00041
Li8 -0.00006 0.00019 0.00056
Li9 0.05494 -0.00029 0.00018
Li10 -0.08451 0.00676 -0.00045
Li11 -0.00012 -0.00003 0.00039
Li12 -0.00001 -0.00031 -0.00199
Li13 -0.00778 0.00099 -0.00113
Li14 0.00127 0.00050 0.00016
Li15 -0.00070 0.00024 0.00020
Li16 -0.00099 -0.00072 0.00081
Li17 -0.00154 0.00055 -0.00037
Li18 -0.00026 0.00030 0.00004
Li19 -0.00635 0.00019 -0.00048
Li20 0.00412 -0.00007 -0.00091
Li21 0.00031 0.00018 0.00056
Li22 -0.00011 -0.00021 -0.00067
Li23 0.00147 -0.00083 0.00042
Li24 0.00127 0.00062 -0.00055
Li25 0.00024 -0.00030 -0.00009
Li26 -0.00149 -0.00036 -0.00025
Li27 0.00458 -0.00125 0.00001
Li28 0.00050 -0.00037 0.00019
Li29 -0.00630 -0.00008 0.00102
Li30 0.00404 0.00028 0.00116
N1 -0.00021 -0.00020 -0.00061
N2 0.00024 -0.00046 0.00080
N3 0.00094 0.00056 -0.00056
N4 -0.00208 -0.00054 0.00075
N5 -0.00126 -0.00054 0.00003
N6 0.00114 0.00067 0.00118
O1 0.01132 -0.00129 -0.00130
O2 0.00839 -0.00157 -0.00186
O3 0.00017 0.00102 -0.00001
O4 0.00045 -0.00131 -0.00044
O5 0.01212 -0.00148 0.00177
O6 0.00020 0.00028 -0.00020
O7 -0.00017 -0.00178 -0.00023
O8 -0.00028 -0.00095 0.00062
O9 0.00008 -0.00031 0.00010
O10 0.00841 -0.00230 0.00186
O11 -0.00003 0.00058 -0.00020
O12 -0.00009 0.00234 -0.00014

Li10 moved by -0.01500 -0.00001 0.00000
H1 0.00030 -0.00084 -0.00133
H2 0.00056 0.00004 0.00123
H3 0.00052 -0.00016 -0.00125
H4 -0.00048 -0.00017 0.00146
H5 -0.00152 -0.00032 -0.00148
H6 0.00054 0.00027 0.00128
H7 0.00208 0.00077 -0.00134
H8 -0.00064 0.00027 0.00119
H9 -0.00088 0.00012 -0.00116
H10 0.00053 -0.00045 0.00067
H11 -0.00038 0.00096 -0.00094
H12 -0.00009 0.00047 0.00078
Li1 0.00019 0.00024 0.00056
Li2 0.00012 0.00032 -0.00034
Li3 -0.00120 0.00064 0.00014
Li4 0.00754 0.00074 -0.00025
Li5 -0.00003 -0.00021 0.00047
Li6 -0.00452 -0.00109 -0.00019
Li7 0.00157 -0.00053 -0.00004
Li8 0.00013 0.00000 0.00015
Li9 -0.05482 0.00002 0.00006
Li10 0.08444 -0.00683 0.00045
Li11 -0.00034 -0.00024 -0.00006
Li12 -0.00003 -0.00032 -0.00197
Li13 0.00743 -0.00039 0.00091
Li14 -0.00132 -0.00066 -0.00044
Li15 -0.00027 0.00001 0.00008
Li16 0.00130 0.00074 -0.00076
Li17 0.00132 -0.00062 0.00013
Li18 -0.00006 0.00010 0.00047
Li19 0.00636 -0.00012 0.00104
Li20 -0.00414 -0.00031 0.00126
Li21 0.00015 0.00003 0.00087
Li22 0.00008 -0.00014 -0.00039
Li23 -0.00113 0.00027 -0.00030
Li24 -0.00123 -0.00057 0.00009
Li25 0.00006 -0.00021 -0.00036
Li26 0.00148 0.00069 0.00062
Li27 -0.00472 0.00115 0.00004
Li28 0.00011 0.00001 0.00023
Li29 0.00638 -0.00002 -0.00046
Li30 -0.00412 -0.00003 -0.00103
N1 -0.00021 -0.00019 -0.00051
N2 0.00025 -0.00050 0.00077
N3 0.00096 0.00056 -0.00056
N4 -0.00205 -0.00053 0.00082
N5 -0.00129 -0.00056 -0.00006
N6 0.00115 0.00072 0.00119
O1 -0.01207 0.00130 0.00148
O2 -0.00915 0.00181 0.00091
O3 0.00016 -0.00094 -0.00025
O4 0.00044 0.00055 0.00009
O5 -0.01148 0.00116 -0.00092
O6 0.00023 -0.00030 -0.00006
O7 -0.00012 0.00198 -0.00024
O8 -0.00001 0.00106 -0.00013
O9 -0.00030 0.00043 -0.00002
O10 -0.00796 0.00241 -0.00230
O11 -0.00005 -0.00124 -0.00003
O12 0.00006 -0.00121 -0.00033

Li10 moved by 0.00466 0.01426 0.00000
H1 0.00031 -0.00085 -0.00126
H2 0.00057 0.00008 0.00126
H3 0.00056 -0.00014 -0.00123
H4 -0.00045 -0.00026 0.00138
H5 -0.00153 -0.00029 -0.00151
H6 0.00051 0.00034 0.00123
H7 0.00205 0.00081 -0.00138
H8 -0.00063 0.00029 0.00118
H9 -0.00092 0.00008 -0.00117
H10 0.00052 -0.00044 0.00071
H11 -0.00037 0.00094 -0.00088
H12 -0.00011 0.00039 0.00087
Li1 -0.00001 -0.00071 0.00063
Li2 0.00053 -0.00017 -0.00034
Li3 -0.00008 0.00174 0.00093
Li4 -0.00303 -0.00893 -0.00016
Li5 0.00015 0.00001 0.00058
Li6 0.00030 -0.00371 0.00028
Li7 -0.00093 0.00336 0.00305
Li8 0.00004 0.00048 0.00076
Li9 0.01737 -0.01471 0.00007
Li10 -0.01979 -0.07845 0.00046
Li11 -0.00024 0.00023 0.00061
Li12 -0.00001 -0.00026 -0.00202
Li13 -0.00189 -0.00824 -0.00043
Li14 0.00091 0.00214 0.00127
Li15 -0.00068 -0.00045 0.00005
Li16 0.00043 0.00192 -0.00164
Li17 -0.00112 0.00308 -0.00287
Li18 -0.00016 0.00055 -0.00017
Li19 -0.00219 0.02625 -0.00172
Li20 0.00138 0.00505 -0.00029
Li21 0.00020 0.00042 0.00037
Li22 -0.00011 0.00008 -0.00027
Li23 0.00001 0.00157 -0.00110
Li24 0.00097 0.00213 -0.00161
Li25 0.00025 0.00008 -0.00047
Li26 0.00013 0.00281 0.00277
Li27 0.00248 -0.00467 0.00008
Li28 0.00029 -0.00090 0.00020
Li29 -0.00232 0.02681 0.00055
Li30 0.00140 0.00524 0.00034
N1 -0.00020 -0.00006 -0.00073
N2 0.00023 -0.00032 0.00069
N3 0.00098 0.00034 -0.00058
N4 -0.00209 -0.00044 0.00086
N5 -0.00128 -0.00043 0.00009
N6 0.00113 0.00050 0.00114
O1 0.00270 0.01499 -0.00126
O2 0.00044 0.01199 -0.00447
O3 0.00016 0.00157 -0.00191
O4 0.00040 0.00058 -0.00208
O5 0.00288 0.01512 0.00155
O6 0.00131 -0.00814 -0.00010
O7 -0.00017 -0.00285 -0.00023
O8 -0.00023 0.00107 0.00224
O9 -0.00132 -0.00869 -0.00006
O10 0.00019 0.01133 0.00447
O11 -0.00005 0.00111 0.00156
O12 -0.00001 -0.00122 -0.00041

Li10 moved by -0.00466 -0.01426 0.00000
H1 0.00030 -0.00080 -0.00142
H2 0.00054 -0.00001 0.00124
H3 0.00049 -0.00019 -0.00124
H4 -0.00052 -0.00012 0.00149
H5 -0.00151 -0.00035 -0.00148
H6 0.00057 0.00023 0.00128
H7 0.00210 0.00073 -0.00131
H8 -0.00064 0.00027 0.00121
H9 -0.00086 0.00016 -0.00113
H10 0.00054 -0.00044 0.00062
H11 -0.00039 0.00097 -0.00098
H12 -0.00006 0.00051 0.00072
Li1 -0.00002 0.00077 0.00054
Li2 0.00009 0.00099 -0.00031
Li3 0.00028 -0.00172 -0.00149
Li4 0.00298 0.00897 -0.00027
Li5 -0.00004 -0.00053 0.00011
Li6 -0.00023 0.00383 -0.00024
Li7 0.00106 -0.00331 -0.00274
Li8 0.00003 -0.00028 -0.00006
Li9 -0.01725 0.01443 0.00012
Li10 0.01977 0.07838 0.00092
Li11 -0.00022 -0.00050 -0.00028
Li12 -0.00003 -0.00037 -0.00193
Li13 0.00153 0.00884 0.00020
Li14 -0.00096 -0.00228 -0.00156
Li15 -0.00028 0.00070 0.00023
Li16 -0.00010 -0.00189 0.00172
Li17 0.00090 -0.00313 0.00259
Li18 -0.00016 -0.00015 0.00068
Li19 0.00232 -0.02704 0.00233
Li20 -0.00146 -0.00536 0.00062
Li21 0.00026 -0.00021 0.00106
Li22 0.00009 -0.00043 -0.00078
Li23 0.00032 -0.00211 0.00123
Li24 -0.00092 -0.00210 0.00115
Li25 0.00005 -0.00058 0.00002
Li26 -0.00016 -0.00246 -0.00235
Li27 -0.00262 0.00456 0.00008
Li28 0.00032 0.00054 0.00022
Li29 0.00228 -0.02605 0.00000
Li30 -0.00143 -0.00505 -0.00023
N1 -0.00022 -0.00032 -0.00040
N2 0.00026 -0.00064 0.00087
N3 0.00092 0.00077 -0.00054
N4 -0.00203 -0.00064 0.00071
N5 -0.00127 -0.00067 -0.00013
N6 0.00116 0.00089 0.00123
O1 -0.00293 -0.01526 0.00110
O2 -0.00131 -0.01224 0.00320
O3 0.00017 -0.00150 0.00164
O4 0.00049 -0.00131 0.00174
O5 -0.00275 -0.01517 -0.00105
O6 -0.00088 0.00812 -0.00011
O7 -0.00012 0.00305 -0.00025
O8 -0.00006 -0.00098 -0.00175
O9 0.00109 0.00881 0.00008
O10 0.00034 -0.01075 -0.00520
O11 -0.00003 -0.00176 -0.00179
O12 -0.00002 0.00234 -0.00008

Li10 moved by 0.00232 0.00234 0.01463
H1 0.00034 -0.00124 -0.00109
H2 0.00043 -0.00003 0.00163
H3 0.00087 -0.00027 -0.00119
H4 -0.00025 -0.00007 0.00162
H5 -0.00175 -0.00031 -0.00107
H6 0.00032 0.00016 0.00142
H7 0.00235 0.00068 -0.00091
H8 -0.00053 0.00031 0.00157
H9 -0.00123 0.00024 -0.00110
H10 0.00055 -0.00019 0.00104
H11 -0.00044 0.00141 -0.00066
H12 -0.00006 0.00026 0.00117
Li1 0.00010 0.00003 0.00255
Li2 0.00032 0.00032 0.00145
Li3 -0.00013 0.00156 0.00035
Li4 -0.00122 -0.00147 0.02862
Li5 0.00028 0.00003 0.00180
Li6 0.00084 -0.00037 0.00335
Li7 -0.00069 0.00347 0.00207
Li8 0.00010 0.00055 0.00189
Li9 0.00859 -0.00256 -0.01656
Li10 -0.01218 -0.01202 -0.09531
Li11 -0.00045 0.00014 0.00170
Li12 -0.00002 -0.00036 -0.00027
Li13 -0.00223 -0.00085 0.02997
Li14 0.00063 0.00168 0.00060
Li15 -0.00054 0.00013 0.00214
Li16 -0.00020 -0.00176 0.00117
Li17 0.00005 -0.00215 0.00080
Li18 -0.00029 -0.00004 0.00170
Li19 -0.00169 0.00261 -0.01008
Li20 0.00170 0.00066 -0.00633
Li21 0.00036 -0.00012 0.00208
Li22 -0.00019 0.00022 0.00095
Li23 0.00059 -0.00142 0.00037
Li24 -0.00010 -0.00087 0.00004
Li25 0.00002 -0.00058 0.00132
Li26 0.00018 0.00330 0.00200
Li27 0.00077 -0.00093 0.00329
Li28 0.00038 -0.00039 0.00197
Li29 -0.00029 0.00445 -0.00962
Li30 -0.00045 0.00092 -0.00605
N1 -0.00022 -0.00031 -0.00279
N2 0.00025 -0.00063 -0.00113
N3 0.00080 0.00024 -0.00280
N4 -0.00219 0.00013 -0.00163
N5 -0.00117 -0.00013 -0.00233
N6 0.00133 0.00011 -0.00113
O1 0.00081 0.00136 0.01963
O2 -0.00139 -0.00186 0.01522
O3 0.00082 -0.00125 -0.00476
O4 -0.00037 -0.00211 -0.00496
O5 0.00245 0.00314 0.02072
O6 0.00038 -0.00132 0.00560
O7 -0.00017 -0.00052 -0.00240
O8 0.00088 0.00171 -0.00395
O9 -0.00021 -0.00148 0.00588
O10 0.00367 0.00590 0.01645
O11 -0.00061 0.00153 -0.00406
O12 -0.00009 0.00054 -0.00213

Li10 moved by -0.00232 -0.00234 -0.01463
H1 0.00027 -0.00041 -0.00158
H2 0.00068 0.00011 0.00087
H3 0.00018 -0.00005 -0.00127
H4 -0.00072 -0.00031 0.00125
H5 -0.00129 -0.00034 -0.00192
H6 0.00077 0.00040 0.00109
H7 0.00180 0.00085 -0.00178
H8 -0.00074 0.00025 0.00082
H9 -0.00055 0.00001 -0.00120
H10 0.00052 -0.00069 0.00029
H11 -0.00032 0.00050 -0.00120
H12 -0.00012 0.00064 0.00042
Li1 -0.00012 0.00004 -0.00138
Li2 0.00031 0.00049 -0.00209
Li3 0.00033 -0.00151 -0.00094
Li4 0.00123 0.00157 -0.03012
Li5 -0.00016 -0.00054 -0.00111
Li6 -0.00072 0.00048 -0.00329
Li7 0.00081 -0.00348 -0.00173
Li8 -0.00003 -0.00036 -0.00118
Li9 -0.00846 0.00226 0.01678
Li10 0.01270 0.01259 0.09577
Li11 -0.00001 -0.00042 -0.00137
Li12 -0.00002 -0.00027 -0.00368
Li13 0.00175 0.00137 -0.02914
Li14 -0.00068 -0.00184 -0.00085
Li15 -0.00043 0.00012 -0.00184
Li16 0.00052 0.00175 -0.00113
Li17 -0.00026 0.00212 -0.00103
Li18 -0.00002 0.00045 -0.00119
Li19 0.00170 -0.00253 0.01068
Li20 -0.00172 -0.00094 0.00669
Li21 0.00010 0.00033 -0.00064
Li22 0.00016 -0.00056 -0.00201
Li23 -0.00025 0.00086 -0.00028
Li24 0.00014 0.00092 -0.00047
Li25 0.00028 0.00006 -0.00178
Li26 -0.00020 -0.00289 -0.00162
Li27 -0.00093 0.00083 -0.00316
Li28 0.00023 0.00003 -0.00155
Li29 0.00036 -0.00454 0.01012
Li30 0.00038 -0.00076 0.00618
N1 -0.00020 -0.00008 0.00166
N2 0.00024 -0.00034 0.00269
N3 0.00110 0.00087 0.00168
N4 -0.00194 -0.00120 0.00320
N5 -0.00138 -0.00097 0.00229
N6 0.00096 0.00128 0.00350
O1 -0.00132 -0.00143 -0.01942
O2 0.00050 0.00172 -0.01671
O3 -0.00052 0.00135 0.00452
O4 0.00123 0.00132 0.00458
O5 -0.00201 -0.00343 -0.01981
O6 0.00004 0.00131 -0.00589
O7 -0.00011 0.00072 0.00190
O8 -0.00114 -0.00157 0.00443
O9 -0.00002 0.00158 -0.00578
O10 -0.00365 -0.00599 -0.01683
O11 0.00054 -0.00222 0.00384
O12 0.00006 0.00058 0.00168

Li11 moved by 0.01500 0.00001 0.00000
H1 0.00048 -0.00106 -0.00153
H2 0.00060 0.00070 0.00107
H3 0.00065 -0.00019 -0.00137
H4 0.00131 -0.00323 0.00529
H5 -0.00164 -0.00015 -0.00137
H6 -0.00377 0.00267 0.00039
H7 0.00208 0.00085 -0.00112
H8 -0.00216 -0.00080 -0.00130
H9 -0.00117 -0.00022 -0.00121
H10 0.00465 0.00151 0.00332
H11 -0.00053 0.00104 -0.00122
H12 -0.00039 0.00062 0.00100
Li1 0.00438 0.00061 0.00213
Li2 0.00031 0.00032 -0.00040
Li3 0.00010 0.00002 -0.00040
Li4 0.00139 -0.00060 -0.00074
Li5 0.00007 -0.00024 0.00019
Li6 0.00003 0.00004 -0.00008
Li7 0.00456 0.00122 0.00031
Li8 0.05470 0.00005 0.00109
Li9 -0.00005 -0.00018 -0.00013
Li10 0.00005 -0.00010 -0.00010
Li11 -0.09248 -0.00250 0.00058
Li12 0.00076 0.00012 -0.00169
Li13 -0.00017 0.00028 -0.00010
Li14 -0.00763 0.00060 -0.00101
Li15 -0.00047 0.00004 0.00006
Li16 0.00017 0.00003 -0.00009
Li17 -0.00147 -0.00049 0.00031
Li18 -0.00612 0.00142 -0.00010
Li19 0.00017 -0.00001 0.00017
Li20 -0.00021 -0.00008 0.00005
Li21 0.00405 0.00000 0.00023
Li22 -0.00002 -0.00014 -0.00068
Li23 0.00016 -0.00026 -0.00005
Li24 0.00130 -0.00048 0.00017
Li25 0.00014 -0.00018 -0.00028
Li26 -0.00001 0.00017 0.00008
Li27 -0.00166 -0.00078 -0.00049
Li28 -0.00585 -0.00225 0.00086
Li29 -0.00006 0.00002 0.00031
Li30 0.00006 0.00006 0.00009
N1 0.01062 0.00673 -0.01160
N2 0.00036 -0.00005 0.00089
N3 0.01013 0.00025 0.00304
N4 -0.00223 -0.00037 0.00055
N5 -0.00192 -0.00040 -0.00027
N6 0.00126 0.00002 0.00110
O1 0.00000 -0.00034 0.00005
O2 -0.00003 -0.00059 -0.00049
O3 0.01036 0.00017 -0.00035
O4 0.00045 -0.00034 0.00006
O5 -0.00004 0.00015 0.00045
O6 0.00026 -0.00105 0.00049
O7 0.01462 -0.00419 0.00351
O8 -0.00014 0.00006 0.00043
O9 -0.00011 0.00008 0.00019
O10 -0.00013 0.00166 0.00018
O11 0.00008 -0.00063 -0.00054
O12 -0.00001 0.00054 -0.00002

Li11 moved by -0.01500 -0.00001 0.00000
H1 0.00013 -0.00059 -0.00115
H2 0.00051 -0.00062 0.00143
H3 0.00040 -0.00014 -0.00109
H4 -0.00228 0.00290 -0.00249
H5 -0.00141 -0.00050 -0.00161
H6 0.00478 -0.00215 0.00229
H7 0.00207 0.00068 -0.00156
H8 0.00091 0.00142 0.00380
H9 -0.00061 0.00046 -0.00109
H10 -0.00360 -0.00241 -0.00209
H11 -0.00023 0.00087 -0.00063
H12 0.00021 0.00029 0.00059
Li1 -0.00442 -0.00047 -0.00097
Li2 0.00032 0.00050 -0.00024
Li3 0.00009 0.00002 -0.00017
Li4 -0.00144 0.00065 0.00006
Li5 0.00005 -0.00028 0.00050
Li6 0.00005 0.00008 0.00013
Li7 -0.00443 -0.00117 0.00014
Li8 -0.05462 0.00010 -0.00042
Li9 0.00017 -0.00009 0.00036
Li10 -0.00017 0.00000 0.00037
Li11 0.09197 0.00211 -0.00022
Li12 -0.00079 -0.00075 -0.00226
Li13 -0.00019 0.00032 0.00011
Li14 0.00759 -0.00075 0.00051
Li15 -0.00050 0.00022 0.00023
Li16 0.00014 -0.00001 0.00014
Li17 0.00125 0.00045 -0.00057
Li18 0.00581 -0.00084 0.00060
Li19 -0.00016 -0.00011 0.00041
Li20 0.00019 -0.00021 0.00030
Li21 -0.00359 0.00013 0.00119
Li22 -0.00001 -0.00020 -0.00037
Li23 0.00019 -0.00030 0.00016
Li24 -0.00126 0.00050 -0.00061
Li25 0.00017 -0.00033 -0.00017
Li26 0.00001 0.00017 0.00030
Li27 0.00152 0.00067 0.00061
Li28 0.00649 0.00171 -0.00043
Li29 0.00014 0.00007 0.00026
Li30 -0.00014 0.00012 0.00004
N1 -0.01041 -0.00659 0.00993
N2 0.00013 -0.00091 0.00067
N3 -0.00872 0.00049 -0.00460
N4 -0.00190 -0.00070 0.00102
N5 -0.00062 -0.00070 0.00025
N6 0.00102 0.00137 0.00127
O1 0.00000 -0.00023 -0.00038
O2 -0.00011 0.00121 -0.00007
O3 -0.01082 0.00048 0.00061
O4 0.00045 -0.00041 -0.00041
O5 -0.00004 0.00008 -0.00013
O6 0.00017 0.00104 -0.00076
O7 -0.01415 0.00373 -0.00343
O8 -0.00015 0.00005 0.00005
O9 -0.00011 0.00004 -0.00012
O10 -0.00002 -0.00192 -0.00023
O11 -0.00017 -0.00002 0.00031
O12 -0.00002 0.00059 -0.00047

Li11 moved by 0.00466 0.01426 0.00000
H1 0.00055 -0.00163 -0.00137
H2 0.00072 0.00101 0.00140
H3 0.00051 -0.00007 -0.00158
H4 -0.00317 0.00099 0.00609
H5 -0.00164 -0.00005 -0.00135
H6 0.00157 -0.00358 -0.00062
H7 0.00216 0.00093 -0.00097
H8 -0.00016 0.00276 0.00422
H9 -0.00110 -0.00051 -0.00141
H10 0.00082 -0.00210 -0.00177
H11 -0.00056 0.00111 -0.00128
H12 -0.00053 0.00110 -0.00059
Li1 0.00188 0.00491 0.00157
Li2 0.00019 0.00014 -0.00040
Li3 0.00009 0.00008 -0.00050
Li4 0.00002 0.00171 0.00082
Li5 0.00003 -0.00015 0.00006
Li6 0.00005 0.00007 -0.00008
Li7 0.00031 -0.00382 -0.00002
Li8 0.01703 -0.01386 0.00066
Li9 -0.00008 0.00017 0.00025
Li10 0.00008 0.00026 0.00026
Li11 -0.03125 -0.09078 0.00556
Li12 0.00057 0.00118 -0.00099
Li13 -0.00019 0.00031 -0.00009
Li14 -0.00171 -0.00859 -0.00100
Li15 -0.00036 -0.00014 0.00004
Li16 0.00014 -0.00003 -0.00011
Li17 0.00016 0.00293 -0.00266
Li18 -0.00149 0.02635 0.00146
Li19 0.00028 -0.00068 0.00012
Li20 -0.00028 -0.00080 0.00001
Li21 0.00102 0.00516 0.00137
Li22 0.00002 -0.00006 -0.00079
Li23 0.00019 -0.00035 -0.00008
Li24 -0.00024 0.00208 -0.00146
Li25 0.00008 -0.00008 -0.00025
Li26 0.00001 0.00023 -0.00002
Li27 -0.00020 0.00264 0.00259
Li28 -0.00320 0.02584 0.00022
Li29 -0.00009 0.00039 -0.00014
Li30 0.00008 0.00045 -0.00036
N1 0.01063 0.01595 -0.01343
N2 0.00038 0.00024 0.00129
N3 0.00461 0.01234 0.00284
N4 -0.00241 -0.00011 -0.00020
N5 -0.00034 -0.00643 0.00008
N6 0.00134 -0.00024 0.00108
O1 0.00000 -0.00065 0.00013
O2 -0.00019 0.00134 -0.00222
O3 0.00212 0.01623 -0.00042
O4 0.00044 -0.00032 0.00018
O5 -0.00005 0.00030 0.00022
O6 0.00011 0.00078 0.00241
O7 0.00250 0.01581 0.00058
O8 -0.00013 0.00013 0.00042
O9 -0.00011 0.00022 0.00058
O10 -0.00004 -0.00204 0.00024
O11 -0.00134 -0.00939 -0.00081
O12 -0.00001 0.00047 0.00012

Li11 moved by -0.00466 -0.01426 0.00000
H1 0.00006 -0.00002 -0.00130
H2 0.00038 -0.00095 0.00109
H3 0.00053 -0.00025 -0.00088
H4 0.00220 -0.00134 -0.00329
H5 -0.00141 -0.00059 -0.00164
H6 -0.00052 0.00404 0.00330
H7 0.00199 0.00061 -0.00172
H8 -0.00110 -0.00219 -0.00185
H9 -0.00068 0.00076 -0.00088
H10 0.00025 0.00121 0.00316
H11 -0.00020 0.00080 -0.00058
H12 0.00035 -0.00019 0.00217
Li1 -0.00185 -0.00484 -0.00044
Li2 0.00043 0.00068 -0.00024
Li3 0.00010 -0.00004 -0.00007
Li4 -0.00005 -0.00168 -0.00148
Li5 0.00009 -0.00037 0.00063
Li6 0.00003 0.00005 0.00013
Li7 -0.00017 0.00386 0.00036
Li8 -0.01699 0.01408 -0.00001
Li9 0.00020 -0.00045 -0.00001
Li10 -0.00020 -0.00036 0.00001
Li11 0.03043 0.09037 -0.00351
Li12 -0.00060 -0.00180 -0.00296
Li13 -0.00017 0.00029 0.00011
Li14 0.00168 0.00845 0.00050
Li15 -0.00061 0.00040 0.00025
Li16 0.00017 0.00005 0.00016
Li17 -0.00036 -0.00299 0.00246
Li18 0.00127 -0.02664 -0.00101
Li19 -0.00027 0.00056 0.00045
Li20 0.00025 0.00050 0.00034
Li21 -0.00060 -0.00496 0.00003
Li22 -0.00004 -0.00029 -0.00026
Li23 0.00015 -0.00021 0.00019
Li24 0.00027 -0.00203 0.00103
Li25 0.00023 -0.00043 -0.00020
Li26 -0.00001 0.00012 0.00040
Li27 0.00003 -0.00274 -0.00240
Li28 0.00365 -0.02554 0.00015
Li29 0.00017 -0.00030 0.00071
Li30 -0.00017 -0.00027 0.00050
N1 -0.01003 -0.01535 0.01128
N2 0.00011 -0.00120 0.00027
N3 -0.00335 -0.01193 -0.00474
N4 -0.00172 -0.00096 0.00177
N5 -0.00221 0.00534 -0.00007
N6 0.00094 0.00162 0.00128
O1 0.00000 0.00008 -0.00047
O2 0.00006 -0.00069 0.00166
O3 -0.00198 -0.01590 0.00031
O4 0.00045 -0.00043 -0.00053
O5 -0.00004 -0.00006 0.00010
O6 0.00032 -0.00082 -0.00269
O7 -0.00250 -0.01596 -0.00084
O8 -0.00015 -0.00003 0.00006
O9 -0.00011 -0.00010 -0.00051
O10 -0.00011 0.00178 -0.00031
O11 0.00125 0.00873 0.00053
O12 -0.00002 0.00066 -0.00061

Li11 moved by 0.00232 0.00234 0.01463
H1 0.00026 -0.00155 -0.00086
H2 0.00031 0.00058 0.00223
H3 0.00078 -0.00058 -0.00113
H4 0.00278 0.00182 0.00380
H5 -0.00175 -0.00011 -0.00119
H6 -0.00237 -0.00407 0.01572
H7 0.00233 0.00093 -0.00081
H8 0.00088 0.00515 0.00770
H9 -0.00141 0.00001 -0.00094
H10 0.00327 0.00173 0.00480
H11 -0.00039 0.00107 -0.00078
H12 0.00022 -0.00026 0.00183
Li1 -0.00076 0.00029 -0.00623
Li2 0.00025 0.00036 0.00140
Li3 0.00009 -0.00007 0.00131
Li4 -0.00011 0.00166 0.00020
Li5 0.00017 -0.00047 0.00197
Li6 0.00003 0.00014 0.00164
Li7 0.00084 -0.00062 0.00333
Li8 0.00930 -0.00215 -0.01584
Li9 -0.00021 0.00029 0.00158
Li10 0.00020 0.00039 0.00157
Li11 -0.01411 -0.01038 -0.08640
Li12 0.00037 0.00075 -0.00072
Li13 -0.00018 0.00039 0.00164
Li14 -0.00181 -0.00182 0.02937
Li15 -0.00049 0.00018 0.00192
Li16 0.00016 0.00002 0.00171
Li17 -0.00047 -0.00232 0.00082
Li18 -0.00152 0.00524 -0.00949
Li19 0.00009 -0.00019 0.00205
Li20 -0.00010 -0.00028 0.00210
Li21 0.00171 0.00114 -0.00548
Li22 -0.00005 -0.00028 0.00103
Li23 0.00017 -0.00028 0.00167
Li24 0.00041 -0.00108 0.00002
Li25 0.00006 -0.00008 0.00151
Li26 0.00002 0.00009 0.00176
Li27 -0.00007 0.00325 0.00183
Li28 -0.00048 0.00372 -0.00982
Li29 0.00022 -0.00026 0.00166
Li30 -0.00021 -0.00022 0.00140
N1 -0.00750 -0.00442 0.01020
N2 0.00043 0.00014 -0.00117
N3 0.00472 0.00196 0.01334
N4 -0.00214 -0.00030 -0.00188
N5 -0.00119 -0.00110 0.00299
N6 0.00124 0.00009 -0.00068
O1 0.00000 -0.00037 -0.00326
O2 -0.00102 -0.00157 -0.00538
O3 0.00092 0.00208 0.02000
O4 0.00044 -0.00029 -0.00349
O5 -0.00006 -0.00008 -0.00320
O6 0.00115 0.00197 -0.00412
O7 0.00506 0.00088 0.02229
O8 -0.00005 -0.00012 -0.00307
O9 -0.00010 0.00033 -0.00323
O10 -0.00008 -0.00032 -0.00174
O11 -0.00035 -0.00156 0.00583
O12 -0.00009 0.00070 -0.00344

Li11 moved by -0.00232 -0.00234 -0.01463
H1 0.00036 -0.00009 -0.00182
H2 0.00079 -0.00051 0.00027
H3 0.00027 0.00026 -0.00134
H4 -0.00375 -0.00218 -0.00103
H5 -0.00130 -0.00053 -0.00179
H6 0.00362 0.00483 -0.01350
H7 0.00181 0.00060 -0.00188
H8 -0.00215 -0.00469 -0.00541
H9 -0.00036 0.00024 -0.00137
H10 -0.00230 -0.00265 -0.00355
H11 -0.00037 0.00085 -0.00107
H12 -0.00039 0.00117 -0.00023
Li1 0.00075 -0.00024 0.00740
Li2 0.00038 0.00046 -0.00204
Li3 0.00010 0.00010 -0.00187
Li4 0.00007 -0.00160 -0.00090
Li5 -0.00006 -0.00005 -0.00128
Li6 0.00005 -0.00002 -0.00158
Li7 -0.00066 0.00065 -0.00297
Li8 -0.00923 0.00233 0.01655
Li9 0.00032 -0.00056 -0.00135
Li10 -0.00031 -0.00048 -0.00130
Li11 0.01437 0.01087 0.08650
Li12 -0.00040 -0.00139 -0.00322
Li13 -0.00018 0.00021 -0.00162
Li14 0.00166 0.00157 -0.02882
Li15 -0.00048 0.00007 -0.00163
Li16 0.00015 -0.00001 -0.00166
Li17 0.00025 0.00224 -0.00109
Li18 0.00120 -0.00467 0.01006
Li19 -0.00008 0.00006 -0.00148
Li20 0.00007 -0.00002 -0.00174
Li21 -0.00125 -0.00090 0.00693
Li22 0.00002 -0.00007 -0.00208
Li23 0.00017 -0.00028 -0.00155
Li24 -0.00037 0.00111 -0.00050
Li25 0.00025 -0.00044 -0.00196
Li26 -0.00001 0.00025 -0.00138
Li27 -0.00009 -0.00328 -0.00169
Li28 0.00107 -0.00426 0.01019
Li29 -0.00013 0.00034 -0.00110
Li30 0.00012 0.00040 -0.00127
N1 0.00730 0.00423 -0.01136
N2 0.00006 -0.00110 0.00273
N3 -0.00371 -0.00171 -0.01537
N4 -0.00200 -0.00077 0.00345
N5 -0.00137 0.00001 -0.00304
N6 0.00105 0.00130 0.00303
O1 0.00000 -0.00021 0.00292
O2 0.00085 0.00216 0.00477
O3 -0.00109 -0.00152 -0.01976
O4 0.00045 -0.00046 0.00314
O5 -0.00003 0.00031 0.00351
O6 -0.00068 -0.00195 0.00384
O7 -0.00484 -0.00125 -0.02226
O8 -0.00024 0.00023 0.00355
O9 -0.00013 -0.00021 0.00330
O10 -0.00007 0.00005 0.00171
O11 0.00026 0.00087 -0.00603
O12 0.00006 0.00043 0.00295

Li12 moved by 0.01500 0.00001 0.00000
H1 -0.00021 -0.00345 -0.00007
H2 0.00928 0.00335 -0.00103
H3 0.00094 0.00006 -0.00114
H4 0.00007 -0.00033 0.00173
H5 0.00504 -0.00413 -0.00438
H6 0.00112 0.00013 0.00095
H7 0.00855 -0.00298 0.00148
H8 0.00827 0.00371 0.00357
H9 -0.00049 0.00036 -0.00125
H10 -0.00117 0.00195 0.00230
H11 -0.00089 -0.00167 -0.00220
H12 -0.00171 0.00303 -0.00088
Li1 0.00076 0.00040 0.00036
Li2 -0.00061 0.00000 0.00002
Li3 0.00014 -0.00001 -0.00036
Li4 0.00001 0.00008 -0.00047
Li5 0.00085 -0.00027 0.00034
Li6 -0.00001 0.00004 0.00011
Li7 0.00004 0.00008 0.00028
Li8 -0.00108 0.00079 0.00100
Li9 0.00005 -0.00013 0.00011
Li10 -0.00005 -0.00004 0.00013
Li11 0.00054 0.00023 0.00038
Li12 -0.05567 0.01796 -0.00175
Li13 -0.00013 0.00028 0.00009
Li14 0.00001 -0.00001 -0.00001
Li15 0.00031 0.00013 0.00014
Li16 0.00032 0.00014 0.00003
Li17 -0.00005 -0.00015 -0.00012
Li18 0.00227 -0.00119 0.00026
Li19 0.00001 -0.00005 0.00029
Li20 -0.00001 -0.00014 0.00018
Li21 -0.00297 -0.00060 0.00066
Li22 -0.00093 -0.00058 -0.00086
Li23 0.00008 -0.00024 0.00006
Li24 -0.00004 -0.00011 -0.00022
Li25 -0.00376 -0.00011 -0.00017
Li26 -0.00004 0.00015 0.00010
Li27 -0.00010 0.00001 -0.00004
Li28 -0.00082 0.00051 -0.00043
Li29 0.00005 0.00002 0.00029
Li30 -0.00005 0.00007 0.00007
N1 -0.00045 -0.00035 -0.00055
N2 0.00001 -0.00188 0.00078
N3 0.00384 -0.00345 -0.00647
N4 0.01160 -0.00379 0.00481
N5 0.00139 -0.00481 0.00618
N6 0.01509 -0.00303 -0.00337
O1 0.00000 -0.00031 -0.00016
O2 -0.00007 0.00030 -0.00028
O3 0.00024 -0.00140 -0.00013
O4 0.00049 0.00072 -0.00018
O5 -0.00004 0.00012 0.00013
O6 0.00022 0.00000 -0.00020
O7 -0.00023 0.00073 -0.00029
O8 0.00001 -0.00038 0.00041
O9 -0.00010 0.00008 0.00006
O10 -0.00007 -0.00012 0.00003
O11 -0.00014 0.00031 -0.00006
O12 0.00014 0.00013 -0.00040

Li12 moved by -0.01500 -0.00001 0.00000
H1 0.00087 0.00177 -0.00260
H2 -0.00826 -0.00337 0.00358
H3 0.00010 -0.00039 -0.00134
H4 -0.00103 -0.00005 0.00114
H5 -0.00797 0.00342 0.00131
H6 -0.00004 0.00045 0.00156
H7 -0.00451 0.00458 -0.00425
H8 -0.00946 -0.00305 -0.00112
H9 -0.00129 -0.00012 -0.00106
H10 0.00218 -0.00292 -0.00100
H11 0.00008 0.00361 0.00035
H12 0.00160 -0.00204 0.00245
Li1 -0.00078 -0.00033 0.00081
Li2 0.00123 0.00082 -0.00066
Li3 0.00005 0.00004 -0.00021
Li4 -0.00006 -0.00004 -0.00022
Li5 -0.00073 -0.00026 0.00035
Li6 0.00008 0.00008 -0.00006
Li7 0.00010 -0.00003 0.00008
Li8 0.00115 -0.00059 -0.00029
Li9 0.00007 -0.00014 0.00012
Li10 -0.00007 -0.00005 0.00014
Li11 -0.00100 -0.00050 -0.00005
Li12 0.05563 -0.01857 -0.00158
Li13 -0.00023 0.00032 -0.00007
Li14 -0.00005 -0.00014 -0.00026
Li15 -0.00128 0.00013 0.00014
Li16 -0.00001 -0.00012 0.00002
Li17 -0.00017 0.00010 -0.00012
Li18 -0.00259 0.00160 0.00027
Li19 0.00000 -0.00007 0.00028
Li20 -0.00001 -0.00016 0.00017
Li21 0.00343 0.00081 0.00069
Li22 0.00092 0.00023 -0.00019
Li23 0.00026 -0.00032 0.00006
Li24 0.00009 0.00015 -0.00022
Li25 0.00407 -0.00040 -0.00018
Li26 0.00005 0.00020 0.00028
Li27 -0.00004 -0.00011 0.00017
Li28 0.00143 -0.00087 0.00085
Li29 0.00004 0.00006 0.00028
Li30 -0.00003 0.00011 0.00006
N1 0.00003 -0.00004 -0.00057
N2 0.00048 0.00092 0.00079
N3 -0.00171 0.00472 0.00560
N4 -0.01605 0.00327 -0.00380
N5 -0.00418 0.00355 -0.00598
N6 -0.01249 0.00388 0.00520
O1 0.00000 -0.00026 -0.00017
O2 -0.00007 0.00034 -0.00028
O3 0.00010 0.00148 -0.00014
O4 0.00040 -0.00148 -0.00018
O5 -0.00005 0.00011 0.00019
O6 0.00022 -0.00001 -0.00007
O7 -0.00005 -0.00053 -0.00018
O8 -0.00030 0.00049 0.00008
O9 -0.00012 0.00004 0.00001
O10 -0.00007 -0.00014 -0.00010
O11 0.00004 -0.00097 -0.00017
O12 -0.00017 0.00100 -0.00008

Li12 moved by 0.00466 0.01426 0.00000
H1 -0.00465 0.00752 -0.00383
H2 0.00411 -0.00019 -0.00075
H3 0.00131 0.00212 -0.00137
H4 -0.00116 0.00148 0.00167
H5 0.00161 -0.00348 -0.00157
H6 -0.00016 0.00192 0.00103
H7 0.00523 -0.00240 -0.00125
H8 0.00305 -0.00002 0.00325
H9 -0.00010 0.00243 -0.00102
H10 0.00347 0.01060 0.00535
H11 -0.00525 0.00917 0.00156
H12 0.00287 0.01149 -0.00368
Li1 0.00065 0.00153 -0.00024
Li2 0.00041 0.00217 -0.00211
Li3 0.00017 0.00021 -0.00011
Li4 -0.00006 0.00024 -0.00060
Li5 -0.00006 0.00108 0.00136
Li6 -0.00003 0.00027 -0.00016
Li7 0.00011 0.00022 0.00039
Li8 -0.00092 0.00195 0.00236
Li9 0.00005 -0.00008 0.00006
Li10 -0.00005 0.00001 0.00008
Li11 0.00042 0.00133 0.00099
Li12 0.00006 -0.05610 -0.00214
Li13 -0.00011 0.00050 -0.00018
Li14 -0.00006 0.00013 0.00012
Li15 -0.00057 0.00147 -0.00090
Li16 0.00022 -0.00054 0.00003
Li17 -0.00019 -0.00045 -0.00012
Li18 0.00217 -0.00370 0.00023
Li19 -0.00001 -0.00010 0.00031
Li20 0.00000 -0.00018 0.00020
Li21 -0.00157 -0.00433 0.00063
Li22 0.00011 0.00159 0.00123
Li23 0.00004 -0.00070 0.00006
Li24 0.00008 -0.00042 -0.00022
Li25 -0.00043 -0.00524 -0.00017
Li26 -0.00007 0.00037 0.00036
Li27 -0.00004 0.00016 -0.00016
Li28 -0.00066 0.00172 -0.00182
Li29 0.00006 0.00001 0.00031
Li30 -0.00006 0.00006 0.00009
N1 0.00153 -0.00601 -0.00058
N2 -0.00140 -0.00868 0.00082
N3 -0.00106 0.00365 -0.00693
N4 -0.00442 0.01240 -0.00284
N5 -0.00357 0.00209 0.00668
N6 -0.00093 0.01350 0.00445
O1 0.00000 -0.00050 -0.00014
O2 -0.00007 0.00014 -0.00025
O3 0.00023 -0.00215 -0.00012
O4 0.00044 -0.00175 -0.00017
O5 -0.00004 0.00019 0.00031
O6 0.00021 0.00010 -0.00032
O7 -0.00034 0.00115 -0.00138
O8 -0.00024 0.00045 0.00158
O9 -0.00011 0.00017 -0.00012
O10 -0.00008 -0.00006 0.00014
O11 -0.00024 0.00071 0.00105
O12 -0.00011 0.00095 -0.00157

Li12 moved by -0.00466 -0.01426 0.00000
H1 0.00518 -0.00910 0.00117
H2 -0.00304 0.00032 0.00327
H3 -0.00028 -0.00245 -0.00110
H4 0.00020 -0.00185 0.00120
H5 -0.00470 0.00286 -0.00140
H6 0.00124 -0.00136 0.00149
H7 -0.00103 0.00391 -0.00142
H8 -0.00429 0.00053 -0.00084
H9 -0.00166 -0.00219 -0.00128
H10 -0.00235 -0.01132 -0.00388
H11 0.00457 -0.00733 -0.00340
H12 -0.00310 -0.01075 0.00542
Li1 -0.00067 -0.00146 0.00141
Li2 0.00019 -0.00136 0.00144
Li3 0.00002 -0.00017 -0.00046
Li4 0.00001 -0.00020 -0.00008
Li5 0.00015 -0.00159 -0.00069
Li6 0.00011 -0.00014 0.00021
Li7 0.00003 -0.00017 -0.00003
Li8 0.00100 -0.00175 -0.00165
Li9 0.00007 -0.00020 0.00017
Li10 -0.00007 -0.00011 0.00019
Li11 -0.00088 -0.00161 -0.00066
Li12 -0.00009 0.05549 -0.00231
Li13 -0.00026 0.00009 0.00019
Li14 0.00001 -0.00028 -0.00039
Li15 -0.00037 -0.00122 0.00117
Li16 0.00009 0.00055 0.00002
Li17 -0.00004 0.00040 -0.00013
Li18 -0.00249 0.00411 0.00026
Li19 0.00001 -0.00002 0.00026
Li20 -0.00003 -0.00012 0.00015
Li21 0.00203 0.00453 0.00071
Li22 -0.00011 -0.00193 -0.00232
Li23 0.00030 0.00014 0.00005
Li24 -0.00004 0.00046 -0.00023
Li25 0.00074 0.00473 -0.00016
Li26 0.00008 -0.00002 0.00001
Li27 -0.00010 -0.00027 0.00030
Li28 0.00126 -0.00208 0.00226
Li29 0.00002 0.00007 0.00025
Li30 -0.00002 0.00012 0.00004
N1 -0.00195 0.00562 -0.00058
N2 0.00189 0.00772 0.00081
N3 0.00323 -0.00221 0.00614
N4 0.00003 -0.01335 0.00412
N5 0.00076 -0.00352 -0.00640
N6 0.00349 -0.01223 -0.00236
O1 0.00000 -0.00007 -0.00019
O2 -0.00007 0.00049 -0.00030
O3 0.00010 0.00222 -0.00014
O4 0.00045 0.00099 -0.00018
O5 -0.00005 0.00004 0.00002
O6 0.00022 -0.00011 0.00006
O7 0.00005 -0.00095 0.00091
O8 -0.00005 -0.00033 -0.00109
O9 -0.00012 -0.00005 0.00021
O10 -0.00007 -0.00020 -0.00020
O11 0.00015 -0.00137 -0.00127
O12 0.00008 0.00016 0.00109

Li12 moved by 0.00232 0.00234 0.01463
H1 -0.00050 0.00264 -0.00310
H2 0.00206 -0.00111 -0.00201
H3 -0.00045 0.00111 -0.00256
H4 -0.00161 -0.00112 -0.00033
H5 0.00141 -0.00049 -0.00197
H6 0.00153 0.00177 -0.00068
H7 0.00148 -0.00086 -0.00124
H8 0.00095 0.00208 -0.00089
H9 0.00043 -0.00034 -0.00244
H10 0.00308 0.00506 0.00007
H11 -0.00124 -0.00039 -0.00212
H12 -0.00201 -0.00083 -0.00175
Li1 -0.00009 -0.00059 0.00147
Li2 0.00031 -0.00111 0.00150
Li3 0.00025 0.00021 0.00129
Li4 0.00006 -0.00015 0.00123
Li5 0.00034 0.00096 0.00195
Li6 0.00015 -0.00010 0.00156
Li7 0.00016 0.00026 0.00185
Li8 -0.00070 0.00214 0.00268
Li9 0.00007 -0.00018 0.00182
Li10 -0.00007 -0.00008 0.00184
Li11 0.00023 0.00106 0.00138
Li12 -0.00606 -0.00768 -0.06531
Li13 -0.00030 0.00016 0.00154
Li14 -0.00012 0.00018 0.00155
Li15 -0.00064 -0.00066 0.00142
Li16 0.00018 -0.00006 0.00187
Li17 -0.00012 -0.00011 0.00170
Li18 0.00049 -0.00060 0.00347
Li19 0.00000 -0.00004 0.00205
Li20 -0.00001 -0.00013 0.00193
Li21 -0.00041 -0.00074 0.01385
Li22 -0.00016 0.00183 0.00180
Li23 0.00014 -0.00034 0.00189
Li24 0.00003 -0.00007 0.00164
Li25 -0.00033 -0.00104 0.01692
Li26 -0.00015 0.00039 0.00176
Li27 -0.00016 -0.00021 0.00163
Li28 0.00049 -0.00147 0.00173
Li29 0.00004 0.00006 0.00203
Li30 -0.00004 0.00010 0.00181
N1 0.00009 -0.00122 0.00270
N2 -0.00005 -0.00196 0.00296
N3 -0.00303 -0.00398 0.00231
N4 0.00540 -0.00557 0.01726
N5 0.00271 0.00419 0.00617
N6 -0.00414 0.00920 0.01785
O1 0.00000 -0.00031 -0.00355
O2 -0.00006 0.00029 -0.00365
O3 0.00019 -0.00048 -0.00294
O4 0.00045 -0.00048 -0.00278
O5 -0.00004 0.00024 -0.00329
O6 0.00022 -0.00010 -0.00368
O7 0.00007 -0.00073 -0.00462
O8 0.00035 0.00111 -0.00383
O9 -0.00010 -0.00004 -0.00348
O10 -0.00008 -0.00001 -0.00348
O11 -0.00035 0.00099 -0.00410
O12 -0.00050 -0.00046 -0.00478

Li12 moved by -0.00232 -0.00234 -0.01463
H1 0.00120 -0.00440 0.00045
H2 -0.00089 0.00123 0.00447
H3 0.00150 -0.00144 0.00008
H4 0.00064 0.00074 0.00320
H5 -0.00452 -0.00013 -0.00102
H6 -0.00045 -0.00120 0.00319
H7 0.00267 0.00240 -0.00144
H8 -0.00223 -0.00154 0.00325
H9 -0.00221 0.00058 0.00014
H10 -0.00200 -0.00594 0.00123
H11 0.00043 0.00239 0.00030
H12 0.00186 0.00181 0.00329
Li1 0.00008 0.00066 -0.00031
Li2 0.00031 0.00194 -0.00213
Li3 -0.00007 -0.00018 -0.00186
Li4 -0.00011 0.00018 -0.00192
Li5 -0.00023 -0.00150 -0.00126
Li6 -0.00008 0.00022 -0.00151
Li7 -0.00002 -0.00021 -0.00150
Li8 0.00079 -0.00192 -0.00197
Li9 0.00005 -0.00010 -0.00160
Li10 -0.00005 -0.00002 -0.00157
Li11 -0.00070 -0.00133 -0.00106
Li12 0.00561 0.00667 0.06179
Li13 -0.00006 0.00044 -0.00152
Li14 0.00007 -0.00032 -0.00182
Li15 -0.00032 0.00093 -0.00112
Li16 0.00012 0.00008 -0.00182
Li17 -0.00011 0.00006 -0.00195
Li18 -0.00080 0.00101 -0.00295
Li19 0.00001 -0.00008 -0.00148
Li20 -0.00002 -0.00017 -0.00159
Li21 0.00086 0.00093 -0.01207
Li22 0.00015 -0.00222 -0.00287
Li23 0.00020 -0.00022 -0.00179
Li24 0.00002 0.00011 -0.00208
Li25 0.00068 0.00058 -0.01786
Li26 0.00016 -0.00005 -0.00139
Li27 0.00002 0.00010 -0.00150
Li28 0.00011 0.00110 -0.00131
Li29 0.00004 0.00002 -0.00146
Li30 -0.00004 0.00008 -0.00168
N1 -0.00050 0.00082 -0.00382
N2 0.00055 0.00103 -0.00141
N3 0.00524 0.00543 -0.00285
N4 -0.01005 0.00508 -0.01624
N5 -0.00535 -0.00539 -0.00592
N6 0.00702 -0.00837 -0.01602
O1 0.00000 -0.00026 0.00322
O2 -0.00007 0.00034 0.00310
O3 0.00015 0.00056 0.00270
O4 0.00044 -0.00026 0.00241
O5 -0.00004 -0.00001 0.00362
O6 0.00021 0.00008 0.00342
O7 -0.00034 0.00092 0.00414
O8 -0.00065 -0.00103 0.00433
O9 -0.00012 0.00016 0.00356
O10 -0.00007 -0.00025 0.00343
O11 0.00024 -0.00164 0.00386
O12 0.00049 0.00161 0.00433

Li13 moved by 0.01500 0.00001 0.00000
H1 0.00043 -0.00082 -0.00113
H2 0.00056 0.00003 0.00126
H3 0.00078 0.00004 -0.00098
H4 -0.00048 -0.00018 0.00144
H5 -0.00158 -0.00023 -0.00164
H6 0.00054 0.00027 0.00126
H7 0.00193 0.00091 -0.00161
H8 -0.00064 0.00029 0.00119
H9 -0.00113 -0.00004 -0.00102
H10 0.00054 -0.00045 0.00065
H11 -0.00035 0.00090 -0.00059
H12 -0.00009 0.00045 0.00079
Li1 -0.00003 0.00005 0.00059
Li2 0.00482 -0.00082 -0.00036
Li3 0.00423 -0.00056 -0.00139
Li4 -0.00023 0.00020 -0.00034
Li5 0.00125 0.00039 0.00060
Li6 0.05471 0.00006 0.00002
Li7 -0.00004 -0.00008 -0.00004
Li8 0.00003 0.00008 0.00035
Li9 0.00484 0.00103 0.00044
Li10 -0.00768 0.00064 -0.00068
Li11 -0.00022 -0.00015 0.00017
Li12 0.00003 -0.00026 -0.00212
Li13 -0.08083 0.00123 0.00229
Li14 0.00008 -0.00017 -0.00033
Li15 -0.00807 -0.00055 0.00048
Li16 -0.00585 -0.00126 0.00098
Li17 -0.00022 -0.00012 0.00009
Li18 -0.00017 0.00020 0.00026
Li19 -0.00160 -0.00063 0.00007
Li20 0.00129 -0.00067 -0.00007
Li21 0.00024 0.00010 0.00073
Li22 -0.00149 0.00049 -0.00017
Li23 0.00425 -0.00001 0.00124
Li24 0.00011 -0.00006 -0.00005
Li25 0.00131 0.00039 -0.00063
Li26 -0.00650 0.00131 -0.00051
Li27 0.00013 0.00013 0.00007
Li28 0.00032 -0.00016 0.00022
Li29 -0.00138 -0.00051 0.00055
Li30 0.00123 -0.00052 0.00041
N1 -0.00021 -0.00020 -0.00056
N2 0.00012 0.00028 0.00078
N3 0.00095 0.00055 -0.00055
N4 -0.00231 0.00001 0.00061
N5 -0.00128 -0.00053 -0.00003
N6 0.00104 -0.00053 0.00087
O1 0.01040 -0.00003 -0.00028
O2 -0.00003 -0.00065 -0.00044
O3 0.00017 0.00005 -0.00004
O4 0.00721 -0.00306 -0.00291
O5 0.00828 0.00155 0.00120
O6 0.00017 0.00187 -0.00015
O7 -0.00014 0.00009 -0.00024
O8 0.01058 0.00048 -0.00064
O9 0.00000 -0.00027 0.00013
O10 -0.00003 -0.00107 0.00010
O11 -0.00004 -0.00033 -0.00022
O12 -0.00011 0.00100 -0.00020

Li13 moved by -0.01500 -0.00001 0.00000
H1 0.00018 -0.00083 -0.00155
H2 0.00055 0.00005 0.00124
H3 0.00027 -0.00036 -0.00149
H4 -0.00048 -0.00019 0.00143
H5 -0.00146 -0.00042 -0.00135
H6 0.00054 0.00029 0.00125
H7 0.00222 0.00063 -0.00108
H8 -0.00063 0.00027 0.00120
H9 -0.00065 0.00028 -0.00127
H10 0.00053 -0.00043 0.00068
H11 -0.00041 0.00101 -0.00127
H12 -0.00008 0.00046 0.00081
Li1 0.00001 0.00002 0.00058
Li2 -0.00419 0.00164 -0.00020
Li3 -0.00404 0.00068 0.00081
Li4 0.00018 -0.00017 -0.00034
Li5 -0.00113 -0.00090 0.00010
Li6 -0.05466 0.00007 0.00006
Li7 0.00018 0.00013 0.00040
Li8 0.00004 0.00011 0.00035
Li9 -0.00472 -0.00131 -0.00031
Li10 0.00754 -0.00074 0.00119
Li11 -0.00024 -0.00012 0.00016
Li12 -0.00007 -0.00038 -0.00183
Li13 0.08070 -0.00048 -0.00228
Li14 -0.00013 0.00002 0.00006
Li15 0.00710 0.00082 -0.00042
Li16 0.00614 0.00145 -0.00095
Li17 -0.00001 0.00007 -0.00034
Li18 -0.00015 0.00021 0.00024
Li19 0.00161 0.00053 0.00051
Li20 -0.00131 0.00036 0.00041
Li21 0.00022 0.00011 0.00071
Li22 0.00147 -0.00084 -0.00089
Li23 -0.00390 -0.00062 -0.00113
Li24 -0.00007 0.00010 -0.00040
Li25 -0.00101 -0.00090 0.00018
Li26 0.00648 -0.00116 0.00089
Li27 -0.00027 -0.00024 0.00006
Li28 0.00029 -0.00020 0.00020
Li29 0.00145 0.00059 0.00003
Li30 -0.00132 0.00071 -0.00029
N1 -0.00021 -0.00019 -0.00056
N2 0.00037 -0.00124 0.00078
N3 0.00095 0.00056 -0.00057
N4 -0.00182 -0.00108 0.00095
N5 -0.00127 -0.00057 0.00000
N6 0.00125 0.00192 0.00150
O1 -0.01099 -0.00012 -0.00047
O2 -0.00010 0.00129 -0.00011
O3 0.00017 0.00003 -0.00022
O4 -0.00569 0.00266 0.00292
O5 -0.00768 -0.00174 -0.00129
O6 0.00026 -0.00189 -0.00012
O7 -0.00014 0.00011 -0.00023
O8 -0.01168 -0.00092 0.00170
O9 -0.00022 0.00039 -0.00005
O10 -0.00012 0.00081 -0.00016
O11 -0.00004 -0.00034 -0.00001
O12 0.00008 0.00013 -0.00029

Li13 moved by 0.00466 0.01426 0.00000
H1 0.00040 -0.00100 -0.00067
H2 0.00058 0.00008 0.00127
H3 0.00081 0.00016 -0.00123
H4 -0.00048 -0.00017 0.00146
H5 -0.00161 -0.00010 -0.00165
H6 0.00058 0.00021 0.00128
H7 0.00186 0.00105 -0.00170
H8 -0.00060 0.00030 0.00114
H9 -0.00119 -0.00024 -0.00138
H10 0.00049 -0.00052 0.00067
H11 -0.00032 0.00091 -0.00043
H12 -0.00008 0.00046 0.00084
Li1 0.00000 -0.00004 0.00064
Li2 0.00283 -0.00385 -0.00040
Li3 0.00081 0.00480 -0.00081
Li4 -0.00017 -0.00059 -0.00030
Li5 0.00090 0.00180 0.00153
Li6 0.01683 -0.01430 -0.00005
Li7 -0.00001 0.00035 0.00050
Li8 0.00005 0.00012 0.00042
Li9 0.00049 -0.00397 0.00038
Li10 -0.00177 -0.00859 0.00018
Li11 -0.00024 -0.00012 0.00025
Li12 -0.00003 -0.00009 -0.00219
Li13 -0.02432 -0.07636 0.01040
Li14 0.00006 0.00024 0.00017
Li15 -0.00342 -0.00851 -0.00254
Li16 -0.00224 0.02432 -0.00394
Li17 -0.00018 0.00026 -0.00038
Li18 -0.00016 0.00026 0.00024
Li19 -0.00013 0.00334 0.00335
Li20 -0.00010 0.00178 0.00143
Li21 0.00023 0.00016 0.00071
Li22 -0.00094 0.00275 0.00219
Li23 0.00167 0.00507 0.00019
Li24 0.00009 0.00030 -0.00046
Li25 0.00110 0.00195 -0.00167
Li26 -0.00078 0.02772 0.00009
Li27 0.00007 -0.00066 0.00010
Li28 0.00030 -0.00025 0.00026
Li29 0.00018 0.00278 -0.00233
Li30 -0.00022 0.00178 -0.00110
N1 -0.00024 -0.00011 -0.00066
N2 0.00012 0.00078 0.00009
N3 0.00097 0.00055 -0.00054
N4 -0.00223 0.00048 0.00142
N5 -0.00130 -0.00061 -0.00007
N6 0.00104 -0.00115 0.00072
O1 0.00355 0.01419 0.00128
O2 -0.00008 0.00122 -0.00226
O3 0.00017 0.00019 -0.00043
O4 -0.00025 0.01047 -0.00549
O5 0.00418 0.01306 -0.00298
O6 0.00024 -0.00179 -0.00015
O7 -0.00014 -0.00019 -0.00030
O8 0.00261 0.01521 0.00148
O9 -0.00118 -0.00841 0.00022
O10 -0.00009 0.00080 0.00163
O11 -0.00005 -0.00019 0.00001
O12 0.00119 -0.00799 -0.00051

Li13 moved by -0.00466 -0.01426 0.00000
H1 0.00021 -0.00065 -0.00200
H2 0.00053 0.00000 0.00123
H3 0.00024 -0.00049 -0.00124
H4 -0.00049 -0.00021 0.00141
H5 -0.00143 -0.00055 -0.00133
H6 0.00050 0.00036 0.00124
H7 0.00229 0.00048 -0.00099
H8 -0.00067 0.00026 0.00125
H9 -0.00059 0.00048 -0.00092
H10 0.00057 -0.00036 0.00066
H11 -0.00044 0.00100 -0.00142
H12 -0.00010 0.00044 0.00076
Li1 -0.00002 0.00011 0.00052
Li2 -0.00220 0.00467 -0.00027
Li3 -0.00059 -0.00477 0.00025
Li4 0.00012 0.00062 -0.00038
Li5 -0.00079 -0.00233 -0.00083
Li6 -0.01674 0.01442 0.00014
Li7 0.00015 -0.00030 -0.00014
Li8 0.00003 0.00008 0.00028
Li9 -0.00036 0.00369 -0.00014
Li10 0.00164 0.00849 0.00033
Li11 -0.00022 -0.00015 0.00008
Li12 -0.00001 -0.00055 -0.00177
Li13 0.02424 0.07693 -0.01170
Li14 -0.00010 -0.00039 -0.00044
Li15 0.00246 0.00880 0.00259
Li16 0.00268 -0.02489 0.00416
Li17 -0.00005 -0.00032 0.00013
Li18 -0.00016 0.00014 0.00026
Li19 0.00017 -0.00347 -0.00284
Li20 0.00005 -0.00206 -0.00111
Li21 0.00023 0.00005 0.00072
Li22 0.00093 -0.00309 -0.00320
Li23 -0.00139 -0.00564 -0.00006
Li24 -0.00004 -0.00026 0.00001
Li25 -0.00079 -0.00245 0.00123
Li26 0.00070 -0.02667 0.00031
Li27 -0.00021 0.00056 0.00003
Li28 0.00031 -0.00011 0.00016
Li29 -0.00013 -0.00270 0.00285
Li30 0.00016 -0.00161 0.00121
N1 -0.00018 -0.00028 -0.00046
N2 0.00037 -0.00174 0.00147
N3 0.00093 0.00056 -0.00058
N4 -0.00190 -0.00156 0.00016
N5 -0.00126 -0.00049 0.00003
N6 0.00124 0.00254 0.00165
O1 -0.00374 -0.01448 -0.00179
O2 -0.00005 -0.00061 0.00171
O3 0.00017 -0.00012 0.00017
O4 0.00180 -0.01041 0.00573
O5 -0.00411 -0.01310 0.00317
O6 0.00019 0.00177 -0.00011
O7 -0.00015 0.00039 -0.00018
O8 -0.00383 -0.01606 -0.00012
O9 0.00096 0.00853 -0.00008
O10 -0.00005 -0.00104 -0.00169
O11 -0.00004 -0.00047 -0.00024
O12 -0.00122 0.00910 -0.00002

Li13 moved by 0.00232 0.00234 0.01463
H1 0.00033 -0.00112 -0.00098
H2 0.00040 -0.00004 0.00158
H3 0.00082 -0.00021 -0.00163
H4 -0.00032 0.00002 0.00162
H5 -0.00169 -0.00039 -0.00125
H6 0.00034 0.00013 0.00145
H7 0.00227 0.00050 -0.00087
H8 -0.00056 0.00030 0.00157
H9 -0.00128 0.00020 -0.00111
H10 0.00052 -0.00024 0.00103
H11 -0.00043 0.00138 -0.00042
H12 -0.00004 0.00032 0.00113
Li1 0.00010 0.00016 0.00228
Li2 0.00113 -0.00056 0.00304
Li3 0.00173 0.00088 -0.00703
Li4 -0.00009 -0.00006 0.00161
Li5 0.00069 0.00141 0.00108
Li6 0.00870 -0.00241 -0.01669
Li7 -0.00010 0.00041 0.00164
Li8 -0.00003 0.00020 0.00200
Li9 0.00104 -0.00062 0.00349
Li10 -0.00207 -0.00133 0.02933
Li11 -0.00034 -0.00020 0.00184
Li12 0.00006 -0.00049 -0.00048
Li13 -0.01051 -0.00191 -0.09274
Li14 0.00013 0.00030 0.00131
Li15 -0.00217 -0.00387 0.02977
Li16 -0.00016 -0.00058 -0.00964
Li17 0.00000 -0.00032 0.00130
Li18 -0.00016 0.00015 0.00197
Li19 0.00009 0.00360 0.00218
Li20 -0.00017 0.00145 0.00077
Li21 0.00023 0.00005 0.00232
Li22 -0.00068 0.00318 0.00162
Li23 -0.00013 0.00065 -0.00608
Li24 -0.00008 -0.00026 0.00118
Li25 0.00006 -0.00113 0.00020
Li26 -0.00152 0.00498 -0.01024
Li27 -0.00001 -0.00013 0.00184
Li28 0.00036 -0.00023 0.00188
Li29 -0.00055 -0.00236 0.00132
Li30 0.00048 -0.00105 0.00044
N1 -0.00019 -0.00027 -0.00275
N2 0.00107 -0.00147 -0.00160
N3 0.00082 0.00035 -0.00285
N4 -0.00284 0.00110 -0.00233
N5 -0.00115 -0.00027 -0.00228
N6 0.00132 -0.00019 -0.00059
O1 0.00089 0.00428 0.01807
O2 -0.00075 -0.00133 -0.00503
O3 0.00015 -0.00012 -0.00353
O4 -0.00214 -0.00398 0.01407
O5 0.00377 -0.00167 0.01654
O6 0.00022 -0.00004 -0.00222
O7 -0.00016 0.00008 -0.00339
O8 0.00166 0.00415 0.02004
O9 -0.00029 -0.00126 0.00590
O10 0.00056 0.00149 -0.00398
O11 -0.00002 -0.00015 -0.00343
O12 0.00048 -0.00131 0.00564

Li13 moved by -0.00232 -0.00234 -0.01463
H1 0.00028 -0.00053 -0.00169
H2 0.00070 0.00011 0.00092
H3 0.00022 -0.00012 -0.00085
H4 -0.00065 -0.00039 0.00125
H5 -0.00135 -0.00026 -0.00174
H6 0.00075 0.00044 0.00106
H7 0.00187 0.00103 -0.00181
H8 -0.00071 0.00025 0.00082
H9 -0.00050 0.00005 -0.00118
H10 0.00054 -0.00064 0.00031
H11 -0.00034 0.00053 -0.00144
H12 -0.00014 0.00059 0.00047
Li1 -0.00012 -0.00009 -0.00111
Li2 -0.00048 0.00138 -0.00368
Li3 -0.00153 -0.00087 0.00645
Li4 0.00004 0.00010 -0.00230
Li5 -0.00058 -0.00191 -0.00041
Li6 -0.00862 0.00255 0.01674
Li7 0.00025 -0.00037 -0.00128
Li8 0.00010 0.00000 -0.00130
Li9 -0.00096 0.00036 -0.00327
Li10 0.00206 0.00132 -0.02988
Li11 -0.00013 -0.00007 -0.00151
Li12 -0.00010 -0.00015 -0.00348
Li13 0.00975 0.00193 0.09293
Li14 -0.00019 -0.00045 -0.00157
Li15 0.00114 0.00397 -0.02869
Li16 0.00047 0.00079 0.00966
Li17 -0.00023 0.00027 -0.00154
Li18 -0.00016 0.00026 -0.00147
Li19 -0.00006 -0.00379 -0.00162
Li20 0.00014 -0.00176 -0.00041
Li21 0.00023 0.00016 -0.00088
Li22 0.00066 -0.00347 -0.00266
Li23 0.00047 -0.00119 0.00620
Li24 0.00013 0.00030 -0.00162
Li25 0.00025 0.00061 -0.00067
Li26 0.00151 -0.00481 0.01055
Li27 -0.00013 0.00003 -0.00170
Li28 0.00024 -0.00013 -0.00146
Li29 0.00062 0.00247 -0.00073
Li30 -0.00055 0.00124 -0.00030
N1 -0.00023 -0.00012 0.00162
N2 -0.00054 0.00048 0.00315
N3 0.00108 0.00076 0.00173
N4 -0.00131 -0.00215 0.00388
N5 -0.00140 -0.00082 0.00225
N6 0.00096 0.00158 0.00299
O1 -0.00135 -0.00438 -0.01900
O2 0.00065 0.00199 0.00452
O3 0.00018 0.00020 0.00327
O4 0.00369 0.00387 -0.01357
O5 -0.00347 0.00152 -0.01674
O6 0.00021 0.00003 0.00192
O7 -0.00013 0.00012 0.00291
O8 -0.00216 -0.00422 -0.01927
O9 0.00007 0.00140 -0.00585
O10 -0.00073 -0.00178 0.00393
O11 -0.00007 -0.00052 0.00320
O12 -0.00050 0.00241 -0.00610

Li14 moved by 0.01500 0.00001 0.00000
H1 0.00030 -0.00080 -0.00135
H2 0.00059 0.00009 0.00116
H3 0.00053 -0.00017 -0.00123
H4 -0.00015 -0.00042 0.00168
H5 -0.00152 -0.00032 -0.00149
H6 0.00026 0.00050 0.00128
H7 0.00208 0.00076 -0.00135
H8 -0.00087 0.00007 0.00089
H9 -0.00089 0.00013 -0.00114
H10 0.00077 -0.00028 0.00081
H11 -0.00039 0.00095 -0.00093
H12 -0.00005 0.00049 0.00114
Li1 0.00139 -0.00039 0.00083
Li2 0.00031 0.00042 -0.00033
Li3 0.00020 0.00007 -0.00044
Li4 0.00412 0.00000 -0.00139
Li5 0.00007 -0.00026 0.00034
Li6 -0.00006 0.00010 0.00015
Li7 0.05512 0.00043 0.00025
Li8 0.00468 0.00133 0.00061
Li9 -0.00136 0.00042 0.00054
Li10 0.00123 0.00052 0.00051
Li11 -0.00784 0.00056 -0.00039
Li12 0.00001 -0.00036 -0.00207
Li13 -0.00008 0.00035 0.00015
Li14 -0.08334 -0.01206 -0.00174
Li15 -0.00048 0.00014 0.00014
Li16 0.00027 -0.00002 0.00002
Li17 -0.00649 -0.00029 0.00061
Li18 -0.00155 -0.00039 -0.00007
Li19 0.00399 -0.00125 0.00030
Li20 -0.00744 -0.00085 0.00012
Li21 0.00143 -0.00047 0.00041
Li22 -0.00002 -0.00017 -0.00053
Li23 -0.00003 -0.00037 0.00005
Li24 0.00414 -0.00004 0.00089
Li25 0.00014 -0.00027 -0.00023
Li26 -0.00010 0.00021 0.00005
Li27 -0.00643 -0.00035 -0.00064
Li28 -0.00101 -0.00095 0.00058
Li29 -0.00138 0.00061 -0.00017
Li30 0.00128 0.00064 -0.00031
N1 -0.00040 -0.00096 -0.00061
N2 0.00025 -0.00049 0.00078
N3 0.00121 -0.00010 -0.00057
N4 -0.00205 -0.00053 0.00081
N5 -0.00164 0.00085 -0.00018
N6 0.00114 0.00069 0.00119
O1 -0.00005 -0.00203 -0.00015
O2 0.01297 0.00306 0.00237
O3 0.00783 0.00267 -0.00249
O4 0.00045 -0.00033 -0.00016
O5 -0.00002 0.00104 0.00052
O6 0.01289 0.00240 -0.00239
O7 0.00603 0.00415 0.00356
O8 -0.00013 0.00003 0.00018
O9 -0.00008 0.00100 -0.00031
O10 0.00003 0.00034 0.00000
O11 -0.00002 -0.00052 -0.00020
O12 0.00000 0.00054 -0.00016

Li14 moved by -0.01500 -0.00001 0.00000
H1 0.00031 -0.00085 -0.00133
H2 0.00052 -0.00001 0.00134
H3 0.00052 -0.00016 -0.00124
H4 -0.00082 0.00005 0.00119
H5 -0.00152 -0.00032 -0.00150
H6 0.00083 0.00007 0.00124
H7 0.00208 0.00077 -0.00134
H8 -0.00040 0.00049 0.00150
H9 -0.00089 0.00012 -0.00116
H10 0.00029 -0.00060 0.00052
H11 -0.00038 0.00096 -0.00093
H12 -0.00013 0.00042 0.00045
Li1 -0.00142 0.00048 0.00033
Li2 0.00032 0.00040 -0.00032
Li3 -0.00001 -0.00004 -0.00013
Li4 -0.00418 0.00012 0.00071
Li5 0.00005 -0.00026 0.00034
Li6 0.00014 0.00002 -0.00010
Li7 -0.05500 -0.00039 0.00014
Li8 -0.00461 -0.00114 0.00000
Li9 0.00149 -0.00071 -0.00032
Li10 -0.00136 -0.00060 -0.00023
Li11 0.00737 -0.00084 0.00096
Li12 -0.00005 -0.00027 -0.00188
Li13 -0.00029 0.00025 -0.00013
Li14 0.08341 0.01180 0.00106
Li15 -0.00049 0.00012 0.00015
Li16 0.00004 0.00004 0.00003
Li17 0.00625 0.00043 -0.00085
Li18 0.00124 0.00081 0.00058
Li19 -0.00398 0.00113 0.00034
Li20 0.00741 0.00055 0.00000
Li21 -0.00097 0.00067 0.00102
Li22 0.00000 -0.00018 -0.00053
Li23 0.00037 -0.00019 0.00006
Li24 -0.00409 0.00000 -0.00133
Li25 0.00017 -0.00024 -0.00022
Li26 0.00010 0.00013 0.00032
Li27 0.00629 0.00005 0.00078
Li28 0.00161 0.00058 -0.00015
Li29 0.00146 -0.00051 0.00073
Li30 -0.00136 -0.00048 0.00045
N1 -0.00002 0.00057 -0.00052
N2 0.00024 -0.00047 0.00079
N3 0.00069 0.00121 -0.00055
N4 -0.00207 -0.00054 0.00076
N5 -0.00091 -0.00195 0.00014
N6 0.00114 0.00070 0.00118
O1 0.00005 0.00146 -0.00017
O2 -0.01236 -0.00182 -0.00237
O3 -0.00808 -0.00226 0.00187
O4 0.00044 -0.00042 -0.00018
O5 -0.00007 -0.00081 -0.00020
O6 -0.01320 -0.00304 0.00268
O7 -0.00576 -0.00423 -0.00433
O8 -0.00016 0.00008 0.00031
O9 -0.00014 -0.00087 0.00038
O10 -0.00018 -0.00060 -0.00006
O11 -0.00007 -0.00014 -0.00003
O12 -0.00003 0.00059 -0.00032

Li14 moved by 0.00466 0.01426 0.00000
H1 0.00033 -0.00090 -0.00133
H2 0.00055 0.00009 0.00130
H3 0.00052 -0.00015 -0.00127
H4 -0.00064 0.00018 0.00162
H5 -0.00153 -0.00031 -0.00148
H6 0.00071 -0.00014 0.00165
H7 0.00210 0.00077 -0.00130
H8 -0.00060 0.00051 0.00113
H9 -0.00091 0.00006 -0.00117
H10 0.00041 -0.00080 0.00023
H11 -0.00040 0.00097 -0.00095
H12 -0.00012 0.00048 0.00051
Li1 -0.00016 0.00176 -0.00072
Li2 0.00029 0.00043 -0.00027
Li3 0.00004 0.00039 -0.00066
Li4 0.00124 0.00520 -0.00067
Li5 0.00007 -0.00020 0.00028
Li6 0.00010 0.00042 0.00037
Li7 0.01683 -0.01450 0.00020
Li8 0.00038 -0.00374 0.00046
Li9 -0.00095 0.00302 0.00292
Li10 0.00089 0.00215 0.00156
Li11 -0.00195 -0.00866 -0.00029
Li12 0.00005 -0.00015 -0.00180
Li13 -0.00024 0.00066 0.00037
Li14 -0.03721 -0.08461 0.00108
Li15 -0.00046 0.00015 0.00020
Li16 -0.00002 -0.00056 0.00003
Li17 -0.00209 0.02619 0.00027
Li18 -0.00001 0.00286 0.00286
Li19 0.00254 -0.00445 0.00027
Li20 -0.00304 -0.00895 0.00003
Li21 0.00002 0.00172 0.00184
Li22 -0.00002 -0.00011 -0.00058
Li23 0.00029 -0.00100 0.00005
Li24 0.00129 0.00515 0.00018
Li25 0.00013 -0.00033 -0.00022
Li26 0.00007 0.00053 -0.00016
Li27 -0.00214 0.02689 -0.00042
Li28 0.00040 0.00249 -0.00223
Li29 -0.00097 0.00317 -0.00248
Li30 0.00092 0.00231 -0.00137
N1 -0.00015 0.00055 0.00037
N2 0.00027 -0.00045 0.00082
N3 0.00098 0.00128 -0.00138
N4 -0.00210 -0.00049 0.00065
N5 -0.00111 -0.00184 0.00009
N6 0.00117 0.00062 0.00118
O1 -0.00006 -0.00328 -0.00016
O2 0.00613 0.01812 0.00087
O3 0.00532 0.01262 0.00342
O4 0.00044 -0.00070 -0.00016
O5 0.00008 0.00155 -0.00177
O6 0.00593 0.01723 -0.00087
O7 0.00617 0.01085 -0.00512
O8 -0.00015 0.00019 -0.00005
O9 0.00001 0.00150 0.00198
O10 0.00131 -0.00877 -0.00001
O11 -0.00107 -0.00854 -0.00004
O12 -0.00002 0.00069 0.00006

Li14 moved by -0.00466 -0.01426 0.00000
H1 0.00028 -0.00075 -0.00134
H2 0.00056 -0.00001 0.00120
H3 0.00053 -0.00018 -0.00120
H4 -0.00033 -0.00055 0.00125
H5 -0.00152 -0.00034 -0.00150
H6 0.00038 0.00071 0.00087
H7 0.00206 0.00076 -0.00138
H8 -0.00067 0.00005 0.00126
H9 -0.00087 0.00018 -0.00112
H10 0.00065 -0.00008 0.00110
H11 -0.00037 0.00094 -0.00091
H12 -0.00006 0.00042 0.00108
Li1 0.00016 -0.00170 0.00187
Li2 0.00034 0.00039 -0.00037
Li3 0.00015 -0.00035 0.00009
Li4 -0.00125 -0.00515 0.00000
Li5 0.00005 -0.00032 0.00041
Li6 -0.00003 -0.00029 -0.00032
Li7 -0.01670 0.01455 0.00019
Li8 -0.00030 0.00394 0.00025
Li9 0.00108 -0.00329 -0.00265
Li10 -0.00102 -0.00226 -0.00128
Li11 0.00148 0.00838 0.00086
Li12 -0.00009 -0.00049 -0.00215
Li13 -0.00013 -0.00007 -0.00036
Li14 0.03726 0.08448 -0.00316
Li15 -0.00051 0.00011 0.00009
Li16 0.00033 0.00057 0.00002
Li17 0.00197 -0.02691 -0.00050
Li18 -0.00028 -0.00246 -0.00240
Li19 -0.00254 0.00433 0.00028
Li20 0.00301 0.00865 0.00008
Li21 0.00042 -0.00151 -0.00042
Li22 0.00000 -0.00023 -0.00047
Li23 0.00005 0.00044 0.00005
Li24 -0.00129 -0.00512 -0.00062
Li25 0.00018 -0.00017 -0.00024
Li26 -0.00007 -0.00018 0.00054
Li27 0.00189 -0.02631 0.00057
Li28 0.00019 -0.00285 0.00261
Li29 0.00104 -0.00310 0.00309
Li30 -0.00100 -0.00212 0.00152
N1 -0.00027 -0.00093 -0.00150
N2 0.00023 -0.00051 0.00075
N3 0.00092 -0.00018 0.00026
N4 -0.00203 -0.00059 0.00093
N5 -0.00144 0.00074 -0.00012
N6 0.00112 0.00077 0.00120
O1 0.00006 0.00271 -0.00017
O2 -0.00521 -0.01634 -0.00044
O3 -0.00511 -0.01227 -0.00382
O4 0.00046 -0.00005 -0.00018
O5 -0.00016 -0.00131 0.00210
O6 -0.00659 -0.01844 0.00162
O7 -0.00635 -0.01094 0.00452
O8 -0.00014 -0.00009 0.00055
O9 -0.00024 -0.00139 -0.00190
O10 -0.00146 0.00851 -0.00010
O11 0.00098 0.00788 -0.00012
O12 -0.00001 0.00044 -0.00054

Li14 moved by 0.00232 0.00234 0.01463
H1 0.00036 -0.00128 -0.00111
H2 0.00049 0.00015 0.00158
H3 0.00082 -0.00034 -0.00119
H4 -0.00032 -0.00017 0.00121
H5 -0.00178 -0.00024 -0.00106
H6 0.00030 0.00014 0.00163
H7 0.00233 0.00074 -0.00089
H8 -0.00060 0.00046 0.00142
H9 -0.00122 0.00022 -0.00111
H10 0.00049 -0.00044 0.00096
H11 -0.00041 0.00133 -0.00074
H12 -0.00014 0.00011 0.00121
Li1 0.00051 -0.00103 0.00082
Li2 0.00027 0.00043 0.00137
Li3 0.00029 -0.00030 0.00104
Li4 0.00166 0.00080 -0.00675
Li5 0.00011 -0.00039 0.00206
Li6 0.00023 0.00050 0.00153
Li7 0.00855 -0.00229 -0.01653
Li8 0.00068 -0.00034 0.00360
Li9 -0.00053 0.00320 0.00203
Li10 0.00053 0.00173 0.00086
Li11 -0.00200 -0.00194 0.02890
Li12 0.00011 -0.00008 -0.00033
Li13 -0.00037 0.00074 0.00149
Li14 -0.01651 -0.01309 -0.09270
Li15 -0.00052 0.00026 0.00189
Li16 0.00014 -0.00008 0.00186
Li17 -0.00039 0.00456 -0.01001
Li18 0.00021 0.00321 0.00206
Li19 0.00083 -0.00091 0.00341
Li20 -0.00125 -0.00173 0.02945
Li21 -0.00009 0.00152 0.00151
Li22 0.00002 -0.00020 0.00112
Li23 0.00017 -0.00041 0.00196
Li24 -0.00041 0.00101 -0.00638
Li25 0.00014 -0.00025 0.00161
Li26 -0.00019 -0.00014 0.00154
Li27 -0.00178 0.00399 -0.01013
Li28 -0.00024 -0.00235 0.00122
Li29 -0.00001 -0.00212 0.00118
Li30 -0.00003 -0.00087 0.00024
N1 0.00056 0.00131 -0.00304
N2 0.00027 -0.00039 -0.00111
N3 0.00056 -0.00081 -0.00369
N4 -0.00224 -0.00007 -0.00164
N5 -0.00120 -0.00041 -0.00166
N6 0.00128 0.00016 -0.00114
O1 -0.00002 -0.00097 -0.00202
O2 0.00423 0.00385 0.02131
O3 -0.00110 0.00679 0.01560
O4 0.00045 -0.00042 -0.00343
O5 0.00087 -0.00145 -0.00461
O6 0.00060 0.00270 0.02063
O7 0.00621 -0.00399 0.01225
O8 -0.00005 -0.00026 -0.00316
O9 -0.00097 0.00229 -0.00417
O10 0.00017 -0.00144 0.00598
O11 -0.00010 -0.00181 0.00548
O12 -0.00010 0.00091 -0.00352

Li14 moved by -0.00232 -0.00234 -0.01463
H1 0.00026 -0.00037 -0.00156
H2 0.00062 -0.00008 0.00091
H3 0.00023 0.00002 -0.00128
H4 -0.00065 -0.00021 0.00166
H5 -0.00127 -0.00040 -0.00193
H6 0.00079 0.00043 0.00087
H7 0.00182 0.00079 -0.00180
H8 -0.00066 0.00010 0.00097
H9 -0.00056 0.00002 -0.00119
H10 0.00058 -0.00044 0.00038
H11 -0.00035 0.00058 -0.00112
H12 -0.00003 0.00079 0.00039
Li1 -0.00053 0.00110 0.00036
Li2 0.00036 0.00039 -0.00201
Li3 -0.00009 0.00033 -0.00162
Li4 -0.00171 -0.00079 0.00607
Li5 0.00001 -0.00012 -0.00137
Li6 -0.00015 -0.00037 -0.00148
Li7 -0.00840 0.00236 0.01687
Li8 -0.00065 0.00055 -0.00291
Li9 0.00066 -0.00342 -0.00180
Li10 -0.00065 -0.00181 -0.00061
Li11 0.00164 0.00176 -0.02937
Li12 -0.00016 -0.00056 -0.00362
Li13 0.00000 -0.00014 -0.00148
Li14 0.01573 0.01199 0.09240
Li15 -0.00045 0.00000 -0.00160
Li16 0.00017 0.00010 -0.00180
Li17 0.00018 -0.00444 0.00983
Li18 -0.00051 -0.00286 -0.00156
Li19 -0.00080 0.00079 -0.00284
Li20 0.00117 0.00137 -0.02830
Li21 0.00054 -0.00133 -0.00006
Li22 -0.00004 -0.00015 -0.00217
Li23 0.00017 -0.00016 -0.00184
Li24 0.00045 -0.00095 0.00595
Li25 0.00017 -0.00026 -0.00206
Li26 0.00019 0.00048 -0.00117
Li27 0.00164 -0.00428 0.01021
Li28 0.00084 0.00201 -0.00079
Li29 0.00008 0.00218 -0.00064
Li30 -0.00004 0.00104 -0.00013
N1 -0.00100 -0.00173 0.00192
N2 0.00022 -0.00057 0.00267
N3 0.00136 0.00194 0.00259
N4 -0.00189 -0.00100 0.00321
N5 -0.00135 -0.00069 0.00160
N6 0.00101 0.00123 0.00351
O1 0.00001 0.00039 0.00172
O2 -0.00337 -0.00220 -0.02087
O3 0.00105 -0.00636 -0.01641
O4 0.00045 -0.00034 0.00308
O5 -0.00092 0.00164 0.00491
O6 -0.00036 -0.00291 -0.02067
O7 -0.00620 0.00384 -0.01327
O8 -0.00024 0.00036 0.00365
O9 0.00072 -0.00213 0.00422
O10 -0.00031 0.00116 -0.00601
O11 0.00001 0.00117 -0.00573
O12 0.00008 0.00023 0.00304

Li15 moved by 0.01500 0.00001 0.00000
H1 0.00270 -0.00214 0.00062
H2 0.00044 -0.00041 0.00127
H3 0.00116 0.00163 0.00245
H4 -0.00033 -0.00024 0.00123
H5 -0.00166 -0.00083 -0.00178
H6 0.00011 0.00076 0.00126
H7 0.00064 0.00105 -0.00133
H8 -0.00115 0.00034 0.00155
H9 -0.00329 -0.00153 -0.00002
H10 0.00090 -0.00009 0.00048
H11 -0.00042 0.00095 -0.00085
H12 -0.00034 0.00024 0.00039
Li1 0.00000 0.00000 0.00046
Li2 0.05454 0.00028 0.00078
Li3 0.00128 0.00053 -0.00069
Li4 -0.00004 0.00000 -0.00039
Li5 0.00287 -0.00050 0.00196
Li6 0.00483 -0.00104 -0.00030
Li7 0.00006 0.00005 0.00014
Li8 0.00003 0.00023 0.00037
Li9 0.00028 -0.00028 0.00013
Li10 -0.00028 -0.00019 0.00013
Li11 -0.00021 -0.00001 0.00014
Li12 0.00077 -0.00068 -0.00220
Li13 -0.00777 -0.00033 -0.00026
Li14 -0.00002 -0.00005 -0.00017
Li15 -0.08554 -0.00200 -0.02013
Li16 -0.00225 -0.00006 -0.00052
Li17 -0.00012 -0.00003 -0.00016
Li18 -0.00014 0.00010 0.00029
Li19 -0.00015 0.00004 0.00049
Li20 0.00012 -0.00007 0.00034
Li21 0.00023 0.00000 0.00078
Li22 -0.00492 0.00100 0.00047
Li23 0.00165 0.00029 0.00048
Li24 0.00003 0.00002 -0.00026
Li25 0.00559 0.00008 -0.00060
Li26 -0.00135 0.00085 -0.00040
Li27 -0.00005 -0.00007 0.00002
Li28 0.00029 -0.00023 0.00009
Li29 -0.00005 0.00011 0.00008
Li30 0.00004 0.00016 -0.00013
N1 -0.00001 -0.00070 -0.00037
N2 0.00490 0.00133 -0.00324
N3 0.00096 0.00026 -0.00078
N4 0.00346 -0.00089 0.00378
N5 -0.00114 0.00043 0.00011
N6 0.00069 0.00050 0.00115
O1 0.00000 0.00074 -0.00025
O2 -0.00007 0.00030 -0.00029
O3 0.00017 0.00001 -0.00002
O4 0.00442 -0.00626 0.00471
O5 -0.00013 0.00101 0.00064
O6 0.00022 0.00002 -0.00006
O7 -0.00013 0.00008 -0.00021
O8 0.01845 0.00681 0.00891
O9 -0.00009 -0.00176 0.00017
O10 -0.00007 -0.00014 0.00012
O11 -0.00005 -0.00029 -0.00002
O12 -0.00023 0.00078 -0.00065

Li15 moved by -0.01500 -0.00001 0.00000
H1 -0.00207 0.00047 -0.00325
H2 0.00067 0.00049 0.00123
H3 -0.00012 -0.00185 -0.00486
H4 -0.00064 -0.00014 0.00164
H5 -0.00139 0.00018 -0.00120
H6 0.00097 -0.00019 0.00125
H7 0.00351 0.00060 -0.00156
H8 -0.00012 0.00022 0.00084
H9 0.00152 0.00170 -0.00242
H10 0.00016 -0.00080 0.00085
H11 -0.00034 0.00096 -0.00101
H12 0.00016 0.00067 0.00121
Li1 -0.00002 0.00007 0.00070
Li2 -0.05400 0.00072 -0.00137
Li3 -0.00109 -0.00049 0.00011
Li4 -0.00001 0.00004 -0.00030
Li5 -0.00274 0.00002 -0.00126
Li6 -0.00475 0.00117 0.00026
Li7 0.00007 0.00000 0.00022
Li8 0.00004 -0.00004 0.00033
Li9 -0.00016 0.00001 0.00010
Li10 0.00016 0.00009 0.00014
Li11 -0.00025 -0.00026 0.00019
Li12 -0.00082 0.00005 -0.00174
Li13 0.00740 0.00091 0.00051
Li14 -0.00003 -0.00010 -0.00010
Li15 0.08511 0.00275 0.02072
Li16 0.00255 0.00011 0.00060
Li17 -0.00011 -0.00002 -0.00009
Li18 -0.00018 0.00030 0.00022
Li19 0.00016 -0.00016 0.00008
Li20 -0.00014 -0.00023 0.00001
Li21 0.00024 0.00021 0.00065
Li22 0.00488 -0.00148 -0.00152
Li23 -0.00131 -0.00087 -0.00039
Li24 0.00001 0.00002 -0.00019
Li25 -0.00528 -0.00070 0.00016
Li26 0.00135 -0.00051 0.00079
Li27 -0.00008 -0.00003 0.00011
Li28 0.00032 -0.00014 0.00032
Li29 0.00013 -0.00002 0.00048
Li30 -0.00012 0.00002 0.00025
N1 -0.00042 0.00032 -0.00076
N2 -0.00488 -0.00206 0.00506
N3 0.00094 0.00085 -0.00034
N4 -0.00703 -0.00049 -0.00165
N5 -0.00141 -0.00154 -0.00014
N6 0.00159 0.00090 0.00121
O1 0.00000 -0.00131 -0.00007
O2 -0.00007 0.00033 -0.00026
O3 0.00017 0.00007 -0.00023
O4 -0.00300 0.00577 -0.00524
O5 0.00004 -0.00078 -0.00030
O6 0.00022 -0.00004 -0.00020
O7 -0.00015 0.00012 -0.00026
O8 -0.01979 -0.00750 -0.00938
O9 -0.00013 0.00188 -0.00009
O10 -0.00007 -0.00012 -0.00018
O11 -0.00004 -0.00037 -0.00020
O12 0.00021 0.00036 0.00016

Li15 moved by 0.00466 0.01426 0.00000
H1 0.00217 -0.00204 0.00368
H2 0.00059 0.00031 0.00124
H3 0.00376 0.00157 -0.00432
H4 -0.00058 0.00007 0.00172
H5 -0.00201 0.00106 -0.00229
H6 0.00081 -0.00024 0.00141
H7 0.00087 0.00568 -0.01134
H8 -0.00056 0.00031 0.00081
H9 -0.00301 -0.00213 0.00289
H10 0.00029 -0.00105 0.00064
H11 -0.00019 0.00090 0.00051
H12 0.00010 0.00067 0.00101
Li1 0.00001 0.00011 0.00077
Li2 0.01734 -0.01321 0.00015
Li3 0.00108 0.00201 -0.00163
Li4 -0.00004 -0.00006 -0.00025
Li5 0.00068 0.00454 0.00042
Li6 0.00250 -0.00415 -0.00040
Li7 0.00006 0.00005 0.00029
Li8 0.00011 -0.00010 0.00038
Li9 0.00002 -0.00081 0.00023
Li10 -0.00002 -0.00070 0.00022
Li11 -0.00031 -0.00034 0.00026
Li12 0.00022 0.00092 -0.00303
Li13 -0.00319 -0.00836 -0.00236
Li14 -0.00001 -0.00005 -0.00002
Li15 -0.02888 -0.05580 -0.01283
Li16 -0.00057 0.00565 0.00589
Li17 -0.00012 0.00003 -0.00010
Li18 -0.00022 0.00034 0.00025
Li19 0.00000 0.00034 0.00079
Li20 -0.00004 0.00022 0.00060
Li21 0.00028 0.00024 0.00069
Li22 -0.00083 0.02046 -0.00027
Li23 0.00114 0.00187 0.00173
Li24 0.00003 0.00007 -0.00020
Li25 0.00236 0.00542 -0.00095
Li26 -0.00106 0.00308 -0.00229
Li27 -0.00005 -0.00013 0.00016
Li28 0.00030 -0.00011 0.00037
Li29 0.00005 0.00035 -0.00002
Li30 -0.00006 0.00039 -0.00023
N1 -0.00031 0.00021 -0.00101
N2 -0.00019 0.00840 0.00308
N3 0.00116 0.00091 -0.00008
N4 -0.00413 0.00947 -0.00106
N5 -0.00144 -0.00116 -0.00015
N6 0.00052 -0.00469 0.00104
O1 0.00007 0.00118 0.00126
O2 -0.00006 0.00045 -0.00069
O3 0.00017 0.00013 -0.00038
O4 -0.00295 0.00560 0.00714
O5 0.00002 0.00162 -0.00173
O6 0.00022 -0.00028 -0.00026
O7 -0.00014 0.00010 -0.00032
O8 0.01292 0.02207 0.00874
O9 -0.00012 -0.00276 0.00005
O10 -0.00007 0.00002 0.00004
O11 -0.00004 -0.00040 -0.00024
O12 0.00118 -0.00808 -0.00016

Li15 moved by -0.00466 -0.01426 0.00000
H1 -0.00159 0.00039 -0.00638
H2 0.00053 -0.00023 0.00127
H3 -0.00268 -0.00181 0.00189
H4 -0.00038 -0.00045 0.00115
H5 -0.00103 -0.00172 -0.00068
H6 0.00028 0.00081 0.00110
H7 0.00334 -0.00408 0.00878
H8 -0.00071 0.00025 0.00158
H9 0.00120 0.00225 -0.00521
H10 0.00077 0.00016 0.00069
H11 -0.00058 0.00103 -0.00235
H12 -0.00028 0.00023 0.00058
Li1 -0.00003 -0.00004 0.00040
Li2 -0.01661 0.01398 -0.00084
Li3 -0.00090 -0.00199 0.00105
Li4 -0.00001 0.00010 -0.00043
Li5 -0.00055 -0.00506 0.00026
Li6 -0.00243 0.00426 0.00048
Li7 0.00008 0.00000 0.00006
Li8 -0.00004 0.00029 0.00032
Li9 0.00010 0.00053 0.00000
Li10 -0.00010 0.00060 0.00005
Li11 -0.00015 0.00007 0.00007
Li12 -0.00027 -0.00154 -0.00090
Li13 0.00282 0.00890 0.00262
Li14 -0.00003 -0.00010 -0.00024
Li15 0.02864 0.05560 0.01443
Li16 0.00088 -0.00565 -0.00596
Li17 -0.00011 -0.00008 -0.00015
Li18 -0.00010 0.00006 0.00026
Li19 0.00001 -0.00046 -0.00022
Li20 0.00001 -0.00051 -0.00026
Li21 0.00019 -0.00003 0.00074
Li22 0.00077 -0.02030 -0.00080
Li23 -0.00081 -0.00241 -0.00165
Li24 0.00002 -0.00003 -0.00025
Li25 -0.00214 -0.00595 0.00048
Li26 0.00108 -0.00273 0.00263
Li27 -0.00008 0.00002 -0.00002
Li28 0.00031 -0.00025 0.00005
Li29 0.00003 -0.00027 0.00059
Li30 -0.00002 -0.00021 0.00036
N1 -0.00012 -0.00059 -0.00012
N2 0.00050 -0.00919 -0.00138
N3 0.00074 0.00020 -0.00104
N4 0.00013 -0.01062 0.00269
N5 -0.00111 0.00006 0.00011
N6 0.00177 0.00609 0.00128
O1 -0.00007 -0.00174 -0.00159
O2 -0.00007 0.00019 0.00014
O3 0.00017 -0.00005 0.00011
O4 0.00441 -0.00554 -0.00793
O5 -0.00012 -0.00140 0.00204
O6 0.00022 0.00026 -0.00001
O7 -0.00015 0.00010 -0.00016
O8 -0.01446 -0.02281 -0.00951
O9 -0.00010 0.00288 0.00004
O10 -0.00008 -0.00027 -0.00011
O11 -0.00005 -0.00026 0.00001
O12 -0.00121 0.00921 -0.00026

Li15 moved by 0.00232 0.00234 0.01463
H1 0.00293 -0.00297 0.00530
H2 0.00018 -0.00014 0.00137
H3 0.00427 -0.00037 -0.00058
H4 -0.00047 0.00032 0.00167
H5 -0.00160 -0.00092 -0.00190
H6 0.00026 0.00019 0.00173
H7 0.00279 -0.00763 0.00517
H8 -0.00054 0.00000 0.00183
H9 -0.00135 0.00551 0.01021
H10 0.00037 -0.00016 0.00131
H11 -0.00014 0.00145 0.00086
H12 0.00008 0.00052 0.00110
Li1 0.00015 0.00028 0.00229
Li2 0.00878 -0.00182 -0.01685
Li3 0.00013 -0.00072 0.00000
Li4 -0.00003 0.00001 0.00143
Li5 -0.00111 0.00091 -0.00630
Li6 0.00077 -0.00122 0.00331
Li7 0.00007 0.00009 0.00193
Li8 -0.00005 0.00018 0.00215
Li9 0.00002 -0.00038 0.00195
Li10 -0.00002 -0.00028 0.00214
Li11 -0.00033 -0.00023 0.00198
Li12 0.00010 -0.00121 -0.00074
Li13 -0.00101 -0.00388 0.02877
Li14 -0.00003 -0.00001 0.00162
Li15 -0.03335 -0.01607 -0.09287
Li16 -0.00033 0.00641 0.00337
Li17 -0.00012 -0.00007 0.00158
Li18 -0.00009 0.00004 0.00204
Li19 0.00016 0.00046 0.00195
Li20 -0.00018 0.00032 0.00178
Li21 0.00018 -0.00006 0.00236
Li22 0.00018 0.00340 -0.00952
Li23 0.00083 0.00170 0.00122
Li24 0.00003 -0.00003 0.00147
Li25 0.00165 0.00054 -0.00814
Li26 -0.00003 -0.00153 0.00091
Li27 -0.00006 -0.00006 0.00183
Li28 0.00032 -0.00012 0.00185
Li29 -0.00010 -0.00019 0.00165
Li30 0.00008 -0.00013 0.00143
N1 0.00000 -0.00065 -0.00286
N2 -0.00406 0.00048 0.00983
N3 0.00088 0.00075 -0.00318
N4 0.00265 0.00294 0.01275
N5 -0.00114 -0.00024 -0.00207
N6 0.00064 0.00035 0.00403
O1 -0.00061 0.00183 -0.00406
O2 -0.00004 0.00017 -0.00388
O3 0.00017 -0.00005 -0.00366
O4 0.00561 0.00766 0.01554
O5 0.00097 -0.00102 -0.00515
O6 0.00022 -0.00010 -0.00344
O7 -0.00016 0.00016 -0.00370
O8 0.01134 0.00864 0.02890
O9 -0.00020 -0.00089 -0.00212
O10 -0.00009 0.00011 -0.00345
O11 -0.00003 -0.00032 -0.00351
O12 0.00028 -0.00182 0.00526

Li15 moved by -0.00232 -0.00234 -0.01463
H1 -0.00223 0.00132 -0.00786
H2 0.00094 0.00021 0.00113
H3 -0.00317 0.00011 -0.00180
H4 -0.00049 -0.00070 0.00120
H5 -0.00144 0.00027 -0.00109
H6 0.00083 0.00037 0.00079
H7 0.00142 0.00901 -0.00784
H8 -0.00073 0.00056 0.00057
H9 -0.00048 -0.00515 -0.01228
H10 0.00069 -0.00072 0.00002
H11 -0.00062 0.00046 -0.00271
H12 -0.00026 0.00039 0.00049
Li1 -0.00017 -0.00021 -0.00112
Li2 -0.00811 0.00259 0.01618
Li3 0.00005 0.00076 -0.00056
Li4 -0.00002 0.00003 -0.00212
Li5 0.00123 -0.00144 0.00697
Li6 -0.00071 0.00135 -0.00325
Li7 0.00007 -0.00004 -0.00157
Li8 0.00012 0.00002 -0.00145
Li9 0.00010 0.00011 -0.00173
Li10 -0.00010 0.00019 -0.00189
Li11 -0.00013 -0.00004 -0.00165
Li12 -0.00015 0.00058 -0.00322
Li13 0.00069 0.00463 -0.02954
Li14 -0.00002 -0.00014 -0.00189
Li15 0.03363 0.01772 0.09432
Li16 0.00063 -0.00651 -0.00334
Li17 -0.00011 0.00002 -0.00183
Li18 -0.00023 0.00036 -0.00154
Li19 -0.00016 -0.00059 -0.00138
Li20 0.00016 -0.00063 -0.00143
Li21 0.00028 0.00026 -0.00093
Li22 -0.00022 -0.00387 0.00841
Li23 -0.00050 -0.00228 -0.00109
Li24 0.00002 0.00007 -0.00192
Li25 -0.00134 -0.00101 0.00769
Li26 0.00004 0.00189 -0.00051
Li27 -0.00007 -0.00004 -0.00170
Li28 0.00028 -0.00024 -0.00143
Li29 0.00018 0.00028 -0.00108
Li30 -0.00017 0.00032 -0.00130
N1 -0.00043 0.00027 0.00174
N2 0.00412 -0.00110 -0.00803
N3 0.00102 0.00037 0.00206
N4 -0.00622 -0.00450 -0.01055
N5 -0.00141 -0.00086 0.00205
N6 0.00165 0.00103 -0.00165
O1 0.00064 -0.00243 0.00375
O2 -0.00009 0.00046 0.00334
O3 0.00017 0.00012 0.00340
O4 -0.00463 -0.00830 -0.01612
O5 -0.00110 0.00128 0.00551
O6 0.00022 0.00009 0.00318
O7 -0.00013 0.00003 0.00323
O8 -0.01325 -0.00981 -0.02985
O9 -0.00002 0.00102 0.00217
O10 -0.00006 -0.00038 0.00339
O11 -0.00006 -0.00034 0.00329
O12 -0.00032 0.00295 -0.00576

Li16 moved by 0.01500 0.00001 0.00000
H1 0.00051 -0.00080 -0.00166
H2 0.00053 0.00002 0.00125
H3 0.00053 -0.00011 -0.00109
H4 -0.00050 -0.00016 0.00143
H5 -0.00175 -0.00011 -0.00145
H6 0.00053 0.00030 0.00127
H7 0.00186 0.00098 -0.00139
H8 -0.00066 0.00026 0.00120
H9 -0.00088 0.00018 -0.00129
H10 0.00054 -0.00044 0.00067
H11 -0.00018 0.00098 -0.00061
H12 -0.00008 0.00045 0.00079
Li1 -0.00002 0.00005 0.00057
Li2 0.00197 0.00000 -0.00054
Li3 -0.00590 -0.00051 -0.00101
Li4 -0.00009 0.00013 -0.00054
Li5 -0.00235 -0.00019 0.00042
Li6 0.00393 0.00065 0.00095
Li7 -0.00006 -0.00022 0.00018
Li8 0.00002 0.00007 0.00036
Li9 0.00110 0.00045 -0.00013
Li10 -0.00120 0.00060 -0.00015
Li11 -0.00022 -0.00016 0.00017
Li12 0.00015 -0.00030 -0.00197
Li13 -0.00617 -0.00041 0.00075
Li14 0.00010 -0.00030 -0.00013
Li15 -0.00289 0.00014 0.00002
Li16 -0.08627 0.03199 -0.00047
Li17 -0.00005 0.00008 0.00007
Li18 -0.00015 0.00021 0.00026
Li19 -0.00502 -0.00111 0.00034
Li20 0.00304 -0.00152 0.00015
Li21 0.00022 0.00011 0.00073
Li22 0.00164 -0.00061 -0.00029
Li23 0.05184 -0.00139 -0.00010
Li24 -0.00003 0.00012 -0.00005
Li25 0.00788 0.00055 -0.00013
Li26 0.00389 0.00069 -0.00074
Li27 -0.00001 0.00006 -0.00012
Li28 0.00031 -0.00016 0.00020
Li29 0.00108 0.00063 0.00052
Li30 -0.00117 0.00075 0.00038
N1 -0.00018 -0.00024 -0.00056
N2 -0.00006 0.00092 0.00078
N3 0.00095 0.00059 -0.00057
N4 -0.00268 -0.00152 0.00054
N5 -0.00127 -0.00053 -0.00001
N6 0.00052 -0.00028 0.00143
O1 -0.00001 -0.00003 -0.00016
O2 -0.00007 0.00110 -0.00011
O3 0.00017 0.00006 -0.00003
O4 0.00033 -0.00102 -0.00018
O5 0.00205 -0.00668 0.00839
O6 0.00021 0.00076 -0.00031
O7 -0.00014 0.00011 -0.00034
O8 0.01559 -0.00769 -0.00405
O9 0.00158 -0.00682 -0.00833
O10 -0.00008 -0.00186 -0.00003
O11 -0.00004 -0.00037 -0.00011
O12 0.01693 -0.00830 0.00472

Li16 moved by -0.01500 -0.00001 0.00000
H1 0.00010 -0.00085 -0.00102
H2 0.00058 0.00006 0.00125
H3 0.00051 -0.00022 -0.00138
H4 -0.00046 -0.00021 0.00144
H5 -0.00130 -0.00054 -0.00154
H6 0.00056 0.00027 0.00125
H7 0.00229 0.00055 -0.00130
H8 -0.00062 0.00030 0.00120
H9 -0.00090 0.00006 -0.00101
H10 0.00053 -0.00044 0.00066
H11 -0.00059 0.00093 -0.00125
H12 -0.00009 0.00045 0.00081
Li1 -0.00001 0.00002 0.00060
Li2 -0.00135 0.00085 -0.00009
Li3 0.00608 0.00073 0.00047
Li4 0.00004 -0.00009 -0.00015
Li5 0.00248 -0.00028 0.00023
Li6 -0.00385 -0.00045 -0.00091
Li7 0.00020 0.00026 0.00018
Li8 0.00005 0.00012 0.00035
Li9 -0.00098 -0.00073 0.00035
Li10 0.00109 -0.00071 0.00043
Li11 -0.00024 -0.00011 0.00016
Li12 -0.00019 -0.00033 -0.00198
Li13 0.00582 0.00082 -0.00070
Li14 -0.00014 0.00015 -0.00013
Li15 0.00192 0.00008 0.00023
Li16 0.08658 -0.03197 -0.00045
Li17 -0.00017 -0.00014 -0.00032
Li18 -0.00017 0.00019 0.00025
Li19 0.00503 0.00099 0.00037
Li20 -0.00307 0.00123 0.00015
Li21 0.00024 0.00010 0.00071
Li22 -0.00167 0.00024 -0.00075
Li23 -0.05150 0.00083 -0.00011
Li24 0.00008 -0.00008 -0.00040
Li25 -0.00757 -0.00106 -0.00017
Li26 -0.00389 -0.00042 0.00111
Li27 -0.00013 -0.00016 0.00026
Li28 0.00030 -0.00020 0.00022
Li29 -0.00100 -0.00055 0.00004
Li30 0.00109 -0.00057 -0.00024
N1 -0.00024 -0.00014 -0.00057
N2 0.00055 -0.00188 0.00078
N3 0.00095 0.00052 -0.00055
N4 -0.00144 0.00044 0.00103
N5 -0.00128 -0.00057 -0.00003
N6 0.00176 0.00168 0.00094
O1 0.00001 -0.00054 -0.00017
O2 -0.00006 -0.00047 -0.00045
O3 0.00017 0.00002 -0.00023
O4 0.00056 0.00027 -0.00017
O5 -0.00179 0.00697 -0.00816
O6 0.00022 -0.00078 0.00004
O7 -0.00014 0.00008 -0.00014
O8 -0.01702 0.00884 0.00517
O9 -0.00216 0.00689 0.00831
O10 -0.00007 0.00160 -0.00003
O11 -0.00004 -0.00029 -0.00012
O12 -0.01582 0.00838 -0.00458

Li16 moved by 0.00466 0.01426 0.00000
H1 0.00026 -0.00049 -0.00187
H2 0.00045 -0.00005 0.00116
H3 0.00052 -0.00004 -0.00142
H4 -0.00056 -0.00009 0.00142
H5 -0.00133 -0.00082 -0.00182
H6 0.00047 0.00037 0.00129
H7 0.00227 0.00027 -0.00104
H8 -0.00074 0.00020 0.00129
H9 -0.00090 0.00024 -0.00097
H10 0.00057 -0.00036 0.00071
H11 -0.00043 0.00129 -0.00039
H12 -0.00005 0.00054 0.00074
Li1 -0.00001 0.00010 0.00052
Li2 0.00029 0.00274 0.00110
Li3 -0.00299 0.02450 0.00399
Li4 -0.00003 0.00033 -0.00070
Li5 -0.00075 0.00547 -0.00500
Li6 0.00175 0.00542 -0.00031
Li7 0.00004 -0.00062 0.00019
Li8 0.00001 0.00004 0.00039
Li9 0.00096 0.00176 -0.00112
Li10 -0.00110 0.00228 -0.00191
Li11 -0.00021 -0.00019 0.00019
Li12 0.00016 -0.00090 -0.00198
Li13 -0.00342 0.02542 -0.00432
Li14 -0.00001 -0.00070 -0.00013
Li15 -0.00135 0.00583 0.00556
Li16 0.00369 -0.07564 0.00010
Li17 -0.00011 0.00028 0.00025
Li18 -0.00013 0.00018 0.00029
Li19 -0.00254 -0.00671 0.00038
Li20 0.00222 -0.00429 0.00018
Li21 0.00021 0.00007 0.00075
Li22 -0.00007 0.00217 -0.00192
Li23 0.01686 -0.01496 0.00006
Li24 0.00003 0.00031 0.00011
Li25 0.00216 -0.00549 -0.00024
Li26 0.00164 0.00552 0.00050
Li27 -0.00007 0.00026 -0.00030
Li28 0.00030 -0.00011 0.00014
Li29 0.00095 0.00195 0.00151
Li30 -0.00110 0.00238 0.00204
N1 -0.00012 -0.00041 -0.00055
N2 0.00053 -0.00246 0.00078
N3 0.00095 0.00067 -0.00068
N4 -0.00239 -0.00031 -0.00095
N5 -0.00127 -0.00048 0.00009
N6 0.00082 0.00090 0.00291
O1 0.00081 -0.00742 -0.00013
O2 -0.00017 0.00161 0.00115
O3 0.00017 0.00013 0.00010
O4 -0.00134 -0.01115 -0.00019
O5 -0.00613 0.00318 0.01351
O6 0.00010 0.00127 -0.00157
O7 -0.00015 0.00022 -0.00049
O8 -0.00190 0.01823 0.00122
O9 -0.00642 0.00262 -0.01355
O10 -0.00005 -0.00281 -0.00003
O11 -0.00004 -0.00056 -0.00010
O12 -0.00147 0.01849 -0.00109

Li16 moved by -0.00466 -0.01426 0.00000
H1 0.00035 -0.00116 -0.00081
H2 0.00066 0.00012 0.00134
H3 0.00053 -0.00029 -0.00105
H4 -0.00041 -0.00029 0.00146
H5 -0.00172 0.00018 -0.00117
H6 0.00061 0.00020 0.00123
H7 0.00188 0.00126 -0.00166
H8 -0.00054 0.00036 0.00110
H9 -0.00088 0.00000 -0.00132
H10 0.00050 -0.00052 0.00062
H11 -0.00034 0.00062 -0.00146
H12 -0.00013 0.00036 0.00085
Li1 -0.00001 -0.00003 0.00065
Li2 0.00036 -0.00193 -0.00172
Li3 0.00333 -0.02503 -0.00473
Li4 -0.00002 -0.00029 0.00002
Li5 0.00092 -0.00603 0.00580
Li6 -0.00160 -0.00528 0.00033
Li7 0.00009 0.00067 0.00017
Li8 0.00006 0.00015 0.00032
Li9 -0.00084 -0.00205 0.00134
Li10 0.00099 -0.00238 0.00215
Li11 -0.00025 -0.00008 0.00015
Li12 -0.00020 0.00026 -0.00198
Li13 0.00290 -0.02425 0.00417
Li14 -0.00003 0.00055 -0.00013
Li15 0.00032 -0.00554 -0.00516
Li16 -0.00338 0.07565 -0.00001
Li17 -0.00012 -0.00033 -0.00049
Li18 -0.00019 0.00023 0.00022
Li19 0.00255 0.00659 0.00035
Li20 -0.00224 0.00400 0.00018
Li21 0.00025 0.00013 0.00069
Li22 0.00001 -0.00250 0.00089
Li23 -0.01651 0.01440 0.00004
Li24 0.00001 -0.00027 -0.00055
Li25 -0.00185 0.00498 -0.00024
Li26 -0.00171 -0.00519 -0.00015
Li27 -0.00007 -0.00037 0.00044
Li28 0.00031 -0.00025 0.00028
Li29 -0.00086 -0.00186 -0.00095
Li30 0.00101 -0.00220 -0.00193
N1 -0.00030 0.00003 -0.00058
N2 -0.00004 0.00150 0.00077
N3 0.00095 0.00044 -0.00044
N4 -0.00174 -0.00074 0.00251
N5 -0.00129 -0.00062 -0.00013
N6 0.00148 0.00048 -0.00055
O1 -0.00081 0.00685 -0.00015
O2 0.00004 -0.00098 -0.00171
O3 0.00017 -0.00006 -0.00037
O4 0.00223 0.01040 -0.00020
O5 0.00622 -0.00253 -0.01335
O6 0.00033 -0.00129 0.00130
O7 -0.00014 -0.00003 0.00001
O8 0.00124 -0.01781 -0.00055
O9 0.00603 -0.00291 0.01347
O10 -0.00009 0.00255 -0.00004
O11 -0.00004 -0.00010 -0.00013
O12 0.00182 -0.01768 0.00079

Li16 moved by 0.00232 0.00234 0.01463
H1 0.00035 -0.00090 -0.00209
H2 0.00045 -0.00006 0.00165
H3 0.00073 -0.00041 -0.00101
H4 -0.00023 -0.00008 0.00158
H5 -0.00162 -0.00054 -0.00020
H6 0.00026 0.00021 0.00142
H7 0.00220 0.00086 0.00003
H8 -0.00056 0.00035 0.00162
H9 -0.00110 0.00041 -0.00090
H10 0.00058 -0.00015 0.00098
H11 -0.00040 0.00115 -0.00143
H12 -0.00013 0.00018 0.00110
Li1 0.00010 0.00012 0.00226
Li2 0.00035 0.00243 -0.00002
Li3 -0.00200 0.00866 -0.00863
Li4 -0.00007 -0.00015 0.00114
Li5 0.00022 -0.00564 0.00187
Li6 -0.00032 0.00034 -0.00585
Li7 0.00005 -0.00011 0.00208
Li8 -0.00003 0.00016 0.00207
Li9 -0.00026 -0.00092 0.00052
Li10 0.00042 -0.00156 0.00112
Li11 -0.00034 -0.00025 0.00189
Li12 0.00003 -0.00041 -0.00012
Li13 -0.00037 -0.00024 -0.00969
Li14 -0.00001 -0.00020 0.00170
Li15 -0.00144 0.00741 0.00346
Li16 -0.00811 -0.00896 -0.04349
Li17 -0.00015 0.00027 0.00152
Li18 -0.00015 0.00023 0.00206
Li19 -0.00094 -0.00123 0.01934
Li20 0.00067 -0.00097 0.00302
Li21 0.00022 0.00012 0.00240
Li22 0.00029 -0.00151 -0.00064
Li23 0.00825 -0.00281 -0.01487
Li24 0.00007 0.00030 0.00141
Li25 0.00134 -0.00105 0.00364
Li26 0.00171 0.00177 -0.00576
Li27 -0.00003 -0.00022 0.00155
Li28 0.00037 -0.00027 0.00188
Li29 0.00088 0.00157 0.00113
Li30 -0.00110 0.00245 0.00176
N1 -0.00019 -0.00022 -0.00276
N2 0.00026 -0.00067 -0.00005
N3 0.00077 0.00019 -0.00297
N4 -0.00324 -0.00220 -0.00253
N5 -0.00110 -0.00016 -0.00238
N6 0.00206 0.00221 -0.00150
O1 0.00013 -0.00142 0.00494
O2 -0.00028 0.00180 -0.00402
O3 0.00016 0.00016 -0.00354
O4 0.00014 -0.00222 0.00610
O5 0.00752 0.01002 0.00709
O6 0.00039 -0.00090 -0.00437
O7 -0.00015 0.00004 -0.00373
O8 -0.00445 0.00628 0.02172
O9 -0.00945 -0.01047 0.00059
O10 -0.00007 -0.00075 -0.00275
O11 -0.00003 -0.00039 -0.00339
O12 0.00715 -0.00152 0.02191

Li16 moved by -0.00232 -0.00234 -0.01463
H1 0.00026 -0.00074 -0.00061
H2 0.00066 0.00014 0.00085
H3 0.00032 0.00008 -0.00145
H4 -0.00074 -0.00029 0.00129
H5 -0.00143 -0.00011 -0.00277
H6 0.00082 0.00036 0.00109
H7 0.00195 0.00068 -0.00269
H8 -0.00071 0.00021 0.00078
H9 -0.00068 -0.00017 -0.00139
H10 0.00048 -0.00073 0.00035
H11 -0.00037 0.00076 -0.00044
H12 -0.00005 0.00072 0.00050
Li1 -0.00012 -0.00005 -0.00109
Li2 0.00029 -0.00159 -0.00066
Li3 0.00219 -0.00853 0.00818
Li4 0.00003 0.00019 -0.00182
Li5 -0.00009 0.00506 -0.00123
Li6 0.00039 -0.00024 0.00591
Li7 0.00008 0.00016 -0.00172
Li8 0.00011 0.00003 -0.00136
Li9 0.00037 0.00065 -0.00028
Li10 -0.00053 0.00148 -0.00084
Li11 -0.00012 -0.00002 -0.00155
Li12 -0.00007 -0.00023 -0.00382
Li13 0.00002 0.00065 0.00973
Li14 -0.00003 0.00005 -0.00196
Li15 0.00043 -0.00700 -0.00316
Li16 0.00865 0.00920 0.04443
Li17 -0.00008 -0.00032 -0.00176
Li18 -0.00017 0.00018 -0.00155
Li19 0.00098 0.00115 -0.01929
Li20 -0.00071 0.00068 -0.00268
Li21 0.00024 0.00008 -0.00096
Li22 -0.00032 0.00115 -0.00045
Li23 -0.00800 0.00225 0.01513
Li24 -0.00003 -0.00026 -0.00185
Li25 -0.00097 0.00052 -0.00411
Li26 -0.00171 -0.00140 0.00617
Li27 -0.00012 0.00012 -0.00141
Li28 0.00024 -0.00009 -0.00145
Li29 -0.00079 -0.00150 -0.00056
Li30 0.00101 -0.00230 -0.00164
N1 -0.00023 -0.00017 0.00163
N2 0.00023 -0.00030 0.00163
N3 0.00113 0.00092 0.00184
N4 -0.00092 0.00107 0.00407
N5 -0.00145 -0.00094 0.00233
N6 0.00024 -0.00078 0.00386
O1 -0.00014 0.00087 -0.00531
O2 0.00016 -0.00118 0.00347
O3 0.00018 -0.00008 0.00326
O4 0.00075 0.00145 -0.00641
O5 -0.00755 -0.00973 -0.00712
O6 0.00002 0.00089 0.00411
O7 -0.00014 0.00016 0.00324
O8 0.00380 -0.00586 -0.02109
O9 0.00905 0.01039 -0.00106
O10 -0.00007 0.00050 0.00266
O11 -0.00006 -0.00027 0.00315
O12 -0.00687 0.00228 -0.02227

Li17 moved by 0.01500 0.00001 0.00000
H1 0.00030 -0.00080 -0.00134
H2 0.00037 -0.00012 0.00147
H3 0.00052 -0.00016 -0.00124
H4 -0.00046 -0.00021 0.00167
H5 -0.00153 -0.00033 -0.00149
H6 0.00057 0.00026 0.00101
H7 0.00207 0.00076 -0.00135
H8 -0.00082 0.00012 0.00097
H9 -0.00089 0.00012 -0.00115
H10 0.00082 -0.00026 0.00048
H11 -0.00039 0.00098 -0.00092
H12 0.00020 0.00063 0.00098
Li1 -0.00138 0.00077 0.00085
Li2 0.00032 0.00041 -0.00032
Li3 0.00030 0.00010 -0.00031
Li4 -0.00638 0.00022 -0.00106
Li5 0.00007 -0.00025 0.00035
Li6 0.00014 0.00003 0.00016
Li7 0.00422 0.00026 0.00127
Li8 0.00145 0.00055 0.00012
Li9 0.00134 -0.00070 0.00052
Li10 -0.00148 -0.00064 0.00061
Li11 -0.00159 0.00058 -0.00009
Li12 0.00004 -0.00041 -0.00198
Li13 -0.00029 0.00027 0.00014
Li14 -0.00639 -0.00021 0.00059
Li15 -0.00049 0.00013 0.00014
Li16 0.00022 -0.00001 -0.00002
Li17 -0.08344 0.01041 -0.00025
Li18 -0.00749 -0.00052 0.00043
Li19 0.00119 -0.00062 -0.00017
Li20 -0.00141 -0.00076 -0.00031
Li21 0.00410 -0.00119 0.00066
Li22 -0.00003 -0.00016 -0.00053
Li23 0.00007 -0.00033 -0.00009
Li24 0.05491 -0.00023 -0.00026
Li25 0.00015 -0.00027 -0.00023
Li26 -0.00019 0.00025 0.00020
Li27 0.00408 0.00006 -0.00102
Li28 0.00169 0.00026 0.00042
Li29 -0.00730 0.00076 0.00012
Li30 0.00479 0.00120 0.00018
N1 -0.00061 -0.00180 -0.00056
N2 0.00025 -0.00048 0.00078
N3 0.00085 0.00129 -0.00040
N4 -0.00206 -0.00054 0.00081
N5 -0.00139 0.00018 -0.00018
N6 0.00115 0.00068 0.00116
O1 0.00004 -0.00126 0.00022
O2 0.00011 -0.00006 -0.00031
O3 0.00006 0.00040 -0.00010
O4 0.00045 -0.00036 -0.00023
O5 -0.00012 0.00181 0.00013
O6 0.01188 -0.00156 -0.00170
O7 0.00784 -0.00234 0.00202
O8 -0.00014 0.00000 0.00025
O9 -0.00006 -0.00090 -0.00034
O10 0.01293 -0.00285 0.00255
O11 0.00667 -0.00362 -0.00327
O12 0.00000 0.00059 -0.00017

Li17 moved by -0.01500 -0.00001 0.00000
H1 0.00031 -0.00085 -0.00133
H2 0.00074 0.00020 0.00103
H3 0.00052 -0.00016 -0.00123
H4 -0.00051 -0.00017 0.00120
H5 -0.00152 -0.00032 -0.00150
H6 0.00051 0.00030 0.00150
H7 0.00208 0.00077 -0.00134
H8 -0.00045 0.00044 0.00142
H9 -0.00089 0.00012 -0.00115
H10 0.00025 -0.00062 0.00085
H11 -0.00038 0.00093 -0.00094
H12 -0.00037 0.00027 0.00061
Li1 0.00135 -0.00069 0.00033
Li2 0.00030 0.00041 -0.00032
Li3 -0.00011 -0.00007 -0.00026
Li4 0.00633 0.00001 0.00038
Li5 0.00005 -0.00027 0.00034
Li6 -0.00007 0.00010 -0.00011
Li7 -0.00408 -0.00013 -0.00091
Li8 -0.00137 -0.00034 0.00057
Li9 -0.00122 0.00041 -0.00028
Li10 0.00137 0.00055 -0.00035
Li11 0.00114 -0.00086 0.00044
Li12 -0.00008 -0.00022 -0.00197
Li13 -0.00008 0.00033 -0.00013
Li14 0.00635 -0.00013 -0.00085
Li15 -0.00047 0.00013 0.00015
Li16 0.00009 0.00003 0.00007
Li17 0.08321 -0.01047 -0.00032
Li18 0.00717 0.00093 0.00030
Li19 -0.00118 0.00051 0.00075
Li20 0.00138 0.00046 0.00065
Li21 -0.00364 0.00139 0.00070
Li22 0.00000 -0.00019 -0.00053
Li23 0.00027 -0.00023 0.00020
Li24 -0.05486 0.00027 -0.00025
Li25 0.00016 -0.00024 -0.00023
Li26 0.00020 0.00010 0.00018
Li27 -0.00422 -0.00024 0.00115
Li28 -0.00108 -0.00063 -0.00002
Li29 0.00739 -0.00067 0.00023
Li30 -0.00487 -0.00102 0.00005
N1 0.00019 0.00141 -0.00057
N2 0.00024 -0.00048 0.00078
N3 0.00105 -0.00018 -0.00073
N4 -0.00207 -0.00053 0.00076
N5 -0.00116 -0.00128 0.00014
N6 0.00114 0.00071 0.00121
O1 -0.00004 0.00070 -0.00055
O2 -0.00025 0.00069 -0.00025
O3 0.00027 -0.00033 -0.00017
O4 0.00044 -0.00039 -0.00011
O5 0.00003 -0.00158 0.00020
O6 -0.01218 0.00212 0.00197
O7 -0.00753 0.00288 -0.00286
O8 -0.00015 0.00011 0.00024
O9 -0.00017 0.00102 0.00041
O10 -0.01230 0.00196 -0.00204
O11 -0.00735 0.00265 0.00270
O12 -0.00002 0.00054 -0.00031

Li17 moved by 0.00466 0.01426 0.00000
H1 0.00029 -0.00074 -0.00138
H2 0.00041 -0.00036 0.00128
H3 0.00054 -0.00012 -0.00123
H4 -0.00046 -0.00012 0.00177
H5 -0.00153 -0.00036 -0.00146
H6 0.00057 0.00035 0.00091
H7 0.00207 0.00073 -0.00137
H8 -0.00078 -0.00011 0.00117
H9 -0.00086 0.00018 -0.00115
H10 0.00087 0.00000 0.00069
H11 -0.00040 0.00104 -0.00090
H12 0.00025 0.00089 0.00077
Li1 -0.00090 0.00333 0.00327
Li2 0.00032 0.00046 -0.00038
Li3 0.00033 -0.00062 -0.00028
Li4 -0.00223 0.02627 -0.00062
Li5 0.00004 -0.00032 0.00038
Li6 0.00016 0.00036 -0.00025
Li7 0.00157 0.00525 0.00060
Li8 0.00106 0.00209 -0.00103
Li9 -0.00010 0.00165 -0.00104
Li10 0.00007 0.00269 -0.00233
Li11 -0.00110 0.00320 -0.00259
Li12 -0.00012 -0.00074 -0.00198
Li13 -0.00030 0.00061 -0.00027
Li14 -0.00242 0.02691 0.00025
Li15 -0.00049 0.00018 0.00009
Li16 0.00028 0.00027 0.00024
Li17 -0.01609 -0.07806 0.00143
Li18 -0.00312 -0.00848 0.00039
Li19 -0.00018 0.00162 0.00140
Li20 0.00010 0.00254 0.00265
Li21 0.00271 -0.00410 0.00072
Li22 0.00001 -0.00023 -0.00051
Li23 0.00005 0.00004 0.00032
Li24 0.01717 -0.01461 -0.00023
Li25 0.00018 -0.00025 -0.00019
Li26 -0.00025 -0.00045 0.00017
Li27 0.00133 0.00512 -0.00028
Li28 0.00132 0.00178 0.00155
Li29 -0.00153 -0.00822 0.00011
Li30 0.00035 -0.00385 0.00008
N1 -0.00060 -0.00265 -0.00055
N2 0.00021 -0.00060 0.00079
N3 0.00071 0.00162 0.00047
N4 -0.00204 -0.00052 0.00090
N5 -0.00153 0.00051 -0.00103
N6 0.00116 0.00075 0.00107
O1 -0.00012 0.00062 0.00198
O2 -0.00134 -0.00853 -0.00028
O3 0.00126 -0.00808 -0.00009
O4 0.00045 -0.00022 0.00004
O5 0.00000 -0.00170 0.00020
O6 0.00264 0.01540 -0.00102
O7 -0.00034 0.01140 0.00479
O8 -0.00015 -0.00028 0.00029
O9 -0.00022 0.00101 -0.00206
O10 0.00216 0.01546 0.00064
O11 -0.00159 0.00938 -0.00651
O12 0.00000 0.00076 -0.00047

Li17 moved by -0.00466 -0.01426 0.00000
H1 0.00032 -0.00091 -0.00130
H2 0.00070 0.00043 0.00121
H3 0.00050 -0.00021 -0.00124
H4 -0.00051 -0.00025 0.00110
H5 -0.00152 -0.00028 -0.00152
H6 0.00052 0.00022 0.00160
H7 0.00208 0.00081 -0.00132
H8 -0.00049 0.00067 0.00123
H9 -0.00092 0.00007 -0.00115
H10 0.00019 -0.00088 0.00064
H11 -0.00037 0.00088 -0.00095
H12 -0.00043 0.00001 0.00082
Li1 0.00086 -0.00327 -0.00214
Li2 0.00031 0.00036 -0.00026
Li3 -0.00014 0.00066 -0.00029
Li4 0.00230 -0.02691 -0.00009
Li5 0.00008 -0.00020 0.00031
Li6 -0.00009 -0.00024 0.00031
Li7 -0.00138 -0.00519 -0.00026
Li8 -0.00099 -0.00190 0.00171
Li9 0.00020 -0.00192 0.00129
Li10 -0.00016 -0.00278 0.00265
Li11 0.00065 -0.00346 0.00288
Li12 0.00008 0.00010 -0.00198
Li13 -0.00006 -0.00001 0.00029
Li14 0.00225 -0.02639 -0.00053
Li15 -0.00048 0.00007 0.00020
Li16 0.00003 -0.00025 -0.00019
Li17 0.01583 0.07796 -0.00071
Li18 0.00280 0.00888 0.00036
Li19 0.00021 -0.00175 -0.00081
Li20 -0.00015 -0.00284 -0.00225
Li21 -0.00224 0.00431 0.00074
Li22 -0.00004 -0.00012 -0.00055
Li23 0.00029 -0.00060 -0.00021
Li24 -0.01712 0.01465 -0.00025
Li25 0.00013 -0.00025 -0.00026
Li26 0.00025 0.00080 0.00020
Li27 -0.00152 -0.00524 0.00040
Li28 -0.00071 -0.00213 -0.00115
Li29 0.00162 0.00830 0.00022
Li30 -0.00043 0.00403 0.00004
N1 0.00018 0.00226 -0.00058
N2 0.00028 -0.00036 0.00077
N3 0.00120 -0.00050 -0.00159
N4 -0.00209 -0.00056 0.00067
N5 -0.00102 -0.00161 0.00099
N6 0.00112 0.00064 0.00131
O1 0.00012 -0.00121 -0.00231
O2 0.00121 0.00916 -0.00033
O3 -0.00092 0.00816 -0.00012
O4 0.00044 -0.00053 -0.00038
O5 -0.00009 0.00193 0.00012
O6 -0.00244 -0.01513 0.00094
O7 0.00069 -0.01040 -0.00590
O8 -0.00014 0.00039 0.00020
O9 0.00000 -0.00087 0.00213
O10 -0.00205 -0.01602 -0.00050
O11 0.00091 -0.01081 0.00570
O12 -0.00002 0.00037 -0.00002

Li17 moved by 0.00232 0.00234 0.01463
H1 0.00037 -0.00127 -0.00114
H2 0.00041 -0.00013 0.00171
H3 0.00086 -0.00026 -0.00122
H4 -0.00037 0.00016 0.00178
H5 -0.00179 -0.00027 -0.00102
H6 0.00044 -0.00006 0.00144
H7 0.00234 0.00071 -0.00089
H8 -0.00057 0.00028 0.00159
H9 -0.00122 0.00023 -0.00114
H10 0.00064 -0.00033 0.00048
H11 -0.00045 0.00143 -0.00072
H12 -0.00003 0.00052 0.00065
Li1 -0.00075 0.00337 0.00237
Li2 0.00028 0.00035 0.00133
Li3 0.00015 -0.00012 0.00148
Li4 -0.00177 0.00443 -0.01047
Li5 0.00009 -0.00035 0.00212
Li6 -0.00015 -0.00022 0.00141
Li7 -0.00030 0.00095 -0.00596
Li8 -0.00007 -0.00088 0.00056
Li9 0.00042 -0.00126 0.00042
Li10 -0.00043 -0.00240 0.00116
Li11 -0.00008 -0.00227 0.00103
Li12 -0.00003 -0.00039 -0.00015
Li13 0.00000 0.00002 0.00141
Li14 -0.00036 0.00438 -0.01008
Li15 -0.00052 0.00017 0.00183
Li16 0.00037 0.00037 0.00162
Li17 -0.01103 -0.01044 -0.09184
Li18 -0.00134 -0.00128 0.02866
Li19 -0.00015 0.00144 0.00093
Li20 0.00011 0.00295 0.00194
Li21 0.00102 -0.00073 0.00390
Li22 0.00003 -0.00016 0.00118
Li23 -0.00007 0.00014 0.00148
Li24 0.00855 -0.00240 -0.01695
Li25 0.00016 -0.00021 0.00158
Li26 -0.00005 0.00003 0.00210
Li27 0.00165 0.00086 -0.00640
Li28 0.00105 0.00152 0.00093
Li29 -0.00111 -0.00130 0.02919
Li30 0.00058 -0.00047 0.00335
N1 -0.00032 -0.00076 -0.00209
N2 0.00024 -0.00049 -0.00110
N3 0.00017 0.00192 -0.00300
N4 -0.00224 0.00003 -0.00161
N5 -0.00061 -0.00141 -0.00283
N6 0.00133 0.00013 -0.00128
O1 0.00088 0.00166 -0.00431
O2 -0.00027 -0.00118 0.00562
O3 0.00033 -0.00123 0.00566
O4 0.00047 -0.00014 -0.00358
O5 -0.00006 -0.00002 -0.00167
O6 0.00050 0.00216 0.02004
O7 0.00367 0.00653 0.01597
O8 -0.00004 -0.00010 -0.00289
O9 -0.00099 -0.00168 -0.00493
O10 0.00350 0.00182 0.02132
O11 -0.00348 -0.00476 0.01258
O12 -0.00011 0.00051 -0.00365

Li17 moved by -0.00232 -0.00234 -0.01463
H1 0.00025 -0.00038 -0.00154
H2 0.00070 0.00020 0.00078
H3 0.00019 -0.00006 -0.00125
H4 -0.00060 -0.00054 0.00109
H5 -0.00126 -0.00037 -0.00196
H6 0.00064 0.00062 0.00107
H7 0.00181 0.00082 -0.00180
H8 -0.00070 0.00028 0.00080
H9 -0.00056 0.00001 -0.00116
H10 0.00042 -0.00055 0.00087
H11 -0.00032 0.00048 -0.00113
H12 -0.00014 0.00038 0.00096
Li1 0.00071 -0.00335 -0.00121
Li2 0.00035 0.00047 -0.00197
Li3 0.00004 0.00015 -0.00205
Li4 0.00172 -0.00421 0.00984
Li5 0.00002 -0.00017 -0.00143
Li6 0.00022 0.00034 -0.00136
Li7 0.00044 -0.00092 0.00631
Li8 0.00014 0.00109 0.00016
Li9 -0.00030 0.00097 -0.00022
Li10 0.00032 0.00227 -0.00091
Li11 -0.00037 0.00202 -0.00068
Li12 -0.00001 -0.00024 -0.00380
Li13 -0.00036 0.00058 -0.00140
Li14 0.00030 -0.00470 0.00976
Li15 -0.00044 0.00008 -0.00155
Li16 -0.00006 -0.00035 -0.00156
Li17 0.01140 0.01091 0.09181
Li18 0.00108 0.00175 -0.02896
Li19 0.00017 -0.00155 -0.00038
Li20 -0.00016 -0.00319 -0.00159
Li21 -0.00058 0.00094 -0.00248
Li22 -0.00006 -0.00019 -0.00223
Li23 0.00040 -0.00069 -0.00137
Li24 -0.00851 0.00243 0.01653
Li25 0.00015 -0.00030 -0.00203
Li26 0.00005 0.00031 -0.00172
Li27 -0.00179 -0.00094 0.00655
Li28 -0.00043 -0.00190 -0.00050
Li29 0.00111 0.00130 -0.02782
Li30 -0.00063 0.00063 -0.00322
N1 -0.00010 0.00038 0.00094
N2 0.00025 -0.00047 0.00266
N3 0.00175 -0.00084 0.00188
N4 -0.00188 -0.00110 0.00318
N5 -0.00197 0.00033 0.00280
N6 0.00096 0.00126 0.00365
O1 -0.00085 -0.00219 0.00397
O2 0.00014 0.00179 -0.00614
O3 0.00000 0.00132 -0.00595
O4 0.00042 -0.00061 0.00323
O5 -0.00003 0.00024 0.00203
O6 -0.00060 -0.00166 -0.01975
O7 -0.00379 -0.00617 -0.01678
O8 -0.00025 0.00021 0.00338
O9 0.00073 0.00176 0.00496
O10 -0.00312 -0.00263 -0.02084
O11 0.00274 0.00345 -0.01370
O12 0.00008 0.00061 0.00316

Li18 moved by 0.01500 0.00001 0.00000
H1 0.00040 -0.00106 -0.00124
H2 -0.00229 -0.00068 0.00324
H3 0.00030 -0.00061 -0.00127
H4 -0.00062 -0.00068 0.00152
H5 -0.00163 -0.00002 -0.00157
H6 0.00039 -0.00018 0.00116
H7 0.00197 0.00107 -0.00127
H8 -0.00347 -0.00050 -0.00067
H9 -0.00111 -0.00033 -0.00111
H10 0.00316 0.00303 -0.00227
H11 -0.00030 0.00072 -0.00103
H12 0.00255 0.00388 0.00371
Li1 -0.00595 0.00057 0.00112
Li2 0.00030 0.00034 -0.00023
Li3 0.00011 0.00000 -0.00029
Li4 -0.00144 0.00061 -0.00085
Li5 0.00008 -0.00033 0.00026
Li6 0.00005 0.00006 0.00003
Li7 0.00129 0.00060 0.00063
Li8 0.00438 -0.00034 -0.00090
Li9 0.00016 -0.00011 0.00000
Li10 -0.00016 -0.00002 0.00001
Li11 -0.00621 0.00028 -0.00036
Li12 0.00241 0.00134 -0.00199
Li13 -0.00019 0.00030 0.00001
Li14 -0.00142 0.00052 0.00036
Li15 -0.00046 0.00005 0.00022
Li16 0.00016 0.00004 0.00003
Li17 -0.00744 -0.00075 -0.00019
Li18 -0.08340 -0.00645 0.00004
Li19 0.00009 -0.00003 0.00037
Li20 -0.00011 -0.00011 0.00030
Li21 0.05455 0.00075 0.00066
Li22 -0.00003 -0.00024 -0.00062
Li23 0.00017 -0.00026 0.00005
Li24 0.00497 -0.00104 -0.00022
Li25 0.00012 -0.00010 -0.00023
Li26 -0.00001 0.00015 0.00018
Li27 0.00120 0.00050 -0.00036
Li28 0.00464 -0.00070 0.00147
Li29 -0.00015 -0.00003 0.00029
Li30 0.00016 0.00001 0.00007
N1 -0.00106 -0.00028 -0.00056
N2 0.00055 0.00064 0.00079
N3 0.00474 -0.00290 0.00499
N4 -0.00219 -0.00101 0.00065
N5 0.00271 -0.00410 -0.00573
N6 0.00103 0.00022 0.00132
O1 0.00000 -0.00030 -0.00010
O2 -0.00011 -0.00133 -0.00026
O3 0.00019 0.00032 -0.00012
O4 0.00044 -0.00032 -0.00017
O5 -0.00004 0.00017 0.00016
O6 0.00027 0.00093 0.00024
O7 0.01336 0.00359 0.00314
O8 -0.00014 0.00004 0.00021
O9 -0.00011 0.00003 -0.00003
O10 -0.00005 0.00084 -0.00042
O11 0.01298 0.00281 -0.00313
O12 0.00000 0.00056 -0.00020

Li18 moved by -0.01500 -0.00001 0.00000
H1 0.00022 -0.00059 -0.00144
H2 0.00338 0.00083 -0.00059
H3 0.00075 0.00028 -0.00120
H4 -0.00035 0.00030 0.00135
H5 -0.00141 -0.00062 -0.00142
H6 0.00070 0.00075 0.00135
H7 0.00218 0.00047 -0.00142
H8 0.00222 0.00098 0.00321
H9 -0.00067 0.00058 -0.00118
H10 -0.00212 -0.00392 0.00355
H11 -0.00047 0.00119 -0.00083
H12 -0.00270 -0.00297 -0.00217
Li1 0.00594 -0.00032 0.00005
Li2 0.00033 0.00048 -0.00041
Li3 0.00008 0.00003 -0.00028
Li4 0.00138 -0.00057 0.00016
Li5 0.00004 -0.00019 0.00042
Li6 0.00003 0.00006 0.00002
Li7 -0.00115 -0.00054 -0.00026
Li8 -0.00430 0.00062 0.00160
Li9 -0.00004 -0.00017 0.00023
Li10 0.00004 -0.00008 0.00026
Li11 0.00573 -0.00074 0.00069
Li12 -0.00245 -0.00198 -0.00200
Li13 -0.00017 0.00030 0.00000
Li14 0.00138 -0.00068 -0.00063
Li15 -0.00051 0.00020 0.00006
Li16 0.00015 -0.00002 0.00002
Li17 0.00721 0.00069 -0.00028
Li18 0.08314 0.00682 0.00014
Li19 -0.00008 -0.00009 0.00020
Li20 0.00008 -0.00018 0.00005
Li21 -0.05409 -0.00055 0.00063
Li22 0.00000 -0.00011 -0.00043
Li23 0.00018 -0.00030 0.00006
Li24 -0.00492 0.00108 -0.00013
Li25 0.00019 -0.00041 -0.00023
Li26 0.00002 0.00019 0.00019
Li27 -0.00134 -0.00062 0.00050
Li28 -0.00404 0.00026 -0.00105
Li29 0.00023 0.00011 0.00028
Li30 -0.00024 0.00017 0.00006
N1 0.00064 -0.00010 -0.00056
N2 -0.00006 -0.00160 0.00077
N3 -0.00328 0.00439 -0.00643
N4 -0.00194 -0.00007 0.00093
N5 -0.00480 0.00260 0.00535
N6 0.00126 0.00117 0.00106
O1 0.00000 -0.00027 -0.00024
O2 -0.00002 0.00196 -0.00028
O3 0.00014 -0.00024 -0.00015
O4 0.00045 -0.00043 -0.00017
O5 -0.00004 0.00006 0.00017
O6 0.00017 -0.00095 -0.00051
O7 -0.01286 -0.00274 -0.00303
O8 -0.00015 0.00007 0.00028
O9 -0.00011 0.00009 0.00010
O10 -0.00010 -0.00109 0.00036
O11 -0.01386 -0.00414 0.00349
O12 -0.00002 0.00056 -0.00028

Li18 moved by 0.00466 0.01426 0.00000
H1 0.00019 -0.00022 -0.00162
H2 -0.00100 -0.00254 0.00685
H3 0.00069 0.00025 -0.00121
H4 -0.00054 0.00072 0.00248
H5 -0.00153 -0.00064 -0.00132
H6 0.00048 0.00122 0.00017
H7 0.00207 0.00045 -0.00152
H8 -0.00224 -0.00237 -0.00436
H9 -0.00073 0.00055 -0.00117
H10 0.00372 0.00194 0.00259
H11 -0.00050 0.00157 -0.00066
H12 0.00312 0.00285 -0.00125
Li1 -0.00077 0.02586 0.00038
Li2 0.00039 0.00057 -0.00048
Li3 0.00012 -0.00005 -0.00027
Li4 -0.00104 0.00307 -0.00309
Li5 -0.00003 -0.00013 0.00048
Li6 0.00005 0.00012 -0.00004
Li7 0.00100 0.00208 0.00160
Li8 0.00109 0.00497 0.00037
Li9 0.00000 0.00020 -0.00022
Li10 0.00000 0.00028 -0.00021
Li11 -0.00107 0.02651 0.00049
Li12 -0.00059 -0.00327 -0.00199
Li13 -0.00019 0.00036 -0.00005
Li14 -0.00102 0.00296 0.00263
Li15 -0.00057 0.00028 0.00000
Li16 0.00016 -0.00001 0.00005
Li17 -0.00308 -0.00871 -0.00024
Li18 -0.03230 -0.08396 -0.00014
Li19 -0.00008 0.00024 0.00058
Li20 0.00005 0.00017 0.00052
Li21 0.01791 -0.01394 0.00075
Li22 0.00007 -0.00003 -0.00037
Li23 0.00015 -0.00027 0.00009
Li24 0.00265 -0.00457 -0.00025
Li25 0.00030 -0.00059 -0.00022
Li26 -0.00003 0.00010 0.00020
Li27 0.00088 0.00206 -0.00137
Li28 0.00133 0.00468 0.00025
Li29 0.00017 -0.00062 0.00029
Li30 -0.00016 -0.00060 0.00007
N1 -0.00122 -0.00726 -0.00052
N2 -0.00001 -0.00157 0.00078
N3 -0.00040 0.01026 -0.00088
N4 -0.00187 -0.00022 0.00165
N5 -0.00241 0.00871 0.00017
N6 0.00133 0.00103 0.00033
O1 0.00000 -0.00015 0.00010
O2 -0.00013 -0.00251 -0.00026
O3 0.00145 -0.00868 -0.00014
O4 0.00044 -0.00054 -0.00014
O5 -0.00004 -0.00018 0.00018
O6 0.00037 0.00145 -0.00199
O7 0.00700 0.01850 0.00207
O8 -0.00016 0.00006 0.00035
O9 -0.00011 0.00023 -0.00023
O10 0.00007 0.00135 0.00185
O11 0.00645 0.01736 -0.00178
O12 -0.00003 0.00064 -0.00038

Li18 moved by -0.00466 -0.01426 0.00000
H1 0.00042 -0.00143 -0.00106
H2 0.00214 0.00271 -0.00434
H3 0.00036 -0.00058 -0.00126
H4 -0.00041 -0.00111 0.00039
H5 -0.00152 -0.00001 -0.00166
H6 0.00059 -0.00063 0.00234
H7 0.00209 0.00108 -0.00117
H8 0.00094 0.00285 0.00676
H9 -0.00106 -0.00030 -0.00113
H10 -0.00267 -0.00280 -0.00133
H11 -0.00027 0.00034 -0.00120
H12 -0.00328 -0.00197 0.00278
Li1 0.00084 -0.02646 0.00082
Li2 0.00023 0.00025 -0.00016
Li3 0.00007 0.00009 -0.00031
Li4 0.00098 -0.00304 0.00244
Li5 0.00015 -0.00039 0.00021
Li6 0.00003 0.00000 0.00009
Li7 -0.00087 -0.00205 -0.00123
Li8 -0.00097 -0.00477 0.00034
Li9 0.00013 -0.00047 0.00045
Li10 -0.00012 -0.00038 0.00048
Li11 0.00053 -0.02610 -0.00013
Li12 0.00055 0.00264 -0.00196
Li13 -0.00017 0.00024 0.00007
Li14 0.00099 -0.00310 -0.00286
Li15 -0.00039 -0.00002 0.00029
Li16 0.00015 0.00003 0.00000
Li17 0.00285 0.00865 -0.00024
Li18 0.03204 0.08436 -0.00110
Li19 0.00008 -0.00036 -0.00001
Li20 -0.00008 -0.00047 -0.00017
Li21 -0.01745 0.01415 0.00073
Li22 -0.00010 -0.00032 -0.00068
Li23 0.00019 -0.00029 0.00002
Li24 -0.00261 0.00461 -0.00022
Li25 0.00001 0.00008 -0.00023
Li26 0.00003 0.00024 0.00017
Li27 -0.00102 -0.00216 0.00151
Li28 -0.00077 -0.00505 0.00018
Li29 -0.00009 0.00070 0.00028
Li30 0.00008 0.00078 0.00006
N1 0.00080 0.00687 -0.00056
N2 0.00050 0.00061 0.00078
N3 0.00220 -0.00896 -0.00028
N4 -0.00226 -0.00085 -0.00008
N5 -0.00005 -0.01000 -0.00026
N6 0.00096 0.00036 0.00204
O1 0.00000 -0.00043 -0.00043
O2 -0.00001 0.00314 -0.00030
O3 -0.00111 0.00875 -0.00017
O4 0.00045 -0.00022 -0.00020
O5 -0.00005 0.00041 0.00014
O6 0.00007 -0.00146 0.00173
O7 -0.00619 -0.01716 -0.00154
O8 -0.00013 0.00005 0.00014
O9 -0.00011 -0.00011 0.00031
O10 -0.00022 -0.00162 -0.00190
O11 -0.00767 -0.01920 0.00257
O12 0.00000 0.00049 -0.00011

Li18 moved by 0.00232 0.00234 0.01463
H1 0.00046 -0.00149 -0.00120
H2 0.00037 0.00509 0.01223
H3 0.00092 -0.00011 -0.00132
H4 -0.00002 0.00056 0.00291
H5 -0.00193 -0.00017 -0.00075
H6 0.00002 -0.00027 0.00236
H7 0.00246 0.00057 -0.00064
H8 -0.00148 -0.00576 0.00997
H9 -0.00127 0.00013 -0.00124
H10 -0.00033 0.00307 0.00166
H11 -0.00056 0.00178 -0.00072
H12 0.00242 -0.00157 0.00173
Li1 -0.00040 0.00318 -0.00928
Li2 0.00021 0.00029 0.00141
Li3 0.00009 -0.00003 0.00149
Li4 -0.00004 -0.00225 0.00055
Li5 0.00001 -0.00023 0.00216
Li6 0.00002 0.00005 0.00173
Li7 0.00067 0.00187 0.00098
Li8 0.00209 0.00081 -0.00681
Li9 0.00027 -0.00046 0.00157
Li10 -0.00027 -0.00036 0.00160
Li11 -0.00132 0.00553 -0.00980
Li12 0.00013 -0.00064 0.00123
Li13 -0.00018 0.00029 0.00172
Li14 -0.00064 0.00331 0.00178
Li15 -0.00046 0.00013 0.00192
Li16 0.00017 0.00005 0.00183
Li17 -0.00133 -0.00156 0.02908
Li18 -0.01455 -0.01428 -0.07858
Li19 -0.00021 0.00035 0.00191
Li20 0.00020 0.00028 0.00180
Li21 0.00876 -0.00211 -0.01591
Li22 0.00012 -0.00002 0.00124
Li23 0.00016 -0.00023 0.00176
Li24 0.00095 -0.00086 0.00324
Li25 0.00018 -0.00029 0.00175
Li26 0.00001 0.00013 0.00195
Li27 -0.00010 -0.00113 0.00028
Li28 -0.00051 0.00065 -0.00670
Li29 0.00004 -0.00007 0.00233
Li30 -0.00004 -0.00004 0.00195
N1 -0.00048 -0.00134 0.00317
N2 0.00023 -0.00055 -0.00097
N3 0.00652 -0.00262 0.01146
N4 -0.00234 0.00054 -0.00216
N5 -0.00628 0.00475 0.01072
N6 0.00146 -0.00036 -0.00203
O1 -0.00002 -0.00004 -0.00366
O2 -0.00008 -0.00033 -0.00222
O3 0.00038 -0.00136 0.00607
O4 0.00045 -0.00038 -0.00374
O5 -0.00004 0.00006 -0.00318
O6 0.00114 -0.00163 -0.00519
O7 0.00461 0.00396 0.02144
O8 -0.00004 -0.00002 -0.00322
O9 -0.00009 -0.00011 -0.00359
O10 -0.00096 0.00221 -0.00455
O11 0.00037 0.00260 0.02011
O12 -0.00011 0.00063 -0.00378

Li18 moved by -0.00232 -0.00234 -0.01463
H1 0.00015 -0.00017 -0.00147
H2 0.00079 -0.00518 -0.00994
H3 0.00014 -0.00022 -0.00114
H4 -0.00095 -0.00094 -0.00004
H5 -0.00112 -0.00048 -0.00225
H6 0.00107 0.00084 0.00016
H7 0.00169 0.00097 -0.00205
H8 0.00022 0.00649 -0.00768
H9 -0.00051 0.00012 -0.00105
H10 0.00141 -0.00397 -0.00042
H11 -0.00021 0.00013 -0.00114
H12 -0.00262 0.00249 -0.00023
Li1 0.00039 -0.00292 0.01051
Li2 0.00042 0.00053 -0.00205
Li3 0.00010 0.00006 -0.00206
Li4 -0.00003 0.00226 -0.00125
Li5 0.00011 -0.00029 -0.00147
Li6 0.00006 0.00007 -0.00168
Li7 -0.00053 -0.00181 -0.00065
Li8 -0.00202 -0.00064 0.00753
Li9 -0.00014 0.00018 -0.00135
Li10 0.00015 0.00026 -0.00134
Li11 0.00086 -0.00598 0.01008
Li12 -0.00018 0.00001 -0.00520
Li13 -0.00019 0.00030 -0.00170
Li14 0.00061 -0.00341 -0.00204
Li15 -0.00051 0.00013 -0.00163
Li16 0.00014 -0.00003 -0.00178
Li17 0.00105 0.00145 -0.02853
Li18 0.01338 0.01380 0.07837
Li19 0.00021 -0.00047 -0.00134
Li20 -0.00022 -0.00057 -0.00145
Li21 -0.00834 0.00234 0.01740
Li22 -0.00014 -0.00033 -0.00229
Li23 0.00018 -0.00033 -0.00164
Li24 -0.00088 0.00089 -0.00369
Li25 0.00013 -0.00022 -0.00220
Li26 -0.00001 0.00021 -0.00157
Li27 -0.00003 0.00102 -0.00017
Li28 0.00112 -0.00099 0.00715
Li29 0.00004 0.00016 -0.00175
Li30 -0.00004 0.00022 -0.00182
N1 0.00006 0.00096 -0.00431
N2 0.00026 -0.00041 0.00252
N3 -0.00510 0.00420 -0.01295
N4 -0.00178 -0.00161 0.00373
N5 0.00426 -0.00636 -0.01115
N6 0.00083 0.00176 0.00442
O1 0.00002 -0.00052 0.00333
O2 -0.00006 0.00096 0.00170
O3 -0.00004 0.00143 -0.00631
O4 0.00045 -0.00037 0.00340
O5 -0.00004 0.00017 0.00351
O6 -0.00067 0.00158 0.00489
O7 -0.00386 -0.00271 -0.02092
O8 -0.00024 0.00012 0.00371
O9 -0.00013 0.00023 0.00366
O10 0.00078 -0.00243 0.00446
O11 -0.00064 -0.00345 -0.02012
O12 0.00008 0.00049 0.00330

Li19 moved by 0.01500 0.00001 0.00000
H1 0.00031 -0.00082 -0.00135
H2 0.00055 0.00003 0.00125
H3 0.00053 -0.00016 -0.00123
H4 -0.00049 -0.00020 0.00141
H5 -0.00153 -0.00032 -0.00149
H6 0.00054 0.00030 0.00123
H7 0.00207 0.00077 -0.00135
H8 -0.00063 0.00027 0.00121
H9 -0.00089 0.00013 -0.00115
H10 0.00053 -0.00042 0.00069
H11 -0.00038 0.00096 -0.00091
H12 -0.00009 0.00045 0.00080
Li1 -0.00010 -0.00008 0.00082
Li2 0.00044 0.00044 -0.00019
Li3 -0.00154 0.00037 -0.00055
Li4 -0.00136 -0.00065 -0.00004
Li5 -0.00010 -0.00021 0.00016
Li6 0.00141 0.00071 0.00045
Li7 -0.00631 0.00093 0.00030
Li8 -0.00013 0.00032 0.00033
Li9 0.00414 -0.00021 -0.00094
Li10 -0.00642 -0.00042 -0.00055
Li11 -0.00006 0.00010 0.00019
Li12 -0.00002 -0.00033 -0.00198
Li13 -0.00178 0.00066 0.00027
Li14 0.00396 0.00129 -0.00018
Li15 -0.00064 0.00018 0.00033
Li16 -0.00487 -0.00103 -0.00005
Li17 0.00107 -0.00062 -0.00039
Li18 -0.00008 0.00009 0.00004
Li19 -0.08917 -0.02501 -0.00014
Li20 0.05481 0.00061 0.00012
Li21 0.00017 0.00002 0.00055
Li22 0.00011 -0.00015 -0.00066
Li23 0.00586 -0.00121 0.00012
Li24 -0.00127 -0.00066 -0.00058
Li25 0.00038 -0.00029 -0.00023
Li26 0.00138 0.00080 -0.00022
Li27 0.00112 -0.00065 0.00034
Li28 0.00038 -0.00028 0.00040
Li29 0.00414 -0.00014 0.00133
Li30 -0.00641 -0.00001 0.00077
N1 -0.00020 -0.00021 -0.00062
N2 0.00023 -0.00041 0.00078
N3 0.00094 0.00054 -0.00051
N4 -0.00208 -0.00058 0.00077
N5 -0.00127 -0.00053 -0.00002
N6 0.00112 0.00066 0.00121
O1 0.00017 0.00025 -0.00015
O2 0.00421 0.00571 -0.00608
O3 0.00018 -0.00087 -0.00017
O4 0.00030 -0.00207 -0.00016
O5 0.01664 0.00723 0.00567
O6 0.00490 0.00525 0.00555
O7 -0.00012 -0.00076 -0.00017
O8 -0.00036 0.00106 0.00078
O9 0.01589 0.00653 -0.00494
O10 -0.00008 -0.00032 -0.00005
O11 -0.00007 0.00152 -0.00011
O12 -0.00023 0.00158 -0.00079

Li19 moved by -0.01500 -0.00001 0.00000
H1 0.00030 -0.00084 -0.00132
H2 0.00056 0.00004 0.00125
H3 0.00052 -0.00017 -0.00124
H4 -0.00048 -0.00018 0.00146
H5 -0.00152 -0.00033 -0.00149
H6 0.00054 0.00027 0.00128
H7 0.00208 0.00076 -0.00134
H8 -0.00064 0.00029 0.00118
H9 -0.00089 0.00011 -0.00114
H10 0.00053 -0.00046 0.00064
H11 -0.00039 0.00095 -0.00095
H12 -0.00009 0.00045 0.00080
Li1 0.00008 0.00015 0.00035
Li2 0.00018 0.00038 -0.00045
Li3 0.00172 -0.00033 -0.00003
Li4 0.00130 0.00068 -0.00063
Li5 0.00022 -0.00031 0.00053
Li6 -0.00134 -0.00057 -0.00038
Li7 0.00645 -0.00088 0.00025
Li8 0.00020 -0.00012 0.00037
Li9 -0.00402 0.00001 0.00116
Li10 0.00630 0.00013 0.00083
Li11 -0.00040 -0.00037 0.00015
Li12 -0.00002 -0.00031 -0.00197
Li13 0.00143 -0.00008 -0.00027
Li14 -0.00401 -0.00144 -0.00016
Li15 -0.00032 0.00008 -0.00004
Li16 0.00518 0.00105 -0.00003
Li17 -0.00130 0.00057 0.00013
Li18 -0.00024 0.00031 0.00047
Li19 0.08920 0.02488 -0.00012
Li20 -0.05483 -0.00091 0.00010
Li21 0.00029 0.00019 0.00088
Li22 -0.00014 -0.00020 -0.00040
Li23 -0.00552 0.00065 0.00010
Li24 0.00132 0.00071 0.00014
Li25 -0.00007 -0.00022 -0.00023
Li26 -0.00138 -0.00047 0.00061
Li27 -0.00126 0.00056 -0.00022
Li28 0.00023 -0.00008 0.00002
Li29 -0.00405 0.00015 -0.00076
Li30 0.00633 0.00038 -0.00062
N1 -0.00022 -0.00018 -0.00051
N2 0.00027 -0.00055 0.00078
N3 0.00096 0.00057 -0.00061
N4 -0.00204 -0.00049 0.00080
N5 -0.00128 -0.00057 -0.00002
N6 0.00117 0.00073 0.00116
O1 -0.00017 -0.00082 -0.00018
O2 -0.00484 -0.00489 0.00530
O3 0.00015 0.00095 -0.00009
O4 0.00060 0.00132 -0.00017
O5 -0.01589 -0.00618 -0.00469
O6 -0.00398 -0.00546 -0.00604
O7 -0.00016 0.00095 -0.00031
O8 0.00007 -0.00096 -0.00030
O9 -0.01696 -0.00724 0.00568
O10 -0.00007 0.00006 -0.00001
O11 -0.00002 -0.00218 -0.00012
O12 0.00020 -0.00045 0.00030

Li19 moved by 0.00466 0.01426 0.00000
H1 0.00029 -0.00080 -0.00138
H2 0.00054 0.00003 0.00125
H3 0.00052 -0.00015 -0.00126
H4 -0.00052 -0.00013 0.00145
H5 -0.00148 -0.00039 -0.00151
H6 0.00057 0.00024 0.00130
H7 0.00212 0.00070 -0.00132
H8 -0.00063 0.00031 0.00121
H9 -0.00089 0.00013 -0.00113
H10 0.00051 -0.00048 0.00062
H11 -0.00040 0.00099 -0.00089
H12 -0.00009 0.00047 0.00075
Li1 -0.00007 0.00030 0.00031
Li2 0.00023 0.00080 0.00006
Li3 -0.00095 0.00377 -0.00352
Li4 0.00016 0.00240 -0.00263
Li5 0.00010 0.00013 -0.00016
Li6 0.00108 0.00248 0.00148
Li7 -0.00111 -0.00727 0.00032
Li8 -0.00007 -0.00045 0.00036
Li9 0.00129 0.00499 -0.00041
Li10 -0.00196 0.02680 -0.00187
Li11 -0.00013 -0.00070 0.00015
Li12 -0.00001 -0.00036 -0.00196
Li13 -0.00123 0.00400 0.00323
Li14 0.00008 -0.00367 -0.00014
Li15 -0.00044 0.00051 0.00064
Li16 -0.00240 -0.00664 -0.00004
Li17 -0.00029 0.00166 0.00103
Li18 -0.00011 0.00046 0.00053
Li19 -0.05140 -0.09450 -0.00080
Li20 0.01683 -0.01456 0.00021
Li21 0.00016 0.00033 0.00094
Li22 -0.00009 0.00022 -0.00092
Li23 0.00298 -0.00533 0.00004
Li24 0.00026 0.00224 0.00187
Li25 0.00004 -0.00105 -0.00023
Li26 0.00103 0.00260 -0.00126
Li27 -0.00024 0.00164 -0.00109
Li28 0.00036 0.00011 -0.00005
Li29 0.00121 0.00516 0.00082
Li30 -0.00179 0.02629 0.00234
N1 -0.00019 -0.00011 -0.00045
N2 0.00028 -0.00079 0.00079
N3 0.00094 0.00067 -0.00066
N4 -0.00203 -0.00045 0.00061
N5 -0.00125 -0.00074 0.00001
N6 0.00118 0.00077 0.00135
O1 0.00155 -0.00935 -0.00017
O2 0.00673 0.01036 0.00563
O3 0.00023 0.00091 0.00146
O4 0.00026 -0.00356 -0.00017
O5 0.01163 0.02325 0.00544
O6 0.00715 0.00968 -0.00624
O7 -0.00008 0.00090 -0.00178
O8 -0.00003 0.00143 -0.00200
O9 0.01041 0.02196 -0.00420
O10 -0.00104 -0.00803 0.00000
O11 -0.00005 -0.00199 -0.00011
O12 0.00010 0.00193 0.00203

Li19 moved by -0.00466 -0.01426 0.00000
H1 0.00032 -0.00085 -0.00130
H2 0.00057 0.00004 0.00125
H3 0.00053 -0.00018 -0.00121
H4 -0.00045 -0.00025 0.00142
H5 -0.00156 -0.00025 -0.00147
H6 0.00052 0.00033 0.00121
H7 0.00204 0.00084 -0.00137
H8 -0.00064 0.00025 0.00118
H9 -0.00089 0.00012 -0.00117
H10 0.00055 -0.00040 0.00072
H11 -0.00037 0.00092 -0.00097
H12 -0.00009 0.00044 0.00085
Li1 0.00005 -0.00023 0.00086
Li2 0.00039 0.00002 -0.00071
Li3 0.00113 -0.00375 0.00300
Li4 -0.00023 -0.00237 0.00191
Li5 0.00002 -0.00065 0.00085
Li6 -0.00100 -0.00236 -0.00141
Li7 0.00125 0.00731 0.00023
Li8 0.00014 0.00064 0.00034
Li9 -0.00113 -0.00526 0.00065
Li10 0.00173 -0.02623 0.00211
Li11 -0.00033 0.00042 0.00019
Li12 -0.00003 -0.00027 -0.00200
Li13 0.00088 -0.00340 -0.00317
Li14 -0.00013 0.00352 -0.00012
Li15 -0.00053 -0.00026 -0.00035
Li16 0.00271 0.00666 -0.00005
Li17 0.00005 -0.00170 -0.00129
Li18 -0.00021 -0.00006 -0.00003
Li19 0.05143 0.09438 -0.00094
Li20 -0.01685 0.01426 0.00019
Li21 0.00030 -0.00013 0.00049
Li22 0.00007 -0.00057 -0.00014
Li23 -0.00264 0.00477 0.00004
Li24 -0.00020 -0.00220 -0.00235
Li25 0.00027 0.00054 -0.00023
Li26 -0.00103 -0.00224 0.00166
Li27 0.00011 -0.00175 0.00120
Li28 0.00025 -0.00047 0.00047
Li29 -0.00117 -0.00508 -0.00024
Li30 0.00181 -0.02678 -0.00226
N1 -0.00023 -0.00028 -0.00068
N2 0.00021 -0.00018 0.00077
N3 0.00096 0.00044 -0.00046
N4 -0.00209 -0.00062 0.00096
N5 -0.00131 -0.00037 -0.00005
N6 0.00111 0.00062 0.00102
O1 -0.00155 0.00878 -0.00020
O2 -0.00694 -0.00946 -0.00629
O3 0.00011 -0.00081 -0.00172
O4 0.00064 0.00281 -0.00018
O5 -0.01031 -0.02156 -0.00390
O6 -0.00665 -0.00997 0.00586
O7 -0.00021 -0.00072 0.00131
O8 -0.00025 -0.00132 0.00250
O9 -0.01205 -0.02330 0.00550
O10 0.00090 0.00777 0.00000
O11 -0.00004 0.00133 -0.00011
O12 -0.00013 -0.00082 -0.00251

Li19 moved by 0.00232 0.00234 0.01463
H1 0.00035 -0.00125 -0.00117
H2 0.00045 0.00000 0.00163
H3 0.00082 -0.00034 -0.00119
H4 -0.00026 -0.00006 0.00160
H5 -0.00178 -0.00027 -0.00103
H6 0.00032 0.00014 0.00146
H7 0.00235 0.00070 -0.00087
H8 -0.00051 0.00036 0.00158
H9 -0.00118 0.00029 -0.00110
H10 0.00050 -0.00025 0.00102
H11 -0.00043 0.00139 -0.00075
H12 -0.00010 0.00021 0.00116
Li1 0.00017 -0.00011 0.00207
Li2 0.00005 0.00081 0.00120
Li3 -0.00005 -0.00266 0.00058
Li4 -0.00071 -0.00208 0.00069
Li5 -0.00015 -0.00065 0.00180
Li6 0.00067 0.00196 0.00064
Li7 -0.00076 -0.00104 0.02446
Li8 -0.00006 0.00011 0.00225
Li9 0.00177 0.00039 -0.00633
Li10 -0.00176 0.00234 -0.01024
Li11 -0.00032 -0.00033 0.00197
Li12 -0.00001 -0.00031 -0.00021
Li13 -0.00073 0.00423 0.00198
Li14 0.00038 -0.00052 0.00298
Li15 -0.00029 0.00065 0.00180
Li16 -0.00082 -0.00119 0.01961
Li17 -0.00048 0.00146 0.00057
Li18 -0.00006 0.00051 0.00185
Li19 -0.01817 -0.01862 -0.07541
Li20 0.00844 -0.00243 -0.01640
Li21 0.00011 0.00038 0.00222
Li22 0.00025 -0.00044 0.00083
Li23 0.00125 -0.00120 0.00343
Li24 0.00052 0.00258 0.00145
Li25 0.00016 -0.00038 0.00172
Li26 0.00001 -0.00079 0.00024
Li27 0.00048 -0.00112 0.00044
Li28 0.00030 -0.00048 0.00167
Li29 -0.00042 0.00115 -0.00577
Li30 -0.00024 0.00666 -0.00939
N1 -0.00019 -0.00006 -0.00276
N2 0.00025 -0.00052 -0.00107
N3 0.00081 0.00020 -0.00293
N4 -0.00219 -0.00014 -0.00164
N5 -0.00112 -0.00030 -0.00228
N6 0.00128 0.00031 -0.00117
O1 0.00027 -0.00171 0.00606
O2 -0.00456 0.01011 0.01037
O3 0.00059 0.00153 -0.00407
O4 0.00040 -0.00108 -0.00199
O5 0.00908 0.00892 0.02520
O6 0.00801 -0.00556 0.00953
O7 -0.00053 -0.00124 -0.00460
O8 0.00100 -0.00180 -0.00456
O9 -0.00187 0.00046 0.02213
O10 -0.00023 -0.00145 0.00552
O11 -0.00003 -0.00045 -0.00250
O12 -0.00118 0.00309 -0.00443

Li19 moved by -0.00232 -0.00234 -0.01463
H1 0.00027 -0.00040 -0.00150
H2 0.00066 0.00007 0.00086
H3 0.00023 0.00001 -0.00128
H4 -0.00070 -0.00032 0.00127
H5 -0.00126 -0.00037 -0.00196
H6 0.00076 0.00043 0.00105
H7 0.00180 0.00083 -0.00182
H8 -0.00076 0.00020 0.00081
H9 -0.00060 -0.00005 -0.00120
H10 0.00056 -0.00063 0.00031
H11 -0.00034 0.00052 -0.00110
H12 -0.00008 0.00069 0.00044
Li1 -0.00019 0.00018 -0.00089
Li2 0.00056 0.00002 -0.00184
Li3 0.00022 0.00266 -0.00118
Li4 0.00065 0.00214 -0.00136
Li5 0.00027 0.00013 -0.00112
Li6 -0.00059 -0.00181 -0.00061
Li7 0.00096 0.00115 -0.02479
Li8 0.00014 0.00009 -0.00155
Li9 -0.00165 -0.00070 0.00657
Li10 0.00164 -0.00264 0.01049
Li11 -0.00015 0.00006 -0.00164
Li12 -0.00003 -0.00033 -0.00374
Li13 0.00038 -0.00356 -0.00196
Li14 -0.00044 0.00038 -0.00326
Li15 -0.00067 -0.00039 -0.00152
Li16 0.00110 0.00117 -0.01902
Li17 0.00024 -0.00153 -0.00081
Li18 -0.00026 -0.00011 -0.00134
Li19 0.01724 0.01750 0.07609
Li20 -0.00850 0.00215 0.01681
Li21 0.00036 -0.00018 -0.00079
Li22 -0.00026 0.00009 -0.00189
Li23 -0.00088 0.00064 -0.00332
Li24 -0.00046 -0.00259 -0.00191
Li25 0.00015 -0.00013 -0.00217
Li26 0.00000 0.00113 0.00011
Li27 -0.00061 0.00101 -0.00029
Li28 0.00031 0.00012 -0.00124
Li29 0.00049 -0.00105 0.00636
Li30 0.00018 -0.00633 0.00961
N1 -0.00023 -0.00033 0.00163
N2 0.00024 -0.00045 0.00263
N3 0.00109 0.00092 0.00181
N4 -0.00193 -0.00094 0.00320
N5 -0.00143 -0.00080 0.00224
N6 0.00101 0.00109 0.00354
O1 -0.00026 0.00113 -0.00636
O2 0.00414 -0.00926 -0.01145
O3 -0.00028 -0.00147 0.00381
O4 0.00049 0.00032 0.00168
O5 -0.00805 -0.00751 -0.02396
O6 -0.00734 0.00525 -0.01034
O7 0.00026 0.00146 0.00415
O8 -0.00125 0.00187 0.00502
O9 0.00149 -0.00050 -0.02194
O10 0.00009 0.00121 -0.00561
O11 -0.00005 -0.00021 0.00224
O12 0.00111 -0.00192 0.00392

Li20 moved by 0.01500 0.00001 0.00000
H1 0.00030 -0.00084 -0.00132
H2 0.00056 0.00004 0.00125
H3 0.00052 -0.00017 -0.00124
H4 -0.00048 -0.00018 0.00146
H5 -0.00152 -0.00032 -0.00149
H6 0.00054 0.00027 0.00128
H7 0.00208 0.00077 -0.00134
H8 -0.00064 0.00028 0.00118
H9 -0.00089 0.00011 -0.00115
H10 0.00054 -0.00045 0.00065
H11 -0.00039 0.00095 -0.00095
H12 -0.00009 0.00045 0.00080
Li1 0.00010 0.00014 0.00036
Li2 0.00021 0.00036 -0.00047
Li3 0.00141 -0.00049 0.00001
Li4 0.00125 0.00062 -0.00065
Li5 0.00019 -0.00033 0.00053
Li6 -0.00135 -0.00059 -0.00043
Li7 0.00497 -0.00112 0.00011
Li8 0.00023 -0.00010 0.00037
Li9 -0.00630 -0.00026 0.00082
Li10 0.00407 0.00013 0.00121
Li11 -0.00043 -0.00035 0.00014
Li12 -0.00002 -0.00030 -0.00197
Li13 0.00112 -0.00020 -0.00027
Li14 -0.00744 -0.00083 0.00004
Li15 -0.00035 0.00006 -0.00004
Li16 0.00321 0.00135 0.00005
Li17 -0.00151 0.00057 0.00015
Li18 -0.00026 0.00030 0.00047
Li19 0.05482 -0.00028 0.00036
Li20 -0.07989 0.00394 0.00005
Li21 0.00030 0.00018 0.00087
Li22 -0.00012 -0.00022 -0.00037
Li23 -0.00754 0.00033 -0.00007
Li24 0.00125 0.00061 0.00010
Li25 -0.00003 -0.00017 -0.00023
Li26 -0.00138 -0.00046 0.00063
Li27 -0.00146 0.00054 -0.00022
Li28 0.00022 -0.00009 0.00001
Li29 -0.00633 0.00017 -0.00042
Li30 0.00409 0.00017 -0.00101
N1 -0.00022 -0.00019 -0.00051
N2 0.00026 -0.00051 0.00078
N3 0.00096 0.00056 -0.00061
N4 -0.00205 -0.00050 0.00081
N5 -0.00129 -0.00055 -0.00002
N6 0.00116 0.00072 0.00116
O1 0.00009 -0.00076 -0.00018
O2 0.00872 -0.00142 0.00129
O3 0.00020 0.00100 -0.00023
O4 0.00049 0.00133 -0.00017
O5 0.00938 0.00065 0.00054
O6 0.00821 -0.00230 -0.00226
O7 -0.00012 0.00100 -0.00018
O8 0.00009 -0.00087 -0.00006
O9 0.01023 -0.00010 0.00029
O10 -0.00005 0.00007 -0.00001
O11 -0.00008 -0.00217 -0.00012
O12 0.00022 -0.00036 0.00006

Li20 moved by -0.01500 -0.00001 0.00000
H1 0.00031 -0.00081 -0.00136
H2 0.00055 0.00003 0.00125
H3 0.00052 -0.00016 -0.00123
H4 -0.00049 -0.00020 0.00141
H5 -0.00152 -0.00032 -0.00149
H6 0.00055 0.00030 0.00123
H7 0.00207 0.00077 -0.00135
H8 -0.00063 0.00027 0.00122
H9 -0.00089 0.00013 -0.00115
H10 0.00053 -0.00043 0.00068
H11 -0.00038 0.00096 -0.00091
H12 -0.00009 0.00045 0.00080
Li1 -0.00012 -0.00007 0.00081
Li2 0.00042 0.00046 -0.00017
Li3 -0.00122 0.00051 -0.00056
Li4 -0.00129 -0.00057 -0.00005
Li5 -0.00007 -0.00019 0.00016
Li6 0.00142 0.00070 0.00047
Li7 -0.00483 0.00117 0.00014
Li8 -0.00016 0.00030 0.00033
Li9 0.00642 -0.00021 -0.00059
Li10 -0.00419 -0.00015 -0.00094
Li11 -0.00003 0.00008 0.00019
Li12 -0.00002 -0.00033 -0.00198
Li13 -0.00148 0.00081 0.00030
Li14 0.00740 0.00069 -0.00008
Li15 -0.00061 0.00020 0.00032
Li16 -0.00290 -0.00134 0.00004
Li17 0.00127 -0.00061 -0.00039
Li18 -0.00006 0.00010 0.00004
Li19 -0.05481 0.00016 0.00033
Li20 0.07984 -0.00423 0.00009
Li21 0.00016 0.00002 0.00056
Li22 0.00009 -0.00012 -0.00068
Li23 0.00788 -0.00089 -0.00005
Li24 -0.00121 -0.00058 -0.00056
Li25 0.00034 -0.00034 -0.00023
Li26 0.00139 0.00082 -0.00027
Li27 0.00133 -0.00066 0.00036
Li28 0.00040 -0.00027 0.00041
Li29 0.00641 0.00010 0.00099
Li30 -0.00417 -0.00007 0.00114
N1 -0.00020 -0.00020 -0.00061
N2 0.00023 -0.00045 0.00078
N3 0.00094 0.00055 -0.00052
N4 -0.00208 -0.00057 0.00076
N5 -0.00127 -0.00055 -0.00001
N6 0.00112 0.00067 0.00122
O1 -0.00009 0.00019 -0.00015
O2 -0.00826 0.00243 -0.00223
O3 0.00014 -0.00092 -0.00004
O4 0.00040 -0.00209 -0.00017
O5 -0.01016 0.00007 0.00024
O6 -0.00837 0.00192 0.00162
O7 -0.00017 -0.00080 -0.00030
O8 -0.00037 0.00098 0.00054
O9 -0.00976 -0.00028 0.00024
O10 -0.00010 -0.00033 -0.00004
O11 -0.00001 0.00151 -0.00011
O12 -0.00024 0.00149 -0.00054

Li20 moved by 0.00466 0.01426 0.00000
H1 0.00029 -0.00081 -0.00136
H2 0.00055 0.00004 0.00125
H3 0.00052 -0.00015 -0.00126
H4 -0.00052 -0.00012 0.00146
H5 -0.00149 -0.00039 -0.00151
H6 0.00057 0.00022 0.00132
H7 0.00212 0.00070 -0.00132
H8 -0.00063 0.00031 0.00120
H9 -0.00090 0.00012 -0.00113
H10 0.00051 -0.00049 0.00060
H11 -0.00040 0.00099 -0.00090
H12 -0.00009 0.00047 0.00075
Li1 -0.00002 0.00039 0.00014
Li2 0.00017 0.00074 -0.00003
Li3 0.00000 0.00196 -0.00151
Li4 0.00091 0.00218 -0.00175
Li5 0.00017 0.00007 0.00000
Li6 0.00012 0.00288 0.00248
Li7 0.00265 -0.00468 0.00021
Li8 0.00003 -0.00063 0.00037
Li9 -0.00217 0.02688 0.00010
Li10 0.00137 0.00516 0.00040
Li11 -0.00023 -0.00088 0.00013
Li12 -0.00001 -0.00035 -0.00195
Li13 -0.00026 0.00222 0.00124
Li14 -0.00299 -0.00890 -0.00003
Li15 -0.00036 0.00045 0.00048
Li16 -0.00020 -0.00329 0.00002
Li17 -0.00113 0.00303 0.00256
Li18 -0.00016 0.00055 0.00068
Li19 0.01777 -0.01477 0.00027
Li20 -0.02095 -0.07692 0.00121
Li21 0.00020 0.00041 0.00106
Li22 -0.00015 0.00016 -0.00082
Li23 -0.00153 -0.00902 -0.00006
Li24 0.00096 0.00213 0.00116
Li25 -0.00006 -0.00094 -0.00023
Li26 0.00011 0.00299 -0.00223
Li27 -0.00108 0.00302 -0.00264
Li28 0.00031 0.00019 -0.00018
Li29 -0.00204 0.02647 0.00026
Li30 0.00131 0.00529 -0.00018
N1 -0.00019 -0.00009 -0.00041
N2 0.00028 -0.00079 0.00079
N3 0.00095 0.00068 -0.00070
N4 -0.00203 -0.00044 0.00063
N5 -0.00125 -0.00076 0.00001
N6 0.00119 0.00078 0.00132
O1 -0.00124 -0.00926 -0.00019
O2 0.00056 0.01213 0.00387
O3 0.00018 0.00155 0.00159
O4 0.00042 -0.00234 -0.00017
O5 0.00364 0.01417 -0.00216
O6 -0.00011 0.01064 -0.00525
O7 -0.00014 0.00151 -0.00194
O8 -0.00020 0.00080 -0.00204
O9 0.00365 0.01397 0.00239
O10 0.00101 -0.00819 0.00001
O11 -0.00007 -0.00324 -0.00012
O12 -0.00007 0.00129 0.00205

Li20 moved by -0.00466 -0.01426 0.00000
H1 0.00032 -0.00084 -0.00131
H2 0.00056 0.00004 0.00125
H3 0.00053 -0.00017 -0.00121
H4 -0.00045 -0.00026 0.00141
H5 -0.00156 -0.00026 -0.00147
H6 0.00052 0.00035 0.00120
H7 0.00204 0.00083 -0.00137
H8 -0.00064 0.00025 0.00119
H9 -0.00089 0.00012 -0.00117
H10 0.00055 -0.00039 0.00073
H11 -0.00036 0.00092 -0.00095
H12 -0.00009 0.00044 0.00085
Li1 0.00000 -0.00033 0.00103
Li2 0.00045 0.00008 -0.00061
Li3 0.00017 -0.00192 0.00096
Li4 -0.00096 -0.00215 0.00105
Li5 -0.00006 -0.00058 0.00069
Li6 -0.00007 -0.00275 -0.00238
Li7 -0.00251 0.00473 0.00018
Li8 0.00004 0.00083 0.00033
Li9 0.00217 -0.02648 0.00010
Li10 -0.00143 -0.00525 -0.00014
Li11 -0.00023 0.00060 0.00020
Li12 -0.00003 -0.00029 -0.00200
Li13 -0.00008 -0.00163 -0.00120
Li14 0.00294 0.00875 0.00000
Li15 -0.00060 -0.00019 -0.00020
Li16 0.00051 0.00331 0.00002
Li17 0.00089 -0.00309 -0.00284
Li18 -0.00016 -0.00014 -0.00018
Li19 -0.01777 0.01465 0.00026
Li20 0.02090 0.07662 0.00029
Li21 0.00027 -0.00020 0.00037
Li22 0.00012 -0.00051 -0.00024
Li23 0.00187 0.00846 -0.00007
Li24 -0.00092 -0.00208 -0.00162
Li25 0.00037 0.00043 -0.00023
Li26 -0.00008 -0.00265 0.00266
Li27 0.00096 -0.00312 0.00273
Li28 0.00030 -0.00055 0.00060
Li29 0.00225 -0.02706 0.00028
Li30 -0.00144 -0.00512 0.00029
N1 -0.00023 -0.00030 -0.00072
N2 0.00021 -0.00018 0.00077
N3 0.00095 0.00043 -0.00043
N4 -0.00210 -0.00064 0.00094
N5 -0.00130 -0.00034 -0.00005
N6 0.00110 0.00061 0.00105
O1 0.00124 0.00869 -0.00020
O2 -0.00001 -0.01064 -0.00511
O3 0.00017 -0.00146 -0.00186
O4 0.00047 0.00159 -0.00018
O5 -0.00393 -0.01363 0.00265
O6 -0.00013 -0.01150 0.00432
O7 -0.00015 -0.00132 0.00146
O8 -0.00009 -0.00068 0.00252
O9 -0.00366 -0.01416 -0.00215
O10 -0.00115 0.00793 -0.00002
O11 -0.00002 0.00258 -0.00011
O12 0.00004 -0.00018 -0.00254

Li20 moved by 0.00232 0.00234 0.01463
H1 0.00034 -0.00126 -0.00116
H2 0.00045 0.00001 0.00163
H3 0.00082 -0.00034 -0.00119
H4 -0.00026 -0.00005 0.00161
H5 -0.00178 -0.00027 -0.00102
H6 0.00032 0.00014 0.00147
H7 0.00235 0.00070 -0.00086
H8 -0.00051 0.00036 0.00157
H9 -0.00119 0.00029 -0.00110
H10 0.00050 -0.00026 0.00102
H11 -0.00043 0.00138 -0.00076
H12 -0.00010 0.00021 0.00116
Li1 0.00022 -0.00009 0.00195
Li2 0.00002 0.00077 0.00120
Li3 0.00045 -0.00111 -0.00007
Li4 -0.00012 -0.00090 -0.00010
Li5 -0.00007 -0.00061 0.00182
Li6 0.00012 0.00316 0.00170
Li7 0.00098 -0.00086 0.00348
Li8 -0.00001 0.00004 0.00214
Li9 -0.00025 0.00404 -0.00992
Li10 -0.00045 0.00069 -0.00604
Li11 -0.00037 -0.00041 0.00212
Li12 -0.00001 -0.00030 -0.00021
Li13 -0.00029 0.00195 0.00058
Li14 -0.00120 -0.00161 0.02834
Li15 -0.00028 0.00057 0.00169
Li16 0.00042 -0.00040 0.00288
Li17 -0.00090 0.00318 0.00175
Li18 -0.00005 0.00058 0.00191
Li19 0.00864 -0.00251 -0.01634
Li20 -0.01145 -0.01159 -0.09015
Li21 0.00010 0.00043 0.00224
Li22 0.00021 -0.00043 0.00093
Li23 -0.00097 -0.00168 0.03009
Li24 0.00070 0.00173 0.00060
Li25 0.00010 -0.00036 0.00185
Li26 -0.00034 -0.00212 0.00115
Li27 0.00009 -0.00212 0.00100
Li28 0.00023 -0.00048 0.00159
Li29 -0.00168 0.00464 -0.00985
Li30 0.00168 0.00113 -0.00642
N1 -0.00020 -0.00004 -0.00274
N2 0.00026 -0.00053 -0.00108
N3 0.00083 0.00018 -0.00295
N4 -0.00220 -0.00012 -0.00163
N5 -0.00112 -0.00030 -0.00227
N6 0.00130 0.00031 -0.00118
O1 -0.00020 -0.00181 0.00593
O2 0.00349 0.00616 0.01642
O3 -0.00043 0.00200 -0.00420
O4 0.00045 -0.00053 -0.00215
O5 0.00192 0.00035 0.01849
O6 -0.00204 -0.00306 0.01407
O7 0.00040 -0.00111 -0.00475
O8 -0.00085 -0.00207 -0.00469
O9 0.00138 0.00426 0.01933
O10 0.00010 -0.00144 0.00563
O11 -0.00003 -0.00104 -0.00233
O12 0.00072 0.00274 -0.00435

Li20 moved by -0.00232 -0.00234 -0.01463
H1 0.00027 -0.00040 -0.00151
H2 0.00066 0.00006 0.00087
H3 0.00023 0.00001 -0.00128
H4 -0.00071 -0.00032 0.00126
H5 -0.00127 -0.00037 -0.00197
H6 0.00077 0.00043 0.00104
H7 0.00180 0.00083 -0.00183
H8 -0.00076 0.00020 0.00082
H9 -0.00059 -0.00004 -0.00120
H10 0.00057 -0.00062 0.00031
H11 -0.00034 0.00053 -0.00110
H12 -0.00007 0.00069 0.00044
Li1 -0.00025 0.00016 -0.00077
Li2 0.00059 0.00006 -0.00184
Li3 -0.00026 0.00114 -0.00053
Li4 0.00007 0.00094 -0.00057
Li5 0.00019 0.00009 -0.00113
Li6 -0.00007 -0.00298 -0.00165
Li7 -0.00087 0.00091 -0.00313
Li8 0.00008 0.00016 -0.00143
Li9 0.00035 -0.00449 0.01009
Li10 0.00034 -0.00081 0.00630
Li11 -0.00009 0.00014 -0.00179
Li12 -0.00003 -0.00034 -0.00374
Li13 -0.00006 -0.00134 -0.00058
Li14 0.00121 0.00152 -0.02941
Li15 -0.00067 -0.00030 -0.00141
Li16 -0.00010 0.00041 -0.00283
Li17 0.00066 -0.00328 -0.00201
Li18 -0.00028 -0.00018 -0.00139
Li19 -0.00860 0.00236 0.01686
Li20 0.01200 0.01191 0.09078
Li21 0.00036 -0.00023 -0.00081
Li22 -0.00023 0.00008 -0.00198
Li23 0.00123 0.00104 -0.02916
Li24 -0.00065 -0.00170 -0.00104
Li25 0.00021 -0.00016 -0.00230
Li26 0.00036 0.00244 -0.00080
Li27 -0.00021 0.00205 -0.00085
Li28 0.00039 0.00012 -0.00117
Li29 0.00176 -0.00437 0.01048
Li30 -0.00176 -0.00092 0.00656
N1 -0.00022 -0.00035 0.00161
N2 0.00024 -0.00044 0.00264
N3 0.00106 0.00094 0.00183
N4 -0.00192 -0.00096 0.00320
N5 -0.00143 -0.00080 0.00223
N6 0.00099 0.00109 0.00355
O1 0.00020 0.00122 -0.00623
O2 -0.00345 -0.00536 -0.01729
O3 0.00079 -0.00195 0.00395
O4 0.00044 -0.00023 0.00184
O5 -0.00246 0.00034 -0.01763
O6 0.00177 0.00231 -0.01527
O7 -0.00072 0.00134 0.00429
O8 0.00052 0.00213 0.00514
O9 -0.00116 -0.00460 -0.01874
O10 -0.00026 0.00119 -0.00572
O11 -0.00005 0.00038 0.00207
O12 -0.00072 -0.00157 0.00386

Li21 moved by 0.01500 0.00001 0.00000
H1 0.00023 -0.00068 -0.00138
H2 0.00281 0.00247 -0.00113
H3 0.00073 0.00023 -0.00119
H4 -0.00028 0.00024 0.00135
H5 -0.00140 -0.00060 -0.00145
H6 0.00077 0.00069 0.00135
H7 0.00220 0.00050 -0.00139
H8 0.00169 0.00283 0.00351
H9 -0.00070 0.00053 -0.00119
H10 -0.00173 -0.00237 0.00302
H11 -0.00045 0.00110 -0.00089
H12 -0.00236 -0.00146 -0.00153
Li1 0.00381 -0.00037 -0.00039
Li2 0.00031 0.00045 -0.00039
Li3 0.00008 0.00004 -0.00028
Li4 0.00118 -0.00059 0.00009
Li5 0.00005 -0.00021 0.00040
Li6 0.00003 0.00006 0.00003
Li7 -0.00122 -0.00069 -0.00041
Li8 -0.00664 0.00075 0.00103
Li9 -0.00002 -0.00020 0.00026
Li10 0.00001 -0.00011 0.00027
Li11 0.00359 -0.00050 0.00114
Li12 -0.00322 -0.00117 -0.00195
Li13 -0.00017 0.00029 0.00001
Li14 0.00118 -0.00068 -0.00055
Li15 -0.00049 0.00018 0.00008
Li16 0.00015 -0.00001 0.00002
Li17 0.00375 0.00131 -0.00010
Li18 0.05416 0.00103 0.00031
Li19 -0.00006 -0.00011 0.00018
Li20 0.00006 -0.00021 0.00004
Li21 -0.09449 -0.01502 0.00095
Li22 -0.00002 -0.00013 -0.00046
Li23 0.00018 -0.00030 0.00005
Li24 -0.00622 0.00100 -0.00024
Li25 0.00015 -0.00036 -0.00023
Li26 0.00002 0.00020 0.00019
Li27 -0.00140 -0.00074 0.00061
Li28 -0.00638 0.00061 -0.00048
Li29 0.00019 0.00016 0.00028
Li30 -0.00020 0.00022 0.00006
N1 0.00038 0.00046 -0.00057
N2 -0.00002 -0.00147 0.00077
N3 0.01745 0.00489 -0.01175
N4 -0.00194 -0.00007 0.00074
N5 0.01444 0.00304 0.01036
N6 0.00126 0.00117 0.00124
O1 0.00000 -0.00028 -0.00025
O2 -0.00012 0.00206 -0.00028
O3 0.00041 0.00002 -0.00015
O4 0.00045 -0.00040 -0.00018
O5 -0.00004 0.00010 0.00017
O6 0.00026 -0.00091 -0.00027
O7 0.00844 0.00223 0.00210
O8 -0.00015 0.00006 0.00027
O9 -0.00011 0.00007 0.00012
O10 -0.00002 -0.00105 0.00011
O11 0.00923 0.00132 -0.00194
O12 -0.00002 0.00055 -0.00026

Li21 moved by -0.01500 -0.00001 0.00000
H1 0.00038 -0.00097 -0.00129
H2 -0.00176 -0.00251 0.00351
H3 0.00032 -0.00056 -0.00128
H4 -0.00069 -0.00062 0.00152
H5 -0.00165 -0.00005 -0.00154
H6 0.00032 -0.00012 0.00116
H7 0.00195 0.00104 -0.00130
H8 -0.00290 -0.00215 -0.00123
H9 -0.00108 -0.00028 -0.00111
H10 0.00282 0.00148 -0.00165
H11 -0.00031 0.00081 -0.00097
H12 0.00216 0.00238 0.00316
Li1 -0.00384 0.00036 0.00157
Li2 0.00031 0.00037 -0.00025
Li3 0.00011 -0.00001 -0.00029
Li4 -0.00124 0.00062 -0.00076
Li5 0.00006 -0.00031 0.00028
Li6 0.00005 0.00007 0.00003
Li7 0.00135 0.00073 0.00076
Li8 0.00670 -0.00074 -0.00035
Li9 0.00014 -0.00008 -0.00003
Li10 -0.00014 0.00001 0.00000
Li11 -0.00405 0.00030 -0.00080
Li12 0.00318 0.00054 -0.00193
Li13 -0.00019 0.00030 0.00001
Li14 -0.00122 0.00053 0.00029
Li15 -0.00048 0.00008 0.00020
Li16 0.00016 0.00003 0.00003
Li17 -0.00398 -0.00136 -0.00008
Li18 -0.05448 -0.00063 0.00030
Li19 0.00006 -0.00001 0.00039
Li20 -0.00008 -0.00009 0.00031
Li21 0.09491 0.01526 0.00089
Li22 -0.00001 -0.00021 -0.00060
Li23 0.00016 -0.00026 0.00006
Li24 0.00627 -0.00097 -0.00039
Li25 0.00015 -0.00015 -0.00022
Li26 -0.00001 0.00015 0.00019
Li27 0.00126 0.00064 -0.00048
Li28 0.00700 -0.00078 0.00089
Li29 -0.00010 -0.00008 0.00028
Li30 0.00012 -0.00004 0.00007
N1 -0.00080 -0.00084 -0.00056
N2 0.00051 0.00051 0.00079
N3 -0.01492 -0.00331 0.01006
N4 -0.00218 -0.00100 0.00083
N5 -0.01761 -0.00460 -0.01095
N6 0.00103 0.00022 0.00113
O1 0.00000 -0.00029 -0.00008
O2 -0.00002 -0.00143 -0.00026
O3 -0.00007 0.00006 -0.00012
O4 0.00044 -0.00036 -0.00017
O5 -0.00004 0.00013 0.00016
O6 0.00018 0.00089 0.00001
O7 -0.00935 -0.00166 -0.00218
O8 -0.00014 0.00004 0.00022
O9 -0.00011 0.00005 -0.00004
O10 -0.00013 0.00080 -0.00018
O11 -0.00871 -0.00234 0.00209
O12 -0.00001 0.00057 -0.00022

Li21 moved by 0.00466 0.01426 0.00000
H1 0.00021 -0.00011 -0.00167
H2 -0.00044 -0.00104 -0.00186
H3 0.00078 0.00043 -0.00119
H4 -0.00054 0.00089 0.00205
H5 -0.00154 -0.00080 -0.00123
H6 0.00049 0.00136 0.00061
H7 0.00205 0.00029 -0.00161
H8 -0.00161 -0.00067 0.00434
H9 -0.00065 0.00073 -0.00119
H10 0.00240 0.00259 0.00045
H11 -0.00048 0.00168 -0.00060
H12 0.00171 0.00336 0.00085
Li1 0.00112 0.00501 0.00013
Li2 0.00040 0.00060 -0.00051
Li3 0.00011 -0.00003 -0.00026
Li4 -0.00020 0.00164 -0.00139
Li5 -0.00005 -0.00009 0.00052
Li6 0.00004 0.00012 -0.00004
Li7 0.00025 0.00215 0.00217
Li8 -0.00124 0.02740 0.00254
Li9 -0.00004 0.00013 -0.00012
Li10 0.00004 0.00022 -0.00010
Li11 0.00092 0.00483 0.00066
Li12 -0.00168 -0.00479 -0.00197
Li13 -0.00018 0.00035 -0.00005
Li14 -0.00018 0.00152 0.00093
Li15 -0.00059 0.00031 -0.00004
Li16 0.00016 -0.00003 0.00005
Li17 -0.00014 -0.00342 -0.00015
Li18 0.01735 -0.01379 0.00025
Li19 -0.00010 0.00018 0.00050
Li20 0.00008 0.00011 0.00040
Li21 -0.04360 -0.09718 0.00176
Li22 0.00008 0.00001 -0.00034
Li23 0.00016 -0.00029 0.00009
Li24 -0.00106 -0.00695 -0.00028
Li25 0.00032 -0.00066 -0.00023
Li26 -0.00002 0.00013 0.00021
Li27 0.00011 0.00221 -0.00202
Li28 -0.00092 0.02646 -0.00157
Li29 0.00023 -0.00049 0.00028
Li30 -0.00023 -0.00045 0.00006
N1 0.00105 -0.00779 -0.00052
N2 -0.00010 -0.00201 0.00078
N3 0.01057 0.01887 -0.01268
N4 -0.00194 -0.00001 0.00180
N5 0.00706 0.01669 0.01086
N6 0.00126 0.00123 0.00018
O1 0.00000 -0.00016 0.00003
O2 -0.00006 -0.00127 -0.00026
O3 -0.00104 -0.00794 -0.00016
O4 0.00045 -0.00057 -0.00014
O5 -0.00004 -0.00016 0.00019
O6 0.00019 0.00082 -0.00186
O7 0.00456 0.01374 -0.00298
O8 -0.00017 0.00007 0.00038
O9 -0.00011 0.00022 -0.00016
O10 -0.00010 0.00069 0.00172
O11 0.00470 0.01317 0.00266
O12 -0.00004 0.00063 -0.00039

Li21 moved by -0.00466 -0.01426 0.00000
H1 0.00040 -0.00155 -0.00100
H2 0.00152 0.00100 0.00436
H3 0.00027 -0.00076 -0.00128
H4 -0.00042 -0.00126 0.00082
H5 -0.00150 0.00016 -0.00175
H6 0.00059 -0.00080 0.00191
H7 0.00210 0.00124 -0.00108
H8 0.00037 0.00134 -0.00194
H9 -0.00114 -0.00048 -0.00111
H10 -0.00130 -0.00341 0.00078
H11 -0.00029 0.00024 -0.00126
H12 -0.00192 -0.00252 0.00065
Li1 -0.00119 -0.00495 0.00104
Li2 0.00022 0.00022 -0.00013
Li3 0.00008 0.00007 -0.00031
Li4 0.00013 -0.00159 0.00072
Li5 0.00016 -0.00043 0.00017
Li6 0.00004 0.00001 0.00009
Li7 -0.00014 -0.00211 -0.00178
Li8 0.00121 -0.02652 -0.00179
Li9 0.00016 -0.00040 0.00035
Li10 -0.00016 -0.00032 0.00037
Li11 -0.00133 -0.00509 -0.00033
Li12 0.00164 0.00416 -0.00189
Li13 -0.00018 0.00024 0.00007
Li14 0.00015 -0.00169 -0.00118
Li15 -0.00038 -0.00006 0.00033
Li16 0.00015 0.00005 0.00000
Li17 -0.00009 0.00336 -0.00011
Li18 -0.01767 0.01419 0.00021
Li19 0.00011 -0.00030 0.00008
Li20 -0.00011 -0.00041 -0.00005
Li21 0.04401 0.09739 0.00148
Li22 -0.00010 -0.00035 -0.00071
Li23 0.00018 -0.00027 0.00002
Li24 0.00110 0.00698 -0.00036
Li25 -0.00001 0.00015 -0.00023
Li26 0.00002 0.00022 0.00017
Li27 -0.00023 -0.00230 0.00219
Li28 0.00163 -0.02750 0.00202
Li29 -0.00015 0.00057 0.00028
Li30 0.00015 0.00063 0.00006
N1 -0.00147 0.00740 -0.00057
N2 0.00059 0.00105 0.00078
N3 -0.00771 -0.01699 0.01059
N4 -0.00219 -0.00106 -0.00024
N5 -0.01055 -0.01855 -0.01186
N6 0.00102 0.00016 0.00218
O1 0.00000 -0.00041 -0.00036
O2 -0.00008 0.00190 -0.00029
O3 0.00138 0.00802 -0.00017
O4 0.00045 -0.00018 -0.00020
O5 -0.00005 0.00039 0.00013
O6 0.00024 -0.00082 0.00159
O7 -0.00501 -0.01327 0.00267
O8 -0.00012 0.00003 0.00011
O9 -0.00011 -0.00010 0.00024
O10 -0.00005 -0.00097 -0.00178
O11 -0.00463 -0.01409 -0.00274
O12 0.00001 0.00049 -0.00010

Li21 moved by 0.00232 0.00234 0.01463
H1 0.00047 -0.00150 -0.00116
H2 -0.00030 0.00176 0.00208
H3 0.00086 0.00002 -0.00132
H4 -0.00006 0.00081 0.00278
H5 -0.00182 -0.00028 -0.00088
H6 0.00015 -0.00028 0.00241
H7 0.00240 0.00050 -0.00084
H8 0.00034 -0.00137 0.00357
H9 -0.00111 0.00023 -0.00126
H10 -0.00129 -0.00244 0.00276
H11 -0.00060 0.00191 -0.00063
H12 0.00187 0.00297 0.00247
Li1 0.00105 -0.00001 -0.00585
Li2 0.00018 0.00030 0.00124
Li3 0.00009 -0.00002 0.00136
Li4 0.00036 -0.00104 0.00014
Li5 -0.00003 -0.00018 0.00203
Li6 0.00002 0.00005 0.00161
Li7 0.00030 0.00258 0.00188
Li8 -0.00029 0.00628 -0.00971
Li9 0.00020 -0.00041 0.00155
Li10 -0.00019 -0.00031 0.00155
Li11 -0.00011 0.00147 -0.00592
Li12 -0.00063 -0.00117 0.01080
Li13 -0.00017 0.00030 0.00160
Li14 -0.00022 0.00139 0.00062
Li15 -0.00044 0.00011 0.00175
Li16 0.00016 0.00003 0.00170
Li17 0.00027 -0.00045 0.00307
Li18 0.00839 -0.00202 -0.01643
Li19 -0.00018 0.00026 0.00180
Li20 0.00017 0.00019 0.00165
Li21 -0.01631 -0.01690 -0.07361
Li22 0.00015 0.00001 0.00112
Li23 0.00016 -0.00024 0.00164
Li24 -0.00078 -0.00106 0.02445
Li25 0.00018 -0.00033 0.00163
Li26 0.00002 0.00015 0.00182
Li27 -0.00051 -0.00213 0.00122
Li28 -0.00117 0.00302 -0.01063
Li29 0.00009 -0.00003 0.00203
Li30 -0.00009 0.00001 0.00192
N1 0.00005 -0.00135 0.00302
N2 0.00016 -0.00084 -0.00068
N3 -0.00130 0.00035 0.01480
N4 -0.00253 0.00079 -0.00221
N5 0.00655 0.00585 0.02079
N6 0.00167 -0.00036 -0.00215
O1 0.00001 -0.00009 -0.00343
O2 -0.00007 0.00023 -0.00233
O3 -0.00001 -0.00128 0.00543
O4 0.00045 -0.00039 -0.00348
O5 -0.00004 0.00006 -0.00295
O6 -0.00042 -0.00154 -0.00473
O7 0.00326 -0.00080 0.01641
O8 -0.00006 0.00001 -0.00296
O9 -0.00012 -0.00007 -0.00330
O10 0.00058 0.00152 -0.00403
O11 0.00014 0.00531 0.01722
O12 -0.00010 0.00061 -0.00353

Li21 moved by -0.00232 -0.00234 -0.01463
H1 0.00014 -0.00015 -0.00152
H2 0.00134 -0.00183 0.00037
H3 0.00019 -0.00035 -0.00115
H4 -0.00090 -0.00119 0.00010
H5 -0.00123 -0.00037 -0.00210
H6 0.00093 0.00085 0.00011
H7 0.00176 0.00104 -0.00185
H8 -0.00157 0.00198 -0.00122
H9 -0.00068 0.00002 -0.00103
H10 0.00238 0.00163 -0.00144
H11 -0.00017 0.00000 -0.00123
H12 -0.00211 -0.00218 -0.00092
Li1 -0.00108 0.00010 0.00702
Li2 0.00044 0.00052 -0.00188
Li3 0.00010 0.00005 -0.00193
Li4 -0.00041 0.00107 -0.00084
Li5 0.00015 -0.00034 -0.00134
Li6 0.00006 0.00007 -0.00155
Li7 -0.00019 -0.00249 -0.00151
Li8 0.00033 -0.00623 0.01032
Li9 -0.00008 0.00013 -0.00132
Li10 0.00007 0.00021 -0.00128
Li11 -0.00034 -0.00176 0.00624
Li12 0.00061 0.00055 -0.01511
Li13 -0.00019 0.00030 -0.00158
Li14 0.00019 -0.00153 -0.00090
Li15 -0.00053 0.00014 -0.00146
Li16 0.00015 -0.00001 -0.00165
Li17 -0.00048 0.00039 -0.00331
Li18 -0.00867 0.00240 0.01688
Li19 0.00019 -0.00037 -0.00122
Li20 -0.00018 -0.00048 -0.00130
Li21 0.01766 0.01800 0.07484
Li22 -0.00018 -0.00036 -0.00217
Li23 0.00018 -0.00032 -0.00152
Li24 0.00076 0.00103 -0.02420
Li25 0.00012 -0.00018 -0.00209
Li26 -0.00001 0.00020 -0.00144
Li27 0.00038 0.00201 -0.00109
Li28 0.00178 -0.00319 0.01108
Li29 0.00000 0.00011 -0.00146
Li30 0.00001 0.00017 -0.00178
N1 -0.00048 0.00097 -0.00415
N2 0.00033 -0.00012 0.00223
N3 0.00333 0.00084 -0.01606
N4 -0.00159 -0.00188 0.00379
N5 -0.01007 -0.00776 -0.02177
N6 0.00061 0.00176 0.00453
O1 -0.00001 -0.00048 0.00310
O2 -0.00007 0.00040 0.00180
O3 0.00034 0.00134 -0.00567
O4 0.00044 -0.00036 0.00314
O5 -0.00004 0.00017 0.00328
O6 0.00083 0.00149 0.00443
O7 -0.00397 0.00144 -0.01629
O8 -0.00023 0.00009 0.00345
O9 -0.00010 0.00018 0.00337
O10 -0.00070 -0.00175 0.00396
O11 0.00019 -0.00636 -0.01688
O12 0.00008 0.00052 0.00305

Li22 moved by 0.01500 0.00001 0.00000
H1 0.00045 -0.00086 -0.00110
H2 0.00108 -0.00006 0.00163
H3 0.00274 0.00326 0.00062
H4 -0.00004 -0.00063 0.00141
H5 -0.00159 -0.00090 -0.00105
H6 0.00038 0.00035 0.00109
H7 0.00215 0.00131 -0.00162
H8 -0.00050 0.00073 0.00125
H9 -0.00234 -0.00146 0.00182
H10 0.00077 -0.00020 0.00028
H11 -0.00183 0.00195 0.00235
H12 -0.00048 0.00006 0.00059
Li1 -0.00002 -0.00009 0.00062
Li2 0.00463 -0.00022 0.00047
Li3 0.00454 0.00119 -0.00024
Li4 -0.00003 0.00000 -0.00031
Li5 0.05427 -0.00006 0.00035
Li6 0.00140 -0.00057 -0.00041
Li7 0.00008 0.00002 0.00021
Li8 0.00004 0.00015 0.00032
Li9 0.00016 -0.00021 -0.00002
Li10 -0.00016 -0.00012 -0.00002
Li11 -0.00024 -0.00010 0.00012
Li12 -0.00094 0.00010 -0.00206
Li13 -0.00165 -0.00020 -0.00036
Li14 -0.00003 -0.00008 -0.00010
Li15 -0.00538 0.00096 0.00101
Li16 0.00181 -0.00056 0.00015
Li17 -0.00013 0.00000 -0.00008
Li18 -0.00017 0.00029 0.00037
Li19 0.00013 -0.00019 0.00055
Li20 -0.00012 -0.00026 0.00043
Li21 0.00023 0.00020 0.00087
Li22 -0.09935 -0.00391 0.00329
Li23 -0.00114 -0.00099 0.00052
Li24 0.00004 0.00005 -0.00018
Li25 -0.00596 -0.00107 -0.00063
Li26 -0.00735 0.00096 -0.00019
Li27 -0.00007 -0.00007 0.00010
Li28 0.00031 -0.00032 0.00029
Li29 -0.00016 0.00022 0.00035
Li30 0.00014 0.00025 0.00012
N1 -0.00041 0.00027 -0.00044
N2 0.01540 0.00229 -0.01062
N3 0.00080 -0.00046 -0.00060
N4 -0.00176 -0.00020 0.00070
N5 -0.00126 -0.00018 -0.00033
N6 0.01418 0.00295 0.00228
O1 0.00004 -0.00126 -0.00037
O2 -0.00007 0.00031 -0.00034
O3 0.00017 0.00008 -0.00017
O4 0.01400 -0.00267 -0.00288
O5 -0.00014 0.00199 0.00020
O6 0.00022 -0.00001 -0.00031
O7 -0.00014 0.00006 -0.00031
O8 0.00013 0.00012 -0.00006
O9 0.00010 -0.00091 0.00012
O10 -0.00007 -0.00013 -0.00003
O11 -0.00005 -0.00033 -0.00024
O12 0.01304 -0.00072 0.00054

Li22 moved by -0.01500 -0.00001 0.00000
H1 0.00017 -0.00079 -0.00158
H2 0.00003 0.00014 0.00086
H3 -0.00175 -0.00370 -0.00297
H4 -0.00093 0.00025 0.00146
H5 -0.00142 0.00036 -0.00177
H6 0.00071 0.00022 0.00143
H7 0.00200 0.00022 -0.00107
H8 -0.00078 -0.00018 0.00115
H9 0.00058 0.00177 -0.00421
H10 0.00029 -0.00068 0.00105
H11 0.00102 -0.00005 -0.00422
H12 0.00030 0.00084 0.00100
Li1 0.00000 0.00016 0.00054
Li2 -0.00400 0.00095 -0.00110
Li3 -0.00434 -0.00116 -0.00042
Li4 -0.00002 0.00004 -0.00038
Li5 -0.05423 -0.00029 0.00033
Li6 -0.00132 0.00068 0.00045
Li7 0.00006 0.00003 0.00014
Li8 0.00004 0.00005 0.00038
Li9 -0.00004 -0.00007 0.00025
Li10 0.00004 0.00003 0.00029
Li11 -0.00022 -0.00017 0.00020
Li12 0.00091 -0.00074 -0.00190
Li13 0.00130 0.00080 0.00038
Li14 -0.00001 -0.00007 -0.00017
Li15 0.00442 -0.00058 -0.00071
Li16 -0.00150 0.00060 -0.00013
Li17 -0.00010 -0.00005 -0.00017
Li18 -0.00015 0.00011 0.00013
Li19 -0.00012 0.00007 0.00002
Li20 0.00009 -0.00004 -0.00009
Li21 0.00024 0.00000 0.00056
Li22 0.09966 0.00370 -0.00446
Li23 0.00147 0.00042 -0.00040
Li24 0.00001 -0.00001 -0.00027
Li25 0.00628 0.00039 0.00018
Li26 0.00734 -0.00061 0.00078
Li27 -0.00007 -0.00003 0.00003
Li28 0.00030 -0.00004 0.00012
Li29 0.00024 -0.00014 0.00021
Li30 -0.00023 -0.00007 0.00001
N1 -0.00002 -0.00066 -0.00068
N2 -0.01561 -0.00375 0.01282
N3 0.00110 0.00157 -0.00052
N4 -0.00237 -0.00086 0.00086
N5 -0.00129 -0.00092 0.00030
N6 -0.01143 -0.00125 0.00037
O1 -0.00004 0.00069 0.00005
O2 -0.00007 0.00032 -0.00021
O3 0.00017 0.00000 -0.00008
O4 -0.01241 0.00138 0.00200
O5 0.00006 -0.00176 0.00013
O6 0.00021 -0.00001 0.00005
O7 -0.00015 0.00014 -0.00016
O8 -0.00042 -0.00002 0.00054
O9 -0.00033 0.00103 -0.00003
O10 -0.00007 -0.00013 -0.00003
O11 -0.00003 -0.00033 0.00002
O12 -0.01375 0.00238 -0.00156

Li22 moved by 0.00466 0.01426 0.00000
H1 0.00053 -0.00075 -0.00269
H2 0.00104 0.00004 0.00199
H3 -0.00104 -0.00021 0.00325
H4 0.00006 -0.00107 0.00123
H5 -0.00499 0.00184 -0.00213
H6 0.00048 0.00053 0.00092
H7 0.00201 0.00202 -0.00156
H8 -0.00042 0.00084 0.00123
H9 0.00010 0.00237 -0.00310
H10 0.00075 -0.00010 0.00024
H11 -0.00087 0.00004 -0.00326
H12 -0.00055 -0.00038 0.00075
Li1 -0.00010 -0.00025 0.00061
Li2 0.00107 0.00516 -0.00022
Li3 0.00029 -0.00348 -0.00011
Li4 -0.00002 0.00002 -0.00027
Li5 0.01683 -0.01378 0.00031
Li6 -0.00015 0.00171 0.00124
Li7 0.00007 0.00008 0.00015
Li8 0.00001 0.00022 0.00024
Li9 0.00012 0.00011 0.00041
Li10 -0.00012 0.00019 0.00043
Li11 -0.00020 -0.00002 0.00003
Li12 -0.00069 0.00170 -0.00026
Li13 0.00000 0.00286 0.00257
Li14 -0.00002 -0.00002 -0.00016
Li15 -0.00081 0.02010 0.00057
Li16 0.00028 0.00229 -0.00157
Li17 -0.00010 -0.00008 -0.00009
Li18 -0.00023 0.00039 0.00042
Li19 0.00007 0.00028 0.00004
Li20 -0.00009 0.00017 -0.00005
Li21 0.00027 0.00030 0.00091
Li22 -0.03441 -0.08816 0.00671
Li23 0.00017 0.00237 -0.00226
Li24 0.00001 -0.00003 -0.00018
Li25 -0.00241 0.02559 0.00034
Li26 -0.00159 -0.00788 0.00012
Li27 -0.00008 -0.00005 0.00014
Li28 0.00039 -0.00048 0.00033
Li29 -0.00010 -0.00052 0.00029
Li30 0.00011 -0.00045 0.00008
N1 -0.00056 0.00058 -0.00009
N2 0.01155 0.01653 -0.01192
N3 0.00074 -0.00070 -0.00061
N4 -0.00127 -0.00612 0.00182
N5 -0.00121 0.00000 -0.00092
N6 0.01142 0.01071 0.00681
O1 -0.00002 0.00065 -0.00183
O2 -0.00007 0.00005 -0.00034
O3 0.00017 0.00009 -0.00011
O4 0.00290 0.01575 -0.00061
O5 0.00000 -0.00153 -0.00003
O6 0.00022 0.00010 0.00002
O7 -0.00014 -0.00001 -0.00025
O8 -0.00144 -0.00809 0.00006
O9 -0.00018 0.00094 0.00174
O10 -0.00008 0.00004 -0.00028
O11 -0.00005 -0.00026 -0.00031
O12 0.00215 0.01793 -0.00092

Li22 moved by -0.00466 -0.01426 0.00000
H1 0.00009 -0.00091 0.00001
H2 0.00006 0.00003 0.00050
H3 0.00206 -0.00024 -0.00573
H4 -0.00103 0.00069 0.00164
H5 0.00194 -0.00241 -0.00072
H6 0.00061 0.00004 0.00159
H7 0.00214 -0.00051 -0.00112
H8 -0.00086 -0.00028 0.00116
H9 -0.00185 -0.00209 0.00084
H10 0.00031 -0.00078 0.00109
H11 0.00004 0.00183 0.00126
H12 0.00037 0.00129 0.00085
Li1 0.00008 0.00032 0.00056
Li2 -0.00050 -0.00434 -0.00041
Li3 -0.00010 0.00351 -0.00045
Li4 -0.00003 0.00002 -0.00042
Li5 -0.01659 0.01321 0.00044
Li6 0.00021 -0.00158 -0.00121
Li7 0.00007 -0.00003 0.00020
Li8 0.00006 -0.00002 0.00046
Li9 0.00000 -0.00038 -0.00018
Li10 0.00000 -0.00029 -0.00016
Li11 -0.00026 -0.00025 0.00030
Li12 0.00066 -0.00234 -0.00367
Li13 -0.00034 -0.00226 -0.00261
Li14 -0.00002 -0.00013 -0.00011
Li15 -0.00010 -0.02037 -0.00028
Li16 0.00006 -0.00228 0.00159
Li17 -0.00012 0.00003 -0.00016
Li18 -0.00009 0.00001 0.00008
Li19 -0.00006 -0.00041 0.00053
Li20 0.00007 -0.00047 0.00039
Li21 0.00019 -0.00010 0.00052
Li22 0.03466 0.08784 -0.00943
Li23 0.00014 -0.00292 0.00232
Li24 0.00003 0.00007 -0.00026
Li25 0.00259 -0.02545 -0.00074
Li26 0.00159 0.00822 0.00049
Li27 -0.00006 -0.00005 -0.00001
Li28 0.00022 0.00012 0.00009
Li29 0.00018 0.00060 0.00028
Li30 -0.00019 0.00063 0.00005
N1 0.00014 -0.00096 -0.00103
N2 -0.01206 -0.01818 0.01452
N3 0.00116 0.00181 -0.00050
N4 -0.00287 0.00507 -0.00029
N5 -0.00134 -0.00110 0.00089
N6 -0.00836 -0.00864 -0.00372
O1 0.00002 -0.00124 0.00150
O2 -0.00007 0.00058 -0.00021
O3 0.00017 -0.00002 -0.00015
O4 -0.00177 -0.01679 0.00007
O5 -0.00008 0.00176 0.00036
O6 0.00022 -0.00012 -0.00028
O7 -0.00015 0.00021 -0.00022
O8 0.00116 0.00819 0.00050
O9 -0.00004 -0.00080 -0.00166
O10 -0.00007 -0.00030 0.00022
O11 -0.00004 -0.00040 0.00009
O12 -0.00240 -0.01654 0.00023

Li22 moved by 0.00232 0.00234 0.01463
H1 0.00018 -0.00133 0.00004
H2 0.00065 0.00017 0.00209
H3 0.00097 -0.00280 0.00178
H4 0.00006 -0.00039 0.00173
H5 -0.00559 -0.00026 -0.00237
H6 0.00047 -0.00023 0.00136
H7 0.00222 0.00181 -0.00175
H8 -0.00021 0.00068 0.00133
H9 -0.00253 -0.00535 0.00424
H10 0.00051 -0.00039 0.00083
H11 0.00324 0.00201 0.00893
H12 -0.00023 -0.00014 0.00158
Li1 0.00004 0.00004 0.00233
Li2 0.00012 0.00128 -0.00691
Li3 0.00066 -0.00039 0.00311
Li4 -0.00002 0.00005 0.00135
Li5 0.00743 -0.00263 -0.01636
Li6 -0.00018 0.00152 0.00091
Li7 0.00007 -0.00003 0.00184
Li8 0.00001 0.00007 0.00189
Li9 0.00020 0.00019 0.00157
Li10 -0.00022 0.00029 0.00162
Li11 -0.00038 -0.00034 0.00175
Li12 -0.00055 0.00201 0.00038
Li13 0.00005 0.00329 0.00204
Li14 -0.00002 -0.00012 0.00152
Li15 -0.00007 0.00355 -0.00879
Li16 0.00057 -0.00119 -0.00010
Li17 -0.00011 -0.00001 0.00159
Li18 -0.00026 0.00043 0.00204
Li19 -0.00010 -0.00037 0.00172
Li20 0.00011 -0.00045 0.00165
Li21 0.00030 0.00031 0.00237
Li22 -0.01260 -0.00840 -0.08765
Li23 -0.00024 -0.00247 0.00127
Li24 0.00002 0.00004 0.00148
Li25 -0.00143 0.00450 -0.01089
Li26 -0.00130 -0.00116 0.02862
Li27 -0.00007 -0.00001 0.00175
Li28 0.00042 -0.00035 0.00199
Li29 0.00002 0.00001 0.00222
Li30 -0.00002 0.00005 0.00184
N1 -0.00057 0.00060 -0.00267
N2 -0.00515 0.00003 0.01559
N3 0.00070 -0.00018 -0.00257
N4 -0.00134 -0.00192 0.00387
N5 -0.00115 -0.00042 -0.00294
N6 0.01092 0.00567 0.01633
O1 -0.00064 -0.00176 -0.00469
O2 -0.00006 0.00029 -0.00349
O3 0.00016 0.00014 -0.00348
O4 0.00069 0.00148 0.01995
O5 0.00001 0.00011 -0.00206
O6 0.00023 0.00017 -0.00352
O7 -0.00016 0.00008 -0.00354
O8 -0.00027 -0.00134 0.00546
O9 0.00048 0.00163 -0.00421
O10 -0.00009 -0.00030 -0.00345
O11 -0.00002 -0.00041 -0.00354
O12 0.00391 0.00278 0.02092

Li22 moved by -0.00232 -0.00234 -0.01463
H1 0.00044 -0.00032 -0.00272
H2 0.00045 -0.00009 0.00041
H3 0.00004 0.00242 -0.00418
H4 -0.00103 0.00001 0.00114
H5 0.00248 -0.00034 -0.00047
H6 0.00062 0.00079 0.00115
H7 0.00193 -0.00027 -0.00094
H8 -0.00106 -0.00012 0.00106
H9 0.00075 0.00551 -0.00650
H10 0.00055 -0.00049 0.00049
H11 -0.00389 -0.00014 -0.01061
H12 0.00005 0.00104 0.00003
Li1 -0.00007 0.00002 -0.00116
Li2 0.00050 -0.00043 0.00627
Li3 -0.00050 0.00044 -0.00369
Li4 -0.00003 -0.00002 -0.00203
Li5 -0.00731 0.00212 0.01706
Li6 0.00025 -0.00141 -0.00085
Li7 0.00007 0.00008 -0.00148
Li8 0.00006 0.00013 -0.00119
Li9 -0.00009 -0.00047 -0.00134
Li10 0.00010 -0.00039 -0.00135
Li11 -0.00008 0.00007 -0.00142
Li12 0.00052 -0.00260 -0.00432
Li13 -0.00040 -0.00275 -0.00204
Li14 -0.00002 -0.00003 -0.00179
Li15 -0.00088 -0.00317 0.00911
Li16 -0.00026 0.00121 0.00017
Li17 -0.00012 -0.00004 -0.00184
Li18 -0.00006 -0.00002 -0.00154
Li19 0.00011 0.00026 -0.00114
Li20 -0.00014 0.00016 -0.00130
Li21 0.00016 -0.00011 -0.00094
Li22 0.01183 0.00727 0.08737
Li23 0.00057 0.00193 -0.00115
Li24 0.00002 0.00000 -0.00193
Li25 0.00174 -0.00518 0.01037
Li26 0.00139 0.00160 -0.02907
Li27 -0.00007 -0.00009 -0.00162
Li28 0.00019 -0.00001 -0.00157
Li29 0.00007 0.00008 -0.00166
Li30 -0.00007 0.00014 -0.00172
N1 0.00014 -0.00098 0.00155
N2 0.00536 -0.00117 -0.01394
N3 0.00120 0.00129 0.00146
N4 -0.00278 0.00083 -0.00229
N5 -0.00140 -0.00068 0.00290
N6 -0.00766 -0.00335 -0.01313
O1 0.00067 0.00122 0.00440
O2 -0.00007 0.00034 0.00294
O3 0.00017 -0.00006 0.00322
O4 0.00075 -0.00277 -0.02090
O5 -0.00009 0.00013 0.00236
O6 0.00021 -0.00020 0.00326
O7 -0.00013 0.00011 0.00307
O8 -0.00002 0.00147 -0.00498
O9 -0.00073 -0.00154 0.00430
O10 -0.00006 0.00004 0.00339
O11 -0.00007 -0.00026 0.00332
O12 -0.00453 -0.00102 -0.02213

Li23 moved by 0.01500 0.00001 0.00000
H1 0.00016 -0.00080 -0.00121
H2 0.00055 0.00004 0.00123
H3 0.00051 -0.00018 -0.00136
H4 -0.00048 -0.00019 0.00144
H5 -0.00134 -0.00054 -0.00157
H6 0.00054 0.00029 0.00125
H7 0.00226 0.00055 -0.00127
H8 -0.00064 0.00028 0.00121
H9 -0.00090 0.00010 -0.00103
H10 0.00054 -0.00042 0.00067
H11 -0.00053 0.00098 -0.00106
H12 -0.00008 0.00047 0.00080
Li1 0.00000 0.00003 0.00059
Li2 -0.00099 0.00085 -0.00005
Li3 0.00418 0.00025 0.00072
Li4 0.00008 -0.00007 -0.00014
Li5 0.00155 0.00026 0.00000
Li6 -0.00602 -0.00095 -0.00072
Li7 0.00028 0.00023 0.00017
Li8 0.00005 0.00012 0.00035
Li9 -0.00139 -0.00075 0.00043
Li10 0.00124 -0.00063 0.00045
Li11 -0.00025 -0.00011 0.00017
Li12 -0.00011 -0.00042 -0.00198
Li13 0.00389 0.00061 -0.00099
Li14 -0.00022 0.00012 -0.00013
Li15 0.00100 0.00068 0.00052
Li16 0.05183 0.00066 0.00020
Li17 -0.00021 -0.00012 -0.00034
Li18 -0.00017 0.00019 0.00025
Li19 0.00569 0.00103 0.00024
Li20 -0.00772 0.00059 0.00028
Li21 0.00024 0.00009 0.00071
Li22 -0.00133 0.00027 -0.00081
Li23 -0.08309 -0.00793 -0.00025
Li24 0.00011 -0.00007 -0.00040
Li25 -0.00657 -0.00109 -0.00035
Li26 -0.00609 -0.00067 0.00094
Li27 -0.00017 -0.00015 0.00027
Li28 0.00030 -0.00019 0.00021
Li29 -0.00140 -0.00056 -0.00002
Li30 0.00124 -0.00051 -0.00028
N1 -0.00021 -0.00020 -0.00057
N2 0.00045 -0.00184 0.00079
N3 0.00095 0.00054 -0.00057
N4 -0.00168 0.00014 0.00068
N5 -0.00128 -0.00055 -0.00001
N6 0.00153 0.00137 0.00129
O1 0.00002 -0.00041 -0.00017
O2 -0.00003 -0.00064 -0.00016
O3 0.00017 0.00004 -0.00023
O4 0.00086 -0.00013 -0.00017
O5 0.00789 0.00228 -0.00178
O6 0.00027 -0.00095 -0.00024
O7 -0.00014 0.00010 -0.00014
O8 0.01340 0.00233 0.00280
O9 0.00832 0.00194 0.00171
O10 -0.00012 0.00177 -0.00003
O11 -0.00004 -0.00033 -0.00011
O12 0.01296 0.00232 -0.00234

Li23 moved by -0.01500 -0.00001 0.00000
H1 0.00045 -0.00085 -0.00147
H2 0.00056 0.00004 0.00127
H3 0.00054 -0.00014 -0.00111
H4 -0.00049 -0.00019 0.00143
H5 -0.00171 -0.00011 -0.00142
H6 0.00054 0.00028 0.00126
H7 0.00190 0.00098 -0.00142
H8 -0.00063 0.00028 0.00118
H9 -0.00088 0.00015 -0.00127
H10 0.00053 -0.00046 0.00066
H11 -0.00024 0.00093 -0.00080
H12 -0.00009 0.00044 0.00080
Li1 -0.00002 0.00004 0.00058
Li2 0.00163 -0.00004 -0.00060
Li3 -0.00399 -0.00030 -0.00129
Li4 -0.00012 0.00011 -0.00054
Li5 -0.00143 -0.00081 0.00071
Li6 0.00612 0.00089 0.00078
Li7 -0.00014 -0.00019 0.00018
Li8 0.00002 0.00007 0.00035
Li9 0.00150 0.00046 -0.00019
Li10 -0.00136 0.00055 -0.00019
Li11 -0.00022 -0.00016 0.00016
Li12 0.00007 -0.00021 -0.00198
Li13 -0.00426 0.00006 0.00101
Li14 0.00017 -0.00027 -0.00013
Li15 -0.00197 -0.00040 -0.00021
Li16 -0.05152 -0.00064 0.00017
Li17 -0.00001 0.00007 0.00009
Li18 -0.00015 0.00022 0.00026
Li19 -0.00568 -0.00115 0.00021
Li20 0.00770 -0.00088 0.00030
Li21 0.00022 0.00012 0.00072
Li22 0.00129 -0.00061 -0.00025
Li23 0.08341 0.00740 -0.00013
Li24 -0.00007 0.00011 -0.00004
Li25 0.00688 0.00058 -0.00030
Li26 0.00607 0.00120 -0.00056
Li27 0.00003 0.00004 -0.00014
Li28 0.00031 -0.00017 0.00021
Li29 0.00149 0.00065 0.00059
Li30 -0.00132 0.00068 0.00039
N1 -0.00021 -0.00019 -0.00056
N2 0.00004 0.00088 0.00078
N3 0.00095 0.00057 -0.00055
N4 -0.00245 -0.00121 0.00089
N5 -0.00127 -0.00055 -0.00003
N6 0.00076 0.00002 0.00108
O1 -0.00002 -0.00016 -0.00016
O2 -0.00011 0.00127 -0.00039
O3 0.00017 0.00004 -0.00003
O4 0.00003 -0.00062 -0.00018
O5 -0.00862 -0.00163 0.00170
O6 0.00017 0.00094 -0.00002
O7 -0.00014 0.00009 -0.00033
O8 -0.01310 -0.00168 -0.00184
O9 -0.00792 -0.00221 -0.00201
O10 -0.00003 -0.00203 -0.00003
O11 -0.00004 -0.00033 -0.00012
O12 -0.01358 -0.00174 0.00233

Li23 moved by 0.00466 0.01426 0.00000
H1 0.00014 -0.00060 -0.00152
H2 0.00049 -0.00001 0.00118
H3 0.00052 -0.00009 -0.00144
H4 -0.00053 -0.00013 0.00143
H5 -0.00120 -0.00084 -0.00166
H6 0.00050 0.00033 0.00128
H7 0.00239 0.00025 -0.00118
H8 -0.00069 0.00023 0.00127
H9 -0.00090 0.00019 -0.00095
H10 0.00055 -0.00038 0.00069
H11 -0.00054 0.00118 -0.00074
H12 -0.00006 0.00052 0.00076
Li1 -0.00001 0.00010 0.00052
Li2 -0.00077 0.00342 0.00228
Li3 0.00163 0.00535 0.00005
Li4 0.00005 0.00034 -0.00064
Li5 0.00107 0.00187 -0.00130
Li6 -0.00259 0.02601 -0.00013
Li7 0.00021 -0.00063 0.00019
Li8 0.00002 0.00003 0.00037
Li9 0.00016 0.00266 -0.00250
Li10 -0.00017 0.00178 -0.00112
Li11 -0.00022 -0.00020 0.00018
Li12 -0.00001 -0.00078 -0.00197
Li13 0.00140 0.00565 -0.00029
Li14 -0.00017 -0.00070 -0.00013
Li15 0.00053 0.00226 0.00180
Li16 0.01517 -0.01413 0.00004
Li17 -0.00019 0.00028 0.00017
Li18 -0.00014 0.00020 0.00030
Li19 0.00089 -0.00448 0.00030
Li20 -0.00182 -0.00885 0.00030
Li21 0.00022 0.00009 0.00075
Li22 -0.00110 0.00283 -0.00310
Li23 -0.03298 -0.08560 -0.00086
Li24 0.00011 0.00032 0.00006
Li25 -0.00267 -0.00857 -0.00036
Li26 -0.00250 0.02549 0.00037
Li27 -0.00015 0.00026 -0.00022
Li28 0.00030 -0.00012 0.00014
Li29 0.00017 0.00284 0.00285
Li30 -0.00018 0.00190 0.00128
N1 -0.00016 -0.00032 -0.00055
N2 0.00049 -0.00298 0.00079
N3 0.00095 0.00063 -0.00066
N4 -0.00169 0.00030 -0.00029
N5 -0.00127 -0.00053 0.00007
N6 0.00151 0.00152 0.00226
O1 -0.00100 -0.00865 -0.00013
O2 -0.00006 0.00123 0.00164
O3 0.00017 0.00018 0.00009
O4 0.00154 -0.00900 -0.00019
O5 0.00505 0.01242 0.00376
O6 0.00022 0.00087 -0.00204
O7 -0.00015 0.00025 -0.00047
O8 0.00648 0.01770 0.00177
O9 0.00522 0.01196 -0.00379
O10 -0.00007 -0.00198 -0.00002
O11 -0.00004 -0.00063 -0.00010
O12 0.00564 0.01698 -0.00075

Li23 moved by -0.00466 -0.01426 0.00000
H1 0.00047 -0.00105 -0.00115
H2 0.00061 0.00009 0.00132
H3 0.00053 -0.00024 -0.00102
H4 -0.00044 -0.00025 0.00144
H5 -0.00184 0.00020 -0.00132
H6 0.00058 0.00024 0.00124
H7 0.00176 0.00128 -0.00151
H8 -0.00058 0.00033 0.00112
H9 -0.00088 0.00005 -0.00135
H10 0.00051 -0.00050 0.00064
H11 -0.00023 0.00073 -0.00111
H12 -0.00011 0.00038 0.00084
Li1 -0.00001 -0.00003 0.00065
Li2 0.00140 -0.00259 -0.00289
Li3 -0.00150 -0.00534 -0.00060
Li4 -0.00010 -0.00030 -0.00005
Li5 -0.00095 -0.00239 0.00201
Li6 0.00254 -0.02523 0.00021
Li7 -0.00007 0.00068 0.00017
Li8 0.00005 0.00016 0.00033
Li9 -0.00007 -0.00293 0.00268
Li10 0.00007 -0.00188 0.00138
Li11 -0.00024 -0.00007 0.00015
Li12 -0.00003 0.00015 -0.00198
Li13 -0.00171 -0.00504 0.00032
Li14 0.00013 0.00056 -0.00013
Li15 -0.00149 -0.00200 -0.00149
Li16 -0.01486 0.01414 0.00002
Li17 -0.00004 -0.00033 -0.00041
Li18 -0.00018 0.00021 0.00021
Li19 -0.00088 0.00436 0.00028
Li20 0.00180 0.00855 0.00030
Li21 0.00025 0.00011 0.00068
Li22 0.00106 -0.00318 0.00208
Li23 0.03332 0.08506 -0.00106
Li24 -0.00006 -0.00028 -0.00050
Li25 0.00298 0.00806 -0.00032
Li26 0.00263 -0.02580 0.00003
Li27 0.00001 -0.00037 0.00036
Li28 0.00031 -0.00025 0.00027
Li29 -0.00006 -0.00276 -0.00233
Li30 0.00008 -0.00171 -0.00117
N1 -0.00026 -0.00007 -0.00058
N2 0.00001 0.00201 0.00078
N3 0.00095 0.00049 -0.00046
N4 -0.00243 -0.00137 0.00186
N5 -0.00128 -0.00057 -0.00010
N6 0.00078 -0.00014 0.00011
O1 0.00099 0.00808 -0.00015
O2 -0.00007 -0.00058 -0.00219
O3 0.00017 -0.00010 -0.00035
O4 -0.00064 0.00825 -0.00020
O5 -0.00528 -0.01189 -0.00357
O6 0.00021 -0.00091 0.00178
O7 -0.00014 -0.00006 -0.00001
O8 -0.00575 -0.01631 -0.00022
O9 -0.00531 -0.01212 0.00374
O10 -0.00008 0.00172 -0.00004
O11 -0.00004 -0.00003 -0.00013
O12 -0.00669 -0.01714 0.00132

Li23 moved by 0.00232 0.00234 0.01463
H1 0.00049 -0.00116 -0.00164
H2 0.00045 -0.00003 0.00162
H3 0.00073 -0.00038 -0.00118
H4 -0.00026 -0.00008 0.00159
H5 -0.00175 -0.00040 -0.00115
H6 0.00031 0.00018 0.00142
H7 0.00246 0.00063 -0.00093
H8 -0.00054 0.00034 0.00159
H9 -0.00110 0.00035 -0.00101
H10 0.00055 -0.00020 0.00098
H11 -0.00066 0.00137 -0.00120
H12 -0.00010 0.00023 0.00110
Li1 0.00009 0.00011 0.00218
Li2 -0.00045 0.00347 0.00167
Li3 -0.00037 0.00120 -0.00641
Li4 -0.00013 -0.00025 0.00101
Li5 -0.00004 -0.00146 0.00085
Li6 -0.00179 0.00392 -0.00989
Li7 0.00011 -0.00006 0.00191
Li8 -0.00003 0.00016 0.00199
Li9 -0.00048 -0.00241 0.00110
Li10 0.00041 -0.00111 0.00045
Li11 -0.00033 -0.00025 0.00181
Li12 -0.00003 -0.00040 -0.00013
Li13 0.00165 0.00094 -0.00643
Li14 -0.00007 -0.00015 0.00176
Li15 0.00026 0.00214 0.00128
Li16 0.00804 -0.00224 -0.01504
Li17 -0.00028 0.00033 0.00130
Li18 -0.00016 0.00024 0.00195
Li19 0.00073 -0.00066 0.00366
Li20 -0.00109 -0.00145 0.02939
Li21 0.00023 0.00013 0.00230
Li22 0.00011 -0.00214 0.00055
Li23 -0.01441 -0.01545 -0.09616
Li24 0.00018 0.00036 0.00119
Li25 -0.00106 -0.00174 0.02697
Li26 -0.00027 0.00453 -0.00947
Li27 0.00005 -0.00033 0.00144
Li28 0.00037 -0.00027 0.00178
Li29 0.00034 0.00310 0.00204
Li30 -0.00029 0.00162 0.00074
N1 -0.00020 -0.00020 -0.00265
N2 0.00031 -0.00103 -0.00050
N3 0.00080 0.00025 -0.00284
N4 -0.00198 -0.00108 -0.00200
N5 -0.00113 -0.00024 -0.00225
N6 0.00126 0.00166 -0.00122
O1 -0.00015 -0.00166 0.00566
O2 0.00057 0.00201 -0.00420
O3 0.00018 0.00023 -0.00338
O4 0.00067 -0.00177 0.00531
O5 -0.00113 0.00657 0.01665
O6 -0.00040 -0.00160 -0.00469
O7 -0.00017 -0.00003 -0.00352
O8 0.00391 0.00358 0.02199
O9 0.00450 -0.00213 0.01552
O10 -0.00008 -0.00024 -0.00209
O11 -0.00003 -0.00040 -0.00318
O12 0.00106 0.00348 0.02032

Li23 moved by -0.00232 -0.00234 -0.01463
H1 0.00012 -0.00049 -0.00104
H2 0.00066 0.00011 0.00087
H3 0.00032 0.00005 -0.00128
H4 -0.00071 -0.00030 0.00128
H5 -0.00129 -0.00025 -0.00184
H6 0.00078 0.00039 0.00109
H7 0.00170 0.00091 -0.00176
H8 -0.00073 0.00022 0.00080
H9 -0.00069 -0.00011 -0.00128
H10 0.00052 -0.00068 0.00035
H11 -0.00011 0.00054 -0.00066
H12 -0.00008 0.00067 0.00049
Li1 -0.00011 -0.00004 -0.00101
Li2 0.00109 -0.00260 -0.00231
Li3 0.00056 -0.00115 0.00585
Li4 0.00008 0.00029 -0.00169
Li5 0.00016 0.00093 -0.00018
Li6 0.00187 -0.00398 0.00989
Li7 0.00002 0.00011 -0.00155
Li8 0.00010 0.00004 -0.00129
Li9 0.00059 0.00216 -0.00086
Li10 -0.00053 0.00102 -0.00016
Li11 -0.00013 -0.00002 -0.00148
Li12 -0.00001 -0.00023 -0.00382
Li13 -0.00202 -0.00037 0.00644
Li14 0.00003 0.00001 -0.00203
Li15 -0.00122 -0.00186 -0.00100
Li16 -0.00764 0.00226 0.01495
Li17 0.00006 -0.00039 -0.00155
Li18 -0.00016 0.00016 -0.00145
Li19 -0.00076 0.00056 -0.00310
Li20 0.00115 0.00123 -0.02986
Li21 0.00024 0.00007 -0.00086
Li22 -0.00015 0.00177 -0.00162
Li23 0.01386 0.01400 0.09621
Li24 -0.00014 -0.00033 -0.00164
Li25 0.00132 0.00118 -0.02666
Li26 0.00029 -0.00402 0.00990
Li27 -0.00019 0.00023 -0.00130
Li28 0.00024 -0.00009 -0.00136
Li29 -0.00023 -0.00307 -0.00148
Li30 0.00020 -0.00145 -0.00060
N1 -0.00022 -0.00019 0.00153
N2 0.00018 0.00007 0.00207
N3 0.00110 0.00087 0.00172
N4 -0.00214 -0.00001 0.00356
N5 -0.00142 -0.00086 0.00221
N6 0.00102 -0.00024 0.00359
O1 0.00016 0.00111 -0.00601
O2 -0.00073 -0.00141 0.00366
O3 0.00016 -0.00016 0.00311
O4 0.00023 0.00101 -0.00563
O5 0.00064 -0.00594 -0.01688
O6 0.00086 0.00161 0.00447
O7 -0.00012 0.00023 0.00304
O8 -0.00326 -0.00237 -0.02045
O9 -0.00435 0.00185 -0.01599
O10 -0.00007 -0.00001 0.00199
O11 -0.00006 -0.00026 0.00295
O12 -0.00126 -0.00256 -0.02055

Li24 moved by 0.01500 0.00001 0.00000
H1 0.00031 -0.00085 -0.00133
H2 0.00074 0.00019 0.00103
H3 0.00053 -0.00016 -0.00123
H4 -0.00052 -0.00017 0.00121
H5 -0.00152 -0.00032 -0.00150
H6 0.00051 0.00030 0.00149
H7 0.00208 0.00077 -0.00134
H8 -0.00044 0.00043 0.00142
H9 -0.00089 0.00013 -0.00115
H10 0.00024 -0.00062 0.00088
H11 -0.00038 0.00094 -0.00094
H12 -0.00038 0.00028 0.00059
Li1 0.00126 -0.00067 0.00028
Li2 0.00030 0.00041 -0.00032
Li3 -0.00009 -0.00009 -0.00026
Li4 0.00408 -0.00007 0.00075
Li5 0.00005 -0.00027 0.00034
Li6 -0.00006 0.00011 -0.00012
Li7 -0.00635 -0.00044 -0.00059
Li8 -0.00161 -0.00030 0.00053
Li9 -0.00134 0.00048 -0.00037
Li10 0.00119 0.00053 -0.00028
Li11 0.00105 -0.00082 0.00046
Li12 -0.00009 -0.00023 -0.00197
Li13 -0.00009 0.00034 -0.00012
Li14 0.00409 -0.00002 -0.00123
Li15 -0.00047 0.00013 0.00015
Li16 0.00010 0.00004 0.00008
Li17 0.05477 0.00005 -0.00008
Li18 0.00479 0.00135 0.00018
Li19 -0.00129 0.00061 0.00088
Li20 0.00122 0.00044 0.00058
Li21 -0.00601 0.00101 0.00087
Li22 0.00000 -0.00019 -0.00053
Li23 0.00026 -0.00022 0.00020
Li24 -0.08576 -0.00047 0.00009
Li25 0.00016 -0.00024 -0.00023
Li26 0.00017 0.00008 0.00018
Li27 -0.00648 -0.00018 0.00081
Li28 -0.00130 -0.00058 0.00003
Li29 0.00431 -0.00118 0.00033
Li30 -0.00707 -0.00071 -0.00016
N1 0.00014 0.00141 -0.00058
N2 0.00024 -0.00048 0.00078
N3 0.00110 -0.00022 -0.00069
N4 -0.00207 -0.00053 0.00076
N5 -0.00111 -0.00132 0.00011
N6 0.00114 0.00071 0.00121
O1 0.00003 0.00067 -0.00044
O2 -0.00003 0.00066 -0.00024
O3 0.00032 -0.00033 -0.00016
O4 0.00044 -0.00038 -0.00011
O5 -0.00007 -0.00161 0.00020
O6 0.01046 -0.00030 -0.00027
O7 0.00944 0.00073 -0.00078
O8 -0.00015 0.00009 0.00024
O9 -0.00008 0.00099 0.00030
O10 0.00995 -0.00042 0.00010
O11 0.01004 0.00008 0.00019
O12 -0.00002 0.00054 -0.00032

Li24 moved by -0.01500 -0.00001 0.00000
H1 0.00030 -0.00081 -0.00134
H2 0.00037 -0.00012 0.00147
H3 0.00052 -0.00017 -0.00124
H4 -0.00045 -0.00021 0.00166
H5 -0.00153 -0.00033 -0.00149
H6 0.00057 0.00026 0.00103
H7 0.00207 0.00077 -0.00135
H8 -0.00083 0.00013 0.00097
H9 -0.00089 0.00012 -0.00115
H10 0.00083 -0.00027 0.00045
H11 -0.00039 0.00098 -0.00092
H12 0.00021 0.00063 0.00101
Li1 -0.00128 0.00072 0.00088
Li2 0.00032 0.00041 -0.00032
Li3 0.00028 0.00012 -0.00031
Li4 -0.00413 0.00003 -0.00143
Li5 0.00007 -0.00024 0.00034
Li6 0.00013 0.00002 0.00017
Li7 0.00649 0.00030 0.00094
Li8 0.00168 0.00049 0.00018
Li9 0.00145 -0.00075 0.00059
Li10 -0.00131 -0.00064 0.00055
Li11 -0.00151 0.00056 -0.00015
Li12 0.00005 -0.00040 -0.00198
Li13 -0.00027 0.00026 0.00014
Li14 -0.00414 -0.00005 0.00097
Li15 -0.00049 0.00012 0.00014
Li16 0.00021 -0.00002 -0.00003
Li17 -0.05500 -0.00011 -0.00011
Li18 -0.00511 -0.00094 0.00023
Li19 0.00130 -0.00073 -0.00032
Li20 -0.00124 -0.00073 -0.00023
Li21 0.00648 -0.00080 0.00074
Li22 -0.00003 -0.00016 -0.00053
Li23 0.00008 -0.00034 -0.00009
Li24 0.08582 0.00052 -0.00058
Li25 0.00015 -0.00027 -0.00023
Li26 -0.00017 0.00027 0.00020
Li27 0.00634 0.00026 -0.00068
Li28 0.00191 0.00023 0.00040
Li29 -0.00423 0.00126 0.00032
Li30 0.00699 0.00088 0.00008
N1 -0.00056 -0.00180 -0.00055
N2 0.00025 -0.00048 0.00078
N3 0.00080 0.00133 -0.00043
N4 -0.00206 -0.00054 0.00081
N5 -0.00144 0.00022 -0.00014
N6 0.00115 0.00068 0.00116
O1 -0.00003 -0.00124 0.00011
O2 -0.00011 -0.00003 -0.00031
O3 0.00002 0.00040 -0.00010
O4 0.00045 -0.00037 -0.00023
O5 -0.00002 0.00184 0.00013
O6 -0.00936 0.00074 0.00045
O7 -0.01040 -0.00008 -0.00016
O8 -0.00014 0.00002 0.00025
O9 -0.00014 -0.00088 -0.00023
O10 -0.01079 -0.00033 0.00030
O11 -0.00948 -0.00117 -0.00086
O12 -0.00001 0.00058 -0.00016

Li24 moved by 0.00466 0.01426 0.00000
H1 0.00029 -0.00075 -0.00138
H2 0.00054 -0.00027 0.00115
H3 0.00054 -0.00011 -0.00123
H4 -0.00048 -0.00010 0.00163
H5 -0.00153 -0.00036 -0.00147
H6 0.00055 0.00037 0.00106
H7 0.00207 0.00073 -0.00137
H8 -0.00064 -0.00002 0.00131
H9 -0.00086 0.00018 -0.00115
H10 0.00069 -0.00011 0.00083
H11 -0.00039 0.00102 -0.00091
H12 0.00007 0.00078 0.00063
Li1 -0.00010 0.00202 0.00181
Li2 0.00031 0.00046 -0.00038
Li3 0.00020 -0.00065 -0.00027
Li4 0.00115 0.00513 -0.00009
Li5 0.00003 -0.00032 0.00037
Li6 0.00009 0.00037 -0.00034
Li7 -0.00210 0.02700 0.00128
Li8 0.00011 0.00304 -0.00252
Li9 -0.00098 0.00278 -0.00251
Li10 0.00089 0.00207 -0.00126
Li11 -0.00029 0.00185 -0.00110
Li12 -0.00016 -0.00069 -0.00198
Li13 -0.00023 0.00062 -0.00034
Li14 0.00126 0.00507 -0.00033
Li15 -0.00048 0.00018 0.00009
Li16 0.00024 0.00027 0.00026
Li17 0.01672 -0.01456 -0.00008
Li18 0.00038 -0.00370 0.00024
Li19 -0.00104 0.00258 0.00272
Li20 0.00094 0.00195 0.00158
Li21 -0.00077 -0.00689 0.00082
Li22 0.00002 -0.00024 -0.00051
Li23 0.00012 0.00006 0.00040
Li24 -0.02708 -0.08278 -0.00047
Li25 0.00018 -0.00025 -0.00019
Li26 -0.00011 -0.00048 0.00016
Li27 -0.00200 0.02626 -0.00029
Li28 0.00045 0.00263 0.00290
Li29 0.00257 -0.00444 0.00025
Li30 -0.00299 -0.00834 -0.00005
N1 -0.00032 -0.00170 -0.00055
N2 0.00021 -0.00061 0.00079
N3 0.00074 0.00118 0.00043
N4 -0.00204 -0.00051 0.00089
N5 -0.00146 0.00005 -0.00099
N6 0.00116 0.00076 0.00108
O1 0.00007 0.00120 0.00167
O2 0.00120 -0.00807 -0.00026
O3 -0.00095 -0.00856 -0.00010
O4 0.00045 -0.00024 0.00007
O5 -0.00006 -0.00272 0.00023
O6 0.00276 0.01400 -0.00234
O7 0.00364 0.01416 0.00203
O8 -0.00015 -0.00024 0.00029
O9 -0.00006 0.00156 -0.00174
O10 0.00226 0.01358 0.00232
O11 0.00416 0.01321 -0.00277
O12 -0.00001 0.00074 -0.00050

Li24 moved by -0.00466 -0.01426 0.00000
H1 0.00032 -0.00090 -0.00130
H2 0.00056 0.00034 0.00135
H3 0.00050 -0.00021 -0.00124
H4 -0.00049 -0.00027 0.00125
H5 -0.00152 -0.00028 -0.00152
H6 0.00054 0.00020 0.00146
H7 0.00208 0.00081 -0.00132
H8 -0.00063 0.00059 0.00108
H9 -0.00092 0.00006 -0.00115
H10 0.00037 -0.00077 0.00050
H11 -0.00037 0.00089 -0.00095
H12 -0.00025 0.00012 0.00096
Li1 0.00006 -0.00194 -0.00066
Li2 0.00031 0.00036 -0.00026
Li3 0.00000 0.00069 -0.00030
Li4 -0.00125 -0.00510 -0.00058
Li5 0.00009 -0.00019 0.00031
Li6 -0.00001 -0.00025 0.00039
Li7 0.00212 -0.02628 -0.00086
Li8 -0.00007 -0.00283 0.00316
Li9 0.00109 -0.00306 0.00277
Li10 -0.00101 -0.00215 0.00154
Li11 -0.00015 -0.00213 0.00140
Li12 0.00012 0.00005 -0.00198
Li13 -0.00013 -0.00002 0.00036
Li14 -0.00126 -0.00521 0.00008
Li15 -0.00048 0.00007 0.00020
Li16 0.00008 -0.00025 -0.00021
Li17 -0.01695 0.01450 -0.00013
Li18 -0.00070 0.00411 0.00028
Li19 0.00106 -0.00270 -0.00212
Li20 -0.00096 -0.00226 -0.00122
Li21 0.00123 0.00709 0.00080
Li22 -0.00004 -0.00011 -0.00055
Li23 0.00023 -0.00062 -0.00029
Li24 0.02717 0.08285 -0.00139
Li25 0.00013 -0.00026 -0.00026
Li26 0.00012 0.00083 0.00021
Li27 0.00198 -0.02704 0.00047
Li28 0.00019 -0.00300 -0.00254
Li29 -0.00249 0.00452 0.00030
Li30 0.00291 0.00852 -0.00004
N1 -0.00010 0.00132 -0.00057
N2 0.00028 -0.00035 0.00077
N3 0.00115 -0.00006 -0.00155
N4 -0.00208 -0.00056 0.00068
N5 -0.00108 -0.00117 0.00095
N6 0.00113 0.00063 0.00129
O1 -0.00008 -0.00178 -0.00199
O2 -0.00134 0.00870 -0.00035
O3 0.00129 0.00863 -0.00010
O4 0.00044 -0.00051 -0.00041
O5 -0.00003 0.00295 0.00010
O6 -0.00150 -0.01307 0.00286
O7 -0.00410 -0.01369 -0.00266
O8 -0.00014 0.00034 0.00020
O9 -0.00016 -0.00144 0.00182
O10 -0.00329 -0.01485 -0.00155
O11 -0.00409 -0.01415 0.00239
O12 -0.00002 0.00039 0.00002

Li24 moved by 0.00232 0.00234 0.01463
H1 0.00036 -0.00128 -0.00114
H2 0.00047 -0.00022 0.00139
H3 0.00086 -0.00026 -0.00122
H4 -0.00037 0.00017 0.00171
H5 -0.00179 -0.00027 -0.00102
H6 0.00043 -0.00005 0.00152
H7 0.00234 0.00071 -0.00088
H8 -0.00051 0.00048 0.00140
H9 -0.00122 0.00023 -0.00114
H10 0.00061 -0.00032 0.00063
H11 -0.00044 0.00142 -0.00073
H12 -0.00017 0.00040 0.00068
Li1 -0.00029 0.00167 0.00119
Li2 0.00027 0.00035 0.00132
Li3 0.00009 -0.00014 0.00163
Li4 -0.00049 0.00081 -0.00650
Li5 0.00009 -0.00035 0.00210
Li6 -0.00016 -0.00019 0.00140
Li7 -0.00166 0.00574 -0.00985
Li8 -0.00061 -0.00241 0.00140
Li9 0.00007 -0.00218 0.00103
Li10 -0.00008 -0.00096 0.00037
Li11 0.00027 -0.00128 0.00042
Li12 -0.00005 -0.00036 -0.00012
Li13 -0.00001 0.00005 0.00136
Li14 0.00170 0.00081 -0.00663
Li15 -0.00052 0.00017 0.00183
Li16 0.00034 0.00034 0.00163
Li17 0.00835 -0.00239 -0.01687
Li18 0.00038 -0.00031 0.00371
Li19 -0.00065 0.00275 0.00212
Li20 0.00059 0.00158 0.00099
Li21 -0.00048 -0.00090 0.02469
Li22 0.00004 -0.00016 0.00117
Li23 -0.00001 0.00013 0.00151
Li24 -0.01335 -0.01365 -0.08784
Li25 0.00016 -0.00021 0.00157
Li26 0.00002 0.00001 0.00193
Li27 -0.00032 0.00363 -0.01000
Li28 0.00068 0.00307 0.00209
Li29 0.00093 -0.00083 0.00348
Li30 -0.00137 -0.00141 0.02773
N1 -0.00020 -0.00027 -0.00206
N2 0.00024 -0.00049 -0.00109
N3 0.00124 0.00140 -0.00305
N4 -0.00224 0.00003 -0.00162
N5 -0.00158 -0.00135 -0.00279
N6 0.00132 0.00014 -0.00126
O1 -0.00078 0.00183 -0.00432
O2 0.00013 -0.00104 0.00558
O3 0.00000 -0.00138 0.00571
O4 0.00044 -0.00016 -0.00354
O5 -0.00006 -0.00054 -0.00178
O6 0.00106 0.00011 0.01787
O7 0.00034 0.00517 0.01771
O8 -0.00004 -0.00009 -0.00288
O9 0.00067 -0.00128 -0.00468
O10 0.00179 0.00412 0.01895
O11 0.00309 -0.00103 0.01676
O12 -0.00007 0.00052 -0.00365

Li24 moved by -0.00232 -0.00234 -0.01463
H1 0.00025 -0.00037 -0.00154
H2 0.00064 0.00030 0.00112
H3 0.00019 -0.00007 -0.00125
H4 -0.00060 -0.00054 0.00116
H5 -0.00125 -0.00037 -0.00197
H6 0.00066 0.00061 0.00100
H7 0.00181 0.00082 -0.00181
H8 -0.00076 0.00008 0.00100
H9 -0.00056 0.00001 -0.00116
H10 0.00046 -0.00056 0.00070
H11 -0.00032 0.00048 -0.00113
H12 0.00000 0.00050 0.00092
Li1 0.00026 -0.00162 -0.00001
Li2 0.00035 0.00047 -0.00196
Li3 0.00010 0.00017 -0.00219
Li4 0.00044 -0.00075 0.00583
Li5 0.00003 -0.00016 -0.00141
Li6 0.00024 0.00030 -0.00135
Li7 0.00180 -0.00585 0.01013
Li8 0.00067 0.00263 -0.00068
Li9 0.00004 0.00187 -0.00082
Li10 -0.00003 0.00086 -0.00012
Li11 -0.00073 0.00101 -0.00008
Li12 0.00001 -0.00027 -0.00384
Li13 -0.00035 0.00054 -0.00135
Li14 -0.00174 -0.00099 0.00636
Li15 -0.00045 0.00008 -0.00154
Li16 -0.00002 -0.00032 -0.00158
Li17 -0.00857 0.00236 0.01660
Li18 -0.00074 0.00073 -0.00322
Li19 0.00067 -0.00282 -0.00154
Li20 -0.00062 -0.00187 -0.00066
Li21 0.00100 0.00117 -0.02395
Li22 -0.00006 -0.00019 -0.00222
Li23 0.00034 -0.00068 -0.00140
Li24 0.01269 0.01299 0.08733
Li25 0.00015 -0.00030 -0.00202
Li26 -0.00001 0.00034 -0.00155
Li27 0.00020 -0.00355 0.01018
Li28 -0.00005 -0.00349 -0.00169
Li29 -0.00083 0.00091 -0.00291
Li30 0.00123 0.00153 -0.02683
N1 -0.00022 -0.00011 0.00092
N2 0.00025 -0.00047 0.00265
N3 0.00063 -0.00031 0.00193
N4 -0.00189 -0.00110 0.00319
N5 -0.00094 0.00027 0.00277
N6 0.00097 0.00126 0.00364
O1 0.00075 -0.00236 0.00397
O2 -0.00026 0.00166 -0.00610
O3 0.00034 0.00147 -0.00599
O4 0.00045 -0.00059 0.00319
O5 -0.00003 0.00077 0.00214
O6 0.00021 0.00073 -0.01718
O7 -0.00109 -0.00452 -0.01877
O8 -0.00024 0.00019 0.00337
O9 -0.00086 0.00137 0.00473
O10 -0.00213 -0.00456 -0.01874
O11 -0.00274 -0.00009 -0.01758
O12 0.00005 0.00061 0.00316

Li25 moved by 0.01500 0.00001 0.00000
H1 -0.00150 0.00150 0.00185
H2 0.00108 0.00039 0.00148
H3 0.00061 -0.00071 -0.00126
H4 -0.00013 -0.00063 0.00160
H5 0.00150 -0.00243 -0.00077
H6 0.00091 -0.00015 0.00108
H7 0.00495 -0.00129 -0.00190
H8 -0.00011 0.00064 0.00097
H9 -0.00081 -0.00043 -0.00113
H10 0.00035 -0.00061 0.00051
H11 -0.00210 0.00327 -0.00412
H12 -0.00027 0.00028 0.00095
Li1 -0.00003 -0.00004 0.00066
Li2 -0.00580 -0.00031 0.00023
Li3 0.00125 0.00063 0.00009
Li4 -0.00002 0.00002 -0.00034
Li5 0.00549 0.00025 -0.00024
Li6 -0.00111 0.00053 -0.00025
Li7 0.00008 0.00000 0.00017
Li8 0.00004 0.00003 0.00024
Li9 -0.00003 -0.00006 -0.00008
Li10 0.00003 0.00003 -0.00002
Li11 -0.00025 -0.00021 0.00009
Li12 -0.00393 0.00035 -0.00204
Li13 0.00098 0.00092 -0.00038
Li14 -0.00003 -0.00010 -0.00014
Li15 0.00495 0.00079 0.00071
Li16 0.00788 -0.00041 -0.00005
Li17 -0.00012 0.00000 -0.00012
Li18 -0.00019 0.00037 0.00026
Li19 0.00023 -0.00026 0.00029
Li20 -0.00019 -0.00032 0.00017
Li21 0.00023 0.00028 0.00072
Li22 -0.00614 -0.00070 -0.00107
Li23 -0.00656 -0.00106 0.00013
Li24 0.00003 0.00005 -0.00022
Li25 -0.04372 0.00536 -0.00030
Li26 -0.00116 0.00064 0.00046
Li27 -0.00008 -0.00005 0.00007
Li28 0.00031 -0.00025 0.00032
Li29 -0.00005 0.00013 0.00048
Li30 0.00005 0.00017 0.00022
N1 -0.00065 0.00090 -0.00055
N2 0.00064 -0.00141 0.00078
N3 0.00086 0.00010 -0.00038
N4 0.01052 -0.00265 -0.00495
N5 -0.00136 -0.00101 -0.00021
N6 0.01393 -0.00178 0.00725
O1 -0.00009 -0.00194 -0.00017
O2 -0.00006 0.00032 -0.00019
O3 0.00017 0.00010 -0.00013
O4 0.00078 -0.00027 -0.00016
O5 0.00011 0.00097 0.00006
O6 0.00022 -0.00002 -0.00021
O7 -0.00015 0.00009 -0.00020
O8 0.00937 -0.00018 0.00033
O9 0.00004 0.00091 0.00014
O10 -0.00008 -0.00012 -0.00004
O11 -0.00005 -0.00036 -0.00016
O12 0.00904 -0.00005 -0.00069

Li25 moved by -0.01500 -0.00001 0.00000
H1 0.00204 -0.00314 -0.00452
H2 0.00003 -0.00032 0.00101
H3 0.00043 0.00039 -0.00121
H4 -0.00084 0.00026 0.00127
H5 -0.00446 0.00173 -0.00207
H6 0.00017 0.00071 0.00144
H7 -0.00089 0.00287 -0.00065
H8 -0.00116 -0.00007 0.00142
H9 -0.00097 0.00067 -0.00117
H10 0.00072 -0.00027 0.00082
H11 0.00141 -0.00137 0.00227
H12 0.00010 0.00062 0.00065
Li1 0.00001 0.00011 0.00051
Li2 0.00643 0.00094 -0.00087
Li3 -0.00106 -0.00061 -0.00068
Li4 -0.00003 0.00002 -0.00035
Li5 -0.00537 -0.00091 0.00091
Li6 0.00120 -0.00041 0.00031
Li7 0.00006 0.00005 0.00018
Li8 0.00003 0.00017 0.00046
Li9 0.00016 -0.00022 0.00031
Li10 -0.00015 -0.00012 0.00029
Li11 -0.00021 -0.00006 0.00024
Li12 0.00389 -0.00098 -0.00203
Li13 -0.00134 -0.00031 0.00038
Li14 -0.00001 -0.00005 -0.00013
Li15 -0.00592 -0.00039 -0.00044
Li16 -0.00757 0.00043 -0.00010
Li17 -0.00011 -0.00005 -0.00013
Li18 -0.00013 0.00004 0.00025
Li19 -0.00022 0.00014 0.00029
Li20 0.00017 0.00002 0.00018
Li21 0.00023 -0.00007 0.00071
Li22 0.00610 0.00054 0.00003
Li23 0.00690 0.00050 0.00018
Li24 0.00002 -0.00001 -0.00023
Li25 0.04404 -0.00586 -0.00027
Li26 0.00115 -0.00029 -0.00008
Li27 -0.00006 -0.00005 0.00006
Li28 0.00030 -0.00011 0.00010
Li29 0.00014 -0.00004 0.00009
Li30 -0.00013 0.00001 -0.00009
N1 0.00023 -0.00128 -0.00057
N2 -0.00015 0.00045 0.00078
N3 0.00103 0.00102 -0.00074
N4 -0.01487 0.00194 0.00687
N5 -0.00119 -0.00009 0.00017
N6 -0.01141 0.00280 -0.00452
O1 0.00009 0.00137 -0.00017
O2 -0.00007 0.00031 -0.00036
O3 0.00017 -0.00002 -0.00014
O4 0.00011 -0.00048 -0.00017
O5 -0.00019 -0.00074 0.00027
O6 0.00021 0.00000 -0.00005
O7 -0.00014 0.00011 -0.00028
O8 -0.00917 0.00067 -0.00022
O9 -0.00026 -0.00079 -0.00006
O10 -0.00007 -0.00014 -0.00002
O11 -0.00004 -0.00030 -0.00007
O12 -0.00955 0.00080 -0.00017

Li25 moved by 0.00466 0.01426 0.00000
H1 -0.00113 0.00046 -0.00271
H2 0.00024 -0.00036 0.00069
H3 0.00067 0.00072 -0.00160
H4 -0.00073 0.00021 0.00131
H5 0.00189 -0.00363 -0.00025
H6 0.00030 0.00067 0.00139
H7 0.00548 -0.00254 -0.00263
H8 -0.00095 -0.00012 0.00175
H9 -0.00074 0.00100 -0.00081
H10 0.00061 -0.00001 0.00095
H11 -0.00171 0.00218 0.00057
H12 -0.00001 0.00089 0.00051
Li1 0.00005 0.00019 0.00046
Li2 -0.00235 0.02626 -0.00087
Li3 0.00107 0.00220 0.00109
Li4 -0.00002 0.00009 -0.00041
Li5 0.00207 0.00547 0.00036
Li6 -0.00099 0.00302 -0.00252
Li7 0.00009 -0.00006 0.00020
Li8 -0.00003 0.00023 0.00051
Li9 0.00007 0.00024 -0.00032
Li10 -0.00008 0.00032 -0.00027
Li11 -0.00017 0.00000 0.00028
Li12 -0.00110 -0.00514 -0.00204
Li13 0.00079 0.00249 -0.00139
Li14 -0.00004 -0.00016 -0.00012
Li15 0.00161 0.00589 0.00012
Li16 0.00332 -0.00560 0.00005
Li17 -0.00013 -0.00001 -0.00008
Li18 -0.00002 -0.00013 0.00026
Li19 0.00004 -0.00090 0.00029
Li20 0.00001 -0.00092 0.00018
Li21 0.00013 -0.00022 0.00072
Li22 -0.00256 0.02507 -0.00002
Li23 -0.00271 -0.00858 0.00015
Li24 0.00004 0.00003 -0.00018
Li25 -0.00814 -0.08296 0.00029
Li26 -0.00104 0.00313 0.00270
Li27 -0.00007 0.00002 0.00000
Li28 0.00024 -0.00002 0.00004
Li29 0.00005 0.00041 0.00072
Li30 -0.00006 0.00044 0.00046
N1 0.00011 -0.00118 -0.00056
N2 -0.00057 -0.00888 0.00077
N3 0.00105 0.00099 -0.00132
N4 0.00016 0.01192 0.00392
N5 -0.00118 -0.00014 0.00074
N6 0.00339 0.01291 -0.00183
O1 -0.00008 -0.00333 -0.00016
O2 -0.00007 0.00045 0.00001
O3 0.00017 -0.00010 -0.00010
O4 0.00160 -0.00893 -0.00014
O5 0.00005 0.00156 0.00201
O6 0.00022 0.00015 -0.00043
O7 -0.00014 0.00019 -0.00037
O8 0.00090 0.01198 0.00398
O9 -0.00002 0.00149 -0.00181
O10 -0.00007 -0.00044 -0.00002
O11 -0.00004 -0.00031 -0.00001
O12 0.00039 0.01159 -0.00469

Li25 moved by -0.00466 -0.01426 0.00000
H1 0.00168 -0.00207 0.00012
H2 0.00087 0.00043 0.00181
H3 0.00037 -0.00105 -0.00088
H4 -0.00025 -0.00059 0.00156
H5 -0.00495 0.00299 -0.00275
H6 0.00079 -0.00011 0.00112
H7 -0.00132 0.00407 -0.00007
H8 -0.00032 0.00068 0.00064
H9 -0.00103 -0.00075 -0.00150
H10 0.00045 -0.00087 0.00038
H11 0.00102 -0.00031 -0.00234
H12 -0.00017 0.00001 0.00109
Li1 -0.00007 -0.00012 0.00071
Li2 0.00284 -0.02481 0.00018
Li3 -0.00088 -0.00216 -0.00168
Li4 -0.00003 -0.00005 -0.00028
Li5 -0.00203 -0.00601 0.00030
Li6 0.00108 -0.00289 0.00254
Li7 0.00005 0.00011 0.00016
Li8 0.00010 -0.00004 0.00019
Li9 0.00005 -0.00052 0.00055
Li10 -0.00004 -0.00042 0.00054
Li11 -0.00029 -0.00027 0.00005
Li12 0.00106 0.00451 -0.00202
Li13 -0.00116 -0.00189 0.00138
Li14 0.00000 0.00001 -0.00015
Li15 -0.00250 -0.00561 0.00014
Li16 -0.00301 0.00562 0.00005
Li17 -0.00010 -0.00004 -0.00017
Li18 -0.00030 0.00053 0.00025
Li19 -0.00003 0.00078 0.00028
Li20 -0.00004 0.00062 0.00017
Li21 0.00033 0.00042 0.00071
Li22 0.00266 -0.02604 -0.00108
Li23 0.00305 0.00802 0.00019
Li24 0.00001 0.00001 -0.00027
Li25 0.00846 0.08246 0.00043
Li26 0.00103 -0.00278 -0.00236
Li27 -0.00006 -0.00012 0.00013
Li28 0.00037 -0.00034 0.00038
Li29 0.00003 -0.00033 -0.00015
Li30 -0.00002 -0.00026 -0.00033
N1 -0.00053 0.00079 -0.00056
N2 0.00106 0.00792 0.00076
N3 0.00086 0.00013 0.00019
N4 -0.00435 -0.01279 -0.00224
N5 -0.00138 -0.00096 -0.00078
N6 -0.00103 -0.01172 0.00431
O1 0.00008 0.00275 -0.00017
O2 -0.00007 0.00018 -0.00056
O3 0.00017 0.00018 -0.00017
O4 -0.00070 0.00818 -0.00015
O5 -0.00013 -0.00132 -0.00169
O6 0.00022 -0.00017 0.00017
O7 -0.00014 0.00000 -0.00011
O8 -0.00052 -0.01095 -0.00422
O9 -0.00021 -0.00138 0.00188
O10 -0.00007 0.00018 -0.00005
O11 -0.00004 -0.00035 -0.00021
O12 -0.00108 -0.01138 0.00348

Li25 moved by 0.00232 0.00234 0.01463
H1 -0.00013 -0.00249 -0.00071
H2 0.00029 -0.00025 0.00177
H3 0.00081 -0.00056 0.00010
H4 -0.00015 -0.00026 0.00155
H5 -0.00141 -0.00188 -0.00183
H6 0.00021 0.00039 0.00139
H7 0.00375 0.00078 -0.00219
H8 -0.00035 0.00051 0.00185
H9 -0.00111 0.00069 0.00032
H10 0.00066 0.00029 0.00101
H11 -0.00081 0.00357 -0.00051
H12 -0.00023 -0.00018 0.00107
Li1 0.00005 0.00006 0.00231
Li2 -0.00036 0.00375 -0.01105
Li3 0.00078 0.00178 0.00071
Li4 -0.00002 -0.00002 0.00144
Li5 0.00134 0.00140 -0.00746
Li6 0.00024 -0.00195 0.00112
Li7 0.00008 0.00001 0.00202
Li8 -0.00011 0.00029 0.00213
Li9 -0.00009 -0.00038 0.00162
Li10 0.00008 -0.00027 0.00163
Li11 -0.00027 -0.00013 0.00192
Li12 -0.00063 -0.00106 0.01566
Li13 -0.00030 -0.00063 0.00046
Li14 -0.00003 -0.00008 0.00170
Li15 0.00005 0.00050 -0.00757
Li16 0.00147 -0.00096 0.00390
Li17 -0.00012 0.00002 0.00168
Li18 -0.00014 0.00017 0.00223
Li19 0.00003 -0.00022 0.00223
Li20 -0.00003 -0.00029 0.00224
Li21 0.00021 0.00007 0.00258
Li22 -0.00147 0.00473 -0.01114
Li23 -0.00100 -0.00171 0.02649
Li24 0.00003 0.00006 0.00157
Li25 -0.00547 -0.01307 -0.08289
Li26 -0.00078 0.00324 0.00216
Li27 -0.00007 -0.00009 0.00184
Li28 0.00043 -0.00034 0.00195
Li29 0.00017 0.00042 0.00197
Li30 -0.00017 0.00045 0.00173
N1 -0.00021 -0.00024 -0.00259
N2 0.00015 -0.00196 0.00444
N3 0.00045 -0.00037 -0.00365
N4 -0.00343 0.00549 0.01593
N5 -0.00076 0.00043 -0.00289
N6 0.00585 -0.00172 0.01651
O1 -0.00002 -0.00096 -0.00266
O2 -0.00007 0.00050 -0.00385
O3 0.00017 0.00003 -0.00372
O4 0.00066 -0.00176 0.00611
O5 -0.00051 0.00209 -0.00413
O6 0.00022 -0.00015 -0.00383
O7 -0.00017 0.00006 -0.00388
O8 0.00323 0.00663 0.01670
O9 0.00042 -0.00126 -0.00483
O10 -0.00007 -0.00018 -0.00349
O11 -0.00002 -0.00029 -0.00370
O12 -0.00148 -0.00263 0.01450

Li25 moved by -0.00232 -0.00234 -0.01463
H1 0.00065 0.00091 -0.00190
H2 0.00082 0.00032 0.00072
H3 0.00024 0.00023 -0.00257
H4 -0.00083 -0.00012 0.00132
H5 -0.00157 0.00119 -0.00117
H6 0.00088 0.00018 0.00112
H7 0.00041 0.00077 -0.00049
H8 -0.00091 0.00005 0.00054
H9 -0.00066 -0.00044 -0.00262
H10 0.00040 -0.00116 0.00033
H11 0.00011 -0.00170 -0.00129
H12 0.00006 0.00108 0.00052
Li1 -0.00007 0.00001 -0.00114
Li2 0.00097 -0.00312 0.01036
Li3 -0.00058 -0.00177 -0.00128
Li4 -0.00003 0.00006 -0.00213
Li5 -0.00122 -0.00187 0.00815
Li6 -0.00015 0.00209 -0.00105
Li7 0.00006 0.00003 -0.00166
Li8 0.00018 -0.00009 -0.00143
Li9 0.00021 0.00011 -0.00139
Li10 -0.00020 0.00018 -0.00135
Li11 -0.00019 -0.00014 -0.00159
Li12 0.00054 0.00039 -0.01913
Li13 -0.00007 0.00123 -0.00044
Li14 -0.00001 -0.00007 -0.00197
Li15 -0.00101 -0.00028 0.00783
Li16 -0.00121 0.00098 -0.00385
Li17 -0.00011 -0.00007 -0.00193
Li18 -0.00018 0.00023 -0.00172
Li19 -0.00002 0.00010 -0.00166
Li20 0.00000 0.00000 -0.00190
Li21 0.00025 0.00014 -0.00115
Li22 0.00145 -0.00491 0.01015
Li23 0.00140 0.00120 -0.02713
Li24 0.00002 -0.00002 -0.00202
Li25 0.00636 0.01315 0.08286
Li26 0.00077 -0.00295 -0.00180
Li27 -0.00006 -0.00002 -0.00171
Li28 0.00018 -0.00002 -0.00153
Li29 -0.00009 -0.00035 -0.00140
Li30 0.00009 -0.00027 -0.00160
N1 -0.00021 -0.00015 0.00148
N2 0.00033 0.00098 -0.00287
N3 0.00144 0.00147 0.00252
N4 -0.00103 -0.00614 -0.01383
N5 -0.00178 -0.00152 0.00285
N6 -0.00327 0.00272 -0.01365
O1 0.00002 0.00039 0.00231
O2 -0.00006 0.00013 0.00331
O3 0.00017 0.00004 0.00346
O4 0.00022 0.00103 -0.00648
O5 0.00045 -0.00189 0.00448
O6 0.00021 0.00013 0.00357
O7 -0.00012 0.00013 0.00341
O8 -0.00336 -0.00637 -0.01653
O9 -0.00067 0.00141 0.00494
O10 -0.00007 -0.00008 0.00343
O11 -0.00007 -0.00037 0.00347
O12 0.00078 0.00297 -0.01593

Li26 moved by 0.01500 0.00001 0.00000
H1 0.00028 -0.00077 -0.00101
H2 0.00056 0.00002 0.00124
H3 0.00076 0.00000 -0.00112
H4 -0.00048 -0.00018 0.00144
H5 -0.00137 -0.00047 -0.00170
H6 0.00054 0.00028 0.00126
H7 0.00212 0.00068 -0.00146
H8 -0.00065 0.00029 0.00121
H9 -0.00115 -0.00007 -0.00087
H10 0.00054 -0.00043 0.00066
H11 -0.00048 0.00094 -0.00072
H12 -0.00009 0.00047 0.00079
Li1 -0.00002 0.00005 0.00060
Li2 0.00167 -0.00024 0.00002
Li3 0.05474 -0.00020 -0.00051
Li4 -0.00013 0.00012 -0.00012
Li5 0.00490 0.00076 0.00059
Li6 0.00430 -0.00042 -0.00110
Li7 0.00017 0.00014 -0.00002
Li8 0.00004 0.00011 0.00037
Li9 0.00137 0.00043 0.00038
Li10 -0.00155 0.00060 0.00046
Li11 -0.00024 -0.00012 0.00018
Li12 -0.00007 -0.00038 -0.00212
Li13 -0.00666 0.00175 -0.00073
Li14 -0.00012 0.00003 -0.00033
Li15 -0.00183 -0.00056 0.00043
Li16 0.00405 0.00054 0.00109
Li17 -0.00031 -0.00022 -0.00011
Li18 -0.00017 0.00018 0.00027
Li19 0.00139 0.00058 -0.00004
Li20 -0.00139 0.00040 -0.00005
Li21 0.00025 0.00008 0.00073
Li22 -0.00735 0.00055 -0.00096
Li23 -0.00590 -0.00106 0.00085
Li24 0.00019 -0.00016 -0.00021
Li25 -0.00100 -0.00097 -0.00073
Li26 -0.09131 0.00977 0.00917
Li27 0.00004 0.00004 0.00029
Li28 0.00031 -0.00017 0.00023
Li29 -0.00735 -0.00072 0.00121
Li30 0.00438 -0.00115 -0.00024
N1 -0.00021 -0.00021 -0.00058
N2 0.00043 -0.00126 0.00078
N3 0.00095 0.00054 -0.00058
N4 -0.00202 0.00065 0.00044
N5 -0.00128 -0.00053 -0.00003
N6 0.00144 0.00018 0.00099
O1 0.00592 -0.00415 -0.00404
O2 -0.00009 -0.00161 -0.00034
O3 0.00017 0.00004 -0.00016
O4 0.01310 -0.00192 0.00154
O5 -0.00010 0.00041 0.00030
O6 0.00028 0.00095 -0.00025
O7 -0.00014 0.00010 -0.00017
O8 0.00014 -0.00034 0.00035
O9 0.01221 0.00122 -0.00145
O10 -0.00006 0.00081 0.00005
O11 -0.00005 -0.00033 -0.00024
O12 0.01619 -0.00496 -0.00598

Li26 moved by -0.01500 -0.00001 0.00000
H1 0.00033 -0.00088 -0.00166
H2 0.00055 0.00005 0.00125
H3 0.00029 -0.00033 -0.00135
H4 -0.00049 -0.00020 0.00143
H5 -0.00168 -0.00018 -0.00128
H6 0.00055 0.00029 0.00126
H7 0.00203 0.00085 -0.00123
H8 -0.00062 0.00027 0.00118
H9 -0.00062 0.00031 -0.00143
H10 0.00052 -0.00045 0.00067
H11 -0.00029 0.00097 -0.00114
H12 -0.00009 0.00044 0.00081
Li1 -0.00001 0.00002 0.00057
Li2 -0.00105 0.00104 -0.00065
Li3 -0.05458 0.00025 -0.00009
Li4 0.00008 -0.00008 -0.00057
Li5 -0.00478 -0.00127 0.00020
Li6 -0.00423 0.00046 0.00115
Li7 -0.00004 -0.00009 0.00038
Li8 0.00003 0.00009 0.00034
Li9 -0.00125 -0.00072 -0.00016
Li10 0.00142 -0.00069 -0.00019
Li11 -0.00022 -0.00015 0.00015
Li12 0.00003 -0.00025 -0.00184
Li13 0.00632 -0.00096 0.00075
Li14 0.00008 -0.00018 0.00006
Li15 0.00087 0.00081 -0.00015
Li16 -0.00373 -0.00044 -0.00103
Li17 0.00008 0.00017 -0.00014
Li18 -0.00015 0.00023 0.00023
Li19 -0.00137 -0.00069 0.00060
Li20 0.00138 -0.00070 0.00041
Li21 0.00022 0.00013 0.00070
Li22 0.00733 -0.00089 -0.00031
Li23 0.00626 0.00032 -0.00074
Li24 -0.00015 0.00020 -0.00024
Li25 0.00130 0.00045 0.00027
Li26 0.09143 -0.00989 -0.00914
Li27 -0.00017 -0.00015 -0.00015
Li28 0.00030 -0.00019 0.00019
Li29 0.00745 0.00080 -0.00042
Li30 -0.00446 0.00133 0.00028
N1 -0.00021 -0.00018 -0.00055
N2 0.00006 0.00030 0.00078
N3 0.00095 0.00057 -0.00054
N4 -0.00211 -0.00172 0.00113
N5 -0.00127 -0.00058 0.00000
N6 0.00085 0.00121 0.00139
O1 -0.00654 0.00327 0.00338
O2 -0.00004 0.00225 -0.00021
O3 0.00017 0.00004 -0.00010
O4 -0.01154 0.00063 -0.00135
O5 0.00001 -0.00018 0.00003
O6 0.00016 -0.00097 -0.00001
O7 -0.00014 0.00010 -0.00030
O8 -0.00043 0.00045 0.00014
O9 -0.01180 -0.00061 0.00103
O10 -0.00009 -0.00107 -0.00011
O11 -0.00004 -0.00034 0.00001
O12 -0.01701 0.00682 0.00622

Li26 moved by 0.00466 0.01426 0.00000
H1 0.00035 -0.00085 -0.00163
H2 0.00059 0.00004 0.00130
H3 0.00039 -0.00045 -0.00096
H4 -0.00044 -0.00026 0.00142
H5 -0.00166 -0.00014 -0.00132
H6 0.00054 0.00031 0.00122
H7 0.00203 0.00093 -0.00128
H8 -0.00062 0.00031 0.00119
H9 -0.00073 0.00032 -0.00098
H10 0.00056 -0.00042 0.00063
H11 -0.00037 0.00079 -0.00150
H12 -0.00012 0.00038 0.00079
Li1 -0.00003 0.00005 0.00060
Li2 0.00013 0.00205 -0.00144
Li3 0.01705 -0.01442 -0.00025
Li4 -0.00002 0.00035 0.00004
Li5 0.00053 -0.00382 0.00088
Li6 0.00093 0.00484 -0.00039
Li7 0.00007 0.00042 -0.00027
Li8 0.00004 0.00015 0.00027
Li9 0.00095 0.00191 0.00149
Li10 -0.00103 0.00295 0.00286
Li11 -0.00023 -0.00007 0.00008
Li12 -0.00006 -0.00014 -0.00184
Li13 -0.00100 0.02717 0.00005
Li14 -0.00002 0.00030 -0.00056
Li15 -0.00024 0.00261 -0.00195
Li16 0.00193 0.00535 0.00099
Li17 -0.00010 -0.00074 -0.00017
Li18 -0.00018 0.00013 0.00023
Li19 0.00104 0.00236 -0.00122
Li20 -0.00105 0.00305 -0.00253
Li21 0.00026 0.00004 0.00070
Li22 -0.00154 -0.00824 -0.00088
Li23 -0.00269 0.02577 0.00044
Li24 -0.00002 -0.00066 -0.00026
Li25 0.00022 0.00233 0.00214
Li26 -0.01914 -0.08384 0.00343
Li27 -0.00007 0.00029 0.00045
Li28 0.00032 -0.00017 0.00024
Li29 -0.00293 -0.00871 0.00052
Li30 0.00247 -0.00438 -0.00006
N1 -0.00024 -0.00016 -0.00049
N2 0.00014 0.00031 0.00145
N3 0.00093 0.00049 -0.00050
N4 -0.00207 -0.00163 0.00105
N5 -0.00126 -0.00050 -0.00007
N6 0.00107 0.00148 0.00048
O1 -0.00214 0.00898 -0.00674
O2 -0.00009 -0.00266 -0.00030
O3 0.00017 -0.00025 -0.00008
O4 0.00352 0.01511 0.00070
O5 0.00114 -0.00806 0.00001
O6 0.00026 0.00143 0.00167
O7 -0.00014 0.00023 0.00008
O8 -0.00145 -0.00867 0.00036
O9 0.00426 0.01603 0.00035
O10 -0.00008 0.00143 -0.00164
O11 -0.00004 -0.00017 -0.00033
O12 -0.00023 0.01885 0.00138

Li26 moved by -0.00466 -0.01426 0.00000
H1 0.00027 -0.00080 -0.00105
H2 0.00052 0.00003 0.00120
H3 0.00066 0.00012 -0.00151
H4 -0.00053 -0.00011 0.00145
H5 -0.00138 -0.00051 -0.00166
H6 0.00055 0.00026 0.00129
H7 0.00213 0.00060 -0.00141
H8 -0.00065 0.00025 0.00121
H9 -0.00105 -0.00007 -0.00131
H10 0.00051 -0.00047 0.00070
H11 -0.00040 0.00112 -0.00036
H12 -0.00005 0.00052 0.00080
Li1 0.00000 0.00001 0.00057
Li2 0.00048 -0.00122 0.00081
Li3 -0.01685 0.01445 -0.00035
Li4 -0.00003 -0.00031 -0.00073
Li5 -0.00040 0.00330 -0.00020
Li6 -0.00089 -0.00472 0.00043
Li7 0.00006 -0.00038 0.00062
Li8 0.00003 0.00004 0.00043
Li9 -0.00083 -0.00218 -0.00128
Li10 0.00090 -0.00305 -0.00263
Li11 -0.00023 -0.00020 0.00025
Li12 0.00002 -0.00050 -0.00212
Li13 0.00071 -0.02728 -0.00007
Li14 -0.00003 -0.00045 0.00029
Li15 -0.00070 -0.00236 0.00228
Li16 -0.00155 -0.00531 -0.00093
Li17 -0.00013 0.00068 -0.00008
Li18 -0.00014 0.00027 0.00027
Li19 -0.00102 -0.00248 0.00176
Li20 0.00103 -0.00334 0.00283
Li21 0.00021 0.00016 0.00073
Li22 0.00152 0.00789 -0.00040
Li23 0.00289 -0.02567 -0.00035
Li24 0.00006 0.00070 -0.00018
Li25 0.00006 -0.00284 -0.00254
Li26 0.01895 0.08398 -0.00184
Li27 -0.00007 -0.00039 -0.00032
Li28 0.00029 -0.00020 0.00018
Li29 0.00302 0.00880 0.00028
Li30 -0.00255 0.00456 0.00022
N1 -0.00018 -0.00022 -0.00063
N2 0.00036 -0.00128 0.00011
N3 0.00097 0.00063 -0.00062
N4 -0.00205 0.00056 0.00052
N5 -0.00129 -0.00060 0.00003
N6 0.00123 -0.00008 0.00189
O1 0.00154 -0.01031 0.00585
O2 -0.00004 0.00329 -0.00025
O3 0.00017 0.00032 -0.00018
O4 -0.00240 -0.01617 -0.00083
O5 -0.00123 0.00829 0.00036
O6 0.00018 -0.00144 -0.00193
O7 -0.00014 -0.00003 -0.00056
O8 0.00117 0.00877 0.00007
O9 -0.00362 -0.01489 -0.00118
O10 -0.00008 -0.00170 0.00157
O11 -0.00004 -0.00049 0.00010
O12 -0.00006 -0.01748 -0.00167

Li26 moved by 0.00232 0.00234 0.01463
H1 0.00036 -0.00126 -0.00096
H2 0.00049 0.00002 0.00166
H3 0.00087 -0.00014 -0.00137
H4 -0.00027 -0.00006 0.00163
H5 -0.00185 -0.00014 -0.00138
H6 0.00038 0.00008 0.00143
H7 0.00223 0.00090 -0.00107
H8 -0.00047 0.00037 0.00151
H9 -0.00119 0.00013 -0.00128
H10 0.00049 -0.00030 0.00098
H11 -0.00043 0.00126 -0.00073
H12 -0.00008 0.00024 0.00114
Li1 0.00009 0.00020 0.00223
Li2 0.00085 -0.00078 0.00025
Li3 0.00861 -0.00230 -0.01699
Li4 0.00010 0.00042 0.00119
Li5 0.00096 -0.00038 0.00385
Li6 0.00173 0.00087 -0.00671
Li7 0.00019 -0.00022 0.00148
Li8 -0.00002 0.00010 0.00195
Li9 0.00070 0.00165 0.00087
Li10 -0.00081 0.00325 0.00205
Li11 -0.00034 -0.00030 0.00177
Li12 -0.00012 -0.00008 -0.00041
Li13 -0.00167 0.00511 -0.01033
Li14 -0.00016 -0.00032 0.00121
Li15 -0.00116 -0.00188 0.00099
Li16 -0.00005 0.00156 -0.00564
Li17 -0.00012 -0.00018 0.00178
Li18 -0.00017 0.00021 0.00201
Li19 -0.00009 -0.00096 0.00036
Li20 0.00012 -0.00220 0.00105
Li21 0.00024 0.00011 0.00234
Li22 -0.00155 -0.00150 0.02874
Li23 -0.00019 0.00372 -0.00962
Li24 0.00002 -0.00013 0.00152
Li25 0.00030 0.00264 0.00164
Li26 -0.00330 -0.01272 -0.09932
Li27 -0.00019 0.00034 0.00158
Li28 0.00037 -0.00019 0.00185
Li29 -0.00049 -0.00176 0.02880
Li30 0.00058 -0.00094 0.00325
N1 -0.00025 -0.00011 -0.00269
N2 0.00079 0.00066 -0.00142
N3 0.00081 0.00028 -0.00279
N4 -0.00226 -0.00015 -0.00087
N5 -0.00116 -0.00035 -0.00233
N6 0.00090 -0.00072 -0.00196
O1 -0.00404 -0.00488 0.01222
O2 -0.00007 -0.00044 -0.00241
O3 0.00017 -0.00002 -0.00327
O4 0.00297 0.00303 0.01990
O5 0.00017 -0.00144 0.00592
O6 -0.00038 0.00192 -0.00403
O7 -0.00017 0.00031 -0.00347
O8 -0.00077 -0.00093 0.00623
O9 0.00134 0.00380 0.01968
O10 0.00051 -0.00134 -0.00461
O11 -0.00002 -0.00049 -0.00348
O12 -0.00365 0.00653 0.02398

Li26 moved by -0.00232 -0.00234 -0.01463
H1 0.00026 -0.00039 -0.00171
H2 0.00062 0.00006 0.00084
H3 0.00017 -0.00018 -0.00111
H4 -0.00070 -0.00032 0.00124
H5 -0.00120 -0.00051 -0.00162
H6 0.00070 0.00049 0.00108
H7 0.00192 0.00064 -0.00162
H8 -0.00080 0.00019 0.00088
H9 -0.00059 0.00011 -0.00102
H10 0.00057 -0.00058 0.00035
H11 -0.00033 0.00065 -0.00113
H12 -0.00009 0.00066 0.00045
Li1 -0.00011 -0.00013 -0.00106
Li2 -0.00022 0.00159 -0.00091
Li3 -0.00842 0.00231 0.01643
Li4 -0.00016 -0.00039 -0.00188
Li5 -0.00080 -0.00014 -0.00315
Li6 -0.00166 -0.00072 0.00677
Li7 -0.00006 0.00027 -0.00112
Li8 0.00009 0.00009 -0.00124
Li9 -0.00058 -0.00194 -0.00063
Li10 0.00067 -0.00340 -0.00179
Li11 -0.00012 0.00003 -0.00144
Li12 0.00007 -0.00055 -0.00354
Li13 0.00132 -0.00434 0.01041
Li14 0.00012 0.00017 -0.00147
Li15 0.00020 0.00212 -0.00072
Li16 0.00038 -0.00155 0.00568
Li17 -0.00011 0.00013 -0.00203
Li18 -0.00015 0.00020 -0.00151
Li19 0.00009 0.00084 0.00023
Li20 -0.00013 0.00193 -0.00068
Li21 0.00022 0.00010 -0.00091
Li22 0.00143 0.00106 -0.02897
Li23 0.00052 -0.00445 0.00967
Li24 0.00002 0.00017 -0.00196
Li25 -0.00001 -0.00309 -0.00209
Li26 0.00403 0.01331 0.09958
Li27 0.00006 -0.00045 -0.00144
Li28 0.00024 -0.00017 -0.00143
Li29 0.00061 0.00191 -0.02905
Li30 -0.00068 0.00113 -0.00313
N1 -0.00017 -0.00028 0.00156
N2 -0.00028 -0.00160 0.00298
N3 0.00109 0.00083 0.00167
N4 -0.00186 -0.00093 0.00246
N5 -0.00139 -0.00075 0.00229
N6 0.00137 0.00209 0.00431
O1 0.00342 0.00370 -0.01339
O2 -0.00006 0.00108 0.00183
O3 0.00017 0.00010 0.00300
O4 -0.00157 -0.00433 -0.01959
O5 -0.00026 0.00169 -0.00562
O6 0.00084 -0.00197 0.00378
O7 -0.00012 -0.00012 0.00300
O8 0.00048 0.00102 -0.00572
O9 -0.00136 -0.00347 -0.01991
O10 -0.00069 0.00111 0.00457
O11 -0.00007 -0.00017 0.00325
O12 0.00290 -0.00474 -0.02380

Li27 moved by 0.01500 0.00001 0.00000
H1 0.00031 -0.00082 -0.00134
H2 0.00078 0.00026 0.00096
H3 0.00053 -0.00017 -0.00123
H4 -0.00020 -0.00040 0.00147
H5 -0.00152 -0.00032 -0.00149
H6 0.00021 0.00051 0.00151
H7 0.00208 0.00076 -0.00134
H8 -0.00067 0.00023 0.00112
H9 -0.00089 0.00013 -0.00114
H10 0.00050 -0.00047 0.00101
H11 -0.00038 0.00093 -0.00094
H12 -0.00032 0.00030 0.00094
Li1 0.00476 -0.00113 0.00028
Li2 0.00030 0.00042 -0.00032
Li3 -0.00001 -0.00002 -0.00043
Li4 0.05497 -0.00018 -0.00032
Li5 0.00006 -0.00027 0.00034
Li6 -0.00016 0.00014 0.00001
Li7 0.00416 0.00013 -0.00091
Li8 0.00125 0.00080 0.00068
Li9 -0.00726 0.00058 0.00003
Li10 0.00459 0.00111 0.00013
Li11 -0.00182 0.00027 0.00037
Li12 -0.00005 -0.00027 -0.00207
Li13 0.00002 0.00038 0.00003
Li14 -0.00638 -0.00001 -0.00087
Li15 -0.00047 0.00014 0.00014
Li16 0.00022 -0.00001 0.00006
Li17 0.00404 0.00016 0.00096
Li18 0.00111 0.00079 -0.00008
Li19 0.00119 -0.00064 0.00075
Li20 -0.00140 -0.00076 0.00064
Li21 -0.00110 0.00071 0.00038
Li22 -0.00001 -0.00018 -0.00053
Li23 0.00007 -0.00033 0.00020
Li24 -0.00639 -0.00006 0.00053
Li25 0.00015 -0.00026 -0.00023
Li26 0.00011 0.00014 0.00005
Li27 -0.08536 0.00820 -0.00094
Li28 -0.00690 -0.00096 0.00093
Li29 0.00133 -0.00051 -0.00012
Li30 -0.00151 -0.00050 -0.00040
N1 0.00004 0.00060 -0.00060
N2 0.00024 -0.00049 0.00077
N3 0.00127 -0.00085 -0.00073
N4 -0.00206 -0.00053 0.00078
N5 -0.00148 0.00007 -0.00004
N6 0.00114 0.00070 0.00121
O1 0.00003 -0.00127 -0.00055
O2 0.01179 -0.00117 0.00130
O3 0.00877 -0.00193 -0.00174
O4 0.00045 -0.00035 -0.00011
O5 0.00001 -0.00084 0.00053
O6 0.00037 -0.00040 -0.00007
O7 -0.00012 0.00034 -0.00036
O8 -0.00013 0.00008 0.00017
O9 -0.00018 0.00177 0.00009
O10 0.01189 -0.00188 -0.00177
O11 0.00793 -0.00306 0.00241
O12 -0.00001 0.00051 -0.00023

Li27 moved by -0.01500 -0.00001 0.00000
H1 0.00030 -0.00083 -0.00133
H2 0.00033 -0.00018 0.00154
H3 0.00052 -0.00016 -0.00124
H4 -0.00077 0.00002 0.00141
H5 -0.00153 -0.00033 -0.00149
H6 0.00088 0.00006 0.00100
H7 0.00207 0.00077 -0.00135
H8 -0.00060 0.00033 0.00127
H9 -0.00089 0.00011 -0.00116
H10 0.00057 -0.00041 0.00032
H11 -0.00038 0.00098 -0.00092
H12 0.00015 0.00061 0.00066
Li1 -0.00478 0.00120 0.00080
Li2 0.00033 0.00040 -0.00032
Li3 0.00020 0.00005 -0.00014
Li4 -0.05503 0.00021 -0.00036
Li5 0.00006 -0.00025 0.00034
Li6 0.00023 -0.00002 0.00004
Li7 -0.00402 -0.00016 0.00127
Li8 -0.00118 -0.00061 0.00000
Li9 0.00738 -0.00086 -0.00003
Li10 -0.00471 -0.00120 0.00023
Li11 0.00136 -0.00053 -0.00003
Li12 0.00001 -0.00036 -0.00189
Li13 -0.00038 0.00021 -0.00001
Li14 0.00634 0.00005 0.00060
Li15 -0.00050 0.00012 0.00014
Li16 0.00009 0.00003 -0.00002
Li17 -0.00426 -0.00013 -0.00121
Li18 -0.00143 -0.00038 0.00058
Li19 -0.00118 0.00051 -0.00017
Li20 0.00139 0.00047 -0.00030
Li21 0.00157 -0.00051 0.00106
Li22 -0.00002 -0.00016 -0.00053
Li23 0.00027 -0.00023 -0.00009
Li24 0.00644 -0.00009 -0.00097
Li25 0.00016 -0.00025 -0.00022
Li26 -0.00010 0.00021 0.00032
Li27 0.08530 -0.00827 0.00075
Li28 0.00752 0.00060 -0.00029
Li29 -0.00125 0.00060 0.00070
Li30 0.00142 0.00067 0.00052
N1 -0.00046 -0.00099 -0.00052
N2 0.00025 -0.00047 0.00079
N3 0.00063 0.00196 -0.00039
N4 -0.00206 -0.00054 0.00079
N5 -0.00107 -0.00117 0.00000
N6 0.00115 0.00069 0.00116
O1 -0.00003 0.00069 0.00021
O2 -0.01121 0.00125 -0.00134
O3 -0.00906 0.00162 0.00107
O4 0.00044 -0.00040 -0.00024
O5 -0.00009 0.00107 -0.00021
O6 0.00006 0.00039 -0.00020
O7 -0.00017 -0.00014 -0.00011
O8 -0.00015 0.00003 0.00032
O9 -0.00004 -0.00165 0.00000
O10 -0.01280 0.00223 0.00225
O11 -0.00745 0.00272 -0.00298
O12 -0.00002 0.00062 -0.00025

Li27 moved by 0.00466 0.01426 0.00000
H1 0.00029 -0.00081 -0.00131
H2 0.00072 0.00041 0.00110
H3 0.00051 -0.00022 -0.00120
H4 -0.00015 -0.00077 0.00108
H5 -0.00151 -0.00030 -0.00153
H6 0.00017 0.00078 0.00121
H7 0.00206 0.00080 -0.00136
H8 -0.00067 0.00030 0.00110
H9 -0.00090 0.00013 -0.00112
H10 0.00048 -0.00042 0.00117
H11 -0.00036 0.00086 -0.00094
H12 -0.00036 0.00001 0.00133
Li1 0.00257 -0.00462 0.00066
Li2 0.00033 0.00034 -0.00031
Li3 -0.00003 0.00032 0.00000
Li4 0.01740 -0.01465 -0.00038
Li5 0.00008 -0.00025 0.00038
Li6 -0.00021 -0.00056 0.00005
Li7 0.00146 0.00527 -0.00028
Li8 0.00094 0.00246 0.00176
Li9 -0.00149 -0.00838 0.00004
Li10 0.00024 -0.00393 0.00012
Li11 -0.00142 0.00290 0.00303
Li12 0.00002 -0.00011 -0.00220
Li13 0.00005 -0.00034 0.00001
Li14 -0.00214 0.02624 -0.00058
Li15 -0.00050 0.00006 0.00015
Li16 0.00028 0.00028 -0.00019
Li17 0.00135 0.00516 0.00024
Li18 0.00077 0.00232 -0.00130
Li19 -0.00021 0.00165 -0.00081
Li20 0.00014 0.00254 -0.00224
Li21 -0.00083 0.00276 -0.00171
Li22 -0.00003 -0.00017 -0.00049
Li23 0.00005 0.00005 -0.00021
Li24 -0.00226 0.02708 -0.00077
Li25 0.00015 -0.00019 -0.00027
Li26 0.00013 0.00047 0.00047
Li27 -0.01869 -0.07889 -0.00133
Li28 -0.00268 -0.00873 0.00036
Li29 -0.00009 0.00182 0.00147
Li30 0.00002 0.00292 0.00267
N1 0.00001 0.00106 -0.00156
N2 0.00026 -0.00039 0.00072
N3 0.00130 -0.00164 -0.00077
N4 -0.00205 -0.00060 0.00081
N5 -0.00143 0.00059 0.00078
N6 0.00110 0.00071 0.00131
O1 -0.00011 0.00066 -0.00233
O2 0.00300 0.01507 0.00126
O3 0.00057 0.01156 -0.00444
O4 0.00045 -0.00019 -0.00040
O5 -0.00015 0.00104 0.00224
O6 -0.00104 -0.00888 -0.00021
O7 0.00095 -0.00800 -0.00026
O8 -0.00013 0.00023 0.00044
O9 -0.00007 -0.00177 -0.00001
O10 0.00195 0.01572 -0.00062
O11 -0.00053 0.01021 0.00525
O12 -0.00001 0.00023 -0.00027

Li27 moved by -0.00466 -0.01426 0.00000
H1 0.00032 -0.00084 -0.00137
H2 0.00039 -0.00034 0.00140
H3 0.00054 -0.00010 -0.00127
H4 -0.00082 0.00039 0.00180
H5 -0.00154 -0.00035 -0.00146
H6 0.00092 -0.00021 0.00130
H7 0.00209 0.00074 -0.00133
H8 -0.00061 0.00025 0.00129
H9 -0.00088 0.00012 -0.00118
H10 0.00059 -0.00046 0.00016
H11 -0.00041 0.00105 -0.00092
H12 0.00019 0.00090 0.00026
Li1 -0.00260 0.00469 0.00053
Li2 0.00029 0.00048 -0.00033
Li3 0.00022 -0.00029 -0.00057
Li4 -0.01745 0.01470 -0.00034
Li5 0.00004 -0.00026 0.00030
Li6 0.00029 0.00069 0.00000
Li7 -0.00138 -0.00523 0.00062
Li8 -0.00087 -0.00225 -0.00108
Li9 0.00161 0.00811 -0.00004
Li10 -0.00037 0.00383 0.00014
Li11 0.00095 -0.00318 -0.00274
Li12 -0.00006 -0.00053 -0.00175
Li13 -0.00042 0.00094 0.00000
Li14 0.00222 -0.02706 0.00030
Li15 -0.00047 0.00019 0.00014
Li16 0.00003 -0.00026 0.00024
Li17 -0.00152 -0.00520 -0.00050
Li18 -0.00109 -0.00192 0.00179
Li19 0.00020 -0.00176 0.00140
Li20 -0.00013 -0.00284 0.00263
Li21 0.00131 -0.00256 0.00312
Li22 0.00001 -0.00017 -0.00057
Li23 0.00029 -0.00061 0.00032
Li24 0.00218 -0.02637 0.00027
Li25 0.00016 -0.00032 -0.00018
Li26 -0.00012 -0.00012 -0.00009
Li27 0.01867 0.07889 0.00256
Li28 0.00329 0.00837 0.00029
Li29 0.00019 -0.00175 -0.00088
Li30 -0.00013 -0.00273 -0.00249
N1 -0.00044 -0.00145 0.00043
N2 0.00023 -0.00057 0.00084
N3 0.00060 0.00276 -0.00035
N4 -0.00208 -0.00047 0.00076
N5 -0.00112 -0.00169 -0.00083
N6 0.00119 0.00068 0.00106
O1 0.00011 -0.00121 0.00200
O2 -0.00293 -0.01472 -0.00165
O3 -0.00096 -0.01238 0.00346
O4 0.00044 -0.00057 0.00005
O5 0.00006 -0.00083 -0.00191
O6 0.00148 0.00886 -0.00011
O7 -0.00124 0.00819 -0.00017
O8 -0.00016 -0.00013 0.00005
O9 -0.00016 0.00189 0.00009
O10 -0.00234 -0.01568 0.00074
O11 0.00105 -0.01007 -0.00609
O12 -0.00002 0.00090 -0.00021

Li27 moved by 0.00232 0.00234 0.01463
H1 0.00033 -0.00119 -0.00113
H2 0.00061 0.00003 0.00128
H3 0.00085 -0.00029 -0.00118
H4 -0.00014 -0.00034 0.00144
H5 -0.00177 -0.00030 -0.00105
H6 0.00032 0.00037 0.00113
H7 0.00233 0.00069 -0.00092
H8 -0.00057 0.00018 0.00151
H9 -0.00119 0.00029 -0.00110
H10 0.00056 -0.00008 0.00120
H11 -0.00042 0.00138 -0.00070
H12 -0.00009 0.00025 0.00143
Li1 0.00080 -0.00062 0.00379
Li2 0.00028 0.00040 0.00138
Li3 -0.00015 0.00040 0.00119
Li4 0.00852 -0.00243 -0.01702
Li5 0.00010 -0.00030 0.00207
Li6 -0.00004 0.00001 0.00194
Li7 0.00178 0.00084 -0.00624
Li8 0.00072 0.00183 0.00111
Li9 -0.00097 -0.00147 0.02890
Li10 0.00047 -0.00057 0.00336
Li11 -0.00113 0.00312 0.00206
Li12 -0.00012 -0.00048 -0.00041
Li13 -0.00011 0.00024 0.00177
Li14 -0.00173 0.00412 -0.01027
Li15 -0.00053 0.00023 0.00190
Li16 -0.00001 -0.00027 0.00155
Li17 -0.00050 0.00082 -0.00626
Li18 -0.00030 -0.00073 0.00048
Li19 0.00036 -0.00110 0.00066
Li20 -0.00041 -0.00245 0.00121
Li21 0.00046 -0.00171 0.00173
Li22 0.00002 -0.00011 0.00115
Li23 0.00034 -0.00060 0.00142
Li24 -0.00029 0.00369 -0.01035
Li25 0.00016 -0.00031 0.00155
Li26 0.00025 0.00055 0.00164
Li27 -0.01246 -0.01358 -0.09213
Li28 -0.00030 -0.00178 0.02776
Li29 -0.00010 0.00164 0.00090
Li30 0.00006 0.00333 0.00186
N1 0.00023 -0.00114 -0.00344
N2 0.00023 -0.00056 -0.00113
N3 0.00094 -0.00018 -0.00228
N4 -0.00219 -0.00001 -0.00153
N5 -0.00198 0.00108 -0.00268
N6 0.00130 0.00023 -0.00118
O1 -0.00092 -0.00212 -0.00513
O2 0.00247 0.00336 0.02010
O3 -0.00116 -0.00211 0.01516
O4 0.00042 -0.00056 -0.00364
O5 0.00080 0.00195 -0.00400
O6 0.00003 -0.00158 0.00582
O7 -0.00005 -0.00108 0.00535
O8 -0.00005 0.00017 -0.00309
O9 -0.00009 -0.00006 -0.00182
O10 -0.00024 0.00243 0.02048
O11 0.00424 0.00602 0.01564
O12 -0.00011 0.00060 -0.00339

Li27 moved by -0.00232 -0.00234 -0.01463
H1 0.00028 -0.00046 -0.00155
H2 0.00050 0.00004 0.00123
H3 0.00019 -0.00003 -0.00129
H4 -0.00083 -0.00003 0.00143
H5 -0.00127 -0.00035 -0.00194
H6 0.00076 0.00020 0.00139
H7 0.00182 0.00084 -0.00177
H8 -0.00070 0.00038 0.00088
H9 -0.00059 -0.00005 -0.00120
H10 0.00050 -0.00080 0.00013
H11 -0.00034 0.00053 -0.00116
H12 -0.00008 0.00066 0.00015
Li1 -0.00083 0.00069 -0.00262
Li2 0.00034 0.00042 -0.00202
Li3 0.00033 -0.00036 -0.00176
Li4 -0.00856 0.00245 0.01633
Li5 0.00002 -0.00021 -0.00138
Li6 0.00012 0.00011 -0.00188
Li7 -0.00164 -0.00076 0.00661
Li8 -0.00065 -0.00164 -0.00040
Li9 0.00101 0.00111 -0.02788
Li10 -0.00056 0.00046 -0.00309
Li11 0.00066 -0.00344 -0.00174
Li12 0.00008 -0.00016 -0.00354
Li13 -0.00025 0.00036 -0.00176
Li14 0.00169 -0.00408 0.01006
Li15 -0.00044 0.00003 -0.00162
Li16 0.00031 0.00028 -0.00150
Li17 0.00028 -0.00090 0.00601
Li18 -0.00003 0.00114 0.00004
Li19 -0.00036 0.00098 -0.00012
Li20 0.00040 0.00212 -0.00088
Li21 0.00002 0.00194 -0.00029
Li22 -0.00004 -0.00024 -0.00220
Li23 0.00000 0.00003 -0.00132
Li24 0.00032 -0.00384 0.00986
Li25 0.00015 -0.00020 -0.00200
Li26 -0.00024 -0.00019 -0.00127
Li27 0.01300 0.01415 0.09246
Li28 0.00095 0.00148 -0.02813
Li29 0.00020 -0.00154 -0.00036
Li30 -0.00016 -0.00308 -0.00172
N1 -0.00067 0.00077 0.00232
N2 0.00026 -0.00040 0.00269
N3 0.00095 0.00130 0.00113
N4 -0.00194 -0.00106 0.00310
N5 -0.00055 -0.00221 0.00264
N6 0.00099 0.00116 0.00355
O1 0.00089 0.00151 0.00475
O2 -0.00212 -0.00322 -0.02011
O3 0.00074 0.00141 -0.01637
O4 0.00047 -0.00019 0.00330
O5 -0.00086 -0.00168 0.00431
O6 0.00040 0.00154 -0.00605
O7 -0.00024 0.00128 -0.00585
O8 -0.00024 -0.00006 0.00358
O9 -0.00013 0.00017 0.00193
O10 -0.00044 -0.00217 -0.02001
O11 -0.00417 -0.00653 -0.01620
O12 0.00008 0.00052 0.00291

Li28 moved by 0.01500 0.00001 0.00000
H1 0.00045 -0.00093 -0.00161
H2 0.00110 0.00130 -0.00198
H3 0.00084 0.00017 -0.00129
H4 0.00364 -0.00322 0.00145
H5 -0.00152 -0.00043 -0.00122
H6 -0.00133 0.00196 0.00417
H7 0.00223 0.00056 -0.00119
H8 -0.00062 -0.00041 0.00118
H9 -0.00102 0.00020 -0.00126
H10 0.00073 -0.00067 0.00094
H11 -0.00054 0.00121 -0.00113
H12 -0.00349 -0.00167 0.00538
Li1 0.05462 -0.00009 -0.00018
Li2 0.00032 0.00038 -0.00030
Li3 0.00009 0.00003 -0.00022
Li4 0.00451 -0.00117 -0.00040
Li5 0.00006 -0.00018 0.00045
Li6 0.00002 0.00005 0.00009
Li7 0.00123 0.00057 -0.00026
Li8 0.00365 0.00073 0.00094
Li9 -0.00013 -0.00022 0.00018
Li10 0.00013 -0.00013 0.00020
Li11 -0.00641 -0.00162 0.00060
Li12 -0.00115 -0.00096 -0.00150
Li13 -0.00016 0.00029 0.00007
Li14 -0.00134 0.00047 -0.00057
Li15 -0.00049 0.00012 0.00017
Li16 0.00016 0.00001 0.00009
Li17 0.00127 0.00060 0.00032
Li18 0.00418 -0.00007 -0.00123
Li19 0.00008 -0.00003 0.00026
Li20 -0.00010 -0.00011 0.00010
Li21 -0.00646 0.00087 0.00013
Li22 -0.00001 -0.00009 -0.00042
Li23 0.00016 -0.00028 0.00012
Li24 -0.00158 0.00068 0.00029
Li25 0.00016 -0.00032 -0.00009
Li26 0.00001 0.00019 0.00025
Li27 -0.00728 -0.00084 0.00060
Li28 -0.09299 0.00331 0.00369
Li29 0.00014 0.00008 0.00047
Li30 -0.00015 0.00014 0.00027
N1 0.01440 -0.00368 -0.00998
N2 0.00011 -0.00098 0.00067
N3 0.00164 0.00034 -0.00045
N4 -0.00219 0.00024 0.00047
N5 0.00690 -0.00014 0.00393
N6 0.00135 0.00055 0.00074
O1 0.00000 -0.00031 -0.00037
O2 -0.00001 0.00131 -0.00073
O3 0.01280 0.00187 -0.00206
O4 0.00045 -0.00039 -0.00030
O5 -0.00004 0.00009 0.00011
O6 0.00018 -0.00177 -0.00029
O7 0.00000 0.00032 -0.00004
O8 -0.00014 0.00006 0.00012
O9 -0.00011 0.00011 -0.00009
O10 -0.00006 0.00081 0.00021
O11 0.01158 0.00068 0.00079
O12 -0.00003 0.00055 -0.00040

Li28 moved by -0.01500 -0.00001 0.00000
H1 0.00016 -0.00072 -0.00107
H2 0.00002 -0.00112 0.00437
H3 0.00020 -0.00050 -0.00117
H4 -0.00456 0.00279 0.00132
H5 -0.00152 -0.00021 -0.00176
H6 0.00242 -0.00136 -0.00159
H7 0.00192 0.00097 -0.00150
H8 -0.00065 0.00096 0.00122
H9 -0.00077 0.00004 -0.00103
H10 0.00033 -0.00021 0.00040
H11 -0.00022 0.00070 -0.00073
H12 0.00340 0.00257 -0.00367
Li1 -0.05464 0.00011 0.00135
Li2 0.00031 0.00044 -0.00034
Li3 0.00010 0.00000 -0.00035
Li4 -0.00455 0.00121 -0.00020
Li5 0.00006 -0.00033 0.00024
Li6 0.00006 0.00007 -0.00003
Li7 -0.00109 -0.00053 0.00062
Li8 -0.00358 -0.00060 -0.00023
Li9 0.00025 -0.00005 0.00005
Li10 -0.00025 0.00003 0.00007
Li11 0.00593 0.00153 -0.00028
Li12 0.00111 0.00033 -0.00245
Li13 -0.00020 0.00031 -0.00005
Li14 0.00128 -0.00061 0.00030
Li15 -0.00047 0.00013 0.00012
Li16 0.00015 0.00001 -0.00004
Li17 -0.00150 -0.00064 -0.00056
Li18 -0.00450 0.00055 0.00173
Li19 -0.00007 -0.00009 0.00031
Li20 0.00008 -0.00019 0.00025
Li21 0.00691 -0.00085 0.00131
Li22 -0.00001 -0.00026 -0.00063
Li23 0.00018 -0.00028 -0.00001
Li24 0.00163 -0.00065 -0.00075
Li25 0.00015 -0.00018 -0.00037
Li26 -0.00001 0.00016 0.00012
Li27 0.00713 0.00073 -0.00067
Li28 0.09338 -0.00351 -0.00318
Li29 -0.00006 0.00000 0.00009
Li30 0.00007 0.00005 -0.00014
N1 -0.01421 0.00279 0.00828
N2 0.00039 0.00002 0.00089
N3 0.00026 0.00076 -0.00067
N4 -0.00194 -0.00131 0.00110
N5 -0.01007 -0.00068 -0.00434
N6 0.00094 0.00084 0.00163
O1 0.00000 -0.00026 0.00004
O2 -0.00012 -0.00068 0.00018
O3 -0.01312 -0.00232 0.00230
O4 0.00044 -0.00036 -0.00005
O5 -0.00004 0.00014 0.00021
O6 0.00025 0.00175 0.00003
O7 -0.00029 -0.00012 -0.00043
O8 -0.00015 0.00004 0.00036
O9 -0.00011 0.00001 0.00017
O10 -0.00009 -0.00107 -0.00028
O11 -0.01088 -0.00076 -0.00050
O12 0.00000 0.00057 -0.00008

Li28 moved by 0.00466 0.01426 0.00000
H1 0.00027 -0.00069 -0.00119
H2 0.00341 0.00323 0.00266
H3 0.00049 -0.00061 -0.00098
H4 0.00251 -0.00354 -0.00184
H5 -0.00137 -0.00021 -0.00180
H6 -0.00270 0.00464 0.00363
H7 0.00200 0.00095 -0.00145
H8 -0.00064 0.00076 0.00120
H9 -0.00102 0.00020 -0.00091
H10 0.00055 0.00011 0.00187
H11 -0.00025 0.00027 -0.00107
H12 -0.00312 -0.00445 0.00259
Li1 0.01699 -0.01394 0.00028
Li2 0.00037 0.00049 -0.00026
Li3 0.00008 0.00003 -0.00028
Li4 0.00257 -0.00451 -0.00043
Li5 0.00019 -0.00048 0.00029
Li6 0.00002 -0.00002 0.00001
Li7 0.00110 0.00225 -0.00117
Li8 0.00176 0.00541 0.00085
Li9 0.00019 -0.00081 0.00007
Li10 -0.00018 -0.00073 0.00008
Li11 -0.00397 0.02535 0.00030
Li12 0.00028 0.00116 -0.00347
Li13 -0.00016 0.00021 -0.00001
Li14 -0.00116 0.00300 -0.00272
Li15 -0.00053 0.00021 0.00020
Li16 0.00017 0.00007 -0.00006
Li17 0.00074 0.00198 0.00133
Li18 0.00075 0.00512 -0.00013
Li19 -0.00007 0.00027 -0.00005
Li20 0.00005 0.00021 -0.00021
Li21 -0.00125 0.02748 -0.00084
Li22 -0.00014 -0.00041 -0.00060
Li23 0.00016 -0.00021 -0.00003
Li24 -0.00086 0.00317 0.00274
Li25 0.00009 -0.00009 -0.00036
Li26 0.00001 0.00019 0.00020
Li27 -0.00305 -0.00860 0.00001
Li28 -0.02549 -0.08909 -0.00337
Li29 -0.00002 0.00036 0.00059
Li30 0.00002 0.00041 0.00040
N1 0.00055 0.01497 0.00357
N2 0.00038 0.00000 0.00040
N3 0.00049 -0.00600 -0.00108
N4 -0.00197 -0.00111 0.00101
N5 -0.00119 0.00692 -0.00313
N6 0.00098 0.00104 0.00230
O1 0.00000 -0.00011 -0.00037
O2 0.00002 0.00170 0.00166
O3 0.00413 0.01580 0.00055
O4 0.00045 -0.00026 -0.00018
O5 -0.00004 0.00026 0.00050
O6 0.00017 -0.00291 -0.00014
O7 0.00127 -0.00844 -0.00080
O8 -0.00015 -0.00002 0.00032
O9 -0.00011 -0.00025 0.00010
O10 0.00007 0.00150 -0.00185
O11 0.00599 0.01733 0.00107
O12 0.00000 0.00057 -0.00011

Li28 moved by -0.00466 -0.01426 0.00000
H1 0.00034 -0.00096 -0.00148
H2 -0.00229 -0.00309 -0.00021
H3 0.00056 0.00029 -0.00149
H4 -0.00351 0.00317 0.00473
H5 -0.00168 -0.00044 -0.00119
H6 0.00379 -0.00408 -0.00120
H7 0.00215 0.00059 -0.00124
H8 -0.00063 -0.00021 0.00120
H9 -0.00076 0.00004 -0.00139
H10 0.00048 -0.00100 -0.00055
H11 -0.00052 0.00164 -0.00078
H12 0.00298 0.00531 -0.00082
Li1 -0.01704 0.01403 0.00093
Li2 0.00026 0.00033 -0.00038
Li3 0.00011 0.00000 -0.00029
Li4 -0.00262 0.00456 -0.00028
Li5 -0.00007 -0.00004 0.00040
Li6 0.00006 0.00014 0.00004
Li7 -0.00096 -0.00219 0.00154
Li8 -0.00174 -0.00523 -0.00013
Li9 -0.00006 0.00054 0.00016
Li10 0.00006 0.00063 0.00019
Li11 0.00366 -0.02628 0.00007
Li12 -0.00033 -0.00181 -0.00051
Li13 -0.00020 0.00038 0.00002
Li14 0.00111 -0.00315 0.00249
Li15 -0.00044 0.00004 0.00008
Li16 0.00014 -0.00006 0.00011
Li17 -0.00097 -0.00204 -0.00156
Li18 -0.00103 -0.00472 0.00065
Li19 0.00008 -0.00039 0.00062
Li20 -0.00007 -0.00050 0.00055
Li21 0.00161 -0.02659 0.00225
Li22 0.00012 0.00006 -0.00046
Li23 0.00018 -0.00035 0.00014
Li24 0.00092 -0.00313 -0.00315
Li25 0.00022 -0.00042 -0.00009
Li26 -0.00001 0.00016 0.00018
Li27 0.00291 0.00850 -0.00010
Li28 0.02592 0.08882 0.00205
Li29 0.00011 -0.00027 -0.00002
Li30 -0.00010 -0.00023 -0.00027
N1 -0.00075 -0.01553 -0.00481
N2 0.00011 -0.00097 0.00116
N3 0.00143 0.00713 0.00001
N4 -0.00215 0.00004 0.00057
N5 -0.00148 -0.00795 0.00299
N6 0.00131 0.00035 0.00008
O1 0.00000 -0.00046 0.00004
O2 -0.00016 -0.00108 -0.00221
O3 -0.00480 -0.01687 0.00017
O4 0.00044 -0.00049 -0.00016
O5 -0.00004 -0.00003 -0.00017
O6 0.00027 0.00289 -0.00012
O7 -0.00156 0.00863 0.00026
O8 -0.00014 0.00013 0.00018
O9 -0.00011 0.00037 -0.00002
O10 -0.00021 -0.00175 0.00180
O11 -0.00501 -0.01687 -0.00034
O12 -0.00003 0.00055 -0.00037

Li28 moved by 0.00232 0.00234 0.01463
H1 0.00036 -0.00091 -0.00122
H2 -0.00296 0.00133 0.00283
H3 0.00107 -0.00006 -0.00109
H4 -0.00125 0.00213 0.00388
H5 -0.00173 -0.00043 -0.00103
H6 -0.00291 0.00474 0.00532
H7 0.00231 0.00053 -0.00103
H8 -0.00035 -0.00038 0.00213
H9 -0.00122 0.00070 -0.00102
H10 0.00022 0.00030 0.00199
H11 -0.00061 0.00173 -0.00034
H12 0.00390 -0.00204 0.01681
Li1 0.00773 -0.00239 -0.01587
Li2 0.00035 0.00052 0.00126
Li3 0.00009 0.00004 0.00136
Li4 0.00060 -0.00085 0.00283
Li5 0.00007 -0.00030 0.00214
Li6 0.00002 0.00009 0.00168
Li7 0.00003 -0.00086 0.00043
Li8 0.00013 0.00063 -0.00549
Li9 0.00008 -0.00027 0.00204
Li10 -0.00008 -0.00017 0.00190
Li11 -0.00086 0.00386 -0.00982
Li12 -0.00071 -0.00202 -0.00025
Li13 -0.00017 0.00034 0.00167
Li14 0.00000 -0.00213 0.00075
Li15 -0.00060 0.00034 0.00178
Li16 0.00015 -0.00005 0.00170
Li17 0.00038 0.00169 0.00062
Li18 0.00167 0.00060 -0.00701
Li19 0.00019 -0.00034 0.00170
Li20 -0.00021 -0.00043 0.00157
Li21 -0.00136 0.00291 -0.01010
Li22 0.00005 -0.00010 0.00122
Li23 0.00017 -0.00034 0.00163
Li24 -0.00047 0.00349 0.00178
Li25 0.00025 -0.00045 0.00152
Li26 0.00002 0.00020 0.00183
Li27 -0.00074 -0.00172 0.02842
Li28 -0.01061 -0.01868 -0.08238
Li29 -0.00016 0.00046 0.00179
Li30 0.00017 0.00051 0.00159
N1 -0.00325 0.00471 0.01683
N2 0.00006 -0.00123 -0.00128
N3 0.00121 -0.00013 0.00248
N4 -0.00219 0.00012 -0.00113
N5 0.00503 -0.00082 0.00922
N6 0.00140 0.00039 -0.00149
O1 0.00002 -0.00047 -0.00357
O2 -0.00088 0.00243 -0.00443
O3 0.00052 0.00307 0.02023
O4 0.00044 -0.00049 -0.00357
O5 -0.00006 0.00032 -0.00314
O6 0.00020 -0.00061 -0.00202
O7 0.00021 -0.00124 0.00562
O8 -0.00007 -0.00004 -0.00300
O9 -0.00011 0.00002 -0.00313
O10 0.00086 -0.00166 -0.00490
O11 0.00356 0.00284 0.02119
O12 -0.00010 0.00072 -0.00356

Li28 moved by -0.00232 -0.00234 -0.01463
H1 0.00025 -0.00074 -0.00145
H2 0.00411 -0.00121 -0.00044
H3 -0.00003 -0.00028 -0.00138
H4 0.00032 -0.00255 -0.00105
H5 -0.00132 -0.00021 -0.00196
H6 0.00403 -0.00427 -0.00287
H7 0.00184 0.00100 -0.00166
H8 -0.00091 0.00094 0.00026
H9 -0.00056 -0.00046 -0.00128
H10 0.00083 -0.00118 -0.00066
H11 -0.00015 0.00017 -0.00152
H12 -0.00430 0.00312 -0.01561
Li1 -0.00773 0.00248 0.01703
Li2 0.00027 0.00029 -0.00189
Li3 0.00010 0.00000 -0.00193
Li4 -0.00063 0.00088 -0.00351
Li5 0.00005 -0.00021 -0.00145
Li6 0.00006 0.00003 -0.00162
Li7 0.00011 0.00090 -0.00010
Li8 -0.00006 -0.00041 0.00621
Li9 0.00004 -0.00001 -0.00180
Li10 -0.00004 0.00007 -0.00162
Li11 0.00041 -0.00395 0.01021
Li12 0.00067 0.00141 -0.00371
Li13 -0.00019 0.00026 -0.00166
Li14 -0.00006 0.00195 -0.00103
Li15 -0.00036 -0.00009 -0.00150
Li16 0.00016 0.00007 -0.00164
Li17 -0.00062 -0.00172 -0.00088
Li18 -0.00199 -0.00022 0.00754
Li19 -0.00018 0.00021 -0.00113
Li20 0.00018 0.00013 -0.00122
Li21 0.00183 -0.00291 0.01151
Li22 -0.00007 -0.00024 -0.00228
Li23 0.00017 -0.00022 -0.00152
Li24 0.00053 -0.00339 -0.00222
Li25 0.00005 -0.00006 -0.00197
Li26 -0.00002 0.00015 -0.00145
Li27 0.00056 0.00155 -0.02749
Li28 0.01045 0.01766 0.08221
Li29 0.00024 -0.00037 -0.00122
Li30 -0.00024 -0.00032 -0.00146
N1 0.00343 -0.00557 -0.01837
N2 0.00044 0.00028 0.00284
N3 0.00069 0.00125 -0.00361
N4 -0.00193 -0.00120 0.00269
N5 -0.00806 0.00008 -0.00964
N6 0.00089 0.00100 0.00385
O1 -0.00002 -0.00010 0.00323
O2 0.00072 -0.00176 0.00386
O3 -0.00040 -0.00321 -0.02022
O4 0.00045 -0.00026 0.00323
O5 -0.00003 -0.00009 0.00346
O6 0.00023 0.00059 0.00178
O7 -0.00049 0.00142 -0.00608
O8 -0.00022 0.00015 0.00348
O9 -0.00011 0.00010 0.00320
O10 -0.00097 0.00136 0.00480
O11 -0.00269 -0.00254 -0.02048
O12 0.00007 0.00041 0.00307

Li29 moved by 0.01500 0.00001 0.00000
H1 0.00031 -0.00083 -0.00133
H2 0.00055 0.00005 0.00127
H3 0.00053 -0.00017 -0.00122
H4 -0.00048 -0.00020 0.00144
H5 -0.00152 -0.00032 -0.00150
H6 0.00054 0.00028 0.00126
H7 0.00208 0.00077 -0.00135
H8 -0.00064 0.00029 0.00118
H9 -0.00090 0.00012 -0.00113
H10 0.00054 -0.00045 0.00065
H11 -0.00039 0.00094 -0.00094
H12 -0.00009 0.00044 0.00082
Li1 -0.00011 -0.00007 0.00037
Li2 0.00041 0.00044 -0.00045
Li3 0.00496 -0.00109 -0.00070
Li4 -0.00145 -0.00058 -0.00060
Li5 0.00028 -0.00037 0.00040
Li6 0.00135 0.00056 -0.00034
Li7 0.00140 -0.00053 0.00043
Li8 0.00014 -0.00001 0.00056
Li9 0.00419 -0.00020 0.00120
Li10 -0.00640 -0.00029 0.00087
Li11 -0.00033 -0.00024 0.00038
Li12 -0.00001 -0.00030 -0.00198
Li13 -0.00160 0.00093 -0.00047
Li14 -0.00144 -0.00067 0.00015
Li15 -0.00057 0.00017 0.00001
Li16 0.00119 0.00062 0.00062
Li17 -0.00746 0.00071 -0.00010
Li18 -0.00035 0.00040 0.00025
Li19 0.00410 -0.00011 -0.00081
Li20 -0.00638 -0.00040 -0.00055
Li21 0.00038 0.00026 0.00072
Li22 -0.00021 -0.00026 -0.00051
Li23 -0.00127 0.00032 0.00048
Li24 0.00429 0.00128 -0.00024
Li25 0.00006 -0.00021 -0.00008
Li26 -0.00741 -0.00054 0.00081
Li27 0.00122 -0.00063 -0.00021
Li28 0.00041 -0.00028 0.00001
Li29 -0.08502 -0.00898 -0.00055
Li30 0.05480 0.00032 0.00009
N1 -0.00023 -0.00019 -0.00056
N2 0.00025 -0.00049 0.00080
N3 0.00095 0.00056 -0.00061
N4 -0.00206 -0.00051 0.00077
N5 -0.00127 -0.00054 0.00002
N6 0.00116 0.00069 0.00116
O1 0.01262 0.00205 -0.00243
O2 0.00000 0.00000 -0.00033
O3 0.00011 0.00200 -0.00013
O4 0.00051 0.00056 -0.00046
O5 0.00000 0.00049 0.00019
O6 0.00845 0.00218 -0.00210
O7 -0.00012 -0.00085 -0.00016
O8 -0.00017 -0.00170 0.00033
O9 0.01199 0.00186 0.00203
O10 0.00768 0.00257 0.00247
O11 -0.00004 -0.00126 -0.00019
O12 0.00024 0.00157 0.00016

Li29 moved by -0.01500 -0.00001 0.00000
H1 0.00031 -0.00083 -0.00135
H2 0.00056 0.00003 0.00123
H3 0.00052 -0.00016 -0.00125
H4 -0.00049 -0.00018 0.00144
H5 -0.00153 -0.00032 -0.00149
H6 0.00054 0.00029 0.00126
H7 0.00208 0.00076 -0.00134
H8 -0.00063 0.00027 0.00121
H9 -0.00088 0.00013 -0.00117
H10 0.00053 -0.00043 0.00069
H11 -0.00038 0.00097 -0.00092
H12 -0.00009 0.00046 0.00078
Li1 0.00009 0.00014 0.00080
Li2 0.00022 0.00038 -0.00019
Li3 -0.00477 0.00112 0.00023
Li4 0.00141 0.00063 -0.00007
Li5 -0.00016 -0.00015 0.00029
Li6 -0.00127 -0.00045 0.00040
Li7 -0.00126 0.00059 -0.00009
Li8 -0.00007 0.00020 0.00014
Li9 -0.00407 -0.00015 -0.00097
Li10 0.00628 0.00038 -0.00059
Li11 -0.00013 -0.00003 -0.00005
Li12 -0.00003 -0.00034 -0.00197
Li13 0.00123 -0.00032 0.00048
Li14 0.00139 0.00051 -0.00040
Li15 -0.00040 0.00008 0.00028
Li16 -0.00089 -0.00060 -0.00057
Li17 0.00723 -0.00077 0.00007
Li18 0.00003 0.00000 0.00025
Li19 -0.00410 0.00007 0.00139
Li20 0.00636 -0.00009 0.00090
Li21 0.00009 -0.00005 0.00072
Li22 0.00019 -0.00009 -0.00054
Li23 0.00162 -0.00088 -0.00037
Li24 -0.00424 -0.00124 -0.00029
Li25 0.00025 -0.00030 -0.00037
Li26 0.00739 0.00089 -0.00066
Li27 -0.00136 0.00051 0.00033
Li28 0.00020 -0.00008 0.00042
Li29 0.08513 0.00912 0.00074
Li30 -0.05488 -0.00014 0.00001
N1 -0.00019 -0.00019 -0.00056
N2 0.00024 -0.00047 0.00077
N3 0.00095 0.00055 -0.00052
N4 -0.00207 -0.00057 0.00080
N5 -0.00128 -0.00056 -0.00006
N6 0.00113 0.00070 0.00122
O1 -0.01338 -0.00324 0.00266
O2 -0.00014 0.00063 -0.00021
O3 0.00023 -0.00192 -0.00014
O4 0.00038 -0.00131 0.00011
O5 -0.00009 -0.00026 0.00013
O6 -0.00864 -0.00181 0.00143
O7 -0.00017 0.00104 -0.00032
O8 -0.00011 0.00181 0.00017
O9 -0.01148 -0.00117 -0.00141
O10 -0.00724 -0.00316 -0.00289
O11 -0.00005 0.00060 -0.00004
O12 -0.00027 -0.00045 -0.00065

Li29 moved by 0.00466 0.01426 0.00000
H1 0.00031 -0.00082 -0.00139
H2 0.00055 0.00000 0.00126
H3 0.00050 -0.00020 -0.00120
H4 -0.00048 -0.00019 0.00146
H5 -0.00155 -0.00029 -0.00146
H6 0.00054 0.00030 0.00122
H7 0.00207 0.00079 -0.00134
H8 -0.00064 0.00024 0.00120
H9 -0.00086 0.00016 -0.00114
H10 0.00057 -0.00039 0.00067
H11 -0.00038 0.00094 -0.00101
H12 -0.00006 0.00049 0.00079
Li1 -0.00006 0.00034 0.00086
Li2 0.00027 0.00070 -0.00065
Li3 0.00271 -0.00456 -0.00044
Li4 0.00009 0.00274 0.00219
Li5 -0.00001 -0.00092 0.00049
Li6 0.00100 0.00209 -0.00145
Li7 -0.00004 0.00189 -0.00110
Li8 0.00011 0.00039 0.00007
Li9 0.00129 0.00494 0.00045
Li10 -0.00201 0.02595 0.00052
Li11 -0.00028 0.00018 -0.00011
Li12 -0.00004 -0.00033 -0.00195
Li13 -0.00115 0.00340 -0.00285
Li14 0.00005 0.00270 -0.00273
Li15 -0.00045 0.00043 -0.00018
Li16 0.00103 0.00191 0.00134
Li17 -0.00172 -0.00828 -0.00005
Li18 -0.00029 -0.00038 0.00026
Li19 0.00116 0.00508 0.00022
Li20 -0.00203 0.02690 0.00006
Li21 0.00039 -0.00042 0.00072
Li22 0.00010 -0.00081 -0.00049
Li23 -0.00085 0.00290 0.00282
Li24 0.00019 -0.00369 -0.00022
Li25 0.00020 0.00010 0.00013
Li26 -0.00302 -0.00857 -0.00002
Li27 -0.00021 0.00173 0.00129
Li28 0.00038 0.00009 0.00049
Li29 -0.03493 -0.08495 0.00135
Li30 0.01695 -0.01436 0.00009
N1 -0.00025 -0.00043 -0.00056
N2 0.00023 -0.00036 0.00086
N3 0.00092 0.00064 -0.00044
N4 -0.00207 -0.00071 0.00084
N5 -0.00130 -0.00045 -0.00015
N6 0.00113 0.00081 0.00107
O1 0.00551 0.01669 -0.00086
O2 -0.00116 -0.00805 -0.00029
O3 0.00019 -0.00177 -0.00014
O4 0.00060 0.00117 0.00157
O5 0.00133 -0.00838 0.00027
O6 0.00506 0.01305 0.00310
O7 -0.00014 0.00104 0.00151
O8 -0.00021 -0.00285 0.00046
O9 0.00493 0.01681 0.00042
O10 0.00544 0.01188 -0.00406
O11 -0.00002 0.00060 -0.00184
O12 0.00022 0.00225 -0.00209

Li29 moved by -0.00466 -0.01426 0.00000
H1 0.00030 -0.00083 -0.00129
H2 0.00056 0.00008 0.00124
H3 0.00055 -0.00012 -0.00127
H4 -0.00049 -0.00019 0.00141
H5 -0.00150 -0.00035 -0.00153
H6 0.00054 0.00027 0.00129
H7 0.00209 0.00074 -0.00135
H8 -0.00063 0.00032 0.00120
H9 -0.00092 0.00008 -0.00116
H10 0.00050 -0.00049 0.00066
H11 -0.00039 0.00097 -0.00085
H12 -0.00012 0.00042 0.00081
Li1 0.00004 -0.00027 0.00031
Li2 0.00035 0.00013 0.00001
Li3 -0.00252 0.00459 -0.00015
Li4 -0.00011 -0.00270 -0.00293
Li5 0.00013 0.00040 0.00020
Li6 -0.00091 -0.00195 0.00151
Li7 0.00019 -0.00185 0.00143
Li8 -0.00003 -0.00019 0.00063
Li9 -0.00122 -0.00522 -0.00021
Li10 0.00201 -0.02672 -0.00023
Li11 -0.00018 -0.00046 0.00044
Li12 0.00000 -0.00030 -0.00200
Li13 0.00078 -0.00281 0.00291
Li14 -0.00013 -0.00285 0.00241
Li15 -0.00052 -0.00017 0.00047
Li16 -0.00073 -0.00191 -0.00129
Li17 0.00149 0.00823 0.00004
Li18 -0.00003 0.00078 0.00025
Li19 -0.00111 -0.00519 0.00037
Li20 0.00189 -0.02652 0.00032
Li21 0.00007 0.00063 0.00071
Li22 -0.00012 0.00047 -0.00057
Li23 0.00120 -0.00345 -0.00267
Li24 -0.00015 0.00373 -0.00022
Li25 0.00010 -0.00061 -0.00058
Li26 0.00302 0.00892 0.00016
Li27 0.00005 -0.00183 -0.00117
Li28 0.00023 -0.00045 -0.00007
Li29 0.03513 0.08516 -0.00257
Li30 -0.01703 0.01454 0.00008
N1 -0.00017 0.00004 -0.00057
N2 0.00026 -0.00061 0.00070
N3 0.00098 0.00047 -0.00068
N4 -0.00206 -0.00036 0.00073
N5 -0.00125 -0.00065 0.00011
N6 0.00116 0.00058 0.00131
O1 -0.00660 -0.01842 0.00154
O2 0.00102 0.00869 -0.00020
O3 0.00015 0.00185 -0.00012
O4 0.00029 -0.00193 -0.00191
O5 -0.00141 0.00861 0.00001
O6 -0.00479 -0.01277 -0.00353
O7 -0.00015 -0.00083 -0.00198
O8 -0.00008 0.00295 0.00003
O9 -0.00417 -0.01564 0.00058
O10 -0.00546 -0.01242 0.00387
O11 -0.00006 -0.00127 0.00161
O12 -0.00024 -0.00111 0.00161

Li29 moved by 0.00232 0.00234 0.01463
H1 0.00037 -0.00128 -0.00108
H2 0.00043 -0.00004 0.00165
H3 0.00086 -0.00029 -0.00117
H4 -0.00030 0.00001 0.00165
H5 -0.00180 -0.00023 -0.00102
H6 0.00037 0.00008 0.00146
H7 0.00231 0.00076 -0.00091
H8 -0.00050 0.00035 0.00158
H9 -0.00122 0.00024 -0.00112
H10 0.00051 -0.00025 0.00097
H11 -0.00042 0.00138 -0.00071
H12 -0.00006 0.00027 0.00111
Li1 -0.00005 0.00051 0.00206
Li2 0.00045 0.00011 0.00102
Li3 0.00065 -0.00100 0.00295
Li4 0.00032 0.00309 0.00145
Li5 0.00005 -0.00049 0.00219
Li6 0.00007 -0.00090 0.00023
Li7 0.00057 -0.00108 0.00044
Li8 -0.00012 -0.00013 0.00176
Li9 -0.00037 0.00071 -0.00598
Li10 -0.00032 0.00438 -0.00969
Li11 -0.00023 -0.00053 0.00159
Li12 -0.00002 -0.00029 -0.00023
Li13 -0.00024 -0.00188 0.00090
Li14 -0.00060 -0.00239 0.00090
Li15 -0.00069 -0.00007 0.00151
Li16 0.00063 0.00158 0.00091
Li17 -0.00116 -0.00130 0.02798
Li18 -0.00020 0.00013 0.00229
Li19 0.00164 0.00097 -0.00610
Li20 -0.00169 0.00435 -0.01004
Li21 0.00027 0.00003 0.00246
Li22 0.00005 -0.00031 0.00142
Li23 -0.00044 0.00309 0.00192
Li24 0.00048 -0.00048 0.00298
Li25 0.00035 0.00020 0.00144
Li26 -0.00049 -0.00150 0.02948
Li27 -0.00036 0.00151 0.00073
Li28 0.00051 0.00011 0.00167
Li29 -0.01557 -0.01308 -0.09312
Li30 0.00840 -0.00221 -0.01660
N1 -0.00023 -0.00022 -0.00265
N2 0.00021 -0.00027 -0.00110
N3 0.00079 0.00042 -0.00286
N4 -0.00225 -0.00003 -0.00152
N5 -0.00113 -0.00039 -0.00237
N6 0.00128 0.00006 -0.00129
O1 0.00041 0.00242 0.02037
O2 -0.00023 -0.00104 0.00542
O3 0.00017 -0.00007 -0.00236
O4 -0.00027 0.00176 -0.00435
O5 0.00012 -0.00116 0.00609
O6 -0.00063 0.00643 0.01620
O7 0.00043 0.00171 -0.00421
O8 -0.00008 -0.00071 -0.00154
O9 0.00342 0.00265 0.02074
O10 0.00512 -0.00294 0.01427
O11 -0.00059 -0.00181 -0.00465
O12 0.00080 -0.00075 -0.00530

Li29 moved by -0.00232 -0.00234 -0.01463
H1 0.00025 -0.00037 -0.00159
H2 0.00068 0.00012 0.00085
H3 0.00019 -0.00004 -0.00130
H4 -0.00067 -0.00038 0.00122
H5 -0.00124 -0.00042 -0.00196
H6 0.00071 0.00049 0.00105
H7 0.00184 0.00077 -0.00177
H8 -0.00077 0.00021 0.00082
H9 -0.00056 0.00001 -0.00117
H10 0.00055 -0.00063 0.00036
H11 -0.00035 0.00053 -0.00115
H12 -0.00012 0.00063 0.00049
Li1 0.00003 -0.00045 -0.00089
Li2 0.00018 0.00070 -0.00167
Li3 -0.00044 0.00102 -0.00352
Li4 -0.00035 -0.00310 -0.00214
Li5 0.00006 -0.00003 -0.00150
Li6 0.00001 0.00101 -0.00020
Li7 -0.00043 0.00114 -0.00007
Li8 0.00020 0.00033 -0.00105
Li9 0.00049 -0.00096 0.00622
Li10 0.00021 -0.00430 0.01002
Li11 -0.00024 0.00027 -0.00126
Li12 -0.00002 -0.00035 -0.00372
Li13 -0.00014 0.00245 -0.00090
Li14 0.00054 0.00226 -0.00115
Li15 -0.00029 0.00032 -0.00123
Li16 -0.00033 -0.00155 -0.00089
Li17 0.00101 0.00133 -0.02903
Li18 -0.00012 0.00028 -0.00179
Li19 -0.00163 -0.00112 0.00667
Li20 0.00166 -0.00482 0.01033
Li21 0.00019 0.00017 -0.00102
Li22 -0.00008 -0.00004 -0.00246
Li23 0.00080 -0.00359 -0.00180
Li24 -0.00047 0.00053 -0.00343
Li25 -0.00003 -0.00070 -0.00189
Li26 0.00046 0.00179 -0.02828
Li27 0.00021 -0.00163 -0.00058
Li28 0.00009 -0.00047 -0.00125
Li29 0.01482 0.01238 0.09356
Li30 -0.00850 0.00241 0.01675
N1 -0.00019 -0.00017 0.00152
N2 0.00028 -0.00069 0.00266
N3 0.00111 0.00069 0.00174
N4 -0.00187 -0.00105 0.00309
N5 -0.00142 -0.00071 0.00233
N6 0.00101 0.00133 0.00366
O1 -0.00059 -0.00317 -0.02048
O2 0.00010 0.00169 -0.00599
O3 0.00017 0.00016 0.00206
O4 0.00114 -0.00247 0.00398
O5 -0.00019 0.00138 -0.00574
O6 0.00063 -0.00604 -0.01707
O7 -0.00074 -0.00154 0.00374
O8 -0.00021 0.00081 0.00206
O9 -0.00267 -0.00156 -0.01965
O10 -0.00491 0.00228 -0.01491
O11 0.00053 0.00117 0.00445
O12 -0.00079 0.00185 0.00478

Li30 moved by 0.01500 0.00001 0.00000
H1 0.00031 -0.00082 -0.00135
H2 0.00056 0.00003 0.00123
H3 0.00052 -0.00016 -0.00125
H4 -0.00049 -0.00018 0.00143
H5 -0.00153 -0.00033 -0.00149
H6 0.00054 0.00029 0.00126
H7 0.00208 0.00076 -0.00134
H8 -0.00063 0.00027 0.00121
H9 -0.00088 0.00013 -0.00117
H10 0.00053 -0.00043 0.00069
H11 -0.00038 0.00097 -0.00092
H12 -0.00009 0.00046 0.00078
Li1 0.00009 0.00013 0.00078
Li2 0.00022 0.00037 -0.00018
Li3 -0.00732 0.00075 0.00061
Li4 0.00128 0.00060 -0.00006
Li5 -0.00015 -0.00013 0.00028
Li6 -0.00142 -0.00047 0.00046
Li7 -0.00147 0.00055 -0.00002
Li8 -0.00008 0.00020 0.00013
Li9 -0.00630 -0.00009 -0.00063
Li10 0.00402 0.00007 -0.00096
Li11 -0.00013 -0.00004 -0.00004
Li12 -0.00003 -0.00034 -0.00197
Li13 0.00109 -0.00032 0.00044
Li14 0.00130 0.00051 -0.00044
Li15 -0.00040 0.00008 0.00027
Li16 -0.00098 -0.00073 -0.00076
Li17 0.00472 -0.00120 -0.00013
Li18 0.00004 0.00001 0.00025
Li19 -0.00637 0.00005 0.00104
Li20 0.00412 -0.00001 0.00127
Li21 0.00007 -0.00004 0.00072
Li22 0.00017 -0.00008 -0.00054
Li23 0.00145 -0.00083 -0.00030
Li24 -0.00700 -0.00078 -0.00020
Li25 0.00024 -0.00031 -0.00037
Li26 0.00442 0.00136 -0.00002
Li27 -0.00154 0.00052 0.00033
Li28 0.00020 -0.00008 0.00042
Li29 0.05488 -0.00003 0.00026
Li30 -0.08473 0.00331 0.00026
N1 -0.00019 -0.00019 -0.00056
N2 0.00024 -0.00047 0.00077
N3 0.00095 0.00055 -0.00052
N4 -0.00206 -0.00056 0.00080
N5 -0.00128 -0.00056 -0.00006
N6 0.00113 0.00069 0.00122
O1 0.01100 -0.00077 0.00051
O2 -0.00009 0.00063 -0.00022
O3 0.00016 -0.00193 -0.00013
O4 0.00044 -0.00130 0.00005
O5 0.00014 -0.00023 0.00012
O6 0.00988 -0.00081 0.00043
O7 -0.00011 0.00106 -0.00037
O8 -0.00021 0.00183 0.00015
O9 0.01050 -0.00015 -0.00022
O10 0.00854 -0.00184 -0.00151
O11 0.00000 0.00061 0.00001
O12 -0.00015 -0.00043 -0.00057

Li30 moved by -0.01500 -0.00001 0.00000
H1 0.00031 -0.00083 -0.00133
H2 0.00055 0.00004 0.00127
H3 0.00053 -0.00017 -0.00122
H4 -0.00048 -0.00020 0.00144
H5 -0.00152 -0.00032 -0.00150
H6 0.00054 0.00028 0.00126
H7 0.00208 0.00077 -0.00135
H8 -0.00064 0.00029 0.00118
H9 -0.00090 0.00012 -0.00113
H10 0.00054 -0.00045 0.00065
H11 -0.00039 0.00094 -0.00094
H12 -0.00008 0.00044 0.00082
Li1 -0.00011 -0.00007 0.00039
Li2 0.00040 0.00044 -0.00046
Li3 0.00749 -0.00072 -0.00141
Li4 -0.00133 -0.00057 -0.00064
Li5 0.00027 -0.00039 0.00040
Li6 0.00151 0.00061 -0.00042
Li7 0.00162 -0.00051 0.00039
Li8 0.00015 0.00000 0.00058
Li9 0.00642 0.00000 0.00085
Li10 -0.00414 -0.00024 0.00124
Li11 -0.00033 -0.00023 0.00037
Li12 -0.00001 -0.00030 -0.00198
Li13 -0.00146 0.00091 -0.00041
Li14 -0.00134 -0.00065 0.00016
Li15 -0.00057 0.00017 0.00002
Li16 0.00128 0.00074 0.00081
Li17 -0.00495 0.00114 -0.00021
Li18 -0.00036 0.00039 0.00026
Li19 0.00637 -0.00036 -0.00048
Li20 -0.00414 -0.00021 -0.00091
Li21 0.00039 0.00025 0.00072
Li22 -0.00020 -0.00027 -0.00051
Li23 -0.00111 0.00028 0.00042
Li24 0.00705 0.00082 -0.00004
Li25 0.00007 -0.00020 -0.00009
Li26 -0.00442 -0.00102 0.00048
Li27 0.00140 -0.00061 -0.00018
Li28 0.00041 -0.00028 0.00000
Li29 -0.05480 0.00011 0.00034
Li30 0.08464 -0.00317 -0.00025
N1 -0.00023 -0.00020 -0.00056
N2 0.00025 -0.00049 0.00080
N3 0.00095 0.00056 -0.00061
N4 -0.00206 -0.00051 0.00078
N5 -0.00127 -0.00054 0.00002
N6 0.00116 0.00070 0.00115
O1 -0.01027 -0.00032 -0.00035
O2 -0.00005 0.00000 -0.00033
O3 0.00018 0.00201 -0.00014
O4 0.00045 0.00055 -0.00040
O5 -0.00022 0.00046 0.00020
O6 -0.00879 0.00121 -0.00112
O7 -0.00017 -0.00086 -0.00011
O8 -0.00007 -0.00173 0.00034
O9 -0.01142 0.00077 0.00079
O10 -0.00931 0.00118 0.00105
O11 -0.00009 -0.00128 -0.00024
O12 0.00012 0.00156 0.00008

Li30 moved by 0.00466 0.01426 0.00000
H1 0.00031 -0.00082 -0.00139
H2 0.00055 -0.00001 0.00124
H3 0.00050 -0.00020 -0.00121
H4 -0.00048 -0.00019 0.00146
H5 -0.00155 -0.00030 -0.00146
H6 0.00054 0.00030 0.00122
H7 0.00207 0.00079 -0.00134
H8 -0.00064 0.00023 0.00121
H9 -0.00085 0.00016 -0.00115
H10 0.00057 -0.00038 0.00068
H11 -0.00038 0.00094 -0.00100
H12 -0.00006 0.00050 0.00077
Li1 -0.00001 0.00042 0.00099
Li2 0.00022 0.00067 -0.00057
Li3 -0.00152 -0.00831 -0.00003
Li4 0.00092 0.00221 0.00106
Li5 -0.00013 -0.00082 0.00044
Li6 0.00022 0.00261 -0.00245
Li7 -0.00091 0.00344 -0.00285
Li8 0.00004 0.00045 -0.00008
Li9 -0.00214 0.02600 -0.00049
Li10 0.00133 0.00509 -0.00024
Li11 -0.00023 0.00026 -0.00025
Li12 -0.00004 -0.00035 -0.00196
Li13 -0.00038 0.00200 -0.00118
Li14 0.00092 0.00214 -0.00158
Li15 -0.00040 0.00039 -0.00009
Li16 0.00042 0.00186 0.00167
Li17 0.00245 -0.00467 -0.00011
Li18 -0.00017 -0.00052 0.00025
Li19 -0.00223 0.02693 0.00265
Li20 0.00141 0.00505 0.00066
Li21 0.00031 -0.00053 0.00071
Li22 0.00020 -0.00074 -0.00051
Li23 0.00001 0.00153 0.00122
Li24 -0.00291 -0.00842 -0.00014
Li25 0.00025 0.00006 0.00002
Li26 0.00020 -0.00354 -0.00006
Li27 -0.00109 0.00313 0.00285
Li28 0.00031 0.00016 0.00062
Li29 0.01732 -0.01450 0.00030
Li30 -0.02329 -0.07994 0.00050
N1 -0.00024 -0.00043 -0.00055
N2 0.00022 -0.00036 0.00086
N3 0.00092 0.00065 -0.00040
N4 -0.00207 -0.00072 0.00086
N5 -0.00130 -0.00045 -0.00016
N6 0.00112 0.00081 0.00110
O1 0.00360 0.01398 0.00175
O2 0.00105 -0.00794 -0.00027
O3 0.00016 -0.00304 -0.00013
O4 0.00041 0.00054 0.00167
O5 -0.00122 -0.00854 0.00021
O6 0.00225 0.01338 0.00258
O7 -0.00012 0.00165 0.00153
O8 -0.00014 -0.00170 0.00040
O9 0.00317 0.01480 -0.00171
O10 0.00050 0.01158 -0.00421
O11 -0.00002 0.00120 -0.00183
O12 -0.00008 0.00159 -0.00219

Li30 moved by -0.00466 -0.01426 0.00000
H1 0.00030 -0.00083 -0.00128
H2 0.00056 0.00008 0.00126
H3 0.00055 -0.00013 -0.00126
H4 -0.00049 -0.00019 0.00141
H5 -0.00150 -0.00035 -0.00153
H6 0.00054 0.00027 0.00129
H7 0.00209 0.00075 -0.00135
H8 -0.00063 0.00032 0.00119
H9 -0.00093 0.00008 -0.00115
H10 0.00050 -0.00050 0.00065
H11 -0.00039 0.00097 -0.00086
H12 -0.00012 0.00041 0.00082
Li1 -0.00002 -0.00035 0.00018
Li2 0.00041 0.00016 -0.00007
Li3 0.00170 0.00834 -0.00077
Li4 -0.00097 -0.00216 -0.00177
Li5 0.00025 0.00030 0.00024
Li6 -0.00011 -0.00249 0.00254
Li7 0.00106 -0.00339 0.00316
Li8 0.00003 -0.00026 0.00079
Li9 0.00238 -0.02695 0.00071
Li10 -0.00150 -0.00520 0.00049
Li11 -0.00024 -0.00053 0.00058
Li12 0.00000 -0.00029 -0.00199
Li13 0.00000 -0.00139 0.00121
Li14 -0.00096 -0.00230 0.00129
Li15 -0.00057 -0.00014 0.00038
Li16 -0.00013 -0.00185 -0.00160
Li17 -0.00268 0.00462 -0.00011
Li18 -0.00015 0.00092 0.00026
Li19 0.00213 -0.02638 -0.00203
Li20 -0.00138 -0.00534 -0.00033
Li21 0.00016 0.00073 0.00072
Li22 -0.00023 0.00039 -0.00055
Li23 0.00035 -0.00210 -0.00109
Li24 0.00296 0.00846 -0.00008
Li25 0.00006 -0.00057 -0.00047
Li26 -0.00020 0.00389 0.00043
Li27 0.00094 -0.00324 -0.00276
Li28 0.00030 -0.00052 -0.00020
Li29 -0.01723 0.01459 0.00023
Li30 0.02316 0.08010 0.00085
N1 -0.00018 0.00005 -0.00058
N2 0.00027 -0.00060 0.00070
N3 0.00098 0.00047 -0.00072
N4 -0.00206 -0.00035 0.00071
N5 -0.00125 -0.00065 0.00013
N6 0.00117 0.00058 0.00127
O1 -0.00339 -0.01485 -0.00191
O2 -0.00119 0.00857 -0.00024
O3 0.00018 0.00311 -0.00014
O4 0.00048 -0.00131 -0.00202
O5 0.00113 0.00877 0.00006
O6 -0.00103 -0.01247 -0.00360
O7 -0.00016 -0.00145 -0.00201
O8 -0.00015 0.00181 0.00008
O9 -0.00358 -0.01440 0.00195
O10 -0.00138 -0.01274 0.00343
O11 -0.00007 -0.00187 0.00160
O12 0.00005 -0.00044 0.00170

Li30 moved by 0.00232 0.00234 0.01463
H1 0.00036 -0.00128 -0.00109
H2 0.00043 -0.00004 0.00165
H3 0.00086 -0.00029 -0.00118
H4 -0.00030 0.00001 0.00165
H5 -0.00180 -0.00023 -0.00104
H6 0.00037 0.00008 0.00146
H7 0.00231 0.00075 -0.00092
H8 -0.00050 0.00035 0.00159
H9 -0.00122 0.00024 -0.00112
H10 0.00051 -0.00025 0.00097
H11 -0.00042 0.00138 -0.00071
H12 -0.00006 0.00028 0.00110
Li1 -0.00002 0.00055 0.00209
Li2 0.00043 0.00010 0.00111
Li3 -0.00007 -0.00147 0.02923
Li4 0.00066 0.00178 0.00038
Li5 0.00000 -0.00043 0.00235
Li6 -0.00043 -0.00224 0.00110
Li7 0.00016 -0.00233 0.00112
Li8 -0.00018 -0.00012 0.00170
Li9 -0.00168 0.00381 -0.01006
Li10 0.00166 0.00077 -0.00631
Li11 -0.00020 -0.00050 0.00148
Li12 -0.00002 -0.00029 -0.00024
Li13 0.00026 -0.00079 0.00037
Li14 -0.00011 -0.00101 0.00007
Li15 -0.00065 -0.00008 0.00155
Li16 0.00038 0.00220 0.00156
Li17 0.00086 -0.00091 0.00315
Li18 -0.00014 0.00007 0.00213
Li19 -0.00035 0.00641 -0.00925
Li20 -0.00040 0.00080 -0.00598
Li21 0.00022 -0.00001 0.00256
Li22 0.00009 -0.00026 0.00125
Li23 -0.00005 0.00134 0.00070
Li24 -0.00128 -0.00138 0.02667
Li25 0.00033 0.00015 0.00138
Li26 0.00025 -0.00038 0.00336
Li27 -0.00084 0.00330 0.00197
Li28 0.00049 0.00016 0.00175
Li29 0.00862 -0.00238 -0.01640
Li30 -0.01204 -0.01272 -0.09233
N1 -0.00022 -0.00022 -0.00264
N2 0.00024 -0.00030 -0.00110
N3 0.00077 0.00043 -0.00284
N4 -0.00225 -0.00002 -0.00151
N5 -0.00111 -0.00040 -0.00237
N6 0.00126 0.00006 -0.00126
O1 0.00159 0.00372 0.01929
O2 0.00012 -0.00097 0.00551
O3 0.00017 -0.00069 -0.00228
O4 0.00120 0.00142 -0.00424
O5 -0.00030 -0.00130 0.00598
O6 0.00287 0.00505 0.01779
O7 -0.00079 0.00205 -0.00428
O8 -0.00007 -0.00014 -0.00166
O9 0.00158 0.00098 0.01901
O10 -0.00130 -0.00217 0.01542
O11 0.00058 -0.00157 -0.00465
O12 -0.00104 -0.00092 -0.00513

Li30 moved by -0.00232 -0.00234 -0.01463
H1 0.00025 -0.00037 -0.00159
H2 0.00068 0.00012 0.00085
H3 0.00019 -0.00004 -0.00129
H4 -0.00066 -0.00039 0.00122
H5 -0.00124 -0.00041 -0.00195
H6 0.00071 0.00049 0.00105
H7 0.00184 0.00078 -0.00177
H8 -0.00077 0.00021 0.00081
H9 -0.00056 0.00001 -0.00117
H10 0.00056 -0.00063 0.00036
H11 -0.00034 0.00053 -0.00115
H12 -0.00012 0.00062 0.00050
Li1 0.00000 -0.00048 -0.00091
Li2 0.00020 0.00071 -0.00175
Li3 0.00022 0.00142 -0.02898
Li4 -0.00071 -0.00176 -0.00105
Li5 0.00011 -0.00009 -0.00165
Li6 0.00052 0.00234 -0.00106
Li7 -0.00001 0.00241 -0.00074
Li8 0.00025 0.00032 -0.00099
Li9 0.00181 -0.00390 0.01033
Li10 -0.00179 -0.00084 0.00659
Li11 -0.00027 0.00024 -0.00115
Li12 -0.00002 -0.00034 -0.00372
Li13 -0.00063 0.00137 -0.00037
Li14 0.00005 0.00086 -0.00032
Li15 -0.00032 0.00033 -0.00127
Li16 -0.00008 -0.00214 -0.00151
Li17 -0.00111 0.00086 -0.00341
Li18 -0.00018 0.00034 -0.00163
Li19 0.00033 -0.00667 0.00972
Li20 0.00038 -0.00112 0.00632
Li21 0.00024 0.00022 -0.00114
Li22 -0.00012 -0.00010 -0.00230
Li23 0.00040 -0.00188 -0.00061
Li24 0.00138 0.00147 -0.02788
Li25 -0.00002 -0.00065 -0.00183
Li26 -0.00023 0.00072 -0.00298
Li27 0.00069 -0.00346 -0.00184
Li28 0.00011 -0.00052 -0.00132
Li29 -0.00852 0.00244 0.01695
Li30 0.01264 0.01350 0.09260
N1 -0.00020 -0.00017 0.00151
N2 0.00025 -0.00066 0.00266
N3 0.00113 0.00068 0.00172
N4 -0.00188 -0.00105 0.00308
N5 -0.00144 -0.00069 0.00233
N6 0.00102 0.00132 0.00363
O1 -0.00111 -0.00477 -0.01906
O2 -0.00026 0.00162 -0.00609
O3 0.00017 0.00077 0.00199
O4 -0.00028 -0.00214 0.00389
O5 0.00021 0.00151 -0.00563
O6 -0.00227 -0.00490 -0.01835
O7 0.00053 -0.00189 0.00382
O8 -0.00022 0.00024 0.00218
O9 -0.00231 -0.00035 -0.01833
O10 0.00040 0.00113 -0.01643
O11 -0.00070 0.00093 0.00444
O12 0.00097 0.00202 0.00460

N1 moved by 0.01500 0.00001 0.00000
H1 0.00062 -0.00140 -0.00027
H2 0.00162 -0.00289 0.00188
H3 0.00109 -0.00182 -0.00152
H4 0.22095 0.18415 -0.23553
H5 -0.00146 -0.00016 -0.00140
H6 0.21485 0.17587 0.22091
H7 0.00215 0.00093 -0.00141
H8 0.00048 -0.00278 0.00058
H9 -0.00038 -0.00155 -0.00088
H10 -0.00282 0.00042 0.00466
H11 -0.00007 0.00042 -0.00194
H12 -0.00334 0.00124 -0.00306
Li1 0.01093 0.00813 0.01151
Li2 0.00011 0.00010 -0.00004
Li3 0.00010 -0.00002 -0.00032
Li4 -0.00020 0.00014 -0.00117
Li5 0.00026 -0.00041 0.00012
Li6 0.00004 0.00004 0.00005
Li7 0.00032 0.00016 -0.00014
Li8 0.01398 -0.00334 0.00501
Li9 0.00007 -0.00013 0.00009
Li10 -0.00006 -0.00004 0.00013
Li11 0.00991 0.00691 -0.00995
Li12 -0.00026 0.00159 -0.00195
Li13 -0.00018 0.00027 0.00004
Li14 -0.00023 0.00006 0.00068
Li15 -0.00028 -0.00003 0.00037
Li16 0.00018 0.00010 0.00003
Li17 -0.00052 -0.00030 -0.00012
Li18 -0.00101 -0.00059 0.00021
Li19 0.00001 -0.00004 0.00031
Li20 -0.00002 -0.00012 0.00019
Li21 0.00082 0.00123 0.00070
Li22 -0.00021 -0.00048 -0.00081
Li23 0.00017 -0.00022 0.00006
Li24 0.00037 -0.00021 -0.00022
Li25 -0.00029 0.00022 -0.00023
Li26 0.00000 0.00014 0.00016
Li27 0.00016 0.00010 0.00048
Li28 0.01431 -0.00395 -0.00462
Li29 0.00003 0.00001 0.00028
Li30 -0.00002 0.00005 0.00006
N1 -0.51313 -0.37126 0.01597
N2 0.00040 0.00207 0.00074
N3 0.01189 0.00179 -0.00303
N4 -0.00212 -0.00092 -0.00051
N5 0.00934 0.00092 0.00237
N6 0.00110 0.00029 0.00238
O1 0.00000 -0.00026 -0.00015
O2 0.00019 0.00007 -0.00028
O3 0.01399 0.00008 0.00005
O4 0.00059 -0.00006 -0.00017
O5 -0.00004 0.00010 0.00014
O6 0.00019 0.00014 -0.00015
O7 -0.00222 0.00270 -0.00256
O8 -0.00014 -0.00005 0.00013
O9 -0.00011 0.00005 0.00004
O10 -0.00010 0.00004 -0.00002
O11 -0.00216 0.00211 0.00214
O12 -0.00001 0.00046 -0.00013

N1 moved by -0.01500 -0.00001 0.00000
H1 0.00000 -0.00023 -0.00241
H2 -0.00050 0.00300 0.00062
H3 -0.00002 0.00147 -0.00090
H4 -0.21870 -0.17283 0.22466
H5 -0.00159 -0.00049 -0.00158
H6 -0.21659 -0.18693 -0.23164
H7 0.00200 0.00061 -0.00128
H8 -0.00177 0.00331 0.00181
H9 -0.00142 0.00181 -0.00137
H10 0.00396 -0.00121 -0.00327
H11 -0.00070 0.00147 0.00008
H12 0.00309 -0.00042 0.00472
Li1 -0.01021 -0.00729 -0.00966
Li2 0.00052 0.00074 -0.00058
Li3 0.00009 0.00005 -0.00024
Li4 0.00018 -0.00012 0.00050
Li5 -0.00013 -0.00012 0.00059
Li6 0.00004 0.00009 0.00001
Li7 -0.00015 -0.00010 0.00052
Li8 -0.01333 0.00313 -0.00389
Li9 0.00006 -0.00015 0.00016
Li10 -0.00006 -0.00006 0.00016
Li11 -0.01112 -0.00794 0.01096
Li12 0.00022 -0.00223 -0.00202
Li13 -0.00018 0.00033 -0.00001
Li14 0.00016 -0.00020 -0.00094
Li15 -0.00069 0.00030 -0.00006
Li16 0.00013 -0.00008 0.00003
Li17 0.00029 0.00025 -0.00011
Li18 0.00069 0.00099 0.00023
Li19 0.00000 -0.00008 0.00027
Li20 0.00000 -0.00017 0.00018
Li21 -0.00036 -0.00103 0.00070
Li22 0.00018 0.00012 -0.00023
Li23 0.00018 -0.00034 0.00007
Li24 -0.00033 0.00025 -0.00020
Li25 0.00060 -0.00073 -0.00022
Li26 0.00000 0.00020 0.00023
Li27 -0.00033 -0.00022 -0.00032
Li28 -0.01430 0.00404 0.00549
Li29 0.00006 0.00008 0.00030
Li30 -0.00006 0.00012 0.00008
N1 0.51232 0.37074 0.00742
N2 0.00009 -0.00304 0.00070
N3 -0.00997 -0.00094 0.00194
N4 -0.00201 -0.00017 0.00209
N5 -0.01190 -0.00177 -0.00238
N6 0.00120 0.00112 0.00000
O1 0.00000 -0.00031 -0.00021
O2 -0.00033 0.00056 -0.00030
O3 -0.01365 -0.00001 -0.00004
O4 0.00030 -0.00069 -0.00021
O5 -0.00005 0.00013 0.00016
O6 0.00024 -0.00018 -0.00015
O7 0.00196 -0.00236 0.00196
O8 -0.00015 0.00014 0.00034
O9 -0.00011 0.00007 0.00000
O10 -0.00004 -0.00028 -0.00007
O11 0.00204 -0.00292 -0.00249
O12 -0.00002 0.00067 -0.00038

N1 moved by 0.00466 0.01426 0.00000
H1 0.00008 0.00146 -0.00237
H2 -0.00143 -0.00278 0.00447
H3 0.00109 0.00108 -0.00166
H4 0.24499 0.20736 -0.26153
H5 -0.00176 -0.00089 -0.00127
H6 0.23163 0.21097 0.24840
H7 0.00183 0.00021 -0.00157
H8 -0.00267 -0.00240 -0.00201
H9 -0.00029 0.00136 -0.00073
H10 0.00281 0.00153 -0.00257
H11 -0.00058 0.00319 0.00018
H12 0.00211 0.00239 0.00398
Li1 0.01044 0.01697 0.01208
Li2 0.00070 0.00096 -0.00081
Li3 0.00011 0.00004 -0.00021
Li4 -0.00081 0.00105 -0.00205
Li5 -0.00036 0.00023 0.00075
Li6 0.00004 0.00014 -0.00005
Li7 0.00088 0.00103 0.00126
Li8 0.00194 0.01471 -0.00067
Li9 0.00006 -0.00001 -0.00003
Li10 -0.00006 0.00009 0.00000
Li11 0.00880 0.01521 -0.00992
Li12 -0.00024 -0.00549 -0.00201
Li13 -0.00018 0.00038 -0.00007
Li14 -0.00081 0.00092 0.00157
Li15 -0.00090 0.00063 -0.00024
Li16 0.00012 -0.00017 0.00005
Li17 -0.00176 -0.00207 -0.00012
Li18 -0.00051 -0.00708 0.00024
Li19 0.00000 0.00003 0.00042
Li20 -0.00001 -0.00004 0.00032
Li21 0.00103 -0.00734 0.00071
Li22 0.00037 0.00036 -0.00001
Li23 0.00016 -0.00039 0.00008
Li24 0.00166 -0.00206 -0.00022
Li25 0.00105 -0.00143 -0.00022
Li26 -0.00001 0.00020 0.00026
Li27 0.00076 0.00102 -0.00100
Li28 0.00161 0.01488 0.00151
Li29 0.00004 -0.00020 0.00030
Li30 -0.00003 -0.00016 0.00008
N1 -0.51197 -0.49676 0.01337
N2 -0.00125 -0.00307 0.00080
N3 0.00307 0.01164 0.00257
N4 -0.00224 -0.00034 0.00328
N5 0.00108 0.01062 -0.00306
N6 0.00096 0.00096 -0.00134
O1 0.00000 -0.00029 -0.00007
O2 0.00013 -0.00101 -0.00029
O3 0.00946 -0.00739 -0.00012
O4 0.00039 -0.00103 -0.00018
O5 -0.00004 0.00005 0.00019
O6 0.00020 0.00077 -0.00065
O7 -0.00071 0.00931 -0.01080
O8 -0.00020 0.00026 0.00051
O9 -0.00011 0.00013 -0.00013
O10 -0.00010 0.00064 0.00046
O11 -0.00068 0.00892 0.01060
O12 -0.00007 0.00080 -0.00056

N1 moved by -0.00466 -0.01426 0.00000
H1 0.00051 -0.00312 -0.00027
H2 0.00253 0.00280 -0.00192
H3 -0.00006 -0.00139 -0.00079
H4 -0.23164 -0.20388 0.24615
H5 -0.00129 0.00024 -0.00170
H6 -0.24527 -0.21500 -0.26473
H7 0.00233 0.00133 -0.00110
H8 0.00141 0.00301 0.00445
H9 -0.00147 -0.00114 -0.00155
H10 -0.00173 -0.00249 0.00386
H11 -0.00017 -0.00127 -0.00200
H12 -0.00230 -0.00141 -0.00243
Li1 -0.00930 -0.01579 -0.00975
Li2 -0.00008 -0.00015 0.00018
Li3 0.00008 -0.00001 -0.00035
Li4 0.00076 -0.00097 0.00138
Li5 0.00047 -0.00074 -0.00005
Li6 0.00004 -0.00002 0.00011
Li7 -0.00074 -0.00102 -0.00087
Li8 -0.00177 -0.01461 0.00134
Li9 0.00006 -0.00027 0.00028
Li10 -0.00006 -0.00018 0.00028
Li11 -0.01040 -0.01656 0.01139
Li12 0.00020 0.00486 -0.00194
Li13 -0.00018 0.00022 0.00009
Li14 0.00076 -0.00111 -0.00182
Li15 -0.00006 -0.00038 0.00054
Li16 0.00019 0.00019 0.00002
Li17 0.00153 0.00202 -0.00012
Li18 0.00019 0.00748 0.00021
Li19 0.00001 -0.00016 0.00016
Li20 -0.00002 -0.00026 0.00004
Li21 -0.00057 0.00755 0.00067
Li22 -0.00039 -0.00070 -0.00103
Li23 0.00018 -0.00017 0.00005
Li24 -0.00162 0.00210 -0.00022
Li25 -0.00074 0.00092 -0.00022
Li26 0.00002 0.00015 0.00012
Li27 -0.00090 -0.00109 0.00118
Li28 -0.00113 -0.01514 -0.00111
Li29 0.00005 0.00028 0.00028
Li30 -0.00005 0.00034 0.00006
N1 0.51195 0.49706 0.02003
N2 0.00174 0.00211 0.00076
N3 -0.00126 -0.01057 -0.00367
N4 -0.00188 -0.00074 -0.00178
N5 -0.00354 -0.01168 0.00305
N6 0.00132 0.00044 0.00364
O1 0.00000 -0.00028 -0.00028
O2 -0.00026 0.00164 -0.00031
O3 -0.00913 0.00747 -0.00021
O4 0.00050 0.00028 -0.00019
O5 -0.00004 0.00018 0.00010
O6 0.00023 -0.00077 0.00037
O7 0.00046 -0.00907 0.01049
O8 -0.00008 -0.00015 -0.00005
O9 -0.00011 -0.00001 0.00019
O10 -0.00005 -0.00092 -0.00053
O11 0.00056 -0.00964 -0.01067
O12 0.00004 0.00032 0.00005

N1 moved by 0.00232 0.00234 0.01463
H1 0.00068 -0.00010 -0.00050
H2 0.00108 -0.00181 0.00248
H3 0.00022 0.00157 -0.00030
H4 -0.11593 -0.09580 0.21256
H5 -0.00171 -0.00042 -0.00082
H6 0.22710 0.19880 0.33280
H7 0.00220 0.00069 -0.00077
H8 -0.00157 0.00062 0.00127
H9 -0.00031 -0.00153 -0.00006
H10 0.00341 -0.00066 0.00123
H11 -0.00070 0.00096 -0.00004
H12 -0.00286 0.00146 0.00149
Li1 0.01407 0.01363 0.01802
Li2 0.00025 0.00003 -0.00257
Li3 0.00010 0.00010 -0.00241
Li4 -0.00012 -0.00080 -0.00333
Li5 -0.00019 0.00032 -0.00184
Li6 0.00005 -0.00002 -0.00213
Li7 0.00028 0.00116 -0.00237
Li8 0.01031 -0.00479 0.01826
Li9 0.00011 -0.00026 -0.00210
Li10 -0.00011 -0.00018 -0.00207
Li11 -0.00831 -0.00623 0.01131
Li12 -0.00008 -0.00097 0.00124
Li13 -0.00018 0.00020 -0.00216
Li14 -0.00022 0.00108 -0.00239
Li15 -0.00034 -0.00032 -0.00213
Li16 0.00016 0.00000 -0.00216
Li17 -0.00042 -0.00038 -0.00163
Li18 -0.00030 -0.00104 0.00400
Li19 -0.00005 0.00009 -0.00189
Li20 0.00004 0.00001 -0.00200
Li21 0.00042 -0.00097 0.00432
Li22 0.00015 0.00032 -0.00266
Li23 0.00017 -0.00027 -0.00203
Li24 0.00032 -0.00033 -0.00170
Li25 0.00027 -0.00040 -0.00226
Li26 -0.00002 0.00025 -0.00193
Li27 0.00006 -0.00087 -0.00277
Li28 -0.00724 0.00936 0.01792
Li29 0.00004 0.00000 -0.00179
Li30 -0.00004 0.00006 -0.00200
N1 -0.12504 -0.11835 -0.61537
N2 0.00003 -0.00067 0.00214
N3 -0.00289 -0.00147 -0.00627
N4 -0.00283 0.00043 0.00088
N5 0.00545 0.00538 -0.00613
N6 0.00177 -0.00029 0.00069
O1 0.00000 -0.00021 0.00414
O2 -0.00001 0.00009 0.00456
O3 0.00318 -0.00113 0.00694
O4 0.00045 -0.00044 0.00428
O5 -0.00004 0.00014 0.00454
O6 0.00022 -0.00023 0.00385
O7 -0.00068 -0.00530 0.00034
O8 -0.00025 0.00032 0.00452
O9 -0.00011 -0.00004 0.00429
O10 -0.00008 0.00037 0.00411
O11 -0.00015 0.00862 0.00434
O12 0.00007 0.00034 0.00394

N1 moved by -0.00232 -0.00234 -0.01463
H1 -0.00008 -0.00150 -0.00216
H2 0.00005 0.00190 -0.00004
H3 0.00080 -0.00192 -0.00216
H4 0.12029 0.10004 -0.20970
H5 -0.00133 -0.00022 -0.00218
H6 -0.24924 -0.21814 -0.34761
H7 0.00195 0.00085 -0.00193
H8 0.00028 -0.00003 0.00108
H9 -0.00143 0.00179 -0.00222
H10 -0.00236 -0.00021 -0.00001
H11 -0.00006 0.00089 -0.00183
H12 0.00271 -0.00060 0.00001
Li1 -0.01274 -0.01218 -0.01582
Li2 0.00038 0.00079 0.00195
Li3 0.00009 -0.00007 0.00186
Li4 0.00007 0.00084 0.00266
Li5 0.00031 -0.00085 0.00256
Li6 0.00002 0.00015 0.00220
Li7 -0.00015 -0.00111 0.00275
Li8 -0.00965 0.00432 -0.01720
Li9 0.00001 -0.00002 0.00235
Li10 -0.00001 0.00008 0.00236
Li11 0.00735 0.00547 -0.01088
Li12 0.00003 0.00035 -0.00528
Li13 -0.00018 0.00040 0.00219
Li14 0.00017 -0.00123 0.00214
Li15 -0.00063 0.00059 0.00245
Li16 0.00015 0.00002 0.00223
Li17 0.00019 0.00033 0.00141
Li18 -0.00001 0.00146 -0.00348
Li19 0.00006 -0.00021 0.00248
Li20 -0.00006 -0.00031 0.00236
Li21 0.00004 0.00119 -0.00285
Li22 -0.00017 -0.00068 0.00163
Li23 0.00017 -0.00029 0.00216
Li24 -0.00027 0.00037 0.00128
Li25 0.00004 -0.00010 0.00182
Li26 0.00002 0.00009 0.00232
Li27 -0.00019 0.00076 0.00293
Li28 0.00716 -0.00920 -0.01718
Li29 0.00004 0.00008 0.00238
Li30 -0.00004 0.00012 0.00215
N1 0.14176 0.13243 0.62986
N2 0.00046 -0.00028 -0.00063
N3 0.00477 0.00263 0.00524
N4 -0.00128 -0.00158 0.00067
N5 -0.00802 -0.00655 0.00618
N6 0.00052 0.00175 0.00170
O1 0.00000 -0.00036 -0.00451
O2 -0.00012 0.00055 -0.00514
O3 -0.00281 0.00122 -0.00718
O4 0.00044 -0.00030 -0.00467
O5 -0.00004 0.00009 -0.00426
O6 0.00022 0.00021 -0.00415
O7 0.00041 0.00546 -0.00084
O8 -0.00004 -0.00023 -0.00407
O9 -0.00011 0.00016 -0.00425
O10 -0.00007 -0.00063 -0.00422
O11 0.00006 -0.00923 -0.00459
O12 -0.00010 0.00079 -0.00447

N2 moved by 0.01500 0.00001 0.00000
H1 -0.00261 0.00000 0.00087
H2 0.00072 -0.00030 0.00106
H3 0.31379 -0.12477 -0.26945
H4 -0.00041 0.00068 0.00093
H5 -0.00014 0.00315 -0.00021
H6 0.00062 0.00112 0.00170
H7 0.00348 0.00422 -0.00262
H8 -0.00046 -0.00006 0.00138
H9 0.32279 -0.13155 0.29183
H10 0.00028 -0.00042 0.00165
H11 -0.00326 0.00175 -0.00321
H12 -0.00031 0.00046 -0.00020
Li1 0.00010 0.00014 0.00043
Li2 0.01535 0.00747 0.00851
Li3 -0.00006 -0.00008 -0.00113
Li4 -0.00002 0.00003 -0.00037
Li5 0.00436 -0.00170 0.00468
Li6 0.00020 -0.00011 -0.00054
Li7 0.00007 0.00004 0.00018
Li8 -0.00011 0.00028 0.00054
Li9 0.00006 -0.00015 0.00014
Li10 -0.00006 -0.00006 0.00013
Li11 -0.00011 -0.00002 0.00030
Li12 -0.00025 -0.00198 -0.00197
Li13 -0.00029 0.00022 0.00085
Li14 -0.00002 -0.00005 -0.00012
Li15 0.00469 -0.00205 -0.00465
Li16 -0.00015 0.00040 0.00002
Li17 -0.00011 -0.00006 -0.00013
Li18 0.00014 -0.00017 0.00024
Li19 -0.00002 -0.00002 0.00028
Li20 0.00000 -0.00011 0.00016
Li21 -0.00003 -0.00018 0.00071
Li22 0.01583 0.00745 -0.00981
Li23 0.00038 -0.00009 0.00005
Li24 0.00002 -0.00002 -0.00023
Li25 0.00055 -0.00125 -0.00019
Li26 0.00020 -0.00001 0.00072
Li27 -0.00007 -0.00004 0.00004
Li28 0.00017 0.00000 0.00000
Li29 0.00005 0.00002 0.00024
Li30 -0.00005 0.00007 0.00005
N1 -0.00006 -0.00182 -0.00050
N2 -0.70558 0.24226 -0.02293
N3 0.00106 0.00126 -0.00175
N4 0.00873 -0.00152 0.00044
N5 -0.00117 0.00015 0.00119
N6 0.01193 -0.00005 0.00150
O1 0.00025 -0.00011 -0.00015
O2 -0.00007 0.00030 -0.00027
O3 0.00023 -0.00015 -0.00012
O4 0.01449 0.00034 -0.00037
O5 -0.00009 0.00000 0.00015
O6 0.00021 -0.00001 -0.00011
O7 -0.00017 0.00019 -0.00028
O8 -0.00257 -0.00142 -0.00126
O9 -0.00016 -0.00002 0.00009
O10 -0.00007 -0.00012 0.00000
O11 -0.00007 -0.00023 -0.00004
O12 -0.00243 -0.00112 0.00140

N2 moved by -0.01500 -0.00001 0.00000
H1 0.00321 -0.00164 -0.00366
H2 0.00038 0.00038 0.00144
H3 -0.32696 0.13574 0.28989
H4 -0.00058 -0.00108 0.00190
H5 -0.00291 -0.00373 -0.00277
H6 0.00049 -0.00053 0.00077
H7 0.00068 -0.00275 -0.00006
H8 -0.00080 0.00062 0.00102
H9 -0.31084 0.12094 -0.27125
H10 0.00077 -0.00045 -0.00032
H11 0.00250 0.00015 0.00123
H12 0.00016 0.00043 0.00180
Li1 -0.00014 -0.00009 0.00072
Li2 -0.01542 -0.00721 -0.00966
Li3 0.00022 0.00011 0.00054
Li4 -0.00003 0.00000 -0.00033
Li5 -0.00478 0.00159 -0.00425
Li6 -0.00015 0.00024 0.00057
Li7 0.00007 0.00001 0.00015
Li8 0.00017 -0.00008 0.00014
Li9 0.00006 -0.00013 0.00007
Li10 -0.00006 -0.00003 0.00012
Li11 -0.00034 -0.00024 0.00000
Li12 0.00021 0.00134 -0.00196
Li13 -0.00004 0.00039 -0.00086
Li14 -0.00003 -0.00009 -0.00016
Li15 -0.00510 0.00187 0.00466
Li16 0.00046 -0.00039 0.00002
Li17 -0.00012 0.00001 -0.00013
Li18 -0.00046 0.00057 0.00025
Li19 0.00002 -0.00010 0.00027
Li20 -0.00003 -0.00018 0.00016
Li21 0.00050 0.00038 0.00071
Li22 -0.01517 -0.00724 0.00824
Li23 -0.00003 -0.00046 0.00005
Li24 0.00003 0.00006 -0.00023
Li25 -0.00024 0.00074 -0.00020
Li26 -0.00017 0.00034 -0.00037
Li27 -0.00007 -0.00007 0.00007
Li28 0.00045 -0.00037 0.00040
Li29 0.00003 0.00006 0.00031
Li30 -0.00003 0.00011 0.00006
N1 -0.00036 0.00143 -0.00054
N2 0.70657 -0.24364 -0.01945
N3 0.00084 -0.00015 0.00062
N4 -0.01289 0.00027 0.00116
N5 -0.00139 -0.00125 -0.00123
N6 -0.00961 0.00162 0.00090
O1 -0.00025 -0.00046 -0.00015
O2 -0.00007 0.00033 -0.00024
O3 0.00011 0.00022 -0.00011
O4 -0.01361 -0.00110 -0.00029
O5 0.00000 0.00021 0.00021
O6 0.00022 -0.00001 -0.00011
O7 -0.00012 0.00000 -0.00017
O8 0.00228 0.00170 0.00189
O9 -0.00007 0.00016 0.00003
O10 -0.00008 -0.00014 -0.00003
O11 -0.00002 -0.00042 -0.00016
O12 0.00240 0.00208 -0.00175

N2 moved by 0.00466 0.01426 0.00000
H1 -0.00317 0.00183 0.00279
H2 0.00124 -0.00154 0.00004
H3 -0.01985 0.01380 0.01760
H4 -0.00112 0.00189 0.00114
H5 0.00067 -0.00323 -0.00282
H6 -0.00010 0.00225 0.00159
H7 0.00424 -0.00210 0.00003
H8 0.00004 -0.00131 0.00239
H9 -0.02371 0.01602 -0.02385
H10 -0.00065 0.00034 0.00389
H11 -0.00382 0.00367 -0.00500
H12 -0.00129 0.00121 -0.00253
Li1 0.00045 0.00070 0.00009
Li2 0.00751 0.01873 0.00444
Li3 0.00078 0.00100 0.00066
Li4 -0.00002 0.00011 -0.00046
Li5 0.00317 0.00730 0.00264
Li6 -0.00064 0.00105 -0.00121
Li7 0.00008 0.00005 0.00024
Li8 -0.00046 0.00075 0.00115
Li9 0.00004 0.00001 -0.00008
Li10 -0.00004 0.00010 -0.00004
Li11 0.00021 0.00048 0.00065
Li12 -0.00142 -0.00860 -0.00198
Li13 0.00050 0.00130 -0.00096
Li14 -0.00003 -0.00004 -0.00005
Li15 0.00285 0.00770 -0.00225
Li16 0.00139 -0.00229 0.00002
Li17 -0.00012 -0.00016 -0.00012
Li18 0.00100 -0.00135 0.00024
Li19 0.00006 -0.00037 0.00029
Li20 -0.00004 -0.00043 0.00017
Li21 -0.00079 -0.00121 0.00070
Li22 0.00817 0.01885 -0.00638
Li23 -0.00106 -0.00229 0.00005
Li24 0.00002 -0.00012 -0.00022
Li25 -0.00060 -0.00868 -0.00019
Li26 -0.00068 0.00115 0.00140
Li27 -0.00008 0.00004 -0.00003
Li28 -0.00021 0.00052 -0.00062
Li29 0.00003 0.00016 0.00045
Li30 -0.00004 0.00020 0.00021
N1 0.00227 -0.00408 -0.00057
N2 0.01135 -0.09601 0.00585
N3 0.00125 0.00293 -0.00520
N4 0.00493 0.01099 -0.00163
N5 -0.00098 0.00184 0.00476
N6 0.00818 0.01235 0.00344
O1 -0.00003 -0.00154 -0.00014
O2 -0.00006 0.00031 -0.00014
O3 0.00026 -0.00077 -0.00011
O4 0.00127 -0.00716 -0.00014
O5 0.00001 0.00075 0.00074
O6 0.00022 0.00007 -0.00029
O7 -0.00022 0.00056 -0.00053
O8 -0.00049 0.00566 0.00971
O9 -0.00006 0.00071 -0.00051
O10 -0.00008 -0.00021 0.00005
O11 -0.00012 0.00008 0.00022
O12 -0.00035 0.00611 -0.00968

N2 moved by -0.00466 -0.01426 0.00000
H1 0.00377 -0.00356 -0.00546
H2 -0.00012 0.00161 0.00245
H3 0.02544 -0.01712 -0.02599
H4 0.00016 -0.00227 0.00172
H5 -0.00368 0.00261 -0.00016
H6 0.00118 -0.00168 0.00091
H7 -0.00012 0.00361 -0.00271
H8 -0.00132 0.00187 0.00000
H9 0.01736 -0.01294 0.01553
H10 0.00173 -0.00122 -0.00259
H11 0.00306 -0.00168 0.00315
H12 0.00111 -0.00031 0.00409
Li1 -0.00047 -0.00063 0.00106
Li2 -0.00787 -0.01857 -0.00615
Li3 -0.00058 -0.00098 -0.00124
Li4 -0.00003 -0.00008 -0.00025
Li5 -0.00344 -0.00766 -0.00221
Li6 0.00072 -0.00092 0.00124
Li7 0.00006 -0.00001 0.00010
Li8 0.00054 -0.00055 -0.00046
Li9 0.00008 -0.00029 0.00029
Li10 -0.00008 -0.00020 0.00029
Li11 -0.00068 -0.00075 -0.00034
Li12 0.00138 0.00796 -0.00197
Li13 -0.00086 -0.00069 0.00096
Li14 -0.00002 -0.00011 -0.00023
Li15 -0.00341 -0.00761 0.00227
Li16 -0.00108 0.00230 0.00002
Li17 -0.00011 0.00011 -0.00015
Li18 -0.00132 0.00175 0.00025
Li19 -0.00005 0.00025 0.00027
Li20 0.00002 0.00013 0.00016
Li21 0.00125 0.00141 0.00072
Li22 -0.00721 -0.01855 0.00426
Li23 0.00140 0.00173 0.00005
Li24 0.00003 0.00016 -0.00025
Li25 0.00091 0.00817 -0.00021
Li26 0.00068 -0.00081 -0.00104
Li27 -0.00006 -0.00015 0.00015
Li28 0.00082 -0.00087 0.00103
Li29 0.00005 -0.00008 0.00010
Li30 -0.00004 -0.00003 -0.00010
N1 -0.00269 0.00369 -0.00052
N2 -0.01082 0.09524 0.01026
N3 0.00066 -0.00185 0.00413
N4 -0.00916 -0.01214 0.00314
N5 -0.00158 -0.00291 -0.00474
N6 -0.00578 -0.01089 -0.00113
O1 0.00003 0.00097 -0.00016
O2 -0.00007 0.00032 -0.00037
O3 0.00008 0.00084 -0.00012
O4 -0.00038 0.00641 -0.00018
O5 -0.00009 -0.00052 -0.00038
O6 0.00022 -0.00009 0.00006
O7 -0.00007 -0.00036 0.00009
O8 0.00020 -0.00551 -0.00918
O9 -0.00016 -0.00058 0.00062
O10 -0.00007 -0.00005 -0.00008
O11 0.00003 -0.00075 -0.00041
O12 0.00033 -0.00503 0.00923

N2 moved by 0.00232 0.00234 0.01463
H1 0.00197 -0.00158 0.00059
H2 0.00120 -0.00105 0.00164
H3 -0.19125 0.08063 0.24504
H4 0.00035 -0.00124 0.00236
H5 -0.00060 0.00024 -0.00103
H6 -0.00047 0.00216 0.00239
H7 0.00216 -0.00002 -0.00073
H8 -0.00100 0.00076 0.00202
H9 0.25522 -0.10483 0.30601
H10 0.00183 0.00101 0.00003
H11 -0.00377 0.00278 -0.00081
H12 -0.00189 -0.00080 -0.00115
Li1 -0.00002 -0.00034 -0.00158
Li2 0.01396 0.01341 0.01920
Li3 0.00020 0.00087 -0.00250
Li4 -0.00002 -0.00002 -0.00228
Li5 0.00466 -0.00224 0.00981
Li6 -0.00006 -0.00049 -0.00256
Li7 0.00008 0.00007 -0.00172
Li8 0.00003 0.00058 -0.00149
Li9 0.00004 -0.00020 -0.00183
Li10 -0.00004 -0.00012 -0.00181
Li11 -0.00003 0.00047 -0.00180
Li12 -0.00028 -0.00186 0.00026
Li13 -0.00009 -0.00026 -0.00234
Li14 -0.00003 -0.00003 -0.00202
Li15 -0.00321 0.00453 0.00814
Li16 0.00033 -0.00032 -0.00083
Li17 -0.00011 -0.00004 -0.00202
Li18 0.00008 -0.00010 -0.00150
Li19 0.00001 -0.00010 -0.00158
Li20 -0.00001 -0.00018 -0.00170
Li21 0.00002 -0.00015 -0.00075
Li22 -0.00836 -0.00601 0.01580
Li23 -0.00001 -0.00059 -0.00124
Li24 0.00002 0.00001 -0.00210
Li25 0.00007 -0.00174 0.00342
Li26 -0.00009 0.00101 -0.00188
Li27 -0.00008 -0.00009 -0.00187
Li28 0.00010 -0.00040 -0.00195
Li29 0.00006 0.00014 -0.00160
Li30 -0.00006 0.00019 -0.00182
N1 0.00024 -0.00100 0.00085
N2 -0.07609 0.01176 -0.61058
N3 0.00037 -0.00149 0.00055
N4 -0.00439 0.00573 -0.00547
N5 -0.00056 0.00252 0.00298
N6 0.00807 -0.00198 -0.00429
O1 0.00002 -0.00047 0.00385
O2 -0.00007 0.00035 0.00355
O3 0.00019 -0.00011 0.00384
O4 0.00208 -0.00140 0.00579
O5 -0.00004 0.00040 0.00393
O6 0.00022 -0.00006 0.00361
O7 -0.00011 0.00012 0.00341
O8 -0.00022 0.00718 0.00487
O9 -0.00011 -0.00004 0.00362
O10 -0.00008 -0.00011 0.00381
O11 -0.00011 -0.00019 0.00366
O12 -0.00057 -0.00507 0.00164

N2 moved by -0.00232 -0.00234 -0.01463
H1 -0.00138 -0.00006 -0.00319
H2 -0.00008 0.00109 0.00088
H3 0.17956 -0.07808 -0.24394
H4 -0.00128 0.00084 0.00050
H5 -0.00245 -0.00086 -0.00194
H6 0.00151 -0.00154 0.00012
H7 0.00202 0.00155 -0.00194
H8 -0.00027 -0.00019 0.00040
H9 -0.23715 0.09413 -0.29735
H10 -0.00074 -0.00184 0.00131
H11 0.00295 -0.00087 -0.00099
H12 0.00167 0.00164 0.00270
Li1 0.00000 0.00040 0.00271
Li2 -0.01466 -0.01381 -0.02073
Li3 -0.00001 -0.00083 0.00190
Li4 -0.00003 0.00005 0.00156
Li5 -0.00503 0.00231 -0.00942
Li6 0.00013 0.00061 0.00258
Li7 0.00006 -0.00002 0.00205
Li8 0.00004 -0.00036 0.00216
Li9 0.00008 -0.00008 0.00203
Li10 -0.00008 0.00002 0.00205
Li11 -0.00042 -0.00073 0.00209
Li12 0.00023 0.00119 -0.00411
Li13 -0.00028 0.00085 0.00232
Li14 -0.00002 -0.00012 0.00173
Li15 0.00285 -0.00481 -0.00813
Li16 -0.00001 0.00034 0.00086
Li17 -0.00011 -0.00001 0.00174
Li18 -0.00039 0.00049 0.00198
Li19 0.00000 -0.00002 0.00212
Li20 -0.00001 -0.00011 0.00202
Li21 0.00043 0.00034 0.00217
Li22 0.00874 0.00596 -0.01688
Li23 0.00035 0.00003 0.00133
Li24 0.00002 0.00003 0.00163
Li25 0.00024 0.00122 -0.00388
Li26 0.00009 -0.00066 0.00223
Li27 -0.00006 -0.00001 0.00197
Li28 0.00051 0.00003 0.00233
Li29 0.00003 -0.00005 0.00214
Li30 -0.00003 -0.00001 0.00192
N1 -0.00064 0.00058 -0.00190
N2 0.07016 -0.00381 0.59905
N3 0.00150 0.00253 -0.00168
N4 0.00035 -0.00674 0.00694
N5 -0.00197 -0.00350 -0.00294
N6 -0.00574 0.00332 0.00655
O1 -0.00002 -0.00011 -0.00412
O2 -0.00006 0.00028 -0.00404
O3 0.00015 0.00018 -0.00403
O4 -0.00117 0.00065 -0.00617
O5 -0.00005 -0.00017 -0.00355
O6 0.00021 0.00004 -0.00382
O7 -0.00017 0.00008 -0.00383
O8 -0.00008 -0.00709 -0.00435
O9 -0.00011 0.00016 -0.00349
O10 -0.00007 -0.00014 -0.00381
O11 0.00002 -0.00046 -0.00382
O12 0.00055 0.00622 -0.00207

N3 moved by 0.01500 0.00001 0.00000
H1 -0.00075 0.00031 -0.00143
H2 0.00068 0.00132 0.00344
H3 0.00076 -0.00039 -0.00100
H4 0.00019 0.00229 0.00212
H5 -0.00145 -0.00047 -0.00157
H6 -0.00035 -0.00071 0.00582
H7 0.00320 0.00084 -0.00060
H8 0.37612 -0.08266 -0.29045
H9 -0.00153 0.00003 -0.00078
H10 0.15171 -0.19361 0.14259
H11 -0.00025 0.00085 -0.00094
H12 0.00024 -0.00054 0.00154
Li1 -0.00065 0.00123 0.00054
Li2 0.00033 0.00048 -0.00043
Li3 0.00009 -0.00001 -0.00042
Li4 -0.00039 0.00031 -0.00043
Li5 0.00020 -0.00047 0.00019
Li6 0.00004 0.00008 -0.00009
Li7 -0.00015 -0.00009 0.00079
Li8 0.00747 -0.00160 -0.00458
Li9 0.00007 -0.00010 -0.00004
Li10 -0.00007 -0.00001 -0.00001
Li11 0.00944 0.00110 0.00293
Li12 0.00261 -0.00351 -0.00625
Li13 -0.00018 0.00032 -0.00013
Li14 0.00025 -0.00014 -0.00057
Li15 -0.00047 0.00034 0.00004
Li16 0.00016 0.00001 -0.00015
Li17 -0.00020 -0.00025 -0.00088
Li18 0.00413 -0.00271 0.00619
Li19 -0.00001 -0.00007 0.00015
Li20 0.00000 -0.00015 0.00006
Li21 0.01613 0.00413 -0.00465
Li22 -0.00016 -0.00035 -0.00073
Li23 0.00017 -0.00028 -0.00009
Li24 0.00016 -0.00024 0.00012
Li25 0.00007 -0.00012 -0.00074
Li26 0.00000 0.00015 0.00006
Li27 0.00025 0.00021 -0.00002
Li28 0.00099 -0.00090 0.00046
Li29 0.00005 0.00001 0.00013
Li30 -0.00005 0.00006 -0.00011
N1 0.01077 -0.00135 -0.00601
N2 0.00036 -0.00021 0.00014
N3 -0.59960 0.27508 0.15229
N4 0.00050 -0.00140 0.00145
N5 0.00836 0.00503 -0.00431
N6 0.00052 0.00181 0.00215
O1 0.00000 -0.00028 0.00013
O2 -0.00009 0.00016 -0.00002
O3 -0.00168 -0.00180 -0.00147
O4 0.00041 -0.00033 0.00008
O5 -0.00004 0.00010 0.00044
O6 0.00046 0.00022 0.00006
O7 0.01312 0.00032 0.00094
O8 -0.00005 -0.00007 0.00057
O9 -0.00011 0.00007 0.00033
O10 -0.00010 -0.00027 0.00029
O11 -0.00189 -0.00226 0.00265
O12 -0.00001 0.00067 0.00008

N3 moved by -0.01500 -0.00001 0.00000
H1 0.00136 -0.00202 -0.00123
H2 0.00048 -0.00115 -0.00089
H3 0.00029 0.00006 -0.00147
H4 -0.00114 -0.00262 0.00076
H5 -0.00159 -0.00018 -0.00142
H6 0.00149 0.00116 -0.00323
H7 0.00094 0.00069 -0.00207
H8 -0.35523 0.07404 0.26657
H9 -0.00025 0.00021 -0.00151
H10 -0.14821 0.20021 -0.14674
H11 -0.00052 0.00106 -0.00092
H12 -0.00040 0.00139 0.00006
Li1 0.00062 -0.00115 0.00057
Li2 0.00030 0.00034 -0.00019
Li3 0.00010 0.00004 -0.00015
Li4 0.00034 -0.00027 -0.00024
Li5 -0.00008 -0.00005 0.00050
Li6 0.00004 0.00004 0.00016
Li7 0.00026 0.00012 -0.00042
Li8 -0.00803 0.00233 0.00578
Li9 0.00005 -0.00017 0.00028
Li10 -0.00005 -0.00008 0.00030
Li11 -0.00940 -0.00112 -0.00235
Li12 -0.00294 0.00282 0.00210
Li13 -0.00018 0.00028 0.00015
Li14 -0.00027 -0.00002 0.00032
Li15 -0.00049 -0.00009 0.00026
Li16 0.00015 0.00001 0.00021
Li17 0.00000 0.00020 0.00064
Li18 -0.00389 0.00264 -0.00531
Li19 0.00002 -0.00006 0.00043
Li20 -0.00003 -0.00014 0.00030
Li21 -0.01623 -0.00450 0.00661
Li22 0.00013 0.00000 -0.00031
Li23 0.00017 -0.00028 0.00021
Li24 -0.00014 0.00029 -0.00054
Li25 0.00024 -0.00038 0.00030
Li26 0.00000 0.00020 0.00033
Li27 -0.00038 -0.00031 0.00017
Li28 -0.00039 0.00055 -0.00008
Li29 0.00004 0.00007 0.00045
Li30 -0.00004 0.00012 0.00025
N1 -0.01110 0.00123 0.00490
N2 0.00013 -0.00075 0.00142
N3 0.57696 -0.27187 -0.12335
N4 -0.00463 0.00036 0.00004
N5 -0.01079 -0.00642 0.00431
N6 0.00177 -0.00039 0.00025
O1 0.00000 -0.00029 -0.00048
O2 -0.00004 0.00049 -0.00055
O3 0.00203 0.00173 0.00109
O4 0.00048 -0.00042 -0.00044
O5 -0.00005 0.00013 -0.00013
O6 -0.00003 -0.00024 -0.00035
O7 -0.01333 -0.00011 -0.00113
O8 -0.00024 0.00017 -0.00010
O9 -0.00011 0.00005 -0.00027
O10 -0.00004 -0.00001 -0.00038
O11 0.00176 0.00171 -0.00293
O12 -0.00002 0.00045 -0.00058

N3 moved by 0.00466 0.01426 0.00000
H1 -0.00098 -0.00043 -0.00098
H2 0.00071 -0.00031 -0.00096
H3 0.00100 -0.00159 -0.00051
H4 0.00294 -0.00091 0.00296
H5 -0.00030 -0.00101 -0.00286
H6 -0.00173 0.00007 0.00861
H7 0.00279 0.00194 -0.00121
H8 0.00817 0.02285 -0.02605
H9 -0.00256 -0.00044 -0.00017
H10 -0.11740 0.20949 -0.17646
H11 -0.00004 -0.00058 -0.00138
H12 -0.00191 -0.00238 0.00134
Li1 -0.00006 -0.00559 0.00017
Li2 0.00066 0.00085 -0.00035
Li3 0.00011 -0.00006 -0.00058
Li4 0.00120 -0.00164 -0.00057
Li5 0.00103 -0.00123 0.00000
Li6 0.00005 0.00006 -0.00021
Li7 0.00059 0.00093 -0.00095
Li8 0.00301 0.00643 0.00004
Li9 0.00006 -0.00034 -0.00020
Li10 -0.00006 -0.00026 -0.00018
Li11 0.00284 0.01271 0.00113
Li12 -0.00319 0.00274 -0.00814
Li13 -0.00019 0.00030 -0.00023
Li14 -0.00057 0.00085 -0.00166
Li15 -0.00076 0.00065 0.00027
Li16 0.00019 0.00011 -0.00040
Li17 0.00055 0.00073 0.00074
Li18 -0.00218 0.00996 -0.00226
Li19 -0.00001 0.00006 -0.00012
Li20 0.00000 -0.00002 -0.00025
Li21 0.00866 0.01773 -0.00399
Li22 -0.00103 -0.00117 -0.00100
Li23 0.00016 -0.00021 -0.00030
Li24 -0.00066 0.00079 0.00070
Li25 -0.00031 0.00035 -0.00131
Li26 -0.00002 0.00010 -0.00010
Li27 -0.00131 -0.00174 -0.00019
Li28 0.00032 -0.00693 0.00067
Li29 0.00005 0.00012 0.00009
Li30 -0.00005 0.00017 -0.00012
N1 0.00459 0.01020 -0.00619
N2 0.00095 0.00177 -0.00186
N3 0.08649 -0.29604 0.20921
N4 0.00074 -0.00311 0.00172
N5 0.00713 0.01185 -0.00094
N6 0.00064 0.00504 0.00771
O1 0.00000 -0.00021 0.00033
O2 -0.00007 0.00087 0.00080
O3 -0.00089 0.00687 0.00871
O4 0.00044 0.00006 0.00038
O5 -0.00004 0.00013 0.00086
O6 0.00021 -0.00106 0.00037
O7 0.00026 -0.00661 0.00061
O8 -0.00010 -0.00043 0.00080
O9 -0.00011 -0.00001 0.00068
O10 -0.00007 0.00053 0.00015
O11 -0.00014 0.00619 -0.00693
O12 0.00007 0.00089 0.00052

N3 moved by -0.00466 -0.01426 0.00000
H1 0.00158 -0.00120 -0.00169
H2 0.00041 0.00036 0.00347
H3 0.00006 0.00125 -0.00194
H4 -0.00381 0.00055 -0.00005
H5 -0.00274 0.00036 -0.00013
H6 0.00274 0.00052 -0.00598
H7 0.00136 -0.00040 -0.00147
H8 -0.01587 -0.02226 0.03300
H9 0.00075 0.00069 -0.00210
H10 0.10834 -0.20864 0.16986
H11 -0.00073 0.00249 -0.00046
H12 0.00177 0.00325 0.00027
Li1 0.00003 0.00560 0.00095
Li2 -0.00003 -0.00002 -0.00029
Li3 0.00008 0.00009 0.00001
Li4 -0.00125 0.00166 -0.00012
Li5 -0.00091 0.00071 0.00069
Li6 0.00003 0.00006 0.00026
Li7 -0.00044 -0.00086 0.00131
Li8 -0.00314 -0.00611 0.00072
Li9 0.00006 0.00006 0.00043
Li10 -0.00006 0.00016 0.00045
Li11 -0.00279 -0.01232 -0.00022
Li12 0.00284 -0.00369 0.00374
Li13 -0.00018 0.00030 0.00025
Li14 0.00051 -0.00098 0.00140
Li15 -0.00021 -0.00038 0.00002
Li16 0.00012 -0.00009 0.00046
Li17 -0.00078 -0.00080 -0.00098
Li18 0.00225 -0.00985 0.00314
Li19 0.00002 -0.00017 0.00070
Li20 -0.00002 -0.00027 0.00060
Li21 -0.00920 -0.01827 0.00659
Li22 0.00100 0.00082 -0.00005
Li23 0.00018 -0.00035 0.00042
Li24 0.00072 -0.00076 -0.00113
Li25 0.00062 -0.00087 0.00085
Li26 0.00002 0.00024 0.00049
Li27 0.00117 0.00162 0.00032
Li28 0.00029 0.00651 -0.00030
Li29 0.00004 -0.00004 0.00048
Li30 -0.00004 0.00001 0.00026
N1 -0.00481 -0.01035 0.00503
N2 -0.00046 -0.00274 0.00337
N3 -0.06754 0.29582 -0.20876
N4 -0.00482 0.00202 -0.00013
N5 -0.00969 -0.01291 0.00090
N6 0.00164 -0.00362 -0.00534
O1 0.00000 -0.00036 -0.00067
O2 -0.00007 -0.00024 -0.00135
O3 0.00124 -0.00681 -0.00886
O4 0.00045 -0.00082 -0.00073
O5 -0.00004 0.00010 -0.00054
O6 0.00022 0.00104 -0.00065
O7 -0.00068 0.00676 -0.00121
O8 -0.00019 0.00053 -0.00031
O9 -0.00011 0.00013 -0.00062
O10 -0.00008 -0.00077 -0.00022
O11 0.00004 -0.00681 0.00672
O12 -0.00010 0.00024 -0.00101

N3 moved by 0.00232 0.00234 0.01463
H1 -0.00067 0.00152 -0.00102
H2 0.00137 0.00009 0.00322
H3 0.00102 0.00041 -0.00028
H4 0.00046 0.00002 0.00186
H5 -0.00042 -0.00187 -0.00239
H6 0.00075 0.00062 0.00402
H7 0.00142 -0.00047 -0.00150
H8 -0.18524 0.02316 0.19713
H9 -0.00003 0.00202 -0.00003
H10 0.09383 -0.17659 0.19142
H11 -0.00013 0.00105 -0.00001
H12 -0.00037 -0.00214 0.00197
Li1 0.00017 -0.00092 0.00360
Li2 0.00069 0.00131 -0.00305
Li3 0.00011 0.00008 -0.00259
Li4 0.00030 -0.00038 -0.00201
Li5 0.00013 -0.00028 -0.00178
Li6 0.00005 0.00009 -0.00230
Li7 0.00012 -0.00065 -0.00272
Li8 -0.00246 0.00511 0.00898
Li9 0.00006 -0.00018 -0.00219
Li10 -0.00006 -0.00010 -0.00216
Li11 0.00542 0.00517 0.01434
Li12 -0.00623 -0.00500 0.00060
Li13 -0.00017 0.00032 -0.00233
Li14 -0.00009 -0.00077 -0.00342
Li15 -0.00075 0.00079 -0.00251
Li16 0.00015 -0.00009 -0.00244
Li17 0.00015 0.00108 -0.00268
Li18 0.00576 -0.00095 0.01228
Li19 0.00005 -0.00016 -0.00215
Li20 -0.00005 -0.00025 -0.00226
Li21 -0.00743 -0.00510 0.01779
Li22 -0.00023 -0.00040 -0.00262
Li23 0.00016 -0.00036 -0.00227
Li24 -0.00020 0.00118 -0.00267
Li25 0.00025 -0.00097 -0.00342
Li26 -0.00003 0.00023 -0.00210
Li27 -0.00040 -0.00046 -0.00163
Li28 0.00049 -0.00195 0.00345
Li29 0.00000 0.00019 -0.00207
Li30 0.00000 0.00025 -0.00229
N1 -0.00076 0.00532 -0.00802
N2 -0.00078 -0.00446 0.00229
N3 0.08335 0.14555 -0.45205
N4 0.00121 -0.00051 0.00557
N5 0.00537 0.00171 -0.00908
N6 0.00089 0.00617 0.00579
O1 0.00000 -0.00038 0.00448
O2 -0.00008 0.00079 0.00434
O3 -0.00062 0.00847 0.00491
O4 0.00044 -0.00057 0.00457
O5 -0.00005 0.00021 0.00493
O6 0.00028 -0.00027 0.00502
O7 0.00317 -0.00158 0.00729
O8 -0.00034 0.00004 0.00523
O9 -0.00011 0.00004 0.00481
O10 -0.00008 -0.00030 0.00437
O11 -0.00014 -0.00530 0.00125
O12 0.00010 0.00061 0.00438

N3 moved by -0.00232 -0.00234 -0.01463
H1 0.00131 -0.00320 -0.00167
H2 -0.00023 0.00001 -0.00076
H3 0.00002 -0.00075 -0.00220
H4 -0.00146 -0.00042 0.00097
H5 -0.00265 0.00125 -0.00059
H6 0.00036 -0.00004 -0.00162
H7 0.00270 0.00203 -0.00117
H8 0.19409 -0.02243 -0.19415
H9 -0.00176 -0.00180 -0.00229
H10 -0.09635 0.18604 -0.18945
H11 -0.00064 0.00084 -0.00186
H12 0.00019 0.00305 -0.00042
Li1 -0.00019 0.00100 -0.00240
Li2 -0.00006 -0.00050 0.00244
Li3 0.00008 -0.00005 0.00204
Li4 -0.00035 0.00043 0.00134
Li5 -0.00001 -0.00024 0.00248
Li6 0.00003 0.00003 0.00237
Li7 0.00001 0.00070 0.00309
Li8 0.00182 -0.00439 -0.00789
Li9 0.00006 -0.00010 0.00243
Li10 -0.00006 0.00000 0.00245
Li11 -0.00492 -0.00452 -0.01309
Li12 0.00596 0.00416 -0.00514
Li13 -0.00019 0.00028 0.00237
Li14 0.00005 0.00062 0.00317
Li15 -0.00022 -0.00055 0.00282
Li16 0.00016 0.00011 0.00251
Li17 -0.00038 -0.00113 0.00244
Li18 -0.00547 0.00060 -0.01133
Li19 -0.00004 0.00004 0.00274
Li20 0.00003 -0.00004 0.00263
Li21 0.00753 0.00499 -0.01624
Li22 0.00021 0.00006 0.00158
Li23 0.00018 -0.00019 0.00240
Li24 0.00025 -0.00114 0.00224
Li25 0.00006 0.00047 0.00300
Li26 0.00003 0.00012 0.00249
Li27 0.00027 0.00036 0.00178
Li28 0.00012 0.00160 -0.00300
Li29 0.00008 -0.00010 0.00266
Li30 -0.00008 -0.00007 0.00244
N1 0.00027 -0.00577 0.00697
N2 0.00128 0.00356 -0.00073
N3 -0.08817 -0.15506 0.44855
N4 -0.00540 -0.00057 -0.00405
N5 -0.00783 -0.00280 0.00911
N6 0.00140 -0.00488 -0.00346
O1 0.00000 -0.00019 -0.00484
O2 -0.00005 -0.00016 -0.00492
O3 0.00096 -0.00836 -0.00522
O4 0.00045 -0.00018 -0.00494
O5 -0.00004 0.00002 -0.00464
O6 0.00015 0.00026 -0.00532
O7 -0.00345 0.00179 -0.00774
O8 0.00005 0.00006 -0.00478
O9 -0.00011 0.00008 -0.00477
O10 -0.00007 0.00003 -0.00447
O11 0.00004 0.00459 -0.00149
O12 -0.00013 0.00051 -0.00489

N4 moved by 0.01500 0.00001 0.00000
H1 0.05828 0.08409 0.05237
H2 0.00023 -0.00005 0.00139
H3 0.00161 -0.00424 -0.00160
H4 -0.00034 -0.00012 0.00153
H5 -0.00207 0.00021 -0.00124
H6 -0.00003 0.00048 0.00208
H7 0.50075 0.12115 -0.12501
H8 -0.00125 -0.00084 0.00143
H9 0.00014 0.00238 0.00241
H10 -0.00037 -0.00274 -0.00035
H11 0.00043 0.00007 -0.00032
H12 0.00010 0.00076 0.00074
Li1 0.00011 0.00021 0.00054
Li2 0.01328 0.00685 -0.00715
Li3 0.00000 -0.00005 -0.00050
Li4 -0.00003 0.00004 -0.00047
Li5 -0.00037 -0.00075 0.00072
Li6 0.00034 -0.00013 0.00028
Li7 0.00006 -0.00001 0.00002
Li8 0.00025 -0.00016 0.00009
Li9 0.00008 -0.00016 -0.00002
Li10 -0.00007 -0.00007 0.00001
Li11 -0.00040 -0.00045 0.00017
Li12 0.01395 -0.00746 0.00514
Li13 -0.00043 0.00020 -0.00072
Li14 -0.00001 -0.00011 -0.00031
Li15 0.00452 -0.00373 0.00426
Li16 -0.00046 -0.00013 -0.00102
Li17 -0.00011 0.00000 -0.00031
Li18 -0.00029 0.00045 -0.00005
Li19 -0.00002 -0.00002 0.00015
Li20 0.00000 -0.00012 0.00002
Li21 0.00035 0.00020 0.00020
Li22 0.00028 0.00058 0.00004
Li23 0.00055 -0.00002 0.00003
Li24 0.00002 0.00004 -0.00040
Li25 0.01289 -0.00226 -0.00341
Li26 0.00004 0.00015 -0.00002
Li27 -0.00007 -0.00004 -0.00007
Li28 0.00018 -0.00005 0.00008
Li29 0.00005 0.00004 0.00009
Li30 -0.00004 0.00009 -0.00013
N1 -0.00026 -0.00036 -0.00131
N2 0.01099 0.00348 -0.00399
N3 0.00350 0.00264 0.00214
N4 -0.62326 -0.19312 0.07166
N5 -0.00190 -0.00086 0.00007
N6 0.00411 -0.00710 0.00011
O1 -0.00001 -0.00003 0.00019
O2 -0.00007 0.00033 0.00001
O3 0.00012 0.00017 0.00011
O4 -0.00114 -0.00117 0.00035
O5 0.00007 0.00007 0.00047
O6 0.00022 -0.00001 0.00022
O7 0.00001 0.00019 0.00023
O8 0.00647 0.00040 -0.00310
O9 -0.00013 -0.00013 0.00043
O10 -0.00007 -0.00014 0.00030
O11 -0.00006 -0.00057 0.00021
O12 -0.00090 0.00208 0.00112

N4 moved by -0.01500 -0.00001 0.00000
H1 -0.06157 -0.09080 -0.05886
H2 0.00086 0.00012 0.00110
H3 -0.00056 0.00399 -0.00086
H4 -0.00064 -0.00025 0.00134
H5 -0.00097 -0.00070 -0.00182
H6 0.00111 0.00009 0.00043
H7 -0.54420 -0.13929 0.13620
H8 -0.00006 0.00141 0.00090
H9 -0.00198 -0.00222 -0.00475
H10 0.00147 0.00184 0.00166
H11 -0.00124 0.00181 -0.00152
H12 -0.00028 0.00014 0.00086
Li1 -0.00014 -0.00014 0.00064
Li2 -0.01229 -0.00550 0.00585
Li3 0.00021 0.00010 -0.00007
Li4 -0.00002 0.00000 -0.00021
Li5 0.00051 0.00031 -0.00002
Li6 -0.00025 0.00024 -0.00025
Li7 0.00008 0.00006 0.00034
Li8 -0.00017 0.00035 0.00061
Li9 0.00005 -0.00012 0.00025
Li10 -0.00005 -0.00002 0.00026
Li11 -0.00007 0.00017 0.00016
Li12 -0.01369 0.00626 -0.00850
Li13 0.00005 0.00039 0.00074
Li14 -0.00003 -0.00004 0.00004
Li15 -0.00597 0.00417 -0.00443
Li16 0.00078 0.00015 0.00112
Li17 -0.00012 -0.00005 0.00007
Li18 -0.00004 -0.00004 0.00056
Li19 0.00003 -0.00010 0.00042
Li20 -0.00003 -0.00018 0.00033
Li21 0.00012 0.00001 0.00123
Li22 -0.00033 -0.00090 -0.00110
Li23 -0.00022 -0.00055 0.00008
Li24 0.00003 0.00000 -0.00004
Li25 -0.01250 0.00129 0.00249
Li26 -0.00005 0.00021 0.00040
Li27 -0.00007 -0.00007 0.00020
Li28 0.00043 -0.00032 0.00035
Li29 0.00004 0.00005 0.00048
Li30 -0.00004 0.00010 0.00026
N1 -0.00015 -0.00002 0.00020
N2 -0.01063 -0.00428 0.00555
N3 -0.00162 -0.00153 -0.00316
N4 0.67087 0.21702 -0.07911
N5 -0.00065 -0.00020 -0.00014
N6 -0.00196 0.00832 0.00228
O1 0.00001 -0.00055 -0.00051
O2 -0.00007 0.00031 -0.00056
O3 0.00022 -0.00009 -0.00037
O4 0.00204 0.00028 -0.00054
O5 -0.00016 0.00017 -0.00014
O6 0.00021 -0.00001 -0.00049
O7 -0.00030 0.00001 -0.00070
O8 -0.00692 -0.00025 0.00350
O9 -0.00008 0.00024 -0.00035
O10 -0.00007 -0.00012 -0.00036
O11 -0.00003 -0.00009 -0.00044
O12 0.00092 -0.00103 -0.00169

N4 moved by 0.00466 0.01426 0.00000
H1 0.06356 0.35498 0.30267
H2 -0.00135 -0.00147 0.00225
H3 -0.00156 -0.00264 -0.00255
H4 -0.00041 -0.00121 0.00087
H5 -0.00152 0.00006 -0.00144
H6 0.00067 0.00101 0.00071
H7 0.32294 0.11602 -0.05881
H8 -0.00219 0.00157 0.00114
H9 -0.00097 -0.00125 -0.00500
H10 0.00129 -0.00072 -0.00070
H11 0.00083 0.00000 -0.00218
H12 -0.00029 -0.00091 0.00076
Li1 -0.00061 -0.00064 0.00094
Li2 0.00658 0.01169 -0.00534
Li3 -0.00110 -0.00146 0.00009
Li4 -0.00003 -0.00004 0.00014
Li5 -0.00026 -0.00574 -0.00006
Li6 -0.00036 0.00095 0.00154
Li7 0.00006 0.00006 0.00057
Li8 -0.00005 0.00042 0.00060
Li9 0.00007 -0.00004 0.00070
Li10 -0.00007 0.00005 0.00072
Li11 -0.00013 0.00014 0.00031
Li12 0.00100 0.01150 -0.00663
Li13 0.00026 0.00114 0.00114
Li14 -0.00002 -0.00004 0.00025
Li15 0.00094 0.00905 0.00358
Li16 -0.00097 0.00047 -0.00184
Li17 -0.00011 0.00000 0.00036
Li18 -0.00064 0.00074 0.00120
Li19 -0.00004 0.00005 0.00062
Li20 0.00002 -0.00005 0.00051
Li21 0.00071 0.00051 0.00172
Li22 0.00040 -0.00566 -0.00079
Li23 0.00093 0.00041 -0.00069
Li24 0.00002 0.00005 0.00026
Li25 0.00203 0.01215 0.00266
Li26 0.00114 -0.00130 0.00056
Li27 -0.00007 -0.00011 0.00054
Li28 0.00100 -0.00096 0.00082
Li29 0.00007 -0.00015 0.00074
Li30 -0.00006 -0.00009 0.00054
N1 -0.00058 0.00007 0.00021
N2 0.00278 0.01266 0.00360
N3 0.00090 -0.00108 0.00081
N4 -0.39159 -0.52613 -0.22995
N5 -0.00043 0.00339 -0.00452
N6 -0.00527 0.00554 0.00277
O1 0.00002 0.00029 -0.00141
O2 -0.00007 0.00027 -0.00116
O3 0.00014 0.00043 -0.00095
O4 0.00019 0.00623 -0.00948
O5 0.00004 -0.00085 -0.00061
O6 0.00022 0.00001 -0.00095
O7 -0.00008 -0.00032 -0.00113
O8 0.00266 -0.00568 -0.00281
O9 -0.00020 0.00064 -0.00052
O10 -0.00007 -0.00010 -0.00105
O11 -0.00001 -0.00020 -0.00122
O12 -0.00054 0.00647 0.00479

N4 moved by -0.00466 -0.01426 0.00000
H1 -0.05996 -0.33737 -0.27835
H2 0.00248 0.00155 0.00023
H3 0.00258 0.00225 0.00003
H4 -0.00057 0.00082 0.00199
H5 -0.00151 -0.00068 -0.00155
H6 0.00043 -0.00043 0.00177
H7 -0.33438 -0.11130 0.05961
H8 0.00091 -0.00104 0.00123
H9 -0.00076 0.00150 0.00268
H10 -0.00023 -0.00014 0.00200
H11 -0.00166 0.00189 0.00031
H12 0.00011 0.00182 0.00083
Li1 0.00059 0.00071 0.00022
Li2 -0.00527 -0.01012 0.00402
Li3 0.00129 0.00149 -0.00066
Li4 -0.00002 0.00008 -0.00084
Li5 0.00038 0.00520 0.00082
Li6 0.00043 -0.00080 -0.00151
Li7 0.00007 -0.00001 -0.00023
Li8 0.00012 -0.00022 0.00009
Li9 0.00005 -0.00023 -0.00048
Li10 -0.00005 -0.00014 -0.00047
Li11 -0.00033 -0.00041 0.00002
Li12 -0.00088 -0.01217 0.00292
Li13 -0.00062 -0.00051 -0.00115
Li14 -0.00003 -0.00011 -0.00053
Li15 -0.00195 -0.00870 -0.00320
Li16 0.00128 -0.00048 0.00187
Li17 -0.00011 -0.00005 -0.00062
Li18 0.00032 -0.00034 -0.00070
Li19 0.00005 -0.00017 -0.00006
Li20 -0.00005 -0.00025 -0.00018
Li21 -0.00025 -0.00031 -0.00029
Li22 -0.00042 0.00528 -0.00020
Li23 -0.00059 -0.00100 0.00077
Li24 0.00002 -0.00001 -0.00072
Li25 -0.00150 -0.01288 -0.00332
Li26 -0.00113 0.00164 -0.00019
Li27 -0.00007 0.00001 -0.00042
Li28 -0.00039 0.00060 -0.00041
Li29 0.00001 0.00023 -0.00018
Li30 -0.00002 0.00027 -0.00042
N1 0.00017 -0.00047 -0.00129
N2 -0.00223 -0.01344 -0.00206
N3 0.00098 0.00220 -0.00189
N4 0.39918 0.50196 0.20180
N5 -0.00212 -0.00449 0.00455
N6 0.00745 -0.00409 -0.00045
O1 -0.00003 -0.00087 0.00110
O2 -0.00007 0.00036 0.00063
O3 0.00020 -0.00036 0.00071
O4 0.00069 -0.00704 0.00899
O5 -0.00012 0.00108 0.00098
O6 0.00022 -0.00003 0.00071
O7 -0.00020 0.00052 0.00067
O8 -0.00304 0.00576 0.00339
O9 -0.00003 -0.00050 0.00062
O10 -0.00007 -0.00016 0.00102
O11 -0.00008 -0.00046 0.00101
O12 0.00054 -0.00530 -0.00533

N4 moved by 0.00232 0.00234 0.01463
H1 0.03373 0.34268 0.30653
H2 0.00235 0.00254 0.00211
H3 0.00143 -0.00087 -0.00105
H4 0.00026 -0.00003 0.00265
H5 -0.00265 -0.00044 0.00183
H6 0.00162 -0.00198 0.00273
H7 0.02419 0.03549 0.03186
H8 0.00144 0.00114 0.00012
H9 -0.00238 -0.00027 -0.00020
H10 -0.00051 -0.00358 0.00110
H11 -0.00002 0.00276 -0.00036
H12 0.00011 0.00040 0.00210
Li1 -0.00005 -0.00001 -0.00121
Li2 0.00190 -0.00207 0.01192
Li3 0.00020 0.00015 -0.00196
Li4 -0.00002 0.00005 -0.00263
Li5 0.00000 -0.00109 0.00317
Li6 0.00020 0.00084 -0.00271
Li7 0.00004 -0.00012 -0.00220
Li8 0.00048 -0.00114 -0.00248
Li9 0.00010 -0.00003 -0.00226
Li10 -0.00010 0.00005 -0.00222
Li11 -0.00046 -0.00107 -0.00232
Li12 0.00600 -0.00418 0.01511
Li13 -0.00030 0.00112 -0.00309
Li14 0.00001 -0.00023 -0.00252
Li15 0.00253 -0.00130 0.01252
Li16 -0.00033 -0.00162 -0.00340
Li17 -0.00009 0.00010 -0.00250
Li18 -0.00039 0.00127 -0.00272
Li19 -0.00002 -0.00021 -0.00208
Li20 0.00002 -0.00029 -0.00220
Li21 0.00028 0.00126 -0.00236
Li22 0.00000 0.00011 0.00240
Li23 0.00024 -0.00121 -0.00268
Li24 0.00000 0.00015 -0.00260
Li25 -0.00363 0.00632 0.01469
Li26 -0.00015 0.00031 -0.00146
Li27 -0.00007 -0.00003 -0.00221
Li28 0.00010 0.00003 -0.00163
Li29 0.00004 0.00007 -0.00199
Li30 -0.00003 0.00013 -0.00221
N1 -0.00157 0.00291 -0.00067
N2 0.00152 -0.00018 -0.00512
N3 0.00189 0.00122 0.00460
N4 -0.06703 -0.36855 -0.40001
N5 -0.00212 -0.00636 0.00262
N6 0.00143 -0.00126 -0.00823
O1 -0.00002 -0.00062 0.00435
O2 -0.00007 0.00038 0.00443
O3 0.00017 0.00044 0.00438
O4 -0.00047 -0.00757 0.00331
O5 -0.00003 0.00019 0.00532
O6 0.00022 0.00004 0.00459
O7 -0.00018 0.00021 0.00495
O8 0.00066 -0.00055 0.00595
O9 -0.00012 0.00024 0.00452
O10 -0.00007 -0.00025 0.00461
O11 -0.00005 -0.00080 0.00440
O12 -0.00037 0.00543 0.00227

N4 moved by -0.00232 -0.00234 -0.01463
H1 -0.02920 -0.31414 -0.29518
H2 -0.00124 -0.00244 0.00043
H3 -0.00035 0.00045 -0.00141
H4 -0.00122 -0.00037 0.00024
H5 -0.00043 -0.00021 -0.00481
H6 -0.00048 0.00247 -0.00021
H7 -0.01230 -0.03111 -0.03623
H8 -0.00262 -0.00053 0.00227
H9 0.00059 0.00050 -0.00201
H10 0.00152 0.00263 0.00022
H11 -0.00076 -0.00083 -0.00148
H12 -0.00028 0.00048 -0.00047
Li1 0.00002 0.00007 0.00235
Li2 -0.00081 0.00331 -0.01258
Li3 0.00000 -0.00012 0.00135
Li4 -0.00003 -0.00001 0.00190
Li5 0.00013 0.00057 -0.00246
Li6 -0.00012 -0.00071 0.00272
Li7 0.00010 0.00016 0.00252
Li8 -0.00041 0.00131 0.00312
Li9 0.00003 -0.00025 0.00245
Li10 -0.00002 -0.00014 0.00245
Li11 0.00000 0.00078 0.00259
Li12 -0.00558 0.00323 -0.01849
Li13 -0.00006 -0.00053 0.00307
Li14 -0.00005 0.00007 0.00221
Li15 -0.00433 0.00219 -0.01285
Li16 0.00064 0.00164 0.00342
Li17 -0.00014 -0.00014 0.00221
Li18 0.00006 -0.00082 0.00318
Li19 0.00003 0.00009 0.00261
Li20 -0.00004 -0.00001 0.00250
Li21 0.00018 -0.00101 0.00374
Li22 -0.00004 -0.00046 -0.00344
Li23 0.00010 0.00064 0.00275
Li24 0.00005 -0.00010 0.00211
Li25 0.00470 -0.00752 -0.01564
Li26 0.00015 0.00004 0.00180
Li27 -0.00007 -0.00008 0.00231
Li28 0.00051 -0.00040 0.00203
Li29 0.00005 0.00001 0.00252
Li30 -0.00005 0.00005 0.00230
N1 0.00111 -0.00317 -0.00041
N2 -0.00085 -0.00060 0.00649
N3 0.00000 -0.00013 -0.00557
N4 0.05032 0.33435 0.38973
N5 -0.00043 0.00518 -0.00269
N6 0.00077 0.00267 0.01050
O1 0.00002 0.00005 -0.00460
O2 -0.00006 0.00025 -0.00490
O3 0.00017 -0.00034 -0.00457
O4 0.00137 0.00678 -0.00357
O5 -0.00006 0.00004 -0.00492
O6 0.00022 -0.00006 -0.00477
O7 -0.00011 -0.00002 -0.00533
O8 -0.00101 0.00066 -0.00540
O9 -0.00010 -0.00012 -0.00436
O10 -0.00007 -0.00001 -0.00459
O11 -0.00004 0.00012 -0.00455
O12 0.00035 -0.00427 -0.00271

N5 moved by 0.01500 0.00001 0.00000
H1 0.00044 -0.00093 -0.00133
H2 0.35883 -0.07480 0.26539
H3 -0.00014 -0.00024 -0.00160
H4 -0.00128 -0.00121 -0.00299
H5 -0.00040 -0.00025 -0.00226
H6 0.00118 0.00266 0.00055
H7 0.00214 0.00062 -0.00127
H8 -0.00059 0.00143 -0.00092
H9 -0.00064 -0.00010 -0.00138
H10 0.00085 -0.00133 -0.00006
H11 -0.00146 0.00213 -0.00082
H12 0.14788 -0.19734 -0.14857
Li1 0.00915 0.00107 -0.00204
Li2 0.00016 0.00023 -0.00011
Li3 0.00010 0.00003 -0.00015
Li4 0.00021 -0.00004 0.00012
Li5 0.00007 -0.00005 0.00045
Li6 0.00004 0.00004 0.00016
Li7 0.00039 0.00029 0.00029
Li8 0.00074 -0.00060 0.00005
Li9 0.00005 -0.00015 0.00025
Li10 -0.00005 -0.00006 0.00025
Li11 -0.00088 0.00105 0.00014
Li12 0.00291 -0.00347 0.00213
Li13 -0.00018 0.00028 0.00014
Li14 -0.00039 0.00022 -0.00004
Li15 -0.00035 -0.00009 0.00030
Li16 0.00016 0.00002 0.00021
Li17 -0.00024 -0.00026 0.00063
Li18 0.00333 -0.00204 -0.00517
Li19 0.00001 -0.00003 0.00044
Li20 -0.00002 -0.00012 0.00033
Li21 0.01654 0.00441 0.00631
Li22 0.00000 -0.00011 -0.00041
Li23 0.00017 -0.00027 0.00021
Li24 0.00020 -0.00024 -0.00053
Li25 0.00007 -0.00012 0.00029
Li26 0.00000 0.00019 0.00031
Li27 -0.00026 -0.00014 -0.00061
Li28 0.00912 -0.00309 0.00626
Li29 0.00005 0.00002 0.00044
Li30 -0.00004 0.00006 0.00024
N1 0.01037 -0.00136 0.00484
N2 0.00036 -0.00020 0.00144
N3 0.01046 0.00642 0.00378
N4 -0.00269 0.00054 -0.00014
N5 -0.58032 0.27063 -0.12019
N6 0.00377 -0.00017 0.00049
O1 0.00000 -0.00028 -0.00045
O2 -0.00009 0.00014 -0.00054
O3 -0.00169 -0.00162 0.00113
O4 0.00041 -0.00033 -0.00043
O5 -0.00004 0.00011 -0.00012
O6 0.00019 -0.00013 -0.00047
O7 -0.00192 -0.00194 -0.00302
O8 -0.00014 0.00016 -0.00009
O9 -0.00011 0.00006 -0.00028
O10 0.00017 0.00011 -0.00024
O11 0.01317 -0.00011 -0.00091
O12 0.00009 0.00044 -0.00058

N5 moved by -0.01500 -0.00001 0.00000
H1 0.00017 -0.00071 -0.00135
H2 -0.38047 0.08424 -0.28922
H3 0.00118 -0.00008 -0.00087
H4 0.00025 0.00094 0.00593
H5 -0.00264 -0.00039 -0.00070
H6 -0.00010 -0.00214 0.00198
H7 0.00200 0.00091 -0.00142
H8 -0.00074 -0.00097 0.00337
H9 -0.00114 0.00035 -0.00092
H10 0.00020 0.00051 0.00140
H11 0.00069 -0.00017 -0.00102
H12 -0.15056 0.19097 0.14465
Li1 -0.00966 -0.00124 0.00347
Li2 0.00046 0.00059 -0.00052
Li3 0.00009 0.00000 -0.00041
Li4 -0.00029 0.00009 -0.00079
Li5 0.00005 -0.00047 0.00025
Li6 0.00004 0.00008 -0.00010
Li7 -0.00025 -0.00025 0.00008
Li8 -0.00066 0.00078 0.00061
Li9 0.00007 -0.00013 -0.00001
Li10 -0.00007 -0.00004 0.00003
Li11 0.00042 -0.00134 0.00013
Li12 -0.00266 0.00290 -0.00628
Li13 -0.00018 0.00032 -0.00012
Li14 0.00035 -0.00037 -0.00022
Li15 -0.00062 0.00034 0.00000
Li16 0.00015 0.00000 -0.00015
Li17 -0.00001 0.00020 -0.00087
Li18 -0.00418 0.00289 0.00603
Li19 0.00000 -0.00009 0.00014
Li20 0.00000 -0.00018 0.00003
Li21 -0.01552 -0.00364 -0.00436
Li22 -0.00003 -0.00024 -0.00063
Li23 0.00017 -0.00029 -0.00009
Li24 -0.00013 0.00027 0.00010
Li25 0.00024 -0.00039 -0.00073
Li26 0.00000 0.00016 0.00007
Li27 0.00015 0.00005 0.00076
Li28 -0.00785 0.00216 -0.00531
Li29 0.00004 0.00007 0.00013
Li30 -0.00004 0.00011 -0.00011
N1 -0.01087 0.00071 -0.00594
N2 0.00014 -0.00076 0.00012
N3 -0.00869 -0.00502 -0.00487
N4 -0.00144 -0.00164 0.00174
N5 0.60295 -0.27415 0.15027
N6 -0.00148 0.00153 0.00180
O1 0.00000 -0.00029 0.00010
O2 -0.00004 0.00048 -0.00004
O3 0.00202 0.00186 -0.00151
O4 0.00048 -0.00043 0.00006
O5 -0.00004 0.00012 0.00043
O6 0.00024 0.00013 0.00018
O7 0.00167 0.00204 0.00250
O8 -0.00015 -0.00005 0.00056
O9 -0.00011 0.00006 0.00033
O10 -0.00032 -0.00037 0.00016
O11 -0.01333 -0.00056 0.00097
O12 -0.00011 0.00069 0.00007

N5 moved by 0.00466 0.01426 0.00000
H1 0.00065 -0.00234 -0.00089
H2 0.01595 0.02230 0.03265
H3 -0.00116 -0.00068 -0.00220
H4 -0.00253 -0.00064 -0.00579
H5 -0.00082 0.00082 -0.00161
H6 0.00381 -0.00046 -0.00019
H7 0.00332 0.00005 0.00003
H8 -0.00048 -0.00007 0.00342
H9 -0.00039 -0.00131 -0.00186
H10 -0.00130 -0.00328 0.00012
H11 -0.00167 0.00132 -0.00126
H12 -0.10592 0.20421 0.17043
Li1 0.00250 0.01228 0.00023
Li2 -0.00071 -0.00059 0.00016
Li3 0.00008 0.00006 -0.00006
Li4 -0.00056 0.00093 0.00118
Li5 -0.00022 0.00027 0.00022
Li6 0.00002 -0.00001 0.00034
Li7 -0.00115 -0.00161 0.00044
Li8 0.00007 -0.00647 -0.00015
Li9 0.00005 -0.00003 0.00054
Li10 -0.00005 0.00006 0.00056
Li11 -0.00029 -0.00567 0.00053
Li12 -0.00297 0.00296 0.00374
Li13 -0.00017 0.00023 0.00032
Li14 0.00119 -0.00171 0.00009
Li15 0.00049 -0.00085 0.00049
Li16 0.00018 0.00007 0.00045
Li17 0.00055 0.00074 -0.00098
Li18 -0.00237 0.00997 0.00294
Li19 0.00002 -0.00024 0.00061
Li20 -0.00002 -0.00035 0.00050
Li21 0.00934 0.01815 0.00637
Li22 0.00034 0.00028 -0.00049
Li23 0.00017 -0.00025 0.00041
Li24 -0.00066 0.00080 -0.00113
Li25 -0.00031 0.00034 0.00086
Li26 0.00002 0.00022 0.00041
Li27 0.00045 0.00086 0.00121
Li28 0.00331 0.00629 0.00038
Li29 0.00005 0.00014 0.00048
Li30 -0.00005 0.00019 0.00025
N1 0.00427 0.01009 0.00499
N2 0.00094 0.00177 0.00344
N3 0.00937 0.01292 0.00043
N4 -0.00257 0.00383 -0.00573
N5 0.06542 -0.29059 -0.20773
N6 0.00395 -0.00183 0.00022
O1 0.00000 -0.00035 -0.00074
O2 -0.00008 0.00088 -0.00136
O3 -0.00088 0.00681 -0.00885
O4 0.00044 0.00003 -0.00074
O5 -0.00004 0.00015 -0.00059
O6 0.00021 0.00061 -0.00032
O7 -0.00022 0.00645 0.00650
O8 -0.00006 0.00040 -0.00053
O9 -0.00011 0.00009 -0.00049
O10 -0.00008 -0.00119 -0.00053
O11 0.00048 -0.00700 -0.00107
O12 0.00003 0.00008 -0.00078

N5 moved by -0.00466 -0.01426 0.00000
H1 -0.00004 0.00068 -0.00177
H2 -0.00840 -0.02227 -0.02562
H3 0.00224 0.00035 -0.00024
H4 0.00163 0.00025 0.00877
H5 -0.00223 -0.00147 -0.00137
H6 -0.00283 0.00101 0.00275
H7 0.00083 0.00149 -0.00272
H8 -0.00081 0.00066 -0.00101
H9 -0.00141 0.00156 -0.00042
H10 0.00233 0.00244 0.00123
H11 0.00092 0.00057 -0.00060
H12 0.11556 -0.20469 -0.17661
Li1 -0.00303 -0.01288 0.00153
Li2 0.00134 0.00141 -0.00079
Li3 0.00011 -0.00003 -0.00051
Li4 0.00052 -0.00092 -0.00186
Li5 0.00035 -0.00080 0.00047
Li6 0.00006 0.00013 -0.00029
Li7 0.00130 0.00167 -0.00009
Li8 0.00000 0.00673 0.00081
Li9 0.00008 -0.00025 -0.00030
Li10 -0.00007 -0.00016 -0.00029
Li11 -0.00017 0.00545 -0.00025
Li12 0.00324 -0.00327 -0.00814
Li13 -0.00020 0.00037 -0.00031
Li14 -0.00124 0.00157 -0.00036
Li15 -0.00146 0.00111 -0.00020
Li16 0.00013 -0.00005 -0.00040
Li17 -0.00077 -0.00078 0.00074
Li18 0.00168 -0.00929 -0.00208
Li19 -0.00001 0.00012 -0.00004
Li20 -0.00001 0.00005 -0.00015
Li21 -0.00788 -0.01722 -0.00378
Li22 -0.00037 -0.00064 -0.00056
Li23 0.00017 -0.00031 -0.00029
Li24 0.00070 -0.00075 0.00069
Li25 0.00062 -0.00085 -0.00132
Li26 -0.00002 0.00013 -0.00003
Li27 -0.00060 -0.00098 -0.00108
Li28 -0.00248 -0.00679 0.00010
Li29 0.00003 -0.00005 0.00010
Li30 -0.00003 -0.00001 -0.00011
N1 -0.00489 -0.01072 -0.00614
N2 -0.00045 -0.00272 -0.00193
N3 -0.00746 -0.01185 -0.00154
N4 -0.00155 -0.00493 0.00729
N5 -0.08470 0.29051 0.20912
N6 -0.00171 0.00324 0.00218
O1 0.00000 -0.00022 0.00041
O2 -0.00006 -0.00024 0.00081
O3 0.00121 -0.00671 0.00869
O4 0.00045 -0.00078 0.00038
O5 -0.00004 0.00008 0.00090
O6 0.00022 -0.00065 0.00005
O7 -0.00006 -0.00629 -0.00696
O8 -0.00023 -0.00030 0.00102
O9 -0.00011 0.00003 0.00056
O10 -0.00007 0.00094 0.00046
O11 -0.00043 0.00638 0.00072
O12 -0.00005 0.00105 0.00030

N5 moved by 0.00232 0.00234 0.01463
H1 0.00019 -0.00146 -0.00025
H2 0.25900 -0.02936 0.25682
H3 -0.00105 -0.00226 -0.00051
H4 -0.00150 -0.00086 0.00084
H5 -0.00040 0.00133 -0.00190
H6 0.00083 0.00034 0.00105
H7 0.00139 0.00207 -0.00175
H8 -0.00133 0.00040 0.00347
H9 -0.00116 -0.00101 -0.00045
H10 0.00026 0.00101 0.00152
H11 -0.00010 -0.00103 -0.00069
H12 -0.09820 0.20472 0.22209
Li1 -0.00251 -0.00060 0.01365
Li2 0.00015 0.00026 -0.00222
Li3 0.00009 -0.00001 -0.00254
Li4 -0.00007 0.00100 -0.00304
Li5 0.00023 -0.00071 -0.00234
Li6 0.00007 0.00001 -0.00214
Li7 0.00006 -0.00006 -0.00147
Li8 0.00000 -0.00049 0.00333
Li9 0.00001 -0.00001 -0.00214
Li10 -0.00001 0.00007 -0.00211
Li11 -0.00056 -0.00078 0.00327
Li12 0.00570 0.00465 0.00364
Li13 -0.00019 0.00024 -0.00218
Li14 -0.00001 -0.00016 -0.00171
Li15 -0.00019 -0.00022 -0.00183
Li16 0.00017 0.00013 -0.00225
Li17 -0.00017 -0.00091 -0.00282
Li18 -0.00586 0.00385 0.01178
Li19 0.00001 -0.00005 -0.00190
Li20 -0.00002 -0.00015 -0.00201
Li21 0.01428 0.01225 0.02080
Li22 -0.00027 -0.00092 -0.00324
Li23 0.00018 -0.00019 -0.00211
Li24 0.00005 -0.00092 -0.00304
Li25 -0.00012 0.00069 -0.00296
Li26 -0.00001 0.00014 -0.00206
Li27 -0.00002 0.00093 -0.00260
Li28 0.00603 -0.00416 0.01057
Li29 0.00009 -0.00009 -0.00199
Li30 -0.00008 -0.00003 -0.00221
N1 0.00395 -0.00246 -0.00496
N2 0.00154 0.00437 0.00333
N3 -0.00092 0.00360 -0.00844
N4 -0.00210 -0.00436 0.00301
N5 -0.17660 -0.18826 -0.54499
N6 -0.00059 -0.00039 0.00557
O1 0.00000 -0.00024 0.00435
O2 -0.00007 0.00000 0.00394
O3 0.00022 -0.00645 0.00231
O4 0.00044 -0.00003 0.00436
O5 -0.00004 0.00005 0.00458
O6 0.00022 0.00033 0.00417
O7 -0.00045 0.00670 0.00285
O8 -0.00024 0.00013 0.00454
O9 -0.00011 0.00010 0.00454
O10 -0.00009 -0.00016 0.00492
O11 -0.00049 -0.00083 0.00693
O12 0.00021 0.00040 0.00451

N5 moved by -0.00232 -0.00234 -0.01463
H1 0.00042 -0.00017 -0.00244
H2 -0.27790 0.03487 -0.26161
H3 0.00213 0.00197 -0.00197
H4 0.00055 0.00052 0.00194
H5 -0.00262 -0.00202 -0.00106
H6 0.00028 0.00023 0.00143
H7 0.00278 -0.00055 -0.00093
H8 0.00006 0.00014 -0.00110
H9 -0.00062 0.00127 -0.00185
H10 0.00079 -0.00189 -0.00022
H11 -0.00068 0.00295 -0.00119
H12 0.10683 -0.21579 -0.22365
Li1 0.00217 0.00041 -0.01226
Li2 0.00047 0.00056 0.00159
Li3 0.00010 0.00004 0.00198
Li4 0.00002 -0.00095 0.00237
Li5 -0.00011 0.00020 0.00305
Li6 0.00001 0.00011 0.00221
Li7 0.00008 0.00010 0.00184
Li8 0.00007 0.00066 -0.00260
Li9 0.00011 -0.00027 0.00239
Li10 -0.00011 -0.00017 0.00240
Li11 0.00010 0.00048 -0.00292
Li12 -0.00571 -0.00526 -0.00786
Li13 -0.00017 0.00036 0.00220
Li14 -0.00003 0.00000 0.00146
Li15 -0.00078 0.00048 0.00213
Li16 0.00015 -0.00012 0.00232
Li17 -0.00005 0.00086 0.00257
Li18 0.00485 -0.00280 -0.01083
Li19 0.00000 -0.00007 0.00249
Li20 -0.00001 -0.00015 0.00237
Li21 -0.01266 -0.01093 -0.01858
Li22 0.00023 0.00057 0.00220
Li23 0.00016 -0.00037 0.00224
Li24 -0.00001 0.00095 0.00259
Li25 0.00042 -0.00121 0.00253
Li26 0.00001 0.00021 0.00245
Li27 -0.00012 -0.00102 0.00274
Li28 -0.00475 0.00316 -0.00968
Li29 0.00000 0.00017 0.00257
Li30 0.00000 0.00021 0.00235
N1 -0.00440 0.00212 0.00389
N2 -0.00107 -0.00540 -0.00180
N3 0.00273 -0.00251 0.00733
N4 -0.00202 0.00335 -0.00144
N5 0.18446 0.19282 0.55379
N6 0.00290 0.00182 -0.00322
O1 0.00000 -0.00033 -0.00471
O2 -0.00006 0.00063 -0.00452
O3 0.00011 0.00650 -0.00263
O4 0.00045 -0.00072 -0.00472
O5 -0.00004 0.00018 -0.00428
O6 0.00021 -0.00034 -0.00446
O7 0.00017 -0.00645 -0.00331
O8 -0.00005 -0.00003 -0.00407
O9 -0.00011 0.00002 -0.00448
O10 -0.00006 -0.00011 -0.00500
O11 0.00039 0.00015 -0.00712
O12 -0.00024 0.00073 -0.00502

N6 moved by 0.01500 0.00001 0.00000
H1 0.00113 -0.00168 -0.00194
H2 0.00001 -0.00110 0.00087
H3 0.00168 0.00219 -0.00487
H4 -0.00104 0.00005 0.00065
H5 0.54498 0.14173 0.13304
H6 0.00067 0.00034 0.00118
H7 0.00155 0.00113 -0.00164
H8 -0.00094 0.00019 0.00105
H9 0.00021 -0.00405 -0.00072
H10 0.00072 -0.00013 0.00073
H11 0.06052 0.08821 -0.05634
H12 -0.00108 -0.00186 0.00177
Li1 -0.00016 -0.00027 0.00058
Li2 0.00063 0.00114 -0.00090
Li3 -0.00014 -0.00007 0.00043
Li4 -0.00002 -0.00002 -0.00017
Li5 0.00540 -0.00418 -0.00405
Li6 0.00009 0.00003 0.00023
Li7 0.00007 0.00005 0.00032
Li8 -0.00008 0.00023 0.00049
Li9 0.00007 -0.00016 0.00031
Li10 -0.00007 -0.00006 0.00032
Li11 -0.00011 0.00004 0.00022
Li12 0.01362 -0.00687 -0.00848
Li13 -0.00030 0.00022 0.00022
Li14 -0.00002 -0.00005 0.00000
Li15 -0.00094 -0.00042 -0.00021
Li16 -0.00047 -0.00013 0.00110
Li17 -0.00011 -0.00001 0.00006
Li18 -0.00027 0.00044 0.00055
Li19 -0.00002 -0.00001 0.00042
Li20 0.00001 -0.00011 0.00032
Li21 0.00034 0.00019 0.00123
Li22 0.01260 0.00578 0.00564
Li23 0.00056 -0.00002 0.00008
Li24 0.00002 0.00004 -0.00005
Li25 0.01279 -0.00185 0.00250
Li26 0.00029 0.00000 -0.00008
Li27 -0.00007 -0.00010 0.00023
Li28 0.00050 -0.00042 0.00048
Li29 0.00006 0.00002 0.00042
Li30 -0.00005 0.00007 0.00019
N1 -0.00027 -0.00037 0.00012
N2 0.01108 0.00327 0.00553
N3 0.00032 0.00022 -0.00069
N4 0.00104 -0.00813 0.00188
N5 0.00136 0.00157 -0.00251
N6 -0.67087 -0.21626 -0.07795
O1 -0.00001 -0.00002 -0.00052
O2 -0.00007 0.00032 -0.00060
O3 0.00012 0.00016 -0.00038
O4 -0.00115 -0.00105 -0.00055
O5 -0.00007 -0.00006 -0.00022
O6 0.00022 -0.00003 -0.00044
O7 -0.00016 -0.00013 -0.00056
O8 -0.00106 0.00163 -0.00118
O9 0.00000 0.00000 -0.00027
O10 -0.00007 -0.00012 -0.00038
O11 0.00012 -0.00024 -0.00057
O12 0.00670 0.00087 0.00300

N6 moved by -0.01500 -0.00001 0.00000
H1 -0.00048 0.00006 -0.00071
H2 0.00113 0.00117 0.00157
H3 -0.00057 -0.00243 0.00236
H4 0.00008 -0.00043 0.00221
H5 -0.50042 -0.12245 -0.12253
H6 0.00042 0.00022 0.00133
H7 0.00260 0.00025 -0.00112
H8 -0.00031 0.00038 0.00134
H9 -0.00199 0.00422 -0.00156
H10 0.00034 -0.00075 0.00060
H11 -0.05750 -0.08110 0.05055
H12 0.00087 0.00278 -0.00019
Li1 0.00015 0.00034 0.00059
Li2 0.00001 -0.00035 0.00025
Li3 0.00034 0.00012 -0.00101
Li4 -0.00003 0.00006 -0.00052
Li5 -0.00480 0.00348 0.00429
Li6 0.00000 0.00008 -0.00019
Li7 0.00007 0.00000 0.00004
Li8 0.00015 -0.00003 0.00022
Li9 0.00005 -0.00012 -0.00008
Li10 -0.00006 -0.00004 -0.00006
Li11 -0.00035 -0.00031 0.00011
Li12 -0.01396 0.00680 0.00512
Li13 -0.00009 0.00036 -0.00021
Li14 -0.00002 -0.00010 -0.00027
Li15 -0.00005 0.00060 0.00051
Li16 0.00077 0.00015 -0.00100
Li17 -0.00012 -0.00005 -0.00031
Li18 -0.00004 -0.00004 -0.00005
Li19 0.00003 -0.00011 0.00015
Li20 -0.00003 -0.00019 0.00003
Li21 0.00011 0.00001 0.00021
Li22 -0.01300 -0.00666 -0.00735
Li23 -0.00021 -0.00053 0.00003
Li24 0.00003 0.00000 -0.00040
Li25 -0.01255 0.00179 -0.00341
Li26 -0.00030 0.00036 0.00044
Li27 -0.00006 -0.00001 -0.00010
Li28 0.00010 0.00006 -0.00006
Li29 0.00003 0.00007 0.00014
Li30 -0.00003 0.00011 -0.00007
N1 -0.00016 -0.00002 -0.00123
N2 -0.01045 -0.00439 -0.00397
N3 0.00157 0.00085 -0.00047
N4 -0.00503 0.00723 -0.00029
N5 -0.00389 -0.00266 0.00258
N6 0.62153 0.19228 0.07181
O1 0.00001 -0.00054 0.00019
O2 -0.00007 0.00031 0.00005
O3 0.00021 -0.00009 0.00012
O4 0.00203 0.00043 0.00035
O5 -0.00002 0.00031 0.00055
O6 0.00022 0.00001 0.00017
O7 -0.00013 0.00033 0.00008
O8 0.00072 -0.00145 0.00159
O9 -0.00022 0.00010 0.00035
O10 -0.00008 -0.00014 0.00032
O11 -0.00020 -0.00042 0.00035
O12 -0.00657 0.00020 -0.00357

N6 moved by 0.00466 0.01426 0.00000
H1 0.00159 -0.00179 -0.00012
H2 -0.00100 0.00134 0.00126
H3 0.00035 -0.00150 0.00263
H4 -0.00035 0.00046 0.00197
H5 0.33694 0.11353 0.05803
H6 0.00064 -0.00073 0.00178
H7 0.00206 0.00110 -0.00142
H8 -0.00259 -0.00124 0.00018
H9 -0.00296 -0.00227 0.00015
H10 0.00034 -0.00177 0.00069
H11 0.05715 0.33618 -0.27790
H12 0.00067 0.00012 0.00217
Li1 0.00009 0.00030 0.00043
Li2 0.00072 -0.00504 0.00001
Li3 0.00053 0.00082 -0.00144
Li4 -0.00003 0.00002 -0.00075
Li5 0.00158 0.00852 -0.00306
Li6 0.00117 -0.00141 -0.00035
Li7 0.00007 -0.00004 -0.00029
Li8 0.00074 -0.00067 -0.00027
Li9 0.00009 -0.00033 -0.00035
Li10 -0.00009 -0.00024 -0.00034
Li11 -0.00083 -0.00080 -0.00020
Li12 0.00090 0.01151 0.00287
Li13 -0.00137 -0.00118 -0.00037
Li14 -0.00002 -0.00014 -0.00061
Li15 -0.00081 -0.00535 0.00062
Li16 -0.00097 0.00050 0.00187
Li17 -0.00012 0.00004 -0.00063
Li18 -0.00065 0.00076 -0.00070
Li19 -0.00004 0.00004 -0.00007
Li20 0.00002 -0.00006 -0.00018
Li21 0.00072 0.00053 -0.00029
Li22 0.00562 0.01041 0.00378
Li23 0.00093 0.00043 0.00077
Li24 0.00003 0.00009 -0.00073
Li25 0.00180 0.01232 -0.00332
Li26 -0.00039 0.00104 -0.00135
Li27 -0.00006 -0.00005 -0.00034
Li28 0.00023 0.00013 -0.00005
Li29 0.00004 0.00015 -0.00031
Li30 -0.00004 0.00020 -0.00053
N1 -0.00062 0.00014 -0.00133
N2 0.00276 0.01250 -0.00211
N3 0.00180 0.00445 0.00401
N4 -0.00840 0.00426 -0.00081
N5 -0.00126 -0.00216 -0.00137
N6 -0.39946 -0.50222 0.20374
O1 0.00002 0.00029 0.00109
O2 -0.00007 0.00037 0.00055
O3 0.00014 0.00046 0.00071
O4 0.00019 0.00629 0.00902
O5 -0.00013 0.00069 0.00074
O6 0.00022 -0.00006 0.00085
O7 -0.00011 0.00021 0.00088
O8 -0.00069 0.00594 -0.00484
O9 -0.00003 -0.00090 0.00086
O10 -0.00007 -0.00013 0.00097
O11 0.00002 -0.00076 0.00081
O12 0.00282 -0.00514 0.00289

N6 moved by -0.00466 -0.01426 0.00000
H1 -0.00092 0.00015 -0.00257
H2 0.00212 -0.00124 0.00122
H3 0.00064 0.00117 -0.00513
H4 -0.00063 -0.00085 0.00087
H5 -0.32409 -0.11724 -0.05758
H6 0.00045 0.00132 0.00072
H7 0.00208 0.00040 -0.00127
H8 0.00129 0.00179 0.00220
H9 0.00121 0.00258 -0.00250
H10 0.00073 0.00089 0.00063
H11 -0.06060 -0.35330 0.30291
H12 -0.00084 0.00076 -0.00060
Li1 -0.00011 -0.00024 0.00073
Li2 -0.00010 0.00590 -0.00059
Li3 -0.00035 -0.00082 0.00084
Li4 -0.00002 0.00002 0.00006
Li5 -0.00142 -0.00913 0.00385
Li6 -0.00110 0.00154 0.00040
Li7 0.00007 0.00008 0.00063
Li8 -0.00066 0.00086 0.00096
Li9 0.00003 0.00006 0.00057
Li10 -0.00003 0.00014 0.00060
Li11 0.00037 0.00053 0.00052
Li12 -0.00110 -0.01211 -0.00658
Li13 0.00101 0.00179 0.00038
Li14 -0.00002 -0.00001 0.00033
Li15 -0.00016 0.00562 -0.00027
Li16 0.00128 -0.00044 -0.00184
Li17 -0.00010 -0.00009 0.00037
Li18 0.00033 -0.00035 0.00120
Li19 0.00005 -0.00016 0.00063
Li20 -0.00004 -0.00023 0.00052
Li21 -0.00025 -0.00031 0.00172
Li22 -0.00633 -0.01150 -0.00551
Li23 -0.00059 -0.00097 -0.00070
Li24 0.00001 -0.00005 0.00027
Li25 -0.00171 -0.01260 0.00265
Li26 0.00040 -0.00073 0.00170
Li27 -0.00008 -0.00005 0.00047
Li28 0.00038 -0.00050 0.00046
Li29 0.00004 -0.00007 0.00087
Li30 -0.00004 -0.00002 0.00065
N1 0.00020 -0.00052 0.00024
N2 -0.00233 -0.01364 0.00365
N3 0.00010 -0.00333 -0.00507
N4 0.00438 -0.00539 0.00233
N5 -0.00127 0.00107 0.00137
N6 0.38940 0.52634 -0.23088
O1 -0.00003 -0.00085 -0.00141
O2 -0.00006 0.00026 -0.00108
O3 0.00020 -0.00038 -0.00095
O4 0.00071 -0.00698 -0.00951
O5 0.00004 -0.00048 -0.00040
O6 0.00022 0.00004 -0.00108
O7 -0.00018 -0.00001 -0.00133
O8 0.00037 -0.00588 0.00528
O9 -0.00019 0.00103 -0.00074
O10 -0.00008 -0.00013 -0.00101
O11 -0.00011 0.00009 -0.00102
O12 -0.00276 0.00629 -0.00328

N6 moved by 0.00232 0.00234 0.01463
H1 0.00053 -0.00311 -0.00050
H2 -0.00217 -0.00058 0.00000
H3 0.00222 0.00024 0.00029
H4 -0.00154 0.00232 0.00291
H5 0.19533 0.03048 0.07435
H6 -0.00014 -0.00027 0.00264
H7 0.00313 0.00102 0.00191
H8 -0.00318 -0.00279 0.00167
H9 -0.00227 -0.00082 -0.00045
H10 0.00033 -0.00075 0.00198
H11 0.00111 -0.20163 0.19403
H12 0.00097 0.00302 0.00196
Li1 0.00023 0.00101 -0.00193
Li2 0.00049 -0.00153 0.00260
Li3 0.00030 -0.00056 -0.00360
Li4 -0.00006 0.00014 -0.00281
Li5 -0.00123 0.00321 0.01059
Li6 0.00057 -0.00056 -0.00170
Li7 0.00007 0.00001 -0.00223
Li8 0.00047 -0.00036 -0.00169
Li9 0.00007 -0.00021 -0.00227
Li10 -0.00007 -0.00013 -0.00225
Li11 -0.00040 -0.00030 -0.00173
Li12 -0.00284 0.00597 0.01520
Li13 -0.00070 -0.00034 -0.00173
Li14 -0.00002 -0.00009 -0.00254
Li15 -0.00061 -0.00094 0.00304
Li16 0.00015 0.00178 -0.00257
Li17 -0.00014 -0.00013 -0.00264
Li18 -0.00012 -0.00061 -0.00299
Li19 0.00002 0.00012 -0.00216
Li20 -0.00003 0.00002 -0.00227
Li21 0.00038 -0.00088 -0.00260
Li22 0.00270 0.00683 0.01422
Li23 0.00044 0.00094 -0.00243
Li24 0.00005 -0.00008 -0.00274
Li25 0.00717 -0.00303 0.01433
Li26 -0.00023 -0.00036 -0.00311
Li27 -0.00004 0.00006 -0.00239
Li28 -0.00012 0.00114 -0.00264
Li29 0.00001 -0.00006 -0.00227
Li30 -0.00001 0.00001 -0.00247
N1 0.00089 -0.00314 -0.00083
N2 0.00201 0.00429 -0.00511
N3 0.00195 0.00763 0.00364
N4 -0.00382 0.00146 -0.00893
N5 -0.00159 -0.00138 0.00418
N6 -0.20268 0.14743 -0.33389
O1 0.00002 0.00029 0.00470
O2 -0.00007 0.00023 0.00454
O3 0.00015 -0.00018 0.00459
O4 0.00095 0.00886 0.00623
O5 -0.00007 0.00008 0.00474
O6 0.00022 0.00002 0.00484
O7 -0.00013 0.00055 0.00458
O8 -0.00015 -0.00258 0.00079
O9 -0.00008 -0.00033 0.00540
O10 -0.00007 -0.00006 0.00495
O11 0.00005 -0.00057 0.00529
O12 0.00147 -0.00065 0.00717

N6 moved by -0.00232 -0.00234 -0.01463
H1 0.00010 0.00143 -0.00214
H2 0.00316 0.00062 0.00243
H3 -0.00116 -0.00058 -0.00266
H4 0.00054 -0.00262 -0.00003
H5 -0.19579 -0.03172 -0.08315
H6 0.00121 0.00084 -0.00011
H7 0.00106 0.00049 -0.00458
H8 0.00187 0.00329 0.00075
H9 0.00045 0.00112 -0.00183
H10 0.00073 -0.00011 -0.00062
H11 -0.00435 0.19274 -0.19659
H12 -0.00113 -0.00209 -0.00034
Li1 -0.00025 -0.00091 0.00305
Li2 0.00014 0.00233 -0.00324
Li3 -0.00011 0.00059 0.00299
Li4 0.00000 -0.00010 0.00208
Li5 0.00212 -0.00423 -0.01047
Li6 -0.00049 0.00068 0.00172
Li7 0.00007 0.00003 0.00255
Li8 -0.00039 0.00055 0.00237
Li9 0.00005 -0.00007 0.00246
Li10 -0.00005 0.00003 0.00248
Li11 -0.00006 0.00003 0.00204
Li12 0.00234 -0.00624 -0.01858
Li13 0.00033 0.00093 0.00171
Li14 -0.00003 -0.00005 0.00224
Li15 -0.00036 0.00119 -0.00275
Li16 0.00017 -0.00174 0.00258
Li17 -0.00009 0.00007 0.00236
Li18 -0.00019 0.00099 0.00344
Li19 -0.00001 -0.00024 0.00269
Li20 0.00001 -0.00031 0.00258
Li21 0.00009 0.00105 0.00398
Li22 -0.00379 -0.00828 -0.01618
Li23 -0.00009 -0.00148 0.00251
Li24 0.00000 0.00012 0.00226
Li25 -0.00752 0.00330 -0.01525
Li26 0.00023 0.00070 0.00344
Li27 -0.00010 -0.00016 0.00248
Li28 0.00073 -0.00147 0.00300
Li29 0.00007 0.00014 0.00280
Li30 -0.00007 0.00017 0.00256
N1 -0.00129 0.00265 -0.00028
N2 -0.00165 -0.00529 0.00651
N3 -0.00005 -0.00637 -0.00474
N4 -0.00024 -0.00252 0.01039
N5 -0.00086 0.00030 -0.00409
N6 0.20638 -0.13417 0.34416
O1 -0.00002 -0.00086 -0.00495
O2 -0.00006 0.00040 -0.00502
O3 0.00018 0.00025 -0.00478
O4 -0.00006 -0.00960 -0.00652
O5 -0.00002 0.00015 -0.00434
O6 0.00021 -0.00003 -0.00503
O7 -0.00016 -0.00034 -0.00499
O8 -0.00015 0.00266 -0.00027
O9 -0.00014 0.00044 -0.00524
O10 -0.00008 -0.00020 -0.00494
O11 -0.00013 -0.00009 -0.00543
O12 -0.00150 0.00175 -0.00760

O1 moved by 0.01500 0.00001 0.00000
H1 0.00030 -0.00082 -0.00134
H2 0.00055 0.00004 0.00125
H3 0.00054 -0.00016 -0.00132
H4 -0.00049 -0.00019 0.00144
H5 -0.00152 -0.00033 -0.00151
H6 0.00054 0.00029 0.00126
H7 0.00208 0.00076 -0.00133
H8 -0.00064 0.00028 0.00120
H9 -0.00087 0.00013 -0.00107
H10 0.00053 -0.00044 0.00067
H11 -0.00039 0.00096 -0.00093
H12 -0.00009 0.00045 0.00080
Li1 -0.00001 0.00003 0.00057
Li2 0.00034 0.00039 0.00036
Li3 0.01089 0.00021 0.00018
Li4 0.00003 0.00016 0.00058
Li5 0.00005 -0.00019 0.00101
Li6 0.00606 -0.00404 0.00438
Li7 0.00001 0.00010 0.00017
Li8 0.00004 0.00010 0.00035
Li9 0.01271 0.00171 0.00174
Li10 0.01197 -0.00123 -0.00078
Li11 -0.00023 -0.00013 0.00016
Li12 -0.00002 -0.00032 -0.00198
Li13 0.01079 0.00037 -0.00033
Li14 -0.00007 -0.00012 -0.00014
Li15 -0.00047 0.00021 -0.00051
Li16 0.00014 0.00086 0.00001
Li17 -0.00006 -0.00017 0.00078
Li18 -0.00016 0.00020 0.00024
Li19 0.00018 0.00151 0.00029
Li20 0.00008 -0.00149 0.00018
Li21 0.00023 0.00010 0.00073
Li22 0.00004 -0.00021 -0.00120
Li23 0.00019 -0.00134 0.00005
Li24 0.00004 0.00008 -0.00102
Li25 0.00006 -0.00031 -0.00022
Li26 0.00650 -0.00361 -0.00380
Li27 -0.00005 -0.00017 -0.00085
Li28 0.00030 -0.00018 0.00023
Li29 0.01338 0.00251 -0.00192
Li30 0.01028 0.00058 -0.00053
N1 -0.00021 -0.00020 -0.00056
N2 0.00050 -0.00059 0.00078
N3 0.00095 0.00056 -0.00056
N4 -0.00208 -0.00051 0.00076
N5 -0.00127 -0.00055 -0.00002
N6 0.00113 0.00073 0.00121
O1 -0.13124 0.00273 0.00138
O2 -0.00252 0.00032 -0.00028
O3 0.00013 0.00002 -0.00014
O4 0.01395 -0.00002 -0.00003
O5 0.01444 0.00000 -0.00001
O6 -0.00222 -0.00008 -0.00005
O7 -0.00018 0.00011 -0.00023
O8 -0.00267 0.00042 -0.00008
O9 0.01436 0.00017 0.00019
O10 0.01526 -0.00009 -0.00021
O11 0.00026 -0.00033 -0.00012
O12 -0.00255 0.00086 0.00002

O1 moved by -0.01500 -0.00001 0.00000
H1 0.00031 -0.00083 -0.00134
H2 0.00055 0.00004 0.00125
H3 0.00051 -0.00017 -0.00115
H4 -0.00048 -0.00019 0.00143
H5 -0.00153 -0.00031 -0.00148
H6 0.00054 0.00028 0.00126
H7 0.00207 0.00078 -0.00136
H8 -0.00063 0.00028 0.00120
H9 -0.00091 0.00012 -0.00123
H10 0.00053 -0.00044 0.00066
H11 -0.00038 0.00095 -0.00093
H12 -0.00009 0.00045 0.00080
Li1 -0.00001 0.00004 0.00060
Li2 0.00026 0.00045 -0.00099
Li3 -0.01123 0.00036 -0.00022
Li4 -0.00005 -0.00011 -0.00127
Li5 0.00005 -0.00034 -0.00032
Li6 -0.00653 0.00378 -0.00393
Li7 0.00013 -0.00005 0.00018
Li8 0.00004 0.00010 0.00035
Li9 -0.01327 -0.00268 -0.00214
Li10 -0.01142 0.00049 0.00047
Li11 -0.00023 -0.00014 0.00016
Li12 -0.00002 -0.00031 -0.00198
Li13 -0.01061 -0.00031 0.00087
Li14 0.00003 -0.00003 -0.00013
Li15 -0.00047 0.00006 0.00080
Li16 0.00017 -0.00084 0.00000
Li17 -0.00014 0.00010 -0.00103
Li18 -0.00016 0.00020 0.00027
Li19 -0.00017 -0.00163 0.00030
Li20 -0.00011 0.00119 0.00019
Li21 0.00023 0.00010 0.00070
Li22 -0.00004 -0.00015 0.00015
Li23 0.00015 0.00078 0.00003
Li24 -0.00002 -0.00006 0.00057
Li25 0.00025 -0.00020 -0.00022
Li26 -0.00596 0.00434 0.00457
Li27 -0.00011 0.00008 0.00098
Li28 0.00030 -0.00018 0.00019
Li29 -0.01262 -0.00174 0.00186
Li30 -0.01099 0.00017 0.00013
N1 -0.00021 -0.00019 -0.00056
N2 -0.00001 -0.00037 0.00078
N3 0.00095 0.00056 -0.00056
N4 -0.00205 -0.00057 0.00081
N5 -0.00128 -0.00055 -0.00002
N6 0.00116 0.00067 0.00116
O1 0.13125 -0.00329 -0.00109
O2 0.00239 0.00039 -0.00021
O3 0.00021 0.00004 -0.00012
O4 -0.01306 -0.00073 -0.00007
O5 -0.01452 -0.00002 0.00034
O6 0.00265 -0.00002 -0.00015
O7 -0.00010 0.00011 -0.00024
O8 0.00239 -0.00023 0.00051
O9 -0.01459 0.00020 -0.00011
O10 -0.01540 -0.00017 -0.00013
O11 -0.00035 -0.00034 -0.00011
O12 0.00252 0.00019 -0.00057

O1 moved by 0.00466 0.01426 0.00000
H1 0.00020 -0.00071 -0.00138
H2 0.00053 0.00002 0.00122
H3 0.00052 -0.00014 -0.00137
H4 -0.00051 -0.00014 0.00145
H5 -0.00134 -0.00060 -0.00159
H6 0.00054 0.00027 0.00129
H7 0.00226 0.00049 -0.00124
H8 -0.00066 0.00027 0.00122
H9 -0.00090 0.00014 -0.00102
H10 0.00053 -0.00044 0.00065
H11 -0.00049 0.00108 -0.00088
H12 -0.00008 0.00049 0.00077
Li1 0.00002 0.00021 0.00035
Li2 -0.00060 0.00163 0.00139
Li3 0.00306 0.01483 -0.00162
Li4 0.00092 0.00128 -0.00190
Li5 0.00104 0.00092 -0.00120
Li6 -0.00179 0.00936 0.00690
Li7 0.00173 -0.00246 0.00019
Li8 0.00009 -0.00024 0.00037
Li9 0.00605 0.01678 0.00056
Li10 0.00248 0.01508 -0.00111
Li11 -0.00029 -0.00048 0.00015
Li12 -0.00004 -0.00053 -0.00197
Li13 0.00331 0.01459 0.00186
Li14 -0.00169 -0.00254 -0.00013
Li15 0.00049 0.00128 0.00168
Li16 0.00039 -0.00694 0.00001
Li17 -0.00104 0.00116 0.00199
Li18 -0.00018 0.00035 0.00046
Li19 0.00057 -0.00880 0.00032
Li20 -0.00043 -0.00939 0.00021
Li21 0.00023 0.00023 0.00089
Li22 -0.00093 0.00108 -0.00224
Li23 0.00007 -0.00894 0.00004
Li24 0.00094 0.00125 0.00123
Li25 -0.00145 -0.00280 -0.00023
Li26 -0.00127 0.01008 -0.00617
Li27 -0.00099 0.00113 -0.00204
Li28 0.00028 0.00000 0.00001
Li29 0.00715 0.01798 -0.00120
Li30 0.00292 0.01476 0.00171
N1 -0.00019 -0.00020 -0.00049
N2 0.00049 -0.00182 0.00078
N3 0.00095 0.00063 -0.00066
N4 -0.00182 -0.00002 0.00033
N5 -0.00127 -0.00061 0.00003
N6 0.00139 0.00119 0.00163
O1 -0.03792 -0.13563 -0.00047
O2 -0.00080 0.01001 0.01083
O3 0.00015 0.00093 0.00049
O4 0.00439 -0.00895 -0.00021
O5 0.00437 0.01725 -0.00022
O6 -0.00051 0.00958 -0.01133
O7 -0.00016 0.00094 -0.00086
O8 -0.00007 0.00922 -0.01143
O9 0.00443 0.01725 0.00040
O10 0.00470 -0.00914 0.00002
O11 0.00005 -0.00185 -0.00011
O12 0.00003 0.00973 0.01157

O1 moved by -0.00466 -0.01426 0.00000
H1 0.00041 -0.00094 -0.00129
H2 0.00058 0.00006 0.00128
H3 0.00053 -0.00019 -0.00110
H4 -0.00046 -0.00024 0.00142
H5 -0.00171 -0.00004 -0.00139
H6 0.00055 0.00029 0.00122
H7 0.00189 0.00104 -0.00145
H8 -0.00061 0.00029 0.00117
H9 -0.00088 0.00010 -0.00127
H10 0.00053 -0.00045 0.00068
H11 -0.00027 0.00083 -0.00097
H12 -0.00010 0.00042 0.00083
Li1 -0.00004 -0.00015 0.00082
Li2 0.00123 -0.00084 -0.00203
Li3 -0.00313 -0.01454 0.00129
Li4 -0.00097 -0.00127 0.00120
Li5 -0.00091 -0.00141 0.00190
Li6 0.00124 -0.00993 -0.00626
Li7 -0.00159 0.00251 0.00018
Li8 -0.00002 0.00043 0.00033
Li9 -0.00705 -0.01815 -0.00138
Li10 -0.00233 -0.01544 0.00115
Li11 -0.00017 0.00021 0.00018
Li12 0.00000 -0.00011 -0.00199
Li13 -0.00342 -0.01426 -0.00160
Li14 0.00165 0.00240 -0.00012
Li15 -0.00146 -0.00105 -0.00139
Li16 -0.00008 0.00696 0.00000
Li17 0.00080 -0.00118 -0.00224
Li18 -0.00014 0.00006 0.00005
Li19 -0.00057 0.00868 0.00029
Li20 0.00041 0.00909 0.00019
Li21 0.00023 -0.00002 0.00054
Li22 0.00089 -0.00140 0.00119
Li23 0.00028 0.00838 0.00003
Li24 -0.00089 -0.00118 -0.00169
Li25 0.00176 0.00229 -0.00023
Li26 0.00190 -0.00904 0.00714
Li27 0.00086 -0.00126 0.00217
Li28 0.00033 -0.00037 0.00041
Li29 -0.00595 -0.01680 0.00071
Li30 -0.00326 -0.01433 -0.00179
N1 -0.00023 -0.00018 -0.00064
N2 0.00000 0.00086 0.00077
N3 0.00095 0.00049 -0.00046
N4 -0.00231 -0.00104 0.00124
N5 -0.00128 -0.00049 -0.00007
N6 0.00090 0.00019 0.00074
O1 0.03792 0.13504 0.00103
O2 0.00069 -0.00936 -0.01151
O3 0.00019 -0.00083 -0.00076
O4 -0.00350 0.00820 -0.00024
O5 -0.00461 -0.01704 0.00055
O6 0.00093 -0.00961 0.01094
O7 -0.00012 -0.00076 0.00038
O8 -0.00020 -0.00909 0.01205
O9 -0.00450 -0.01710 -0.00032
O10 -0.00485 0.00888 0.00003
O11 -0.00014 0.00119 -0.00011
O12 -0.00007 -0.00863 -0.01193

O1 moved by 0.00232 0.00234 0.01463
H1 0.00020 0.00009 -0.00194
H2 0.00079 0.00017 0.00049
H3 -0.00017 -0.00002 -0.00122
H4 -0.00089 -0.00052 0.00104
H5 -0.00101 -0.00046 -0.00236
H6 0.00093 0.00063 0.00088
H7 0.00162 0.00081 -0.00217
H8 -0.00087 0.00018 0.00046
H9 -0.00020 -0.00001 -0.00106
H10 0.00056 -0.00083 -0.00001
H11 -0.00031 0.00007 -0.00151
H12 -0.00014 0.00080 0.00012
Li1 -0.00016 -0.00045 -0.00282
Li2 0.00038 0.00225 -0.00422
Li3 0.00102 0.00156 0.01851
Li4 0.00050 -0.00184 -0.00502
Li5 0.00033 -0.00157 -0.00398
Li6 0.00391 0.00637 0.01594
Li7 0.00033 -0.00036 -0.00161
Li8 0.00017 -0.00005 -0.00278
Li9 0.00447 0.00288 0.02092
Li10 0.00046 0.00135 0.01951
Li11 -0.00003 0.00005 -0.00300
Li12 -0.00002 -0.00033 -0.00536
Li13 0.00184 0.00397 0.01879
Li14 -0.00029 -0.00048 -0.00201
Li15 -0.00041 0.00183 -0.00381
Li16 0.00020 -0.00104 0.00518
Li17 0.00011 0.00222 -0.00421
Li18 -0.00009 0.00047 -0.00326
Li19 0.00012 -0.00132 0.00646
Li20 -0.00008 -0.00179 0.00622
Li21 0.00015 0.00035 -0.00254
Li22 -0.00037 -0.00162 -0.00514
Li23 0.00014 -0.00181 0.00592
Li24 -0.00009 0.00218 -0.00447
Li25 -0.00012 -0.00068 -0.00271
Li26 -0.00290 -0.00362 0.01327
Li27 -0.00058 -0.00196 -0.00490
Li28 0.00010 -0.00030 -0.00316
Li29 0.00010 0.00283 0.02073
Li30 0.00174 0.00449 0.01891
N1 -0.00018 -0.00010 0.00375
N2 0.00031 -0.00070 0.00476
N3 0.00124 0.00098 0.00397
N4 -0.00168 -0.00185 0.00535
N5 -0.00154 -0.00106 0.00464
N6 0.00083 0.00218 0.00592
O1 -0.01844 -0.02327 -0.14293
O2 -0.00044 0.01340 0.00442
O3 0.00016 0.00082 0.00616
O4 0.00254 -0.00175 0.00982
O5 0.00231 0.00273 -0.01757
O6 -0.00017 -0.00990 0.00094
O7 -0.00012 -0.00045 0.00581
O8 -0.00094 -0.01010 0.00176
O9 0.00207 0.00301 -0.01755
O10 0.00219 -0.00159 0.00985
O11 -0.00003 -0.00055 0.00748
O12 0.00026 0.01386 0.00521

O1 moved by -0.00232 -0.00234 -0.01463
H1 0.00041 -0.00174 -0.00074
H2 0.00032 -0.00009 0.00201
H3 0.00122 -0.00031 -0.00125
H4 -0.00008 0.00015 0.00183
H5 -0.00204 -0.00019 -0.00063
H6 0.00016 -0.00006 0.00163
H7 0.00254 0.00072 -0.00052
H8 -0.00039 0.00038 0.00193
H9 -0.00158 0.00026 -0.00123
H10 0.00050 -0.00004 0.00134
H11 -0.00046 0.00184 -0.00034
H12 -0.00003 0.00010 0.00147
Li1 0.00013 0.00052 0.00400
Li2 0.00025 -0.00141 0.00357
Li3 -0.00140 -0.00095 -0.01850
Li4 -0.00057 0.00190 0.00436
Li5 -0.00020 0.00104 0.00466
Li6 -0.00405 -0.00644 -0.01561
Li7 -0.00019 0.00041 0.00196
Li8 -0.00010 0.00024 0.00348
Li9 -0.00538 -0.00420 -0.02161
Li10 -0.00004 -0.00196 -0.01972
Li11 -0.00043 -0.00032 0.00333
Li12 -0.00002 -0.00030 0.00141
Li13 -0.00166 -0.00395 -0.01820
Li14 0.00025 0.00034 0.00174
Li15 -0.00056 -0.00155 0.00409
Li16 0.00012 0.00105 -0.00507
Li17 -0.00035 -0.00230 0.00397
Li18 -0.00023 -0.00007 0.00377
Li19 -0.00012 0.00121 -0.00595
Li20 0.00006 0.00151 -0.00594
Li21 0.00031 -0.00015 0.00398
Li22 0.00033 0.00126 0.00406
Li23 0.00019 0.00123 -0.00575
Li24 0.00014 -0.00217 0.00404
Li25 0.00042 0.00016 0.00226
Li26 0.00357 0.00461 -0.01212
Li27 0.00046 0.00188 0.00507
Li28 0.00051 -0.00006 0.00358
Li29 0.00022 -0.00252 -0.02034
Li30 -0.00231 -0.00382 -0.01925
N1 -0.00024 -0.00029 -0.00488
N2 0.00018 -0.00026 -0.00320
N3 0.00066 0.00013 -0.00509
N4 -0.00244 0.00077 -0.00379
N5 -0.00101 -0.00004 -0.00468
N6 0.00145 -0.00078 -0.00355
O1 0.01882 0.02303 0.14246
O2 0.00032 -0.01295 -0.00497
O3 0.00018 -0.00075 -0.00643
O4 -0.00158 0.00098 -0.01015
O5 -0.00241 -0.00238 0.01792
O6 0.00061 0.00996 -0.00112
O7 -0.00017 0.00065 -0.00628
O8 0.00064 0.01013 -0.00134
O9 -0.00228 -0.00301 0.01761
O10 -0.00243 0.00136 -0.00993
O11 -0.00006 -0.00011 -0.00773
O12 -0.00029 -0.01256 -0.00568

O2 moved by 0.01500 0.00001 0.00000
H1 0.00031 -0.00083 -0.00134
H2 0.00055 0.00004 0.00124
H3 0.00052 -0.00017 -0.00123
H4 -0.00047 -0.00020 0.00138
H5 -0.00152 -0.00032 -0.00149
H6 0.00056 0.00027 0.00131
H7 0.00208 0.00077 -0.00134
H8 -0.00064 0.00028 0.00120
H9 -0.00089 0.00012 -0.00115
H10 0.00053 -0.00045 0.00066
H11 -0.00038 0.00096 -0.00093
H12 -0.00009 0.00045 0.00081
Li1 0.00001 -0.00010 0.00154
Li2 0.00032 0.00041 -0.00033
Li3 0.00005 0.00006 -0.00029
Li4 0.01244 0.00161 -0.00176
Li5 0.00006 -0.00026 0.00035
Li6 0.00008 0.00007 0.00067
Li7 0.01348 -0.00284 -0.00250
Li8 0.00007 0.00019 0.00124
Li9 0.00826 0.00247 0.00268
Li10 0.00898 -0.00176 -0.00168
Li11 -0.00020 -0.00027 -0.00078
Li12 -0.00002 -0.00032 -0.00197
Li13 -0.00014 0.00026 -0.00071
Li14 0.01231 0.00142 0.00115
Li15 -0.00048 0.00013 0.00017
Li16 0.00016 -0.00009 -0.00018
Li17 0.00007 -0.00143 -0.00013
Li18 -0.00020 0.00015 0.00026
Li19 0.00474 0.00552 -0.00565
Li20 0.00822 -0.00284 0.00300
Li21 0.00018 0.00013 0.00072
Li22 -0.00001 -0.00017 -0.00052
Li23 0.00020 -0.00028 0.00072
Li24 0.00006 0.00134 -0.00023
Li25 0.00016 -0.00025 -0.00023
Li26 -0.00003 0.00015 0.00019
Li27 0.01111 -0.00038 0.00041
Li28 0.00035 -0.00011 -0.00063
Li29 0.00011 -0.00113 0.00028
Li30 -0.00006 0.00127 0.00006
N1 0.00005 -0.00007 -0.00057
N2 0.00025 -0.00048 0.00078
N3 0.00092 0.00056 -0.00057
N4 -0.00206 -0.00053 0.00078
N5 -0.00130 -0.00055 -0.00002
N6 0.00114 0.00069 0.00118
O1 -0.00246 -0.00030 -0.00019
O2 -0.12973 -0.00352 0.00408
O3 0.01575 -0.00003 -0.00012
O4 0.00041 -0.00039 -0.00018
O5 0.01489 0.00003 0.00024
O6 0.01410 0.00040 -0.00022
O7 -0.00236 0.00006 -0.00030
O8 0.00018 0.00005 0.00027
O9 -0.00237 0.00005 0.00011
O10 0.01391 0.00015 -0.00002
O11 -0.00227 -0.00038 -0.00006
O12 -0.00005 0.00057 -0.00025

O2 moved by -0.01500 -0.00001 0.00000
H1 0.00030 -0.00083 -0.00134
H2 0.00056 0.00004 0.00125
H3 0.00052 -0.00016 -0.00124
H4 -0.00049 -0.00018 0.00149
H5 -0.00152 -0.00032 -0.00149
H6 0.00053 0.00030 0.00121
H7 0.00208 0.00077 -0.00134
H8 -0.00064 0.00028 0.00119
H9 -0.00089 0.00012 -0.00115
H10 0.00053 -0.00044 0.00068
H11 -0.00038 0.00095 -0.00093
H12 -0.00009 0.00046 0.00079
Li1 -0.00001 0.00016 -0.00037
Li2 0.00031 0.00041 -0.00031
Li3 0.00014 -0.00002 -0.00028
Li4 -0.01183 -0.00093 0.00048
Li5 0.00006 -0.00026 0.00034
Li6 -0.00002 0.00004 -0.00062
Li7 -0.01263 0.00217 0.00222
Li8 0.00003 0.00003 -0.00054
Li9 -0.00868 -0.00229 -0.00200
Li10 -0.00855 0.00214 0.00242
Li11 -0.00028 0.00001 0.00111
Li12 -0.00002 -0.00032 -0.00198
Li13 -0.00020 0.00032 0.00073
Li14 -0.01302 -0.00223 -0.00203
Li15 -0.00048 0.00012 0.00011
Li16 0.00016 0.00013 0.00023
Li17 -0.00030 0.00138 -0.00010
Li18 -0.00012 0.00025 0.00024
Li19 -0.00431 -0.00590 0.00652
Li20 -0.00875 0.00211 -0.00222
Li21 0.00028 0.00007 0.00071
Li22 -0.00001 -0.00017 -0.00053
Li23 0.00012 -0.00027 -0.00061
Li24 -0.00002 -0.00130 -0.00019
Li25 0.00015 -0.00025 -0.00022
Li26 0.00003 0.00019 0.00019
Li27 -0.01190 0.00090 -0.00086
Li28 0.00024 -0.00026 0.00105
Li29 -0.00003 0.00122 0.00026
Li30 -0.00002 -0.00109 0.00004
N1 -0.00047 -0.00031 -0.00056
N2 0.00024 -0.00048 0.00078
N3 0.00098 0.00054 -0.00055
N4 -0.00206 -0.00054 0.00079
N5 -0.00125 -0.00054 -0.00002
N6 0.00114 0.00070 0.00119
O1 0.00246 -0.00035 -0.00020
O2 0.12958 0.00406 -0.00382
O3 -0.01541 0.00011 -0.00043
O4 0.00048 -0.00035 -0.00017
O5 -0.01497 0.00020 0.00035
O6 -0.01366 -0.00065 -0.00006
O7 0.00207 0.00021 -0.00011
O8 -0.00047 0.00005 0.00023
O9 0.00214 0.00014 -0.00009
O10 -0.01406 -0.00017 -0.00004
O11 0.00218 -0.00036 -0.00011
O12 0.00002 0.00054 -0.00024

O2 moved by 0.00466 0.01426 0.00000
H1 0.00030 -0.00079 -0.00137
H2 0.00046 -0.00016 0.00132
H3 0.00052 -0.00016 -0.00122
H4 -0.00046 -0.00017 0.00158
H5 -0.00154 -0.00033 -0.00147
H6 0.00057 0.00030 0.00110
H7 0.00207 0.00076 -0.00135
H8 -0.00073 0.00009 0.00113
H9 -0.00087 0.00015 -0.00114
H10 0.00075 -0.00020 0.00062
H11 -0.00039 0.00098 -0.00095
H12 0.00013 0.00069 0.00083
Li1 -0.00087 0.00129 0.00273
Li2 0.00033 0.00054 -0.00049
Li3 0.00189 -0.00237 -0.00033
Li4 0.00603 0.01682 -0.00070
Li5 0.00009 -0.00054 0.00041
Li6 0.00098 0.00122 -0.00135
Li7 0.00133 0.01606 -0.00004
Li8 0.00099 0.00120 -0.00114
Li9 0.00452 0.01300 -0.00282
Li10 0.00144 0.01239 -0.00365
Li11 -0.00107 0.00109 -0.00202
Li12 -0.00004 -0.00049 -0.00197
Li13 -0.00110 0.00152 -0.00188
Li14 0.00569 0.01642 -0.00022
Li15 -0.00050 0.00027 -0.00001
Li16 0.00089 0.00101 0.00113
Li17 -0.00041 -0.00919 -0.00010
Li18 -0.00174 -0.00212 0.00025
Li19 0.00651 0.00985 0.00579
Li20 0.00044 0.01067 0.00532
Li21 0.00188 -0.00202 0.00071
Li22 -0.00002 -0.00044 -0.00051
Li23 -0.00072 0.00090 0.00189
Li24 0.00036 -0.00806 -0.00021
Li25 0.00016 -0.00012 -0.00007
Li26 -0.00184 -0.00221 0.00012
Li27 0.00222 0.01515 0.00109
Li28 0.00127 0.00094 0.00166
Li29 -0.00023 -0.00859 0.00030
Li30 0.00026 -0.00789 0.00008
N1 -0.00037 -0.00141 -0.00055
N2 0.00023 -0.00048 0.00082
N3 0.00078 0.00117 -0.00018
N4 -0.00205 -0.00058 0.00085
N5 -0.00144 0.00005 -0.00040
N6 0.00115 0.00075 0.00109
O1 -0.00081 0.00941 0.01119
O2 -0.04394 -0.13101 -0.00487
O3 0.00506 -0.00912 0.00001
O4 0.00047 0.00047 0.00040
O5 0.00467 -0.00887 0.00016
O6 0.00495 0.01753 0.00015
O7 -0.00101 0.00929 0.01015
O8 -0.00005 -0.00147 0.00035
O9 -0.00102 0.00947 -0.01062
O10 0.00447 0.01717 -0.00030
O11 -0.00090 0.00877 -0.01064
O12 0.00007 0.00154 -0.00080

O2 moved by -0.00466 -0.01426 0.00000
H1 0.00031 -0.00086 -0.00131
H2 0.00065 0.00023 0.00118
H3 0.00053 -0.00016 -0.00125
H4 -0.00051 -0.00020 0.00129
H5 -0.00151 -0.00032 -0.00151
H6 0.00052 0.00026 0.00142
H7 0.00208 0.00077 -0.00133
H8 -0.00054 0.00047 0.00126
H9 -0.00091 0.00009 -0.00116
H10 0.00031 -0.00068 0.00071
H11 -0.00038 0.00093 -0.00091
H12 -0.00030 0.00022 0.00076
Li1 0.00084 -0.00119 -0.00157
Li2 0.00030 0.00028 -0.00015
Li3 -0.00170 0.00240 -0.00025
Li4 -0.00504 -0.01575 -0.00096
Li5 0.00003 0.00002 0.00027
Li6 -0.00089 -0.00107 0.00141
Li7 -0.00089 -0.01627 0.00016
Li8 -0.00093 -0.00104 0.00183
Li9 -0.00460 -0.01302 0.00325
Li10 -0.00080 -0.01168 0.00466
Li11 0.00062 -0.00140 0.00234
Li12 0.00000 -0.00015 -0.00198
Li13 0.00073 -0.00089 0.00190
Li14 -0.00682 -0.01766 -0.00107
Li15 -0.00047 -0.00001 0.00030
Li16 -0.00059 -0.00102 -0.00107
Li17 0.00019 0.00914 -0.00010
Li18 0.00142 0.00253 0.00027
Li19 -0.00637 -0.01022 -0.00506
Li20 -0.00118 -0.01176 -0.00425
Li21 -0.00141 0.00222 0.00073
Li22 -0.00001 0.00009 -0.00055
Li23 0.00107 -0.00149 -0.00177
Li24 -0.00032 0.00810 -0.00019
Li25 0.00015 -0.00039 -0.00038
Li26 0.00184 0.00255 0.00025
Li27 -0.00263 -0.01499 -0.00118
Li28 -0.00065 -0.00127 -0.00125
Li29 0.00031 0.00868 0.00022
Li30 -0.00034 0.00808 0.00001
N1 -0.00005 0.00102 -0.00057
N2 0.00026 -0.00048 0.00074
N3 0.00111 -0.00005 -0.00095
N4 -0.00207 -0.00049 0.00072
N5 -0.00111 -0.00117 0.00036
N6 0.00114 0.00064 0.00128
O1 0.00079 -0.01000 -0.01139
O2 0.04385 0.13167 0.00498
O3 -0.00472 0.00920 -0.00015
O4 0.00042 -0.00124 -0.00073
O5 -0.00475 0.00909 0.00005
O6 -0.00467 -0.01758 -0.00042
O7 0.00074 -0.00907 -0.01074
O8 -0.00024 0.00157 0.00012
O9 0.00081 -0.00933 0.01082
O10 -0.00447 -0.01741 0.00024
O11 0.00079 -0.00945 0.01029
O12 -0.00010 -0.00039 0.00033

O2 moved by 0.00232 0.00234 0.01463
H1 0.00024 0.00000 -0.00176
H2 0.00076 0.00008 0.00051
H3 -0.00011 0.00013 -0.00132
H4 -0.00096 -0.00024 0.00129
H5 -0.00103 -0.00040 -0.00237
H6 0.00103 0.00035 0.00108
H7 0.00154 0.00089 -0.00224
H8 -0.00087 0.00018 0.00044
H9 -0.00026 -0.00017 -0.00125
H10 0.00056 -0.00093 -0.00019
H11 -0.00029 0.00011 -0.00136
H12 -0.00005 0.00100 -0.00004
Li1 0.00004 0.00209 -0.00369
Li2 0.00049 0.00021 -0.00376
Li3 0.00041 -0.00036 -0.00235
Li4 0.00039 0.00347 0.01972
Li5 -0.00002 -0.00013 -0.00294
Li6 0.00033 -0.00164 -0.00433
Li7 -0.00075 0.00245 0.02084
Li8 0.00067 -0.00191 -0.00421
Li9 0.00319 -0.00144 0.01642
Li10 0.00009 -0.00136 0.01641
Li11 -0.00055 -0.00186 -0.00500
Li12 -0.00002 -0.00032 -0.00536
Li13 -0.00050 -0.00150 -0.00482
Li14 0.00412 0.00233 0.02039
Li15 -0.00050 -0.00027 -0.00342
Li16 0.00044 0.00159 -0.00381
Li17 -0.00017 -0.00164 0.00573
Li18 -0.00041 -0.00017 -0.00172
Li19 -0.00386 0.00997 0.01131
Li20 0.00260 0.00539 0.01730
Li21 0.00048 -0.00022 -0.00136
Li22 -0.00008 -0.00026 -0.00372
Li23 0.00015 0.00185 -0.00384
Li24 0.00011 -0.00113 0.00557
Li25 0.00024 0.00004 -0.00384
Li26 -0.00037 -0.00023 -0.00192
Li27 0.00254 0.00370 0.01980
Li28 0.00003 0.00213 -0.00405
Li29 -0.00006 -0.00153 0.00604
Li30 0.00006 -0.00114 0.00589
N1 -0.00020 -0.00037 0.00428
N2 0.00023 -0.00036 0.00456
N3 0.00117 0.00167 0.00393
N4 -0.00178 -0.00155 0.00558
N5 -0.00155 -0.00148 0.00435
N6 0.00083 0.00164 0.00585
O1 -0.00043 0.01287 0.00455
O2 -0.01672 -0.02801 -0.13855
O3 0.00268 -0.00146 0.00986
O4 0.00046 0.00044 0.00628
O5 0.00228 -0.00108 0.01015
O6 0.00255 0.00283 -0.01755
O7 -0.00054 0.01232 0.00429
O8 -0.00029 0.00012 0.00796
O9 -0.00040 -0.00926 0.00091
O10 0.00212 0.00243 -0.01757
O11 -0.00039 -0.00964 0.00117
O12 0.00017 -0.00010 0.00574

O2 moved by -0.00232 -0.00234 -0.01463
H1 0.00037 -0.00165 -0.00092
H2 0.00035 -0.00001 0.00199
H3 0.00116 -0.00046 -0.00115
H4 -0.00001 -0.00013 0.00157
H5 -0.00201 -0.00025 -0.00061
H6 0.00006 0.00022 0.00143
H7 0.00261 0.00064 -0.00044
H8 -0.00040 0.00038 0.00195
H9 -0.00152 0.00041 -0.00105
H10 0.00050 0.00005 0.00153
H11 -0.00047 0.00179 -0.00049
H12 -0.00013 -0.00009 0.00164
Li1 -0.00008 -0.00205 0.00487
Li2 0.00014 0.00061 0.00312
Li3 -0.00021 0.00039 0.00178
Li4 -0.00021 -0.00321 -0.02061
Li5 0.00013 -0.00039 0.00363
Li6 -0.00024 0.00175 0.00437
Li7 0.00145 -0.00293 -0.02092
Li8 -0.00062 0.00213 0.00494
Li9 -0.00353 0.00163 -0.01566
Li10 0.00060 0.00207 -0.01528
Li11 0.00011 0.00162 0.00538
Li12 -0.00002 -0.00031 0.00140
Li13 0.00012 0.00208 0.00481
Li14 -0.00518 -0.00349 -0.02156
Li15 -0.00047 0.00053 0.00371
Li16 -0.00013 -0.00155 0.00386
Li17 -0.00005 0.00160 -0.00603
Li18 0.00010 0.00058 0.00221
Li19 0.00420 -0.01038 -0.01025
Li20 -0.00285 -0.00591 -0.01668
Li21 -0.00003 0.00043 0.00278
Li22 0.00005 -0.00009 0.00267
Li23 0.00020 -0.00239 0.00394
Li24 -0.00007 0.00118 -0.00608
Li25 0.00007 -0.00054 0.00339
Li26 0.00037 0.00057 0.00231
Li27 -0.00321 -0.00328 -0.02016
Li28 0.00059 -0.00251 0.00448
Li29 0.00014 0.00160 -0.00541
Li30 -0.00014 0.00131 -0.00571
N1 -0.00022 -0.00001 -0.00542
N2 0.00026 -0.00060 -0.00301
N3 0.00072 -0.00057 -0.00505
N4 -0.00234 0.00048 -0.00401
N5 -0.00100 0.00038 -0.00439
N6 0.00146 -0.00025 -0.00348
O1 0.00042 -0.01328 -0.00488
O2 0.01688 0.02868 0.13784
O3 -0.00243 0.00156 -0.01014
O4 0.00043 -0.00119 -0.00662
O5 -0.00229 0.00129 -0.00982
O6 -0.00213 -0.00274 0.01732
O7 0.00026 -0.01229 -0.00477
O8 0.00000 -0.00002 -0.00746
O9 0.00017 0.00932 -0.00091
O10 -0.00226 -0.00281 0.01750
O11 0.00031 0.00905 -0.00133
O12 -0.00020 0.00122 -0.00623

O3 moved by 0.01500 0.00001 0.00000
H1 0.00036 -0.00081 -0.00132
H2 0.00054 0.00022 0.00094
H3 0.00053 -0.00022 -0.00120
H4 -0.00003 -0.00120 -0.00096
H5 -0.00154 -0.00033 -0.00148
H6 0.00103 -0.00073 0.00358
H7 0.00206 0.00076 -0.00136
H8 -0.00064 0.00047 0.00152
H9 -0.00089 0.00007 -0.00118
H10 0.00067 -0.00050 0.00018
H11 -0.00033 0.00097 -0.00095
H12 0.00006 0.00040 0.00126
Li1 0.01006 -0.00077 0.00053
Li2 0.00031 0.00041 -0.00032
Li3 0.00010 0.00002 -0.00029
Li4 0.00788 0.00276 0.00235
Li5 0.00006 -0.00026 0.00034
Li6 0.00004 0.00006 0.00004
Li7 0.00694 -0.00391 0.00415
Li8 0.01356 0.00126 0.00267
Li9 0.00012 -0.00016 -0.00052
Li10 -0.00007 -0.00006 0.00082
Li11 0.01073 -0.00176 -0.00057
Li12 0.00005 -0.00027 -0.00198
Li13 -0.00018 0.00029 -0.00001
Li14 0.00820 0.00260 -0.00273
Li15 -0.00049 0.00013 0.00014
Li16 0.00016 0.00001 0.00002
Li17 -0.00022 0.00115 -0.00014
Li18 -0.00014 0.00154 0.00026
Li19 0.00001 0.00001 0.00072
Li20 0.00003 -0.00014 -0.00046
Li21 0.00047 -0.00125 0.00073
Li22 -0.00001 -0.00018 -0.00053
Li23 0.00017 -0.00028 0.00006
Li24 0.00017 -0.00121 -0.00024
Li25 0.00016 -0.00026 -0.00023
Li26 0.00000 0.00018 0.00019
Li27 0.00912 -0.00193 -0.00175
Li28 0.01356 0.00058 -0.00173
Li29 -0.00002 0.00008 0.00029
Li30 -0.00005 0.00008 0.00007
N1 0.01361 0.00506 -0.00062
N2 0.00030 -0.00041 0.00078
N3 -0.00092 0.00008 -0.00096
N4 -0.00211 -0.00056 0.00079
N5 -0.00312 -0.00107 0.00043
N6 0.00110 0.00068 0.00118
O1 -0.00004 -0.00028 -0.00017
O2 0.01551 0.00036 0.00000
O3 -0.13006 -0.00260 -0.00199
O4 0.00045 -0.00038 -0.00017
O5 0.00027 0.00013 0.00016
O6 -0.00220 -0.00006 -0.00006
O7 0.01362 0.00056 -0.00048
O8 -0.00014 0.00005 0.00025
O9 -0.00015 0.00003 0.00004
O10 -0.00258 -0.00028 -0.00020
O11 0.01379 0.00041 0.00020
O12 -0.00002 0.00056 -0.00024

O3 moved by -0.01500 -0.00001 0.00000
H1 0.00025 -0.00084 -0.00135
H2 0.00056 -0.00016 0.00157
H3 0.00052 -0.00011 -0.00126
H4 -0.00096 0.00083 0.00378
H5 -0.00151 -0.00032 -0.00151
H6 0.00007 0.00129 -0.00112
H7 0.00209 0.00078 -0.00133
H8 -0.00062 0.00010 0.00089
H9 -0.00089 0.00018 -0.00112
H10 0.00038 -0.00039 0.00114
H11 -0.00043 0.00094 -0.00091
H12 -0.00022 0.00051 0.00032
Li1 -0.01082 0.00147 0.00004
Li2 0.00031 0.00041 -0.00032
Li3 0.00010 0.00001 -0.00028
Li4 -0.00848 -0.00227 -0.00258
Li5 0.00006 -0.00026 0.00034
Li6 0.00004 0.00006 0.00001
Li7 -0.00729 0.00358 -0.00340
Li8 -0.01411 -0.00173 -0.00257
Li9 0.00002 -0.00013 0.00075
Li10 -0.00008 -0.00005 -0.00055
Li11 -0.01045 0.00085 0.00030
Li12 -0.00009 -0.00036 -0.00198
Li13 -0.00018 0.00030 0.00002
Li14 -0.00771 -0.00319 0.00291
Li15 -0.00048 0.00012 0.00015
Li16 0.00016 0.00001 0.00003
Li17 -0.00001 -0.00120 -0.00014
Li18 -0.00018 -0.00113 0.00027
Li19 -0.00002 -0.00011 -0.00015
Li20 -0.00003 -0.00014 0.00081
Li21 -0.00001 0.00145 0.00073
Li22 -0.00001 -0.00017 -0.00052
Li23 0.00017 -0.00028 0.00005
Li24 -0.00013 0.00125 -0.00024
Li25 0.00015 -0.00025 -0.00023
Li26 0.00000 0.00017 0.00019
Li27 -0.00872 0.00229 0.00235
Li28 -0.01235 -0.00034 0.00158
Li29 0.00010 0.00000 0.00029
Li30 -0.00003 0.00010 0.00006
N1 -0.01403 -0.00545 -0.00069
N2 0.00019 -0.00055 0.00078
N3 0.00279 0.00110 -0.00011
N4 -0.00201 -0.00052 0.00078
N5 0.00060 -0.00009 -0.00042
N6 0.00119 0.00072 0.00119
O1 0.00004 -0.00027 -0.00017
O2 -0.01564 0.00027 -0.00028
O3 0.13039 0.00262 0.00241
O4 0.00044 -0.00037 -0.00018
O5 -0.00035 0.00010 0.00016
O6 0.00263 0.00012 -0.00027
O7 -0.01390 -0.00060 0.00000
O8 -0.00015 0.00005 0.00024
O9 -0.00007 0.00007 0.00003
O10 0.00244 -0.00006 0.00007
O11 -0.01388 -0.00084 -0.00044
O12 -0.00001 0.00056 -0.00025

O3 moved by 0.00466 0.01426 0.00000
H1 0.00026 -0.00051 -0.00146
H2 0.00143 -0.00002 -0.00022
H3 0.00066 0.00011 -0.00120
H4 -0.00019 -0.00006 0.00180
H5 -0.00147 -0.00057 -0.00138
H6 0.00088 0.00037 0.00087
H7 0.00213 0.00052 -0.00146
H8 0.00025 0.00024 0.00266
H9 -0.00076 0.00040 -0.00118
H10 0.00021 -0.00008 -0.00025
H11 -0.00043 0.00127 -0.00081
H12 -0.00038 0.00084 0.00163
Li1 0.00313 0.01572 0.00151
Li2 0.00033 0.00051 -0.00042
Li3 0.00008 -0.00028 -0.00027
Li4 0.00453 0.01302 -0.00335
Li5 0.00001 -0.00022 0.00042
Li6 0.00003 0.00021 -0.00016
Li7 -0.00126 0.00917 0.00677
Li8 0.00679 0.01666 0.00133
Li9 -0.00086 0.00109 -0.00167
Li10 0.00088 0.00120 -0.00125
Li11 0.00304 0.01545 -0.00088
Li12 -0.00137 -0.00204 -0.00198
Li13 -0.00018 0.00045 -0.00018
Li14 0.00490 0.01237 0.00325
Li15 -0.00051 0.00022 0.00005
Li16 0.00017 0.00010 0.00013
Li17 0.00020 -0.00790 -0.00013
Li18 0.00011 -0.00818 0.00028
Li19 -0.00085 0.00109 0.00184
Li20 0.00091 0.00104 0.00157
Li21 0.00029 -0.00829 0.00075
Li22 0.00003 -0.00013 -0.00045
Li23 0.00017 -0.00015 0.00023
Li24 -0.00028 -0.00884 -0.00022
Li25 0.00021 -0.00041 -0.00022
Li26 0.00000 -0.00011 0.00018
Li27 0.00139 0.01222 -0.00365
Li28 0.00683 0.01619 -0.00060
Li29 0.00189 -0.00236 0.00026
Li30 -0.00191 -0.00238 0.00005
N1 0.00413 -0.00601 -0.00047
N2 0.00009 -0.00121 0.00079
N3 -0.00130 0.00779 0.00655
N4 -0.00195 -0.00019 0.00109
N5 -0.00352 0.00659 -0.00714
N6 0.00125 0.00107 0.00089
O1 -0.00002 0.00059 0.00046
O2 0.00471 -0.00881 -0.00029
O3 -0.04280 -0.13155 -0.00348
O4 0.00045 -0.00039 -0.00005
O5 0.00007 -0.00141 0.00019
O6 -0.00061 0.00962 -0.01123
O7 0.00447 0.01763 0.00020
O8 -0.00015 -0.00004 0.00032
O9 -0.00014 0.00097 -0.00056
O10 -0.00092 0.00970 0.01139
O11 0.00480 0.01719 -0.00054
O12 -0.00002 0.00064 -0.00041

O3 moved by -0.00466 -0.01426 0.00000
H1 0.00036 -0.00114 -0.00121
H2 -0.00032 0.00010 0.00269
H3 0.00039 -0.00043 -0.00127
H4 -0.00080 -0.00029 0.00107
H5 -0.00157 -0.00007 -0.00160
H6 0.00023 0.00016 0.00166
H7 0.00203 0.00102 -0.00123
H8 -0.00152 0.00032 -0.00029
H9 -0.00102 -0.00016 -0.00112
H10 0.00085 -0.00081 0.00157
H11 -0.00033 0.00064 -0.00105
H12 0.00021 0.00008 -0.00005
Li1 -0.00340 -0.01542 -0.00054
Li2 0.00029 0.00031 -0.00022
Li3 0.00011 0.00031 -0.00030
Li4 -0.00478 -0.01273 0.00286
Li5 0.00010 -0.00030 0.00026
Li6 0.00004 -0.00009 0.00021
Li7 0.00078 -0.00983 -0.00578
Li8 -0.00782 -0.01762 -0.00172
Li9 0.00097 -0.00134 0.00190
Li10 -0.00099 -0.00127 0.00154
Li11 -0.00325 -0.01596 0.00101
Li12 0.00133 0.00140 -0.00197
Li13 -0.00019 0.00015 0.00020
Li14 -0.00473 -0.01278 -0.00332
Li15 -0.00045 0.00003 0.00024
Li16 0.00014 -0.00008 -0.00007
Li17 -0.00043 0.00784 -0.00017
Li18 -0.00044 0.00859 0.00027
Li19 0.00087 -0.00124 -0.00126
Li20 -0.00094 -0.00137 -0.00121
Li21 0.00017 0.00849 0.00074
Li22 -0.00005 -0.00021 -0.00061
Li23 0.00017 -0.00042 -0.00012
Li24 0.00032 0.00888 -0.00028
Li25 0.00010 -0.00010 -0.00024
Li26 0.00000 0.00046 0.00020
Li27 -0.00078 -0.01150 0.00454
Li28 -0.00520 -0.01547 -0.00001
Li29 -0.00180 0.00245 0.00030
Li30 0.00183 0.00256 0.00008
N1 -0.00455 0.00562 -0.00058
N2 0.00040 0.00024 0.00078
N3 0.00322 -0.00666 -0.00774
N4 -0.00217 -0.00088 0.00048
N5 0.00095 -0.00771 0.00703
N6 0.00104 0.00032 0.00147
O1 0.00002 -0.00118 -0.00079
O2 -0.00484 0.00944 -0.00038
O3 0.04309 0.13158 0.00397
O4 0.00044 -0.00036 -0.00029
O5 -0.00016 0.00164 0.00011
O6 0.00107 -0.00962 0.01109
O7 -0.00491 -0.01746 -0.00069
O8 -0.00013 0.00014 0.00017
O9 -0.00008 -0.00083 0.00064
O10 0.00075 -0.00998 -0.01132
O11 -0.00474 -0.01782 0.00031
O12 -0.00001 0.00048 -0.00007

O3 moved by 0.00232 0.00234 0.01463
H1 0.00025 -0.00009 -0.00181
H2 0.00036 -0.00091 0.00058
H3 -0.00012 0.00028 -0.00143
H4 -0.00336 0.00210 0.00016
H5 -0.00104 -0.00047 -0.00232
H6 0.00362 -0.00216 0.00040
H7 0.00159 0.00084 -0.00221
H8 -0.00016 0.00126 0.00106
H9 -0.00020 -0.00023 -0.00135
H10 -0.00017 -0.00207 -0.00303
H11 -0.00032 0.00032 -0.00136
H12 0.00051 0.00217 -0.00248
Li1 0.00166 0.00308 0.02035
Li2 0.00037 0.00036 -0.00372
Li3 0.00010 0.00005 -0.00344
Li4 0.00320 -0.00143 0.01575
Li5 -0.00006 0.00000 -0.00311
Li6 -0.00003 -0.00024 -0.00333
Li7 0.00362 0.00652 0.01590
Li8 0.00509 0.00250 0.02172
Li9 -0.00019 -0.00177 -0.00460
Li10 0.00022 -0.00172 -0.00439
Li11 0.00117 0.00185 0.01973
Li12 -0.00023 -0.00059 -0.00480
Li13 -0.00009 -0.00001 -0.00339
Li14 -0.00031 0.00648 0.01601
Li15 -0.00038 -0.00014 -0.00338
Li16 0.00026 0.00024 -0.00341
Li17 -0.00004 -0.00119 0.00571
Li18 -0.00010 -0.00102 0.00641
Li19 -0.00017 0.00179 -0.00362
Li20 0.00005 0.00186 -0.00402
Li21 0.00025 -0.00139 0.00624
Li22 -0.00005 -0.00014 -0.00386
Li23 0.00007 0.00000 -0.00319
Li24 -0.00005 -0.00156 0.00566
Li25 0.00017 -0.00025 -0.00382
Li26 -0.00003 0.00019 -0.00295
Li27 0.00006 -0.00152 0.01617
Li28 0.00063 0.00350 0.02029
Li29 0.00035 -0.00036 -0.00192
Li30 -0.00035 -0.00031 -0.00207
N1 0.00194 -0.00057 0.00648
N2 0.00022 -0.00058 0.00471
N3 -0.00086 0.01105 0.00431
N4 -0.00182 -0.00141 0.00542
N5 -0.00054 -0.00881 0.00265
N6 0.00091 0.00168 0.00571
O1 -0.00001 0.00050 0.00613
O2 0.00253 -0.00116 0.00972
O3 -0.02241 -0.02494 -0.14268
O4 0.00045 -0.00023 0.00662
O5 0.00001 -0.00007 0.00790
O6 -0.00007 -0.00969 0.00083
O7 0.00196 0.00321 -0.01757
O8 -0.00031 0.00032 0.00700
O9 -0.00012 -0.00045 0.00614
O10 -0.00053 0.01305 0.00466
O11 0.00219 0.00224 -0.01756
O12 0.00016 0.00018 0.00629

O3 moved by -0.00232 -0.00234 -0.01463
H1 0.00036 -0.00155 -0.00086
H2 0.00074 0.00099 0.00192
H3 0.00117 -0.00061 -0.00104
H4 0.00244 -0.00250 0.00274
H5 -0.00201 -0.00017 -0.00066
H6 -0.00258 0.00276 0.00212
H7 0.00256 0.00069 -0.00047
H8 -0.00111 -0.00071 0.00133
H9 -0.00158 0.00047 -0.00094
H10 0.00125 0.00121 0.00441
H11 -0.00044 0.00158 -0.00050
H12 -0.00069 -0.00128 0.00410
Li1 -0.00220 -0.00251 -0.01964
Li2 0.00026 0.00046 0.00308
Li3 0.00009 -0.00001 0.00287
Li4 -0.00371 0.00192 -0.01592
Li5 0.00017 -0.00052 0.00380
Li6 0.00011 0.00036 0.00339
Li7 -0.00371 -0.00669 -0.01525
Li8 -0.00605 -0.00337 -0.02196
Li9 0.00030 0.00148 0.00480
Li10 -0.00033 0.00161 0.00464
Li11 -0.00112 -0.00260 -0.01985
Li12 0.00019 -0.00004 0.00084
Li13 -0.00027 0.00061 0.00340
Li14 0.00073 -0.00708 -0.01575
Li15 -0.00058 0.00040 0.00366
Li16 0.00005 -0.00022 0.00346
Li17 -0.00018 0.00114 -0.00590
Li18 -0.00022 0.00143 -0.00596
Li19 0.00019 -0.00189 0.00418
Li20 -0.00008 -0.00214 0.00435
Li21 0.00022 0.00162 -0.00486
Li22 0.00002 -0.00021 0.00281
Li23 0.00027 -0.00056 0.00330
Li24 0.00008 0.00159 -0.00605
Li25 0.00014 -0.00026 0.00337
Li26 0.00003 0.00016 0.00333
Li27 0.00060 0.00222 -0.01517
Li28 0.00022 -0.00361 -0.02010
Li29 -0.00026 0.00044 0.00250
Li30 0.00026 0.00049 0.00221
N1 -0.00244 0.00019 -0.00764
N2 0.00027 -0.00038 -0.00316
N3 0.00277 -0.01007 -0.00546
N4 -0.00231 0.00034 -0.00385
N5 -0.00200 0.00778 -0.00266
N6 0.00137 -0.00029 -0.00334
O1 0.00001 -0.00107 -0.00646
O2 -0.00257 0.00176 -0.01026
O3 0.02298 0.02519 0.14233
O4 0.00044 -0.00052 -0.00697
O5 -0.00009 0.00029 -0.00756
O6 0.00049 0.00961 -0.00117
O7 -0.00225 -0.00291 0.01714
O8 0.00002 -0.00021 -0.00652
O9 -0.00011 0.00056 -0.00607
O10 0.00037 -0.01315 -0.00472
O11 -0.00227 -0.00302 0.01733
O12 -0.00019 0.00095 -0.00677

O4 moved by 0.01500 0.00001 0.00000
H1 0.00039 -0.00076 -0.00148
H2 0.00053 0.00005 0.00126
H3 0.00065 0.00032 -0.00441
H4 -0.00054 -0.00011 0.00148
H5 -0.00167 -0.00061 -0.00212
H6 0.00048 0.00037 0.00122
H7 0.00193 0.00049 -0.00073
H8 -0.00066 0.00029 0.00119
H9 -0.00078 0.00061 0.00204
H10 0.00058 -0.00045 0.00070
H11 -0.00031 0.00102 -0.00078
H12 -0.00005 0.00044 0.00076
Li1 -0.00001 0.00003 0.00059
Li2 0.01386 -0.00180 0.00184
Li3 0.00636 -0.00337 0.00345
Li4 -0.00003 0.00003 -0.00033
Li5 0.00428 -0.00492 -0.00477
Li6 0.01264 -0.00118 -0.00080
Li7 0.00006 0.00001 0.00018
Li8 0.00004 0.00010 0.00036
Li9 0.00014 0.00001 0.00087
Li10 -0.00007 -0.00009 -0.00068
Li11 -0.00023 -0.00014 0.00016
Li12 0.00002 -0.00034 -0.00198
Li13 0.00599 -0.00310 -0.00371
Li14 -0.00002 -0.00009 -0.00013
Li15 0.00299 -0.00513 0.00575
Li16 0.00004 -0.00184 0.00004
Li17 -0.00011 -0.00003 -0.00010
Li18 -0.00016 0.00020 0.00025
Li19 -0.00015 -0.00021 0.00028
Li20 0.00003 -0.00019 0.00017
Li21 0.00023 0.00010 0.00072
Li22 0.01288 -0.00172 -0.00204
Li23 0.00059 0.00073 0.00007
Li24 0.00002 0.00003 -0.00023
Li25 0.00049 0.00084 -0.00024
Li26 0.01205 -0.00046 0.00044
Li27 -0.00007 -0.00005 0.00004
Li28 0.00031 -0.00018 0.00020
Li29 0.00010 0.00018 -0.00047
Li30 -0.00003 0.00005 0.00083
N1 -0.00006 -0.00030 -0.00056
N2 0.01430 -0.00421 0.00088
N3 0.00092 0.00056 -0.00056
N4 -0.00365 -0.00025 0.00003
N5 -0.00131 -0.00054 -0.00002
N6 -0.00044 0.00091 0.00189
O1 0.01351 -0.00056 -0.00027
O2 -0.00011 0.00035 -0.00026
O3 0.00018 0.00004 -0.00013
O4 -0.12314 0.02746 -0.00066
O5 -0.00232 0.00040 0.00062
O6 0.00018 0.00003 -0.00014
O7 -0.00015 0.00010 -0.00024
O8 0.01562 -0.00178 -0.00007
O9 -0.00238 0.00027 -0.00037
O10 0.00021 -0.00019 -0.00003
O11 -0.00004 -0.00033 -0.00011
O12 0.01577 -0.00102 0.00008

O4 moved by -0.01500 -0.00001 0.00000
H1 0.00023 -0.00089 -0.00118
H2 0.00058 0.00003 0.00124
H3 0.00040 -0.00064 0.00200
H4 -0.00043 -0.00027 0.00139
H5 -0.00137 -0.00004 -0.00087
H6 0.00060 0.00021 0.00130
H7 0.00222 0.00105 -0.00197
H8 -0.00061 0.00027 0.00120
H9 -0.00101 -0.00037 -0.00427
H10 0.00049 -0.00043 0.00063
H11 -0.00046 0.00089 -0.00107
H12 -0.00013 0.00046 0.00083
Li1 -0.00001 0.00003 0.00058
Li2 -0.01260 0.00198 -0.00185
Li3 -0.00562 0.00380 -0.00442
Li4 -0.00002 0.00001 -0.00035
Li5 -0.00368 0.00476 0.00574
Li6 -0.01199 0.00072 0.00029
Li7 0.00007 0.00003 0.00018
Li8 0.00003 0.00010 0.00034
Li9 0.00001 -0.00027 -0.00065
Li10 -0.00007 0.00001 0.00095
Li11 -0.00023 -0.00013 0.00017
Li12 -0.00006 -0.00029 -0.00198
Li13 -0.00691 0.00328 0.00330
Li14 -0.00003 -0.00006 -0.00013
Li15 -0.00443 0.00504 -0.00520
Li16 0.00027 0.00186 0.00003
Li17 -0.00012 -0.00003 -0.00015
Li18 -0.00016 0.00020 0.00025
Li19 0.00016 0.00009 0.00028
Li20 -0.00006 -0.00011 0.00017
Li21 0.00023 0.00010 0.00072
Li22 -0.01353 0.00200 0.00161
Li23 -0.00024 -0.00129 0.00007
Li24 0.00002 0.00001 -0.00021
Li25 -0.00018 -0.00135 -0.00024
Li26 -0.01260 0.00137 -0.00060
Li27 -0.00007 -0.00005 0.00009
Li28 0.00030 -0.00018 0.00022
Li29 -0.00004 -0.00011 0.00104
Li30 -0.00003 0.00011 -0.00070
N1 -0.00036 -0.00009 -0.00056
N2 -0.01381 0.00325 0.00081
N3 0.00098 0.00054 -0.00056
N4 -0.00048 -0.00076 0.00149
N5 -0.00124 -0.00055 -0.00002
N6 0.00273 0.00041 0.00043
O1 -0.01351 -0.00001 -0.00030
O2 -0.00003 0.00027 -0.00029
O3 0.00016 0.00004 -0.00014
O4 0.12406 -0.02822 0.00049
O5 0.00223 -0.00009 -0.00024
O6 0.00025 -0.00004 -0.00012
O7 -0.00014 0.00010 -0.00023
O8 -0.01593 0.00162 0.00055
O9 0.00216 -0.00022 0.00051
O10 -0.00035 -0.00007 -0.00003
O11 -0.00005 -0.00033 -0.00012
O12 -0.01579 0.00241 -0.00057

O4 moved by 0.00466 0.01426 0.00000
H1 0.00045 -0.00057 -0.00127
H2 0.00007 -0.00025 0.00091
H3 0.00049 0.00053 -0.00309
H4 -0.00074 0.00015 0.00137
H5 -0.00142 -0.00152 -0.00163
H6 0.00029 0.00061 0.00134
H7 0.00217 -0.00042 -0.00124
H8 -0.00111 -0.00001 0.00152
H9 -0.00095 0.00076 0.00066
H10 0.00070 -0.00017 0.00083
H11 -0.00024 0.00122 -0.00096
H12 0.00008 0.00073 0.00063
Li1 0.00000 0.00015 0.00049
Li2 0.00260 0.01663 0.00067
Li3 -0.00082 0.01014 0.00624
Li4 -0.00005 0.00020 -0.00056
Li5 -0.00389 0.00636 -0.00830
Li6 0.00278 0.01570 -0.00147
Li7 0.00001 -0.00034 0.00019
Li8 0.00001 0.00014 0.00046
Li9 0.00097 0.00115 -0.00138
Li10 -0.00094 0.00115 -0.00185
Li11 -0.00020 -0.00009 0.00024
Li12 0.00104 -0.00204 -0.00198
Li13 -0.00123 0.01026 -0.00660
Li14 0.00002 -0.00042 -0.00012
Li15 -0.00534 0.00561 0.00956
Li16 -0.00049 -0.01114 0.00005
Li17 -0.00010 0.00013 0.00009
Li18 -0.00011 0.00003 0.00027
Li19 -0.00165 -0.00277 0.00029
Li20 0.00163 -0.00266 0.00018
Li21 0.00021 -0.00008 0.00073
Li22 0.00203 0.01627 -0.00131
Li23 0.00054 -0.00867 0.00008
Li24 0.00001 0.00016 -0.00004
Li25 0.00037 -0.00851 -0.00025
Li26 0.00249 0.01605 0.00144
Li27 -0.00005 0.00013 -0.00015
Li28 0.00029 -0.00006 0.00008
Li29 0.00096 0.00136 0.00176
Li30 -0.00092 0.00131 0.00197
N1 0.00014 -0.00098 -0.00056
N2 0.00530 -0.00865 0.00078
N3 0.00098 0.00099 -0.00083
N4 -0.00323 0.00641 -0.00739
N5 -0.00124 -0.00016 0.00025
N6 -0.00007 0.00763 0.00945
O1 0.00454 -0.00906 -0.00010
O2 -0.00010 0.00120 0.00039
O3 0.00017 0.00003 0.00001
O4 -0.01149 -0.11655 -0.00078
O5 -0.00111 0.00937 0.01139
O6 0.00018 0.00086 -0.00080
O7 -0.00014 0.00019 -0.00044
O8 0.00343 0.01701 0.00089
O9 -0.00119 0.00925 -0.01129
O10 0.00003 -0.00169 -0.00001
O11 -0.00004 -0.00042 -0.00004
O12 0.00369 0.01752 -0.00089

O4 moved by -0.00466 -0.01426 0.00000
H1 0.00016 -0.00109 -0.00137
H2 0.00103 0.00033 0.00158
H3 0.00057 -0.00082 0.00062
H4 -0.00023 -0.00053 0.00150
H5 -0.00162 0.00087 -0.00137
H6 0.00080 -0.00004 0.00118
H7 0.00197 0.00196 -0.00146
H8 -0.00016 0.00057 0.00087
H9 -0.00085 -0.00054 -0.00296
H10 0.00037 -0.00071 0.00050
H11 -0.00052 0.00070 -0.00087
H12 -0.00026 0.00018 0.00097
Li1 -0.00003 -0.00008 0.00068
Li2 -0.00171 -0.01605 -0.00107
Li3 0.00166 -0.00939 -0.00740
Li4 0.00000 -0.00017 -0.00013
Li5 0.00461 -0.00610 0.00947
Li6 -0.00244 -0.01584 0.00127
Li7 0.00013 0.00038 0.00017
Li8 0.00006 0.00005 0.00024
Li9 -0.00085 -0.00146 0.00159
Li10 0.00083 -0.00128 0.00211
Li11 -0.00026 -0.00018 0.00009
Li12 -0.00108 0.00140 -0.00198
Li13 0.00019 -0.01041 0.00600
Li14 -0.00007 0.00027 -0.00014
Li15 0.00379 -0.00611 -0.00881
Li16 0.00080 0.01115 0.00005
Li17 -0.00013 -0.00017 -0.00034
Li18 -0.00021 0.00038 0.00023
Li19 0.00166 0.00265 0.00029
Li20 -0.00165 0.00236 0.00018
Li21 0.00025 0.00029 0.00070
Li22 -0.00232 -0.01638 0.00050
Li23 -0.00020 0.00811 0.00007
Li24 0.00003 -0.00012 -0.00041
Li25 -0.00006 0.00800 -0.00025
Li26 -0.00274 -0.01545 -0.00130
Li27 -0.00009 -0.00024 0.00029
Li28 0.00031 -0.00030 0.00034
Li29 -0.00087 -0.00124 -0.00121
Li30 0.00083 -0.00110 -0.00185
N1 -0.00056 0.00059 -0.00057
N2 -0.00481 0.00769 0.00073
N3 0.00092 0.00013 -0.00029
N4 -0.00087 -0.00747 0.00903
N5 -0.00131 -0.00095 -0.00028
N6 0.00233 -0.00626 -0.00701
O1 -0.00454 0.00849 -0.00012
O2 -0.00003 -0.00055 -0.00094
O3 0.00017 0.00005 -0.00027
O4 0.01240 0.11580 0.00073
O5 0.00105 -0.00911 -0.01118
O6 0.00025 -0.00089 0.00054
O7 -0.00014 0.00001 -0.00004
O8 -0.00386 -0.01690 -0.00040
O9 0.00094 -0.00916 0.01124
O10 -0.00017 0.00143 -0.00003
O11 -0.00005 -0.00025 -0.00018
O12 -0.00358 -0.01640 0.00041

O4 moved by 0.00232 0.00234 0.01463
H1 0.00008 0.00062 -0.00510
H2 0.00072 0.00015 0.00047
H3 -0.00203 -0.00179 -0.00310
H4 -0.00089 -0.00060 0.00097
H5 -0.00141 -0.00030 -0.00119
H6 0.00084 0.00084 0.00081
H7 0.00196 0.00029 -0.00089
H8 -0.00097 0.00008 0.00054
H9 0.00168 0.00204 -0.00172
H10 0.00064 -0.00067 -0.00001
H11 -0.00010 -0.00040 -0.00468
H12 -0.00014 0.00076 0.00006
Li1 -0.00024 -0.00028 -0.00286
Li2 0.00474 0.00212 0.02105
Li3 0.00386 0.00658 0.01560
Li4 -0.00009 -0.00019 -0.00383
Li5 -0.00464 -0.00541 0.01299
Li6 0.00062 0.00195 0.01894
Li7 0.00006 -0.00002 -0.00308
Li8 0.00015 0.00004 -0.00299
Li9 0.00049 -0.00179 -0.00447
Li10 -0.00045 -0.00172 -0.00469
Li11 0.00000 0.00016 -0.00322
Li12 0.00016 -0.00060 -0.00457
Li13 -0.00281 -0.00349 0.01327
Li14 -0.00001 -0.00013 -0.00339
Li15 0.00393 0.00665 0.01640
Li16 0.00003 -0.00201 0.00625
Li17 -0.00017 0.00023 -0.00352
Li18 -0.00015 0.00020 -0.00332
Li19 -0.00028 -0.00051 -0.00155
Li20 0.00026 -0.00056 -0.00183
Li21 0.00022 0.00010 -0.00260
Li22 -0.00098 0.00305 0.02015
Li23 0.00027 -0.00154 0.00549
Li24 0.00008 0.00027 -0.00361
Li25 0.00023 -0.00150 0.00610
Li26 0.00285 0.00328 0.01966
Li27 0.00000 -0.00027 -0.00341
Li28 0.00018 -0.00013 -0.00320
Li29 -0.00008 0.00213 -0.00396
Li30 0.00003 0.00210 -0.00393
N1 -0.00012 -0.00034 0.00391
N2 0.00253 -0.00220 0.00679
N3 0.00120 0.00112 0.00403
N4 -0.00199 -0.00902 0.00425
N5 -0.00151 -0.00098 0.00468
N6 0.00032 0.01158 0.00754
O1 0.00212 -0.00173 0.00981
O2 -0.00009 0.00104 0.00620
O3 0.00017 0.00016 0.00667
O4 -0.01480 -0.01715 -0.13033
O5 -0.00083 0.01273 0.00554
O6 0.00021 -0.00045 0.00611
O7 -0.00012 -0.00007 0.00642
O8 0.00240 0.00262 -0.01754
O9 -0.00014 -0.00947 0.00167
O10 -0.00003 -0.00038 0.00761
O11 -0.00007 -0.00028 0.00674
O12 0.00192 0.00316 -0.01820

O4 moved by -0.00232 -0.00234 -0.01463
H1 0.00053 -0.00226 0.00239
H2 0.00039 -0.00007 0.00202
H3 0.00304 0.00144 0.00058
H4 -0.00007 0.00022 0.00190
H5 -0.00164 -0.00035 -0.00180
H6 0.00024 -0.00027 0.00170
H7 0.00219 0.00124 -0.00180
H8 -0.00030 0.00048 0.00185
H9 -0.00342 -0.00177 -0.00058
H10 0.00042 -0.00020 0.00134
H11 -0.00066 0.00230 0.00278
H12 -0.00004 0.00015 0.00153
Li1 0.00021 0.00035 0.00403
Li2 -0.00352 -0.00192 -0.02112
Li3 -0.00348 -0.00637 -0.01644
Li4 0.00004 0.00023 0.00314
Li5 0.00521 0.00541 -0.01174
Li6 0.00004 -0.00242 -0.01948
Li7 0.00008 0.00007 0.00343
Li8 -0.00008 0.00015 0.00369
Li9 -0.00038 0.00153 0.00472
Li10 0.00035 0.00165 0.00499
Li11 -0.00046 -0.00043 0.00355
Li12 -0.00020 -0.00004 0.00063
Li13 0.00177 0.00343 -0.01402
Li14 -0.00004 -0.00002 0.00312
Li15 -0.00503 -0.00653 -0.01590
Li16 0.00028 0.00204 -0.00626
Li17 -0.00006 -0.00028 0.00327
Li18 -0.00017 0.00020 0.00383
Li19 0.00029 0.00040 0.00211
Li20 -0.00029 0.00027 0.00217
Li21 0.00024 0.00010 0.00403
Li22 0.00034 -0.00280 -0.02064
Li23 0.00006 0.00099 -0.00545
Li24 -0.00004 -0.00023 0.00316
Li25 0.00008 0.00098 -0.00648
Li26 -0.00338 -0.00237 -0.01984
Li27 -0.00014 0.00017 0.00354
Li28 0.00043 -0.00023 0.00362
Li29 0.00017 -0.00208 0.00455
Li30 -0.00012 -0.00194 0.00406
N1 -0.00030 -0.00005 -0.00503
N2 -0.00197 0.00120 -0.00519
N3 0.00070 0.00000 -0.00515
N4 -0.00214 0.00789 -0.00271
N5 -0.00104 -0.00012 -0.00472
N6 0.00194 -0.01006 -0.00512
O1 -0.00220 0.00119 -0.01016
O2 -0.00005 -0.00042 -0.00674
O3 0.00017 -0.00009 -0.00693
O4 0.01585 0.01652 0.13030
O5 0.00076 -0.01266 -0.00522
O6 0.00022 0.00043 -0.00636
O7 -0.00017 0.00027 -0.00689
O8 -0.00271 -0.00238 0.01807
O9 -0.00007 0.00967 -0.00151
O10 -0.00012 0.00012 -0.00768
O11 -0.00001 -0.00038 -0.00696
O12 -0.00192 -0.00217 0.01771

O5 moved by 0.01500 0.00001 0.00000
H1 0.00035 -0.00083 -0.00133
H2 0.00056 0.00004 0.00125
H3 0.00053 -0.00015 -0.00122
H4 -0.00048 -0.00019 0.00143
H5 -0.00154 -0.00030 -0.00151
H6 0.00054 0.00029 0.00126
H7 0.00209 0.00079 -0.00146
H8 -0.00064 0.00028 0.00120
H9 -0.00090 0.00010 -0.00117
H10 0.00053 -0.00044 0.00066
H11 -0.00038 0.00094 -0.00091
H12 -0.00009 0.00045 0.00080
Li1 -0.00001 0.00003 0.00060
Li2 0.00054 0.00026 -0.00093
Li3 0.00021 -0.00116 -0.00029
Li4 0.00000 0.00010 -0.00124
Li5 0.00008 -0.00028 0.00044
Li6 0.01234 0.00059 0.00088
Li7 0.00010 -0.00011 -0.00072
Li8 0.00004 0.00010 0.00037
Li9 0.01204 0.00103 -0.00120
Li10 0.01141 -0.00064 0.00040
Li11 -0.00023 -0.00014 0.00015
Li12 -0.00001 -0.00031 -0.00198
Li13 0.00749 0.00231 0.00242
Li14 0.00001 0.00005 0.00076
Li15 -0.00058 0.00022 0.00120
Li16 0.00193 -0.00717 0.00867
Li17 -0.00019 0.00005 -0.00014
Li18 -0.00016 0.00020 0.00025
Li19 0.01589 0.00571 0.00513
Li20 0.01006 0.00036 0.00049
Li21 0.00023 0.00011 0.00072
Li22 -0.00011 -0.00010 -0.00047
Li23 0.00868 0.00224 -0.00238
Li24 0.00000 0.00001 -0.00023
Li25 0.00032 -0.00020 -0.00075
Li26 -0.00006 0.00144 0.00020
Li27 -0.00001 -0.00019 0.00093
Li28 0.00031 -0.00018 0.00019
Li29 0.00009 0.00146 0.00022
Li30 0.00014 -0.00121 -0.00001
N1 -0.00021 -0.00019 -0.00056
N2 0.00020 -0.00040 0.00078
N3 0.00095 0.00056 -0.00056
N4 -0.00195 -0.00049 0.00078
N5 -0.00128 -0.00055 -0.00002
N6 0.00112 0.00061 0.00118
O1 0.01448 -0.00017 -0.00005
O2 0.01486 0.00039 -0.00045
O3 0.00048 0.00006 -0.00013
O4 -0.00183 -0.00080 -0.00058
O5 -0.12999 -0.00470 -0.01553
O6 -0.00201 -0.00022 -0.00023
O7 -0.00018 0.00008 -0.00024
O8 0.01580 0.00029 0.00236
O9 0.01289 0.00028 0.00055
O10 -0.00239 -0.00013 0.00014
O11 -0.00008 -0.00033 -0.00010
O12 -0.00213 0.00035 -0.00014

O5 moved by -0.01500 -0.00001 0.00000
H1 0.00027 -0.00082 -0.00135
H2 0.00055 0.00004 0.00125
H3 0.00052 -0.00018 -0.00125
H4 -0.00048 -0.00019 0.00144
H5 -0.00151 -0.00034 -0.00147
H6 0.00054 0.00028 0.00126
H7 0.00206 0.00075 -0.00123
H8 -0.00063 0.00028 0.00119
H9 -0.00088 0.00014 -0.00113
H10 0.00053 -0.00044 0.00067
H11 -0.00038 0.00097 -0.00095
H12 -0.00009 0.00045 0.00080
Li1 -0.00001 0.00004 0.00057
Li2 0.00011 0.00055 0.00029
Li3 -0.00002 0.00119 -0.00031
Li4 -0.00008 -0.00007 0.00055
Li5 0.00004 -0.00024 0.00025
Li6 -0.01171 0.00009 -0.00027
Li7 0.00001 0.00017 0.00107
Li8 0.00004 0.00010 0.00033
Li9 -0.01126 -0.00070 0.00083
Li10 -0.01219 0.00114 -0.00072
Li11 -0.00023 -0.00013 0.00018
Li12 -0.00003 -0.00032 -0.00197
Li13 -0.00847 -0.00120 -0.00191
Li14 -0.00003 -0.00018 -0.00103
Li15 -0.00041 0.00002 -0.00091
Li16 -0.00192 0.00706 -0.00846
Li17 -0.00004 -0.00010 -0.00011
Li18 -0.00016 0.00020 0.00025
Li19 -0.01664 -0.00672 -0.00528
Li20 -0.00947 -0.00121 -0.00066
Li21 0.00023 0.00010 0.00072
Li22 0.00009 -0.00025 -0.00058
Li23 -0.00782 -0.00323 0.00291
Li24 0.00005 0.00003 -0.00022
Li25 0.00001 -0.00030 0.00030
Li26 0.00006 -0.00109 0.00015
Li27 -0.00011 0.00007 -0.00080
Li28 0.00030 -0.00018 0.00023
Li29 -0.00001 -0.00138 0.00037
Li30 -0.00022 0.00139 0.00016
N1 -0.00021 -0.00019 -0.00056
N2 0.00029 -0.00054 0.00078
N3 0.00095 0.00056 -0.00056
N4 -0.00218 -0.00058 0.00080
N5 -0.00127 -0.00055 -0.00002
N6 0.00117 0.00077 0.00119
O1 -0.01448 -0.00015 -0.00029
O2 -0.01500 0.00025 -0.00037
O3 -0.00014 0.00002 -0.00013
O4 0.00272 -0.00002 0.00018
O5 0.12989 0.00464 0.01663
O6 0.00244 0.00027 0.00002
O7 -0.00011 0.00010 -0.00023
O8 -0.01611 -0.00018 -0.00160
O9 -0.01310 -0.00038 -0.00048
O10 0.00224 -0.00020 -0.00014
O11 -0.00001 -0.00031 -0.00012
O12 0.00209 0.00085 -0.00040

O5 moved by 0.00466 0.01426 0.00000
H1 0.00035 -0.00084 -0.00160
H2 0.00056 0.00003 0.00126
H3 0.00035 -0.00035 -0.00120
H4 -0.00047 -0.00021 0.00144
H5 -0.00165 -0.00017 -0.00133
H6 0.00054 0.00030 0.00124
H7 0.00205 0.00086 -0.00130
H8 -0.00063 0.00027 0.00120
H9 -0.00070 0.00032 -0.00123
H10 0.00054 -0.00042 0.00067
H11 -0.00033 0.00087 -0.00125
H12 -0.00009 0.00045 0.00078
Li1 0.00001 0.00020 0.00076
Li2 -0.00055 0.00156 -0.00202
Li3 -0.00019 -0.00877 -0.00039
Li4 0.00090 0.00130 0.00111
Li5 -0.00167 -0.00253 0.00067
Li6 0.00512 0.01580 -0.00026
Li7 -0.00082 0.00111 -0.00199
Li8 0.00001 0.00025 0.00013
Li9 0.00550 0.01631 0.00012
Li10 0.00223 0.01536 0.00110
Li11 -0.00020 0.00003 -0.00006
Li12 -0.00001 -0.00025 -0.00187
Li13 0.00376 0.01353 -0.00305
Li14 0.00086 0.00109 -0.00169
Li15 0.00034 0.00141 -0.00097
Li16 -0.00585 0.00259 0.01265
Li17 0.00147 -0.00234 -0.00013
Li18 -0.00011 -0.00011 0.00024
Li19 0.01071 0.02149 0.00500
Li20 0.00343 0.01376 -0.00201
Li21 0.00022 -0.00016 0.00071
Li22 0.00174 -0.00238 -0.00045
Li23 0.00469 0.01199 0.00327
Li24 -0.00162 -0.00228 -0.00023
Li25 0.00101 0.00092 0.00124
Li26 0.00027 -0.00770 -0.00007
Li27 -0.00097 0.00116 0.00205
Li28 0.00028 -0.00002 0.00038
Li29 0.00042 -0.00813 0.00036
Li30 -0.00031 -0.00886 0.00012
N1 -0.00022 -0.00026 -0.00052
N2 0.00014 0.00020 0.00097
N3 0.00093 0.00058 -0.00047
N4 -0.00207 -0.00147 0.00101
N5 -0.00128 -0.00052 -0.00009
N6 0.00096 0.00132 0.00108
O1 0.00458 0.01686 -0.00038
O2 0.00450 -0.00862 0.00006
O3 0.00028 -0.00148 -0.00006
O4 -0.00005 0.00866 0.01063
O5 -0.04500 -0.13112 -0.01596
O6 -0.00053 0.00924 0.01025
O7 -0.00016 0.00099 0.00037
O8 0.00469 -0.00908 0.00093
O9 0.00416 0.01770 0.00058
O10 -0.00084 0.00888 -0.01082
O11 -0.00005 0.00048 -0.00067
O12 -0.00142 0.01038 -0.01046

O5 moved by -0.00466 -0.01426 0.00000
H1 0.00026 -0.00081 -0.00108
H2 0.00055 0.00005 0.00124
H3 0.00069 0.00002 -0.00127
H4 -0.00050 -0.00017 0.00144
H5 -0.00139 -0.00048 -0.00166
H6 0.00054 0.00027 0.00128
H7 0.00211 0.00067 -0.00139
H8 -0.00064 0.00029 0.00120
H9 -0.00108 -0.00008 -0.00107
H10 0.00052 -0.00046 0.00066
H11 -0.00044 0.00104 -0.00061
H12 -0.00009 0.00046 0.00081
Li1 -0.00003 -0.00013 0.00040
Li2 0.00117 -0.00071 0.00138
Li3 0.00038 0.00881 -0.00023
Li4 -0.00094 -0.00123 -0.00181
Li5 0.00179 0.00202 0.00001
Li6 -0.00413 -0.01473 0.00127
Li7 0.00097 -0.00109 0.00235
Li8 0.00006 -0.00006 0.00057
Li9 -0.00440 -0.01560 -0.00084
Li10 -0.00261 -0.01520 -0.00105
Li11 -0.00026 -0.00031 0.00039
Li12 -0.00003 -0.00039 -0.00208
Li13 -0.00432 -0.01271 0.00324
Li14 -0.00091 -0.00127 0.00141
Li15 -0.00130 -0.00113 0.00128
Li16 0.00595 -0.00294 -0.01238
Li17 -0.00170 0.00229 -0.00011
Li18 -0.00021 0.00051 0.00027
Li19 -0.01215 -0.02301 -0.00572
Li20 -0.00320 -0.01434 0.00214
Li21 0.00024 0.00037 0.00073
Li22 -0.00176 0.00203 -0.00061
Li23 -0.00414 -0.01281 -0.00297
Li24 0.00167 0.00232 -0.00021
Li25 -0.00071 -0.00146 -0.00168
Li26 -0.00026 0.00805 0.00041
Li27 0.00082 -0.00123 -0.00192
Li28 0.00033 -0.00033 0.00003
Li29 -0.00033 0.00821 0.00025
Li30 0.00023 0.00904 0.00006
N1 -0.00020 -0.00013 -0.00060
N2 0.00036 -0.00117 0.00059
N3 0.00096 0.00053 -0.00065
N4 -0.00205 0.00040 0.00055
N5 -0.00127 -0.00058 0.00005
N6 0.00133 0.00008 0.00130
O1 -0.00443 -0.01741 0.00005
O2 -0.00463 0.00925 -0.00050
O3 0.00006 0.00156 -0.00019
O4 0.00092 -0.00944 -0.01085
O5 0.04464 0.13131 0.01743
O6 0.00098 -0.00924 -0.01063
O7 -0.00013 -0.00078 -0.00085
O8 -0.00499 0.00917 -0.00055
O9 -0.00453 -0.01761 -0.00052
O10 0.00067 -0.00917 0.01063
O11 -0.00004 -0.00116 0.00043
O12 0.00141 -0.00924 0.01009

O5 moved by 0.00232 0.00234 0.01463
H1 0.00025 -0.00011 -0.00158
H2 0.00080 0.00017 0.00051
H3 -0.00011 0.00010 -0.00129
H4 -0.00091 -0.00047 0.00109
H5 -0.00111 -0.00024 -0.00234
H6 0.00100 0.00053 0.00089
H7 0.00148 0.00104 -0.00232
H8 -0.00084 0.00018 0.00042
H9 -0.00025 -0.00020 -0.00131
H10 0.00054 -0.00089 -0.00005
H11 -0.00024 0.00003 -0.00141
H12 -0.00011 0.00085 0.00010
Li1 -0.00030 0.00006 -0.00278
Li2 0.00011 -0.00115 -0.00523
Li3 -0.00002 -0.00167 0.00560
Li4 -0.00024 0.00225 -0.00475
Li5 -0.00035 -0.00060 -0.00174
Li6 0.00378 0.00197 0.02029
Li7 -0.00048 -0.00201 -0.00479
Li8 0.00009 -0.00026 -0.00304
Li9 0.00061 0.00340 0.01990
Li10 0.00259 0.00355 0.02001
Li11 0.00006 -0.00014 -0.00327
Li12 -0.00004 -0.00014 -0.00543
Li13 0.00230 -0.00071 0.01697
Li14 0.00047 -0.00196 -0.00476
Li15 0.00012 -0.00175 -0.00502
Li16 0.00739 0.01082 0.00717
Li17 0.00010 -0.00034 -0.00199
Li18 -0.00016 0.00018 -0.00310
Li19 0.00806 0.00680 0.02457
Li20 0.00193 -0.00051 0.01809
Li21 0.00023 0.00009 -0.00241
Li22 0.00030 -0.00074 -0.00268
Li23 0.00026 0.00615 0.01687
Li24 -0.00022 -0.00030 -0.00220
Li25 0.00021 0.00189 -0.00465
Li26 0.00017 -0.00122 0.00597
Li27 0.00014 0.00213 -0.00404
Li28 0.00025 0.00020 -0.00311
Li29 0.00013 -0.00102 0.00614
Li30 -0.00011 -0.00141 0.00583
N1 -0.00022 -0.00015 0.00384
N2 0.00019 0.00023 0.00446
N3 0.00122 0.00119 0.00409
N4 -0.00175 -0.00160 0.00604
N5 -0.00154 -0.00122 0.00455
N6 0.00074 0.00150 0.00565
O1 0.00208 0.00212 -0.01785
O2 0.00213 -0.00105 0.00974
O3 0.00022 -0.00017 0.00759
O4 0.00054 0.01260 0.00504
O5 -0.03654 -0.03400 -0.13954
O6 -0.00025 0.01228 0.00422
O7 -0.00013 0.00077 0.00603
O8 0.00420 -0.00052 0.01076
O9 0.00144 0.00270 -0.01724
O10 -0.00037 -0.00987 0.00145
O11 -0.00008 -0.00079 0.00598
O12 0.00006 -0.00845 -0.00006

O5 moved by -0.00232 -0.00234 -0.01463
H1 0.00036 -0.00154 -0.00110
H2 0.00031 -0.00009 0.00199
H3 0.00116 -0.00042 -0.00117
H4 -0.00005 0.00009 0.00178
H5 -0.00194 -0.00040 -0.00065
H6 0.00009 0.00003 0.00162
H7 0.00267 0.00049 -0.00037
H8 -0.00043 0.00038 0.00197
H9 -0.00153 0.00044 -0.00099
H10 0.00053 0.00001 0.00138
H11 -0.00052 0.00188 -0.00045
H12 -0.00006 0.00005 0.00149
Li1 0.00028 0.00001 0.00395
Li2 0.00050 0.00196 0.00456
Li3 0.00021 0.00169 -0.00611
Li4 0.00020 -0.00224 0.00408
Li5 0.00046 0.00008 0.00244
Li6 -0.00270 -0.00081 -0.01921
Li7 0.00064 0.00208 0.00518
Li8 -0.00002 0.00046 0.00375
Li9 -0.00025 -0.00345 -0.01990
Li10 -0.00327 -0.00311 -0.02027
Li11 -0.00052 -0.00013 0.00360
Li12 0.00000 -0.00049 0.00148
Li13 -0.00311 0.00172 -0.01648
Li14 -0.00053 0.00184 0.00452
Li15 -0.00106 0.00198 0.00528
Li16 -0.00720 -0.01090 -0.00681
Li17 -0.00033 0.00029 0.00173
Li18 -0.00016 0.00023 0.00360
Li19 -0.00918 -0.00809 -0.02482
Li20 -0.00147 -0.00027 -0.01822
Li21 0.00023 0.00012 0.00384
Li22 -0.00032 0.00039 0.00164
Li23 0.00050 -0.00712 -0.01630
Li24 0.00027 0.00035 0.00175
Li25 0.00010 -0.00237 0.00418
Li26 -0.00017 0.00156 -0.00554
Li27 -0.00029 -0.00226 0.00419
Li28 0.00036 -0.00056 0.00353
Li29 -0.00005 0.00112 -0.00564
Li30 0.00003 0.00161 -0.00576
N1 -0.00020 -0.00023 -0.00496
N2 0.00030 -0.00119 -0.00290
N3 0.00068 -0.00008 -0.00521
N4 -0.00237 0.00052 -0.00447
N5 -0.00101 0.00012 -0.00459
N6 0.00155 -0.00011 -0.00328
O1 -0.00207 -0.00282 0.01752
O2 -0.00236 0.00171 -0.01031
O3 0.00012 0.00025 -0.00788
O4 0.00035 -0.01319 -0.00537
O5 0.03650 0.03419 0.13956
O6 0.00070 -0.01247 -0.00449
O7 -0.00016 -0.00059 -0.00650
O8 -0.00437 0.00060 -0.01025
O9 -0.00167 -0.00247 0.01736
O10 0.00023 0.00969 -0.00143
O11 -0.00001 0.00013 -0.00621
O12 -0.00010 0.00953 -0.00051

O6 moved by 0.01500 0.00001 0.00000
H1 0.00030 -0.00083 -0.00134
H2 0.00055 0.00003 0.00124
H3 0.00052 -0.00016 -0.00123
H4 -0.00049 -0.00018 0.00144
H5 -0.00152 -0.00032 -0.00149
H6 0.00055 0.00028 0.00125
H7 0.00208 0.00077 -0.00134
H8 -0.00062 0.00029 0.00113
H9 -0.00089 0.00012 -0.00115
H10 0.00054 -0.00043 0.00071
H11 -0.00038 0.00095 -0.00093
H12 -0.00009 0.00045 0.00080
Li1 -0.00007 0.00009 0.00058
Li2 0.00031 0.00041 -0.00032
Li3 0.00011 -0.00001 0.00046
Li4 0.00006 0.00143 -0.00032
Li5 0.00006 -0.00025 0.00032
Li6 0.00001 0.00004 0.00003
Li7 0.01304 -0.00265 0.00260
Li8 0.00002 0.00024 -0.00059
Li9 0.00012 -0.00131 0.00009
Li10 -0.00008 0.00111 0.00011
Li11 -0.00017 -0.00027 0.00112
Li12 -0.00002 -0.00032 -0.00197
Li13 -0.00023 0.00034 0.00002
Li14 0.01336 0.00259 -0.00239
Li15 -0.00048 0.00013 0.00014
Li16 0.00014 -0.00012 0.00023
Li17 0.01225 -0.00160 -0.00156
Li18 -0.00010 0.00035 0.00114
Li19 0.00423 0.00588 0.00666
Li20 0.00853 -0.00264 -0.00246
Li21 0.00026 0.00007 0.00007
Li22 -0.00001 -0.00017 -0.00052
Li23 0.00023 -0.00030 -0.00060
Li24 0.00963 -0.00124 -0.00146
Li25 0.00016 -0.00026 -0.00022
Li26 0.00007 0.00020 -0.00045
Li27 0.00009 -0.00143 0.00009
Li28 0.00027 -0.00022 0.00020
Li29 0.00884 0.00222 -0.00188
Li30 0.00900 -0.00149 0.00168
N1 -0.00024 -0.00019 -0.00056
N2 0.00024 -0.00048 0.00078
N3 0.00119 0.00047 -0.00052
N4 -0.00206 -0.00054 0.00078
N5 -0.00130 -0.00055 -0.00001
N6 0.00114 0.00070 0.00119
O1 -0.00243 -0.00021 -0.00022
O2 0.01381 0.00096 -0.00017
O3 -0.00225 -0.00009 0.00001
O4 0.00041 -0.00041 -0.00017
O5 -0.00227 0.00002 0.00002
O6 -0.12793 -0.00151 -0.00094
O7 0.01468 0.00010 -0.00041
O8 -0.00018 0.00008 0.00024
O9 0.01480 -0.00001 0.00031
O10 0.01403 -0.00020 -0.00008
O11 -0.00234 -0.00030 -0.00006
O12 0.00031 0.00056 -0.00026

O6 moved by -0.01500 -0.00001 0.00000
H1 0.00031 -0.00083 -0.00134
H2 0.00056 0.00004 0.00126
H3 0.00053 -0.00016 -0.00123
H4 -0.00048 -0.00019 0.00143
H5 -0.00152 -0.00032 -0.00149
H6 0.00054 0.00028 0.00127
H7 0.00207 0.00077 -0.00135
H8 -0.00064 0.00027 0.00127
H9 -0.00089 0.00012 -0.00115
H10 0.00052 -0.00046 0.00062
H11 -0.00038 0.00096 -0.00093
H12 -0.00009 0.00045 0.00080
Li1 0.00005 -0.00002 0.00058
Li2 0.00031 0.00041 -0.00032
Li3 0.00006 0.00005 -0.00102
Li4 -0.00011 -0.00139 -0.00034
Li5 0.00006 -0.00026 0.00037
Li6 0.00007 0.00008 0.00003
Li7 -0.01364 0.00345 -0.00290
Li8 0.00003 -0.00005 0.00129
Li9 0.00000 0.00104 0.00011
Li10 -0.00004 -0.00120 0.00013
Li11 -0.00026 -0.00002 -0.00079
Li12 -0.00002 -0.00032 -0.00198
Li13 -0.00014 0.00026 0.00000
Li14 -0.01274 -0.00205 0.00150
Li15 -0.00048 0.00013 0.00015
Li16 0.00016 0.00012 -0.00018
Li17 -0.01181 0.00091 0.00072
Li18 -0.00020 0.00006 -0.00064
Li19 -0.00465 -0.00574 -0.00580
Li20 -0.00805 0.00277 0.00323
Li21 0.00018 0.00015 0.00136
Li22 -0.00002 -0.00017 -0.00054
Li23 0.00013 -0.00028 0.00071
Li24 -0.01019 0.00076 0.00050
Li25 0.00015 -0.00025 -0.00023
Li26 -0.00005 0.00016 0.00083
Li27 -0.00023 0.00133 0.00007
Li28 0.00034 -0.00014 0.00021
Li29 -0.00824 -0.00256 0.00289
Li30 -0.00966 0.00116 -0.00106
N1 -0.00018 -0.00018 -0.00057
N2 0.00025 -0.00048 0.00078
N3 0.00070 0.00064 -0.00060
N4 -0.00207 -0.00054 0.00078
N5 -0.00125 -0.00056 -0.00003
N6 0.00114 0.00069 0.00118
O1 0.00243 -0.00029 -0.00017
O2 -0.01395 -0.00009 -0.00039
O3 0.00259 0.00009 -0.00021
O4 0.00048 -0.00036 -0.00018
O5 0.00219 0.00014 0.00025
O6 0.12830 0.00152 0.00138
O7 -0.01496 0.00009 -0.00033
O8 -0.00011 0.00004 0.00024
O9 -0.01502 0.00013 0.00003
O10 -0.01418 -0.00030 0.00002
O11 0.00225 -0.00029 -0.00011
O12 -0.00034 0.00056 -0.00022

O6 moved by 0.00466 0.01426 0.00000
H1 0.00030 -0.00083 -0.00130
H2 0.00068 0.00026 0.00111
H3 0.00053 -0.00018 -0.00123
H4 -0.00027 -0.00049 0.00129
H5 -0.00152 -0.00030 -0.00151
H6 0.00030 0.00057 0.00130
H7 0.00207 0.00079 -0.00135
H8 -0.00065 0.00027 0.00112
H9 -0.00090 0.00011 -0.00115
H10 0.00051 -0.00043 0.00094
H11 -0.00037 0.00091 -0.00092
H12 -0.00027 0.00022 0.00106
Li1 0.00163 -0.00235 0.00066
Li2 0.00030 0.00014 -0.00033
Li3 -0.00081 0.00121 0.00161
Li4 0.00039 -0.00825 -0.00038
Li5 0.00006 -0.00014 0.00049
Li6 -0.00179 -0.00229 0.00010
Li7 0.00082 0.01660 -0.00010
Li8 0.00093 0.00148 0.00188
Li9 -0.00019 -0.00875 0.00007
Li10 0.00021 -0.00791 0.00010
Li11 -0.00121 0.00096 0.00235
Li12 -0.00002 -0.00022 -0.00208
Li13 0.00159 -0.00205 0.00007
Li14 0.00717 0.01819 -0.00168
Li15 -0.00045 -0.00015 0.00009
Li16 0.00089 0.00103 -0.00106
Li17 0.00202 0.01529 -0.00099
Li18 0.00075 0.00139 -0.00137
Li19 0.00641 0.01003 -0.00509
Li20 0.00091 0.01113 -0.00454
Li21 -0.00061 0.00118 -0.00100
Li22 -0.00001 -0.00007 -0.00036
Li23 -0.00071 0.00091 -0.00175
Li24 0.00218 0.01296 -0.00336
Li25 0.00015 -0.00009 -0.00038
Li26 0.00093 0.00130 0.00157
Li27 -0.00039 -0.00923 0.00003
Li28 -0.00137 -0.00255 0.00027
Li29 0.00469 0.01295 0.00344
Li30 0.00149 0.01249 0.00375
N1 -0.00007 0.00052 -0.00092
N2 0.00025 -0.00040 0.00072
N3 0.00124 -0.00059 -0.00066
N4 -0.00206 -0.00052 0.00083
N5 -0.00140 0.00013 0.00022
N6 0.00113 0.00065 0.00122
O1 -0.00077 0.00934 -0.01132
O2 0.00482 0.01789 -0.00039
O3 -0.00068 0.00965 -0.01109
O4 0.00047 0.00049 -0.00074
O5 -0.00099 0.00940 0.01079
O6 -0.04114 -0.13084 0.00904
O7 0.00445 -0.00878 -0.00017
O8 -0.00006 0.00099 0.00079
O9 0.00459 -0.00888 -0.00004
O10 0.00426 0.01719 0.00009
O11 -0.00062 0.00874 0.01051
O12 0.00008 -0.00095 -0.00036

O6 moved by -0.00466 -0.01426 0.00000
H1 0.00031 -0.00082 -0.00138
H2 0.00043 -0.00018 0.00138
H3 0.00052 -0.00015 -0.00124
H4 -0.00070 0.00011 0.00158
H5 -0.00153 -0.00034 -0.00148
H6 0.00078 0.00000 0.00121
H7 0.00209 0.00074 -0.00133
H8 -0.00062 0.00028 0.00127
H9 -0.00088 0.00013 -0.00115
H10 0.00056 -0.00045 0.00039
H11 -0.00040 0.00100 -0.00093
H12 0.00009 0.00069 0.00054
Li1 -0.00166 0.00242 0.00052
Li2 0.00032 0.00068 -0.00032
Li3 0.00101 -0.00121 -0.00217
Li4 -0.00044 0.00829 -0.00027
Li5 0.00006 -0.00038 0.00020
Li6 0.00187 0.00242 -0.00006
Li7 -0.00100 -0.01629 0.00022
Li8 -0.00085 -0.00125 -0.00119
Li9 0.00031 0.00848 0.00011
Li10 -0.00033 0.00782 0.00013
Li11 0.00075 -0.00120 -0.00202
Li12 -0.00002 -0.00042 -0.00187
Li13 -0.00195 0.00265 -0.00006
Li14 -0.00610 -0.01722 0.00036
Li15 -0.00051 0.00040 0.00019
Li16 -0.00057 -0.00098 0.00112
Li17 -0.00197 -0.01560 0.00052
Li18 -0.00107 -0.00102 0.00186
Li19 -0.00653 -0.00991 0.00581
Li20 -0.00023 -0.01065 0.00559
Li21 0.00108 -0.00100 0.00243
Li22 -0.00002 -0.00028 -0.00069
Li23 0.00105 -0.00145 0.00187
Li24 -0.00298 -0.01381 0.00209
Li25 0.00016 -0.00041 -0.00007
Li26 -0.00094 -0.00098 -0.00118
Li27 0.00025 0.00913 0.00015
Li28 0.00198 0.00219 0.00016
Li29 -0.00441 -0.01311 -0.00268
Li30 -0.00238 -0.01316 -0.00283
N1 -0.00035 -0.00092 -0.00021
N2 0.00024 -0.00056 0.00084
N3 0.00065 0.00170 -0.00046
N4 -0.00206 -0.00055 0.00074
N5 -0.00115 -0.00121 -0.00026
N6 0.00116 0.00074 0.00115
O1 0.00079 -0.00989 0.01112
O2 -0.00480 -0.01722 -0.00016
O3 0.00100 -0.00959 0.01070
O4 0.00043 -0.00123 0.00041
O5 0.00088 -0.00919 -0.01034
O6 0.04138 0.13067 -0.00879
O7 -0.00474 0.00898 -0.00020
O8 -0.00023 -0.00091 -0.00029
O9 -0.00482 0.00901 0.00000
O10 -0.00456 -0.01748 -0.00016
O11 0.00055 -0.00938 -0.01086
O12 -0.00011 0.00208 -0.00014

O6 moved by 0.00232 0.00234 0.01463
H1 0.00020 0.00009 -0.00177
H2 0.00079 0.00009 0.00044
H3 -0.00010 0.00013 -0.00132
H4 -0.00083 -0.00061 0.00104
H5 -0.00099 -0.00047 -0.00241
H6 0.00086 0.00080 0.00075
H7 0.00156 0.00083 -0.00226
H8 -0.00086 0.00001 0.00052
H9 -0.00025 -0.00011 -0.00121
H10 0.00062 -0.00062 0.00024
H11 -0.00029 0.00011 -0.00132
H12 -0.00009 0.00089 0.00019
Li1 0.00006 -0.00058 -0.00121
Li2 0.00039 0.00043 -0.00352
Li3 0.00013 0.00223 -0.00434
Li4 -0.00002 -0.00125 0.00552
Li5 0.00008 0.00018 -0.00316
Li6 -0.00020 -0.00032 -0.00206
Li7 0.00419 0.00191 0.02167
Li8 -0.00008 0.00233 -0.00408
Li9 0.00010 -0.00166 0.00584
Li10 -0.00009 -0.00120 0.00591
Li11 0.00022 0.00243 -0.00384
Li12 -0.00008 -0.00048 -0.00551
Li13 0.00009 -0.00010 -0.00205
Li14 0.00006 0.00274 0.02052
Li15 -0.00041 -0.00007 -0.00316
Li16 0.00011 -0.00126 -0.00413
Li17 -0.00005 0.00170 0.01963
Li18 0.00036 -0.00161 -0.00468
Li19 0.00703 -0.00571 0.01061
Li20 -0.00057 -0.00254 0.01513
Li21 -0.00003 -0.00144 -0.00390
Li22 -0.00019 0.00005 -0.00389
Li23 -0.00008 -0.00202 -0.00458
Li24 0.00069 -0.00086 0.01677
Li25 0.00007 -0.00051 -0.00390
Li26 0.00004 0.00226 -0.00385
Li27 -0.00004 -0.00176 0.00597
Li28 -0.00013 -0.00053 -0.00167
Li29 0.00018 0.00618 0.01707
Li30 0.00188 0.00489 0.01836
N1 -0.00019 -0.00060 0.00347
N2 0.00024 -0.00065 0.00451
N3 0.00122 0.00082 0.00449
N4 -0.00172 -0.00150 0.00557
N5 -0.00162 -0.00053 0.00440
N6 0.00084 0.00178 0.00600
O1 -0.00034 -0.01017 0.00080
O2 0.00209 0.00352 -0.01776
O3 -0.00011 -0.00984 0.00095
O4 0.00043 -0.00092 0.00608
O5 -0.00056 0.01246 0.00454
O6 -0.02102 -0.01208 -0.13641
O7 0.00215 -0.00124 0.00972
O8 -0.00032 0.00103 0.00641
O9 0.00235 -0.00172 0.01005
O10 0.00214 0.00297 -0.01749
O11 -0.00038 0.01231 0.00468
O12 0.00023 0.00000 0.00743

O6 moved by -0.00232 -0.00234 -0.01463
H1 0.00041 -0.00173 -0.00090
H2 0.00032 -0.00001 0.00206
H3 0.00115 -0.00045 -0.00115
H4 -0.00014 0.00023 0.00183
H5 -0.00205 -0.00018 -0.00057
H6 0.00022 -0.00023 0.00176
H7 0.00259 0.00070 -0.00043
H8 -0.00041 0.00055 0.00187
H9 -0.00153 0.00036 -0.00109
H10 0.00044 -0.00026 0.00108
H11 -0.00048 0.00180 -0.00054
H12 -0.00008 0.00002 0.00140
Li1 -0.00009 0.00065 0.00237
Li2 0.00024 0.00039 0.00288
Li3 0.00007 -0.00218 0.00376
Li4 -0.00004 0.00130 -0.00626
Li5 0.00004 -0.00069 0.00385
Li6 0.00027 0.00044 0.00212
Li7 -0.00460 -0.00130 -0.02174
Li8 0.00016 -0.00216 0.00480
Li9 0.00001 0.00137 -0.00556
Li10 -0.00003 0.00109 -0.00559
Li11 -0.00069 -0.00273 0.00418
Li12 0.00004 -0.00016 0.00156
Li13 -0.00045 0.00069 0.00207
Li14 0.00012 -0.00266 -0.02097
Li15 -0.00056 0.00033 0.00345
Li16 0.00021 0.00127 0.00417
Li17 0.00038 -0.00229 -0.02038
Li18 -0.00070 0.00203 0.00521
Li19 -0.00732 0.00592 -0.00955
Li20 0.00130 0.00301 -0.01393
Li21 0.00051 0.00167 0.00536
Li22 0.00016 -0.00040 0.00284
Li23 0.00041 0.00145 0.00466
Li24 -0.00151 0.00004 -0.01810
Li25 0.00023 0.00000 0.00344
Li26 -0.00004 -0.00189 0.00421
Li27 -0.00009 0.00168 -0.00589
Li28 0.00074 0.00018 0.00208
Li29 0.00036 -0.00654 -0.01598
Li30 -0.00220 -0.00493 -0.01798
N1 -0.00023 0.00021 -0.00459
N2 0.00025 -0.00031 -0.00296
N3 0.00068 0.00030 -0.00562
N4 -0.00241 0.00043 -0.00401
N5 -0.00093 -0.00058 -0.00444
N6 0.00145 -0.00039 -0.00363
O1 0.00033 0.00954 -0.00121
O2 -0.00222 -0.00300 0.01720
O3 0.00045 0.01000 -0.00113
O4 0.00046 0.00017 -0.00643
O5 0.00046 -0.01209 -0.00422
O6 0.02137 0.01228 0.13596
O7 -0.00253 0.00147 -0.01021
O8 0.00003 -0.00092 -0.00593
O9 -0.00249 0.00181 -0.00997
O10 -0.00230 -0.00311 0.01747
O11 0.00030 -0.01314 -0.00492
O12 -0.00025 0.00112 -0.00790

O7 moved by 0.01500 0.00001 0.00000
H1 0.00023 -0.00079 -0.00133
H2 0.00043 -0.00032 0.00076
H3 0.00052 -0.00013 -0.00123
H4 -0.00059 -0.00024 0.00164
H5 -0.00153 -0.00033 -0.00149
H6 0.00062 0.00047 0.00065
H7 0.00217 0.00077 -0.00127
H8 -0.00064 0.00073 -0.00190
H9 -0.00087 0.00014 -0.00114
H10 0.00093 0.00063 0.00281
H11 -0.00038 0.00096 -0.00091
H12 -0.00013 0.00045 0.00098
Li1 0.00011 -0.00136 0.00071
Li2 0.00030 0.00040 -0.00034
Li3 0.00010 0.00002 -0.00029
Li4 -0.00001 -0.00109 -0.00047
Li5 0.00005 -0.00025 0.00033
Li6 0.00004 0.00006 0.00001
Li7 0.00671 -0.00429 -0.00450
Li8 0.01236 0.00336 -0.00175
Li9 0.00002 -0.00011 0.00010
Li10 -0.00009 -0.00007 0.00011
Li11 0.01382 -0.00185 0.00298
Li12 -0.00010 -0.00049 -0.00172
Li13 -0.00018 0.00030 -0.00001
Li14 0.00563 0.00476 0.00472
Li15 -0.00047 0.00013 0.00012
Li16 0.00016 0.00001 0.00002
Li17 0.00731 -0.00328 0.00319
Li18 0.01259 0.00250 0.00176
Li19 0.00003 -0.00001 -0.00013
Li20 0.00001 -0.00016 0.00074
Li21 0.00940 0.00201 0.00245
Li22 -0.00001 -0.00017 -0.00054
Li23 0.00017 -0.00028 0.00003
Li24 0.01023 0.00059 -0.00093
Li25 0.00015 -0.00025 -0.00025
Li26 0.00000 0.00017 0.00016
Li27 -0.00004 0.00109 -0.00003
Li28 0.00045 0.00125 0.00033
Li29 0.00006 0.00005 0.00088
Li30 0.00000 0.00011 -0.00062
N1 -0.00232 -0.00017 -0.00078
N2 0.00022 -0.00055 0.00083
N3 0.01418 -0.00328 0.00127
N4 -0.00190 -0.00053 0.00072
N5 -0.00309 -0.00001 -0.00011
N6 0.00113 0.00073 0.00120
O1 -0.00004 -0.00030 -0.00014
O2 -0.00228 0.00009 -0.00033
O3 0.01393 0.00059 -0.00023
O4 0.00044 -0.00037 -0.00014
O5 -0.00008 0.00012 0.00018
O6 0.01504 -0.00003 0.00005
O7 -0.12724 -0.00150 -0.00759
O8 -0.00014 0.00006 0.00027
O9 0.00019 0.00006 0.00007
O10 -0.00246 -0.00002 0.00000
O11 0.01474 -0.00085 0.00024
O12 -0.00001 0.00056 -0.00021

O7 moved by -0.01500 -0.00001 0.00000
H1 0.00039 -0.00086 -0.00134
H2 0.00067 0.00040 0.00174
H3 0.00053 -0.00020 -0.00124
H4 -0.00035 -0.00015 0.00125
H5 -0.00152 -0.00032 -0.00150
H6 0.00046 0.00011 0.00187
H7 0.00198 0.00076 -0.00141
H8 -0.00065 -0.00017 0.00424
H9 -0.00091 0.00010 -0.00116
H10 0.00015 -0.00151 -0.00152
H11 -0.00039 0.00095 -0.00095
H12 -0.00002 0.00046 0.00062
Li1 -0.00013 0.00143 0.00048
Li2 0.00032 0.00041 -0.00029
Li3 0.00010 0.00002 -0.00028
Li4 -0.00005 0.00113 -0.00025
Li5 0.00007 -0.00026 0.00036
Li6 0.00004 0.00006 0.00004
Li7 -0.00612 0.00466 0.00520
Li8 -0.01155 -0.00245 0.00182
Li9 0.00010 -0.00016 0.00014
Li10 -0.00003 -0.00003 0.00016
Li11 -0.01495 0.00229 -0.00327
Li12 0.00008 -0.00014 -0.00223
Li13 -0.00018 0.00030 0.00002
Li14 -0.00616 -0.00457 -0.00464
Li15 -0.00049 0.00013 0.00016
Li16 0.00016 0.00001 0.00003
Li17 -0.00806 0.00282 -0.00300
Li18 -0.01363 -0.00280 -0.00191
Li19 -0.00001 -0.00013 0.00071
Li20 -0.00005 -0.00015 -0.00039
Li21 -0.00838 -0.00224 -0.00147
Li22 -0.00002 -0.00018 -0.00051
Li23 0.00017 -0.00028 0.00008
Li24 -0.00961 -0.00107 0.00100
Li25 0.00016 -0.00025 -0.00020
Li26 0.00000 0.00017 0.00022
Li27 -0.00010 -0.00119 0.00014
Li28 0.00016 -0.00162 0.00012
Li29 0.00001 0.00005 -0.00031
Li30 -0.00006 0.00009 0.00075
N1 0.00186 -0.00030 -0.00030
N2 0.00027 -0.00041 0.00073
N3 -0.01227 0.00440 -0.00256
N4 -0.00222 -0.00055 0.00085
N5 0.00050 -0.00103 0.00011
N6 0.00116 0.00065 0.00118
O1 0.00004 -0.00029 -0.00020
O2 0.00215 0.00047 -0.00028
O3 -0.01359 -0.00028 -0.00003
O4 0.00045 -0.00038 -0.00020
O5 -0.00001 0.00013 0.00013
O6 -0.01460 0.00001 -0.00005
O7 0.12706 0.00168 0.00784
O8 -0.00015 0.00005 0.00021
O9 -0.00041 0.00006 0.00001
O10 0.00232 -0.00017 -0.00012
O11 -0.01483 -0.00007 -0.00047
O12 -0.00002 0.00057 -0.00027

O7 moved by 0.00466 0.01426 0.00000
H1 0.00020 -0.00072 -0.00117
H2 0.00032 0.00051 0.00167
H3 0.00033 -0.00048 -0.00111
H4 -0.00174 -0.00032 -0.00106
H5 -0.00148 -0.00023 -0.00167
H6 0.00077 0.00072 0.00089
H7 0.00203 0.00090 -0.00141
H8 -0.00074 0.00079 -0.00016
H9 -0.00084 0.00014 -0.00101
H10 0.00035 0.00013 0.00292
H11 -0.00020 0.00058 -0.00086
H12 0.00112 0.00014 0.00346
Li1 -0.00023 -0.00931 0.00034
Li2 0.00033 0.00042 -0.00026
Li3 0.00010 0.00015 -0.00010
Li4 -0.00024 -0.00853 -0.00029
Li5 0.00010 -0.00035 0.00036
Li6 0.00004 -0.00022 0.00007
Li7 -0.00149 0.00863 -0.00700
Li8 0.00575 0.01912 -0.00123
Li9 0.00184 -0.00248 0.00017
Li10 -0.00185 -0.00242 0.00018
Li11 0.00031 0.01649 -0.00011
Li12 0.00055 0.00047 -0.00294
Li13 -0.00019 0.00001 0.00003
Li14 0.00571 0.01109 -0.00458
Li15 -0.00050 0.00013 0.00020
Li16 0.00017 0.00013 -0.00006
Li17 -0.00054 0.01037 0.00587
Li18 0.00636 0.01733 0.00037
Li19 -0.00081 0.00105 -0.00120
Li20 0.00086 0.00099 -0.00115
Li21 0.00494 0.01354 -0.00223
Li22 -0.00005 -0.00027 -0.00052
Li23 0.00018 -0.00013 -0.00010
Li24 0.00360 0.01396 0.00202
Li25 0.00014 -0.00016 -0.00028
Li26 0.00000 0.00030 0.00037
Li27 0.00017 -0.00787 0.00014
Li28 0.00056 -0.00834 0.00031
Li29 -0.00084 0.00125 0.00200
Li30 0.00087 0.00133 0.00144
N1 0.00154 0.00823 -0.00765
N2 0.00033 -0.00008 0.00073
N3 0.00527 -0.00738 -0.00052
N4 -0.00193 -0.00098 0.00094
N5 -0.00373 0.00660 0.00550
N6 0.00092 0.00089 0.00162
O1 -0.00001 0.00057 -0.00082
O2 -0.00084 0.00945 0.01030
O3 0.00507 0.01755 -0.00005
O4 0.00045 -0.00029 -0.00035
O5 -0.00007 0.00100 0.00069
O6 0.00483 -0.00889 -0.00007
O7 -0.04107 -0.13081 0.00845
O8 -0.00014 0.00009 0.00031
O9 0.00000 -0.00142 -0.00001
O10 -0.00085 0.00926 -0.01112
O11 0.00411 0.01702 -0.00017
O12 -0.00001 0.00048 -0.00026

O7 moved by -0.00466 -0.01426 0.00000
H1 0.00041 -0.00092 -0.00151
H2 0.00079 -0.00044 0.00082
H3 0.00072 0.00015 -0.00136
H4 0.00077 -0.00006 0.00390
H5 -0.00156 -0.00042 -0.00131
H6 0.00031 -0.00013 0.00160
H7 0.00212 0.00063 -0.00128
H8 -0.00054 -0.00026 0.00254
H9 -0.00093 0.00011 -0.00129
H10 0.00072 -0.00098 -0.00157
H11 -0.00056 0.00133 -0.00099
H12 -0.00129 0.00076 -0.00189
Li1 0.00021 0.00938 0.00087
Li2 0.00030 0.00040 -0.00038
Li3 0.00009 -0.00012 -0.00047
Li4 0.00019 0.00857 -0.00044
Li5 0.00002 -0.00017 0.00033
Li6 0.00004 0.00034 -0.00002
Li7 0.00217 -0.00793 0.00792
Li8 -0.00456 -0.01782 0.00090
Li9 -0.00172 0.00220 0.00005
Li10 0.00173 0.00232 0.00008
Li11 -0.00110 -0.01645 0.00017
Li12 -0.00059 -0.00113 -0.00102
Li13 -0.00017 0.00059 -0.00002
Li14 -0.00592 -0.01099 0.00448
Li15 -0.00047 0.00013 0.00008
Li16 0.00014 -0.00011 0.00011
Li17 -0.00035 -0.01115 -0.00545
Li18 -0.00781 -0.01802 -0.00092
Li19 0.00081 -0.00114 0.00178
Li20 -0.00087 -0.00126 0.00151
Li21 -0.00428 -0.01359 0.00347
Li22 0.00002 -0.00008 -0.00053
Li23 0.00016 -0.00043 0.00021
Li24 -0.00333 -0.01415 -0.00227
Li25 0.00017 -0.00035 -0.00017
Li26 0.00000 0.00004 0.00001
Li27 -0.00031 0.00776 -0.00005
Li28 0.00005 0.00798 0.00015
Li29 0.00094 -0.00120 -0.00143
Li30 -0.00096 -0.00118 -0.00129
N1 -0.00197 -0.00863 0.00643
N2 0.00016 -0.00089 0.00083
N3 -0.00336 0.00850 -0.00053
N4 -0.00220 -0.00009 0.00064
N5 0.00118 -0.00769 -0.00561
N6 0.00137 0.00050 0.00074
O1 0.00001 -0.00112 0.00050
O2 0.00069 -0.00884 -0.01074
O3 -0.00458 -0.01745 -0.00022
O4 0.00045 -0.00046 0.00000
O5 -0.00002 -0.00078 -0.00036
O6 -0.00440 0.00887 -0.00030
O7 0.04099 0.13099 -0.00795
O8 -0.00015 0.00002 0.00018
O9 -0.00022 0.00154 0.00007
O10 0.00072 -0.00949 0.01118
O11 -0.00435 -0.01770 -0.00006
O12 -0.00002 0.00065 -0.00023

O7 moved by 0.00232 0.00234 0.01463
H1 0.00011 0.00041 -0.00187
H2 0.00054 -0.00070 0.00016
H3 -0.00011 0.00010 -0.00124
H4 0.00015 -0.00196 0.00106
H5 -0.00101 -0.00053 -0.00239
H6 0.00011 0.00242 -0.00120
H7 0.00152 0.00080 -0.00234
H8 -0.00232 -0.00184 -0.00222
H9 -0.00019 0.00004 -0.00114
H10 0.00279 0.00146 0.00087
H11 -0.00026 0.00012 -0.00127
H12 0.00132 0.00208 0.00135
Li1 0.00040 -0.00109 0.00656
Li2 0.00044 0.00054 -0.00367
Li3 0.00001 0.00036 -0.00358
Li4 0.00005 -0.00157 0.00534
Li5 -0.00001 -0.00005 -0.00306
Li6 0.00007 -0.00003 -0.00309
Li7 -0.00318 -0.00507 0.01164
Li8 0.00099 0.00245 0.02119
Li9 0.00034 -0.00050 -0.00205
Li10 -0.00036 -0.00044 -0.00201
Li11 0.00450 0.00226 0.02205
Li12 0.00001 -0.00136 -0.00629
Li13 -0.00019 0.00019 -0.00313
Li14 0.00521 -0.00379 0.01300
Li15 -0.00046 0.00004 -0.00330
Li16 0.00006 -0.00020 -0.00342
Li17 0.00293 0.00603 0.01652
Li18 0.00485 0.00373 0.02066
Li19 -0.00006 -0.00149 -0.00414
Li20 0.00020 -0.00174 -0.00424
Li21 0.00423 -0.00126 0.01677
Li22 -0.00009 -0.00018 -0.00382
Li23 0.00026 -0.00052 -0.00322
Li24 0.00156 0.00468 0.01817
Li25 0.00019 -0.00039 -0.00386
Li26 0.00007 0.00051 -0.00308
Li27 -0.00014 -0.00123 0.00572
Li28 0.00055 -0.00197 0.00612
Li29 -0.00002 0.00201 -0.00364
Li30 -0.00002 0.00217 -0.00412
N1 -0.00234 -0.00898 0.00085
N2 0.00020 -0.00073 0.00445
N3 0.00400 -0.00053 0.00687
N4 -0.00157 -0.00168 0.00604
N5 -0.00454 0.00840 0.00314
N6 0.00079 0.00197 0.00590
O1 -0.00001 -0.00078 0.00587
O2 -0.00053 0.01263 0.00428
O3 0.00216 0.00344 -0.01754
O4 0.00044 -0.00056 0.00649
O5 -0.00006 0.00090 0.00641
O6 0.00251 -0.00145 0.00986
O7 -0.02740 -0.01053 -0.13681
O8 -0.00033 0.00042 0.00682
O9 -0.00006 -0.00023 0.00767
O10 -0.00045 -0.00990 0.00109
O11 0.00185 0.00289 -0.01769
O12 0.00015 0.00034 0.00643

O7 moved by -0.00232 -0.00234 -0.01463
H1 0.00050 -0.00206 -0.00080
H2 0.00057 0.00080 0.00234
H3 0.00116 -0.00043 -0.00123
H4 -0.00111 0.00160 0.00182
H5 -0.00204 -0.00012 -0.00060
H6 0.00099 -0.00188 0.00374
H7 0.00263 0.00074 -0.00034
H8 0.00108 0.00242 0.00467
H9 -0.00159 0.00020 -0.00115
H10 -0.00177 -0.00236 0.00045
H11 -0.00050 0.00179 -0.00058
H12 -0.00151 -0.00121 0.00023
Li1 -0.00042 0.00117 -0.00545
Li2 0.00018 0.00028 0.00303
Li3 0.00018 -0.00033 0.00301
Li4 -0.00011 0.00159 -0.00597
Li5 0.00013 -0.00046 0.00375
Li6 0.00001 0.00015 0.00314
Li7 0.00393 0.00575 -0.01050
Li8 -0.00070 -0.00206 -0.02064
Li9 -0.00021 0.00022 0.00229
Li10 0.00023 0.00033 0.00229
Li11 -0.00547 -0.00198 -0.02214
Li12 -0.00006 0.00073 0.00235
Li13 -0.00018 0.00041 0.00315
Li14 -0.00562 0.00402 -0.01277
Li15 -0.00050 0.00021 0.00359
Li16 0.00025 0.00021 0.00347
Li17 -0.00339 -0.00630 -0.01647
Li18 -0.00621 -0.00437 -0.02106
Li19 0.00006 0.00136 0.00469
Li20 -0.00021 0.00142 0.00457
Li21 -0.00331 0.00100 -0.01588
Li22 0.00007 -0.00017 0.00277
Li23 0.00008 -0.00004 0.00334
Li24 -0.00102 -0.00513 -0.01811
Li25 0.00011 -0.00012 0.00341
Li26 -0.00006 -0.00016 0.00345
Li27 0.00001 0.00112 -0.00553
Li28 0.00005 0.00162 -0.00576
Li29 0.00011 -0.00191 0.00420
Li30 -0.00007 -0.00197 0.00423
N1 0.00192 0.00865 -0.00193
N2 0.00029 -0.00023 -0.00290
N3 -0.00218 0.00167 -0.00804
N4 -0.00255 0.00061 -0.00448
N5 0.00204 -0.00963 -0.00319
N6 0.00150 -0.00058 -0.00353
O1 0.00000 0.00021 -0.00621
O2 0.00038 -0.01185 -0.00483
O3 -0.00181 -0.00347 0.01726
O4 0.00045 -0.00019 -0.00684
O5 -0.00003 -0.00066 -0.00609
O6 -0.00200 0.00141 -0.01012
O7 0.02750 0.01117 0.13628
O8 0.00004 -0.00031 -0.00633
O9 -0.00016 0.00035 -0.00758
O10 0.00029 0.00957 -0.00122
O11 -0.00195 -0.00344 0.01750
O12 -0.00018 0.00078 -0.00691

O8 moved by 0.01500 0.00001 0.00000
H1 0.00154 -0.00143 -0.00129
H2 0.00053 -0.00001 0.00127
H3 0.00064 0.00032 -0.00072
H4 -0.00048 -0.00019 0.00142
H5 -0.00184 0.00000 -0.00222
H6 0.00051 0.00033 0.00128
H7 0.00306 0.00131 -0.00571
H8 -0.00066 0.00024 0.00132
H9 -0.00103 -0.00026 -0.00168
H10 0.00051 -0.00043 0.00067
H11 -0.00060 0.00103 -0.00079
H12 -0.00009 0.00045 0.00079
Li1 -0.00001 0.00004 0.00066
Li2 0.01342 -0.00131 -0.00255
Li3 -0.00001 0.00130 -0.00059
Li4 -0.00003 0.00003 -0.00028
Li5 -0.00016 0.00108 0.00020
Li6 0.01621 -0.00498 0.00468
Li7 0.00006 0.00001 0.00024
Li8 0.00002 0.00012 0.00044
Li9 0.00030 0.00001 -0.00063
Li10 -0.00019 -0.00010 0.00120
Li11 -0.00023 -0.00013 0.00026
Li12 0.00013 -0.00046 -0.00146
Li13 0.01132 0.00035 -0.00007
Li14 -0.00001 -0.00008 -0.00004
Li15 0.01914 0.00874 0.00894
Li16 0.01700 -0.00755 -0.00602
Li17 -0.00011 -0.00003 -0.00002
Li18 -0.00015 0.00018 0.00036
Li19 -0.00020 0.00013 0.00144
Li20 0.00021 -0.00027 -0.00055
Li21 0.00022 0.00008 0.00081
Li22 0.00027 -0.00164 -0.00047
Li23 0.01316 0.00152 0.00102
Li24 0.00002 0.00001 -0.00012
Li25 0.00922 -0.00273 0.00224
Li26 0.00029 -0.00130 -0.00024
Li27 -0.00006 -0.00004 0.00017
Li28 0.00031 -0.00018 0.00029
Li29 0.00001 -0.00002 0.00036
Li30 -0.00011 0.00011 0.00014
N1 -0.00021 -0.00025 -0.00066
N2 -0.00217 -0.00008 0.00100
N3 0.00105 0.00057 -0.00077
N4 0.00465 0.00029 0.00051
N5 -0.00127 -0.00047 -0.00013
N6 0.00026 0.00044 0.00136
O1 -0.00254 0.00057 -0.00068
O2 0.00026 0.00031 -0.00048
O3 0.00017 0.00003 -0.00030
O4 0.01623 -0.00155 0.00015
O5 0.01592 -0.00001 0.00190
O6 0.00018 0.00009 -0.00032
O7 -0.00014 0.00010 -0.00042
O8 -0.14355 0.00224 -0.00529
O9 -0.00221 -0.00069 -0.00047
O10 -0.00012 -0.00023 -0.00023
O11 -0.00004 -0.00032 -0.00029
O12 0.01125 0.00485 0.00025

O8 moved by -0.01500 -0.00001 0.00000
H1 -0.00094 -0.00023 -0.00135
H2 0.00058 0.00009 0.00123
H3 0.00039 -0.00066 -0.00177
H4 -0.00049 -0.00019 0.00145
H5 -0.00120 -0.00065 -0.00076
H6 0.00058 0.00024 0.00123
H7 0.00109 0.00022 0.00303
H8 -0.00060 0.00032 0.00107
H9 -0.00074 0.00051 -0.00063
H10 0.00055 -0.00046 0.00066
H11 -0.00017 0.00088 -0.00107
H12 -0.00008 0.00046 0.00080
Li1 -0.00002 0.00003 0.00051
Li2 -0.01340 0.00274 0.00254
Li3 0.00020 -0.00126 0.00004
Li4 -0.00002 0.00000 -0.00040
Li5 0.00028 -0.00159 0.00047
Li6 -0.01682 0.00588 -0.00538
Li7 0.00008 0.00004 0.00012
Li8 0.00005 0.00008 0.00026
Li9 -0.00021 -0.00030 0.00085
Li10 0.00009 -0.00001 -0.00093
Li11 -0.00024 -0.00015 0.00007
Li12 -0.00018 -0.00016 -0.00249
Li13 -0.01094 0.00086 -0.00054
Li14 -0.00003 -0.00007 -0.00023
Li15 -0.01911 -0.00758 -0.00758
Li16 -0.01562 0.00643 0.00536
Li17 -0.00012 -0.00002 -0.00023
Li18 -0.00017 0.00022 0.00015
Li19 0.00023 -0.00024 -0.00088
Li20 -0.00025 -0.00001 0.00089
Li21 0.00024 0.00012 0.00063
Li22 -0.00028 0.00129 -0.00060
Li23 -0.01333 -0.00268 -0.00145
Li24 0.00002 0.00002 -0.00033
Li25 -0.00932 0.00183 -0.00231
Li26 -0.00028 0.00164 0.00065
Li27 -0.00008 -0.00006 -0.00003
Li28 0.00030 -0.00018 0.00013
Li29 0.00007 0.00011 0.00020
Li30 0.00003 0.00007 -0.00002
N1 -0.00022 -0.00013 -0.00047
N2 0.00268 -0.00095 0.00051
N3 0.00085 0.00054 -0.00034
N4 -0.00874 -0.00133 0.00119
N5 -0.00128 -0.00064 0.00009
N6 0.00205 0.00098 0.00100
O1 0.00253 -0.00123 0.00043
O2 -0.00039 0.00032 -0.00008
O3 0.00016 0.00005 0.00004
O4 -0.01532 0.00108 -0.00050
O5 -0.01598 0.00024 -0.00186
O6 0.00025 -0.00013 0.00006
O7 -0.00015 0.00010 -0.00005
O8 0.14255 -0.00299 0.00643
O9 0.00199 0.00088 0.00060
O10 -0.00003 -0.00002 0.00018
O11 -0.00004 -0.00034 0.00007
O12 -0.01125 -0.00391 -0.00074

O8 moved by 0.00466 0.01426 0.00000
H1 0.00084 -0.00093 -0.00307
H2 0.00077 -0.00001 0.00146
H3 0.00104 0.00026 0.00113
H4 -0.00017 -0.00054 0.00134
H5 -0.00158 -0.00049 -0.00057
H6 0.00041 0.00047 0.00113
H7 0.00240 0.00166 -0.00179
H8 -0.00057 0.00045 0.00126
H9 -0.00082 0.00043 -0.00032
H10 0.00066 -0.00025 0.00049
H11 -0.00120 0.00109 -0.00352
H12 -0.00038 0.00009 0.00064
Li1 -0.00003 -0.00004 0.00049
Li2 0.00284 0.01763 -0.00023
Li3 0.00047 -0.00822 0.00012
Li4 -0.00005 0.00020 -0.00025
Li5 0.00021 -0.00859 0.00124
Li6 -0.00048 0.01839 -0.00164
Li7 0.00010 0.00017 -0.00014
Li8 0.00004 0.00018 0.00021
Li9 0.00110 0.00129 0.00150
Li10 -0.00106 0.00129 0.00199
Li11 -0.00022 -0.00005 0.00001
Li12 -0.00038 0.00015 -0.00079
Li13 0.00442 0.01608 0.00112
Li14 -0.00004 0.00007 -0.00042
Li15 0.01285 0.02328 0.00797
Li16 -0.00240 0.01828 0.00200
Li17 -0.00016 -0.00035 -0.00018
Li18 -0.00017 0.00020 0.00022
Li19 0.00090 0.00104 -0.00147
Li20 -0.00082 0.00082 -0.00212
Li21 0.00024 0.00011 0.00070
Li22 0.00014 -0.00879 -0.00061
Li23 0.00566 0.01613 -0.00016
Li24 0.00006 -0.00028 -0.00028
Li25 0.00227 0.01020 0.00540
Li26 -0.00029 -0.00888 0.00056
Li27 -0.00004 0.00012 0.00018
Li28 0.00031 -0.00026 0.00015
Li29 -0.00163 -0.00233 0.00022
Li30 0.00163 -0.00221 0.00001
N1 -0.00030 0.00002 -0.00035
N2 -0.00201 0.00571 0.00711
N3 0.00086 0.00012 -0.00055
N4 0.00035 -0.00611 0.00095
N5 -0.00117 -0.00020 -0.00004
N6 0.00233 0.00605 -0.00239
O1 -0.00049 0.00903 -0.01176
O2 0.00004 -0.00121 -0.00002
O3 0.00017 -0.00005 0.00009
O4 0.00380 0.01669 -0.00017
O5 0.00515 -0.00912 0.00170
O6 0.00022 0.00098 0.00060
O7 -0.00014 0.00014 0.00005
O8 -0.04222 -0.14037 -0.01888
O9 -0.00100 0.00966 0.01007
O10 -0.00008 0.00061 -0.00045
O11 -0.00005 -0.00026 -0.00011
O12 0.00755 0.02065 0.00000

O8 moved by -0.00466 -0.01426 0.00000
H1 -0.00024 -0.00071 0.00037
H2 0.00034 0.00008 0.00104
H3 0.00000 -0.00058 -0.00357
H4 -0.00080 0.00016 0.00153
H5 -0.00146 -0.00017 -0.00241
H6 0.00067 0.00011 0.00139
H7 0.00176 -0.00015 -0.00089
H8 -0.00070 0.00011 0.00114
H9 -0.00095 -0.00018 -0.00196
H10 0.00041 -0.00062 0.00085
H11 0.00044 0.00081 0.00168
H12 0.00020 0.00082 0.00095
Li1 0.00001 0.00011 0.00067
Li2 -0.00249 -0.01658 -0.00016
Li3 -0.00027 0.00824 -0.00064
Li4 0.00000 -0.00016 -0.00044
Li5 -0.00009 0.00808 -0.00060
Li6 0.00025 -0.01808 0.00144
Li7 0.00004 -0.00013 0.00049
Li8 0.00003 0.00002 0.00049
Li9 -0.00097 -0.00153 -0.00130
Li10 0.00093 -0.00136 -0.00173
Li11 -0.00024 -0.00022 0.00032
Li12 0.00035 -0.00080 -0.00316
Li13 -0.00383 -0.01460 -0.00201
Li14 0.00000 -0.00022 0.00015
Li15 -0.01262 -0.02223 -0.00647
Li16 0.00317 -0.01856 -0.00217
Li17 -0.00006 0.00029 -0.00006
Li18 -0.00015 0.00020 0.00029
Li19 -0.00089 -0.00119 0.00203
Li20 0.00080 -0.00115 0.00246
Li21 0.00023 0.00009 0.00073
Li22 -0.00017 0.00844 -0.00050
Li23 -0.00639 -0.01793 -0.00086
Li24 -0.00001 0.00032 -0.00016
Li25 -0.00268 -0.01158 -0.00507
Li26 0.00028 0.00923 -0.00013
Li27 -0.00009 -0.00022 -0.00004
Li28 0.00030 -0.00010 0.00027
Li29 0.00172 0.00242 0.00036
Li30 -0.00171 0.00239 0.00012
N1 -0.00012 -0.00041 -0.00077
N2 0.00248 -0.00670 -0.00548
N3 0.00103 0.00100 -0.00057
N4 -0.00444 0.00504 0.00058
N5 -0.00138 -0.00089 0.00001
N6 -0.00004 -0.00464 0.00480
O1 0.00047 -0.00963 0.01130
O2 -0.00017 0.00184 -0.00051
O3 0.00017 0.00013 -0.00035
O4 -0.00276 -0.01746 -0.00016
O5 -0.00522 0.00936 -0.00125
O6 0.00021 -0.00098 -0.00087
O7 -0.00015 0.00006 -0.00052
O8 0.04171 0.14095 0.01964
O9 0.00079 -0.00952 -0.01011
O10 -0.00007 -0.00089 0.00039
O11 -0.00004 -0.00040 -0.00012
O12 -0.00776 -0.01961 -0.00050

O8 moved by 0.00232 0.00234 0.01463
H1 0.00120 -0.00049 -0.00135
H2 0.00100 0.00026 0.00069
H3 0.00084 0.00118 -0.00048
H4 -0.00077 -0.00061 0.00111
H5 -0.00181 0.00122 -0.00229
H6 0.00105 0.00043 0.00086
H7 0.00060 0.00328 -0.00372
H8 -0.00077 0.00033 0.00023
H9 -0.00088 -0.00121 -0.00220
H10 0.00050 -0.00107 -0.00016
H11 0.00011 -0.00057 -0.00150
H12 -0.00023 0.00068 0.00013
Li1 -0.00024 -0.00022 -0.00271
Li2 0.00076 0.00431 0.02129
Li3 0.00009 -0.00093 0.00560
Li4 0.00004 0.00028 -0.00370
Li5 0.00046 -0.00167 0.00608
Li6 0.00721 -0.00059 0.02421
Li7 0.00014 -0.00024 -0.00322
Li8 0.00019 -0.00011 -0.00302
Li9 -0.00013 0.00210 -0.00450
Li10 0.00012 0.00208 -0.00400
Li11 -0.00004 0.00000 -0.00321
Li12 0.00010 0.00107 -0.00605
Li13 0.00064 0.00412 0.01981
Li14 -0.00009 -0.00034 -0.00352
Li15 0.01335 0.01185 0.02981
Li16 -0.00293 0.00454 0.02147
Li17 -0.00012 -0.00003 -0.00327
Li18 -0.00020 0.00032 -0.00322
Li19 0.00065 -0.00233 -0.00434
Li20 -0.00040 -0.00223 -0.00477
Li21 0.00025 0.00023 -0.00251
Li22 -0.00026 -0.00187 0.00479
Li23 0.00431 0.00245 0.02058
Li24 0.00002 0.00002 -0.00336
Li25 0.00167 0.00530 0.01694
Li26 0.00009 -0.00134 0.00611
Li27 -0.00014 0.00020 -0.00327
Li28 0.00019 -0.00009 -0.00303
Li29 -0.00015 -0.00016 -0.00157
Li30 0.00013 -0.00009 -0.00188
N1 -0.00033 0.00016 0.00372
N2 -0.00193 0.01087 0.00507
N3 0.00127 0.00095 0.00430
N4 -0.00420 -0.00352 0.00732
N5 -0.00158 -0.00117 0.00444
N6 -0.00011 -0.00322 0.00210
O1 -0.00062 -0.01057 0.00144
O2 0.00000 0.00018 0.00743
O3 0.00017 0.00010 0.00664
O4 0.00234 0.00298 -0.01804
O5 0.00433 -0.00127 0.01076
O6 0.00021 0.00071 0.00605
O7 -0.00012 0.00017 0.00635
O8 -0.02737 -0.04143 -0.14980
O9 -0.00060 0.01201 0.00355
O10 -0.00009 -0.00073 0.00609
O11 -0.00008 -0.00044 0.00637
O12 0.00196 0.00431 -0.01676

O8 moved by -0.00232 -0.00234 -0.01463
H1 -0.00057 -0.00116 -0.00133
H2 0.00011 -0.00018 0.00181
H3 0.00021 -0.00149 -0.00198
H4 -0.00019 0.00024 0.00176
H5 -0.00124 -0.00185 -0.00069
H6 0.00004 0.00014 0.00165
H7 0.00354 -0.00171 0.00100
H8 -0.00050 0.00024 0.00216
H9 -0.00090 0.00143 -0.00011
H10 0.00056 0.00019 0.00149
H11 -0.00088 0.00247 -0.00037
H12 0.00005 0.00022 0.00146
Li1 0.00022 0.00029 0.00388
Li2 -0.00080 -0.00281 -0.02123
Li3 0.00009 0.00098 -0.00623
Li4 -0.00009 -0.00025 0.00301
Li5 -0.00033 0.00114 -0.00532
Li6 -0.00784 0.00144 -0.02475
Li7 0.00000 0.00029 0.00358
Li8 -0.00012 0.00031 0.00372
Li9 0.00026 -0.00241 0.00474
Li10 -0.00025 -0.00220 0.00427
Li11 -0.00042 -0.00027 0.00354
Li12 -0.00013 -0.00169 0.00209
Li13 -0.00074 -0.00328 -0.02004
Li14 0.00004 0.00019 0.00325
Li15 -0.01264 -0.01024 -0.02813
Li16 0.00360 -0.00483 -0.02151
Li17 -0.00011 -0.00002 0.00301
Li18 -0.00012 0.00008 0.00373
Li19 -0.00066 0.00223 0.00494
Li20 0.00040 0.00196 0.00515
Li21 0.00021 -0.00002 0.00394
Li22 0.00022 0.00152 -0.00578
Li23 -0.00495 -0.00415 -0.02142
Li24 0.00002 0.00002 0.00290
Li25 -0.00160 -0.00606 -0.01709
Li26 -0.00008 0.00171 -0.00579
Li27 0.00000 -0.00031 0.00340
Li28 0.00042 -0.00028 0.00345
Li29 0.00024 0.00025 0.00212
Li30 -0.00022 0.00027 0.00200
N1 -0.00009 -0.00055 -0.00484
N2 0.00239 -0.01166 -0.00348
N3 0.00063 0.00016 -0.00542
N4 0.00006 0.00240 -0.00573
N5 -0.00098 0.00008 -0.00447
N6 0.00239 0.00458 0.00023
O1 0.00063 0.01008 -0.00168
O2 -0.00014 0.00046 -0.00799
O3 0.00017 -0.00002 -0.00690
O4 -0.00142 -0.00387 0.01766
O5 -0.00455 0.00153 -0.01046
O6 0.00022 -0.00074 -0.00631
O7 -0.00017 0.00003 -0.00682
O8 0.02750 0.04017 0.14969
O9 0.00039 -0.01203 -0.00346
O10 -0.00006 0.00047 -0.00614
O11 -0.00001 -0.00022 -0.00660
O12 -0.00197 -0.00309 0.01630

O9 moved by 0.01500 0.00001 0.00000
H1 0.00031 -0.00084 -0.00136
H2 0.00055 0.00004 0.00125
H3 0.00051 -0.00018 -0.00122
H4 -0.00048 -0.00019 0.00144
H5 -0.00151 -0.00030 -0.00138
H6 0.00054 0.00028 0.00126
H7 0.00206 0.00078 -0.00132
H8 -0.00064 0.00028 0.00119
H9 -0.00088 0.00014 -0.00116
H10 0.00053 -0.00044 0.00067
H11 -0.00034 0.00095 -0.00094
H12 -0.00009 0.00045 0.00080
Li1 -0.00001 0.00004 0.00058
Li2 0.00021 0.00048 -0.00037
Li3 0.00877 0.00114 -0.00182
Li4 -0.00006 -0.00001 -0.00033
Li5 -0.00001 -0.00015 -0.00071
Li6 -0.00001 0.00132 -0.00002
Li7 0.00012 -0.00013 0.00109
Li8 0.00004 0.00010 0.00033
Li9 0.00011 0.00129 0.00020
Li10 0.00013 -0.00138 0.00023
Li11 -0.00023 -0.00014 0.00018
Li12 -0.00001 -0.00032 -0.00197
Li13 -0.00007 -0.00087 -0.00002
Li14 -0.00001 0.00005 -0.00102
Li15 -0.00047 0.00011 0.00005
Li16 0.00217 -0.00709 -0.00853
Li17 -0.00007 -0.00016 -0.00100
Li18 -0.00016 0.00020 0.00027
Li19 0.01681 0.00683 -0.00544
Li20 0.00967 0.00071 -0.00046
Li21 0.00023 0.00010 0.00071
Li22 0.00019 -0.00031 0.00008
Li23 0.00802 0.00283 0.00306
Li24 0.00006 0.00007 0.00054
Li25 0.00030 -0.00021 0.00030
Li26 0.01173 0.00011 -0.00008
Li27 -0.00014 0.00002 0.00008
Li28 0.00030 -0.00018 0.00021
Li29 0.01145 0.00068 0.00109
Li30 0.01124 -0.00022 0.00005
N1 -0.00021 -0.00020 -0.00056
N2 0.00020 -0.00042 0.00078
N3 0.00095 0.00056 -0.00056
N4 -0.00209 -0.00061 0.00079
N5 -0.00127 -0.00055 -0.00002
N6 0.00126 0.00074 0.00120
O1 0.01447 -0.00044 -0.00023
O2 -0.00232 0.00006 -0.00015
O3 0.00013 0.00003 -0.00013
O4 -0.00182 -0.00072 0.00018
O5 0.01295 0.00055 -0.00036
O6 0.01512 0.00006 -0.00017
O7 0.00015 0.00011 -0.00024
O8 -0.00224 -0.00023 0.00009
O9 -0.12983 -0.00506 0.01507
O10 -0.00239 -0.00003 -0.00013
O11 -0.00008 -0.00035 -0.00012
O12 0.01593 0.00078 -0.00208

O9 moved by -0.01500 -0.00001 0.00000
H1 0.00031 -0.00081 -0.00132
H2 0.00056 0.00004 0.00125
H3 0.00054 -0.00015 -0.00125
H4 -0.00049 -0.00019 0.00144
H5 -0.00154 -0.00035 -0.00161
H6 0.00054 0.00028 0.00126
H7 0.00209 0.00075 -0.00137
H8 -0.00064 0.00028 0.00120
H9 -0.00090 0.00011 -0.00113
H10 0.00053 -0.00044 0.00066
H11 -0.00042 0.00096 -0.00092
H12 -0.00009 0.00045 0.00080
Li1 -0.00001 0.00003 0.00058
Li2 0.00041 0.00033 -0.00026
Li3 -0.00795 -0.00163 0.00175
Li4 0.00001 0.00005 -0.00036
Li5 0.00015 -0.00036 0.00141
Li6 0.00009 -0.00120 0.00004
Li7 0.00004 0.00016 -0.00074
Li8 0.00004 0.00009 0.00037
Li9 0.00001 -0.00156 0.00005
Li10 -0.00025 0.00128 0.00006
Li11 -0.00023 -0.00013 0.00015
Li12 -0.00003 -0.00032 -0.00198
Li13 -0.00029 0.00146 0.00001
Li14 -0.00006 -0.00021 0.00075
Li15 -0.00050 0.00015 0.00024
Li16 -0.00156 0.00724 0.00874
Li17 -0.00018 0.00012 0.00075
Li18 -0.00016 0.00020 0.00024
Li19 -0.01603 -0.00605 0.00528
Li20 -0.01031 -0.00045 0.00029
Li21 0.00023 0.00011 0.00073
Li22 -0.00024 -0.00002 -0.00113
Li23 -0.00821 -0.00295 -0.00252
Li24 0.00000 -0.00002 -0.00099
Li25 -0.00001 -0.00031 -0.00075
Li26 -0.01228 -0.00032 0.00102
Li27 0.00000 -0.00012 0.00005
Li28 0.00031 -0.00018 0.00021
Li29 -0.01202 -0.00122 -0.00112
Li30 -0.01069 -0.00016 -0.00048
N1 -0.00021 -0.00019 -0.00056
N2 0.00029 -0.00056 0.00078
N3 0.00095 0.00056 -0.00056
N4 -0.00204 -0.00045 0.00077
N5 -0.00128 -0.00055 -0.00002
N6 0.00103 0.00065 0.00118
O1 -0.01447 -0.00038 -0.00010
O2 0.00219 0.00050 -0.00035
O3 0.00021 0.00006 -0.00014
O4 0.00271 0.00004 -0.00058
O5 -0.01304 -0.00010 0.00068
O6 -0.01469 -0.00008 -0.00037
O7 -0.00044 0.00008 -0.00024
O8 0.00196 0.00027 0.00035
O9 0.12961 0.00545 -0.01423
O10 0.00224 -0.00015 0.00014
O11 0.00000 -0.00033 -0.00011
O12 -0.01594 0.00033 0.00187

O9 moved by 0.00466 0.01426 0.00000
H1 0.00036 -0.00091 -0.00102
H2 0.00056 0.00006 0.00127
H3 0.00071 0.00003 -0.00115
H4 -0.00047 -0.00021 0.00142
H5 -0.00156 -0.00022 -0.00154
H6 0.00055 0.00028 0.00125
H7 0.00195 0.00092 -0.00150
H8 -0.00063 0.00030 0.00117
H9 -0.00106 -0.00006 -0.00118
H10 0.00052 -0.00047 0.00068
H11 -0.00033 0.00093 -0.00067
H12 -0.00010 0.00043 0.00084
Li1 -0.00007 -0.00030 0.00062
Li2 0.00205 -0.00179 -0.00040
Li3 0.00399 0.01326 0.00272
Li4 -0.00165 -0.00235 -0.00032
Li5 0.00088 0.00100 0.00148
Li6 0.00029 -0.00780 0.00025
Li7 -0.00084 0.00116 0.00235
Li8 0.00002 0.00026 0.00055
Li9 0.00045 -0.00831 0.00007
Li10 -0.00035 -0.00910 0.00013
Li11 -0.00021 0.00001 0.00041
Li12 0.00000 -0.00021 -0.00209
Li13 -0.00046 -0.00843 0.00007
Li14 0.00088 0.00113 0.00141
Li15 -0.00220 -0.00213 -0.00019
Li16 -0.00567 0.00286 -0.01247
Li17 -0.00100 0.00115 -0.00213
Li18 -0.00019 0.00038 0.00007
Li19 0.01239 0.02313 -0.00590
Li20 0.00305 0.01421 0.00200
Li21 0.00024 0.00025 0.00056
Li22 -0.00087 0.00094 0.00117
Li23 0.00456 0.01214 -0.00306
Li24 0.00091 0.00123 -0.00162
Li25 0.00101 0.00095 -0.00167
Li26 0.00415 0.01494 0.00146
Li27 0.00153 -0.00239 0.00008
Li28 0.00035 -0.00050 0.00022
Li29 0.00463 0.01560 -0.00055
Li30 0.00305 0.01469 -0.00161
N1 -0.00022 -0.00013 -0.00067
N2 0.00014 0.00022 0.00059
N3 0.00096 0.00048 -0.00057
N4 -0.00225 0.00006 0.00089
N5 -0.00128 -0.00052 0.00001
N6 0.00113 -0.00024 0.00097
O1 0.00440 0.01687 0.00000
O2 -0.00083 0.00965 -0.01086
O3 0.00014 0.00093 -0.00077
O4 -0.00002 0.00865 -0.01082
O5 0.00438 0.01779 -0.00034
O6 0.00479 -0.00891 -0.00032
O7 -0.00005 -0.00138 -0.00028
O8 -0.00156 0.00980 0.01052
O9 -0.04529 -0.13107 0.01831
O10 -0.00080 0.00894 0.01065
O11 -0.00007 0.00046 0.00043
O12 0.00483 -0.00855 -0.00103

O9 moved by -0.00466 -0.01426 0.00000
H1 0.00025 -0.00074 -0.00166
H2 0.00055 0.00002 0.00123
H3 0.00034 -0.00036 -0.00132
H4 -0.00050 -0.00017 0.00145
H5 -0.00149 -0.00043 -0.00144
H6 0.00054 0.00029 0.00127
H7 0.00220 0.00061 -0.00118
H8 -0.00064 0.00026 0.00122
H9 -0.00072 0.00031 -0.00112
H10 0.00055 -0.00041 0.00065
H11 -0.00043 0.00098 -0.00119
H12 -0.00008 0.00048 0.00076
Li1 0.00004 0.00037 0.00055
Li2 -0.00143 0.00261 -0.00025
Li3 -0.00360 -0.01344 -0.00312
Li4 0.00160 0.00239 -0.00036
Li5 -0.00077 -0.00154 -0.00078
Li6 -0.00022 0.00792 -0.00024
Li7 0.00097 -0.00108 -0.00200
Li8 0.00005 -0.00006 0.00015
Li9 -0.00033 0.00804 0.00020
Li10 0.00023 0.00900 0.00019
Li11 -0.00025 -0.00028 -0.00008
Li12 -0.00004 -0.00042 -0.00186
Li13 0.00010 0.00903 -0.00011
Li14 -0.00091 -0.00125 -0.00169
Li15 0.00124 0.00239 0.00046
Li16 0.00619 -0.00248 0.01273
Li17 0.00078 -0.00123 0.00188
Li18 -0.00013 0.00002 0.00043
Li19 -0.01091 -0.02185 0.00517
Li20 -0.00334 -0.01422 -0.00187
Li21 0.00022 -0.00005 0.00087
Li22 0.00085 -0.00132 -0.00221
Li23 -0.00443 -0.01244 0.00337
Li24 -0.00088 -0.00122 0.00115
Li25 -0.00070 -0.00143 0.00123
Li26 -0.00506 -0.01554 -0.00012
Li27 -0.00167 0.00228 0.00006
Li28 0.00026 0.00014 0.00020
Li29 -0.00554 -0.01650 0.00017
Li30 -0.00289 -0.01476 0.00153
N1 -0.00020 -0.00026 -0.00046
N2 0.00035 -0.00117 0.00098
N3 0.00094 0.00063 -0.00056
N4 -0.00188 -0.00114 0.00068
N5 -0.00127 -0.00058 -0.00005
N6 0.00116 0.00163 0.00140
O1 -0.00456 -0.01747 -0.00033
O2 0.00067 -0.00904 0.01019
O3 0.00020 -0.00087 0.00050
O4 0.00093 -0.00937 0.01060
O5 -0.00432 -0.01752 0.00065
O6 -0.00435 0.00889 0.00017
O7 -0.00024 0.00158 -0.00018
O8 0.00125 -0.00971 -0.00991
O9 0.04534 0.13125 -0.01707
O10 0.00067 -0.00917 -0.01084
O11 -0.00002 -0.00111 -0.00067
O12 -0.00485 0.00969 0.00043

O9 moved by 0.00232 0.00234 0.01463
H1 0.00019 0.00008 -0.00172
H2 0.00075 0.00013 0.00045
H3 -0.00005 0.00023 -0.00137
H4 -0.00091 -0.00047 0.00107
H5 -0.00094 -0.00057 -0.00247
H6 0.00093 0.00063 0.00087
H7 0.00161 0.00074 -0.00224
H8 -0.00090 0.00011 0.00046
H9 -0.00031 -0.00018 -0.00121
H10 0.00058 -0.00081 0.00003
H11 -0.00030 0.00023 -0.00107
H12 -0.00009 0.00089 0.00013
Li1 -0.00023 -0.00025 -0.00259
Li2 0.00056 0.00026 -0.00251
Li3 0.00095 0.00537 0.01766
Li4 -0.00033 -0.00043 -0.00221
Li5 -0.00029 0.00207 -0.00468
Li6 -0.00006 -0.00087 0.00586
Li7 0.00034 0.00242 -0.00394
Li8 0.00023 0.00027 -0.00296
Li9 0.00009 -0.00146 0.00599
Li10 -0.00003 -0.00176 0.00595
Li11 -0.00007 0.00040 -0.00316
Li12 0.00001 -0.00048 -0.00549
Li13 -0.00013 -0.00114 0.00589
Li14 -0.00020 0.00222 -0.00444
Li15 -0.00064 -0.00029 -0.00208
Li16 -0.00862 -0.01139 0.00122
Li17 -0.00061 -0.00186 -0.00509
Li18 -0.00023 -0.00003 -0.00335
Li19 -0.00147 0.00113 0.02217
Li20 0.00133 0.00481 0.01888
Li21 0.00031 -0.00010 -0.00262
Li22 -0.00006 0.00173 -0.00473
Li23 0.00335 -0.00219 0.01625
Li24 0.00042 -0.00168 -0.00480
Li25 0.00042 -0.00199 -0.00502
Li26 0.00065 0.00376 0.02020
Li27 0.00023 -0.00049 -0.00181
Li28 0.00019 -0.00013 -0.00295
Li29 0.00328 0.00166 0.01990
Li30 0.00136 0.00053 0.01859
N1 -0.00019 -0.00035 0.00371
N2 0.00025 -0.00095 0.00439
N3 0.00124 0.00112 0.00409
N4 -0.00172 -0.00115 0.00529
N5 -0.00157 -0.00098 0.00461
N6 0.00085 0.00146 0.00637
O1 0.00238 0.00292 -0.01778
O2 -0.00032 -0.00917 0.00071
O3 0.00017 -0.00043 0.00597
O4 -0.00030 -0.01039 0.00156
O5 0.00254 0.00340 -0.01743
O6 0.00260 -0.00151 0.00983
O7 -0.00007 -0.00019 0.00737
O8 -0.00113 0.01223 0.00381
O9 -0.00633 -0.00817 -0.13036
O10 -0.00047 0.01260 0.00488
O11 -0.00008 0.00049 0.00617
O12 0.00064 -0.00184 0.00961

O9 moved by -0.00232 -0.00234 -0.01463
H1 0.00042 -0.00173 -0.00095
H2 0.00035 -0.00005 0.00204
H3 0.00110 -0.00055 -0.00110
H4 -0.00005 0.00010 0.00180
H5 -0.00211 -0.00008 -0.00052
H6 0.00015 -0.00006 0.00165
H7 0.00254 0.00079 -0.00045
H8 -0.00037 0.00045 0.00193
H9 -0.00147 0.00043 -0.00108
H10 0.00049 -0.00007 0.00131
H11 -0.00047 0.00168 -0.00078
H12 -0.00009 0.00001 0.00147
Li1 0.00020 0.00032 0.00375
Li2 0.00007 0.00055 0.00188
Li3 -0.00029 -0.00576 -0.01776
Li4 0.00029 0.00047 0.00152
Li5 0.00039 -0.00256 0.00534
Li6 0.00015 0.00099 -0.00576
Li7 -0.00021 -0.00240 0.00431
Li8 -0.00016 -0.00008 0.00367
Li9 0.00003 0.00119 -0.00582
Li10 -0.00009 0.00168 -0.00574
Li11 -0.00039 -0.00067 0.00349
Li12 -0.00005 -0.00016 0.00154
Li13 -0.00023 0.00172 -0.00582
Li14 0.00017 -0.00240 0.00419
Li15 -0.00033 0.00053 0.00237
Li16 0.00917 0.01164 -0.00067
Li17 0.00040 0.00183 0.00488
Li18 -0.00009 0.00043 0.00386
Li19 0.00166 -0.00107 -0.02166
Li20 -0.00183 -0.00463 -0.01899
Li21 0.00015 0.00031 0.00406
Li22 0.00004 -0.00205 0.00367
Li23 -0.00344 0.00207 -0.01564
Li24 -0.00040 0.00174 0.00438
Li25 -0.00010 0.00146 0.00454
Li26 -0.00093 -0.00369 -0.01953
Li27 -0.00037 0.00039 0.00193
Li28 0.00042 -0.00023 0.00337
Li29 -0.00419 -0.00256 -0.02027
Li30 -0.00090 -0.00088 -0.01900
N1 -0.00023 -0.00003 -0.00484
N2 0.00024 -0.00001 -0.00284
N3 0.00066 0.00000 -0.00522
N4 -0.00241 0.00008 -0.00373
N5 -0.00098 -0.00012 -0.00465
N6 0.00144 -0.00008 -0.00400
O1 -0.00239 -0.00336 0.01748
O2 0.00019 0.00987 -0.00118
O3 0.00017 0.00051 -0.00623
O4 0.00118 0.00957 -0.00197
O5 -0.00261 -0.00327 0.01774
O6 -0.00226 0.00152 -0.01011
O7 -0.00022 0.00039 -0.00787
O8 0.00083 -0.01199 -0.00333
O9 0.00688 0.00919 0.13067
O10 0.00033 -0.01303 -0.00495
O11 0.00000 -0.00116 -0.00640
O12 -0.00062 0.00293 -0.01009

O10 moved by 0.01500 0.00001 0.00000
H1 0.00031 -0.00083 -0.00134
H2 0.00056 0.00005 0.00132
H3 0.00053 -0.00016 -0.00124
H4 -0.00048 -0.00018 0.00145
H5 -0.00152 -0.00032 -0.00150
H6 0.00054 0.00029 0.00125
H7 0.00208 0.00077 -0.00134
H8 -0.00064 0.00027 0.00121
H9 -0.00089 0.00012 -0.00115
H10 0.00053 -0.00044 0.00066
H11 -0.00039 0.00096 -0.00093
H12 -0.00007 0.00047 0.00075
Li1 0.00000 -0.00008 -0.00039
Li2 0.00031 0.00041 -0.00031
Li3 0.00013 -0.00002 -0.00096
Li4 0.01260 0.00198 0.00131
Li5 0.00006 -0.00026 0.00036
Li6 0.00005 0.00006 -0.00059
Li7 0.00021 -0.00143 0.00020
Li8 -0.00001 0.00005 0.00035
Li9 0.00764 0.00306 -0.00320
Li10 0.00787 -0.00301 0.00325
Li11 -0.00029 -0.00008 0.00016
Li12 -0.00002 -0.00032 -0.00199
Li13 -0.00015 0.00027 0.00067
Li14 0.00008 0.00134 -0.00011
Li15 -0.00048 0.00013 0.00013
Li16 0.00015 0.00003 0.00003
Li17 0.01217 -0.00160 0.00128
Li18 -0.00014 0.00034 -0.00067
Li19 0.00000 -0.00108 0.00027
Li20 0.00002 0.00098 0.00016
Li21 0.00029 0.00005 0.00137
Li22 -0.00001 -0.00018 -0.00054
Li23 0.00013 -0.00026 0.00006
Li24 0.01070 -0.00018 -0.00005
Li25 0.00015 -0.00025 -0.00023
Li26 0.00001 0.00016 0.00080
Li27 0.01262 -0.00216 -0.00181
Li28 0.00034 -0.00003 0.00112
Li29 0.00725 0.00354 0.00392
Li30 0.00916 -0.00161 -0.00168
N1 -0.00024 -0.00021 -0.00056
N2 0.00025 -0.00048 0.00078
N3 0.00092 0.00057 -0.00056
N4 -0.00206 -0.00054 0.00079
N5 -0.00103 -0.00064 -0.00006
N6 0.00115 0.00070 0.00119
O1 0.01533 -0.00028 -0.00010
O2 0.01392 0.00033 -0.00027
O3 -0.00234 0.00003 -0.00015
O4 0.00073 -0.00036 -0.00017
O5 -0.00236 0.00012 0.00020
O6 0.01432 0.00014 -0.00010
O7 -0.00253 0.00002 -0.00020
O8 -0.00019 0.00005 0.00024
O9 -0.00243 0.00001 -0.00002
O10 -0.12988 -0.00037 -0.00253
O11 0.01495 -0.00032 -0.00039
O12 -0.00006 0.00057 -0.00023

O10 moved by -0.01500 -0.00001 0.00000
H1 0.00031 -0.00083 -0.00134
H2 0.00055 0.00003 0.00118
H3 0.00052 -0.00016 -0.00123
H4 -0.00049 -0.00019 0.00143
H5 -0.00152 -0.00032 -0.00149
H6 0.00055 0.00028 0.00126
H7 0.00208 0.00077 -0.00134
H8 -0.00063 0.00028 0.00119
H9 -0.00089 0.00012 -0.00115
H10 0.00054 -0.00044 0.00067
H11 -0.00038 0.00096 -0.00093
H12 -0.00010 0.00044 0.00084
Li1 -0.00005 0.00016 0.00156
Li2 0.00031 0.00041 -0.00033
Li3 0.00008 0.00004 0.00039
Li4 -0.01333 -0.00264 -0.00262
Li5 0.00006 -0.00026 0.00033
Li6 0.00004 0.00008 0.00064
Li7 -0.00008 0.00148 0.00019
Li8 0.00008 0.00015 0.00035
Li9 -0.00701 -0.00372 0.00383
Li10 -0.00850 0.00249 -0.00255
Li11 -0.00017 -0.00019 0.00017
Li12 -0.00002 -0.00032 -0.00197
Li13 -0.00023 0.00034 -0.00065
Li14 -0.00013 -0.00149 -0.00013
Li15 -0.00048 0.00013 0.00016
Li16 0.00016 -0.00001 0.00003
Li17 -0.01306 0.00221 -0.00213
Li18 -0.00020 0.00005 0.00117
Li19 0.00001 0.00096 0.00027
Li20 -0.00004 -0.00127 0.00016
Li21 0.00019 0.00014 0.00006
Li22 -0.00001 -0.00017 -0.00051
Li23 0.00021 -0.00030 0.00006
Li24 -0.01004 0.00076 -0.00093
Li25 0.00016 -0.00025 -0.00023
Li26 -0.00003 0.00017 -0.00042
Li27 -0.01207 0.00139 0.00133
Li28 0.00030 -0.00032 -0.00070
Li29 -0.00768 -0.00305 -0.00294
Li30 -0.00870 0.00226 0.00228
N1 -0.00018 -0.00019 -0.00056
N2 0.00024 -0.00048 0.00078
N3 0.00098 0.00055 -0.00055
N4 -0.00206 -0.00054 0.00078
N5 -0.00152 -0.00046 0.00002
N6 0.00114 0.00069 0.00118
O1 -0.01533 -0.00029 0.00003
O2 -0.01405 0.00006 -0.00028
O3 0.00268 0.00013 -0.00005
O4 0.00017 -0.00039 -0.00017
O5 0.00228 0.00018 0.00007
O6 -0.01388 0.00008 -0.00016
O7 0.00225 0.00010 -0.00021
O8 -0.00010 0.00003 0.00025
O9 0.00221 0.00004 0.00004
O10 0.12978 0.00019 0.00313
O11 -0.01504 -0.00033 -0.00011
O12 0.00003 0.00057 -0.00025

O10 moved by 0.00466 0.01426 0.00000
H1 0.00031 -0.00085 -0.00135
H2 0.00053 0.00003 0.00132
H3 0.00052 -0.00015 -0.00126
H4 -0.00073 0.00011 0.00139
H5 -0.00151 -0.00034 -0.00150
H6 0.00076 -0.00002 0.00141
H7 0.00210 0.00075 -0.00132
H8 -0.00051 0.00050 0.00134
H9 -0.00089 0.00010 -0.00116
H10 0.00034 -0.00068 0.00040
H11 -0.00039 0.00098 -0.00091
H12 -0.00011 0.00047 0.00052
Li1 -0.00101 0.00111 -0.00163
Li2 0.00030 0.00055 -0.00014
Li3 -0.00081 0.00125 -0.00206
Li4 0.00594 0.01710 0.00014
Li5 0.00004 -0.00009 0.00012
Li6 0.00093 0.00131 0.00137
Li7 -0.00034 -0.00947 0.00027
Li8 -0.00168 -0.00236 0.00031
Li9 0.00526 0.01194 0.00393
Li10 -0.00011 0.01049 0.00564
Li11 0.00145 -0.00258 0.00011
Li12 -0.00001 -0.00025 -0.00188
Li13 -0.00106 0.00149 0.00176
Li14 0.00046 -0.00842 -0.00004
Li15 -0.00050 0.00027 0.00035
Li16 -0.00149 -0.00212 0.00001
Li17 0.00138 0.01599 0.00018
Li18 0.00077 0.00145 0.00189
Li19 -0.00018 -0.00822 0.00025
Li20 0.00019 -0.00792 0.00014
Li21 -0.00064 0.00122 0.00247
Li22 -0.00001 -0.00001 -0.00072
Li23 0.00196 -0.00272 0.00004
Li24 0.00365 0.01457 0.00143
Li25 0.00016 -0.00056 -0.00023
Li26 0.00091 0.00146 -0.00115
Li27 0.00196 0.01561 -0.00061
Li28 0.00120 0.00118 -0.00134
Li29 0.00499 0.01245 -0.00334
Li30 0.00168 0.01253 -0.00358
N1 -0.00006 0.00054 -0.00022
N2 0.00026 -0.00056 0.00080
N3 0.00082 0.00125 -0.00082
N4 -0.00207 -0.00050 0.00067
N5 -0.00097 -0.00171 0.00009
N6 0.00116 0.00069 0.00125
O1 0.00481 -0.00931 -0.00024
O2 0.00435 0.01758 -0.00050
O3 -0.00071 0.00990 0.01099
O4 0.00048 -0.00192 -0.00017
O5 -0.00072 0.00913 -0.01073
O6 0.00472 0.01733 0.00006
O7 -0.00083 0.00942 -0.01130
O8 -0.00026 0.00085 -0.00045
O9 -0.00079 0.00908 0.01111
O10 -0.04060 -0.13183 -0.00354
O11 0.00461 -0.00929 -0.00014
O12 -0.00013 0.00133 0.00048

O10 moved by -0.00466 -0.01426 0.00000
H1 0.00030 -0.00080 -0.00132
H2 0.00058 0.00005 0.00118
H3 0.00053 -0.00018 -0.00121
H4 -0.00023 -0.00049 0.00148
H5 -0.00154 -0.00030 -0.00148
H6 0.00032 0.00059 0.00110
H7 0.00206 0.00079 -0.00136
H8 -0.00076 0.00006 0.00105
H9 -0.00089 0.00014 -0.00114
H10 0.00072 -0.00020 0.00094
H11 -0.00037 0.00093 -0.00094
H12 -0.00006 0.00044 0.00108
Li1 0.00100 -0.00108 0.00280
Li2 0.00032 0.00026 -0.00050
Li3 0.00099 -0.00119 0.00149
Li4 -0.00711 -0.01818 -0.00188
Li5 0.00008 -0.00043 0.00057
Li6 -0.00086 -0.00121 -0.00130
Li7 0.00047 0.00952 0.00013
Li8 0.00176 0.00256 0.00040
Li9 -0.00495 -0.01246 -0.00351
Li10 -0.00071 -0.01135 -0.00467
Li11 -0.00191 0.00231 0.00022
Li12 -0.00003 -0.00038 -0.00208
Li13 0.00071 -0.00092 -0.00174
Li14 -0.00050 0.00827 -0.00019
Li15 -0.00047 -0.00002 -0.00007
Li16 0.00180 0.00214 0.00003
Li17 -0.00190 -0.01579 -0.00065
Li18 -0.00108 -0.00101 -0.00140
Li19 0.00019 0.00810 0.00027
Li20 -0.00022 0.00763 0.00016
Li21 0.00109 -0.00099 -0.00104
Li22 -0.00001 -0.00034 -0.00033
Li23 -0.00162 0.00216 0.00006
Li24 -0.00271 -0.01359 -0.00274
Li25 0.00015 0.00005 -0.00023
Li26 -0.00089 -0.00109 0.00154
Li27 -0.00181 -0.01597 0.00051
Li28 -0.00060 -0.00157 0.00174
Li29 -0.00509 -0.01212 0.00409
Li30 -0.00099 -0.01153 0.00447
N1 -0.00036 -0.00091 -0.00091
N2 0.00023 -0.00040 0.00076
N3 0.00108 -0.00014 -0.00031
N4 -0.00205 -0.00057 0.00090
N5 -0.00158 0.00062 -0.00012
N6 0.00113 0.00070 0.00112
O1 -0.00481 0.00874 -0.00020
O2 -0.00464 -0.01698 -0.00005
O3 0.00107 -0.00981 -0.01138
O4 0.00041 0.00116 -0.00019
O5 0.00065 -0.00887 0.01117
O6 -0.00413 -0.01733 -0.00032
O7 0.00052 -0.00925 0.01069
O8 -0.00003 -0.00073 0.00094
O9 0.00055 -0.00898 -0.01092
O10 0.04062 0.13171 0.00406
O11 -0.00470 0.00862 0.00002
O12 0.00010 -0.00021 -0.00096

O10 moved by 0.00232 0.00234 0.01463
H1 0.00022 0.00002 -0.00179
H2 0.00076 0.00030 0.00059
H3 -0.00015 0.00005 -0.00131
H4 -0.00089 -0.00059 0.00093
H5 -0.00101 -0.00041 -0.00240
H6 0.00094 0.00063 0.00090
H7 0.00156 0.00088 -0.00222
H8 -0.00084 0.00030 0.00045
H9 -0.00024 -0.00013 -0.00120
H10 0.00048 -0.00095 -0.00002
H11 -0.00028 0.00005 -0.00140
H12 -0.00018 0.00063 0.00027
Li1 -0.00078 -0.00220 -0.00433
Li2 0.00030 0.00068 -0.00365
Li3 -0.00020 -0.00148 -0.00490
Li4 0.00433 0.00314 0.02063
Li5 -0.00008 -0.00028 -0.00316
Li6 0.00011 0.00194 -0.00416
Li7 -0.00001 -0.00164 0.00625
Li8 -0.00010 -0.00036 -0.00150
Li9 -0.00084 0.00702 0.01545
Li10 0.00275 0.00566 0.01705
Li11 0.00024 -0.00031 -0.00164
Li12 0.00004 -0.00015 -0.00545
Li13 -0.00019 0.00216 -0.00388
Li14 0.00009 -0.00126 0.00584
Li15 -0.00034 0.00018 -0.00327
Li16 -0.00012 -0.00034 -0.00268
Li17 0.00343 0.00251 0.02064
Li18 -0.00038 0.00245 -0.00433
Li19 -0.00005 -0.00151 0.00588
Li20 0.00004 -0.00130 0.00587
Li21 0.00023 0.00202 -0.00322
Li22 -0.00001 -0.00041 -0.00394
Li23 0.00046 -0.00068 -0.00198
Li24 0.00164 0.00442 0.01859
Li25 0.00015 -0.00029 -0.00369
Li26 0.00024 -0.00130 -0.00431
Li27 -0.00016 0.00205 0.02014
Li28 0.00068 -0.00188 -0.00451
Li29 0.00404 -0.00230 0.01525
Li30 0.00026 -0.00124 0.01631
N1 -0.00016 0.00042 0.00358
N2 0.00026 -0.00043 0.00458
N3 0.00125 0.00076 0.00375
N4 -0.00175 -0.00170 0.00550
N5 -0.00140 -0.00119 0.00506
N6 0.00081 0.00182 0.00601
O1 0.00238 -0.00178 0.00972
O2 0.00213 0.00294 -0.01779
O3 -0.00037 0.01327 0.00454
O4 0.00048 -0.00062 0.00748
O5 -0.00026 -0.00949 0.00152
O6 0.00237 0.00292 -0.01760
O7 -0.00044 -0.00980 0.00097
O8 -0.00037 -0.00018 0.00633
O9 -0.00060 0.01270 0.00501
O10 -0.02287 -0.02477 -0.14075
O11 0.00201 -0.00186 0.00977
O12 0.00016 0.00105 0.00609

O10 moved by -0.00232 -0.00234 -0.01463
H1 0.00039 -0.00167 -0.00088
H2 0.00035 -0.00023 0.00190
H3 0.00120 -0.00038 -0.00116
H4 -0.00008 0.00022 0.00194
H5 -0.00204 -0.00024 -0.00059
H6 0.00014 -0.00006 0.00161
H7 0.00259 0.00065 -0.00046
H8 -0.00043 0.00026 0.00194
H9 -0.00154 0.00038 -0.00109
H10 0.00059 0.00007 0.00135
H11 -0.00049 0.00186 -0.00046
H12 0.00001 0.00027 0.00132
Li1 0.00078 0.00229 0.00554
Li2 0.00032 0.00015 0.00302
Li3 0.00037 0.00150 0.00431
Li4 -0.00540 -0.00414 -0.02221
Li5 0.00020 -0.00024 0.00385
Li6 -0.00004 -0.00180 0.00420
Li7 0.00015 0.00170 -0.00595
Li8 0.00018 0.00056 0.00219
Li9 0.00139 -0.00769 -0.01472
Li10 -0.00310 -0.00598 -0.01650
Li11 -0.00070 0.00005 0.00196
Li12 -0.00009 -0.00049 0.00150
Li13 -0.00016 -0.00154 0.00389
Li14 -0.00014 0.00112 -0.00616
Li15 -0.00063 0.00008 0.00356
Li16 0.00042 0.00035 0.00273
Li17 -0.00419 -0.00203 -0.02134
Li18 0.00007 -0.00208 0.00486
Li19 0.00005 0.00137 -0.00525
Li20 -0.00006 0.00099 -0.00547
Li21 0.00022 -0.00184 0.00466
Li22 -0.00001 0.00006 0.00289
Li23 -0.00012 0.00011 0.00210
Li24 -0.00136 -0.00417 -0.01927
Li25 0.00016 -0.00022 0.00324
Li26 -0.00022 0.00163 0.00467
Li27 0.00058 -0.00268 -0.02048
Li28 -0.00009 0.00154 0.00496
Li29 -0.00439 0.00282 -0.01416
Li30 0.00046 0.00223 -0.01532
N1 -0.00026 -0.00082 -0.00470
N2 0.00023 -0.00053 -0.00302
N3 0.00065 0.00036 -0.00487
N4 -0.00238 0.00062 -0.00394
N5 -0.00116 0.00010 -0.00510
N6 0.00148 -0.00043 -0.00365
O1 -0.00230 0.00118 -0.01005
O2 -0.00228 -0.00219 0.01727
O3 0.00072 -0.01336 -0.00481
O4 0.00041 -0.00014 -0.00781
O5 0.00016 0.00966 -0.00127
O6 -0.00192 -0.00306 0.01732
O7 0.00016 0.01007 -0.00137
O8 0.00008 0.00029 -0.00585
O9 0.00037 -0.01242 -0.00492
O10 0.02290 0.02470 0.14055
O11 -0.00219 0.00123 -0.01002
O12 -0.00019 0.00008 -0.00658

O11 moved by 0.01500 0.00001 0.00000
H1 0.00031 -0.00082 -0.00136
H2 0.00057 0.00047 0.00434
H3 0.00055 -0.00014 -0.00124
H4 -0.00041 0.00000 0.00205
H5 -0.00143 -0.00032 -0.00156
H6 0.00041 0.00025 0.00107
H7 0.00208 0.00076 -0.00135
H8 -0.00075 -0.00008 0.00170
H9 -0.00089 0.00016 -0.00115
H10 0.00046 -0.00045 0.00049
H11 -0.00046 0.00099 -0.00094
H12 0.00032 0.00155 -0.00137
Li1 0.01475 -0.00244 -0.00285
Li2 0.00032 0.00041 -0.00030
Li3 0.00010 0.00001 -0.00028
Li4 0.00620 0.00440 -0.00476
Li5 0.00007 -0.00026 0.00037
Li6 0.00004 0.00006 0.00003
Li7 0.00008 0.00110 0.00025
Li8 0.00018 0.00157 0.00026
Li9 0.00009 -0.00012 0.00071
Li10 -0.00004 -0.00005 -0.00045
Li11 -0.00011 -0.00154 0.00007
Li12 -0.00012 -0.00050 -0.00224
Li13 -0.00018 0.00030 0.00004
Li14 0.00000 -0.00117 -0.00003
Li15 -0.00049 0.00013 0.00016
Li16 0.00016 0.00001 0.00004
Li17 0.00715 -0.00344 -0.00365
Li18 0.01362 0.00360 -0.00218
Li19 -0.00002 -0.00006 0.00030
Li20 -0.00005 -0.00017 0.00019
Li21 0.00892 0.00231 -0.00128
Li22 -0.00002 -0.00018 -0.00050
Li23 0.00017 -0.00028 0.00007
Li24 0.00950 0.00142 0.00129
Li25 0.00015 -0.00025 -0.00020
Li26 0.00000 0.00017 0.00022
Li27 0.00737 -0.00359 0.00390
Li28 0.01118 0.00160 0.00099
Li29 0.00006 0.00005 -0.00029
Li30 -0.00001 0.00009 0.00072
N1 -0.00229 -0.00011 -0.00032
N2 0.00022 -0.00056 0.00073
N3 -0.00086 0.00103 -0.00043
N4 -0.00208 -0.00049 0.00078
N5 0.01198 -0.00442 -0.00204
N6 0.00131 0.00071 0.00125
O1 0.00031 -0.00028 -0.00020
O2 -0.00229 0.00019 -0.00029
O3 0.01401 0.00042 -0.00012
O4 0.00045 -0.00037 -0.00020
O5 -0.00008 0.00012 0.00013
O6 -0.00208 0.00009 -0.00016
O7 0.01464 -0.00016 -0.00057
O8 -0.00014 0.00005 0.00021
O9 -0.00015 0.00005 0.00000
O10 0.01492 -0.00014 -0.00012
O11 -0.12784 -0.00211 0.01027
O12 -0.00001 0.00057 -0.00027

O11 moved by -0.01500 -0.00001 0.00000
H1 0.00030 -0.00083 -0.00132
H2 0.00056 -0.00039 -0.00189
H3 0.00050 -0.00018 -0.00123
H4 -0.00055 -0.00038 0.00082
H5 -0.00161 -0.00033 -0.00142
H6 0.00065 0.00034 0.00146
H7 0.00208 0.00077 -0.00134
H8 -0.00051 0.00064 0.00070
H9 -0.00089 0.00009 -0.00115
H10 0.00058 -0.00044 0.00086
H11 -0.00030 0.00092 -0.00092
H12 -0.00051 -0.00065 0.00292
Li1 -0.01409 0.00178 0.00339
Li2 0.00031 0.00041 -0.00034
Li3 0.00009 0.00002 -0.00029
Li4 -0.00575 -0.00472 0.00444
Li5 0.00005 -0.00026 0.00032
Li6 0.00004 0.00006 0.00002
Li7 0.00006 -0.00105 0.00007
Li8 -0.00011 -0.00137 0.00046
Li9 0.00001 -0.00014 -0.00048
Li10 -0.00006 -0.00003 0.00072
Li11 -0.00035 0.00127 0.00029
Li12 0.00006 -0.00015 -0.00172
Li13 -0.00018 0.00030 -0.00002
Li14 -0.00005 0.00102 -0.00026
Li15 -0.00048 0.00012 0.00013
Li16 0.00016 0.00001 0.00001
Li17 -0.00687 0.00378 0.00380
Li18 -0.01322 -0.00247 0.00202
Li19 0.00003 -0.00006 0.00028
Li20 0.00002 -0.00013 0.00016
Li21 -0.00903 -0.00164 0.00224
Li22 0.00000 -0.00017 -0.00055
Li23 0.00017 -0.00028 0.00004
Li24 -0.01002 -0.00088 -0.00123
Li25 0.00016 -0.00026 -0.00025
Li26 0.00000 0.00017 0.00016
Li27 -0.00800 0.00310 -0.00337
Li28 -0.01129 -0.00262 -0.00118
Li29 0.00005 0.00002 0.00086
Li30 -0.00010 0.00007 -0.00058
N1 0.00191 -0.00020 -0.00076
N2 0.00027 -0.00041 0.00083
N3 0.00279 0.00002 -0.00066
N4 -0.00205 -0.00057 0.00080
N5 -0.01453 0.00331 0.00184
N6 0.00098 0.00068 0.00111
O1 -0.00031 -0.00029 -0.00013
O2 0.00216 0.00051 -0.00032
O3 -0.01367 -0.00058 -0.00014
O4 0.00044 -0.00038 -0.00014
O5 0.00000 0.00010 0.00019
O6 0.00251 -0.00018 -0.00016
O7 -0.01493 0.00060 0.00010
O8 -0.00014 0.00006 0.00028
O9 -0.00007 0.00008 0.00007
O10 -0.01507 -0.00011 0.00032
O11 0.12762 0.00150 -0.00980
O12 -0.00002 0.00056 -0.00021

O11 moved by 0.00466 0.01426 0.00000
H1 0.00049 -0.00119 -0.00141
H2 0.00045 0.00059 0.00261
H3 0.00057 -0.00013 -0.00137
H4 -0.00026 0.00024 0.00182
H5 -0.00156 -0.00020 -0.00143
H6 -0.00075 0.00015 0.00376
H7 0.00212 0.00086 -0.00116
H8 -0.00088 0.00078 0.00073
H9 -0.00109 -0.00019 -0.00128
H10 0.00176 -0.00075 -0.00208
H11 -0.00048 0.00106 -0.00109
H12 -0.00026 0.00099 -0.00141
Li1 0.00087 0.01635 0.00058
Li2 0.00027 0.00032 -0.00029
Li3 0.00010 0.00018 -0.00049
Li4 0.00584 0.01105 0.00425
Li5 0.00006 -0.00020 0.00026
Li6 0.00004 0.00019 0.00017
Li7 0.00026 -0.00763 0.00006
Li8 0.00034 -0.00819 0.00029
Li9 -0.00078 0.00099 0.00180
Li10 0.00080 0.00109 0.00146
Li11 -0.00048 -0.00954 0.00045
Li12 0.00056 0.00048 -0.00101
Li13 -0.00018 0.00043 0.00017
Li14 -0.00019 -0.00857 -0.00024
Li15 -0.00044 0.00004 0.00017
Li16 0.00012 -0.00021 0.00001
Li17 -0.00060 0.01027 -0.00628
Li18 0.00790 0.01891 -0.00128
Li19 0.00176 -0.00229 0.00025
Li20 -0.00177 -0.00249 0.00014
Li21 0.00465 0.01391 0.00338
Li22 -0.00002 -0.00011 -0.00060
Li23 0.00017 -0.00058 0.00004
Li24 0.00353 0.01398 -0.00244
Li25 0.00013 -0.00022 -0.00018
Li26 0.00001 0.00034 0.00002
Li27 -0.00075 0.00958 0.00630
Li28 0.00395 0.01682 -0.00014
Li29 -0.00084 0.00128 -0.00140
Li30 0.00088 0.00135 -0.00129
N1 0.00153 0.00832 0.00642
N2 0.00033 -0.00012 0.00082
N3 -0.00151 0.00783 -0.00622
N4 -0.00230 -0.00032 0.00034
N5 0.00306 -0.00851 -0.00001
N6 0.00128 0.00025 0.00104
O1 0.00010 -0.00180 -0.00016
O2 -0.00076 0.00939 -0.01078
O3 0.00499 0.01749 -0.00043
O4 0.00044 -0.00046 -0.00012
O5 -0.00007 0.00095 -0.00042
O6 -0.00052 0.00908 0.01087
O7 0.00415 0.01747 0.00000
O8 -0.00014 0.00012 0.00011
O9 -0.00013 0.00084 0.00071
O10 0.00460 -0.00909 -0.00023
O11 -0.04153 -0.13162 -0.00387
O12 -0.00001 0.00058 -0.00006

O11 moved by -0.00466 -0.01426 0.00000
H1 0.00012 -0.00046 -0.00127
H2 0.00066 -0.00048 -0.00012
H3 0.00048 -0.00020 -0.00109
H4 -0.00071 -0.00063 0.00102
H5 -0.00148 -0.00045 -0.00156
H6 0.00183 0.00042 -0.00127
H7 0.00203 0.00068 -0.00153
H8 -0.00039 -0.00021 0.00165
H9 -0.00069 0.00043 -0.00102
H10 -0.00070 -0.00013 0.00338
H11 -0.00028 0.00085 -0.00077
H12 0.00007 -0.00011 0.00302
Li1 -0.00055 -0.01660 0.00032
Li2 0.00035 0.00050 -0.00035
Li3 0.00009 -0.00015 -0.00008
Li4 -0.00572 -0.01127 -0.00476
Li5 0.00006 -0.00032 0.00043
Li6 0.00004 -0.00007 -0.00011
Li7 -0.00013 0.00767 0.00026
Li8 -0.00026 0.00838 0.00045
Li9 0.00091 -0.00130 -0.00157
Li10 -0.00093 -0.00121 -0.00118
Li11 0.00002 0.00927 -0.00008
Li12 -0.00060 -0.00110 -0.00295
Li13 -0.00018 0.00016 -0.00016
Li14 0.00015 0.00842 -0.00007
Li15 -0.00052 0.00021 0.00012
Li16 0.00019 0.00023 0.00004
Li17 0.00100 -0.00963 0.00665
Li18 -0.00705 -0.01738 0.00071
Li19 -0.00175 0.00217 0.00031
Li20 0.00175 0.00219 0.00020
Li21 -0.00440 -0.01344 -0.00215
Li22 -0.00001 -0.00024 -0.00045
Li23 0.00017 0.00002 0.00007
Li24 -0.00372 -0.01370 0.00221
Li25 0.00018 -0.00029 -0.00027
Li26 0.00000 0.00001 0.00036
Li27 -0.00003 -0.01042 -0.00550
Li28 -0.00439 -0.01824 -0.00042
Li29 0.00092 -0.00117 0.00198
Li30 -0.00095 -0.00114 0.00143
N1 -0.00194 -0.00870 -0.00763
N2 0.00016 -0.00084 0.00074
N3 0.00340 -0.00672 0.00502
N4 -0.00183 -0.00076 0.00123
N5 -0.00561 0.00741 0.00005
N6 0.00101 0.00114 0.00134
O1 -0.00010 0.00123 -0.00019
O2 0.00064 -0.00874 0.01034
O3 -0.00480 -0.01744 0.00017
O4 0.00045 -0.00029 -0.00022
O5 -0.00002 -0.00071 0.00075
O6 0.00093 -0.00913 -0.01102
O7 -0.00429 -0.01726 -0.00048
O8 -0.00015 -0.00001 0.00038
O9 -0.00009 -0.00073 -0.00063
O10 -0.00474 0.00883 0.00006
O11 0.04128 0.13099 0.00454
O12 -0.00002 0.00055 -0.00042

O11 moved by 0.00232 0.00234 0.01463
H1 0.00026 -0.00011 -0.00172
H2 0.00217 0.00244 -0.00113
H3 -0.00016 -0.00007 -0.00128
H4 0.00001 -0.00212 -0.00071
H5 -0.00097 -0.00031 -0.00249
H6 -0.00055 0.00200 0.00164
H7 0.00157 0.00100 -0.00217
H8 -0.00074 0.00111 0.00007
H9 -0.00032 -0.00023 -0.00118
H10 -0.00051 -0.00219 0.00034
H11 -0.00023 -0.00025 -0.00152
H12 -0.00232 -0.00104 -0.00019
Li1 -0.00152 0.00267 0.02185
Li2 0.00037 0.00044 -0.00360
Li3 0.00020 -0.00013 -0.00365
Li4 -0.00202 0.00827 0.01341
Li5 0.00004 -0.00019 -0.00315
Li6 0.00017 0.00025 -0.00325
Li7 0.00019 -0.00111 0.00573
Li8 -0.00011 -0.00051 0.00628
Li9 0.00000 0.00182 -0.00381
Li10 0.00000 0.00190 -0.00393
Li11 -0.00067 -0.00237 0.00625
Li12 0.00012 0.00096 -0.00602
Li13 -0.00028 0.00048 -0.00328
Li14 -0.00013 -0.00153 0.00550
Li15 -0.00039 -0.00005 -0.00324
Li16 0.00015 -0.00001 -0.00325
Li17 -0.00208 -0.00373 0.01329
Li18 -0.00066 0.00245 0.02061
Li19 0.00030 -0.00043 -0.00209
Li20 -0.00031 -0.00054 -0.00203
Li21 -0.00030 0.00620 0.01753
Li22 -0.00014 -0.00033 -0.00392
Li23 0.00017 -0.00032 -0.00301
Li24 0.00189 -0.00015 0.01733
Li25 0.00010 -0.00013 -0.00381
Li26 -0.00012 0.00002 -0.00316
Li27 0.00318 0.00610 0.01628
Li28 0.00230 0.00296 0.02057
Li29 -0.00018 -0.00151 -0.00432
Li30 0.00024 -0.00151 -0.00438
N1 0.00211 0.01131 0.00308
N2 0.00031 -0.00013 0.00447
N3 0.00308 -0.00607 0.00075
N4 -0.00179 -0.00174 0.00533
N5 -0.00013 -0.00286 0.00703
N6 0.00073 0.00171 0.00642
O1 0.00005 -0.00053 0.00744
O2 -0.00039 -0.00899 0.00092
O3 0.00272 0.00248 -0.01757
O4 0.00045 -0.00032 0.00667
O5 -0.00004 -0.00031 0.00625
O6 -0.00013 0.01254 0.00471
O7 0.00244 0.00268 -0.01787
O8 -0.00032 0.00012 0.00672
O9 -0.00013 0.00076 0.00634
O10 0.00215 -0.00166 0.00985
O11 -0.01016 -0.02954 -0.13738
O12 0.00017 0.00047 0.00637

O11 moved by -0.00232 -0.00234 -0.01463
H1 0.00036 -0.00153 -0.00095
H2 -0.00109 -0.00239 0.00365
H3 0.00121 -0.00026 -0.00118
H4 -0.00100 0.00177 0.00360
H5 -0.00207 -0.00034 -0.00050
H6 0.00164 -0.00146 0.00086
H7 0.00258 0.00054 -0.00052
H8 -0.00054 -0.00056 0.00233
H9 -0.00146 0.00048 -0.00111
H10 0.00157 0.00132 0.00100
H11 -0.00054 0.00216 -0.00033
H12 0.00219 0.00196 0.00181
Li1 0.00207 -0.00317 -0.02113
Li2 0.00025 0.00038 0.00296
Li3 0.00000 0.00016 0.00308
Li4 0.00237 -0.00860 -0.01358
Li5 0.00008 -0.00033 0.00384
Li6 -0.00009 -0.00012 0.00331
Li7 -0.00004 0.00115 -0.00531
Li8 0.00018 0.00071 -0.00563
Li9 0.00013 -0.00207 0.00403
Li10 -0.00013 -0.00197 0.00419
Li11 0.00022 0.00212 -0.00598
Li12 -0.00016 -0.00161 0.00208
Li13 -0.00008 0.00012 0.00330
Li14 0.00008 0.00136 -0.00571
Li15 -0.00058 0.00030 0.00353
Li16 0.00016 0.00002 0.00330
Li17 0.00255 0.00437 -0.01272
Li18 0.00056 -0.00183 -0.02027
Li19 -0.00028 0.00030 0.00266
Li20 0.00028 0.00024 0.00238
Li21 0.00029 -0.00554 -0.01664
Li22 0.00011 -0.00002 0.00287
Li23 0.00017 -0.00024 0.00313
Li24 -0.00235 0.00069 -0.01724
Li25 0.00021 -0.00038 0.00336
Li26 0.00012 0.00033 0.00353
Li27 -0.00354 -0.00642 -0.01584
Li28 -0.00265 -0.00429 -0.02100
Li29 0.00025 0.00158 0.00486
Li30 -0.00031 0.00167 0.00449
N1 -0.00254 -0.01185 -0.00423
N2 0.00018 -0.00084 -0.00291
N3 -0.00119 0.00723 -0.00183
N4 -0.00234 0.00067 -0.00377
N5 -0.00247 0.00180 -0.00710
N6 0.00156 -0.00032 -0.00406
O1 -0.00004 -0.00004 -0.00776
O2 0.00024 0.00956 -0.00154
O3 -0.00239 -0.00228 0.01734
O4 0.00045 -0.00043 -0.00702
O5 -0.00004 0.00054 -0.00593
O6 0.00055 -0.01240 -0.00497
O7 -0.00272 -0.00260 0.01738
O8 0.00003 -0.00002 -0.00623
O9 -0.00010 -0.00063 -0.00627
O10 -0.00222 0.00137 -0.00990
O11 0.01034 0.02913 0.13702
O12 -0.00020 0.00066 -0.00685

O12 moved by 0.01500 0.00001 0.00000
H1 0.00011 -0.00075 -0.00149
H2 0.00052 0.00000 0.00112
H3 0.00037 -0.00055 -0.00070
H4 -0.00052 -0.00014 0.00141
H5 -0.00053 0.00025 0.00287
H6 0.00055 0.00029 0.00127
H7 0.00176 0.00109 -0.00062
H8 -0.00066 0.00023 0.00118
H9 -0.00076 0.00062 -0.00168
H10 0.00053 -0.00045 0.00067
H11 0.00088 0.00037 -0.00091
H12 -0.00011 0.00047 0.00079
Li1 -0.00001 0.00005 0.00049
Li2 0.00059 -0.00105 -0.00040
Li3 0.01059 -0.00080 -0.00107
Li4 -0.00003 0.00002 -0.00045
Li5 0.01880 0.00756 -0.00746
Li6 0.00031 -0.00141 0.00048
Li7 0.00005 0.00001 0.00012
Li8 0.00004 0.00009 0.00027
Li9 0.00003 -0.00020 0.00003
Li10 -0.00013 -0.00002 0.00006
Li11 -0.00022 -0.00013 0.00009
Li12 0.00014 -0.00047 -0.00248
Li13 -0.00028 0.00159 0.00033
Li14 -0.00001 -0.00008 -0.00023
Li15 -0.00071 0.00145 0.00026
Li16 0.01600 -0.00651 0.00540
Li17 -0.00010 -0.00002 -0.00022
Li18 -0.00015 0.00019 0.00015
Li19 -0.00022 0.00012 -0.00089
Li20 0.00023 -0.00029 0.00089
Li21 0.00022 0.00008 0.00063
Li22 0.01369 -0.00246 0.00231
Li23 0.01369 0.00217 -0.00147
Li24 0.00001 0.00003 -0.00029
Li25 0.00965 -0.00233 -0.00231
Li26 0.01695 -0.00574 -0.00530
Li27 -0.00007 -0.00005 -0.00004
Li28 0.00029 -0.00016 0.00011
Li29 0.00031 0.00020 0.00103
Li30 -0.00019 0.00007 -0.00095
N1 -0.00020 -0.00026 -0.00047
N2 -0.00218 -0.00002 0.00049
N3 0.00096 0.00064 -0.00045
N4 -0.00298 -0.00082 0.00060
N5 -0.00118 -0.00054 0.00020
N6 0.00776 0.00144 0.00160
O1 -0.00253 0.00065 0.00042
O2 -0.00011 0.00043 -0.00009
O3 0.00017 0.00003 0.00005
O4 0.01621 -0.00185 -0.00050
O5 -0.00216 -0.00071 0.00073
O6 0.00054 -0.00001 0.00007
O7 -0.00014 0.00010 -0.00007
O8 0.01109 0.00452 -0.00024
O9 0.01581 -0.00006 -0.00197
O10 -0.00012 -0.00024 0.00017
O11 -0.00004 -0.00033 0.00008
O12 -0.14269 0.00380 0.00626

O12 moved by -0.01500 -0.00001 0.00000
H1 0.00051 -0.00090 -0.00120
H2 0.00058 0.00008 0.00137
H3 0.00067 0.00022 -0.00177
H4 -0.00045 -0.00023 0.00146
H5 -0.00252 -0.00089 -0.00586
H6 0.00053 0.00028 0.00125
H7 0.00239 0.00045 -0.00207
H8 -0.00061 0.00033 0.00122
H9 -0.00101 -0.00036 -0.00063
H10 0.00054 -0.00043 0.00066
H11 -0.00164 0.00155 -0.00090
H12 -0.00006 0.00044 0.00080
Li1 -0.00002 0.00002 0.00068
Li2 0.00003 0.00187 -0.00026
Li3 -0.01113 0.00024 -0.00011
Li4 -0.00002 0.00002 -0.00024
Li5 -0.01969 -0.00900 0.00923
Li6 -0.00024 0.00154 -0.00041
Li7 0.00008 0.00004 0.00023
Li8 0.00003 0.00010 0.00043
Li9 0.00009 -0.00008 0.00019
Li10 0.00001 -0.00008 0.00020
Li11 -0.00024 -0.00014 0.00024
Li12 -0.00017 -0.00017 -0.00146
Li13 -0.00008 -0.00100 -0.00029
Li14 -0.00003 -0.00007 -0.00004
Li15 -0.00026 -0.00120 0.00000
Li16 -0.01676 0.00767 -0.00606
Li17 -0.00012 -0.00003 -0.00003
Li18 -0.00017 0.00022 0.00035
Li19 0.00021 -0.00026 0.00145
Li20 -0.00023 -0.00002 -0.00056
Li21 0.00024 0.00012 0.00080
Li22 -0.01311 0.00150 -0.00274
Li23 -0.01285 -0.00212 0.00104
Li24 0.00003 0.00001 -0.00016
Li25 -0.00894 0.00221 0.00224
Li26 -0.01624 0.00529 0.00491
Li27 -0.00007 -0.00005 0.00017
Li28 0.00032 -0.00020 0.00030
Li29 -0.00020 -0.00011 -0.00047
Li30 0.00008 0.00013 0.00107
N1 -0.00021 -0.00013 -0.00066
N2 0.00265 -0.00088 0.00102
N3 0.00094 0.00048 -0.00067
N4 -0.00117 -0.00028 0.00096
N5 -0.00138 -0.00056 -0.00023
N6 -0.00551 -0.00009 0.00091
O1 0.00254 -0.00113 -0.00068
O2 -0.00003 0.00022 -0.00046
O3 0.00017 0.00005 -0.00031
O4 -0.01535 0.00081 0.00016
O5 0.00207 0.00088 -0.00035
O6 -0.00011 -0.00001 -0.00033
O7 -0.00015 0.00009 -0.00040
O8 -0.01141 -0.00423 0.00071
O9 -0.01605 0.00018 0.00175
O10 -0.00003 -0.00003 -0.00023
O11 -0.00005 -0.00033 -0.00030
O12 0.14339 -0.00184 -0.00609

O12 moved by 0.00466 0.01426 0.00000
H1 -0.00052 -0.00069 0.00126
H2 0.00062 0.00021 0.00119
H3 0.00059 0.00011 -0.00200
H4 -0.00061 -0.00003 0.00157
H5 -0.00120 0.00061 -0.00105
H6 0.00086 -0.00007 0.00134
H7 0.00200 0.00062 -0.00223
H8 -0.00043 0.00024 0.00099
H9 -0.00035 0.00056 -0.00347
H10 0.00024 -0.00080 0.00081
H11 0.00017 0.00084 0.00079
H12 0.00003 0.00064 0.00099
Li1 0.00001 0.00005 0.00072
Li2 0.00048 -0.00820 -0.00029
Li3 0.00343 0.01461 -0.00258
Li4 0.00003 -0.00030 -0.00027
Li5 0.01238 0.02219 -0.00636
Li6 -0.00025 -0.00900 -0.00030
Li7 0.00009 0.00016 0.00048
Li8 0.00004 0.00002 0.00044
Li9 -0.00162 -0.00252 0.00019
Li10 0.00160 -0.00237 0.00020
Li11 -0.00025 -0.00022 0.00029
Li12 -0.00038 0.00017 -0.00316
Li13 0.00020 -0.00797 -0.00036
Li14 -0.00004 0.00006 0.00015
Li15 -0.00035 -0.00818 -0.00080
Li16 -0.00291 0.01863 -0.00222
Li17 -0.00008 0.00016 -0.00024
Li18 -0.00016 0.00027 0.00028
Li19 0.00091 0.00108 0.00203
Li20 -0.00083 0.00085 0.00247
Li21 0.00022 0.00017 0.00072
Li22 0.00281 0.01681 -0.00037
Li23 0.00676 0.01743 -0.00091
Li24 0.00000 0.00020 -0.00031
Li25 0.00300 0.01109 -0.00507
Li26 -0.00029 0.01836 0.00164
Li27 -0.00012 -0.00037 0.00013
Li28 0.00029 -0.00016 0.00033
Li29 0.00108 0.00144 -0.00113
Li30 -0.00102 0.00139 -0.00174
N1 -0.00031 0.00006 -0.00078
N2 -0.00202 0.00574 -0.00549
N3 0.00105 0.00087 -0.00054
N4 -0.00087 0.00477 0.00438
N5 -0.00136 -0.00100 -0.00002
N6 0.00351 -0.00489 0.00098
O1 -0.00046 0.00909 0.01130
O2 -0.00007 0.00130 -0.00102
O3 0.00017 0.00012 -0.00046
O4 0.00365 0.01671 -0.00021
O5 -0.00095 0.00975 -0.01003
O6 0.00032 -0.00152 -0.00036
O7 -0.00015 0.00002 -0.00038
O8 0.00760 0.02023 0.00003
O9 0.00506 -0.00917 -0.00137
O10 -0.00009 0.00062 0.00038
O11 -0.00004 -0.00032 -0.00015
O12 -0.04168 -0.14032 0.01948

O12 moved by -0.00466 -0.01426 0.00000
H1 0.00113 -0.00096 -0.00392
H2 0.00049 -0.00014 0.00131
H3 0.00045 -0.00044 -0.00045
H4 -0.00036 -0.00036 0.00130
H5 -0.00185 -0.00123 -0.00192
H6 0.00023 0.00064 0.00117
H7 0.00214 0.00093 -0.00046
H8 -0.00084 0.00032 0.00140
H9 -0.00143 -0.00032 0.00121
H10 0.00082 -0.00008 0.00052
H11 -0.00093 0.00106 -0.00266
H12 -0.00021 0.00026 0.00061
Li1 -0.00003 0.00001 0.00045
Li2 0.00016 0.00901 -0.00040
Li3 -0.00416 -0.01544 0.00113
Li4 -0.00008 0.00034 -0.00041
Li5 -0.01347 -0.02351 0.00827
Li6 0.00034 0.00913 0.00040
Li7 0.00005 -0.00011 -0.00013
Li8 0.00003 0.00018 0.00026
Li9 0.00174 0.00224 0.00004
Li10 -0.00173 0.00227 0.00008
Li11 -0.00021 -0.00005 0.00004
Li12 0.00034 -0.00079 -0.00079
Li13 -0.00057 0.00858 0.00042
Li14 0.00000 -0.00020 -0.00042
Li15 -0.00062 0.00842 0.00104
Li16 0.00275 -0.01831 0.00204
Li17 -0.00014 -0.00022 -0.00001
Li18 -0.00016 0.00014 0.00023
Li19 -0.00089 -0.00116 -0.00148
Li20 0.00080 -0.00112 -0.00213
Li21 0.00024 0.00003 0.00071
Li22 -0.00257 -0.01738 -0.00043
Li23 -0.00535 -0.01675 -0.00011
Li24 0.00004 -0.00017 -0.00014
Li25 -0.00197 -0.01073 0.00540
Li26 0.00059 -0.01820 -0.00152
Li27 -0.00002 0.00027 0.00000
Li28 0.00032 -0.00020 0.00009
Li29 -0.00100 -0.00139 0.00168
Li30 0.00095 -0.00124 0.00186
N1 -0.00011 -0.00044 -0.00034
N2 0.00253 -0.00667 0.00713
N3 0.00084 0.00024 -0.00058
N4 -0.00326 -0.00586 -0.00277
N5 -0.00119 -0.00010 -0.00002
N6 -0.00126 0.00628 0.00134
O1 0.00048 -0.00963 -0.01177
O2 -0.00007 -0.00069 0.00047
O3 0.00017 -0.00004 0.00020
O4 -0.00290 -0.01745 -0.00013
O5 0.00084 -0.00954 0.01024
O6 0.00011 0.00150 0.00012
O7 -0.00014 0.00018 -0.00008
O8 -0.00771 -0.02004 0.00045
O9 -0.00529 0.00929 0.00157
O10 -0.00006 -0.00086 -0.00044
O11 -0.00005 -0.00034 -0.00008
O12 0.04187 0.14096 -0.01970

O12 moved by 0.00232 0.00234 0.01463
H1 -0.00051 0.00076 -0.00107
H2 0.00069 0.00004 0.00021
H3 0.00052 0.00122 -0.00247
H4 -0.00104 -0.00026 0.00108
H5 0.00027 -0.00242 -0.00280
H6 0.00092 0.00061 0.00095
H7 0.00226 -0.00074 -0.00229
H8 -0.00102 0.00002 0.00057
H9 -0.00100 -0.00097 -0.00131
H10 0.00058 -0.00079 0.00006
H11 -0.00080 0.00044 -0.00035
H12 -0.00002 0.00115 0.00004
Li1 -0.00019 -0.00013 -0.00272
Li2 0.00066 -0.00104 0.00499
Li3 0.00223 0.00052 0.01825
Li4 -0.00002 -0.00006 -0.00350
Li5 -0.00507 -0.00231 0.02535
Li6 -0.00008 -0.00169 0.00594
Li7 0.00000 0.00034 -0.00313
Li8 0.00016 0.00004 -0.00289
Li9 -0.00030 -0.00072 -0.00174
Li10 0.00030 -0.00062 -0.00175
Li11 -0.00001 0.00015 -0.00310
Li12 -0.00022 -0.00158 -0.00656
Li13 -0.00009 -0.00119 0.00585
Li14 0.00006 0.00023 -0.00344
Li15 -0.00088 -0.00093 0.00558
Li16 0.00576 0.00005 0.02199
Li17 -0.00004 -0.00025 -0.00353
Li18 -0.00012 0.00006 -0.00328
Li19 -0.00039 0.00263 -0.00403
Li20 0.00016 0.00224 -0.00388
Li21 0.00021 -0.00003 -0.00256
Li22 0.00316 0.00117 0.02160
Li23 0.00039 0.00258 0.02060
Li24 -0.00006 -0.00019 -0.00360
Li25 0.00166 -0.00238 0.01505
Li26 -0.00392 0.00578 0.02389
Li27 -0.00007 -0.00014 -0.00308
Li28 0.00015 0.00001 -0.00310
Li29 0.00062 -0.00173 -0.00463
Li30 -0.00052 -0.00158 -0.00483
N1 -0.00010 -0.00051 0.00365
N2 0.00115 -0.00967 0.00295
N3 0.00129 0.00130 0.00393
N4 -0.00059 0.00509 0.00286
N5 -0.00160 -0.00107 0.00490
N6 0.00548 0.00199 0.00774
O1 -0.00006 0.01322 0.00527
O2 -0.00007 -0.00009 0.00570
O3 0.00017 -0.00013 0.00639
O4 0.00293 0.00159 -0.01809
O5 -0.00027 -0.00894 0.00049
O6 0.00024 -0.00036 0.00753
O7 -0.00012 0.00006 0.00642
O8 0.00276 0.00387 -0.01647
O9 0.00044 -0.00157 0.00978
O10 -0.00007 0.00071 0.00627
O11 -0.00007 -0.00014 0.00648
O12 -0.01603 -0.00354 -0.14229

O12 moved by -0.00232 -0.00234 -0.01463
H1 0.00111 -0.00239 -0.00160
H2 0.00041 0.00003 0.00228
H3 0.00053 -0.00153 -0.00002
H4 0.00007 -0.00011 0.00179
H5 -0.00329 0.00176 -0.00018
H6 0.00016 -0.00005 0.00156
H7 0.00191 0.00226 -0.00040
H8 -0.00025 0.00053 0.00182
H9 -0.00077 0.00121 -0.00100
H10 0.00048 -0.00009 0.00127
H11 0.00002 0.00146 -0.00150
H12 -0.00015 -0.00024 0.00156
Li1 0.00017 0.00020 0.00389
Li2 -0.00004 0.00183 -0.00557
Li3 -0.00304 -0.00142 -0.01977
Li4 -0.00003 0.00010 0.00281
Li5 0.00473 0.00143 -0.02439
Li6 0.00016 0.00183 -0.00595
Li7 0.00014 -0.00030 0.00348
Li8 -0.00009 0.00015 0.00359
Li9 0.00043 0.00045 0.00195
Li10 -0.00042 0.00053 0.00201
Li11 -0.00045 -0.00043 0.00343
Li12 0.00017 0.00093 0.00258
Li13 -0.00028 0.00179 -0.00590
Li14 -0.00010 -0.00038 0.00317
Li15 -0.00009 0.00117 -0.00523
Li16 -0.00576 0.00033 -0.02203
Li17 -0.00019 0.00020 0.00328
Li18 -0.00020 0.00034 0.00378
Li19 0.00042 -0.00278 0.00462
Li20 -0.00020 -0.00257 0.00424
Li21 0.00025 0.00023 0.00399
Li22 -0.00254 -0.00220 -0.02196
Li23 0.00020 -0.00287 -0.02069
Li24 0.00010 0.00023 0.00315
Li25 -0.00058 0.00272 -0.01459
Li26 0.00469 -0.00613 -0.02412
Li27 -0.00007 0.00004 0.00321
Li28 0.00046 -0.00036 0.00351
Li29 -0.00056 0.00183 0.00522
Li30 0.00046 0.00178 0.00499
N1 -0.00032 0.00012 -0.00478
N2 -0.00067 0.00862 -0.00142
N3 0.00061 -0.00018 -0.00505
N4 -0.00353 -0.00610 -0.00130
N5 -0.00095 -0.00003 -0.00492
N6 -0.00309 -0.00058 -0.00534
O1 0.00006 -0.01397 -0.00561
O2 -0.00006 0.00072 -0.00624
O3 0.00017 0.00020 -0.00665
O4 -0.00206 -0.00220 0.01776
O5 0.00019 0.00923 -0.00009
O6 0.00019 0.00035 -0.00780
O7 -0.00017 0.00013 -0.00690
O8 -0.00306 -0.00385 0.01694
O9 -0.00071 0.00172 -0.00969
O10 -0.00008 -0.00098 -0.00633
O11 -0.00001 -0.00053 -0.00671
O12 0.01531 0.00595 0.14170
```

### The modes' shifts

Each relaxed mode's eigenvector was applied to the two cells' dynamical matrices, which gives its frequency in each to first order and keeps the modes paired. The bulk modulus from the two cells is 1.4088/0.02400 = 58.7 GPa. For the highest mode the slope is (3533.48 − 3518.61)/1.4088 = 10.56 cm⁻¹ per GPa, and its Grüneisen parameter, the modulus times the slope over the frequency, is 58.7 × 10.56/3526.1 = 0.18. An error bar is half the difference between the slopes from squeezing and from stretching, so it holds both the noise and the curvature.

| cm⁻¹ | Symmetry | Squeezed | Stretched | Slope (cm⁻¹ per GPa) | Grüneisen parameter | Kinetic energy and motion |
| --- | --- | --- | --- | --- | --- | --- |
| 78.08 | A | 78.93 | 77.74 | 0.84 ± 0.36 | 0.63 | Li 36%, N 27%, O 23% |
| 89.99 | A | 92.28 | 87.97 | 3.06 ± 0.12 | 1.99 | Li 42%, O 29%, N 23% |
| 116.38 | A | 117.14 | 116.37 | 0.55 ± 0.52 | 0.28 | Li 30%, N 27%, H 25% |
| 131.08 | A | 132.38 | 130.10 | 1.62 ± 0.19 | 0.72 | Li 43%, N 28%, O 22% |
| 135.92 | A | 138.27 | 134.64 | 2.58 ± 0.70 | 1.11 | Li 43%, H 22%, O 21% |
| 166.75 | A | 171.11 | 162.67 | 5.99 ± 0.06 | 2.11 | Li 40%, O 32%, N 23% |
| 176.41 | A | 176.20 | 177.26 | -0.75 ± 0.48 | -0.25 | H 43%, Li 37% |
| 178.78 | A | 179.72 | 178.12 | 1.13 ± 0.18 | 0.37 | Li 50%, O 19%, H 19% |
| 183.72 | A | 187.36 | 180.28 | 5.03 ± 0.03 | 1.61 | Li 56%, N 22% |
| 194.47 | A | 199.68 | 189.45 | 7.26 ± 0.05 | 2.19 | Li 69%, O 19% |
| 200.77 | A | 204.60 | 197.39 | 5.12 ± 0.20 | 1.50 | Li 55%, N 20% |
| 204.70 | A | 207.20 | 202.72 | 3.18 ± 0.30 | 0.91 | Li 44%, H 24%, N 21% |
| 209.41 | A | 212.35 | 206.69 | 4.02 ± 0.06 | 1.13 | Li 48%, N 25% |
| 212.94 | A | 218.20 | 207.90 | 7.31 ± 0.03 | 2.02 | Li 71% |
| 216.44 | A | 219.85 | 213.32 | 4.64 ± 0.10 | 1.26 | Li 48%, N 26%, O 18% |
| 220.02 | A | 224.07 | 216.15 | 5.63 ± 0.02 | 1.50 | Li 58%, N 21%, O 15% |
| 222.04 | A | 228.02 | 216.14 | 8.44 ± 0.15 | 2.23 | Li 86% |
| 224.71 | A | 228.86 | 220.80 | 5.72 ± 0.03 | 1.50 | Li 51%, N 28% |
| 228.85 | A | 233.90 | 224.03 | 7.01 ± 0.01 | 1.80 | Li 62%, N 16% |
| 230.22 | A | 235.19 | 225.50 | 6.88 ± 0.02 | 1.75 | Li 58%, O 17%, N 15% |
| 234.02 | A | 238.20 | 229.98 | 5.83 ± 0.05 | 1.46 | Li 64%, O 17% |
| 236.06 | A | 240.26 | 232.14 | 5.77 ± 0.06 | 1.43 | Li 62% |
| 239.36 | A | 243.75 | 235.05 | 6.18 ± 0.09 | 1.51 | Li 68%, O 18% |
| 240.71 | A | 245.52 | 236.08 | 6.70 ± 0.04 | 1.63 | Li 59%, N 18% |
| 241.19 | A | 246.05 | 236.60 | 6.70 ± 0.04 | 1.63 | Li 61% |
| 246.19 | A | 251.44 | 241.13 | 7.32 ± 0.05 | 1.74 | Li 76% |
| 251.67 | A | 256.70 | 247.06 | 6.84 ± 0.13 | 1.60 | Li 46%, N 29%, H 16% |
| 253.90 | A | 257.89 | 250.17 | 5.48 ± 0.06 | 1.27 | Li 43%, N 29%, O 16% |
| 261.85 | A | 265.57 | 258.79 | 4.82 ± 0.35 | 1.08 | Li 39%, H 32%, N 18% |
| 264.96 | A | 264.01 | 266.07 | -1.47 ± 0.15 | -0.32 | H 32%, Li 31%, N 30% |
| 270.22 | A | 275.88 | 264.98 | 7.74 ± 0.11 | 1.68 | Li 55%, N 24% |
| 280.18 | A | 285.62 | 274.97 | 7.56 ± 0.03 | 1.58 | Li 64%, N 18% |
| 284.56 | A | 288.31 | 281.15 | 5.09 ± 0.12 | 1.05 | Li 55%, H 23% |
| 287.45 | A | 291.57 | 283.54 | 5.70 ± 0.01 | 1.16 | Li 54%, O 18%, N 17% |
| 290.19 | A | 294.98 | 285.65 | 6.62 ± 0.01 | 1.34 | Li 54%, N 22% |
| 292.97 | A | 297.81 | 288.39 | 6.69 ± 0.02 | 1.34 | Li 64%, N 20% |
| 297.05 | A | 301.80 | 292.55 | 6.57 ± 0.01 | 1.30 | Li 43%, N 24%, O 23% |
| 306.33 | A | 311.57 | 301.29 | 7.29 ± 0.04 | 1.40 | Li 36%, N 30%, O 28% |
| 306.95 | A | 312.49 | 301.69 | 7.66 ± 0.01 | 1.47 | Li 34%, N 32%, O 25% |
| 311.86 | A | 317.51 | 306.50 | 7.82 ± 0.02 | 1.47 | Li 32%, N 27%, O 24% |
| 313.75 | A | 319.28 | 308.38 | 7.74 ± 0.09 | 1.45 | Li 61%, N 21% |
| 315.99 | A | 322.81 | 309.54 | 9.42 ± 0.04 | 1.75 | N 52%, Li 26%; shifts NH₂ groups |
| 320.90 | A | 325.44 | 316.57 | 6.29 ± 0.01 | 1.15 | Li 45%, O 22%, N 22% |
| 324.06 | A | 328.45 | 319.77 | 6.16 ± 0.09 | 1.12 | O 47%, Li 36% |
| 325.95 | A | 330.37 | 321.70 | 6.15 ± 0.04 | 1.11 | Li 47%, O 31%, N 18% |
| 329.82 | A | 335.59 | 324.23 | 8.06 ± 0.08 | 1.43 | Li 52%, O 26%, N 18% |
| 330.62 | A | 335.95 | 325.46 | 7.44 ± 0.06 | 1.32 | Li 51%, O 24%, N 20% |
| 331.31 | A | 337.47 | 325.45 | 8.53 ± 0.01 | 1.51 | Li 41%, N 37%, O 17% |
| 335.14 | A | 339.39 | 331.09 | 5.89 ± 0.02 | 1.03 | Li 45%, O 38% |
| 340.05 | A | 345.26 | 334.96 | 7.31 ± 0.09 | 1.26 | Li 44%, O 34%, N 16% |
| 341.56 | A | 347.40 | 335.84 | 8.21 ± 0.13 | 1.41 | Li 62%, O 26% |
| 344.05 | A | 349.88 | 338.44 | 8.12 ± 0.05 | 1.39 | O 38%, Li 34%, N 22% |
| 349.78 | A | 353.86 | 345.92 | 5.64 ± 0.03 | 0.95 | Li 34%, N 31%, O 25% |
| 349.90 | A | 354.90 | 345.03 | 7.01 ± 0.08 | 1.18 | O 41%, Li 37%, N 15% |
| 352.92 | A | 357.34 | 348.66 | 6.16 ± 0.04 | 1.03 | Li 42%, O 35%, N 16% |
| 354.03 | A | 359.06 | 349.21 | 6.99 ± 0.04 | 1.16 | Li 42%, O 26%, N 24% |
| 355.47 | A | 359.96 | 351.11 | 6.28 ± 0.07 | 1.04 | Li 54%, O 28% |
| 359.61 | A | 365.15 | 354.22 | 7.75 ± 0.09 | 1.27 | Li 51%, O 36% |
| 364.77 | A | 370.50 | 359.16 | 8.05 ± 0.12 | 1.30 | Li 54%, O 36% |
| 367.04 | A | 372.81 | 361.48 | 8.04 ± 0.05 | 1.29 | Li 50%, O 24%, N 20% |
| 370.91 | A | 377.28 | 364.66 | 8.95 ± 0.14 | 1.42 | Li 60%, O 23%, N 16% |
| 371.31 | A | 376.59 | 366.21 | 7.37 ± 0.06 | 1.17 | Li 54%, O 28% |
| 378.03 | A | 384.74 | 371.46 | 9.43 ± 0.13 | 1.46 | Li 53%, O 28%, N 16% |
| 379.66 | A | 385.25 | 374.23 | 7.82 ± 0.09 | 1.21 | O 42%, Li 34%, N 19% |
| 382.00 | A | 387.28 | 376.87 | 7.39 ± 0.08 | 1.14 | O 54%, Li 29% |
| 386.22 | A | 392.32 | 380.26 | 8.57 ± 0.12 | 1.30 | Li 55%, O 30% |
| 386.75 | A | 392.84 | 380.91 | 8.46 ± 0.04 | 1.28 | Li 53%, O 25% |
| 390.12 | A | 396.17 | 384.20 | 8.50 ± 0.12 | 1.28 | Li 45%, O 34%, N 16% |
| 392.98 | A | 398.75 | 387.33 | 8.11 ± 0.13 | 1.21 | O 54%, Li 28% |
| 395.05 | A | 400.81 | 389.40 | 8.10 ± 0.13 | 1.20 | O 60%, Li 30% |
| 395.18 | A | 401.06 | 389.42 | 8.26 ± 0.13 | 1.23 | O 54%, Li 41% |
| 399.94 | A | 405.69 | 394.31 | 8.07 ± 0.12 | 1.19 | O 60%, Li 33% |
| 400.55 | A | 406.29 | 394.89 | 8.09 ± 0.15 | 1.19 | O 52%, Li 37% |
| 402.89 | A | 408.86 | 397.05 | 8.39 ± 0.11 | 1.22 | O 47%, Li 35% |
| 404.61 | A | 410.23 | 399.16 | 7.86 ± 0.09 | 1.14 | O 61%, Li 30% |
| 408.49 | A | 413.92 | 403.36 | 7.50 ± 0.03 | 1.08 | O 40%, Li 38%, H 18% |
| 409.74 | A | 415.91 | 403.69 | 8.67 ± 0.14 | 1.24 | O 58%, Li 38% |
| 410.74 | A | 416.17 | 405.42 | 7.63 ± 0.12 | 1.09 | O 52%, Li 41% |
| 413.49 | A | 419.62 | 407.45 | 8.64 ± 0.14 | 1.23 | O 46%, Li 40% |
| 415.49 | A | 420.72 | 410.43 | 7.31 ± 0.07 | 1.03 | O 47%, Li 36% |
| 416.54 | A | 422.05 | 411.19 | 7.71 ± 0.09 | 1.09 | O 49%, Li 40% |
| 420.28 | A | 426.08 | 414.57 | 8.17 ± 0.14 | 1.14 | O 58%, Li 36% |
| 421.08 | A | 426.57 | 415.72 | 7.70 ± 0.11 | 1.07 | Li 56%, O 35% |
| 422.51 | A | 427.98 | 417.17 | 7.68 ± 0.10 | 1.07 | O 58%, Li 34% |
| 424.24 | A | 429.50 | 419.11 | 7.38 ± 0.10 | 1.02 | Li 56%, O 37% |
| 425.94 | A | 431.64 | 420.36 | 8.01 ± 0.12 | 1.10 | O 57%, Li 32% |
| 426.78 | A | 432.24 | 421.44 | 7.67 ± 0.11 | 1.05 | O 60%, Li 31% |
| 428.92 | A | 434.79 | 423.19 | 8.24 ± 0.12 | 1.13 | O 56%, Li 36% |
| 434.57 | A | 440.75 | 428.55 | 8.65 ± 0.11 | 1.17 | Li 52%, O 43% |
| 437.85 | A | 443.55 | 432.37 | 7.93 ± 0.04 | 1.06 | Li 46%, O 43% |
| 441.94 | A | 448.22 | 435.79 | 8.82 ± 0.13 | 1.17 | O 47%, Li 42% |
| 444.35 | A | 449.43 | 439.47 | 7.07 ± 0.05 | 0.93 | O 42%, Li 42% |
| 448.40 | A | 453.68 | 443.20 | 7.44 ± 0.13 | 0.97 | O 61%, Li 32% |
| 450.39 | A | 456.13 | 444.79 | 8.05 ± 0.11 | 1.05 | Li 50%, O 37% |
| 454.00 | A | 459.54 | 448.53 | 7.81 ± 0.14 | 1.01 | O 49%, Li 44% |
| 455.98 | A | 460.70 | 451.41 | 6.60 ± 0.07 | 0.85 | O 50%, Li 36% |
| 457.42 | A | 462.34 | 452.60 | 6.91 ± 0.10 | 0.89 | O 53%, Li 38% |
| 459.56 | A | 465.03 | 454.25 | 7.65 ± 0.08 | 0.98 | O 49%, Li 39% |
| 462.54 | A | 467.53 | 457.66 | 7.01 ± 0.11 | 0.89 | O 52%, Li 36% |
| 465.55 | A | 470.89 | 460.46 | 7.40 ± 0.02 | 0.93 | Li 46%, O 40% |
| 466.80 | A | 472.56 | 461.26 | 8.01 ± 0.04 | 1.01 | Li 44%, O 30%, N 15% |
| 474.17 | A | 479.54 | 469.06 | 7.44 ± 0.01 | 0.92 | Li 60%, O 22% |
| 481.11 | A | 486.88 | 475.75 | 7.90 ± 0.09 | 0.96 | Li 55%, H 21%, O 18% |
| 481.74 | A | 486.23 | 477.60 | 6.12 ± 0.09 | 0.75 | Li 51%, H 22%, O 21% |
| 489.27 | A | 494.26 | 484.71 | 6.78 ± 0.14 | 0.81 | Li 53%, H 26%, O 15% |
| 497.36 | A | 501.62 | 493.63 | 5.67 ± 0.24 | 0.67 | Li 43%, H 39% |
| 505.49 | A | 511.05 | 500.12 | 7.76 ± 0.06 | 0.90 | Li 80% |
| 508.98 | A | 514.12 | 504.21 | 7.04 ± 0.09 | 0.81 | Li 54%, H 24%, O 20% |
| 515.81 | A | 521.53 | 510.33 | 7.95 ± 0.04 | 0.90 | Li 73%, H 18% |
| 517.98 | A | 523.85 | 512.35 | 8.16 ± 0.05 | 0.92 | Li 74%, H 19% |
| 524.58 | A | 530.30 | 519.07 | 7.97 ± 0.05 | 0.89 | Li 70%, H 18% |
| 526.02 | A | 531.44 | 520.85 | 7.51 ± 0.01 | 0.84 | Li 75%, H 17% |
| 533.60 | A | 539.38 | 528.02 | 8.06 ± 0.07 | 0.89 | Li 68%, H 22% |
| 538.85 | A | 544.87 | 532.98 | 8.44 ± 0.11 | 0.92 | Li 84% |
| 540.21 | A | 545.99 | 534.55 | 8.12 ± 0.12 | 0.88 | Li 88% |
| 546.03 | A | 551.86 | 540.32 | 8.19 ± 0.12 | 0.88 | Li 91% |
| 547.65 | A | 553.23 | 542.19 | 7.83 ± 0.12 | 0.84 | Li 88% |
| 552.71 | A | 558.91 | 546.65 | 8.70 ± 0.12 | 0.92 | Li 91% |
| 555.81 | A | 562.25 | 549.56 | 9.01 ± 0.09 | 0.95 | Li 83% |
| 560.29 | A | 565.51 | 555.42 | 7.16 ± 0.07 | 0.75 | Li 67%, H 25% |
| 562.20 | A | 567.37 | 557.36 | 7.11 ± 0.07 | 0.74 | Li 68%, H 26% |
| 564.96 | A | 570.25 | 559.83 | 7.39 ± 0.09 | 0.77 | Li 85% |
| 567.24 | A | 572.81 | 561.80 | 7.81 ± 0.11 | 0.81 | Li 92% |
| 572.44 | A | 577.91 | 567.12 | 7.65 ± 0.10 | 0.78 | Li 90% |
| 580.70 | A | 586.25 | 575.29 | 7.78 ± 0.10 | 0.79 | Li 90% |
| 582.24 | A | 587.96 | 576.64 | 8.03 ± 0.12 | 0.81 | Li 94% |
| 584.81 | A | 589.70 | 580.07 | 6.84 ± 0.07 | 0.69 | Li 77%, H 21% |
| 591.29 | A | 596.80 | 585.93 | 7.72 ± 0.09 | 0.77 | Li 88% |
| 592.55 | A | 597.84 | 587.57 | 7.29 ± 0.04 | 0.72 | Li 71%, H 22% |
| 595.89 | A | 601.38 | 590.57 | 7.67 ± 0.07 | 0.76 | Li 83% |
| 598.36 | A | 602.37 | 594.64 | 5.49 ± 0.08 | 0.54 | Li 70%, H 25% |
| 602.65 | A | 607.83 | 597.59 | 7.26 ± 0.10 | 0.71 | Li 87% |
| 607.57 | A | 613.87 | 601.37 | 8.87 ± 0.15 | 0.86 | Li 92% |
| 609.08 | A | 614.11 | 604.18 | 7.04 ± 0.08 | 0.68 | Li 77%, H 17% |
| 614.98 | A | 620.18 | 609.90 | 7.30 ± 0.09 | 0.70 | Li 88% |
| 618.82 | A | 623.58 | 614.18 | 6.67 ± 0.08 | 0.63 | Li 82% |
| 629.22 | A | 635.14 | 623.46 | 8.29 ± 0.10 | 0.77 | Li 88% |
| 632.47 | A | 637.78 | 627.25 | 7.47 ± 0.13 | 0.69 | Li 90% |
| 634.36 | A | 639.77 | 629.10 | 7.57 ± 0.09 | 0.70 | Li 87% |
| 640.76 | A | 646.38 | 635.30 | 7.86 ± 0.09 | 0.72 | Li 87% |
| 646.66 | A | 652.05 | 641.49 | 7.50 ± 0.04 | 0.68 | Li 82% |
| 657.03 | A | 661.36 | 653.07 | 5.89 ± 0.13 | 0.53 | Li 59%, H 28% |
| 662.07 | A | 667.01 | 657.38 | 6.83 ± 0.01 | 0.61 | Li 70%, H 21% |
| 680.25 | A | 685.69 | 674.93 | 7.63 ± 0.11 | 0.66 | Li 83% |
| 683.75 | A | 689.51 | 678.08 | 8.11 ± 0.14 | 0.70 | Li 90% |
| 686.97 | A | 692.80 | 681.23 | 8.21 ± 0.15 | 0.70 | Li 93% |
| 689.78 | A | 695.36 | 684.32 | 7.84 ± 0.12 | 0.67 | Li 95% |
| 701.71 | A | 707.81 | 695.79 | 8.53 ± 0.09 | 0.71 | Li 54%, H 29% |
| 705.72 | A | 711.53 | 700.04 | 8.16 ± 0.12 | 0.68 | Li 75% |
| 712.83 | A | 718.48 | 707.36 | 7.89 ± 0.07 | 0.65 | Li 72%, H 16% |
| 719.21 | A | 725.31 | 713.55 | 8.35 ± 0.12 | 0.68 | H 70%, Li 24%; turns NH₂ groups |
| 724.35 | A | 730.20 | 718.58 | 8.25 ± 0.15 | 0.67 | Li 66%, O 26% |
| 730.74 | A | 736.02 | 725.59 | 7.41 ± 0.10 | 0.59 | Li 77% |
| 732.76 | A | 738.66 | 727.02 | 8.27 ± 0.10 | 0.66 | Li 69%, O 16% |
| 734.80 | A | 739.85 | 730.10 | 6.92 ± 0.08 | 0.55 | H 51%, Li 42% |
| 741.70 | A | 747.31 | 736.32 | 7.80 ± 0.04 | 0.62 | Li 74%, H 21% |
| 791.41 | A | 797.52 | 785.77 | 8.34 ± 0.13 | 0.62 | H 71%, Li 25%; turns NH₂ groups |
| 791.95 | A | 797.88 | 786.44 | 8.12 ± 0.10 | 0.60 | H 69%, Li 25%; turns NH₂ groups |
| 835.27 | A | 846.82 | 824.84 | 15.60 ± 0.41 | 1.10 | H 91%; turns NH₂ groups |
| 1497.34 | A | 1497.86 | 1497.18 | 0.49 ± 0.25 | 0.02 | H 92%; bends NH₂ groups |
| 1551.96 | A | 1553.30 | 1550.94 | 1.68 ± 0.20 | 0.06 | H 93%; bends NH₂ groups |
| 1569.73 | A | 1569.46 | 1570.08 | -0.44 ± 0.07 | -0.02 | H 93%; bends NH₂ groups |
| 1579.26 | A | 1580.90 | 1577.88 | 2.15 ± 0.13 | 0.08 | H 93%; bends NH₂ groups |
| 1604.89 | A | 1604.99 | 1604.81 | 0.13 ± 0.02 | 0.00 | H 94%; bends NH₂ groups |
| 1624.76 | A | 1627.57 | 1622.23 | 3.79 ± 0.11 | 0.14 | H 94%; bends NH₂ groups |
| 3391.46 | A | 3393.12 | 3389.49 | 2.58 ± 0.29 | 0.04 | H 95%; stretches N–H symmetrically |
| 3392.36 | A | 3394.05 | 3390.25 | 2.69 ± 0.37 | 0.05 | H 95%; stretches N–H symmetrically |
| 3412.86 | A | 3416.45 | 3408.47 | 5.66 ± 0.71 | 0.10 | H 96%; stretches N–H symmetrically |
| 3415.03 | A | 3418.73 | 3410.60 | 5.77 ± 0.67 | 0.10 | H 96%; stretches N–H symmetrically |
| 3447.26 | A | 3447.83 | 3446.36 | 1.05 ± 0.26 | 0.02 | H 92%; stretches N–H out of phase |
| 3452.26 | A | 3456.03 | 3448.28 | 5.50 ± 0.29 | 0.09 | H 95%; stretches N–H |
| 3454.39 | A | 3457.03 | 3451.49 | 3.94 ± 0.28 | 0.07 | H 94%; stretches N–H |
| 3459.74 | A | 3465.53 | 3453.86 | 8.28 ± 0.27 | 0.14 | H 95%; stretches N–H symmetrically |
| 3494.24 | A | 3498.15 | 3489.58 | 6.08 ± 0.69 | 0.10 | H 92%; stretches N–H out of phase |
| 3501.67 | A | 3505.65 | 3496.92 | 6.20 ± 0.71 | 0.10 | H 92%; stretches N–H out of phase |
| 3515.08 | A | 3520.68 | 3509.30 | 8.08 ± 0.34 | 0.13 | H 92%; stretches N–H out of phase |
| 3526.06 | A | 3533.48 | 3518.61 | 10.56 ± 0.28 | 0.18 | H 92%; stretches N–H out of phase |

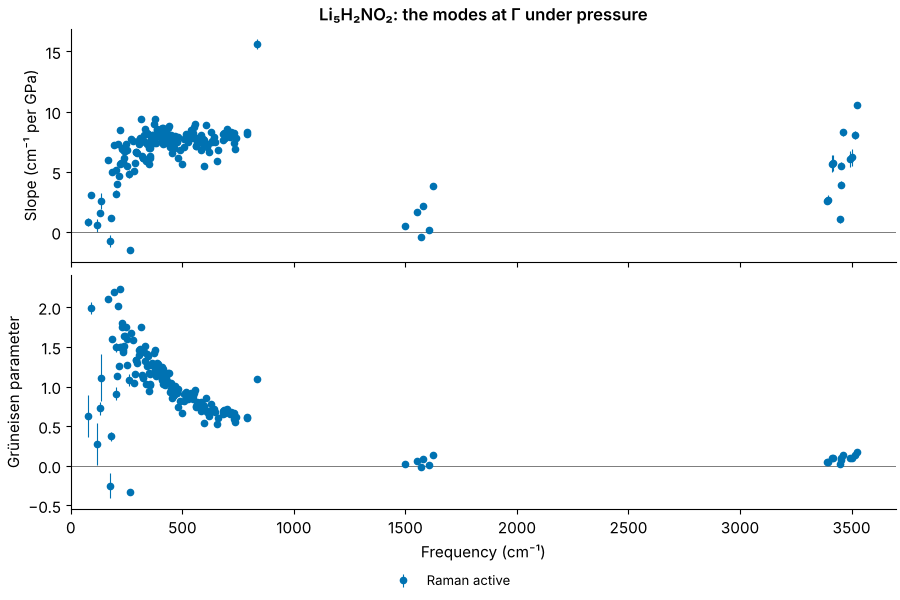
The slope with pressure (top) and the Grüneisen parameter (bottom) of each mode at Γ of polymorph S26 of Li5H2NO2. An error bar is half the difference between the slopes from squeezing and from stretching.

The error bars are numerical, and rounded up. They leave out the functional's own error, which is usually the larger, and all effects of temperature.


```
Our DFT code, r²SCAN+rVV10, the forces in the squeezed cell: 60 atoms (P1 at rest), 5×4×2 k-points, 500 eV, 4 s (median of 361 runs) on one NVIDIA H100 GPU
Our DFT code, r²SCAN+rVV10, the forces in the stretched cell: 60 atoms (P1 at rest), 5×4×2 k-points, 500 eV, 4 s (median of 361 runs) on one NVIDIA H100 GPU
```

## Optical properties of Li5H2NO2 in polymorph S26

It is one ordered structure, in space group P1.

#### Set-up

The cell has 60 atoms, and these vectors in Å, which fix the axes x, y and z and all fractional coordinates: a₁ = (4.6268, -0.0016, -0.0002); a₂ = (2.2800, 6.9673, -0.0007); a₃ = (2.2970, 2.3227, 14.4397). The ground state is that of r²SCAN+rVV10 in VASP, at 600 eV on a 4×3×2 mesh, with 204 valence electrons.

```
       N       E                     dE             d eps       ncg     rms          rms(c)
DAV:   1    -0.370897097339E+03   -0.37090E+03   -0.59420E+00  6096   0.171E+01    0.529E+00
DAV:   2    -0.370924077329E+03   -0.26980E-01   -0.11153E+00  5984   0.502E+00    0.374E+00
DAV:   3    -0.370839284997E+03    0.84792E-01   -0.90185E-02  6672   0.338E+00    0.442E-01
DAV:   4    -0.370835030076E+03    0.42549E-02   -0.66817E-02  6144   0.989E-01    0.354E-01
DAV:   5    -0.370828554314E+03    0.64758E-02   -0.10997E-02  6520   0.506E-01    0.233E-01
DAV:   6    -0.370828014588E+03    0.53973E-03   -0.17432E-03  6488   0.271E-01    0.155E-01
DAV:   7    -0.370825987861E+03    0.20267E-02   -0.18377E-03  6800   0.506E-01    0.701E-02
DAV:   8    -0.370826134290E+03   -0.14643E-03   -0.16838E-03  6280   0.191E-01    0.286E-02
DAV:   9    -0.370826159168E+03   -0.24877E-04   -0.20801E-04  5968   0.533E-02    0.302E-02
DAV:  10    -0.370826142176E+03    0.16992E-04   -0.49692E-05  5152   0.596E-02
   1 F= -.37082614E+03 E0= -.37082614E+03  d E =-.705569E-40
```

Its density was then held while many empty bands were found on other meshes. ε₂ is the sum of the squared dipoles of all the vertical transitions at each energy, integrated by tetrahedra, and ε₁ follows from it by the Kramers–Kronig relation. This treats electrons and holes as independent, so it has no excitons, no local fields and no transitions that need a phonon. These are the optical run's main settings.

```
ENCUT = 600
NBANDS = 243
ISMEAR = -5
SIGMA = 0.03
METAGGA = R2SCAN
LUSE_VDW = True
BPARAM = 11.95
CPARAM = 0.0093
ICHARG = 11
LOPTICS = True
OMEGAMAX = 120
NEDOS = 12001
CSHIFT = 1e-06
```

#### Convergence

On the 5×3×1 mesh VASP's real part begins with the static tensor:

```
  frequency dependent      REAL DIELECTRIC FUNCTION (independent particle, no local field effects) density-density
     E(ev)        X           Y           Z          XY          YZ          ZX
    0.000000    2.674645    2.706932    2.714008   -0.001504    0.001223    0.000645
```

On the 7×4×2 mesh VASP's real part begins with the static tensor:

```
  frequency dependent      REAL DIELECTRIC FUNCTION (independent particle, no local field effects) density-density
     E(ev)        X           Y           Z          XY          YZ          ZX
    0.000000    2.680867    2.712210    2.715116   -0.001302    0.000447    0.000382
```

| Mesh | Distinct points | Bands | Complete to (eV) | Least direct gap (eV) | ε₁(0) along x | Along y | Along z | Mean |
| --- | --- | --- | --- | --- | --- | --- | --- | --- |
| 5×3×1 | 8 | 248 | 25.08 | 4.009 | 2.675 | 2.707 | 2.714 | 2.698 |
| 7×4×2 | 30 | 256 | 25.82 | 4.009 | 2.681 | 2.712 | 2.715 | 2.703 |

A run is complete up to its top band's lowest level, measured from the valence top. VASP rounds the number of bands up to suit its processors, so two meshes can have unlike numbers. The finer mesh is the one used from here on. As a check, the static limit was also summed directly from the dipoles at the mesh's points, as ε = 1 + (8π e²/V) Σ w r²/ΔE, where r² is the squared dipole as a mean over x, y and z, with e² = 14.400 eV Å, V = 465.55 Å³ and w each point's weight with its spins. That gives 2.705, against 2.703 from VASP. Up to 23 eV, where both runs are complete, this sum is 2.638 on the coarser mesh and 2.637 on the finer. The table shows how this sum and the oscillator strengths build up with the transitions' energy.

| Up to (eV) | ε₁(0) so far | Electrons' worth of strength |
| --- | --- | --- |
| 5 | 1.022 | 0.15 |
| 6 | 1.063 | 0.58 |
| 7 | 1.153 | 1.90 |
| 8 | 1.396 | 6.57 |
| 9 | 1.646 | 12.65 |
| 10 | 1.816 | 17.77 |
| 11 | 1.891 | 20.53 |
| 12 | 1.982 | 24.66 |
| 14 | 2.248 | 39.90 |
| 16 | 2.445 | 54.65 |
| 18 | 2.534 | 63.26 |
| 20 | 2.591 | 70.13 |
| 22 | 2.626 | 75.37 |
| 24 | 2.647 | 78.99 |
| 26 | 2.665 | 82.95 |
| 28 | 2.680 | 86.48 |
| 30 | 2.686 | 88.10 |
| all | 2.705 | 106.68 |

A complete set of bands would give about the cell's 204 electrons, so 97 are missing, all in transitions above 25.82 eV. One electron's strength at the energy ΔE adds (4π e² ħ²/mV)/ΔE² = 2.96 eV²/ΔE² to the static permittivity. So the permittivity here is too low, by at most 97 × 2.96/25.82² = 0.43, and by less as far as those transitions lie higher.

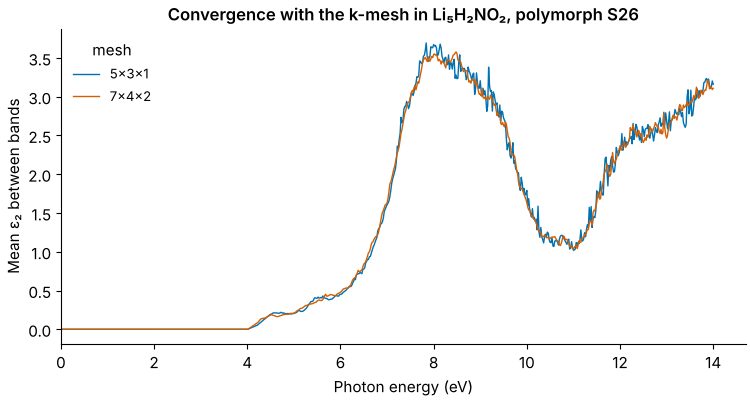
The mean ε₂ of transitions between bands on each k-mesh, as calculated, with no shift and no further smoothing.

#### The gap

The band edges were sought on the finer mesh and in a further run at the held density, at Γ and at the band edges' own points. These are VASP's levels in eV round the gap, where the edges and the least direct gap lie.

```
 k-point     1 :       0.0000    0.0000    0.0000
  band No.  band energies     occupation
    101       0.7033      2.00000
    102       0.9031      2.00000
    103       4.9116      0.00000
    104       6.0081      0.00000
```

So r²SCAN+rVV10 has the valence top at Γ and the conduction bottom at Γ, and its gap is 4.9116 − 0.9031 = 4.008 eV. The least direct gap is 4.008 eV, at Γ.

A semilocal functional tends to make gaps too narrow, so the levels were calculated again in the hybrid HSE06. A gap needs fewer k-points than a spectrum does. It was run at 500 eV on a 3×2×1 mesh, with the band edges' own points added at no weight where the mesh lacks them. r²SCAN was run first with the same settings and no rVV10, to give the starting orbitals and a gap to compare with.

```
 k-point     1 :       0.0000    0.0000    0.0000
  band No.  band energies     occupation
    101       0.7171      2.00000
    102       0.9154      2.00000
    103       4.9780      0.00000
    104       6.0768      0.00000
```

Its gap is 4.9780 − 0.9154 = 4.063 eV, and its least direct gap among these few points 4.063 eV. The hybrid then took these settings and cycles.

```
ENCUT = 500
NBANDS = 116
GGA = PE
LHFCALC = True
HFSCREEN = 0.20787
PRECFOCK = Fast
```

```
       N       E                     dE             d eps       ncg     rms          rms(c)
DAV:   1    -0.386945460219E+03   -0.38695E+03   -0.21275E+00   928   0.782E+00    0.252E+00
DAV:   2    -0.386957560371E+03   -0.12100E-01   -0.79721E-02  1300   0.146E+00    0.182E+00
DAV:   3    -0.386954405069E+03    0.31553E-02   -0.13247E-02  1144   0.495E-01    0.122E+00
DAV:   4    -0.386954231840E+03    0.17323E-03   -0.37053E-03  1076   0.283E-01    0.820E-01
DAV:   5    -0.386954096762E+03    0.13508E-03   -0.36052E-04   592   0.129E-01    0.602E-01
DAV:   6    -0.386953960805E+03    0.13596E-03   -0.32485E-04   568   0.973E-02    0.448E-01
DAV:   7    -0.386953879903E+03    0.80902E-04   -0.18267E-04   548   0.912E-02
   1 F= -.38695388E+03 E0= -.38695388E+03  d E =-.203318E-45
```

These are its levels at every point that was run.

```
 k-point     1 :       0.0000    0.0000    0.0000
  band No.  band energies     occupation
    101      -0.0973      2.00000
    102       0.1639      2.00000
    103       5.2170      0.00000
    104       6.1676      0.00000
 k-point     2 :       0.3333    0.0000    0.0000
  band No.  band energies     occupation
    101      -0.1387      2.00000
    102       0.0002      2.00000
    103       6.1667      0.00000
    104       7.3593      0.00000
 k-point     3 :       0.0000    0.5000    0.0000
  band No.  band energies     occupation
    101      -0.0740      2.00000
    102       0.0425      2.00000
    103       5.9518      0.00000
    104       6.3766      0.00000
 k-point     4 :       0.3333    0.5000    0.0000
  band No.  band energies     occupation
    101      -0.0856      2.00000
    102       0.0207      2.00000
    103       6.3790      0.00000
    104       6.9460      0.00000
```

The valence top lies at Γ and the conduction bottom at Γ, so the gap is 5.2170 − 0.1639 = 5.053 eV. Among these points the least direct gap is 5.053 eV, at Γ. At the same settings the hybrid thus changes the gap by +0.990 eV. Those settings, with no rVV10, a lower cutoff and fewer points, take the gap from r²SCAN+rVV10's 4.008 to 4.063 eV, which no error bar here covers. Against the gap of the spectrum's own bands, HSE06's lies 5.0531 − 4.0085 = 1.0446 eV higher. Moving all their empty levels up by that puts their least direct gap at 4.008 + 1.045 = 5.05 eV.

For an error bar both were run again on a 2×2×1 mesh. First r²SCAN, then HSE06:

```
 k-point     1 :       0.0000    0.0000    0.0000
  band No.  band energies     occupation
    101       0.7170      2.00000
    102       0.9136      2.00000
    103       4.9774      0.00000
    104       6.0778      0.00000
```

```
 k-point     1 :       0.0000    0.0000    0.0000
  band No.  band energies     occupation
    101      -0.0982      2.00000
    102       0.1614      2.00000
    103       5.2178      0.00000
    104       6.1720      0.00000
```

Here the gaps are 4.9774 − 0.9136 = 4.064 eV and 5.2178 − 0.1614 = 5.056 eV, so the hybrid's change is +0.993 eV. HSE06's gaps on the two meshes differ by |5.0531 − 5.0564| = 0.0033 eV.

Spin–orbit coupling was left out, since no p, d or f shell of arsenic or a heavier element makes up 5% of either band edge.

#### Which transitions are allowed

A transition's oscillator strength along an axis is f = ΔE |r|² / (ħ²/2m), with r the dipole between its two states, read from VASP's file WAVEDER. It is added up over degenerate levels, for one spin. ħ²/2m is 3.810 eV Å². Here and below, physical constants are CODATA's. V1 is the highest filled band and C1 the lowest empty one. Here a transition counts as allowed if f reaches 0.05 along some axis, as forbidden if it stays under 0.001, and as weak in between. These are the lowest at the points of the further run, among those from at most the 11 highest filled bands to at most the 7 lowest empty ones, with r²SCAN+rVV10's own energies.

At Γ:

| ΔE (eV) | From | To | r² along x, y, z (Å²) | f along x | f along y | f along z | Kind |
| --- | --- | --- | --- | --- | --- | --- | --- |
| 4.008 | V1 (N p 54% and O p 41%) | C1 (N s 35%, N p 34% and H p 17%) | 0.0093, 0.3454, 0.0000 | 0.0098 | 0.3634 | 0.0000 | allowed |
| 4.208 | V2 (O p 91%) | C1 (N s 35%, N p 34% and H p 17%) | 0.0875, 0.0054, 0.0003 | 0.0967 | 0.0060 | 0.0003 | allowed |
| 4.224 | V3 (O p 87%) | C1 (N s 35%, N p 34% and H p 17%) | 0.0001, 0.0000, 0.3458 | 0.0001 | 0.0000 | 0.3834 | allowed |
| 4.359 | V4 (O p 79% and N p 17%) | C1 (N s 35%, N p 34% and H p 17%) | 0.0089, 0.0078, 0.0000 | 0.0101 | 0.0089 | 0.0000 | weak |
| 4.623 | V5 (O p 56% and N p 38%) | C1 (N s 35%, N p 34% and H p 17%) | 0.0003, 0.0008, 0.0000 | 0.0003 | 0.0009 | 0.0000 | forbidden |
| 4.654 | V6 (O p 76% and N p 18%) | C1 (N s 35%, N p 34% and H p 17%) | 0.0000, 0.0000, 0.0024 | 0.0000 | 0.0000 | 0.0029 | weak |
| 4.816 | V7 (O p 74% and N p 22%) | C1 (N s 35%, N p 34% and H p 17%) | 0.0000, 0.1435, 0.0000 | 0.0000 | 0.1813 | 0.0001 | allowed |
| 4.834 | V8 (O p 81% and N p 14%) | C1 (N s 35%, N p 34% and H p 17%) | 0.0001, 0.0018, 0.0061 | 0.0001 | 0.0023 | 0.0077 | weak |
| 4.857 | V9 (O p 90%) | C1 (N s 35%, N p 34% and H p 17%) | 0.0078, 0.0138, 0.0001 | 0.0100 | 0.0176 | 0.0002 | weak |
| 4.923 | V10 (O p 93%) | C1 (N s 35%, N p 34% and H p 17%) | 0.0000, 0.0003, 0.0000 | 0.0000 | 0.0003 | 0.0000 | forbidden |
| 4.967 | V11 (O p 84% and N p 11%) | C1 (N s 35%, N p 34% and H p 17%) | 0.0058, 0.0844, 0.0000 | 0.0075 | 0.1101 | 0.0000 | allowed |
| 5.105 | V1 (N p 54% and O p 41%) | C2 (Li p 43% and O s 25%) | 0.0002, 0.0202, 0.0000 | 0.0003 | 0.0271 | 0.0000 | weak |

The lowest transition, at Γ, goes from N p 54% and O p 41% to N s 35%, N p 34% and H p 17%. It is allowed, with f = 0.363 along y.

#### The spectrum

These are rows of VASP's imaginary part, every 0.1 eV and then every 0.5, on the 7×4×2 mesh, from just under the gap, before any shift.

```
  frequency dependent IMAGINARY DIELECTRIC FUNCTION (independent particle, no local field effects) density-density
     E(ev)      X         Y         Z        XY        YZ        ZX
    3.800000    0.000000    0.000000    0.000000    0.000000    0.000000    0.000000
    3.900000    0.000000    0.000000    0.000000    0.000000    0.000000    0.000000
    4.000000    0.000000    0.000000    0.000000    0.000000    0.000000    0.000000
    4.100000    0.003259    0.102927    0.000973    0.016810    0.000301    0.000046
    4.200000    0.007233    0.219997    0.002445    0.036149    0.000645    0.000098
    4.300000    0.040319    0.305963    0.062104    0.044920    0.001074    0.000837
    4.400000    0.075409    0.196760    0.169562    0.023935    0.001336    0.001179
    4.500000    0.081165    0.206843    0.261035    0.020080    0.001728    0.000598
    4.600000    0.070985    0.212852    0.227154    0.020840    0.001233    0.000449
    4.700000    0.076805    0.234959    0.206839    0.024110    0.001466    0.000662
    4.800000    0.082737    0.271424    0.218871    0.031932    0.001742    0.000641
    4.900000    0.091890    0.242751    0.260974    0.011461    0.000803    0.000512
    5.000000    0.104190    0.276897    0.243095    0.002756   -0.000165   -0.000039
    5.100000    0.138696    0.359745    0.245026   -0.020414   -0.001528    0.001962
    5.200000    0.169826    0.426115    0.249151   -0.028022   -0.001297    0.003528
    5.300000    0.268023    0.439764    0.238317   -0.031888    0.000874   -0.000827
    5.400000    0.303948    0.438386    0.251897   -0.052684   -0.000119    0.001823
    5.500000    0.342451    0.469973    0.293445   -0.075895   -0.002431    0.003853
    5.600000    0.351972    0.445267    0.319219   -0.094960   -0.000472   -0.001125
    5.700000    0.372469    0.442248    0.444261   -0.079138   -0.001906   -0.000390
    5.800000    0.395889    0.465741    0.486541   -0.087176   -0.003199    0.003155
    5.900000    0.389245    0.449942    0.455545   -0.094158    0.003917   -0.001112
    6.000000    0.394317    0.480084    0.549322   -0.092186    0.003781   -0.002105
    6.100000    0.379811    0.586746    0.622601   -0.045153    0.003276   -0.003233
    6.200000    0.391167    0.612588    0.651073   -0.024204   -0.000508    0.003598
    6.300000    0.466744    0.684768    0.834719   -0.031711   -0.000426    0.008106
    6.400000    0.542874    0.805293    0.877424   -0.009855    0.003134    0.003221
    6.500000    0.639276    0.899359    0.981227    0.020336    0.003254    0.004462
    6.600000    0.720730    0.992432    1.284001    0.034628   -0.006273   -0.005913
    6.700000    0.924453    1.130652    1.335303   -0.011359   -0.009673   -0.009895
    6.800000    1.030797    1.184096    1.456293    0.004798    0.011347   -0.001687
    6.900000    1.308644    1.531353    1.694865    0.013437   -0.001691    0.000228
    7.000000    1.397947    1.618645    1.870604    0.036548   -0.011174    0.000686
    7.100000    1.745750    1.982301    2.084350    0.099599    0.009777    0.000119
    7.200000    2.063016    2.296360    2.270410    0.014479    0.007298   -0.006124
    7.300000    2.326203    2.738787    2.533125    0.107094    0.007449    0.008140
    7.400000    2.701210    3.205872    2.538402   -0.014910    0.009887    0.009718
    7.500000    2.901634    3.254349    2.889821   -0.094187   -0.000307   -0.006940
    7.600000    3.006361    3.219164    3.227772   -0.113015   -0.019728   -0.028309
    7.700000    3.030207    3.340659    3.344926   -0.080024   -0.007299   -0.014084
    7.800000    3.236574    3.537057    3.707973    0.016213    0.029422    0.009172
    7.900000    3.164954    3.486436    3.727628    0.067533    0.018989    0.007762
    8.000000    3.171783    3.648019    3.882938    0.050514    0.024601    0.005219
    8.100000    3.181151    3.497445    3.687758    0.071491    0.002288    0.029188
    8.200000    3.234198    3.450167    3.655796   -0.020995   -0.002336    0.009408
    8.300000    3.333842    3.634357    3.475232    0.031956   -0.035391   -0.006903
    8.400000    3.458926    3.571321    3.463476   -0.066753   -0.019909   -0.020514
    8.500000    3.662132    3.693761    3.359785   -0.020024    0.025996    0.002102
    8.600000    3.554043    3.417639    3.190643    0.014318    0.007369   -0.000162
    8.700000    3.460749    3.349452    3.185028   -0.050975    0.016160   -0.010437
    8.800000    3.225127    3.197226    3.012039    0.038133   -0.006681    0.010348
    8.900000    3.084397    3.160468    3.172346    0.154124    0.012203    0.021285
    9.000000    3.002004    3.122824    2.978189    0.106214    0.008422    0.006286
    9.100000    2.921199    3.022233    2.999809    0.136989   -0.010910    0.002962
    9.200000    2.803747    2.946931    3.112287    0.098862    0.003977    0.003142
    9.300000    2.906785    2.815186    2.933472   -0.034483   -0.018202    0.001697
    9.400000    2.730736    2.553841    3.008963    0.045225   -0.000522   -0.035448
    9.500000    2.779219    2.458509    2.679942    0.064367    0.031592    0.023001
    9.600000    2.528332    2.417215    2.459996    0.028590    0.006429    0.027070
    9.700000    2.114561    2.043312    2.577504    0.056086   -0.027689   -0.000775
    9.800000    1.809306    1.883678    2.380483   -0.040645   -0.002286   -0.007757
    9.900000    1.705119    1.545644    2.169370    0.034123   -0.020770   -0.003191
   10.000000    1.699147    1.339345    1.840318    0.020625    0.019422   -0.007178
   10.100000    1.487791    1.185819    1.672947    0.011317    0.005045    0.019982
   10.200000    1.384082    1.185751    1.522337   -0.025666    0.012533   -0.008104
   10.300000    1.267366    1.063662    1.426595   -0.045191    0.012515    0.000840
   10.400000    1.219439    1.089220    1.313580   -0.063198   -0.002155   -0.008628
   10.500000    1.235457    0.956265    1.303415   -0.034224   -0.008367    0.005484
   10.600000    1.346081    0.995401    1.253975   -0.066105   -0.010488    0.011831
   10.700000    1.168315    0.946708    1.132519   -0.018625   -0.001291    0.001467
   10.800000    1.254782    1.127799    1.221368   -0.007374   -0.011794    0.014261
   10.900000    1.112711    1.043653    1.212768    0.066799   -0.000055    0.007330
   11.000000    1.085650    0.929541    1.116735    0.044582    0.003564    0.011305
   11.100000    1.054370    1.001213    1.164726   -0.006703    0.003330    0.003528
   11.200000    1.118135    1.084845    1.330921    0.105886   -0.011418   -0.000997
   11.300000    1.262542    1.191863    1.446938    0.126151    0.014330    0.013934
   11.400000    1.342740    1.153087    1.457988    0.175947    0.003239   -0.017663
   11.500000    1.876653    1.439690    1.555829    0.237079    0.020652    0.021097
   11.600000    2.070902    1.756425    1.497600   -0.043532   -0.019806    0.016395
   11.700000    2.373969    2.021092    1.749191    0.054560    0.005625    0.022825
   11.800000    2.245130    2.050419    1.696167    0.041740    0.013141   -0.008972
   11.900000    2.441998    2.302594    1.720772    0.142058    0.011549    0.011946
   12.000000    2.714817    2.581351    1.905205    0.198412    0.003679    0.002744
   12.100000    2.631377    2.421343    2.095781   -0.027785   -0.022504   -0.019526
   12.200000    2.707030    2.540888    2.049260   -0.052075   -0.025721    0.031983
   12.300000    2.852858    2.729054    2.150675    0.010940   -0.003189    0.041244
   12.400000    2.946946    2.557674    2.077584    0.026358   -0.001273   -0.026877
   12.500000    2.745123    2.513339    1.955260    0.004704   -0.009847    0.042629
   12.600000    2.968558    2.516401    1.918231   -0.058601    0.027899    0.003076
   12.700000    2.941380    2.642824    2.061993   -0.116909    0.030818   -0.003527
   12.800000    3.072651    2.548403    2.132032   -0.022571    0.000077   -0.015526
   12.900000    2.954078    2.384881    2.175040   -0.151388   -0.013198    0.010555
   13.000000    2.935933    2.221771    2.211123   -0.153874   -0.029903   -0.012680
   13.100000    3.074580    2.417577    2.505974   -0.082435   -0.028088    0.050507
   13.200000    2.992890    2.523782    2.699555   -0.150343    0.024196    0.000588
   13.300000    3.136850    2.711071    2.803546   -0.088347    0.001689    0.009267
   13.400000    3.138392    2.732990    2.737791   -0.138992   -0.000031    0.013696
   13.500000    3.126333    2.682199    2.924761   -0.122755   -0.029017    0.027569
   13.600000    3.237102    2.738242    2.934054   -0.165020   -0.014386    0.036825
   13.700000    3.246175    2.807510    2.958764   -0.054304   -0.012177    0.012854
   13.800000    3.220373    2.981568    3.004040   -0.057230    0.032227   -0.011309
   13.900000    3.287286    3.082839    3.263430   -0.030703    0.024830   -0.028027
   14.000000    3.207270    2.999711    3.136570   -0.113178    0.054514    0.031048
   14.500000    2.832237    2.673232    2.706320   -0.040732    0.007599    0.001294
   15.000000    2.233787    2.133231    2.515567   -0.009404   -0.003321    0.002773
   15.500000    1.752598    1.954603    1.925566   -0.011265    0.001140   -0.018726
   16.000000    1.511310    1.495563    1.568449    0.051862    0.010956   -0.007626
   16.500000    1.325514    1.358983    1.345249    0.047060   -0.017691   -0.013188
   17.000000    1.023878    1.162168    1.126857   -0.023545   -0.005412   -0.019709
   17.500000    0.992955    1.105635    1.067030    0.040861   -0.006133    0.001478
   18.000000    0.929019    0.967753    0.894143   -0.009347   -0.002210   -0.016294
   18.500000    0.870900    0.904788    0.825767    0.009363   -0.006332    0.004381
   19.000000    0.854799    0.811609    0.854816    0.011390    0.002906   -0.012848
   19.500000    0.856551    0.785477    0.745574    0.020088   -0.007409    0.012800
   20.000000    0.744515    0.682957    0.697720    0.016283    0.003739    0.004022
   20.500000    0.651545    0.622436    0.660402    0.012541    0.008562    0.002851
   21.000000    0.594456    0.583304    0.589220   -0.021685   -0.004547   -0.004704
   21.500000    0.526593    0.502143    0.575466    0.009827   -0.001905    0.001929
   22.000000    0.381617    0.405966    0.479396    0.000576    0.001334    0.000473
   22.500000    0.356331    0.358310    0.403964   -0.005994    0.003129    0.000689
   23.000000    0.318128    0.309646    0.364662    0.001780    0.003484    0.001735
   23.500000    0.344009    0.319452    0.402443    0.008988    0.000533   -0.000498
```

Every transition under 30 eV was moved up by the 1.045 eV that brings the gap to HSE06's, with its dipole kept, and ε₁ was found again. That takes the mean static permittivity from 2.70 to 2.55, with principal values from 2.53 to 2.56.

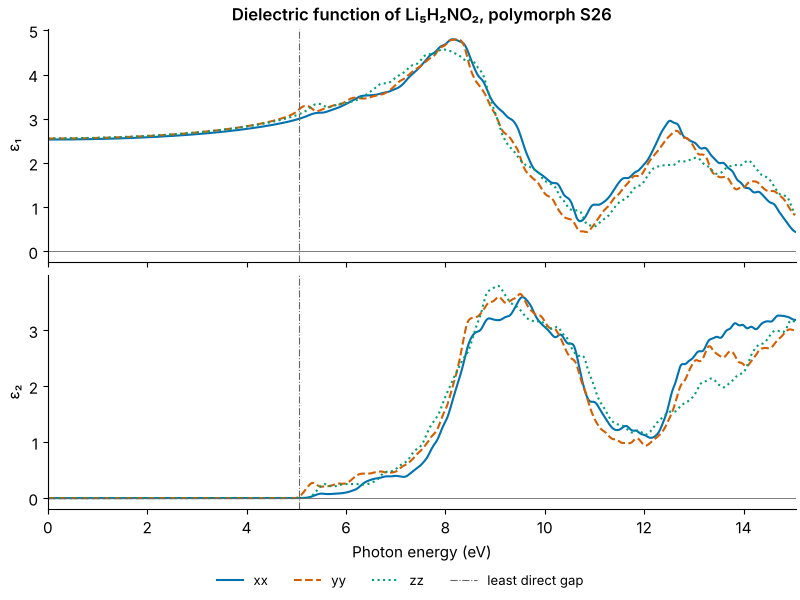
The real (top) and imaginary (bottom) diagonal parts of the dielectric tensor from independent transitions in r²SCAN+rVV10, moved up by 1.04 eV to HSE06's gap, smoothed by 0.05 eV.

The table gives the tensor that results, in the axes above, each value as a mean over 0.02 eV. The complex index is n + ik = √ε, the absorption coefficient is α = 4πk/λ, and the reflectance face on is |(√ε − 1)/(√ε + 1)|². In the table n, k and α are those of the mean of the tensor's diagonal, and R is the mean over its three principal polarisations.

| Energy (eV) | ε₁ xx | ε₁ yy | ε₁ zz | ε₁ xy | ε₁ xz | ε₁ yz | ε₂ xx | ε₂ yy | ε₂ zz | ε₂ xy | ε₂ xz | ε₂ yz | n | k | α (1/µm) | R (%) |
| --- | --- | --- | --- | --- | --- | --- | --- | --- | --- | --- | --- | --- | --- | --- | --- | --- |
| 0.0 | 2.53 | 2.55 | 2.56 | 0.00 | 0.00 | 0.00 | 0.00 | 0.00 | 0.00 | 0.00 | 0.00 | 0.00 | 1.596 | 0.000 | 0.00 | 5.3 |
| 0.5 | 2.53 | 2.56 | 2.56 | 0.00 | 0.00 | 0.00 | 0.00 | 0.00 | 0.00 | 0.00 | 0.00 | 0.00 | 1.597 | 0.000 | 0.00 | 5.3 |
| 1.0 | 2.54 | 2.57 | 2.57 | 0.00 | 0.00 | 0.00 | 0.00 | 0.00 | 0.00 | 0.00 | 0.00 | 0.00 | 1.600 | 0.000 | 0.00 | 5.3 |
| 1.5 | 2.56 | 2.58 | 2.59 | 0.00 | 0.00 | 0.00 | 0.00 | 0.00 | 0.00 | 0.00 | 0.00 | 0.00 | 1.605 | 0.000 | 0.00 | 5.4 |
| 2.0 | 2.58 | 2.61 | 2.61 | 0.00 | 0.00 | 0.00 | 0.00 | 0.00 | 0.00 | 0.00 | 0.00 | 0.00 | 1.613 | 0.000 | 0.00 | 5.5 |
| 2.5 | 2.61 | 2.64 | 2.65 | 0.00 | 0.00 | 0.00 | 0.00 | 0.00 | 0.00 | 0.00 | 0.00 | 0.00 | 1.623 | 0.000 | 0.00 | 5.6 |
| 3.0 | 2.65 | 2.69 | 2.69 | 0.00 | 0.00 | 0.00 | 0.00 | 0.00 | 0.00 | 0.00 | 0.00 | 0.00 | 1.637 | 0.000 | 0.00 | 5.8 |
| 3.5 | 2.70 | 2.75 | 2.75 | 0.00 | 0.00 | 0.00 | 0.00 | 0.00 | 0.00 | 0.00 | 0.00 | 0.00 | 1.654 | 0.000 | 0.00 | 6.1 |
| 4.0 | 2.77 | 2.83 | 2.82 | 0.00 | 0.00 | 0.00 | 0.00 | 0.00 | 0.00 | 0.00 | 0.00 | 0.00 | 1.676 | 0.000 | 0.00 | 6.4 |
| 4.1 | 2.79 | 2.85 | 2.84 | 0.00 | 0.00 | 0.00 | 0.00 | 0.00 | 0.00 | 0.00 | 0.00 | 0.00 | 1.681 | 0.000 | 0.00 | 6.5 |
| 4.2 | 2.80 | 2.87 | 2.86 | 0.00 | 0.00 | 0.00 | 0.00 | 0.00 | 0.00 | 0.00 | 0.00 | 0.00 | 1.687 | 0.000 | 0.00 | 6.5 |
| 4.3 | 2.82 | 2.89 | 2.88 | 0.00 | 0.00 | 0.00 | 0.00 | 0.00 | 0.00 | 0.00 | 0.00 | 0.00 | 1.693 | 0.000 | 0.00 | 6.6 |
| 4.4 | 2.84 | 2.92 | 2.90 | 0.00 | 0.00 | 0.00 | 0.00 | 0.00 | 0.00 | 0.00 | 0.00 | 0.00 | 1.699 | 0.000 | 0.00 | 6.7 |
| 4.5 | 2.86 | 2.94 | 2.93 | 0.00 | 0.00 | 0.00 | 0.00 | 0.00 | 0.00 | 0.00 | 0.00 | 0.00 | 1.706 | 0.000 | 0.00 | 6.8 |
| 4.6 | 2.88 | 2.97 | 2.95 | 0.00 | 0.00 | 0.00 | 0.00 | 0.00 | 0.00 | 0.00 | 0.00 | 0.00 | 1.713 | 0.000 | 0.00 | 6.9 |
| 4.7 | 2.90 | 3.01 | 2.98 | 0.00 | 0.00 | 0.00 | 0.00 | 0.00 | 0.00 | 0.00 | 0.00 | 0.00 | 1.721 | 0.000 | 0.00 | 7.0 |
| 4.8 | 2.92 | 3.04 | 3.01 | 0.00 | 0.00 | 0.00 | 0.00 | 0.00 | 0.00 | 0.00 | 0.00 | 0.00 | 1.730 | 0.000 | 0.00 | 7.1 |
| 4.9 | 2.95 | 3.09 | 3.04 | 0.01 | 0.00 | 0.00 | 0.00 | 0.00 | 0.00 | 0.00 | 0.00 | 0.00 | 1.740 | 0.000 | 0.00 | 7.3 |
| 5.0 | 2.98 | 3.15 | 3.08 | 0.01 | 0.00 | 0.00 | 0.00 | 0.00 | 0.00 | 0.00 | 0.00 | 0.00 | 1.752 | 0.000 | 0.00 | 7.5 |
| 5.1 | 3.01 | 3.27 | 3.12 | 0.02 | 0.00 | 0.00 | 0.00 | 0.05 | 0.00 | 0.01 | 0.00 | 0.00 | 1.771 | 0.005 | 0.24 | 7.7 |
| 5.2 | 3.05 | 3.30 | 3.18 | 0.02 | 0.00 | 0.00 | 0.01 | 0.17 | 0.00 | 0.03 | 0.00 | 0.00 | 1.783 | 0.016 | 0.87 | 7.9 |
| 5.3 | 3.11 | 3.26 | 3.28 | 0.00 | 0.00 | 0.00 | 0.02 | 0.28 | 0.02 | 0.04 | 0.00 | 0.00 | 1.793 | 0.030 | 1.61 | 8.1 |
| 5.4 | 3.13 | 3.15 | 3.34 | -0.02 | 0.00 | 0.00 | 0.06 | 0.25 | 0.12 | 0.03 | 0.00 | 0.00 | 1.792 | 0.040 | 2.18 | 8.1 |
| 5.5 | 3.13 | 3.21 | 3.34 | -0.02 | 0.00 | 0.00 | 0.09 | 0.20 | 0.22 | 0.02 | 0.00 | 0.00 | 1.797 | 0.047 | 2.65 | 8.1 |
| 5.6 | 3.15 | 3.24 | 3.25 | -0.02 | 0.00 | 0.00 | 0.07 | 0.21 | 0.26 | 0.02 | 0.00 | 0.00 | 1.794 | 0.050 | 2.84 | 8.1 |
| 5.7 | 3.19 | 3.29 | 3.27 | -0.02 | 0.00 | 0.00 | 0.07 | 0.22 | 0.20 | 0.02 | 0.00 | 0.00 | 1.803 | 0.045 | 2.63 | 8.2 |
| 5.8 | 3.23 | 3.32 | 3.31 | -0.03 | 0.00 | 0.00 | 0.08 | 0.26 | 0.21 | 0.03 | 0.00 | 0.00 | 1.814 | 0.051 | 2.99 | 8.4 |
| 5.9 | 3.28 | 3.32 | 3.35 | -0.06 | 0.00 | 0.00 | 0.08 | 0.26 | 0.24 | 0.02 | 0.00 | 0.00 | 1.821 | 0.053 | 3.18 | 8.5 |
| 6.0 | 3.33 | 3.39 | 3.34 | -0.06 | 0.00 | 0.00 | 0.10 | 0.27 | 0.25 | 0.01 | 0.00 | 0.00 | 1.833 | 0.056 | 3.40 | 8.7 |
| 6.1 | 3.39 | 3.47 | 3.39 | -0.07 | 0.00 | 0.00 | 0.13 | 0.31 | 0.26 | -0.01 | 0.00 | 0.00 | 1.850 | 0.063 | 3.86 | 8.9 |
| 6.2 | 3.45 | 3.48 | 3.42 | -0.06 | 0.00 | 0.00 | 0.15 | 0.40 | 0.26 | -0.03 | 0.00 | 0.00 | 1.858 | 0.073 | 4.56 | 9.1 |
| 6.3 | 3.52 | 3.46 | 3.46 | -0.05 | 0.00 | 0.00 | 0.23 | 0.44 | 0.25 | -0.03 | 0.00 | 0.00 | 1.867 | 0.082 | 5.22 | 9.2 |
| 6.4 | 3.52 | 3.46 | 3.54 | -0.06 | 0.00 | 0.00 | 0.29 | 0.44 | 0.24 | -0.04 | 0.00 | 0.00 | 1.874 | 0.086 | 5.61 | 9.3 |
| 6.5 | 3.53 | 3.50 | 3.62 | -0.06 | 0.00 | 0.00 | 0.33 | 0.43 | 0.27 | -0.06 | 0.00 | 0.00 | 1.886 | 0.092 | 6.04 | 9.5 |
| 6.6 | 3.54 | 3.50 | 3.70 | -0.04 | 0.00 | 0.00 | 0.36 | 0.47 | 0.30 | -0.09 | 0.00 | 0.00 | 1.895 | 0.099 | 6.62 | 9.7 |
| 6.7 | 3.58 | 3.56 | 3.82 | -0.01 | 0.00 | 0.00 | 0.37 | 0.50 | 0.41 | -0.10 | 0.00 | 0.00 | 1.914 | 0.111 | 7.57 | 10.0 |
| 6.8 | 3.60 | 3.59 | 3.80 | 0.00 | 0.00 | 0.00 | 0.40 | 0.45 | 0.47 | -0.08 | 0.00 | 0.00 | 1.918 | 0.114 | 7.88 | 10.0 |
| 6.9 | 3.63 | 3.66 | 3.82 | 0.01 | 0.00 | 0.01 | 0.38 | 0.45 | 0.48 | -0.08 | 0.00 | 0.00 | 1.928 | 0.114 | 7.96 | 10.2 |
| 7.0 | 3.67 | 3.76 | 3.94 | 0.04 | 0.00 | 0.00 | 0.40 | 0.46 | 0.52 | -0.10 | 0.00 | 0.00 | 1.951 | 0.119 | 8.41 | 10.5 |
| 7.1 | 3.73 | 3.88 | 4.00 | 0.08 | 0.00 | 0.00 | 0.39 | 0.56 | 0.60 | -0.07 | 0.00 | 0.01 | 1.972 | 0.131 | 9.41 | 10.9 |
| 7.2 | 3.84 | 3.92 | 4.06 | 0.07 | 0.01 | 0.00 | 0.37 | 0.58 | 0.64 | -0.02 | 0.00 | 0.00 | 1.990 | 0.133 | 9.73 | 11.1 |
| 7.3 | 3.98 | 4.03 | 4.22 | 0.06 | 0.00 | 0.00 | 0.46 | 0.67 | 0.75 | -0.04 | 0.01 | -0.01 | 2.025 | 0.155 | 11.45 | 11.7 |
| 7.4 | 4.09 | 4.15 | 4.22 | 0.08 | 0.00 | 0.00 | 0.52 | 0.77 | 0.87 | -0.02 | 0.01 | 0.00 | 2.046 | 0.176 | 13.17 | 12.1 |
| 7.5 | 4.19 | 4.19 | 4.32 | 0.08 | 0.00 | 0.00 | 0.57 | 0.82 | 0.91 | 0.02 | 0.00 | 0.01 | 2.066 | 0.185 | 14.08 | 12.4 |
| 7.6 | 4.31 | 4.29 | 4.48 | 0.05 | -0.01 | -0.01 | 0.68 | 0.94 | 1.07 | 0.04 | 0.00 | 0.00 | 2.098 | 0.213 | 16.43 | 13.0 |
| 7.7 | 4.47 | 4.38 | 4.46 | 0.00 | 0.00 | 0.00 | 0.85 | 1.09 | 1.30 | 0.02 | -0.01 | -0.01 | 2.122 | 0.254 | 19.84 | 13.5 |
| 7.8 | 4.49 | 4.42 | 4.48 | 0.04 | 0.01 | 0.02 | 0.99 | 1.17 | 1.42 | 0.00 | 0.00 | 0.00 | 2.131 | 0.280 | 22.12 | 13.8 |
| 7.9 | 4.66 | 4.65 | 4.58 | 0.05 | 0.00 | 0.00 | 1.16 | 1.38 | 1.56 | 0.02 | 0.00 | 0.01 | 2.175 | 0.315 | 25.20 | 14.6 |
| 8.0 | 4.66 | 4.64 | 4.56 | 0.06 | 0.00 | 0.00 | 1.37 | 1.56 | 1.86 | 0.03 | 0.00 | 0.00 | 2.180 | 0.366 | 29.69 | 14.9 |
| 8.1 | 4.82 | 4.80 | 4.55 | 0.04 | 0.00 | 0.02 | 1.62 | 1.87 | 2.07 | 0.12 | 0.01 | 0.00 | 2.213 | 0.418 | 34.33 | 15.7 |
| 8.2 | 4.81 | 4.79 | 4.46 | -0.04 | 0.00 | 0.00 | 1.90 | 2.13 | 2.22 | 0.03 | -0.01 | 0.02 | 2.215 | 0.471 | 39.11 | 16.1 |
| 8.3 | 4.73 | 4.80 | 4.44 | 0.01 | 0.01 | 0.00 | 2.16 | 2.52 | 2.37 | 0.07 | 0.00 | 0.00 | 2.222 | 0.529 | 44.50 | 16.6 |
| 8.4 | 4.68 | 4.64 | 4.29 | -0.13 | 0.00 | -0.01 | 2.56 | 3.03 | 2.55 | 0.04 | 0.00 | 0.01 | 2.216 | 0.612 | 52.06 | 17.3 |
| 8.5 | 4.37 | 4.09 | 4.35 | -0.11 | -0.01 | -0.01 | 2.87 | 3.21 | 2.69 | -0.13 | 0.00 | 0.00 | 2.173 | 0.673 | 57.97 | 17.4 |
| 8.6 | 4.10 | 3.83 | 4.28 | 0.02 | -0.01 | -0.01 | 2.99 | 3.23 | 2.98 | -0.14 | -0.02 | -0.02 | 2.140 | 0.716 | 62.41 | 17.5 |
| 8.7 | 3.92 | 3.74 | 4.08 | 0.09 | 0.02 | 0.01 | 2.97 | 3.32 | 3.25 | -0.13 | -0.02 | 0.00 | 2.116 | 0.751 | 66.26 | 17.6 |
| 8.8 | 3.79 | 3.58 | 3.93 | 0.15 | 0.03 | 0.03 | 3.17 | 3.39 | 3.68 | -0.01 | -0.01 | 0.01 | 2.104 | 0.812 | 72.40 | 18.2 |
| 8.9 | 3.48 | 3.29 | 3.46 | 0.09 | 0.01 | -0.01 | 3.23 | 3.48 | 3.67 | 0.08 | 0.02 | 0.02 | 2.034 | 0.851 | 76.77 | 18.1 |
| 9.0 | 3.33 | 3.15 | 3.14 | 0.04 | 0.02 | -0.02 | 3.22 | 3.53 | 3.80 | 0.08 | 0.01 | 0.03 | 1.995 | 0.880 | 80.32 | 18.1 |
| 9.1 | 3.21 | 2.82 | 2.77 | 0.02 | 0.01 | -0.01 | 3.18 | 3.65 | 3.80 | 0.04 | 0.03 | 0.01 | 1.941 | 0.913 | 84.19 | 18.2 |
| 9.2 | 3.12 | 2.64 | 2.52 | -0.05 | -0.01 | -0.02 | 3.25 | 3.45 | 3.59 | -0.01 | 0.01 | 0.01 | 1.893 | 0.906 | 84.50 | 17.7 |
| 9.3 | 3.01 | 2.57 | 2.39 | 0.06 | -0.02 | -0.02 | 3.22 | 3.47 | 3.45 | 0.01 | 0.01 | -0.01 | 1.865 | 0.906 | 85.42 | 17.5 |
| 9.4 | 2.92 | 2.37 | 2.24 | -0.04 | -0.01 | 0.01 | 3.40 | 3.55 | 3.39 | -0.01 | -0.01 | -0.03 | 1.841 | 0.936 | 89.21 | 17.8 |
| 9.5 | 2.70 | 2.22 | 2.04 | 0.06 | 0.02 | 0.02 | 3.58 | 3.74 | 3.35 | -0.06 | 0.01 | 0.01 | 1.812 | 0.982 | 94.53 | 18.3 |
| 9.6 | 2.32 | 1.87 | 1.96 | 0.07 | 0.01 | 0.00 | 3.58 | 3.52 | 3.27 | 0.00 | 0.00 | 0.00 | 1.742 | 0.993 | 96.59 | 18.1 |
| 9.7 | 2.07 | 1.74 | 1.93 | 0.05 | 0.00 | -0.01 | 3.47 | 3.36 | 3.18 | -0.06 | 0.01 | 0.03 | 1.698 | 0.983 | 96.61 | 17.6 |
| 9.8 | 1.83 | 1.59 | 1.82 | 0.14 | 0.01 | -0.02 | 3.22 | 3.25 | 3.13 | 0.02 | -0.01 | -0.01 | 1.642 | 0.974 | 96.73 | 17.2 |
| 9.9 | 1.77 | 1.51 | 1.76 | 0.11 | 0.01 | 0.01 | 3.14 | 3.31 | 3.17 | 0.12 | 0.01 | 0.00 | 1.628 | 0.985 | 98.84 | 17.3 |
| 10.0 | 1.67 | 1.29 | 1.50 | 0.03 | -0.01 | 0.00 | 3.09 | 3.17 | 3.01 | 0.10 | 0.01 | 0.00 | 1.568 | 0.985 | 99.85 | 17.1 |
| 10.1 | 1.54 | 1.25 | 1.49 | 0.00 | 0.00 | -0.01 | 2.99 | 2.99 | 3.07 | 0.14 | 0.01 | 0.00 | 1.543 | 0.978 | 100.11 | 16.9 |
| 10.2 | 1.50 | 1.16 | 1.52 | -0.08 | 0.01 | 0.01 | 2.84 | 3.11 | 3.03 | 0.09 | 0.00 | 0.01 | 1.532 | 0.978 | 101.10 | 16.9 |
| 10.3 | 1.49 | 0.90 | 1.18 | -0.09 | -0.02 | -0.02 | 2.99 | 2.88 | 3.03 | -0.04 | 0.02 | 0.01 | 1.480 | 1.001 | 104.47 | 17.3 |
| 10.4 | 1.22 | 0.72 | 1.19 | 0.04 | -0.01 | -0.01 | 2.81 | 2.65 | 2.86 | 0.05 | -0.03 | -0.02 | 1.416 | 0.980 | 103.31 | 16.8 |
| 10.5 | 1.23 | 0.73 | 0.94 | -0.01 | 0.04 | 0.03 | 2.75 | 2.48 | 2.71 | 0.11 | -0.01 | -0.02 | 1.375 | 0.962 | 102.38 | 16.3 |
| 10.6 | 0.90 | 0.67 | 0.88 | -0.07 | 0.01 | -0.01 | 2.80 | 2.54 | 2.62 | 0.02 | 0.01 | 0.03 | 1.340 | 0.990 | 106.34 | 17.0 |
| 10.7 | 0.64 | 0.38 | 0.92 | -0.01 | -0.02 | -0.02 | 2.28 | 2.17 | 2.50 | 0.09 | 0.01 | 0.01 | 1.236 | 0.938 | 101.70 | 16.1 |
| 10.8 | 0.73 | 0.43 | 0.66 | -0.08 | -0.01 | 0.01 | 1.93 | 1.99 | 2.58 | -0.01 | 0.00 | 0.00 | 1.194 | 0.906 | 99.22 | 15.3 |
| 10.9 | 0.97 | 0.48 | 0.63 | 0.01 | 0.00 | -0.02 | 1.69 | 1.62 | 2.18 | -0.03 | 0.00 | 0.00 | 1.151 | 0.795 | 87.81 | 12.6 |
| 11.0 | 1.08 | 0.63 | 0.53 | -0.03 | 0.01 | 0.02 | 1.76 | 1.40 | 1.99 | 0.03 | -0.01 | -0.02 | 1.144 | 0.750 | 83.57 | 11.5 |
| 11.1 | 1.05 | 0.80 | 0.66 | -0.04 | 0.02 | 0.00 | 1.62 | 1.28 | 1.73 | 0.02 | 0.01 | 0.01 | 1.138 | 0.677 | 76.20 | 9.6 |
| 11.2 | 1.13 | 0.96 | 0.74 | -0.05 | -0.01 | 0.01 | 1.47 | 1.20 | 1.59 | -0.03 | 0.01 | 0.01 | 1.151 | 0.617 | 70.00 | 8.2 |
| 11.3 | 1.24 | 1.05 | 0.82 | -0.03 | 0.00 | -0.01 | 1.31 | 1.08 | 1.40 | 0.00 | 0.00 | 0.01 | 1.156 | 0.546 | 62.57 | 6.7 |
| 11.4 | 1.41 | 1.25 | 0.99 | -0.03 | 0.00 | -0.02 | 1.21 | 1.04 | 1.34 | -0.04 | 0.00 | 0.00 | 1.210 | 0.494 | 57.13 | 5.8 |
| 11.5 | 1.58 | 1.28 | 1.12 | 0.02 | 0.00 | -0.01 | 1.22 | 1.01 | 1.32 | -0.03 | 0.00 | -0.01 | 1.246 | 0.474 | 55.25 | 5.5 |
| 11.6 | 1.68 | 1.47 | 1.17 | 0.00 | 0.00 | 0.00 | 1.30 | 1.00 | 1.27 | 0.00 | 0.01 | -0.01 | 1.286 | 0.463 | 54.38 | 5.6 |
| 11.7 | 1.64 | 1.58 | 1.26 | 0.06 | 0.00 | 0.00 | 1.25 | 0.98 | 1.20 | -0.05 | -0.01 | 0.00 | 1.299 | 0.439 | 52.12 | 5.3 |
| 11.8 | 1.82 | 1.77 | 1.46 | 0.05 | 0.01 | -0.01 | 1.20 | 1.07 | 1.18 | 0.01 | 0.01 | 0.00 | 1.365 | 0.421 | 50.32 | 5.4 |
| 11.9 | 1.82 | 1.70 | 1.50 | 0.08 | 0.00 | 0.00 | 1.17 | 1.05 | 1.26 | 0.01 | 0.01 | -0.01 | 1.361 | 0.426 | 51.40 | 5.5 |
| 12.0 | 1.97 | 1.81 | 1.58 | 0.03 | 0.00 | 0.00 | 1.20 | 0.91 | 1.12 | 0.03 | 0.02 | 0.00 | 1.391 | 0.386 | 46.98 | 5.2 |
| 12.1 | 2.11 | 2.03 | 1.74 | 0.04 | -0.01 | 0.00 | 1.10 | 0.97 | 1.18 | 0.01 | 0.01 | 0.00 | 1.449 | 0.374 | 45.87 | 5.6 |
| 12.2 | 2.36 | 2.17 | 1.88 | 0.13 | -0.01 | 0.00 | 1.07 | 1.04 | 1.26 | 0.01 | 0.00 | -0.01 | 1.508 | 0.372 | 46.03 | 6.3 |
| 12.3 | 2.58 | 2.32 | 1.91 | 0.10 | 0.00 | 0.02 | 1.16 | 1.10 | 1.39 | 0.10 | 0.01 | 0.00 | 1.556 | 0.391 | 48.69 | 7.0 |
| 12.4 | 2.77 | 2.45 | 1.96 | 0.08 | -0.01 | 0.00 | 1.45 | 1.23 | 1.50 | 0.20 | -0.01 | 0.00 | 1.607 | 0.433 | 54.47 | 8.1 |
| 12.5 | 2.98 | 2.54 | 1.97 | -0.10 | 0.03 | 0.01 | 1.63 | 1.41 | 1.54 | 0.28 | -0.01 | 0.02 | 1.647 | 0.464 | 58.78 | 8.9 |
| 12.6 | 2.78 | 2.69 | 1.90 | -0.26 | -0.01 | -0.02 | 1.95 | 1.60 | 1.55 | 0.11 | 0.04 | 0.01 | 1.650 | 0.515 | 65.81 | 9.5 |
| 12.7 | 2.89 | 2.72 | 2.10 | -0.08 | -0.02 | 0.01 | 2.38 | 1.98 | 1.60 | 0.00 | 0.00 | -0.01 | 1.705 | 0.583 | 74.99 | 10.9 |
| 12.8 | 2.47 | 2.46 | 2.03 | 0.02 | -0.02 | 0.01 | 2.37 | 2.03 | 1.67 | 0.02 | 0.00 | 0.01 | 1.642 | 0.617 | 80.03 | 10.7 |
| 12.9 | 2.44 | 2.49 | 2.00 | -0.09 | 0.00 | 0.00 | 2.49 | 2.35 | 1.75 | 0.18 | -0.01 | 0.01 | 1.659 | 0.662 | 86.56 | 11.6 |
| 13.0 | 2.48 | 2.46 | 2.08 | -0.13 | 0.01 | -0.03 | 2.52 | 2.46 | 1.84 | 0.16 | -0.02 | 0.01 | 1.674 | 0.679 | 89.43 | 12.0 |
| 13.1 | 2.38 | 2.18 | 2.18 | -0.24 | 0.00 | -0.02 | 2.68 | 2.42 | 1.98 | -0.01 | -0.02 | -0.02 | 1.659 | 0.711 | 94.37 | 12.4 |
| 13.2 | 2.36 | 2.22 | 1.96 | -0.15 | 0.03 | -0.01 | 2.58 | 2.53 | 2.07 | -0.05 | 0.00 | 0.00 | 1.645 | 0.727 | 97.28 | 12.5 |
| 13.3 | 2.25 | 2.01 | 1.93 | -0.02 | 0.02 | 0.02 | 2.81 | 2.81 | 2.11 | -0.03 | 0.01 | 0.00 | 1.637 | 0.786 | 106.00 | 13.5 |
| 13.4 | 2.11 | 1.74 | 1.78 | -0.09 | -0.03 | 0.01 | 2.77 | 2.58 | 2.14 | -0.01 | 0.00 | -0.02 | 1.582 | 0.790 | 107.24 | 13.2 |
| 13.5 | 1.94 | 1.68 | 1.75 | -0.15 | 0.02 | 0.00 | 2.94 | 2.56 | 2.04 | -0.03 | 0.00 | 0.01 | 1.561 | 0.805 | 110.10 | 13.3 |
| 13.6 | 2.05 | 1.68 | 1.81 | -0.15 | -0.01 | 0.03 | 2.90 | 2.48 | 1.95 | 0.01 | 0.02 | 0.00 | 1.568 | 0.779 | 107.42 | 12.9 |
| 13.7 | 1.80 | 1.65 | 1.91 | -0.17 | -0.01 | 0.00 | 3.03 | 2.66 | 2.08 | -0.10 | -0.02 | 0.03 | 1.570 | 0.825 | 114.51 | 13.8 |
| 13.8 | 1.83 | 1.44 | 1.94 | -0.08 | -0.01 | -0.03 | 3.21 | 2.63 | 2.12 | -0.02 | 0.00 | 0.01 | 1.567 | 0.848 | 118.54 | 14.3 |
| 13.9 | 1.57 | 1.45 | 1.91 | -0.17 | 0.01 | -0.01 | 3.03 | 2.35 | 2.22 | -0.10 | -0.02 | -0.02 | 1.527 | 0.829 | 116.83 | 13.7 |
| 14.0 | 1.37 | 1.30 | 1.96 | 0.01 | 0.01 | -0.01 | 3.23 | 2.45 | 2.25 | -0.26 | -0.01 | 0.00 | 1.517 | 0.871 | 123.54 | 14.6 |
| 14.1 | 1.50 | 1.59 | 2.09 | 0.00 | 0.02 | 0.01 | 3.05 | 2.41 | 2.47 | -0.11 | 0.01 | -0.03 | 1.562 | 0.846 | 120.95 | 14.3 |
| 14.2 | 1.28 | 1.60 | 1.93 | -0.06 | -0.01 | 0.03 | 3.02 | 2.51 | 2.66 | -0.13 | -0.01 | 0.00 | 1.544 | 0.884 | 127.22 | 15.0 |
| 14.3 | 1.40 | 1.62 | 1.86 | -0.02 | 0.01 | -0.01 | 3.02 | 2.67 | 2.79 | -0.16 | 0.01 | 0.03 | 1.563 | 0.904 | 131.02 | 15.4 |
| 14.4 | 1.24 | 1.45 | 1.74 | -0.03 | 0.01 | -0.01 | 3.16 | 2.68 | 2.79 | -0.08 | 0.01 | 0.01 | 1.534 | 0.937 | 136.81 | 16.0 |
| 14.5 | 1.11 | 1.34 | 1.64 | 0.01 | 0.03 | -0.03 | 3.18 | 2.64 | 2.87 | -0.14 | 0.00 | -0.01 | 1.510 | 0.958 | 140.81 | 16.4 |
| 14.6 | 1.13 | 1.39 | 1.49 | 0.00 | -0.01 | 0.01 | 3.14 | 2.71 | 3.01 | -0.14 | 0.04 | -0.01 | 1.513 | 0.975 | 144.35 | 16.7 |
| 14.7 | 0.87 | 1.25 | 1.28 | 0.05 | -0.03 | 0.03 | 3.29 | 2.90 | 3.05 | -0.08 | -0.02 | -0.05 | 1.486 | 1.036 | 154.42 | 18.1 |
| 14.8 | 0.75 | 1.19 | 1.24 | 0.03 | -0.02 | 0.04 | 3.30 | 2.94 | 2.96 | -0.09 | -0.02 | 0.01 | 1.467 | 1.046 | 156.85 | 18.3 |
| 14.9 | 0.64 | 1.03 | 1.33 | 0.05 | -0.02 | 0.04 | 3.22 | 3.01 | 3.15 | -0.16 | 0.00 | 0.02 | 1.463 | 1.069 | 161.38 | 18.9 |
| 15.0 | 0.48 | 0.85 | 0.89 | 0.01 | 0.01 | 0.00 | 3.19 | 2.99 | 3.20 | -0.13 | -0.02 | 0.04 | 1.405 | 1.112 | 169.02 | 20.0 |
| 15.5 | -0.03 | 0.12 | 0.26 | 0.03 | 0.01 | 0.00 | 2.76 | 2.75 | 2.78 | 0.01 | -0.01 | -0.01 | 1.201 | 1.151 | 180.79 | 22.2 |
| 16.0 | -0.38 | 0.01 | -0.09 | 0.04 | 0.02 | 0.01 | 2.26 | 2.10 | 2.50 | 0.00 | -0.02 | 0.02 | 1.034 | 1.107 | 179.49 | 22.9 |
| 16.5 | -0.34 | -0.18 | -0.22 | 0.08 | -0.02 | -0.02 | 1.79 | 2.00 | 2.06 | 0.00 | 0.02 | -0.01 | 0.928 | 1.051 | 175.78 | 23.1 |
| 17.0 | -0.26 | -0.20 | -0.32 | 0.03 | 0.01 | 0.01 | 1.63 | 1.63 | 1.64 | 0.07 | -0.01 | 0.00 | 0.836 | 0.979 | 168.68 | 22.8 |
| 17.5 | -0.18 | -0.06 | -0.18 | -0.01 | -0.02 | 0.00 | 1.26 | 1.29 | 1.34 | 0.06 | 0.00 | -0.02 | 0.764 | 0.850 | 150.75 | 20.3 |
| 18.0 | -0.15 | -0.06 | -0.11 | -0.07 | -0.01 | 0.00 | 1.05 | 1.15 | 1.16 | -0.01 | -0.01 | 0.00 | 0.714 | 0.785 | 143.24 | 19.7 |
| 18.5 | -0.01 | 0.03 | -0.02 | -0.01 | 0.00 | 0.01 | 1.00 | 1.09 | 1.08 | 0.00 | 0.00 | -0.01 | 0.728 | 0.727 | 136.28 | 17.2 |
| 19.0 | 0.04 | -0.04 | -0.04 | 0.06 | 0.00 | -0.01 | 0.94 | 0.97 | 0.95 | -0.01 | -0.01 | 0.00 | 0.686 | 0.697 | 134.15 | 17.6 |
| 19.5 | 0.04 | 0.15 | 0.07 | 0.04 | 0.00 | -0.01 | 0.92 | 0.88 | 0.84 | -0.02 | 0.01 | 0.01 | 0.697 | 0.633 | 125.11 | 15.0 |
| 20.0 | 0.12 | 0.04 | 0.11 | -0.01 | -0.01 | 0.01 | 0.86 | 0.89 | 0.85 | 0.02 | 0.00 | 0.00 | 0.693 | 0.624 | 126.40 | 14.8 |
| 20.5 | 0.06 | 0.11 | 0.09 | -0.02 | 0.00 | -0.01 | 0.88 | 0.77 | 0.77 | 0.02 | 0.01 | -0.01 | 0.670 | 0.602 | 125.00 | 15.0 |
| 21.0 | 0.08 | 0.11 | 0.13 | -0.02 | 0.00 | 0.00 | 0.73 | 0.69 | 0.73 | 0.02 | 0.01 | 0.00 | 0.643 | 0.555 | 118.20 | 14.5 |
| 21.5 | 0.12 | 0.13 | 0.19 | -0.01 | 0.00 | 0.00 | 0.65 | 0.63 | 0.69 | 0.02 | 0.01 | 0.01 | 0.639 | 0.514 | 111.94 | 13.4 |
| 22.0 | 0.11 | 0.17 | 0.19 | -0.02 | 0.00 | -0.01 | 0.62 | 0.62 | 0.62 | -0.01 | -0.01 | 0.00 | 0.631 | 0.491 | 109.38 | 13.0 |
| 22.5 | 0.14 | 0.16 | 0.19 | 0.01 | 0.01 | 0.01 | 0.54 | 0.51 | 0.57 | 0.01 | 0.00 | -0.01 | 0.603 | 0.446 | 101.61 | 12.9 |
| 23.0 | 0.18 | 0.24 | 0.20 | -0.01 | 0.00 | -0.01 | 0.40 | 0.41 | 0.51 | 0.00 | 0.00 | 0.00 | 0.589 | 0.375 | 87.49 | 11.7 |
| 23.5 | 0.28 | 0.27 | 0.27 | 0.00 | 0.00 | 0.00 | 0.35 | 0.36 | 0.40 | 0.00 | 0.00 | 0.00 | 0.606 | 0.307 | 73.05 | 9.3 |
| 24.0 | 0.34 | 0.35 | 0.35 | 0.00 | 0.00 | 0.00 | 0.33 | 0.32 | 0.37 | 0.00 | 0.00 | 0.00 | 0.643 | 0.265 | 64.35 | 7.1 |
| 24.5 | 0.43 | 0.42 | 0.37 | 0.01 | 0.00 | 0.00 | 0.32 | 0.31 | 0.38 | 0.00 | 0.00 | 0.00 | 0.685 | 0.248 | 61.60 | 5.6 |
| 25.0 | 0.45 | 0.45 | 0.37 | -0.01 | 0.00 | 0.01 | 0.37 | 0.35 | 0.39 | -0.01 | 0.00 | 0.00 | 0.703 | 0.263 | 66.66 | 5.4 |

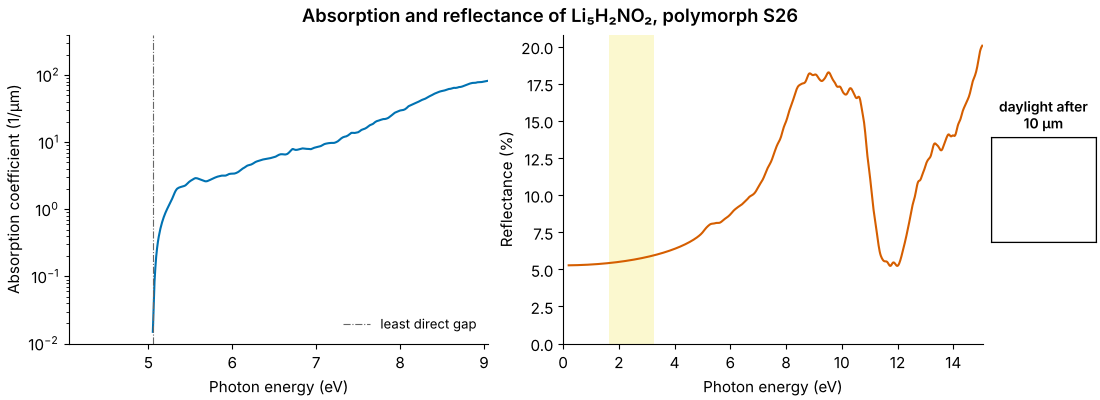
The absorption coefficient of the mean permittivity (left), and the reflectance face on as a mean over polarisations, smoothed by 0.05 eV (middle), moved up by 1.04 eV to HSE06's gap. Yellow marks the visible range. The square is the colour of daylight after 10 µm of the crystal, with no loss to reflection.

Daylight that has passed 10 µm of the crystal has the CIELAB coordinates L* 100, a* 0, b* 0, which is colourless. With no shift it has L* 100, a* 0, b* 0, which is colourless. Daylight and the eye are the CIE's standards, D65 and the observer of 1931.

These are the most prominent peaks of the mean ε₂ between bands below 15 eV, after smoothing by 0.1 eV. The shares are those of the transitions within 0.25 eV of each, by the shells on which they start and end.

| Energy (eV) | ε₂ | Largest shares |
| --- | --- | --- |
| 9.04 | 3.50 | O p → O p 19%, O p → Li p 15% and O p → N p 14% |

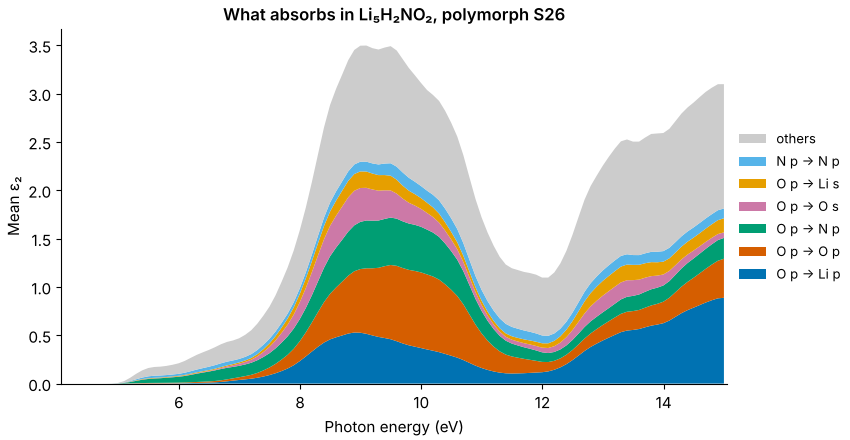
The mean ε₂, moved up by 1.04 eV to HSE06's gap, smoothed by 0.1 eV and split by the shells on which its transitions start and end. The shares are those at the coarser mesh's points, by the states' weights in the atoms' spheres.

#### Energy loss and films

A fast electron loses energy in proportion to −Im(1/ε), which peaks at a plasmon, where ε₁ passes through zero. A peak at which ε₁ stays far from zero comes from transitions between bands, and the main plasmon can lie above the range shown. Local fields, which are left out, move such peaks, and transitions above 30 eV count here only by their static part.

A free-standing film of thickness d passes the share |(1 − r²) e^(iδ) / (1 − r² e^(2iδ))|² of the light, with r = (√ε − 1)/(√ε + 1) and δ = 2π √ε d/λ. The table gives it in %, for the mean permittivity.

| Wavelength (nm) | 50 nm | 200 nm | 1000 nm |
| --- | --- | --- | --- |
| 193 | 71.7 | 27.8 | 0.3 |
| 248 | 81.9 | 91.4 | 94.8 |
| 355 | 78.6 | 95.4 | 83.9 |
| 405 | 80.6 | 81.3 | 97.9 |
| 486 | 83.9 | 83.8 | 84.9 |
| 589 | 87.5 | 97.8 | 80.2 |
| 656 | 89.4 | 99.9 | 98.2 |
| 1064 | 95.3 | 82.3 | 100.0 |
| 1550 | 97.7 | 82.0 | 99.1 |
| 2500 | 99.1 | 89.1 | 87.9 |

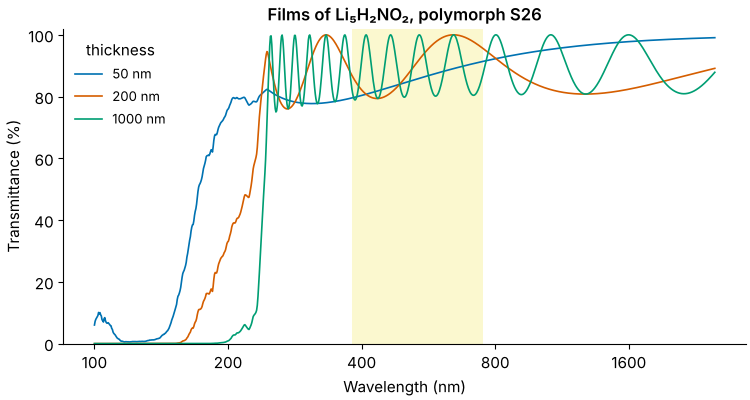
The transmittance of free-standing films of fine grains, with their interference fringes, moved up by 1.04 eV to HSE06's gap. Yellow marks the visible range.

#### Refractive index

Under the gap the principal indices are the roots of the tensor's eigenvalues, and the birefringence is the greatest less the least. The lattice's part, which lowers the index in the infrared, is left out.

| Wavelength (nm) | Least | Middle | Greatest | Mean | Birefringence |
| --- | --- | --- | --- | --- | --- |
| 355 | 1.644 | 1.658 | 1.658 | 1.653 | 0.014 |
| 405 | 1.630 | 1.642 | 1.643 | 1.638 | 0.012 |
| 486 | 1.617 | 1.628 | 1.628 | 1.624 | 0.011 |
| 589 | 1.609 | 1.618 | 1.618 | 1.615 | 0.010 |
| 656 | 1.605 | 1.614 | 1.614 | 1.611 | 0.009 |
| 1064 | 1.596 | 1.604 | 1.605 | 1.602 | 0.009 |
| 1550 | 1.593 | 1.601 | 1.602 | 1.599 | 0.008 |
| 2500 | 1.592 | 1.599 | 1.600 | 1.597 | 0.008 |
| 5000 | 1.591 | 1.598 | 1.599 | 1.596 | 0.008 |

The Abbe number is (n₅₈₉ − 1)/(n₄₈₆ − n₆₅₆) = 0.6148/0.01337 = 46. Infrared phonons and excitons, which are missing, would both lower it.

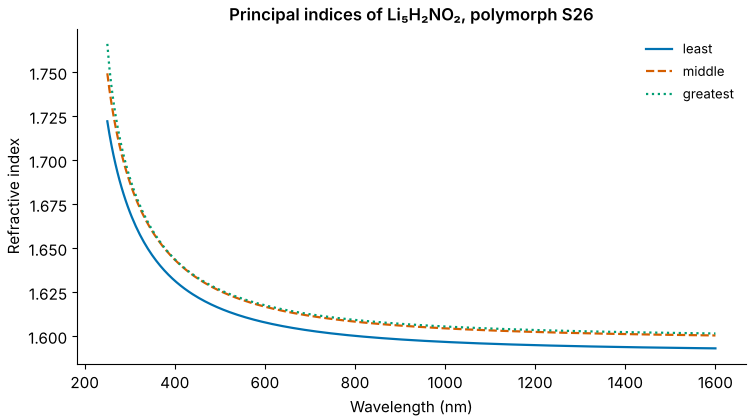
The three principal refractive indices where the crystal doesn't absorb by direct transitions, moved up by 1.04 eV to HSE06's gap. The lattice's part is left out.

Up to 3.79 eV the mean permittivity fits Sellmeier's form n² = 1.5749 + 0.9722 λ²/(λ² − 0.02031), with λ in µm, and misses by 8.4e-05 as a root mean square. From it come the group index, n − λ dn/dλ, and the dispersion of the group velocity, λ³/(2πc²) d²n/dλ². The lattice's part, which turns the dispersion negative in the infrared, is left out.

| Wavelength (nm) | Index | Group index | Dispersion (fs²/mm) |
| --- | --- | --- | --- |
| 355 | 1.653 | 1.788 | 312 |
| 405 | 1.638 | 1.734 | 241 |
| 486 | 1.624 | 1.686 | 177 |
| 589 | 1.615 | 1.655 | 134 |
| 656 | 1.611 | 1.642 | 116 |
| 1064 | 1.602 | 1.613 | 65 |
| 1550 | 1.599 | 1.604 | 44 |
| 2500 | 1.597 | 1.599 | 27 |

#### Excitons

The band structure's run gave the edges' curvatures along x, y and z, as inverse masses in units of the free electron's: 0.420, 0.304, 0.021 for holes and 1.449, 1.606, 0.241 for electrons. Their means are 0.248 and 1.099, so the reduced mass is μ = 1/(0.248 + 1.099) = 0.742. With the electronic permittivity ε = 2.55, the hydrogen model binds an exciton by 13.606 eV × μ/ε² = 1557 meV, at a radius of 0.529 Å × ε/μ = 1.8 Å. That radius is under 8 Å, the least at which the model is trusted here, so the number only says that the exciton is tightly bound.

#### Error bars

Each value was found again from the coarser mesh's spectrum, and with the gap raised by its own error bar. Its error bar is the root of the sum of the two changes' squares. That covers the sampling of the Brillouin zone alone. The last column has each value with r²SCAN+rVV10's own gap, and so shows how much it hangs on the functional. Neither covers excitons, local fields or the lattice's motion.

|  | Finer mesh | Coarser mesh | Gap raised by its error bar | ± | With no shift |
| --- | --- | --- | --- | --- | --- |
| Mean electronic permittivity after the shift | 2.547 | 2.552 | 2.547 | 0.005 | 2.703 |
| Least principal permittivity | 2.531 | 2.534 | 2.530 | 0.004 | 2.681 |
| Greatest principal permittivity | 2.557 | 2.564 | 2.557 | 0.007 | 2.715 |
| Mean index at 589 nm | 1.6148 | 1.6164 | 1.6147 | 0.0016 | 1.6708 |
| Birefringence at 589 nm without local fields | 0.0098 | 0.0110 | 0.0098 | 0.0012 | 0.0132 |
| Abbe number | 46.0 | 46.2 | 46.0 | 0.2 | 34.2 |
| Energy at which absorption first reaches 1 per µm (eV) | 5.222 | 5.290 | 5.225 | 0.069 | 4.219 |
| Absorption 0.5 eV above the least direct gap (1/µm) | 2.89 | 3.01 | 2.90 | 0.11 | 2.33 |
| Absorption 1 eV above the least direct gap (1/µm) | 3.51 | 3.45 | 3.51 | 0.06 | 2.87 |
| Reflectance at 589 nm (%) | 5.53 | 5.55 | 5.53 | 0.02 | 6.31 |

The error bar of HSE06's gaps is the 0.0033 eV between its two meshes, and covers the mesh alone.

#### Limits

The shift rests on HSE06. Another hybrid can give another gap, which the error bars don't cover.

The exciton's radius is too small for the hydrogen model, so its binding is only a rough size.

Local fields differ between the axes, so they can change the birefringence by far more than its error bar here. A self-consistent response to a field includes them, and this spectrum doesn't.



Further known sources of error: the limited number of empty bands.

## The gap against temperature of Li5H2NO2 in polymorph S26

Structure: S26 (P1), 60 atoms

Atoms move even at 0 K, and that moves the band edges. The shift is found here by freezing the motion. In a supercell every phonon is given its root mean square amplitude at a temperature, with a random sign, and DFT gives the levels of that one arrangement. Each pattern of signs is calculated forward and reversed, which cancels every term that is odd in the displacements, and several patterns show how much is left of the cross terms between modes. The same signs serve at every temperature. Freezing the atoms is sound between levels that lie far more than a phonon's energy apart, and is rough for closer ones.

The levels are from VASP with r²SCAN+rVV10 at a cutoff of 500 eV. The density is summed at the one wave vector (¼, ¼, ¼) of the supercell, which can split degenerate levels a little, and the wave vectors of the band edges are added with no weight. The weighted point alone sets the Fermi level, so the occupations that VASP prints at the others mean nothing, and the edges are found by counting bands. Only differences from the same supercell at rest are used. A single edge's shift is measured from the cell's mean electrostatic potential, and only the gap's is free of that reference.

### The supercells and their phonons

A displaced supercell samples only the phonons whose waves fit it, so it should be wide in every direction. Among the multiples of the cell of its size, the roundest was taken, and a smaller one to show how much the size matters.

| Supercell | Atoms | Rows, in the cell's vectors | Lengths (Å) | Volume (Å³) |
| --- | --- | --- | --- | --- |
| Main | 120 | 1 −1 0; −2 0 0; 0 0 −1 | 7.35, 9.25, 14.80 | 931 |
| Small | 60 | 1 0 0; 0 1 0; 0 0 1 | 4.63, 7.33, 14.80 | 466 |

The phonons come from PET-MAD, a potential learned from r²SCAN, which is the one meant here unless another is named, by displacements of 0.02 Å at DFT's lattice. Its atoms were first relaxed, and moved by at most 0.189 Å. The modes are then laid on DFT's own positions. The main supercell has 357 modes besides the translations, all real. Their frequencies in THz are:

```
2.63 2.83 3.55 3.66 4.11 4.40 4.47 4.77 4.98 5.04 5.39 5.42 5.60 5.61 5.66 5.72
5.73 5.82 5.94 5.99 6.05 6.15 6.32 6.43 6.52 6.57 6.64 6.67 6.68 6.75 6.88 6.89
7.01 7.07 7.09 7.13 7.17 7.23 7.29 7.31 7.31 7.44 7.46 7.53 7.60 7.60 7.67 7.71
7.74 7.74 7.78 7.88 7.92 8.05 8.09 8.22 8.26 8.27 8.28 8.36 8.37 8.48 8.50 8.61
8.68 8.72 8.81 8.84 8.87 8.96 8.97 9.02 9.09 9.14 9.14 9.28 9.32 9.35 9.43 9.48
9.53 9.59 9.62 9.68 9.69 9.71 9.72 9.77 9.88 10.01 10.01 10.03 10.06 10.13 10.14 10.18
10.22 10.34 10.38 10.43 10.50 10.52 10.58 10.61 10.67 10.72 10.76 10.85 10.95 10.96 11.03 11.07
11.10 11.11 11.19 11.23 11.31 11.31 11.36 11.40 11.47 11.48 11.51 11.55 11.58 11.60 11.62 11.67
11.70 11.77 11.84 11.87 11.92 11.92 11.97 11.99 12.10 12.14 12.20 12.23 12.26 12.29 12.32 12.34
12.36 12.40 12.42 12.45 12.46 12.49 12.54 12.58 12.60 12.63 12.63 12.67 12.69 12.78 12.79 12.80
12.82 12.82 12.84 12.87 12.89 12.95 12.98 13.04 13.06 13.12 13.15 13.17 13.21 13.22 13.24 13.24
13.33 13.34 13.44 13.46 13.53 13.54 13.59 13.64 13.67 13.73 13.77 13.84 13.90 13.90 13.95 13.96
14.03 14.06 14.09 14.10 14.14 14.14 14.18 14.21 14.23 14.33 14.39 14.46 14.57 14.60 14.68 14.70
14.76 14.80 14.80 14.88 14.93 14.96 15.05 15.13 15.20 15.23 15.27 15.33 15.37 15.42 15.47 15.50
15.58 15.75 15.81 15.84 15.90 16.02 16.07 16.09 16.31 16.34 16.44 16.46 16.47 16.51 16.65 16.71
16.76 16.76 16.79 16.85 16.96 17.00 17.04 17.09 17.19 17.25 17.35 17.41 17.56 17.62 17.67 17.82
17.87 17.89 17.95 17.96 18.05 18.09 18.09 18.22 18.28 18.35 18.45 18.47 18.52 18.55 18.67 18.70
18.74 18.86 18.87 18.93 19.05 19.06 19.15 19.16 19.25 19.31 19.40 19.46 19.50 19.54 19.73 19.73
19.85 19.95 20.07 20.21 20.27 20.33 20.55 20.69 20.81 20.87 20.89 21.06 21.07 21.17 21.23 21.34
21.37 21.50 21.66 21.95 22.12 22.16 22.23 22.32 22.42 22.52 22.58 22.79 22.99 23.30 23.53 24.76
25.07 45.13 45.18 46.73 46.85 47.37 47.53 47.60 47.78 48.25 48.31 48.67 48.72 101.69 101.71 101.80
101.82 102.71 102.75 102.85 102.87 103.19 103.22 103.25 103.27 103.46 103.48 104.02 104.05 104.94 104.95 105.01
105.02 105.22 105.22 105.93 105.95
```

A mode of angular frequency ω has the mean square amplitude σ² = (ħ/2ω) coth(ħω/2kT), in coordinates weighted by the square root of the mass. Summed over the modes, that gives each element's root mean square displacement along one axis, in pm:

| T (K) | H | Li | N | O |
| --- | --- | --- | --- | --- |
| 0 | 16.1 | 7.8 | 6.4 | 5.4 |
| 75 | 16.4 | 7.9 | 6.5 | 5.5 |
| 150 | 17.6 | 8.3 | 7.2 | 5.8 |
| 300 | 20.9 | 9.8 | 9.0 | 7.0 |
| 600 | 27.3 | 12.9 | 12.3 | 9.3 |

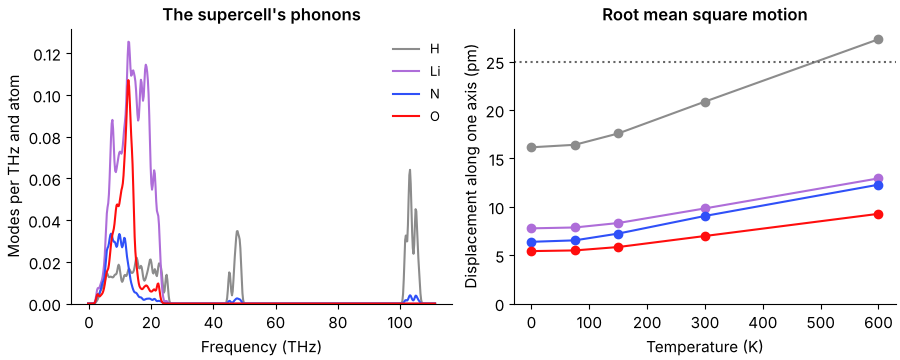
The phonons from which the supercell of 120 atoms is displaced, divided among the elements by their shares of each mode's kinetic energy (left), and each element's harmonic motion (right). Temperatures at which any element passes the dotted line aren't used.

Harmonic motion is taken as a guide only up to 25 pm, and the supercells are displaced as at 0, 150 and 300 K.

### The main supercell, of 120 atoms

At rest its 408 electrons fill 204 bands. VASP's settings, its cycles and its levels round the gap were:

```
ENCUT = 500
EDIFF = 3.6e-05
NBANDS = 312
ISMEAR = 0
SIGMA = 0.02
METAGGA = R2SCAN
LUSE_VDW = True
BPARAM = 11.95
CPARAM = 0.0093
ISYM = -1
```

```
       N       E                     dE             d eps       ncg     rms          rms(c)
DAV:   1    -0.741576879243E+03   -0.74158E+03   -0.11824E+01  1575   0.124E+01    0.772E+00
DAV:   2    -0.741531175326E+03    0.45704E-01   -0.59177E-01  1710   0.234E+00    0.440E+00
DAV:   3    -0.741464411215E+03    0.66764E-01   -0.11184E-01  1935   0.157E+00    0.645E-01
DAV:   4    -0.741456471035E+03    0.79402E-02   -0.34986E-02  1740   0.506E-01    0.321E-01
DAV:   5    -0.741451507468E+03    0.49636E-02   -0.46333E-03  1800   0.196E-01    0.118E-01
DAV:   6    -0.741450472402E+03    0.10351E-02   -0.64157E-04  1905   0.130E-01    0.853E-02
DAV:   7    -0.741449587869E+03    0.88453E-03   -0.74741E-04  1995   0.208E-01    0.426E-02
DAV:   8    -0.741449627688E+03   -0.39819E-04   -0.93474E-04  1650   0.766E-02    0.284E-02
DAV:   9    -0.741449691874E+03   -0.64186E-04   -0.85959E-05  1485   0.267E-02    0.205E-02
DAV:  10    -0.741449687102E+03    0.47721E-05   -0.21632E-05   900   0.270E-02    0.111E-02
DAV:  11    -0.741449696564E+03   -0.94619E-05   -0.14480E-05   900   0.921E-03    0.863E-03
DAV:  12    -0.741449692163E+03    0.44009E-05   -0.26398E-06   900   0.688E-03
   1 F= -.74144969E+03 E0= -.74144969E+03  d E =-.142963E-57
```

```
 k-point     2 :       0.0000    0.0000    0.0000
  band No.  band energies     occupation
    199       0.5459      2.00000
    200       0.6114      2.00000
    201       0.6831      2.00000
    202       0.6973      2.00000
    203       0.7310      2.00000
    204       0.8959      2.00000
    205       4.9075      0.00000
    206       6.0028      0.00000
    207       6.4181      0.00000
    208       6.5948      0.00000
    209       6.6046      0.00000
    210       6.6175      0.00000
```

In the supercell's zone the valence edge lies at Γ, and the conduction edge at Γ. The gap at rest is 4.9075 − 0.8959 = 4.0116 eV, the energy is −741.4497 eV, and the root mean square force 0.021 eV/Å.

Vibrations mix levels that are closer than a phonon's energy, which here reaches 438 meV. So each edge is followed as the mean of a group of levels, cut off at the widest spacing that starts within 100 meV of the edge and ends beyond 35 meV. That is one level for the valence edge, at 0.8959 eV, and one level for the conduction edge, at 4.9075 eV. Their separation at rest is 4.0116 eV, and its change is taken as the gap's shift.

#### Main supercell at 0 K

Pattern 1, forward: 12 cycles, energy −733.8649 eV, root mean square force 1.265 eV/Å.

```
 k-point     2 :       0.0000    0.0000    0.0000
  band No.  band energies     occupation
    199       0.8370      2.00000
    200       0.8743      2.00000
    201       0.9269      2.00000
    202       0.9466      2.00000
    203       1.0313      2.00000
    204       1.1160      2.00000
    205       4.5330      0.00000
    206       5.7550      0.00000
    207       5.8507      0.00000
    208       6.2117      0.00000
    209       6.3534      0.00000
    210       6.4454      0.00000
```

Pattern 1, reversed: 12 cycles, energy −733.9502 eV, root mean square force 0.996 eV/Å.

```
 k-point     2 :       0.0000    0.0000    0.0000
  band No.  band energies     occupation
    199       0.4547      2.00000
    200       0.6026      2.00000
    201       0.6335      2.00000
    202       0.6889      2.00000
    203       0.7459      2.00000
    204       1.1567      2.00000
    205       4.9136      0.00000
    206       5.9896      0.00000
    207       6.2252      0.00000
    208       6.4149      0.00000
    209       6.5150      0.00000
    210       6.6264      0.00000
```

Pattern 2, forward: 12 cycles, energy −733.7406 eV, root mean square force 1.391 eV/Å.

```
 k-point     2 :       0.0000    0.0000    0.0000
  band No.  band energies     occupation
    199       0.5040      2.00000
    200       0.5163      2.00000
    201       0.5850      2.00000
    202       0.6723      2.00000
    203       0.7134      2.00000
    204       0.8720      2.00000
    205       5.0007      0.00000
    206       5.8743      0.00000
    207       6.2732      0.00000
    208       6.4250      0.00000
    209       6.5413      0.00000
    210       6.6316      0.00000
```

Pattern 2, reversed: 12 cycles, energy −733.6543 eV, root mean square force 1.083 eV/Å.

```
 k-point     2 :       0.0000    0.0000    0.0000
  band No.  band energies     occupation
    199       0.7631      2.00000
    200       0.8686      2.00000
    201       0.9001      2.00000
    202       0.9244      2.00000
    203       0.9622      2.00000
    204       1.0803      2.00000
    205       4.5139      0.00000
    206       5.7060      0.00000
    207       5.8854      0.00000
    208       6.0688      0.00000
    209       6.1494      0.00000
    210       6.2778      0.00000
```

Pattern 3, forward: 12 cycles, energy −733.5620 eV, root mean square force 1.287 eV/Å.

```
 k-point     2 :       0.0000    0.0000    0.0000
  band No.  band energies     occupation
    199       0.6624      2.00000
    200       0.7022      2.00000
    201       0.7564      2.00000
    202       0.8015      2.00000
    203       0.8269      2.00000
    204       0.9212      2.00000
    205       4.7964      0.00000
    206       5.9661      0.00000
    207       6.2288      0.00000
    208       6.4488      0.00000
    209       6.5648      0.00000
    210       6.6001      0.00000
```

Pattern 3, reversed: 12 cycles, energy −734.1410 eV, root mean square force 1.063 eV/Å.

```
 k-point     2 :       0.0000    0.0000    0.0000
  band No.  band energies     occupation
    199       0.5926      2.00000
    200       0.6696      2.00000
    201       0.6958      2.00000
    202       0.7794      2.00000
    203       0.8333      2.00000
    204       1.0215      2.00000
    205       4.6560      0.00000
    206       5.8284      0.00000
    207       5.9507      0.00000
    208       6.0573      0.00000
    209       6.2588      0.00000
    210       6.5181      0.00000
```

| Pattern | Separation, forward (eV) | Reversed (eV) | Their mean (eV) | Less that at rest (meV) | Valence edge's shift (meV) | Conduction edge's shift (meV) |
| --- | --- | --- | --- | --- | --- | --- |
| 1 | 3.4170 | 3.7569 | 3.5869 | −424.6 | +240.5 | −184.2 |
| 2 | 4.1287 | 3.4336 | 3.7811 | −230.4 | +80.3 | −150.2 |
| 3 | 3.8752 | 3.6345 | 3.7549 | −256.7 | +75.5 | −181.3 |

The mean shift of the gap is −303.9 meV, with a standard error of 60.8 meV over the 3 patterns.

#### Main supercell at 150 K

Pattern 1, forward: 12 cycles, energy −733.5514 eV, root mean square force 1.262 eV/Å.

```
 k-point     2 :       0.0000    0.0000    0.0000
  band No.  band energies     occupation
    199       0.8450      2.00000
    200       0.8722      2.00000
    201       0.9216      2.00000
    202       0.9503      2.00000
    203       1.0310      2.00000
    204       1.1135      2.00000
    205       4.5209      0.00000
    206       5.7520      0.00000
    207       5.8430      0.00000
    208       6.1999      0.00000
    209       6.3347      0.00000
    210       6.4363      0.00000
```

Pattern 1, reversed: 12 cycles, energy −733.5121 eV, root mean square force 1.009 eV/Å.

```
 k-point     2 :       0.0000    0.0000    0.0000
  band No.  band energies     occupation
    199       0.4602      2.00000
    200       0.6140      2.00000
    201       0.6435      2.00000
    202       0.7007      2.00000
    203       0.7453      2.00000
    204       1.1635      2.00000
    205       4.9091      0.00000
    206       5.9820      0.00000
    207       6.1898      0.00000
    208       6.4118      0.00000
    209       6.5002      0.00000
    210       6.6198      0.00000
```

Pattern 2, forward: 12 cycles, energy −733.5621 eV, root mean square force 1.376 eV/Å.

```
 k-point     2 :       0.0000    0.0000    0.0000
  band No.  band energies     occupation
    199       0.5130      2.00000
    200       0.5194      2.00000
    201       0.5931      2.00000
    202       0.6796      2.00000
    203       0.7428      2.00000
    204       0.8923      2.00000
    205       5.0012      0.00000
    206       5.8700      0.00000
    207       6.2677      0.00000
    208       6.4212      0.00000
    209       6.5389      0.00000
    210       6.6234      0.00000
```

Pattern 2, reversed: 12 cycles, energy −732.9237 eV, root mean square force 1.125 eV/Å.

```
 k-point     2 :       0.0000    0.0000    0.0000
  band No.  band energies     occupation
    199       0.7552      2.00000
    200       0.8649      2.00000
    201       0.8923      2.00000
    202       0.9212      2.00000
    203       0.9644      2.00000
    204       1.0752      2.00000
    205       4.5039      0.00000
    206       5.6878      0.00000
    207       5.8665      0.00000
    208       6.0363      0.00000
    209       6.1377      0.00000
    210       6.2537      0.00000
```

Pattern 3, forward: 12 cycles, energy −733.1865 eV, root mean square force 1.296 eV/Å.

```
 k-point     2 :       0.0000    0.0000    0.0000
  band No.  band energies     occupation
    199       0.6626      2.00000
    200       0.7044      2.00000
    201       0.7590      2.00000
    202       0.8068      2.00000
    203       0.8293      2.00000
    204       0.9255      2.00000
    205       4.7855      0.00000
    206       5.9618      0.00000
    207       6.2266      0.00000
    208       6.4460      0.00000
    209       6.5397      0.00000
    210       6.6068      0.00000
```

Pattern 3, reversed: 12 cycles, energy −733.7572 eV, root mean square force 1.071 eV/Å.

```
 k-point     2 :       0.0000    0.0000    0.0000
  band No.  band energies     occupation
    199       0.5944      2.00000
    200       0.6687      2.00000
    201       0.6934      2.00000
    202       0.7792      2.00000
    203       0.8298      2.00000
    204       1.0254      2.00000
    205       4.6501      0.00000
    206       5.8324      0.00000
    207       5.9438      0.00000
    208       6.0360      0.00000
    209       6.2361      0.00000
    210       6.4968      0.00000
```

| Pattern | Separation, forward (eV) | Reversed (eV) | Their mean (eV) | Less that at rest (meV) | Valence edge's shift (meV) | Conduction edge's shift (meV) |
| --- | --- | --- | --- | --- | --- | --- |
| 1 | 3.4074 | 3.7456 | 3.5765 | −435.1 | +242.6 | −192.5 |
| 2 | 4.1089 | 3.4287 | 3.7688 | −242.8 | +87.8 | −155.0 |
| 3 | 3.8600 | 3.6247 | 3.7424 | −269.2 | +79.6 | −189.7 |

The mean shift of the gap is −315.7 meV, with a standard error of 60.2 meV over the 3 patterns.

#### Main supercell at 300 K

Pattern 1, forward: 12 cycles, energy −732.0121 eV, root mean square force 1.282 eV/Å.

```
 k-point     2 :       0.0000    0.0000    0.0000
  band No.  band energies     occupation
    199       0.8677      2.00000
    200       0.8774      2.00000
    201       0.9224      2.00000
    202       0.9698      2.00000
    203       1.0482      2.00000
    204       1.1245      2.00000
    205       4.4682      0.00000
    206       5.6960      0.00000
    207       5.8107      0.00000
    208       6.1413      0.00000
    209       6.2593      0.00000
    210       6.4007      0.00000
```

Pattern 1, reversed: 12 cycles, energy −731.7184 eV, root mean square force 1.060 eV/Å.

```
 k-point     2 :       0.0000    0.0000    0.0000
  band No.  band energies     occupation
    199       0.4811      2.00000
    200       0.6365      2.00000
    201       0.6910      2.00000
    202       0.7317      2.00000
    203       0.7802      2.00000
    204       1.1982      1.29613
    205       4.8626      0.00000
    206       5.9168      0.00000
    207       6.0881      0.00000
    208       6.3762      0.00000
    209       6.4555      0.00000
    210       6.6019      0.00000
```

Pattern 2, forward: 12 cycles, energy −732.1710 eV, root mean square force 1.392 eV/Å.

```
 k-point     2 :       0.0000    0.0000    0.0000
  band No.  band energies     occupation
    199       0.5315      2.00000
    200       0.5563      2.00000
    201       0.6188      2.00000
    202       0.7025      2.00000
    203       0.7851      2.00000
    204       0.9702      2.00000
    205       4.9836      0.00000
    206       5.8461      0.00000
    207       6.2077      0.00000
    208       6.3776      0.00000
    209       6.5082      0.00000
    210       6.5992      0.00000
```

Pattern 2, reversed: 12 cycles, energy −730.5736 eV, root mean square force 1.214 eV/Å.

```
 k-point     2 :       0.0000    0.0000    0.0000
  band No.  band energies     occupation
    199       0.7520      2.00000
    200       0.8681      2.00000
    201       0.8848      2.00000
    202       0.9303      2.00000
    203       0.9789      2.00000
    204       1.0748      2.00000
    205       4.4595      0.00000
    206       5.6226      0.00000
    207       5.7771      0.00000
    208       5.9515      0.00000
    209       6.0873      0.00000
    210       6.1521      0.00000
```

Pattern 3, forward: 12 cycles, energy −731.5319 eV, root mean square force 1.321 eV/Å.

```
 k-point     2 :       0.0000    0.0000    0.0000
  band No.  band energies     occupation
    199       0.6663      2.00000
    200       0.7161      2.00000
    201       0.7729      2.00000
    202       0.8274      2.00000
    203       0.8431      2.00000
    204       0.9467      2.00000
    205       4.7507      0.00000
    206       5.9390      0.00000
    207       6.1897      0.00000
    208       6.4166      0.00000
    209       6.4788      0.00000
    210       6.5886      0.00000
```

Pattern 3, reversed: 12 cycles, energy −732.0141 eV, root mean square force 1.118 eV/Å.

```
 k-point     2 :       0.0000    0.0000    0.0000
  band No.  band energies     occupation
    199       0.6023      2.00000
    200       0.6728      2.00000
    201       0.7076      2.00000
    202       0.7860      2.00000
    203       0.8501      2.00000
    204       1.0527      2.00000
    205       4.6070      0.00000
    206       5.8188      0.00000
    207       5.8571      0.00000
    208       5.9509      0.00000
    209       6.1759      0.00000
    210       6.4266      0.00000
```

| Pattern | Separation, forward (eV) | Reversed (eV) | Their mean (eV) | Less that at rest (meV) | Valence edge's shift (meV) | Conduction edge's shift (meV) |
| --- | --- | --- | --- | --- | --- | --- |
| 1 | 3.3437 | 3.6644 | 3.5040 | −507.5 | +265.5 | −242.1 |
| 2 | 4.0134 | 3.3847 | 3.6991 | −312.5 | +126.6 | −185.9 |
| 3 | 3.8040 | 3.5543 | 3.6792 | −332.4 | +103.8 | −228.6 |

The mean shift of the gap is −384.2 meV, with a standard error of 62.0 meV over the 3 patterns.

### The small supercell, of 60 atoms

At rest its 204 electrons fill 102 bands. VASP's settings, its cycles and its levels round the gap were:

```
ENCUT = 500
EDIFF = 1.8e-05
NBANDS = 156
ISMEAR = 0
SIGMA = 0.02
METAGGA = R2SCAN
LUSE_VDW = True
BPARAM = 11.95
CPARAM = 0.0093
ISYM = -1
```

```
       N       E                     dE             d eps       ncg     rms          rms(c)
DAV:   1    -0.370712331024E+03   -0.37071E+03   -0.56921E+00   825   0.118E+01    0.552E+00
DAV:   2    -0.370683086464E+03    0.29245E-01   -0.28062E-01   900   0.207E+00    0.310E+00
DAV:   3    -0.370651384755E+03    0.31702E-01   -0.38779E-02  1005   0.137E+00    0.500E-01
DAV:   4    -0.370646934955E+03    0.44498E-02   -0.13096E-02   960   0.465E-01    0.189E-01
DAV:   5    -0.370644874637E+03    0.20603E-02   -0.15913E-03   915   0.171E-01    0.791E-02
DAV:   6    -0.370644264361E+03    0.61028E-03   -0.24985E-04   975   0.158E-01    0.426E-02
DAV:   7    -0.370643976783E+03    0.28758E-03   -0.34849E-04   930   0.135E-01    0.208E-02
DAV:   8    -0.370644040570E+03   -0.63787E-04   -0.31607E-04   855   0.611E-02    0.161E-02
DAV:   9    -0.370644055523E+03   -0.14952E-04   -0.10393E-05   600   0.170E-02    0.942E-03
DAV:  10    -0.370644044320E+03    0.11202E-04   -0.27776E-06   510   0.104E-02    0.260E-03
DAV:  11    -0.370644048425E+03   -0.41044E-05   -0.11799E-06   510   0.577E-03    0.950E-04
DAV:  12    -0.370644046249E+03    0.21762E-05   -0.39611E-07   495   0.369E-03
   1 F= -.37064405E+03 E0= -.37064405E+03  d E =-.666393E-12
```

```
 k-point     2 :       0.0000    0.0000    0.0000
  band No.  band energies     occupation
     97       0.2567      2.00000
     98       0.2913      2.00000
     99       0.5469      2.00000
    100       0.6856      2.00000
    101       0.6989      2.00000
    102       0.9016      0.01687
    103       4.9121      0.00000
    104       6.0042      0.00000
    105       6.5974      0.00000
    106       6.6066      0.00000
    107       6.8051      0.00000
    108       7.0099      0.00000
```

In the supercell's zone the valence edge lies at Γ, and the conduction edge at Γ. The gap at rest is 4.9121 − 0.9016 = 4.0105 eV, the energy is −370.6440 eV, and the root mean square force 0.024 eV/Å.

Vibrations mix levels that are closer than a phonon's energy, which here reaches 438 meV. So each edge is followed as the mean of a group of levels, cut off at the widest spacing that starts within 100 meV of the edge and ends beyond 35 meV. That is one level for the valence edge, at 0.9016 eV, and one level for the conduction edge, at 4.9121 eV. Their separation at rest is 4.0105 eV, and its change is taken as the gap's shift.

#### Small supercell at 300 K

Pattern 1, forward: 12 cycles, energy −366.1659 eV, root mean square force 1.145 eV/Å.

```
 k-point     2 :       0.0000    0.0000    0.0000
  band No.  band energies     occupation
     97       0.4485      2.00000
     98       0.5942      2.00000
     99       0.6432      2.00000
    100       0.8556      2.00000
    101       1.0808      2.00000
    102       1.5498      1.99991
    103       4.9765      0.00000
    104       5.6791      0.00000
    105       6.0235      0.00000
    106       6.4190      0.00000
    107       6.7044      0.00000
    108       6.7930      0.00000
```

Pattern 1, reversed: 12 cycles, energy −365.7095 eV, root mean square force 1.451 eV/Å.

```
 k-point     2 :       0.0000    0.0000    0.0000
  band No.  band energies     occupation
     97       0.3110      2.00000
     98       0.3573      2.00000
     99       0.5095      2.00000
    100       0.7317      2.00000
    101       0.7644      2.00000
    102       0.8315      2.00000
    103       4.4309      0.00000
    104       5.8402      0.00000
    105       6.0772      0.00000
    106       6.1976      0.00000
    107       6.4158      0.00000
    108       6.6167      0.00000
```

Pattern 2, forward: 12 cycles, energy −365.7100 eV, root mean square force 1.062 eV/Å.

```
 k-point     2 :       0.0000    0.0000    0.0000
  band No.  band energies     occupation
     97       0.4171      2.00000
     98       0.5259      2.00000
     99       0.6867      2.00000
    100       0.8330      2.00000
    101       0.9400      2.00000
    102       0.9807      2.00000
    103       4.4127      0.00000
    104       5.5254      0.00000
    105       5.7310      0.00000
    106       6.2973      0.00000
    107       6.4592      0.00000
    108       6.5524      0.00000
```

Pattern 2, reversed: 12 cycles, energy −365.1704 eV, root mean square force 1.169 eV/Å.

```
 k-point     2 :       0.0000    0.0000    0.0000
  band No.  band energies     occupation
     97       0.2783      2.00000
     98       0.4006      2.00000
     99       0.4209      2.00000
    100       0.4996      2.00000
    101       0.6523      2.00000
    102       0.8939      2.00000
    103       4.7055      0.00000
    104       5.8335      0.00000
    105       6.1163      0.00000
    106       6.2969      0.00000
    107       6.4904      0.00000
    108       6.6413      0.00000
```

| Pattern | Separation, forward (eV) | Reversed (eV) | Their mean (eV) | Less that at rest (meV) | Valence edge's shift (meV) | Conduction edge's shift (meV) |
| --- | --- | --- | --- | --- | --- | --- |
| 1 | 3.4267 | 3.5994 | 3.5130 | −497.4 | +289.1 | −208.4 |
| 2 | 3.4320 | 3.8116 | 3.6218 | −388.7 | +35.7 | −353.0 |

The mean shift of the gap is −443.1 meV, with a standard error of 54.4 meV over the 2 patterns.

### Wider groups of levels

Displacements also make the edge's levels repel those a little further out. That narrows the gap in the real crystal too, but a supercell holds only a few of those levels, and one that happens to lie close can push far too hard. In a flat band the outermost level is also just that of the site which the displacements favour most. The mean of a wider group, cut off at the widest spacing between 0.15 and 0.35 eV from the edge, has none of these effects among its own levels, real or not, though it keeps those with deeper ones, and may take in other bands that move differently. Its difference from the edge's own shift is counted as an error. In the main supercell the wide groups have 1 and 1 of the valence and conduction levels, whose means lie 4.0116 eV apart at rest. In the small supercell the wide groups have 1 and 1 of the valence and conduction levels, whose means lie 4.0105 eV apart at rest.

| Supercell | T (K) | Pattern | Separation, forward (eV) | Reversed (eV) | Their mean less that at rest (meV) |
| --- | --- | --- | --- | --- | --- |
| Main | 0 | 1 | 3.4170 | 3.7569 | −424.6 |
| Main | 0 | 2 | 4.1287 | 3.4336 | −230.4 |
| Main | 0 | 3 | 3.8752 | 3.6345 | −256.7 |
| Main | 150 | 1 | 3.4074 | 3.7456 | −435.1 |
| Main | 150 | 2 | 4.1089 | 3.4287 | −242.8 |
| Main | 150 | 3 | 3.8600 | 3.6247 | −269.2 |
| Main | 300 | 1 | 3.3437 | 3.6644 | −507.5 |
| Main | 300 | 2 | 4.0134 | 3.3847 | −312.5 |
| Main | 300 | 3 | 3.8040 | 3.5543 | −332.4 |
| Small | 300 | 1 | 3.4267 | 3.5994 | −497.4 |
| Small | 300 | 2 | 3.4320 | 3.8116 | −388.7 |

### The amplitudes against DFT's forces

The displaced supercells also test the amplitudes. DFT's forces F do the work W = −F·u against the displacements u, which for harmonic motion is twice the energy E above rest. So 2E − W/2 is the quadratic part of DFT's energy, which should equal the potential's harmonic energy, and W/2 − E is the quartic part.

| T (K) | Pattern | Potential's harmonic energy (eV) | E, mean of the pair (eV) | W, mean of the pair (eV) | Quadratic part (eV) | Quartic part (eV) |
| --- | --- | --- | --- | --- | --- | --- |
| 0 | 1 | 7.525 | 7.542 | 15.765 | 7.202 | 0.340 |
| 0 | 2 | 7.525 | 7.752 | 16.143 | 7.433 | 0.319 |
| 0 | 3 | 7.525 | 7.598 | 15.926 | 7.234 | 0.365 |
| 150 | 1 | 7.752 | 7.918 | 16.742 | 7.465 | 0.453 |
| 150 | 2 | 7.752 | 8.207 | 17.310 | 7.759 | 0.448 |
| 150 | 3 | 7.752 | 7.978 | 16.884 | 7.514 | 0.464 |
| 300 | 1 | 8.870 | 9.584 | 20.883 | 8.727 | 0.857 |
| 300 | 2 | 8.870 | 10.077 | 22.049 | 9.130 | 0.947 |
| 300 | 3 | 8.870 | 9.677 | 21.030 | 8.839 | 0.838 |

The mean work over twice the potential's mean harmonic energy is r = 1.059 at 0 K, r = 1.095 at 150 K and r = 1.202 at 300 K. A ratio above 1, from either part, means that DFT's own amplitudes would be smaller. Their squares, and with them the shift, go as 1/√r at 0 K and nearer to 1/r when warm.

### Polar waves longer than the supercell

A periodic supercell holds no wave longer than itself, and so misses the long-range field of those longitudinal optical phonons, which binds a free electron and a free hole. That part is added by Fröhlich's model, to lowest order, over a sphere of wave vectors with the volume of the supercell's zone. Its radius is q = (6π²/931)^(1/3) = 0.3992 Å⁻¹. A phonon of energy ħω and strength s moves an edge of mass m into the gap by s (e²k/π) [(n + 1) arctan(q/k) + (n/2) ln|(q − k)/(q + k)|], where k = √(2mω/ħ), n is its Bose occupation and e² = 14.400 eV Å. The second term, for absorption, works against the first, so this part need not grow on warming. Its singularity at q = k is rounded off over a tenth of k.

The phonons and strengths are the poles of the inverse of the direction-averaged permittivity, from this structure's Born charges, modes at Γ and electronic permittivity, ε∞ = 2.749. Those three are taken from the calculation of the permittivity and Born charges, by perturbation theory and finite displacements. The strengths add up to 0.2244, which is 1/ε∞ less the inverse of the static permittivity. The bands' curvatures are second differences of VASP's r²SCAN levels in the relaxed structure, at each edge and 0.05 Å⁻¹ to either side of it:

| Inverse mass (1/mₑ) | Along x | Along y | Along z |
| --- | --- | --- | --- |
| Holes | 0.420 | 0.304 | 0.021 |
| Electrons | 1.449 | 1.606 | 0.241 |

The masses are the inverses of these, and are capped at 50 electron masses. An inverse mass under 0.1 means that the level moves by under 1 meV over that step, or the wrong way, so it shows little more than that the band is flat there. The formula is averaged over 400 directions d, along each of which the inverse mass is the sum of d²/m over x, y and z.

| Phonon (meV) | Strength s | Hole at 0 K (meV) | Electron at 0 K (meV) | Hole at 150 K (meV) | Electron at 150 K (meV) | Hole at 300 K (meV) | Electron at 300 K (meV) |
| --- | --- | --- | --- | --- | --- | --- | --- |
| 9.76 | 0.0021 | 1.4 | 0.7 | 2.2 | 1.3 | 3.5 | 2.1 |
| 14.49 | 0.0011 | 0.9 | 0.5 | 1.1 | 0.7 | 1.6 | 1.0 |
| 16.26 | 0.0001 | 0.1 | 0.0 | 0.1 | 0.1 | 0.1 | 0.1 |
| 16.87 | 0.0003 | 0.2 | 0.1 | 0.3 | 0.2 | 0.4 | 0.3 |
| 22.23 | 0.0007 | 0.6 | 0.3 | 0.7 | 0.4 | 0.8 | 0.5 |
| 22.80 | 0.0002 | 0.2 | 0.1 | 0.2 | 0.1 | 0.3 | 0.2 |
| 24.14 | 0.0003 | 0.2 | 0.1 | 0.3 | 0.2 | 0.3 | 0.2 |
| 24.93 | 0.0003 | 0.3 | 0.2 | 0.3 | 0.2 | 0.4 | 0.2 |
| 25.40 | 0.0002 | 0.1 | 0.1 | 0.2 | 0.1 | 0.2 | 0.1 |
| 26.88 | 0.0004 | 0.3 | 0.2 | 0.4 | 0.2 | 0.4 | 0.3 |
| 27.31 | 0.0002 | 0.2 | 0.1 | 0.2 | 0.1 | 0.3 | 0.2 |
| 27.54 | 0.0001 | 0.1 | 0.1 | 0.1 | 0.1 | 0.1 | 0.1 |
| 27.89 | 0.0003 | 0.2 | 0.1 | 0.3 | 0.2 | 0.3 | 0.2 |
| 28.43 | 0.0003 | 0.3 | 0.2 | 0.3 | 0.2 | 0.4 | 0.3 |
| 28.59 | 0.0005 | 0.5 | 0.3 | 0.5 | 0.3 | 0.6 | 0.4 |
| 29.04 | 0.0002 | 0.2 | 0.1 | 0.2 | 0.1 | 0.2 | 0.2 |
| 29.94 | 0.0003 | 0.3 | 0.2 | 0.3 | 0.2 | 0.4 | 0.2 |
| 31.25 | 0.0003 | 0.3 | 0.2 | 0.3 | 0.2 | 0.3 | 0.2 |
| 31.54 | 0.0005 | 0.5 | 0.3 | 0.5 | 0.3 | 0.6 | 0.4 |
| 32.50 | 0.0002 | 0.2 | 0.1 | 0.3 | 0.2 | 0.3 | 0.2 |
| 34.77 | 0.0002 | 0.2 | 0.1 | 0.2 | 0.1 | 0.2 | 0.1 |
| 35.31 | 0.0002 | 0.2 | 0.1 | 0.2 | 0.1 | 0.2 | 0.1 |
| 35.66 | 0.0001 | 0.1 | 0.1 | 0.1 | 0.1 | 0.1 | 0.1 |
| 36.05 | 0.0004 | 0.4 | 0.2 | 0.4 | 0.2 | 0.4 | 0.3 |
| 38.12 | 0.0003 | 0.3 | 0.2 | 0.3 | 0.2 | 0.3 | 0.2 |
| 38.99 | 0.0003 | 0.3 | 0.2 | 0.3 | 0.2 | 0.4 | 0.2 |
| 39.23 | 0.0003 | 0.3 | 0.2 | 0.3 | 0.2 | 0.3 | 0.2 |
| 39.87 | 0.0004 | 0.4 | 0.2 | 0.4 | 0.2 | 0.4 | 0.3 |
| 41.12 | 0.0002 | 0.2 | 0.1 | 0.2 | 0.1 | 0.2 | 0.1 |
| 41.67 | 0.0005 | 0.5 | 0.3 | 0.5 | 0.3 | 0.5 | 0.3 |
| 42.85 | 0.0007 | 0.8 | 0.5 | 0.8 | 0.5 | 0.8 | 0.5 |
| 43.45 | 0.0003 | 0.3 | 0.2 | 0.3 | 0.2 | 0.3 | 0.2 |
| 43.97 | 0.0003 | 0.3 | 0.2 | 0.3 | 0.2 | 0.3 | 0.2 |
| 44.11 | 0.0003 | 0.3 | 0.2 | 0.3 | 0.2 | 0.3 | 0.2 |
| 45.61 | 0.0003 | 0.3 | 0.2 | 0.3 | 0.2 | 0.3 | 0.2 |
| 46.19 | 0.0006 | 0.7 | 0.4 | 0.7 | 0.4 | 0.7 | 0.5 |
| 46.93 | 0.0001 | 0.2 | 0.1 | 0.2 | 0.1 | 0.2 | 0.1 |
| 47.13 | 0.0002 | 0.3 | 0.2 | 0.3 | 0.2 | 0.3 | 0.2 |
| 47.39 | 0.0001 | 0.1 | 0.1 | 0.1 | 0.1 | 0.1 | 0.1 |
| 48.09 | 0.0004 | 0.5 | 0.3 | 0.5 | 0.3 | 0.5 | 0.3 |
| 48.41 | 0.0002 | 0.2 | 0.1 | 0.2 | 0.1 | 0.2 | 0.1 |
| 50.04 | 0.0002 | 0.2 | 0.1 | 0.2 | 0.1 | 0.2 | 0.2 |
| 51.80 | 0.0003 | 0.4 | 0.2 | 0.4 | 0.2 | 0.4 | 0.3 |
| 52.29 | 0.0002 | 0.2 | 0.1 | 0.2 | 0.1 | 0.2 | 0.1 |
| 52.97 | 0.0001 | 0.1 | 0.1 | 0.1 | 0.1 | 0.1 | 0.1 |
| 53.23 | 0.0001 | 0.1 | 0.1 | 0.1 | 0.1 | 0.1 | 0.1 |
| 53.97 | 0.0001 | 0.1 | 0.1 | 0.1 | 0.1 | 0.1 | 0.1 |
| 54.38 | 0.0001 | 0.1 | 0.1 | 0.1 | 0.1 | 0.1 | 0.1 |
| 54.95 | 0.0001 | 0.1 | 0.1 | 0.1 | 0.1 | 0.1 | 0.1 |
| 55.22 | 0.0002 | 0.2 | 0.1 | 0.2 | 0.1 | 0.2 | 0.1 |
| 56.08 | 0.0001 | 0.2 | 0.1 | 0.2 | 0.1 | 0.2 | 0.1 |
| 56.80 | 0.0001 | 0.1 | 0.1 | 0.1 | 0.1 | 0.1 | 0.1 |
| 57.18 | 0.0002 | 0.2 | 0.1 | 0.2 | 0.1 | 0.2 | 0.1 |
| 57.50 | 0.0001 | 0.2 | 0.1 | 0.2 | 0.1 | 0.2 | 0.1 |
| 58.73 | 0.0001 | 0.1 | 0.1 | 0.1 | 0.1 | 0.1 | 0.1 |
| 59.35 | 0.0006 | 0.7 | 0.4 | 0.7 | 0.4 | 0.7 | 0.5 |
| 60.55 | 0.0002 | 0.3 | 0.2 | 0.3 | 0.2 | 0.3 | 0.2 |
| 61.45 | 0.0006 | 0.7 | 0.4 | 0.7 | 0.4 | 0.7 | 0.5 |
| 62.59 | 0.0008 | 1.0 | 0.6 | 1.0 | 0.6 | 1.0 | 0.6 |
| 62.72 | 0.0004 | 0.5 | 0.3 | 0.5 | 0.3 | 0.5 | 0.3 |
| 64.87 | 0.0007 | 0.9 | 0.5 | 0.9 | 0.5 | 0.9 | 0.6 |
| 66.13 | 0.0002 | 0.3 | 0.2 | 0.3 | 0.2 | 0.3 | 0.2 |
| 66.47 | 0.0018 | 2.2 | 1.4 | 2.2 | 1.4 | 2.3 | 1.5 |
| 66.89 | 0.0001 | 0.1 | 0.1 | 0.1 | 0.1 | 0.1 | 0.1 |
| 67.51 | 0.0006 | 0.8 | 0.5 | 0.8 | 0.5 | 0.8 | 0.5 |
| 68.50 | 0.0001 | 0.2 | 0.1 | 0.2 | 0.1 | 0.2 | 0.1 |
| 68.85 | 0.0004 | 0.4 | 0.3 | 0.4 | 0.3 | 0.4 | 0.3 |
| 69.33 | 0.0007 | 0.9 | 0.6 | 0.9 | 0.6 | 0.9 | 0.6 |
| 69.64 | 0.0002 | 0.2 | 0.1 | 0.2 | 0.1 | 0.2 | 0.2 |
| 72.47 | 0.0003 | 0.4 | 0.3 | 0.4 | 0.3 | 0.4 | 0.3 |
| 73.29 | 0.0003 | 0.3 | 0.2 | 0.3 | 0.2 | 0.3 | 0.2 |
| 73.45 | 0.0002 | 0.3 | 0.2 | 0.3 | 0.2 | 0.3 | 0.2 |
| 73.80 | 0.0008 | 1.1 | 0.7 | 1.1 | 0.7 | 1.1 | 0.7 |
| 74.16 | 0.0003 | 0.3 | 0.2 | 0.3 | 0.2 | 0.3 | 0.2 |
| 74.68 | 0.0005 | 0.6 | 0.4 | 0.6 | 0.4 | 0.6 | 0.4 |
| 75.15 | 0.0018 | 2.2 | 1.4 | 2.2 | 1.4 | 2.2 | 1.5 |
| 76.22 | 0.0003 | 0.4 | 0.2 | 0.4 | 0.2 | 0.4 | 0.2 |
| 77.96 | 0.0011 | 1.5 | 0.9 | 1.5 | 0.9 | 1.5 | 1.0 |
| 78.37 | 0.0008 | 1.0 | 0.6 | 1.0 | 0.6 | 1.0 | 0.6 |
| 78.63 | 0.0004 | 0.5 | 0.3 | 0.5 | 0.3 | 0.5 | 0.3 |
| 79.43 | 0.0003 | 0.4 | 0.3 | 0.4 | 0.3 | 0.4 | 0.3 |
| 79.96 | 0.0058 | 7.4 | 4.7 | 7.4 | 4.7 | 7.4 | 4.9 |
| 81.00 | 0.0092 | 11.9 | 7.6 | 11.9 | 7.6 | 11.8 | 7.8 |
| 81.99 | 0.0013 | 1.7 | 1.1 | 1.7 | 1.1 | 1.7 | 1.1 |
| 84.19 | 0.0069 | 9.0 | 5.7 | 9.0 | 5.8 | 9.0 | 5.9 |
| 84.73 | 0.0018 | 2.4 | 1.5 | 2.4 | 1.5 | 2.4 | 1.6 |
| 85.16 | 0.0006 | 0.8 | 0.5 | 0.8 | 0.5 | 0.8 | 0.5 |
| 85.50 | 0.0016 | 2.0 | 1.3 | 2.0 | 1.3 | 2.0 | 1.3 |
| 86.36 | 0.0486 | 63.4 | 40.7 | 63.4 | 40.7 | 63.1 | 41.6 |
| 87.43 | 0.0086 | 11.3 | 7.3 | 11.3 | 7.3 | 11.3 | 7.4 |
| 87.72 | 0.0338 | 44.3 | 28.5 | 44.3 | 28.5 | 44.1 | 29.1 |
| 88.43 | 0.0028 | 3.7 | 2.4 | 3.7 | 2.4 | 3.6 | 2.4 |
| 89.76 | 0.0040 | 5.3 | 3.4 | 5.3 | 3.4 | 5.2 | 3.5 |
| 90.17 | 0.0381 | 50.2 | 32.4 | 50.2 | 32.4 | 49.9 | 33.0 |
| 90.67 | 0.0067 | 8.8 | 5.7 | 8.8 | 5.7 | 8.8 | 5.8 |
| 90.90 | 0.0051 | 6.7 | 4.3 | 6.7 | 4.3 | 6.7 | 4.4 |
| 91.21 | 0.0121 | 16.0 | 10.3 | 16.0 | 10.3 | 15.9 | 10.5 |
| 91.99 | 0.0023 | 3.0 | 1.9 | 3.0 | 1.9 | 3.0 | 2.0 |
| 98.15 | 0.0003 | 0.3 | 0.2 | 0.3 | 0.2 | 0.3 | 0.2 |
| 98.25 | 0.0017 | 2.3 | 1.5 | 2.3 | 1.5 | 2.3 | 1.5 |
| 103.59 | 0.0005 | 0.7 | 0.5 | 0.7 | 0.5 | 0.7 | 0.5 |
| 185.70 | 0.0003 | 0.4 | 0.3 | 0.4 | 0.3 | 0.4 | 0.3 |
| 192.48 | 0.0003 | 0.4 | 0.3 | 0.4 | 0.3 | 0.4 | 0.3 |
| 195.83 | 0.0001 | 0.2 | 0.1 | 0.2 | 0.1 | 0.2 | 0.1 |
| 199.04 | 0.0002 | 0.4 | 0.3 | 0.4 | 0.3 | 0.4 | 0.3 |
| 201.48 | 0.0002 | 0.3 | 0.2 | 0.3 | 0.2 | 0.3 | 0.2 |
| Sum | 0.2244 | 287.5 | 183.3 | 289.0 | 184.7 | 291.0 | 191.5 |

Both edges move into the gap, so its shift is minus their sum. A band isn't parabolic over the whole sphere, so the sum is repeated with every mass halved and doubled, and the larger change is its error bar.

| T (K) | Shift of the gap (meV) | With the masses halved | Doubled | Error bar |
| --- | --- | --- | --- | --- |
| 0 | −470.8 | −381.9 | −559.1 | 88.9 |
| 150 | −473.8 | −384.7 | −561.7 | 89.1 |
| 300 | −482.5 | −396.0 | −563.5 | 86.5 |

Fröhlich's coupling constant, the sum of s e²k/2ħω averaged over directions, is 6.81 for holes and 3.06 for electrons with these masses. The carriers' calculation uses its own bands' thermally averaged masses and one effective phonon, so its constants differ.

### Thermal expansion

The supercells keep the static lattice. In the calculation of compression and biaxial strain, VASP's relaxations under pressure changed this polymorph's gap by dE/d ln V = −5.74 eV. The calculation of thermal expansion and heat capacity works to first order in the phonons' Grüneisen tensors, in the structure search's learned potential, which isn't PET-MAD. It gave the volume's expansion coefficient, in 10⁻⁶/K, as 9.8 at 100 K, 40.0 at 200 K and 56.5 at 300 K. That is joined by straight lines from zero at 0 K and integrated. This leaves out the expansion by zero-point motion, and takes the cell to swell in the shape in which it shrinks under pressure.

| T (K) | ΔV/V | Shift of the gap (meV) |
| --- | --- | --- |
| 150 | 0.00136 | −5.74 eV × 0.00136 = −7.8 |
| 300 | 0.00780 | −5.74 eV × 0.00780 = −44.8 |

### Error bars and the sum

The sampling error is the standard error over the patterns. The error from the choice of levels is the difference from the wide groups' mean shifts, of −303.9 meV at 0 K, −315.7 meV at 150 K and −384.2 meV at 300 K. The error from the size is the difference between the two supercells' wide groups at 300 K, |−384.2 − (−443.1)| = 58.9 meV, or that difference's standard error of 82.4 meV if it is more. It includes the smaller supercell's sampling noise and its coarser sum over the electrons' wave vectors, and tests no direction in which the two are equally long. At another temperature it is multiplied by the ratio of the wide groups' shifts, capped at 2. The error from the amplitudes is the shift times |1/√r − 1| at 0 K, and times |1/r − 1| above.

| T (K) | Sampling (meV) | Choice of levels (meV) | Supercell's size, by the wider groups (meV) | Amplitudes (meV) | In quadrature (meV) | DFT's restoring work over the harmonic one |
| --- | --- | --- | --- | --- | --- | --- |
| 0 | 60.8 | 0.0 | 65.2 | 8.6 | 89.6 | 1.06 |
| 150 | 60.2 | 0.0 | 67.7 | 27.4 | 94.7 | 1.10 |
| 300 | 62.0 | 0.0 | 82.4 | 64.5 | 121.6 | 1.20 |

The parts add up as follows, and their bars in quadrature.

| T (K) | In the supercell (meV) | By longer polar waves (meV) | By expansion (meV) | In all (meV) |
| --- | --- | --- | --- | --- |
| 0 | −304 ± 90 | −471 ± 89 | 0 | −775 ± 126 |
| 150 | −316 ± 95 | −474 ± 89 | −8 | −798 ± 130 |
| 300 | −384 ± 122 | −483 ± 87 | −45 | −912 ± 149 |

Between 150 and 300 K the slope is (−912 − (−798))/150 = −0.760 meV/K. The patterns' own slopes in the supercell are −0.483, −0.465 and −0.421 meV/K, with a standard error of 0.018. The errors from the levels, the size and the amplitudes change between those temperatures by 0.000, 0.098 and 0.247 meV/K, and all four in quadrature give ±0.267 meV/K.

If one phonon of energy E did it all, the supercell's shift would be A coth(E/2kT). A least-squares fit to the three temperatures gives A = −305.6 meV and E = 56.0 meV, and misses by at most 2.0 meV. Fitted one at a time, the patterns give 63.1, 49.0 and 53.6 meV, a standard error of 4.1. Fitted in the same way, the wider groups of levels give 56.0. The supercell's mean phonon has 84.3 meV.

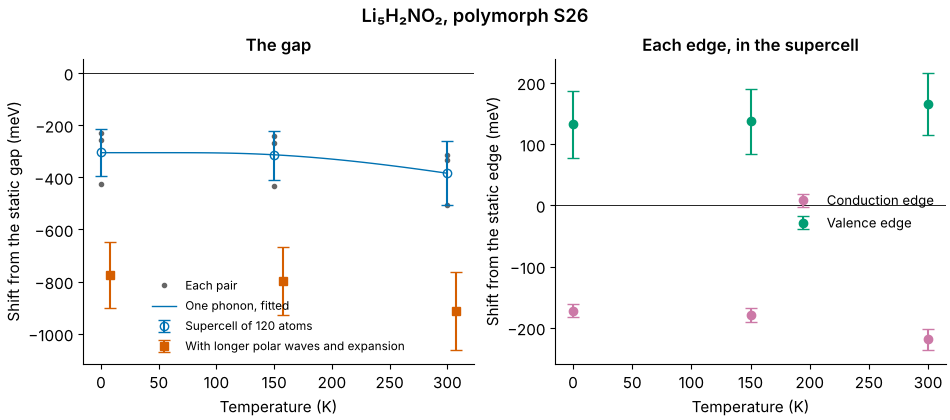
The gap's shift from its value with the atoms at rest, with its error bars (left), and each edge's shift in the main supercell, with its standard error (right). Points of one temperature are set a little apart.

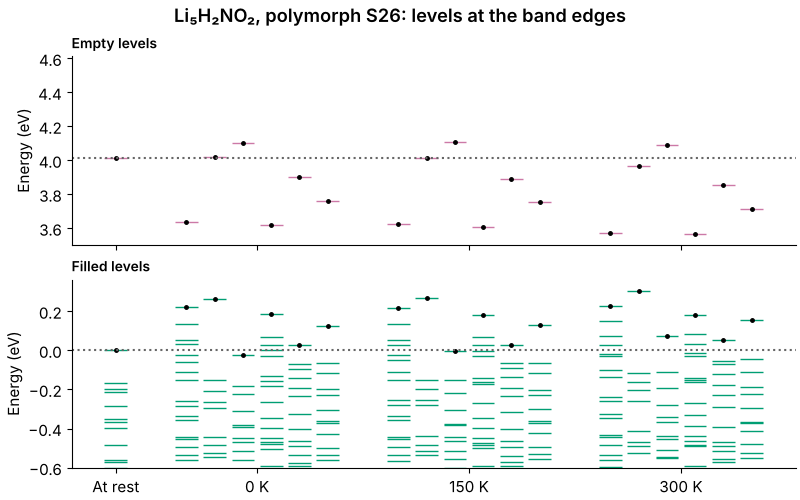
The levels at each band edge's wave vector in the main supercell, at rest and in each displaced arrangement that is used, measured from the highest filled level at rest. Black dots are the means that stand for the edges, and the dotted lines are those at rest.

### Limits

No bar covers the functional's error in the coupling, or the error of the expansion's part. Self-trapping and spin–orbit coupling are left out. Each edge is followed at one wave vector, and another may pass it.

The phonons are those of the potential's own structure, whose atoms lie up to 0.19 Å from DFT's.

Fröhlich's coupling constant is 6.8 for holes and 3.1 for electrons, from the masses at the very edges and summed over all polar phonons (thermally averaged masses and one effective phonon, as used for mobility, give other values). The longer polar waves are taken only to lowest order, which no bar covers.

The longer polar waves' part is for a free electron and a free hole, and would be smaller for a bound pair. Its bar is from halving and doubling the masses.

The expansion by zero-point motion is left out.

Harmonic motion would pass 25 pm at 600 K, so no harmonic displacements were made above 300 K.

### Wall time and hardware

Phonons by finite displacements in PET-MAD, supercells of 120 and 60 atoms: 250 s of wall time on 16 virtual x86-64 CPUs (AMD EPYC), loading included
